# Simulated properties of Sc5Sb2H21, polymorph S3 (part 2 of 3)

The nominal charges in Sc5Sb2H21 are Sc +3, Sb +3 and H -1. A structure search gave the polymorphs and their orderings their names. “The learned potential” is the interatomic potential of that search. Our DFT code, like VASP, is a plane-wave DFT code. These logs supplement a report on the compound, whose other calculations supply the inputs that aren't derived here.

S3, an ordered state, as relaxed in r²SCAN+rVV10 with no U, in fractional coordinates:
P1; a 6.473, b 6.858, c 15.408, α 81.1, β 88.9, γ 76.4
Sc 0.524 0.174 0.636
Sc 0.443 0.529 0.430
Sc 0.600 0.913 0.299
Sc 0.665 0.634 0.597
Sc 0.309 0.053 0.471
Sc 0.024 0.172 0.654
Sc 0.944 0.541 0.396
Sc 0.104 0.923 0.296
Sc 0.156 0.637 0.601
Sc 0.815 0.049 0.471
Sb 0.388 0.806 0.739
Sb 0.284 0.312 0.284
Sb 0.831 0.805 0.742
Sb 0.730 0.308 0.284
H 0.362 0.854 0.373
H 0.581 0.952 0.557
H 0.172 0.523 0.489
H 0.123 0.970 0.146
H 0.651 0.653 0.363
H 0.199 0.963 0.947
H 0.452 0.468 0.574
H 0.952 0.607 0.120
H 0.580 0.978 0.417
H 0.060 0.200 0.798
H 0.208 0.475 0.966
H 0.264 0.176 0.577
H 0.941 0.656 0.074
H 0.718 0.343 0.680
H 0.166 0.063 0.963
H 0.943 0.253 0.791
H 0.516 0.237 0.486
H 0.164 0.526 0.922
H 0.243 0.346 0.680
H 0.374 0.830 0.237
H 0.016 0.044 0.149
H 0.869 0.851 0.381
H 0.084 0.955 0.559
H 0.382 0.747 0.516
H 0.567 0.957 0.147
H 0.179 0.661 0.362
H 0.718 0.894 0.941
H 0.716 0.516 0.487
H 0.446 0.670 0.056
H 0.078 0.002 0.409
H 0.507 0.200 0.839
H 0.779 0.391 0.994
H 0.890 0.745 0.525
H 0.433 0.634 0.104
H 0.955 0.463 0.603
H 0.681 0.950 0.978
H 0.474 0.313 0.824
H 0.012 0.251 0.468
H 0.719 0.356 0.961
H 0.789 0.173 0.578
H 0.899 0.749 0.267
H 0.647 0.021 0.149
Sc has 6 to 9 H at 1.86–2.28 Å (uncounted ones from 2.29); H–H contacts of 0.75–0.76 Å.
By those neighbours, the Sc polyhedra share corners, edges and faces with one another and form sheets; no two Sb share an anion. All the bonds between cations and anions together form isolated groups and sheets.

A calculation below may use another cell or other axes, or relax the structure again.

## The vibrations under pressure: polymorph S3 of Sc5Sb2H21

The modes are from r²SCAN+rVV10, in our DFT code. The log of the vibrations tells of the occupations.

Pressure shortens bonds and usually raises their frequencies, and a mode that falls instead may point to a coming distortion. The elastic constants and the atoms' shifts under strain, from strained cells, gave the cell and the atoms for a small pressure of each sign. Each of those cells then had its force constants calculated as the relaxed one had, by displacements of 0.015 Å in r²SCAN+rVV10, in our DFT code.

The relaxed cell was strained in each of the six ways, in both senses, with the atoms held at their fractional places. The stress in GPa, positive in tension, and the forces in eV/Å are from r²SCAN+rVV10 on a mesh of 6×6×3 k-points. Shears are engineering strains, and tensors are listed as xx, yy, zz, yz, xz and xy. Our DFT code returned:

```
strain xx +1%
stress 1.5048 0.2573 0.2449 0.0127 -0.0005 -0.0104
H1 0.00016 0.00073 -0.01972
H2 -0.00019 0.00091 -0.00769
H3 0.03614 -0.00245 -0.02415
H4 -0.09423 0.08654 0.00920
H5 0.02905 -0.02749 0.02997
H6 0.02870 0.03902 0.03362
H7 0.00236 0.02020 0.01014
H8 0.00025 0.00080 -0.00130
H9 0.00066 0.02043 0.02919
H10 -0.15934 0.07903 -0.02866
H11 -0.00621 0.01166 -0.01806
H12 0.02065 0.00094 0.04049
H13 0.00034 -0.00071 0.00004
H14 0.00413 -0.01373 -0.00994
H15 -0.02821 -0.03957 -0.03332
H16 0.15793 -0.08118 0.01967
H17 -0.00076 -0.01884 0.00382
H18 0.00715 -0.01209 0.01763
H19 -0.00319 -0.00710 -0.00835
H20 -0.00111 0.03440 0.02273
H21 0.09696 -0.08745 -0.00334
H22 -0.00197 0.00737 -0.00554
H23 -0.00055 0.00496 0.00026
H24 -0.00028 0.00088 0.01344
H25 0.13238 0.08815 0.00276
H26 -0.02744 -0.02201 0.02744
H27 0.00869 0.01622 0.01892
H28 -0.03809 -0.00508 -0.02610
H29 -0.00014 -0.00078 -0.00146
H30 0.00336 0.01814 0.03480
H31 -0.00061 0.00063 -0.00188
H32 -0.00002 0.00009 0.00048
H33 0.00302 -0.00960 0.02106
H34 -0.00024 0.00042 -0.00045
H35 0.00139 0.02732 0.00591
H36 -0.00890 -0.01686 -0.01812
H37 0.00034 -0.00100 -0.00095
H38 0.00227 -0.01115 0.00373
H39 0.00025 -0.00048 -0.00065
H40 -0.01412 -0.00001 0.04170
H41 0.00284 0.01781 0.01383
H42 -0.13503 -0.09119 0.00403
Sc1 -0.00380 0.01277 -0.04695
Sc2 0.00344 0.05047 -0.00039
Sc3 -0.03854 -0.01256 0.00947
Sc4 0.03283 -0.01996 -0.00611
Sc5 -0.00165 -0.01731 -0.03431
Sc6 -0.00772 0.00698 -0.07114
Sc7 -0.00015 0.06234 0.00213
Sc8 0.04174 -0.03990 0.00846
Sc9 -0.03730 -0.03727 -0.02289
Sc10 -0.00293 -0.01107 -0.03030
Sb1 0.09767 0.00123 -0.02635
Sb2 0.09821 -0.01138 0.02068
Sb3 -0.10660 0.00335 -0.01841
Sb4 -0.09355 -0.01563 0.02082

strain xx -1%
stress -1.6166 -0.2715 -0.2626 -0.0157 0.0039 0.0108
H1 -0.00064 -0.00144 0.02240
H2 0.00017 -0.00128 0.00962
H3 -0.03900 0.00341 0.02722
H4 0.09565 -0.08960 -0.00917
H5 -0.03239 0.03036 -0.03227
H6 -0.03097 -0.04308 -0.03718
H7 -0.00242 -0.02257 -0.01119
H8 -0.00018 -0.00099 0.00175
H9 -0.00080 -0.02303 -0.03249
H10 0.16618 -0.08454 0.03015
H11 0.00744 -0.01375 0.02091
H12 -0.02250 -0.00148 -0.04398
H13 -0.00034 0.00084 -0.00041
H14 -0.00403 0.01612 0.01027
H15 0.03103 0.04347 0.03684
H16 -0.16458 0.08641 -0.02122
H17 0.00055 0.02093 -0.00344
H18 -0.00789 0.01429 -0.02073
H19 0.00433 0.00937 0.00885
H20 0.00089 -0.03714 -0.02477
H21 -0.09846 0.09044 0.00354
H22 0.00198 -0.00811 0.00708
H23 0.00058 -0.00550 0.00157
H24 0.00009 -0.00053 -0.01510
H25 -0.13598 -0.09234 -0.00274
H26 0.02974 0.02464 -0.03011
H27 -0.00789 -0.01593 -0.01841
H28 0.04137 0.00577 0.02920
H29 0.00046 0.00077 0.00184
H30 -0.00334 -0.02005 -0.03838
H31 0.00075 -0.00055 0.00173
H32 0.00004 0.00071 0.00044
H33 -0.00306 0.01103 -0.02355
H34 0.00038 -0.00038 0.00019
H35 -0.00156 -0.03109 -0.00605
H36 0.00849 0.01624 0.01769
H37 -0.00031 0.00095 0.00089
H38 -0.00241 0.01350 -0.00395
H39 -0.00010 -0.00049 -0.00023
H40 0.01564 -0.00093 -0.04572
H41 -0.00297 -0.02035 -0.01394
H42 0.13806 0.09554 -0.00416
Sc1 0.00454 -0.01405 0.04982
Sc2 -0.00451 -0.05344 -0.00017
Sc3 0.03997 0.01613 -0.01059
Sc4 -0.03433 0.02189 0.00872
Sc5 0.00116 0.01822 0.03548
Sc6 0.00807 -0.00706 0.07425
Sc7 0.00061 -0.06551 -0.00182
Sc8 -0.04391 0.04218 -0.00923
Sc9 0.04004 0.03825 0.02407
Sc10 0.00255 0.01159 0.03168
Sb1 -0.10943 -0.00126 0.02698
Sb2 -0.11132 0.01150 -0.01990
Sb3 0.11858 -0.00344 0.01911
Sb4 0.10597 0.01534 -0.02146

strain yy +1%
stress 0.2564 1.0127 0.3071 -0.0469 0.0179 -0.0067
H1 -0.00099 0.00873 0.00068
H2 0.00137 0.01077 0.01300
H3 -0.00756 0.01296 0.01580
H4 -0.07607 0.06956 0.00883
H5 -0.00747 0.04181 -0.04446
H6 0.05474 0.07729 0.06413
H7 0.00115 -0.00532 0.00188
H8 -0.00134 0.00429 -0.01528
H9 0.00101 0.00532 -0.01015
H10 -0.04198 0.02108 -0.00469
H11 -0.02228 0.03977 -0.05820
H12 -0.00214 -0.01760 -0.01198
H13 0.00038 -0.00336 0.01459
H14 -0.00369 -0.01836 -0.01365
H15 -0.05477 -0.07675 -0.06445
H16 0.04152 -0.02992 0.00101
H17 -0.00024 0.02034 -0.00621
H18 0.02214 -0.03948 0.05798
H19 0.00668 -0.01717 -0.01596
H20 0.00040 0.01687 0.00343
H21 0.07596 -0.06666 -0.00210
H22 0.00114 -0.01529 -0.00048
H23 -0.00095 -0.00825 0.00314
H24 0.00094 -0.00067 -0.00738
H25 0.05982 0.04294 0.00361
H26 0.00541 0.03335 -0.03613
H27 0.03328 0.06795 0.07346
H28 0.00843 0.01553 0.01880
H29 0.00072 -0.00088 0.00721
H30 -0.00106 0.00143 -0.00852
H31 -0.01934 0.22825 -0.05778
H32 0.00101 -0.06419 -0.07682
H33 -0.00070 0.01774 -0.00031
H34 0.00033 0.00098 -0.00758
H35 0.00073 -0.00207 0.01423
H36 -0.03244 -0.06648 -0.07487
H37 0.01854 -0.23260 0.05742
H38 -0.00002 -0.01037 -0.01241
H39 -0.00090 0.06350 0.07850
H40 0.00191 -0.01626 -0.01056
H41 -0.00155 0.02033 -0.00071
H42 -0.05925 -0.03737 0.00262
Sc1 -0.00084 0.00203 -0.02552
Sc2 -0.00408 -0.04282 0.02317
Sc3 0.01258 0.02596 0.06609
Sc4 0.00414 0.00608 0.00539
Sc5 0.00394 -0.01919 0.01547
Sc6 -0.00220 0.03386 -0.03305
Sc7 0.00397 0.01649 -0.02053
Sc8 -0.00981 -0.02615 0.06718
Sc9 -0.00426 -0.00493 -0.00171
Sc10 -0.00450 -0.01827 0.01717
Sb1 -0.00325 0.02974 -0.03958
Sb2 -0.00352 -0.06129 0.03543
Sb3 -0.00001 0.02992 -0.04191
Sb4 0.00498 -0.06321 0.03271

strain yy -1%
stress -0.2724 -1.0694 -0.3294 0.0584 -0.0156 0.0074
H1 0.00039 -0.00750 -0.00254
H2 -0.00176 -0.00866 -0.01540
H3 0.00741 -0.01345 -0.01708
H4 0.07811 -0.07002 -0.00862
H5 0.00730 -0.04440 0.04826
H6 -0.05876 -0.08148 -0.06910
H7 -0.00102 0.00803 -0.00335
H8 0.00148 -0.00444 0.01559
H9 -0.00093 -0.00590 0.00971
H10 0.04367 -0.02177 0.00500
H11 0.02398 -0.04160 0.06182
H12 0.00273 0.01791 0.01328
H13 -0.00030 0.00333 -0.01489
H14 0.00459 0.01712 0.01450
H15 0.05937 0.08071 0.06936
H16 -0.04317 0.03045 -0.00125
H17 -0.00004 -0.02372 0.00845
H18 -0.02326 0.04137 -0.06185
H19 -0.00650 0.01590 0.01718
H20 -0.00030 -0.01636 -0.00344
H21 -0.07809 0.06693 0.00221
H22 -0.00173 0.01980 -0.00090
H23 0.00067 0.01125 -0.00510
H24 -0.00077 -0.00174 0.00925
H25 -0.06094 -0.04288 -0.00355
H26 -0.00530 -0.03593 0.03939
H27 -0.03340 -0.06791 -0.07462
H28 -0.00888 -0.01628 -0.01993
H29 -0.00047 0.00085 -0.00680
H30 0.00163 -0.00180 0.00802
H31 0.02073 -0.23787 0.06162
H32 -0.00099 0.06494 0.07921
H33 0.00091 -0.02054 0.00176
H34 -0.00027 -0.00092 0.00730
H35 -0.00106 0.00566 -0.01617
H36 0.03287 0.06600 0.07614
H37 -0.01970 0.24225 -0.06098
H38 0.00006 0.00945 0.01450
H39 0.00108 -0.06445 -0.08098
H40 -0.00169 0.01637 0.01138
H41 0.00141 -0.01982 0.00111
H42 0.05978 0.03723 -0.00277
Sc1 0.00110 -0.00177 0.02722
Sc2 0.00359 0.04444 -0.02444
Sc3 -0.01368 -0.03146 -0.06903
Sc4 -0.00351 -0.00996 -0.00615
Sc5 -0.00472 0.02606 -0.01601
Sc6 0.00199 -0.03541 0.03556
Sc7 -0.00395 -0.02030 0.02086
Sc8 0.01092 0.02595 -0.07061
Sc9 0.00419 0.00164 0.00092
Sc10 0.00417 0.02343 -0.01751
Sb1 0.00383 -0.03226 0.04151
Sb2 0.00285 0.06717 -0.03719
Sb3 -0.00051 -0.03206 0.04400
Sb4 -0.00507 0.06836 -0.03495

strain zz +1%
stress 0.2469 0.3087 0.9023 0.0708 0.0173 0.0057
H1 0.00080 0.00393 -0.01442
H2 -0.00257 0.00474 -0.00704
H3 -0.00152 0.01165 -0.00963
H4 -0.01295 0.00778 0.02014
H5 -0.00542 0.00067 0.01176
H6 0.04021 0.05585 0.04661
H7 0.00019 -0.00509 0.00733
H8 -0.01522 0.05876 -0.23307
H9 -0.00331 -0.00289 -0.02078
H10 -0.01300 0.00135 -0.02106
H11 -0.04946 0.08820 -0.13175
H12 -0.00962 -0.01247 -0.01343
H13 0.01561 -0.05940 0.23884
H14 -0.00273 0.00136 -0.02302
H15 -0.04098 -0.05699 -0.04954
H16 0.01317 -0.00646 -0.01160
H17 -0.00139 0.00718 -0.02324
H18 0.04915 -0.08665 0.12991
H19 0.00176 0.00038 -0.02437
H20 -0.00152 0.01619 0.03623
H21 0.01148 -0.00960 0.01069
H22 -0.00059 0.00287 -0.00318
H23 0.00219 -0.00089 -0.01798
H24 0.00133 -0.00321 -0.00593
H25 0.01352 0.00675 0.01637
H26 0.00235 -0.00101 0.01128
H27 0.04175 0.08331 0.09334
H28 0.00209 0.01905 -0.00320
H29 0.00396 -0.03996 0.25250
H30 -0.00107 -0.01485 -0.02607
H31 -0.00095 0.02008 -0.00733
H32 0.00077 -0.10015 -0.12754
H33 -0.00218 0.00703 0.02038
H34 -0.00382 0.04103 -0.24608
H35 -0.00197 -0.00963 0.00105
H36 -0.04166 -0.08562 -0.09617
H37 0.00237 -0.01725 0.00479
H38 -0.00079 0.01123 -0.02171
H39 -0.00105 0.09974 0.12911
H40 0.00504 -0.01076 -0.01577
H41 -0.00091 0.01869 0.02743
H42 -0.01201 -0.00734 0.01075
Sc1 0.00066 -0.03401 -0.03382
Sc2 -0.00060 0.02861 0.02777
Sc3 -0.01416 -0.01601 0.09955
Sc4 -0.00409 0.00542 -0.02762
Sc5 -0.00504 0.01769 0.01067
Sc6 0.00672 -0.01233 -0.00365
Sc7 0.00104 -0.02259 0.00845
Sc8 0.01763 -0.00114 0.11318
Sc9 0.00735 0.00288 -0.05780
Sc10 0.00944 0.00124 0.00824
Sb1 0.00130 -0.00742 -0.09528
Sb2 -0.00369 0.00752 0.06919
Sb3 -0.00231 -0.00750 -0.09641
Sb4 0.00474 0.00006 0.06288

strain zz -1%
stress -0.2604 -0.3277 -0.9563 -0.0799 -0.0147 -0.0061
H1 -0.00144 -0.00439 0.01385
H2 0.00233 -0.00471 0.00732
H3 0.00176 -0.01339 0.00760
H4 0.01295 -0.00738 -0.02244
H5 0.00539 -0.00106 -0.01189
H6 -0.04342 -0.06046 -0.04945
H7 0.00004 0.00537 -0.00403
H8 0.01630 -0.06275 0.24338
H9 0.00374 0.00484 0.02512
H10 0.01449 -0.00133 0.02342
H11 0.05287 -0.09386 0.13723
H12 0.01075 0.01446 0.01587
H13 -0.01659 0.06332 -0.24968
H14 0.00382 -0.00160 0.02288
H15 0.04487 0.06146 0.05267
H16 -0.01452 0.00776 0.01311
H17 0.00109 -0.00705 0.02166
H18 -0.05194 0.09227 -0.13547
H19 -0.00167 -0.00048 0.02454
H20 0.00177 -0.01649 -0.03683
H21 -0.01171 0.00963 -0.01262
H22 -0.00017 -0.00317 0.00237
H23 -0.00259 0.00036 0.01857
H24 -0.00103 0.00332 0.00584
H25 -0.01379 -0.00653 -0.01869
H26 -0.00251 0.00050 -0.01156
H27 -0.04234 -0.08542 -0.09345
H28 -0.00305 -0.02123 0.00161
H29 -0.00392 0.04268 -0.26389
H30 0.00176 0.01731 0.03063
H31 0.00103 -0.02006 0.00726
H32 -0.00074 0.10472 0.13046
H33 0.00240 -0.00695 -0.02045
H34 0.00418 -0.04376 0.25707
H35 0.00173 0.00995 -0.00137
H36 0.04262 0.08762 0.09674
H37 -0.00241 0.01699 -0.00473
H38 0.00081 -0.01191 0.02247
H39 0.00127 -0.10448 -0.13243
H40 -0.00502 0.01252 0.01806
H41 0.00079 -0.01781 -0.02912
H42 0.01167 0.00756 -0.01273
Sc1 -0.00049 0.03584 0.03890
Sc2 -0.00018 -0.02867 -0.03237
Sc3 0.01411 0.01375 -0.10369
Sc4 0.00432 -0.00508 0.02983
Sc5 0.00484 -0.02081 -0.00812
Sc6 -0.00742 0.01315 0.00081
Sc7 -0.00072 0.02267 -0.00785
Sc8 -0.01741 -0.00189 -0.11710
Sc9 -0.00717 -0.00214 0.06200
Sc10 -0.01026 -0.00436 -0.00565
Sb1 -0.00189 0.00859 0.09759
Sb2 0.00326 -0.00670 -0.07429
Sb3 0.00238 0.00889 0.09880
Sb4 -0.00494 0.00037 -0.06787

strain yz +2%
stress 0.0226 -0.1334 0.1260 0.8825 0.0114 0.0323
H1 -0.00025 -0.01032 0.01686
H2 0.00075 0.00174 0.02541
H3 -0.01167 0.03536 0.04009
H4 -0.01314 0.01941 0.01812
H5 0.00101 -0.07386 0.01869
H6 0.09273 0.13027 0.11375
H7 -0.00001 0.01545 -0.01134
H8 0.00840 -0.03124 0.12358
H9 -0.00257 -0.02270 0.00397
H10 0.01647 -0.01308 0.00211
H11 0.07209 -0.12420 0.18677
H12 -0.00401 -0.01756 -0.04409
H13 -0.00780 0.03262 -0.12338
H14 -0.01367 -0.03688 -0.00688
H15 -0.09607 -0.13270 -0.11405
H16 -0.01249 -0.00171 -0.01812
H17 0.00167 -0.02349 -0.00376
H18 -0.07073 0.12236 -0.18382
H19 0.01357 -0.04387 -0.00497
H20 -0.00386 0.02520 0.04117
H21 0.00578 -0.00275 -0.01792
H22 0.00005 -0.00258 0.00839
H23 -0.00023 -0.00969 0.00160
H24 -0.00243 -0.00930 0.00290
H25 0.00029 0.00886 0.01467
H26 0.00104 -0.06300 0.01126
H27 0.07274 0.14692 0.16720
H28 0.01269 0.03606 0.05509
H29 -0.00166 0.01585 -0.08293
H30 0.00059 -0.01720 -0.01879
H31 0.01130 -0.11945 0.03325
H32 0.00175 -0.15429 -0.19714
H33 0.00260 0.01409 0.02670
H34 0.00099 -0.01503 0.08551
H35 -0.00125 0.04520 -0.00216
H36 -0.07414 -0.15131 -0.16875
H37 -0.00857 0.11560 -0.03088
H38 -0.00068 -0.02436 -0.01051
H39 -0.00200 0.15888 0.19457
H40 0.00233 -0.01469 -0.03996
H41 -0.00055 0.02614 0.03492
H42 0.00690 0.00928 -0.01493
Sc1 0.00216 -0.05814 -0.07547
Sc2 -0.00496 0.05736 0.02386
Sc3 -0.01407 0.14795 -0.03931
Sc4 -0.02182 -0.00016 -0.00983
Sc5 0.01256 0.02884 0.04692
Sc6 -0.00806 -0.06370 0.01174
Sc7 -0.00080 -0.07244 -0.04257
Sc8 0.01936 0.15205 -0.02295
Sc9 0.02520 -0.03467 -0.03581
Sc10 -0.00768 0.02492 0.03356
Sb1 0.00709 -0.11681 0.00106
Sb2 -0.01955 0.10432 -0.00698
Sb3 -0.00656 -0.11334 -0.00287
Sb4 0.01920 0.09980 -0.01368

strain yz -2%
stress -0.0342 0.0771 -0.1756 -0.8905 -0.0098 -0.0327
H1 -0.00045 0.00800 -0.02078
H2 -0.00098 -0.00549 -0.02888
H3 0.01089 -0.03686 -0.04449
H4 0.01267 -0.01862 -0.01749
H5 -0.00126 0.06798 -0.01564
H6 -0.09995 -0.13804 -0.11940
H7 0.00018 -0.01143 0.00952
H8 -0.00817 0.03304 -0.12215
H9 0.00326 0.02206 -0.00104
H10 -0.01497 0.01196 -0.00216
H11 -0.06695 0.11901 -0.17656
H12 0.00458 0.01984 0.05029
H13 0.00771 -0.03455 0.12147
H14 0.01428 0.03408 0.00990
H15 0.10394 0.14034 0.12038
H16 0.01100 0.00267 0.01920
H17 -0.00186 0.01895 0.00558
H18 0.06626 -0.11739 0.17361
H19 -0.01310 0.04120 0.00819
H20 0.00427 -0.02601 -0.04038
H21 -0.00535 0.00142 0.01713
H22 -0.00063 -0.00257 -0.01264
H23 -0.00023 0.00861 -0.00387
H24 0.00237 0.01244 0.00113
H25 0.00019 -0.00869 -0.01481
H26 -0.00074 0.05749 -0.00853
H27 -0.07654 -0.15216 -0.17325
H28 -0.01248 -0.03811 -0.06020
H29 0.00193 -0.01784 0.08387
H30 -0.00029 0.01747 0.02261
H31 -0.01088 0.11826 -0.03575
H32 -0.00185 0.16167 0.20765
H33 -0.00230 -0.01582 -0.02693
H34 -0.00091 0.01682 -0.08700
H35 0.00119 -0.04193 0.00201
H36 0.07820 0.15602 0.17552
H37 0.00854 -0.11374 0.03267
H38 0.00064 0.02011 0.01233
H39 0.00228 -0.16609 -0.20547
H40 -0.00175 0.01650 0.04566
H41 0.00051 -0.02508 -0.03697
H42 -0.00791 -0.01056 0.01437
Sc1 -0.00142 0.06455 0.08104
Sc2 0.00425 -0.05627 -0.02381
Sc3 0.01402 -0.13954 0.02774
Sc4 0.02193 0.00051 0.00645
Sc5 -0.01361 -0.02808 -0.04830
Sc6 0.00797 0.06633 -0.01010
Sc7 0.00051 0.07764 0.04777
Sc8 -0.02002 -0.14499 0.01123
Sc9 -0.02529 0.03647 0.03704
Sc10 0.00752 -0.01998 -0.03437
Sb1 -0.00777 0.11540 0.00776
Sb2 0.02009 -0.10698 -0.00007
Sb3 0.00692 0.11200 0.01172
Sb4 -0.02042 -0.10203 0.00713

strain xz +2%
stress -0.0370 0.0272 0.0123 0.0083 0.8683 0.0475
H1 -0.05395 -0.00336 0.01016
H2 -0.00216 -0.00273 -0.00070
H3 -0.05276 0.00629 0.02058
H4 0.02408 -0.01410 -0.02226
H5 0.05934 0.01102 -0.00974
H6 0.06901 0.09250 0.08067
H7 0.01326 -0.00107 -0.00154
H8 -0.00401 0.00820 -0.03225
H9 0.05472 -0.00514 -0.01221
H10 -0.06996 0.02175 -0.03006
H11 -0.03887 0.06648 -0.09918
H12 0.07472 0.00202 -0.00816
H13 0.00430 -0.00809 0.03260
H14 -0.05362 -0.00673 -0.00276
H15 -0.06932 -0.09627 -0.08250
H16 0.03403 -0.01827 0.03044
H17 0.00730 0.00058 -0.00242
H18 0.03853 -0.06581 0.09799
H19 -0.05178 0.01005 0.00012
H20 0.08825 -0.00517 -0.00199
H21 0.00673 0.00860 0.01991
H22 -0.01730 0.00078 0.00138
H23 -0.00975 0.00044 0.00543
H24 0.02034 0.00053 -0.00348
H25 0.01380 0.00134 0.02406
H26 0.05886 -0.00289 -0.00030
H27 0.03848 0.07359 0.08365
H28 -0.05102 -0.00097 -0.00817
H29 0.00044 -0.00174 0.00950
H30 0.08230 -0.00240 -0.00312
H31 -0.00536 0.01329 -0.00260
H32 0.00060 0.00217 0.00214
H33 0.06246 0.00354 -0.00372
H34 -0.00138 0.00135 -0.00925
H35 0.01316 -0.00030 -0.00067
H36 -0.03788 -0.07481 -0.08344
H37 -0.00328 -0.01099 0.00485
H38 -0.00696 0.00152 -0.00146
H39 0.00086 -0.00226 -0.00302
H40 0.07566 -0.00561 -0.00894
H41 0.04901 0.00007 -0.00062
H42 0.02044 0.00382 -0.02124
Sc1 -0.11459 0.00206 0.00595
Sc2 0.05633 -0.00818 0.00344
Sc3 0.04236 -0.02648 -0.04208
Sc4 -0.03731 -0.03040 0.00414
Sc5 -0.07562 0.00944 -0.00758
Sc6 -0.12670 -0.00647 0.01447
Sc7 0.00001 -0.00152 -0.00410
Sc8 0.03575 0.03474 0.03857
Sc9 -0.06680 0.02540 -0.00104
Sc10 -0.06550 0.00142 0.01525
Sb1 -0.08523 0.00723 0.03779
Sb2 0.06192 -0.01741 0.01539
Sb3 -0.06989 -0.00587 -0.03166
Sb4 0.06395 0.01483 -0.01629

strain xz -2%
stress -0.0283 -0.0400 -0.0517 -0.0128 -0.8623 -0.0471
H1 0.05312 0.00137 -0.00267
H2 0.00179 0.00110 0.00552
H3 0.05121 -0.00479 -0.01449
H4 -0.02528 0.01429 0.02280
H5 -0.05706 -0.00814 0.00822
H6 -0.07209 -0.09925 -0.08507
H7 -0.01267 0.00195 0.00183
H8 0.00333 -0.00785 0.03034
H9 -0.05385 0.00081 0.00896
H10 0.07040 -0.02275 0.03006
H11 0.03895 -0.07019 0.10355
H12 -0.07313 -0.00490 0.00157
H13 -0.00350 0.00796 -0.03106
H14 0.05422 0.00690 0.00118
H15 0.07300 0.10327 0.08734
H16 -0.03439 0.01868 -0.02905
H17 -0.00776 -0.00138 0.00296
H18 -0.03822 0.06946 -0.10242
H19 0.05180 -0.00979 -0.00129
H20 -0.08797 0.00120 0.00059
H21 -0.00603 -0.00901 -0.02115
H22 0.01694 -0.00228 0.00503
H23 0.00940 -0.00199 -0.00039
H24 -0.01985 0.00125 -0.00053
H25 -0.01211 -0.00081 -0.02442
H26 -0.05995 0.00567 -0.00113
H27 -0.03689 -0.07473 -0.08414
H28 0.05104 0.00198 0.01403
H29 -0.00002 0.00139 -0.00666
H30 -0.08147 -0.00246 -0.00219
H31 0.00548 -0.01284 0.00283
H32 -0.00051 -0.00231 -0.00265
H33 -0.06248 0.00053 -0.00084
H34 0.00124 -0.00091 0.00639
H35 -0.01342 0.00181 0.00174
H36 0.03657 0.07611 0.08430
H37 0.00359 0.01056 -0.00423
H38 0.00685 -0.00167 0.00084
H39 -0.00079 0.00254 0.00351
H40 -0.07558 0.00228 0.00206
H41 -0.04889 0.00025 0.00166
H42 -0.02216 -0.00423 0.02022
Sc1 0.11446 0.00137 0.00187
Sc2 -0.05673 0.00225 -0.00426
Sc3 -0.03798 0.02968 0.03158
Sc4 0.03720 0.02382 -0.00295
Sc5 0.07528 -0.00178 0.00473
Sc6 0.12657 0.01118 -0.00134
Sc7 -0.00077 0.00162 -0.00389
Sc8 -0.04039 -0.03115 -0.04852
Sc9 0.06696 -0.03127 0.00364
Sc10 0.06342 0.00550 -0.01756
Sb1 0.08604 -0.00578 -0.03048
Sb2 -0.06170 0.01508 -0.01858
Sb3 0.06954 0.00726 0.03925
Sb4 -0.06473 -0.01691 0.01330

strain xy +2%
stress -0.0501 -0.0369 0.0032 0.0304 0.0492 0.8330
H1 0.01939 0.00058 -0.00215
H2 -0.00263 0.00125 -0.00019
H3 0.01589 -0.00202 0.00361
H4 0.18534 -0.16602 -0.01374
H5 -0.02007 0.01570 -0.00740
H6 0.07997 0.11055 0.09195
H7 0.04315 -0.00132 -0.00063
H8 0.00201 -0.00297 0.00807
H9 0.03790 0.00022 -0.00210
H10 0.17224 -0.09839 0.02169
H11 0.02634 -0.04694 0.07050
H12 -0.00871 0.00098 0.00443
H13 -0.00163 0.00104 -0.00769
H14 -0.02147 0.00075 -0.00573
H15 -0.08143 -0.11164 -0.09494
H16 -0.18378 0.09756 -0.02229
H17 -0.02958 0.00178 0.00111
H18 -0.02630 0.04618 -0.06967
H19 -0.01359 0.00791 0.01013
H20 0.08026 -0.00399 -0.00413
H21 -0.19121 0.16502 0.01194
H22 0.01285 0.00220 0.00007
H23 0.00404 -0.00196 0.00033
H24 0.00112 -0.00182 -0.00215
H25 0.18352 0.12839 0.00093
H26 -0.01492 -0.02123 0.00721
H27 0.03257 0.06651 0.07265
H28 0.01682 0.00407 -0.00287
H29 -0.00172 0.00104 -0.00148
H30 0.02299 -0.00226 -0.00071
H31 0.00367 -0.03809 0.01055
H32 -0.00082 0.00174 0.00125
H33 -0.01433 0.00248 0.00191
H34 0.00169 0.00053 0.00115
H35 0.07917 -0.00199 -0.00134
H36 -0.03437 -0.06491 -0.07418
H37 -0.00564 0.03771 -0.00866
H38 -0.02471 0.00468 -0.00041
H39 0.00024 -0.00180 -0.00148
H40 -0.00562 -0.00053 -0.00396
H41 0.04926 0.00096 0.00114
H42 -0.18882 -0.12612 0.00155
Sc1 0.00220 -0.00628 -0.00262
Sc2 0.07369 0.00000 -0.00282
Sc3 -0.03885 0.00658 -0.00163
Sc4 -0.05452 0.02017 -0.02159
Sc5 -0.03382 0.01061 0.00510
Sc6 -0.00153 -0.00137 -0.00918
Sc7 0.11506 0.00204 0.00556
Sc8 -0.07299 -0.00516 0.00161
Sc9 -0.06813 -0.01608 0.02443
Sc10 -0.02884 -0.01966 0.00072
Sb1 0.00753 0.01154 0.00962
Sb2 -0.05000 0.01788 -0.01880
Sb3 0.00702 -0.02309 -0.00330
Sb4 -0.05586 -0.00305 0.01857

strain xy -2%
stress -0.0078 -0.0088 -0.0203 -0.0346 -0.0454 -0.8332
H1 -0.01963 0.00111 0.00079
H2 0.00238 -0.00142 -0.00053
H3 -0.01601 0.00199 -0.00411
H4 -0.17670 0.15884 0.01286
H5 0.01807 -0.01569 0.00483
H6 -0.08346 -0.11719 -0.09909
H7 -0.04333 -0.00411 -0.00051
H8 -0.00187 0.00276 -0.00789
H9 -0.03757 -0.00122 0.00037
H10 -0.16416 0.09750 -0.02028
H11 -0.02560 0.04477 -0.06670
H12 0.00958 -0.00012 -0.00354
H13 0.00181 -0.00105 0.00757
H14 0.02169 0.00487 0.00711
H15 0.08553 0.11803 0.10195
H16 0.17570 -0.09450 0.02084
H17 0.02917 0.00434 -0.00131
H18 0.02604 -0.04393 0.06573
H19 0.01438 -0.00260 -0.00876
H20 -0.07960 0.00433 0.00130
H21 0.18213 -0.15836 -0.01127
H22 -0.01358 -0.00073 -0.00228
H23 -0.00438 0.00141 -0.00136
H24 -0.00106 0.00148 0.00156
H25 -0.19253 -0.13252 -0.00125
H26 0.01667 0.02149 -0.01024
H27 -0.03121 -0.06689 -0.07364
H28 -0.01745 -0.00385 0.00261
H29 0.00194 -0.00102 0.00214
H30 -0.02256 0.00276 -0.00013
H31 -0.00450 0.04056 -0.01129
H32 0.00085 -0.00175 -0.00148
H33 0.01456 -0.00205 -0.00283
H34 -0.00167 -0.00053 -0.00146
H35 -0.07969 -0.00643 0.00260
H36 0.03331 0.06495 0.07512
H37 0.00675 -0.03930 0.00935
H38 0.02454 0.00210 -0.00102
H39 -0.00015 0.00167 0.00158
H40 0.00553 0.00143 0.00448
H41 -0.04995 -0.00489 -0.00248
H42 0.19751 0.12978 -0.00186
Sc1 -0.00278 0.00180 -0.00458
Sc2 -0.07370 0.00088 0.00844
Sc3 0.03533 -0.01350 0.00162
Sc4 0.05236 -0.01276 0.02137
Sc5 0.03273 -0.01922 -0.00291
Sc6 0.00138 -0.00099 0.00435
Sc7 -0.11491 -0.00171 0.00390
Sc8 0.07594 0.00141 -0.00034
Sc9 0.07149 0.02421 -0.02358
Sc10 0.02893 0.01093 0.00119
Sb1 -0.00545 -0.01547 -0.00343
Sb2 0.05157 -0.01058 0.01744
Sb3 -0.00798 0.01969 0.00865
Sb4 0.05364 0.00927 -0.01970
```

### The squeezed cell

Its vectors, as rows in Å, are:

```
 6.4599   0.0051  -0.1599
 1.6139   6.6657  -0.0664
-0.0924   2.3162  14.9023
```

It returned this stress in GPa, positive in tension:

```
-0.0624   0.0054   0.0068
 0.0054  -0.0530   0.0116
 0.0068   0.0116  -0.0535
```

So its pressure is +0.0559 GPa from the relaxed cell's 0.0004, at a volume -1.20% from it. The largest force left on an atom is 127.9 meV/Å. Its displaced cells returned these forces in eV/Å, with the shifts in Å:

```
at rest
H1 -0.00031 -0.00014 -0.00003
H2 -0.00012 -0.00010 0.00005
H3 -0.00012 0.00005 -0.00006
H4 -0.00013 0.00029 0.00092
H5 -0.00017 -0.00002 0.00018
H6 0.00532 0.00742 0.00511
H7 0.00009 0.00005 -0.00001
H8 -0.00058 0.00188 -0.00800
H9 0.00014 -0.00016 -0.00006
H10 -0.00331 0.00184 -0.00109
H11 0.00050 -0.00066 0.00146
H12 0.00028 -0.00019 0.00005
H13 0.00051 -0.00241 0.00782
H14 0.00093 0.00018 -0.00081
H15 -0.00485 -0.00752 -0.00568
H16 0.00352 -0.00157 -0.00001
H17 -0.00016 -0.00006 -0.00051
H18 -0.00031 0.00112 -0.00091
H19 -0.00070 0.00019 -0.00126
H20 0.00010 -0.00019 -0.00011
H21 -0.00001 0.00006 0.00078
H22 -0.00019 0.00005 -0.00008
H23 -0.00015 -0.00008 -0.00005
H24 0.00009 -0.00002 0.00004
H25 0.00096 0.00076 0.00076
H26 0.00001 -0.00007 0.00004
H27 0.04008 0.08963 0.07982
H28 -0.00014 -0.00001 0.00002
H29 0.00024 -0.00180 0.00884
H30 0.00020 -0.00003 -0.00002
H31 0.00040 -0.00093 -0.00017
H32 -0.00005 -0.00023 -0.00039
H33 0.00008 0.00013 -0.00003
H34 -0.00003 0.00145 -0.00939
H35 -0.00014 0.00005 -0.00020
H36 -0.04034 -0.09081 -0.08059
H37 0.00018 0.00033 -0.00098
H38 -0.00003 -0.00004 0.00003
H39 0.00010 -0.00004 0.00023
H40 0.00008 -0.00026 -0.00016
H41 -0.00004 -0.00004 0.00013
H42 -0.00072 -0.00039 0.00112
Sc1 -0.00011 0.00154 0.00318
Sc2 -0.00029 0.00013 -0.00007
Sc3 -0.00016 0.00026 -0.00016
Sc4 0.00019 0.00013 -0.00002
Sc5 -0.00035 0.00034 -0.00005
Sc6 0.00001 0.00061 -0.00045
Sc7 0.00004 0.00006 0.00013
Sc8 0.00009 0.00013 -0.00011
Sc9 0.00006 -0.00026 -0.00017
Sc10 -0.00021 0.00018 0.00007
Sb1 -0.00011 -0.00051 0.00036
Sb2 -0.00017 -0.00003 0.00025
Sb3 -0.00007 -0.00018 0.00018
Sb4 -0.00014 -0.00012 0.00004

H1 moved by 0.01500 0.00001 -0.00037
H1 -0.08626 -0.00095 0.00441
H2 0.00013 -0.00008 -0.00012
H3 -0.00014 -0.00016 0.00030
H4 -0.00007 0.00011 0.00100
H5 0.00550 -0.00354 -0.00104
H6 0.00531 0.00742 0.00512
H7 0.00009 0.00014 0.00005
H8 -0.00060 0.00187 -0.00799
H9 0.00807 0.00455 0.00211
H10 -0.00330 0.00184 -0.00110
H11 0.00050 -0.00066 0.00145
H12 0.00018 -0.00016 0.00004
H13 0.00053 -0.00241 0.00781
H14 0.00097 0.00019 -0.00078
H15 -0.00484 -0.00751 -0.00569
H16 0.00351 -0.00157 -0.00002
H17 0.00012 -0.00003 -0.00027
H18 -0.00031 0.00112 -0.00090
H19 -0.00071 0.00020 -0.00127
H20 -0.00066 -0.00002 -0.00027
H21 -0.00025 0.00045 0.00084
H22 0.00354 0.00038 -0.00039
H23 0.00003 -0.00006 0.00024
H24 -0.00096 0.00001 -0.00012
H25 0.00096 0.00078 0.00077
H26 0.00610 0.00447 0.00116
H27 0.04009 0.08964 0.07982
H28 -0.00008 0.00013 -0.00018
H29 0.00023 -0.00180 0.00885
H30 0.00732 -0.00469 -0.00168
H31 0.00040 -0.00093 -0.00016
H32 -0.00004 -0.00022 -0.00038
H33 -0.00012 0.00009 -0.00002
H34 -0.00001 0.00145 -0.00939
H35 -0.00016 0.00002 -0.00018
H36 -0.04034 -0.09082 -0.08059
H37 0.00018 0.00032 -0.00097
H38 0.00054 -0.00027 -0.00040
H39 0.00010 -0.00004 0.00023
H40 0.00033 -0.00021 -0.00005
H41 0.00222 -0.00024 0.00019
H42 -0.00083 -0.00058 0.00121
Sc1 -0.00005 0.00171 0.00294
Sc2 0.00386 0.00025 -0.00052
Sc3 0.02450 0.00268 -0.01644
Sc4 0.00039 0.00000 0.00020
Sc5 0.00571 -0.00022 -0.00008
Sc6 -0.00017 0.00058 -0.00027
Sc7 -0.00140 0.00034 0.00009
Sc8 0.02118 -0.00314 0.01247
Sc9 0.00010 -0.00028 -0.00066
Sc10 -0.00290 -0.00004 0.00004
Sb1 0.00004 -0.00047 0.00024
Sb2 -0.00072 -0.00008 0.00048
Sb3 -0.00019 -0.00019 0.00020
Sb4 0.00242 0.00062 -0.00032

H1 moved by -0.01500 -0.00001 0.00037
H1 0.08556 0.00002 -0.00159
H2 -0.00038 -0.00012 0.00021
H3 -0.00008 0.00027 -0.00041
H4 -0.00019 0.00048 0.00083
H5 -0.00586 0.00349 0.00140
H6 0.00533 0.00743 0.00511
H7 0.00009 -0.00004 -0.00007
H8 -0.00056 0.00188 -0.00800
H9 -0.00778 -0.00485 -0.00224
H10 -0.00332 0.00184 -0.00107
H11 0.00049 -0.00066 0.00146
H12 0.00039 -0.00024 0.00002
H13 0.00049 -0.00242 0.00782
H14 0.00090 0.00016 -0.00085
H15 -0.00486 -0.00752 -0.00567
H16 0.00352 -0.00158 0.00001
H17 -0.00046 -0.00005 -0.00076
H18 -0.00030 0.00112 -0.00091
H19 -0.00070 0.00018 -0.00126
H20 0.00087 -0.00036 0.00028
H21 0.00027 -0.00034 0.00072
H22 -0.00391 -0.00028 0.00029
H23 -0.00032 -0.00010 -0.00036
H24 0.00114 -0.00004 0.00012
H25 0.00097 0.00073 0.00074
H26 -0.00605 -0.00461 -0.00110
H27 0.04007 0.08962 0.07982
H28 -0.00022 -0.00013 0.00023
H29 0.00026 -0.00179 0.00884
H30 -0.00691 0.00466 0.00164
H31 0.00040 -0.00094 -0.00017
H32 -0.00006 -0.00023 -0.00040
H33 0.00029 0.00016 -0.00004
H34 -0.00004 0.00144 -0.00939
H35 -0.00012 0.00007 -0.00022
H36 -0.04033 -0.09080 -0.08059
H37 0.00018 0.00033 -0.00098
H38 -0.00058 0.00018 0.00047
H39 0.00009 -0.00003 0.00024
H40 -0.00017 -0.00031 -0.00027
H41 -0.00230 0.00014 0.00012
H42 -0.00064 -0.00022 0.00104
Sc1 -0.00015 0.00137 0.00343
Sc2 -0.00443 -0.00003 0.00031
Sc3 -0.02300 -0.00187 0.01451
Sc4 0.00002 0.00024 -0.00023
Sc5 -0.00643 0.00091 -0.00004
Sc6 0.00018 0.00064 -0.00062
Sc7 0.00146 -0.00025 0.00014
Sc8 -0.02278 0.00376 -0.01415
Sc9 0.00000 -0.00024 0.00032
Sc10 0.00249 0.00044 0.00010
Sb1 -0.00026 -0.00055 0.00046
Sb2 0.00037 -0.00002 0.00009
Sb3 0.00005 -0.00017 0.00016
Sb4 -0.00269 -0.00082 0.00045

H1 moved by 0.00353 0.01458 -0.00015
H1 -0.02112 -0.04534 -0.00053
H2 0.00022 0.00030 0.00017
H3 0.00040 -0.00026 -0.00099
H4 -0.00038 0.00050 0.00072
H5 -0.00643 0.00294 0.00083
H6 0.00532 0.00742 0.00512
H7 0.00008 0.00031 -0.00017
H8 -0.00056 0.00187 -0.00795
H9 0.00551 0.00214 0.00211
H10 -0.00334 0.00186 -0.00107
H11 0.00050 -0.00066 0.00146
H12 0.00038 0.00108 0.00333
H13 0.00050 -0.00240 0.00779
H14 0.00090 0.00058 -0.00086
H15 -0.00485 -0.00751 -0.00569
H16 0.00353 -0.00160 0.00003
H17 0.00028 0.00380 -0.00133
H18 -0.00031 0.00112 -0.00091
H19 -0.00064 0.00067 -0.00105
H20 0.00030 -0.00112 0.00469
H21 0.00015 0.00000 0.00068
H22 0.00039 0.00009 -0.00017
H23 -0.00039 -0.00020 0.00046
H24 -0.00009 0.00005 -0.00282
H25 0.00114 0.00095 0.00057
H26 0.00944 0.00551 0.00110
H27 0.04008 0.08962 0.07982
H28 -0.00091 -0.00015 -0.00100
H29 0.00026 -0.00175 0.00882
H30 -0.00258 0.00068 0.00121
H31 0.00041 -0.00093 -0.00016
H32 -0.00005 -0.00022 -0.00039
H33 -0.00002 -0.00025 -0.00041
H34 -0.00005 0.00141 -0.00934
H35 -0.00013 0.00032 -0.00021
H36 -0.04034 -0.09081 -0.08060
H37 0.00019 0.00031 -0.00097
H38 -0.00057 0.00123 0.00025
H39 0.00010 -0.00004 0.00024
H40 0.00003 -0.00021 0.00009
H41 0.00040 -0.00198 0.00061
H42 -0.00090 -0.00054 0.00110
Sc1 -0.00081 0.00125 0.00337
Sc2 0.00065 0.00034 0.00210
Sc3 0.00996 0.01052 -0.00661
Sc4 0.00051 -0.00021 0.00082
Sc5 0.00028 0.00564 -0.00165
Sc6 0.00080 0.00017 -0.00118
Sc7 0.00029 0.00016 0.00022
Sc8 0.00107 0.00810 0.00068
Sc9 -0.00019 -0.00050 0.00054
Sc10 -0.00006 0.00067 -0.00052
Sb1 -0.00006 -0.00077 0.00040
Sb2 0.00075 0.00641 -0.00282
Sb3 -0.00008 -0.00044 0.00016
Sb4 0.00006 -0.00016 -0.00009

H1 moved by -0.00353 -0.01458 0.00015
H1 0.02023 0.04564 -0.00075
H2 -0.00046 -0.00051 -0.00008
H3 -0.00066 0.00038 0.00087
H4 0.00013 0.00009 0.00112
H5 0.00606 -0.00296 -0.00043
H6 0.00532 0.00742 0.00511
H7 0.00011 -0.00020 0.00015
H8 -0.00060 0.00188 -0.00804
H9 -0.00523 -0.00250 -0.00222
H10 -0.00328 0.00182 -0.00110
H11 0.00050 -0.00066 0.00145
H12 0.00018 -0.00143 -0.00318
H13 0.00052 -0.00242 0.00784
H14 0.00097 -0.00022 -0.00077
H15 -0.00485 -0.00752 -0.00567
H16 0.00350 -0.00154 -0.00004
H17 -0.00060 -0.00399 0.00034
H18 -0.00031 0.00112 -0.00090
H19 -0.00076 -0.00028 -0.00147
H20 -0.00011 0.00079 -0.00486
H21 -0.00016 0.00012 0.00088
H22 -0.00075 0.00002 -0.00001
H23 0.00009 0.00005 -0.00057
H24 0.00027 -0.00007 0.00277
H25 0.00078 0.00056 0.00095
H26 -0.00949 -0.00569 -0.00102
H27 0.04008 0.08963 0.07982
H28 0.00066 0.00014 0.00105
H29 0.00022 -0.00184 0.00886
H30 0.00307 -0.00081 -0.00126
H31 0.00040 -0.00094 -0.00018
H32 -0.00005 -0.00023 -0.00039
H33 0.00018 0.00052 0.00034
H34 0.00000 0.00148 -0.00944
H35 -0.00014 -0.00022 -0.00018
H36 -0.04033 -0.09081 -0.08058
H37 0.00018 0.00034 -0.00098
H38 0.00050 -0.00131 -0.00020
H39 0.00009 -0.00003 0.00023
H40 0.00012 -0.00031 -0.00042
H41 -0.00047 0.00192 -0.00035
H42 -0.00055 -0.00024 0.00115
Sc1 0.00059 0.00183 0.00297
Sc2 -0.00120 -0.00102 -0.00178
Sc3 -0.01013 -0.01011 0.00621
Sc4 -0.00011 0.00045 -0.00086
Sc5 -0.00095 -0.00439 0.00222
Sc6 -0.00077 0.00105 0.00029
Sc7 -0.00024 -0.00011 0.00013
Sc8 -0.00081 -0.00792 -0.00076
Sc9 0.00030 -0.00003 -0.00089
Sc10 -0.00037 -0.00028 0.00073
Sb1 -0.00016 -0.00025 0.00031
Sb2 -0.00109 -0.00635 0.00322
Sb3 -0.00006 0.00007 0.00021
Sb4 -0.00033 -0.00011 0.00015

H1 moved by -0.00009 0.00230 0.01482
H1 0.00141 -0.00876 -0.06571
H2 0.00072 -0.00038 0.00041
H3 -0.00053 -0.00022 -0.00113
H4 -0.00075 0.00048 0.00032
H5 -0.00074 0.00006 -0.00116
H6 0.00528 0.00736 0.00507
H7 0.00003 -0.00074 -0.00034
H8 -0.00058 0.00183 -0.00799
H9 0.00506 0.00290 -0.00038
H10 -0.00336 0.00186 -0.00107
H11 0.00051 -0.00068 0.00150
H12 0.00032 0.00105 0.00323
H13 0.00051 -0.00236 0.00777
H14 0.00091 0.00035 -0.00079
H15 -0.00481 -0.00746 -0.00564
H16 0.00353 -0.00158 0.00003
H17 0.00020 -0.00112 -0.00044
H18 -0.00032 0.00115 -0.00094
H19 -0.00064 0.00044 -0.00098
H20 0.00081 0.00027 0.01062
H21 0.00089 -0.00001 0.00073
H22 -0.00012 0.00000 -0.00167
H23 -0.00086 -0.00014 0.00033
H24 0.00022 -0.00126 0.00761
H25 0.00161 0.00100 0.00011
H26 0.00034 0.00012 -0.00164
H27 0.04005 0.08957 0.07976
H28 0.00025 -0.00014 -0.00088
H29 0.00024 -0.00160 0.00887
H30 -0.00457 0.00319 -0.00066
H31 0.00042 -0.00094 -0.00015
H32 -0.00004 -0.00024 -0.00031
H33 0.00002 0.00017 -0.00077
H34 -0.00002 0.00133 -0.00934
H35 -0.00012 -0.00023 -0.00063
H36 -0.04032 -0.09076 -0.08054
H37 0.00019 0.00034 -0.00094
H38 -0.00042 0.00122 -0.00058
H39 0.00009 -0.00006 0.00017
H40 -0.00003 -0.00031 -0.00055
H41 -0.00022 0.00218 -0.00144
H42 -0.00172 -0.00050 0.00110
Sc1 -0.00083 0.00179 0.00289
Sc2 -0.00045 0.00335 0.00593
Sc3 -0.01128 0.00011 0.02076
Sc4 -0.00091 0.00098 0.00099
Sc5 0.00003 0.00115 0.00325
Sc6 0.00087 0.00054 -0.00065
Sc7 0.00038 -0.00204 0.00341
Sc8 0.00910 0.00034 0.02006
Sc9 0.00129 0.00034 0.00087
Sc10 -0.00079 0.00177 0.00340
Sb1 -0.00008 -0.00056 0.00065
Sb2 -0.00117 -0.00243 -0.00046
Sb3 -0.00002 -0.00023 -0.00013
Sb4 0.00043 -0.00249 -0.00196

H1 moved by 0.00009 -0.00230 -0.01482
H1 -0.00219 0.00732 0.06563
H2 -0.00094 0.00017 -0.00032
H3 0.00030 0.00032 0.00099
H4 0.00051 0.00009 0.00153
H5 0.00027 -0.00004 0.00153
H6 0.00536 0.00748 0.00515
H7 0.00015 0.00082 0.00031
H8 -0.00058 0.00193 -0.00800
H9 -0.00489 -0.00327 0.00022
H10 -0.00327 0.00183 -0.00110
H11 0.00049 -0.00064 0.00141
H12 0.00024 -0.00143 -0.00308
H13 0.00051 -0.00246 0.00786
H14 0.00095 0.00001 -0.00084
H15 -0.00489 -0.00757 -0.00572
H16 0.00351 -0.00156 -0.00005
H17 -0.00052 0.00102 -0.00059
H18 -0.00030 0.00109 -0.00087
H19 -0.00076 -0.00005 -0.00155
H20 -0.00062 -0.00068 -0.01100
H21 -0.00092 0.00014 0.00084
H22 -0.00025 0.00010 0.00150
H23 0.00055 -0.00003 -0.00044
H24 -0.00004 0.00121 -0.00741
H25 0.00030 0.00051 0.00143
H26 -0.00020 -0.00019 0.00171
H27 0.04010 0.08969 0.07988
H28 -0.00054 0.00012 0.00089
H29 0.00024 -0.00200 0.00882
H30 0.00509 -0.00328 0.00056
H31 0.00039 -0.00093 -0.00018
H32 -0.00006 -0.00021 -0.00047
H33 0.00014 0.00010 0.00068
H34 -0.00003 0.00156 -0.00944
H35 -0.00016 0.00032 0.00024
H36 -0.04035 -0.09086 -0.08064
H37 0.00018 0.00031 -0.00101
H38 0.00036 -0.00130 0.00062
H39 0.00011 -0.00001 0.00029
H40 0.00019 -0.00022 0.00021
H41 0.00014 -0.00228 0.00171
H42 0.00029 -0.00028 0.00115
Sc1 0.00062 0.00130 0.00348
Sc2 -0.00013 -0.00318 -0.00594
Sc3 0.01186 0.00066 -0.02158
Sc4 0.00129 -0.00073 -0.00098
Sc5 -0.00071 0.00039 -0.00263
Sc6 -0.00085 0.00068 -0.00023
Sc7 -0.00029 0.00214 -0.00312
Sc8 -0.00969 0.00016 -0.02067
Sc9 -0.00116 -0.00085 -0.00117
Sc10 0.00036 -0.00139 -0.00319
Sb1 -0.00014 -0.00046 0.00007
Sb2 0.00083 0.00231 0.00098
Sb3 -0.00013 -0.00013 0.00049
Sb4 -0.00071 0.00227 0.00204

H2 moved by 0.01500 0.00001 -0.00037
H1 -0.00003 0.00014 0.00075
H2 -0.04667 0.00044 0.00109
H3 0.00023 -0.00021 -0.00005
H4 -0.00014 0.00033 0.00090
H5 -0.00034 -0.00003 0.00017
H6 0.00525 0.00735 0.00503
H7 0.00003 0.00040 -0.00017
H8 -0.00060 0.00188 -0.00798
H9 -0.00013 0.00000 -0.00025
H10 -0.00337 0.00190 -0.00107
H11 0.00055 -0.00070 0.00150
H12 0.00217 -0.00347 -0.00126
H13 0.00053 -0.00242 0.00779
H14 0.00029 0.00017 -0.00044
H15 -0.00478 -0.00745 -0.00562
H16 0.00354 -0.00156 -0.00001
H17 -0.00025 0.00005 -0.00057
H18 -0.00036 0.00116 -0.00094
H19 -0.00122 0.00000 -0.00145
H20 0.00012 -0.00027 -0.00009
H21 0.00004 0.00005 0.00076
H22 0.00008 -0.00032 -0.00106
H23 0.00119 -0.00004 -0.00019
H24 0.00301 0.00318 0.00164
H25 0.00095 0.00076 0.00074
H26 0.00008 -0.00010 0.00005
H27 0.04017 0.08970 0.07992
H28 -0.00035 0.00012 -0.00014
H29 0.00022 -0.00180 0.00887
H30 0.00380 -0.00007 -0.00015
H31 0.00039 -0.00085 -0.00014
H32 -0.00006 -0.00022 -0.00038
H33 0.00377 -0.00379 -0.00100
H34 -0.00001 0.00144 -0.00941
H35 -0.00011 -0.00040 -0.00004
H36 -0.04041 -0.09089 -0.08067
H37 0.00017 0.00018 -0.00095
H38 0.00140 -0.00015 -0.00004
H39 0.00011 -0.00004 0.00022
H40 0.00215 0.00320 0.00110
H41 0.00000 -0.00006 0.00000
H42 -0.00076 -0.00039 0.00112
Sc1 0.01131 0.00149 0.00306
Sc2 0.00054 -0.00073 -0.00088
Sc3 0.00061 0.00027 -0.00003
Sc4 0.00790 0.00026 -0.00045
Sc5 0.00392 -0.00262 0.00330
Sc6 -0.00015 0.00100 -0.00057
Sc7 0.00006 0.00070 0.00062
Sc8 -0.00017 0.00021 0.00014
Sc9 0.00034 -0.00035 -0.00007
Sc10 0.00358 0.00329 -0.00261
Sb1 0.00119 0.00031 -0.00412
Sb2 -0.00047 -0.00025 0.00067
Sb3 0.00122 -0.00094 0.00369
Sb4 -0.00050 0.00013 -0.00036

H2 moved by -0.01500 -0.00001 0.00037
H1 -0.00058 -0.00044 -0.00082
H2 0.04649 -0.00105 0.00059
H3 -0.00046 0.00032 -0.00005
H4 -0.00012 0.00026 0.00095
H5 0.00001 -0.00001 0.00019
H6 0.00539 0.00749 0.00519
H7 0.00016 -0.00029 0.00017
H8 -0.00057 0.00187 -0.00801
H9 0.00042 -0.00036 0.00027
H10 -0.00326 0.00178 -0.00110
H11 0.00045 -0.00062 0.00142
H12 -0.00164 0.00316 0.00139
H13 0.00049 -0.00241 0.00784
H14 0.00157 0.00022 -0.00120
H15 -0.00492 -0.00758 -0.00574
H16 0.00350 -0.00158 -0.00001
H17 -0.00008 -0.00029 -0.00033
H18 -0.00025 0.00108 -0.00087
H19 -0.00017 0.00039 -0.00107
H20 0.00008 -0.00011 -0.00015
H21 -0.00005 0.00008 0.00079
H22 -0.00046 0.00040 0.00090
H23 -0.00149 -0.00013 0.00014
H24 -0.00285 -0.00325 -0.00159
H25 0.00097 0.00075 0.00078
H26 -0.00007 -0.00005 0.00003
H27 0.03999 0.08955 0.07972
H28 0.00006 -0.00011 0.00021
H29 0.00027 -0.00180 0.00881
H30 -0.00339 -0.00001 0.00010
H31 0.00042 -0.00101 -0.00019
H32 -0.00005 -0.00023 -0.00040
H33 -0.00359 0.00400 0.00091
H34 -0.00005 0.00145 -0.00938
H35 -0.00016 0.00051 -0.00034
H36 -0.04026 -0.09074 -0.08051
H37 0.00020 0.00048 -0.00100
H38 -0.00146 0.00009 0.00011
H39 0.00009 -0.00003 0.00024
H40 -0.00196 -0.00366 -0.00140
H41 -0.00009 -0.00002 0.00026
H42 -0.00069 -0.00040 0.00113
Sc1 -0.01153 0.00144 0.00311
Sc2 -0.00114 0.00101 0.00071
Sc3 -0.00094 0.00024 -0.00029
Sc4 -0.00753 0.00008 0.00031
Sc5 -0.00544 0.00359 -0.00418
Sc6 0.00016 0.00023 -0.00036
Sc7 0.00004 -0.00058 -0.00037
Sc8 0.00035 0.00004 -0.00035
Sc9 -0.00020 -0.00019 -0.00032
Sc10 -0.00325 -0.00265 0.00198
Sb1 -0.00137 -0.00133 0.00484
Sb2 0.00015 0.00020 -0.00017
Sb3 -0.00140 0.00058 -0.00332
Sb4 0.00020 -0.00036 0.00044

H2 moved by 0.00353 0.01458 -0.00015
H1 -0.00023 0.00033 -0.00017
H2 -0.01039 -0.07226 0.00098
H3 -0.00036 0.00089 0.00036
H4 -0.00017 0.00032 0.00088
H5 -0.00005 -0.00003 0.00018
H6 0.00532 0.00742 0.00512
H7 0.00080 0.00292 0.00024
H8 -0.00058 0.00187 -0.00799
H9 0.00024 -0.00150 0.00355
H10 -0.00337 0.00188 -0.00112
H11 0.00051 -0.00066 0.00147
H12 -0.00122 0.00034 0.00033
H13 0.00051 -0.00240 0.00781
H14 0.00230 0.00439 -0.00307
H15 -0.00485 -0.00752 -0.00570
H16 0.00357 -0.00165 0.00013
H17 -0.00032 0.01020 -0.00856
H18 -0.00032 0.00112 -0.00093
H19 -0.00230 0.00109 -0.00156
H20 0.00018 -0.00022 -0.00011
H21 0.00004 0.00003 0.00074
H22 -0.00013 -0.00020 -0.00031
H23 0.00011 -0.00015 -0.00008
H24 0.00498 0.00428 0.00151
H25 0.00094 0.00073 0.00075
H26 -0.00022 -0.00016 0.00005
H27 0.04011 0.08965 0.07987
H28 0.00013 0.00141 0.00151
H29 0.00024 -0.00179 0.00885
H30 0.00092 -0.00104 -0.00066
H31 0.00040 -0.00081 -0.00011
H32 -0.00005 -0.00023 -0.00037
H33 -0.00331 0.00256 0.00004
H34 -0.00003 0.00144 -0.00940
H35 -0.00125 0.00166 -0.00046
H36 -0.04036 -0.09084 -0.08064
H37 0.00020 0.00017 -0.00096
H38 0.00023 0.00002 -0.00020
H39 0.00010 -0.00004 0.00022
H40 0.00257 0.00192 0.00064
H41 -0.00007 -0.00003 0.00006
H42 -0.00073 -0.00043 0.00116
Sc1 0.00208 0.01963 0.01103
Sc2 0.00007 -0.00334 -0.00077
Sc3 -0.00010 0.00004 -0.00057
Sc4 0.00079 0.01159 0.00094
Sc5 -0.00019 0.00990 -0.00038
Sc6 0.00080 0.00040 -0.00217
Sc7 0.00038 -0.00033 -0.00092
Sc8 0.00024 0.00046 0.00074
Sc9 0.00067 -0.00002 0.00157
Sc10 0.00133 0.01043 -0.00134
Sb1 0.00050 -0.00164 -0.00199
Sb2 -0.00033 -0.00012 0.00001
Sb3 -0.00010 -0.00166 0.00011
Sb4 -0.00023 -0.00004 -0.00030

H2 moved by -0.00353 -0.01458 0.00015
H1 -0.00038 -0.00060 0.00012
H2 0.00988 0.07271 -0.00240
H3 0.00012 -0.00079 -0.00049
H4 -0.00008 0.00026 0.00097
H5 -0.00028 0.00000 0.00017
H6 0.00532 0.00743 0.00510
H7 -0.00063 -0.00283 -0.00030
H8 -0.00058 0.00189 -0.00800
H9 0.00005 0.00119 -0.00355
H10 -0.00326 0.00180 -0.00106
H11 0.00048 -0.00066 0.00145
H12 0.00181 -0.00076 -0.00027
H13 0.00051 -0.00242 0.00782
H14 -0.00044 -0.00410 0.00148
H15 -0.00485 -0.00751 -0.00566
H16 0.00346 -0.00149 -0.00015
H17 -0.00002 -0.01026 0.00746
H18 -0.00029 0.00112 -0.00088
H19 0.00087 -0.00070 -0.00098
H20 0.00001 -0.00016 -0.00011
H21 -0.00005 0.00009 0.00082
H22 -0.00024 0.00032 0.00016
H23 -0.00040 0.00001 -0.00005
H24 -0.00484 -0.00435 -0.00145
H25 0.00098 0.00078 0.00077
H26 0.00023 0.00002 0.00001
H27 0.04005 0.08960 0.07978
H28 -0.00041 -0.00144 -0.00152
H29 0.00025 -0.00180 0.00883
H30 -0.00048 0.00101 0.00063
H31 0.00041 -0.00105 -0.00023
H32 -0.00005 -0.00023 -0.00040
H33 0.00343 -0.00225 -0.00010
H34 -0.00003 0.00145 -0.00939
H35 0.00100 -0.00157 0.00006
H36 -0.04031 -0.09078 -0.08054
H37 0.00017 0.00048 -0.00099
H38 -0.00029 -0.00012 0.00026
H39 0.00010 -0.00004 0.00024
H40 -0.00240 -0.00241 -0.00097
H41 -0.00001 -0.00004 0.00021
H42 -0.00072 -0.00036 0.00109
Sc1 -0.00219 -0.01527 -0.00353
Sc2 -0.00066 0.00362 0.00066
Sc3 -0.00023 0.00047 0.00021
Sc4 -0.00033 -0.01325 -0.00036
Sc5 -0.00063 -0.00933 0.00035
Sc6 -0.00080 0.00084 0.00132
Sc7 -0.00030 0.00044 0.00122
Sc8 -0.00007 -0.00021 -0.00097
Sc9 -0.00056 -0.00053 -0.00190
Sc10 -0.00149 -0.01005 0.00138
Sb1 -0.00073 0.00064 0.00262
Sb2 0.00000 0.00005 0.00050
Sb3 -0.00003 0.00133 0.00017
Sb4 -0.00005 -0.00021 0.00038

H2 moved by -0.00009 0.00230 0.01482
H1 -0.00046 0.00008 0.00026
H2 -0.00098 -0.01095 -0.06002
H3 -0.00022 0.00012 -0.00094
H4 -0.00012 0.00027 0.00093
H5 -0.00028 0.00022 -0.00027
H6 0.00526 0.00733 0.00504
H7 0.00000 0.00088 -0.00127
H8 -0.00059 0.00190 -0.00802
H9 0.00051 -0.00186 0.00902
H10 -0.00324 0.00176 -0.00115
H11 0.00052 -0.00072 0.00150
H12 -0.00105 0.00004 -0.00122
H13 0.00051 -0.00243 0.00782
H14 0.00210 0.00123 -0.00130
H15 -0.00481 -0.00744 -0.00561
H16 0.00342 -0.00154 -0.00006
H17 -0.00005 -0.00320 0.00113
H18 -0.00033 0.00118 -0.00095
H19 -0.00184 0.00098 -0.00173
H20 0.00013 -0.00004 0.00017
H21 0.00003 0.00007 0.00084
H22 0.00003 0.00044 0.00007
H23 -0.00014 0.00001 -0.00209
H24 0.00261 0.00172 -0.00046
H25 0.00088 0.00069 0.00083
H26 -0.00008 0.00008 -0.00044
H27 0.04006 0.08953 0.07973
H28 -0.00019 -0.00047 -0.00085
H29 0.00024 -0.00180 0.00885
H30 -0.00002 0.00124 0.00024
H31 0.00042 -0.00094 -0.00021
H32 -0.00005 -0.00025 -0.00041
H33 -0.00255 0.00232 -0.00104
H34 -0.00002 0.00146 -0.00940
H35 0.00006 0.00037 -0.00079
H36 -0.04032 -0.09068 -0.08048
H37 0.00019 0.00041 -0.00097
H38 0.00002 -0.00095 -0.00089
H39 0.00009 -0.00003 0.00025
H40 0.00119 -0.00009 -0.00138
H41 0.00000 0.00020 0.00012
H42 -0.00070 -0.00039 0.00129
Sc1 0.00026 0.01469 0.01893
Sc2 0.00007 0.00072 0.00182
Sc3 -0.00015 -0.00063 -0.00168
Sc4 -0.00009 -0.00130 0.00685
Sc5 -0.00063 0.00056 0.01222
Sc6 0.00001 0.00175 0.00164
Sc7 0.00025 0.00010 0.00136
Sc8 0.00008 -0.00032 -0.00068
Sc9 -0.00005 -0.00154 0.00320
Sc10 0.00079 -0.00009 0.01155
Sb1 -0.00202 -0.00183 0.00405
Sb2 0.00026 -0.00059 0.00063
Sb3 0.00160 -0.00165 0.00355
Sb4 -0.00062 -0.00062 0.00039

H2 moved by 0.00009 -0.00230 -0.01482
H1 -0.00014 -0.00038 -0.00030
H2 0.00069 0.00919 0.06014
H3 -0.00002 -0.00001 0.00083
H4 -0.00014 0.00032 0.00091
H5 -0.00006 -0.00027 0.00065
H6 0.00537 0.00751 0.00519
H7 0.00019 -0.00078 0.00123
H8 -0.00058 0.00185 -0.00797
H9 -0.00023 0.00156 -0.00928
H10 -0.00339 0.00192 -0.00103
H11 0.00048 -0.00060 0.00141
H12 0.00164 -0.00047 0.00130
H13 0.00051 -0.00239 0.00781
H14 -0.00020 -0.00084 -0.00035
H15 -0.00489 -0.00759 -0.00575
H16 0.00361 -0.00160 0.00004
H17 -0.00027 0.00302 -0.00207
H18 -0.00028 0.00106 -0.00086
H19 0.00041 -0.00059 -0.00080
H20 0.00006 -0.00035 -0.00040
H21 -0.00005 0.00005 0.00072
H22 -0.00042 -0.00035 -0.00022
H23 -0.00016 -0.00016 0.00199
H24 -0.00239 -0.00171 0.00056
H25 0.00104 0.00083 0.00070
H26 0.00009 -0.00022 0.00052
H27 0.04010 0.08972 0.07991
H28 -0.00009 0.00046 0.00090
H29 0.00024 -0.00179 0.00883
H30 0.00043 -0.00131 -0.00030
H31 0.00039 -0.00092 -0.00013
H32 -0.00005 -0.00021 -0.00037
H33 0.00267 -0.00201 0.00099
H34 -0.00003 0.00143 -0.00938
H35 -0.00034 -0.00027 0.00039
H36 -0.04035 -0.09094 -0.08070
H37 0.00017 0.00024 -0.00098
H38 -0.00008 0.00089 0.00096
H39 0.00010 -0.00004 0.00021
H40 -0.00106 -0.00049 0.00103
H41 -0.00008 -0.00028 0.00015
H42 -0.00075 -0.00039 0.00095
Sc1 -0.00044 -0.01039 -0.01181
Sc2 -0.00066 -0.00047 -0.00199
Sc3 -0.00018 0.00115 0.00130
Sc4 0.00048 0.00164 -0.00690
Sc5 -0.00054 0.00028 -0.01264
Sc6 0.00001 -0.00052 -0.00253
Sc7 -0.00016 -0.00001 -0.00111
Sc8 0.00010 0.00058 0.00045
Sc9 0.00018 0.00100 -0.00352
Sc10 -0.00071 0.00062 -0.01180
Sb1 0.00174 0.00079 -0.00330
Sb2 -0.00061 0.00055 -0.00012
Sb3 -0.00169 0.00126 -0.00315
Sb4 0.00035 0.00039 -0.00031

H3 moved by 0.01500 0.00001 -0.00037
H1 -0.00036 0.00044 -0.00051
H2 0.00023 -0.00044 0.00003
H3 -0.09211 0.00298 0.00735
H4 -0.00013 0.00025 0.00091
H5 0.00500 0.00182 -0.00247
H6 0.00533 0.00743 0.00513
H7 0.00444 0.00150 0.00319
H8 -0.00058 0.00187 -0.00800
H9 0.00023 -0.00019 0.00014
H10 -0.00328 0.00179 -0.00108
H11 0.00049 -0.00065 0.00146
H12 -0.00075 -0.00016 0.00036
H13 0.00050 -0.00240 0.00783
H14 0.00168 0.00015 -0.00065
H15 -0.00486 -0.00753 -0.00570
H16 0.00349 -0.00158 -0.00003
H17 0.00046 -0.00148 0.00003
H18 -0.00030 0.00111 -0.00090
H19 -0.00092 0.00030 -0.00123
H20 0.00008 -0.00015 -0.00009
H21 -0.00001 0.00005 0.00080
H22 0.00001 -0.00102 0.00017
H23 -0.00024 0.00013 0.00011
H24 0.00219 0.00118 0.00150
H25 0.00094 0.00075 0.00076
H26 -0.00028 0.00007 -0.00052
H27 0.04007 0.08963 0.07982
H28 0.00296 -0.00001 -0.00069
H29 0.00025 -0.00180 0.00884
H30 -0.00014 0.00019 0.00010
H31 0.00039 -0.00092 -0.00017
H32 -0.00005 -0.00024 -0.00039
H33 0.00324 -0.00412 -0.00420
H34 -0.00003 0.00144 -0.00940
H35 0.00109 -0.00206 -0.00388
H36 -0.04032 -0.09081 -0.08058
H37 0.00019 0.00032 -0.00098
H38 0.00174 0.00231 0.00050
H39 0.00010 -0.00003 0.00023
H40 0.00016 -0.00031 -0.00018
H41 -0.00023 -0.00041 0.00064
H42 -0.00071 -0.00039 0.00113
Sc1 0.00035 0.00252 0.00259
Sc2 0.04167 -0.00330 -0.01752
Sc3 -0.00035 -0.00008 -0.00033
Sc4 0.00004 -0.00082 -0.00041
Sc5 0.00120 -0.00031 0.00011
Sc6 0.00048 0.00014 -0.00057
Sc7 0.01423 0.00320 0.01529
Sc8 0.00092 0.00018 -0.00075
Sc9 0.01400 -0.00049 0.00110
Sc10 -0.00114 0.00095 0.00005
Sb1 -0.00070 -0.00022 0.00084
Sb2 -0.00134 0.00007 0.00035
Sb3 -0.00079 -0.00069 -0.00016
Sb4 0.00147 -0.00017 0.00002

H3 moved by -0.01500 -0.00001 0.00037
H1 -0.00025 -0.00071 0.00045
H2 -0.00046 0.00024 0.00007
H3 0.09018 -0.00238 -0.00459
H4 -0.00012 0.00034 0.00093
H5 -0.00530 -0.00183 0.00281
H6 0.00531 0.00742 0.00510
H7 -0.00421 -0.00140 -0.00317
H8 -0.00059 0.00189 -0.00799
H9 0.00006 -0.00012 -0.00025
H10 -0.00335 0.00189 -0.00109
H11 0.00050 -0.00066 0.00146
H12 0.00131 -0.00017 -0.00027
H13 0.00052 -0.00242 0.00780
H14 0.00019 0.00020 -0.00097
H15 -0.00484 -0.00750 -0.00566
H16 0.00354 -0.00156 0.00001
H17 -0.00082 0.00136 -0.00102
H18 -0.00031 0.00113 -0.00091
H19 -0.00049 0.00011 -0.00130
H20 0.00010 -0.00023 -0.00014
H21 -0.00001 0.00008 0.00076
H22 -0.00038 0.00116 -0.00032
H23 -0.00005 -0.00030 -0.00020
H24 -0.00203 -0.00122 -0.00142
H25 0.00098 0.00076 0.00077
H26 0.00029 -0.00027 0.00083
H27 0.04009 0.08963 0.07983
H28 -0.00322 0.00000 0.00075
H29 0.00024 -0.00180 0.00884
H30 0.00056 -0.00024 -0.00013
H31 0.00041 -0.00094 -0.00017
H32 -0.00005 -0.00022 -0.00039
H33 -0.00306 0.00444 0.00417
H34 -0.00002 0.00145 -0.00939
H35 -0.00136 0.00217 0.00356
H36 -0.04035 -0.09082 -0.08060
H37 0.00018 0.00033 -0.00097
H38 -0.00178 -0.00239 -0.00043
H39 0.00010 -0.00004 0.00024
H40 -0.00001 -0.00021 -0.00013
H41 0.00017 0.00035 -0.00038
H42 -0.00074 -0.00040 0.00112
Sc1 -0.00055 0.00056 0.00375
Sc2 -0.03954 0.00329 0.01564
Sc3 0.00004 0.00059 0.00000
Sc4 0.00036 0.00108 0.00037
Sc5 -0.00190 0.00093 -0.00025
Sc6 -0.00048 0.00107 -0.00032
Sc7 -0.01525 -0.00323 -0.01627
Sc8 -0.00076 0.00010 0.00054
Sc9 -0.01391 -0.00021 -0.00175
Sc10 0.00070 -0.00060 0.00005
Sb1 0.00045 -0.00080 -0.00013
Sb2 0.00101 -0.00014 0.00017
Sb3 0.00067 0.00033 0.00053
Sb4 -0.00176 -0.00009 0.00005

H3 moved by 0.00353 0.01458 -0.00015
H1 -0.00054 -0.00027 -0.00036
H2 -0.00029 0.00072 -0.00003
H3 -0.01922 -0.03070 -0.01506
H4 -0.00011 0.00031 0.00092
H5 0.00099 -0.00155 0.00092
H6 0.00531 0.00742 0.00509
H7 -0.00063 -0.00056 -0.00074
H8 -0.00059 0.00188 -0.00799
H9 0.00001 -0.00001 -0.00034
H10 -0.00331 0.00180 -0.00109
H11 0.00050 -0.00067 0.00145
H12 0.00040 0.00281 -0.00218
H13 0.00052 -0.00241 0.00782
H14 0.00104 -0.00007 -0.00078
H15 -0.00484 -0.00751 -0.00566
H16 0.00350 -0.00156 0.00001
H17 -0.00194 0.00039 -0.00091
H18 -0.00031 0.00113 -0.00090
H19 -0.00070 -0.00070 -0.00085
H20 0.00020 -0.00013 -0.00016
H21 -0.00002 0.00007 0.00080
H22 0.00007 -0.00059 -0.00013
H23 0.00006 0.00126 -0.00092
H24 0.00465 0.00192 0.00155
H25 0.00088 0.00076 0.00078
H26 -0.00012 -0.00107 -0.00425
H27 0.04008 0.08962 0.07980
H28 0.00059 -0.00074 -0.00130
H29 0.00023 -0.00181 0.00885
H30 0.00012 0.00052 -0.00042
H31 0.00041 -0.00092 -0.00017
H32 -0.00005 -0.00023 -0.00038
H33 -0.00282 0.00229 0.00234
H34 -0.00002 0.00146 -0.00940
H35 0.00043 -0.00207 -0.00259
H36 -0.04033 -0.09080 -0.08056
H37 0.00019 0.00035 -0.00096
H38 0.00414 0.00334 0.00022
H39 0.00009 -0.00004 0.00022
H40 -0.00009 -0.00033 -0.00050
H41 -0.00042 -0.00040 0.00033
H42 -0.00067 -0.00034 0.00116
Sc1 -0.00004 0.00256 0.00334
Sc2 0.00535 0.00598 0.00017
Sc3 -0.00005 0.00053 -0.00035
Sc4 0.00063 0.00170 0.00018
Sc5 0.00049 -0.00543 0.00140
Sc6 0.00012 0.00152 -0.00006
Sc7 0.00369 0.00698 0.00507
Sc8 0.00022 0.00027 -0.00142
Sc9 0.00432 0.01347 0.01438
Sc10 -0.00099 -0.00085 0.00158
Sb1 0.00056 0.00021 0.00037
Sb2 -0.00075 0.00067 0.00205
Sb3 -0.00116 0.00017 -0.00003
Sb4 0.00022 -0.00037 -0.00029

H3 moved by -0.00353 -0.01458 0.00015
H1 -0.00008 -0.00002 0.00031
H2 0.00006 -0.00092 0.00013
H3 0.01925 0.03072 0.01397
H4 -0.00014 0.00028 0.00093
H5 -0.00136 0.00149 -0.00053
H6 0.00533 0.00743 0.00513
H7 0.00076 0.00064 0.00067
H8 -0.00057 0.00187 -0.00800
H9 0.00027 -0.00031 0.00021
H10 -0.00331 0.00188 -0.00108
H11 0.00050 -0.00065 0.00146
H12 0.00016 -0.00324 0.00234
H13 0.00050 -0.00241 0.00781
H14 0.00083 0.00043 -0.00085
H15 -0.00486 -0.00752 -0.00570
H16 0.00353 -0.00158 -0.00002
H17 0.00167 -0.00052 -0.00011
H18 -0.00030 0.00111 -0.00091
H19 -0.00071 0.00108 -0.00168
H20 -0.00001 -0.00026 -0.00007
H21 0.00000 0.00005 0.00076
H22 -0.00045 0.00069 -0.00003
H23 -0.00036 -0.00142 0.00081
H24 -0.00438 -0.00193 -0.00143
H25 0.00104 0.00075 0.00074
H26 0.00013 0.00088 0.00438
H27 0.04008 0.08963 0.07985
H28 -0.00087 0.00072 0.00133
H29 0.00025 -0.00179 0.00884
H30 0.00028 -0.00057 0.00036
H31 0.00040 -0.00094 -0.00016
H32 -0.00006 -0.00022 -0.00040
H33 0.00297 -0.00205 -0.00240
H34 -0.00004 0.00143 -0.00939
H35 -0.00070 0.00214 0.00216
H36 -0.04034 -0.09082 -0.08062
H37 0.00018 0.00031 -0.00099
H38 -0.00431 -0.00347 -0.00019
H39 0.00010 -0.00003 0.00024
H40 0.00025 -0.00019 0.00017
H41 0.00034 0.00032 -0.00007
H42 -0.00078 -0.00044 0.00109
Sc1 -0.00017 0.00052 0.00303
Sc2 -0.00618 -0.00578 -0.00013
Sc3 -0.00027 0.00000 0.00003
Sc4 -0.00023 -0.00143 -0.00022
Sc5 -0.00119 0.00624 -0.00150
Sc6 -0.00012 -0.00032 -0.00082
Sc7 -0.00360 -0.00687 -0.00478
Sc8 -0.00005 0.00001 0.00119
Sc9 -0.00413 -0.01379 -0.01400
Sc10 0.00056 0.00122 -0.00143
Sb1 -0.00078 -0.00123 0.00034
Sb2 0.00041 -0.00073 -0.00158
Sb3 0.00101 -0.00052 0.00039
Sb4 -0.00050 0.00014 0.00037

H3 moved by -0.00009 0.00230 0.01482
H1 -0.00001 -0.00123 -0.00096
H2 -0.00019 0.00047 -0.00093
H3 0.00456 -0.02233 -0.09096
H4 -0.00010 0.00024 0.00096
H5 0.00128 -0.00244 0.00123
H6 0.00526 0.00738 0.00503
H7 0.00430 0.00128 0.00085
H8 -0.00059 0.00188 -0.00800
H9 0.00004 -0.00037 -0.00130
H10 -0.00326 0.00182 -0.00115
H11 0.00051 -0.00068 0.00147
H12 0.00036 -0.00267 -0.00109
H13 0.00052 -0.00240 0.00783
H14 0.00089 -0.00021 -0.00088
H15 -0.00480 -0.00747 -0.00561
H16 0.00347 -0.00150 -0.00003
H17 -0.00083 0.00072 -0.00198
H18 -0.00032 0.00115 -0.00092
H19 -0.00061 -0.00209 -0.00100
H20 -0.00015 -0.00040 -0.00021
H21 -0.00007 0.00013 0.00082
H22 -0.00042 -0.00087 -0.00110
H23 -0.00016 0.00180 -0.00178
H24 0.00136 0.00019 -0.00129
H25 0.00094 0.00073 0.00079
H26 -0.00073 -0.00368 0.00947
H27 0.04007 0.08959 0.07975
H28 0.00035 -0.00129 -0.00357
H29 0.00023 -0.00179 0.00885
H30 0.00030 -0.00039 -0.00161
H31 0.00042 -0.00096 -0.00018
H32 -0.00004 -0.00023 -0.00038
H33 -0.00138 0.00173 -0.00065
H34 -0.00001 0.00146 -0.00941
H35 -0.00224 0.00078 0.00172
H36 -0.04033 -0.09076 -0.08050
H37 0.00019 0.00040 -0.00096
H38 0.00166 0.00130 -0.00127
H39 0.00009 -0.00005 0.00022
H40 -0.00017 -0.00031 -0.00138
H41 0.00028 -0.00093 0.00044
H42 -0.00068 -0.00033 0.00116
Sc1 -0.00070 0.00224 0.00535
Sc2 -0.01933 0.00475 0.02282
Sc3 0.00013 0.00116 0.00019
Sc4 0.00049 0.00008 0.00328
Sc5 -0.00022 -0.00279 0.00566
Sc6 0.00107 0.00173 0.00107
Sc7 0.00638 0.00421 0.02075
Sc8 -0.00008 0.00146 0.00080
Sc9 0.00261 0.01827 0.03336
Sc10 -0.00014 -0.00059 0.00472
Sb1 0.00206 0.00003 0.00005
Sb2 -0.00099 0.00072 0.00092
Sb3 -0.00203 0.00077 -0.00013
Sb4 0.00078 0.00028 -0.00034

H3 moved by 0.00009 -0.00230 -0.01482
H1 -0.00061 0.00093 0.00090
H2 -0.00005 -0.00068 0.00101
H3 -0.00473 0.02073 0.08928
H4 -0.00016 0.00035 0.00088
H5 -0.00169 0.00240 -0.00086
H6 0.00537 0.00747 0.00519
H7 -0.00414 -0.00119 -0.00090
H8 -0.00057 0.00188 -0.00799
H9 0.00025 0.00005 0.00118
H10 -0.00337 0.00186 -0.00102
H11 0.00049 -0.00063 0.00145
H12 0.00021 0.00229 0.00116
H13 0.00050 -0.00243 0.00780
H14 0.00098 0.00057 -0.00075
H15 -0.00490 -0.00756 -0.00575
H16 0.00356 -0.00164 0.00001
H17 0.00048 -0.00082 0.00097
H18 -0.00029 0.00109 -0.00089
H19 -0.00079 0.00243 -0.00151
H20 0.00035 0.00003 -0.00003
H21 0.00006 -0.00001 0.00074
H22 0.00005 0.00097 0.00093
H23 -0.00013 -0.00191 0.00166
H24 -0.00126 -0.00026 0.00132
H25 0.00098 0.00078 0.00073
H26 0.00075 0.00358 -0.00945
H27 0.04009 0.08966 0.07990
H28 -0.00067 0.00127 0.00362
H29 0.00025 -0.00180 0.00883
H30 0.00011 0.00033 0.00158
H31 0.00039 -0.00091 -0.00015
H32 -0.00006 -0.00022 -0.00040
H33 0.00161 -0.00153 0.00046
H34 -0.00004 0.00143 -0.00938
H35 0.00195 -0.00070 -0.00212
H36 -0.04034 -0.09086 -0.08068
H37 0.00017 0.00026 -0.00099
H38 -0.00167 -0.00134 0.00133
H39 0.00010 -0.00002 0.00024
H40 0.00032 -0.00021 0.00104
H41 -0.00037 0.00086 -0.00017
H42 -0.00077 -0.00046 0.00109
Sc1 0.00048 0.00084 0.00103
Sc2 0.01951 -0.00451 -0.02311
Sc3 -0.00047 -0.00065 -0.00052
Sc4 -0.00010 0.00016 -0.00327
Sc5 -0.00049 0.00345 -0.00575
Sc6 -0.00104 -0.00050 -0.00195
Sc7 -0.00726 -0.00416 -0.02114
Sc8 0.00025 -0.00117 -0.00107
Sc9 -0.00224 -0.01704 -0.03105
Sc10 -0.00027 0.00094 -0.00456
Sb1 -0.00224 -0.00105 0.00065
Sb2 0.00067 -0.00075 -0.00043
Sb3 0.00185 -0.00112 0.00048
Sb4 -0.00106 -0.00050 0.00043

H4 moved by 0.01500 0.00001 -0.00037
H1 -0.00026 -0.00042 -0.00063
H2 -0.00013 -0.00014 0.00006
H3 -0.00012 0.00007 -0.00003
H4 -0.25698 0.22077 0.03139
H5 -0.00026 -0.00005 -0.00005
H6 0.00540 0.00734 0.00487
H7 0.00009 0.00004 -0.00004
H8 -0.00055 0.00193 -0.00808
H9 -0.00001 -0.00031 -0.00023
H10 -0.00332 0.00184 -0.00109
H11 0.00047 -0.00068 0.00149
H12 0.00029 -0.00021 -0.00001
H13 0.00048 -0.00247 0.00786
H14 0.00093 0.00017 -0.00082
H15 -0.00505 -0.00751 -0.00567
H16 0.00352 -0.00157 -0.00001
H17 -0.00004 -0.00005 -0.00056
H18 -0.00029 0.00112 -0.00092
H19 -0.00070 0.00018 -0.00128
H20 -0.00069 -0.00090 -0.00159
H21 0.25344 -0.21967 -0.01879
H22 -0.00056 0.00007 -0.00009
H23 -0.00017 -0.00007 -0.00003
H24 0.00007 -0.00008 -0.00002
H25 0.00144 0.00078 0.00054
H26 0.00008 -0.00060 0.00034
H27 0.03999 0.08959 0.07983
H28 -0.00012 0.00002 0.00000
H29 0.00027 -0.00168 0.00871
H30 0.00022 0.00073 0.00092
H31 0.00041 -0.00093 -0.00017
H32 0.00000 -0.00022 -0.00031
H33 0.00008 0.00015 -0.00008
H34 0.00004 0.00122 -0.00933
H35 -0.00015 0.00004 -0.00020
H36 -0.04029 -0.09076 -0.08055
H37 0.00018 0.00032 -0.00098
H38 -0.00011 -0.00003 -0.00002
H39 0.00004 -0.00012 0.00010
H40 0.00006 -0.00026 -0.00017
H41 -0.00071 -0.00008 0.00019
H42 -0.00068 -0.00044 0.00094
Sc1 -0.00007 0.00155 0.00319
Sc2 -0.00093 -0.00008 0.00043
Sc3 0.00322 0.00063 0.00072
Sc4 0.00021 0.00014 0.00000
Sc5 -0.00058 0.00073 0.00015
Sc6 -0.00002 0.00062 -0.00039
Sc7 0.00078 -0.00001 0.00003
Sc8 0.00031 0.00031 -0.00976
Sc9 0.00005 -0.00022 -0.00017
Sc10 0.00015 0.00018 0.00026
Sb1 -0.00009 -0.00050 0.00033
Sb2 0.00060 0.00028 0.00060
Sb3 -0.00009 -0.00019 0.00016
Sb4 0.00018 -0.00058 -0.00112

H4 moved by -0.01500 -0.00001 0.00037
H1 -0.00035 0.00013 0.00053
H2 -0.00011 -0.00006 0.00003
H3 -0.00011 0.00003 -0.00009
H4 0.26699 -0.24181 -0.03064
H5 -0.00008 0.00001 0.00041
H6 0.00524 0.00751 0.00535
H7 0.00010 0.00006 0.00001
H8 -0.00062 0.00182 -0.00792
H9 0.00029 -0.00002 0.00010
H10 -0.00331 0.00185 -0.00109
H11 0.00053 -0.00064 0.00142
H12 0.00028 -0.00017 0.00011
H13 0.00054 -0.00235 0.00777
H14 0.00094 0.00019 -0.00081
H15 -0.00465 -0.00752 -0.00568
H16 0.00352 -0.00157 -0.00001
H17 -0.00029 -0.00006 -0.00046
H18 -0.00032 0.00112 -0.00090
H19 -0.00070 0.00020 -0.00125
H20 0.00080 0.00054 0.00118
H21 -0.26377 0.24134 0.02200
H22 0.00017 0.00004 -0.00007
H23 -0.00013 -0.00008 -0.00008
H24 0.00010 0.00005 0.00009
H25 0.00053 0.00075 0.00097
H26 -0.00006 0.00045 -0.00027
H27 0.04017 0.08966 0.07982
H28 -0.00016 -0.00004 0.00004
H29 0.00022 -0.00192 0.00898
H30 0.00018 -0.00078 -0.00096
H31 0.00040 -0.00093 -0.00017
H32 -0.00010 -0.00023 -0.00048
H33 0.00008 0.00011 0.00000
H34 -0.00010 0.00166 -0.00947
H35 -0.00013 0.00005 -0.00019
H36 -0.04037 -0.09087 -0.08063
H37 0.00019 0.00033 -0.00098
H38 0.00005 -0.00005 0.00008
H39 0.00015 0.00005 0.00036
H40 0.00009 -0.00026 -0.00016
H41 0.00062 -0.00001 0.00008
H42 -0.00077 -0.00035 0.00130
Sc1 -0.00014 0.00153 0.00317
Sc2 0.00033 0.00031 -0.00055
Sc3 -0.00343 -0.00008 -0.00102
Sc4 0.00019 0.00011 -0.00004
Sc5 -0.00013 -0.00003 -0.00023
Sc6 0.00004 0.00059 -0.00050
Sc7 -0.00068 0.00011 0.00024
Sc8 -0.00012 -0.00002 0.00916
Sc9 0.00007 -0.00030 -0.00017
Sc10 -0.00057 0.00018 -0.00011
Sb1 -0.00013 -0.00052 0.00038
Sb2 -0.00093 -0.00033 -0.00010
Sb3 -0.00005 -0.00017 0.00020
Sb4 -0.00046 0.00036 0.00120

H4 moved by 0.00353 0.01458 -0.00015
H1 -0.00047 0.00004 -0.00001
H2 -0.00009 -0.00009 0.00003
H3 -0.00016 0.00008 -0.00011
H4 0.16588 -0.14928 -0.01458
H5 -0.00010 0.00012 0.00011
H6 0.00535 0.00757 0.00529
H7 0.00009 0.00009 0.00002
H8 -0.00045 0.00206 -0.00798
H9 0.00023 -0.00022 -0.00007
H10 -0.00332 0.00184 -0.00109
H11 0.00053 -0.00061 0.00140
H12 0.00027 -0.00018 0.00011
H13 0.00054 -0.00230 0.00789
H14 0.00094 0.00020 -0.00081
H15 -0.00492 -0.00763 -0.00575
H16 0.00352 -0.00157 -0.00001
H17 -0.00024 -0.00005 -0.00038
H18 -0.00032 0.00108 -0.00087
H19 -0.00071 0.00021 -0.00125
H20 0.00098 0.00114 -0.00004
H21 -0.16713 0.14516 0.01296
H22 0.00003 0.00010 -0.00056
H23 -0.00016 -0.00008 -0.00008
H24 0.00009 0.00005 0.00003
H25 0.00106 0.00046 0.00071
H26 -0.00005 0.00036 -0.00031
H27 0.04007 0.08965 0.07987
H28 -0.00010 0.00000 -0.00002
H29 0.00034 -0.00192 0.00910
H30 0.00018 -0.00083 -0.00095
H31 0.00040 -0.00093 -0.00017
H32 -0.00012 -0.00024 -0.00048
H33 0.00006 0.00016 -0.00012
H34 -0.00017 0.00170 -0.00959
H35 -0.00014 0.00007 -0.00022
H36 -0.04033 -0.09081 -0.08066
H37 0.00018 0.00032 -0.00097
H38 0.00004 -0.00010 0.00020
H39 0.00005 0.00004 0.00033
H40 0.00009 -0.00027 -0.00015
H41 0.00069 0.00110 -0.00170
H42 -0.00082 -0.00001 0.00112
Sc1 -0.00012 0.00155 0.00302
Sc2 -0.00007 -0.00052 -0.00031
Sc3 -0.00124 0.00057 -0.00047
Sc4 0.00013 0.00010 -0.00002
Sc5 -0.00024 0.00047 -0.00004
Sc6 0.00002 0.00060 -0.00054
Sc7 -0.00022 -0.00098 0.00094
Sc8 0.00115 0.00094 0.00394
Sc9 0.00012 -0.00027 -0.00020
Sc10 -0.00044 0.00057 0.00039
Sb1 -0.00009 -0.00052 0.00035
Sb2 0.00039 0.00053 0.00133
Sb3 -0.00008 -0.00019 0.00018
Sb4 -0.00111 0.00062 0.00118

H4 moved by -0.00353 -0.01458 0.00015
H1 -0.00014 -0.00033 -0.00005
H2 -0.00015 -0.00011 0.00007
H3 -0.00007 0.00002 0.00000
H4 -0.15876 0.15372 0.01612
H5 -0.00023 -0.00017 0.00026
H6 0.00529 0.00727 0.00492
H7 0.00009 0.00001 -0.00004
H8 -0.00072 0.00168 -0.00801
H9 0.00005 -0.00010 -0.00004
H10 -0.00331 0.00184 -0.00108
H11 0.00047 -0.00071 0.00151
H12 0.00029 -0.00020 0.00000
H13 0.00047 -0.00252 0.00773
H14 0.00092 0.00016 -0.00082
H15 -0.00478 -0.00741 -0.00560
H16 0.00351 -0.00157 -0.00001
H17 -0.00009 -0.00007 -0.00064
H18 -0.00029 0.00117 -0.00094
H19 -0.00069 0.00018 -0.00128
H20 -0.00078 -0.00155 -0.00018
H21 0.15973 -0.14878 -0.01091
H22 -0.00041 0.00000 0.00041
H23 -0.00014 -0.00007 -0.00002
H24 0.00008 -0.00009 0.00005
H25 0.00085 0.00105 0.00081
H26 0.00006 -0.00052 0.00038
H27 0.04009 0.08960 0.07978
H28 -0.00018 -0.00002 0.00006
H29 0.00014 -0.00168 0.00857
H30 0.00022 0.00079 0.00093
H31 0.00040 -0.00094 -0.00016
H32 0.00002 -0.00021 -0.00030
H33 0.00010 0.00010 0.00006
H34 0.00012 0.00118 -0.00919
H35 -0.00014 0.00002 -0.00017
H36 -0.04034 -0.09081 -0.08051
H37 0.00018 0.00033 -0.00098
H38 -0.00010 0.00002 -0.00015
H39 0.00014 -0.00011 0.00013
H40 0.00006 -0.00025 -0.00018
H41 -0.00077 -0.00119 0.00199
H42 -0.00061 -0.00077 0.00113
Sc1 -0.00009 0.00153 0.00335
Sc2 -0.00051 0.00079 0.00018
Sc3 0.00093 -0.00007 0.00015
Sc4 0.00026 0.00016 -0.00002
Sc5 -0.00046 0.00020 -0.00006
Sc6 0.00000 0.00062 -0.00035
Sc7 0.00030 0.00111 -0.00069
Sc8 -0.00096 -0.00072 -0.00438
Sc9 0.00000 -0.00025 -0.00015
Sc10 0.00002 -0.00022 -0.00025
Sb1 -0.00013 -0.00050 0.00036
Sb2 -0.00073 -0.00058 -0.00084
Sb3 -0.00006 -0.00017 0.00018
Sb4 0.00083 -0.00086 -0.00111

H4 moved by -0.00009 0.00230 0.01482
H1 -0.00026 -0.00033 -0.00057
H2 -0.00014 -0.00014 0.00006
H3 -0.00013 0.00005 -0.00002
H4 0.06412 -0.05419 -0.03319
H5 -0.00016 0.00020 0.00010
H6 0.00515 0.00765 0.00532
H7 0.00009 0.00006 0.00000
H8 -0.00059 0.00194 -0.00796
H9 0.00007 -0.00029 -0.00025
H10 -0.00332 0.00184 -0.00108
H11 0.00050 -0.00065 0.00141
H12 0.00026 -0.00021 0.00002
H13 0.00055 -0.00234 0.00785
H14 0.00093 0.00016 -0.00081
H15 -0.00467 -0.00756 -0.00487
H16 0.00353 -0.00158 -0.00003
H17 -0.00020 -0.00011 -0.00049
H18 -0.00030 0.00113 -0.00088
H19 -0.00070 0.00017 -0.00126
H20 -0.00293 0.00025 -0.00191
H21 -0.05649 0.04893 0.01773
H22 -0.00036 0.00001 -0.00023
H23 -0.00014 -0.00010 -0.00005
H24 0.00012 0.00000 0.00000
H25 0.00114 0.00074 0.00033
H26 0.00006 -0.00037 0.00010
H27 0.04015 0.08969 0.07987
H28 -0.00012 0.00006 0.00003
H29 0.00027 -0.00179 0.00922
H30 0.00030 0.00050 0.00041
H31 0.00041 -0.00094 -0.00016
H32 0.00006 -0.00012 0.00007
H33 0.00010 0.00010 -0.00003
H34 0.00000 0.00135 -0.00970
H35 -0.00014 0.00004 -0.00018
H36 -0.04039 -0.09089 -0.08070
H37 0.00019 0.00035 -0.00097
H38 -0.00006 -0.00016 -0.00006
H39 0.00029 -0.00045 0.00013
H40 0.00008 -0.00027 -0.00017
H41 -0.00009 -0.00020 0.00034
H42 -0.00115 -0.00046 0.00137
Sc1 -0.00011 0.00153 0.00313
Sc2 -0.00028 -0.00034 -0.00006
Sc3 0.00126 0.00072 0.00111
Sc4 0.00022 0.00012 -0.00008
Sc5 -0.00034 0.00069 0.00021
Sc6 0.00001 0.00061 -0.00042
Sc7 0.00000 -0.00003 0.00019
Sc8 -0.00556 0.00388 0.01498
Sc9 0.00004 -0.00026 -0.00022
Sc10 -0.00016 0.00053 0.00001
Sb1 -0.00011 -0.00050 0.00036
Sb2 0.00025 0.00016 0.00059
Sb3 -0.00008 -0.00018 0.00016
Sb4 -0.00116 0.00101 0.00124

H4 moved by 0.00009 -0.00230 -0.01482
H1 -0.00034 0.00004 0.00051
H2 -0.00010 -0.00006 0.00004
H3 -0.00010 0.00005 -0.00009
H4 -0.06957 0.05999 0.03721
H5 -0.00017 -0.00024 0.00026
H6 0.00548 0.00717 0.00489
H7 0.00010 0.00003 -0.00002
H8 -0.00057 0.00182 -0.00803
H9 0.00021 -0.00003 0.00013
H10 -0.00331 0.00185 -0.00110
H11 0.00049 -0.00067 0.00151
H12 0.00030 -0.00016 0.00009
H13 0.00046 -0.00249 0.00778
H14 0.00094 0.00020 -0.00082
H15 -0.00502 -0.00746 -0.00651
H16 0.00350 -0.00156 0.00001
H17 -0.00013 0.00000 -0.00052
H18 -0.00031 0.00111 -0.00093
H19 -0.00070 0.00021 -0.00127
H20 0.00304 -0.00060 0.00167
H21 0.06188 -0.05409 -0.01954
H22 -0.00002 0.00009 0.00008
H23 -0.00016 -0.00006 -0.00005
H24 0.00006 -0.00004 0.00008
H25 0.00076 0.00077 0.00119
H26 -0.00005 0.00021 -0.00002
H27 0.04001 0.08956 0.07978
H28 -0.00016 -0.00007 0.00002
H29 0.00022 -0.00181 0.00846
H30 0.00011 -0.00053 -0.00044
H31 0.00040 -0.00092 -0.00018
H32 -0.00016 -0.00033 -0.00084
H33 0.00007 0.00016 -0.00004
H34 -0.00006 0.00155 -0.00908
H35 -0.00014 0.00006 -0.00021
H36 -0.04028 -0.09073 -0.08048
H37 0.00018 0.00031 -0.00098
H38 -0.00001 0.00008 0.00012
H39 -0.00010 0.00038 0.00033
H40 0.00007 -0.00026 -0.00015
H41 0.00001 0.00011 -0.00007
H42 -0.00031 -0.00033 0.00088
Sc1 -0.00010 0.00156 0.00322
Sc2 -0.00032 0.00060 -0.00008
Sc3 -0.00156 -0.00020 -0.00142
Sc4 0.00017 0.00014 0.00003
Sc5 -0.00036 -0.00001 -0.00032
Sc6 0.00001 0.00060 -0.00048
Sc7 0.00010 0.00015 0.00006
Sc8 0.00558 -0.00358 -0.01399
Sc9 0.00008 -0.00027 -0.00013
Sc10 -0.00026 -0.00017 0.00012
Sb1 -0.00012 -0.00052 0.00035
Sb2 -0.00058 -0.00021 -0.00009
Sb3 -0.00006 -0.00018 0.00021
Sb4 0.00088 -0.00124 -0.00118

H5 moved by 0.01500 0.00001 -0.00037
H1 0.00542 -0.00793 0.00075
H2 -0.00030 0.00005 -0.00007
H3 0.00514 0.00001 0.00148
H4 -0.00022 0.00039 0.00091
H5 -0.10016 0.00733 0.01023
H6 0.00532 0.00743 0.00512
H7 -0.00014 0.00010 -0.00048
H8 -0.00058 0.00191 -0.00800
H9 0.00038 0.00040 0.00007
H10 -0.00331 0.00184 -0.00108
H11 0.00050 -0.00065 0.00145
H12 0.00034 -0.00039 -0.00011
H13 0.00052 -0.00245 0.00779
H14 0.00088 0.00017 -0.00082
H15 -0.00485 -0.00752 -0.00569
H16 0.00352 -0.00157 -0.00001
H17 -0.00026 0.00135 -0.00115
H18 -0.00030 0.00111 -0.00090
H19 -0.00067 0.00018 -0.00131
H20 -0.00011 -0.00174 0.00003
H21 0.00013 -0.00001 0.00074
H22 0.00321 0.00302 -0.00078
H23 -0.00011 -0.00027 0.00013
H24 -0.00010 -0.00091 -0.00046
H25 0.00108 0.00088 0.00069
H26 0.00408 -0.00023 0.00115
H27 0.04008 0.08963 0.07983
H28 -0.00036 -0.00014 0.00116
H29 0.00024 -0.00178 0.00887
H30 0.00105 -0.00031 -0.00003
H31 0.00040 -0.00094 -0.00017
H32 -0.00005 -0.00022 -0.00039
H33 -0.00005 0.00019 0.00003
H34 -0.00002 0.00143 -0.00940
H35 -0.00008 0.00012 -0.00013
H36 -0.04034 -0.09082 -0.08060
H37 0.00018 0.00032 -0.00098
H38 0.00047 -0.00191 0.00096
H39 0.00010 -0.00004 0.00023
H40 -0.00005 -0.00019 0.00006
H41 0.00245 0.00255 -0.00181
H42 -0.00082 -0.00050 0.00116
Sc1 -0.00013 0.00154 0.00356
Sc2 0.02243 0.01403 -0.01924
Sc3 0.01148 0.00033 -0.00239
Sc4 0.00075 -0.00032 0.00024
Sc5 -0.00048 0.00118 0.00039
Sc6 -0.00011 0.00054 -0.00074
Sc7 0.04390 -0.01596 0.01048
Sc8 -0.00034 -0.00014 -0.00074
Sc9 0.00021 -0.00042 -0.00049
Sc10 0.00091 -0.00054 -0.00063
Sb1 -0.00007 -0.00051 0.00034
Sb2 0.00089 -0.00101 0.00042
Sb3 -0.00026 -0.00014 0.00011
Sb4 -0.00179 0.00150 0.00017

H5 moved by -0.01500 -0.00001 0.00037
H1 -0.00604 0.00770 -0.00079
H2 0.00006 -0.00026 0.00017
H3 -0.00537 0.00014 -0.00155
H4 -0.00004 0.00020 0.00092
H5 0.09834 -0.00451 -0.01258
H6 0.00532 0.00742 0.00510
H7 0.00035 0.00000 0.00047
H8 -0.00058 0.00184 -0.00800
H9 -0.00011 -0.00076 -0.00022
H10 -0.00332 0.00184 -0.00109
H11 0.00050 -0.00066 0.00146
H12 0.00022 0.00001 0.00021
H13 0.00050 -0.00237 0.00784
H14 0.00099 0.00019 -0.00080
H15 -0.00485 -0.00751 -0.00567
H16 0.00351 -0.00157 -0.00001
H17 -0.00006 -0.00150 0.00014
H18 -0.00031 0.00113 -0.00091
H19 -0.00073 0.00020 -0.00122
H20 0.00035 0.00140 -0.00027
H21 -0.00013 0.00013 0.00082
H22 -0.00357 -0.00291 0.00062
H23 -0.00019 0.00012 -0.00023
H24 0.00028 0.00089 0.00055
H25 0.00083 0.00063 0.00084
H26 -0.00403 0.00013 -0.00110
H27 0.04008 0.08962 0.07982
H28 0.00006 0.00024 -0.00138
H29 0.00025 -0.00181 0.00882
H30 -0.00064 0.00024 -0.00002
H31 0.00041 -0.00093 -0.00017
H32 -0.00005 -0.00023 -0.00039
H33 0.00021 0.00008 -0.00010
H34 -0.00004 0.00146 -0.00939
H35 -0.00020 -0.00003 -0.00027
H36 -0.04033 -0.09081 -0.08058
H37 0.00019 0.00033 -0.00097
H38 -0.00055 0.00179 -0.00088
H39 0.00010 -0.00003 0.00023
H40 0.00020 -0.00033 -0.00039
H41 -0.00254 -0.00262 0.00204
H42 -0.00062 -0.00028 0.00110
Sc1 -0.00008 0.00154 0.00279
Sc2 -0.02474 -0.01481 0.02061
Sc3 -0.01186 -0.00050 0.00249
Sc4 -0.00037 0.00060 -0.00028
Sc5 -0.00025 -0.00048 -0.00047
Sc6 0.00013 0.00068 -0.00016
Sc7 -0.04061 0.01454 -0.00923
Sc8 0.00052 0.00044 0.00049
Sc9 -0.00008 -0.00010 0.00013
Sc10 -0.00131 0.00090 0.00080
Sb1 -0.00015 -0.00051 0.00037
Sb2 -0.00121 0.00090 0.00005
Sb3 0.00011 -0.00022 0.00025
Sb4 0.00147 -0.00162 -0.00004

H5 moved by 0.00353 0.01458 -0.00015
H1 -0.00236 0.00175 -0.00040
H2 -0.00016 -0.00008 0.00027
H3 0.00282 -0.00193 -0.00177
H4 -0.00017 0.00046 0.00112
H5 -0.01586 -0.09635 0.05825
H6 0.00533 0.00744 0.00514
H7 -0.00007 -0.00004 -0.00041
H8 -0.00058 0.00190 -0.00799
H9 0.00009 0.00137 0.00169
H10 -0.00332 0.00185 -0.00107
H11 0.00050 -0.00065 0.00144
H12 0.00028 -0.00007 0.00040
H13 0.00052 -0.00244 0.00781
H14 0.00089 0.00041 -0.00085
H15 -0.00486 -0.00753 -0.00571
H16 0.00353 -0.00159 0.00000
H17 -0.00009 0.00089 -0.00058
H18 -0.00031 0.00111 -0.00089
H19 -0.00067 0.00044 -0.00132
H20 -0.00166 -0.00139 -0.00003
H21 0.00000 0.00008 0.00062
H22 0.00408 0.00300 -0.00025
H23 -0.00019 -0.00015 0.00018
H24 -0.00013 -0.00079 -0.00034
H25 0.00177 0.00127 0.00046
H26 0.00126 -0.00165 0.00155
H27 0.04009 0.08965 0.07985
H28 -0.00051 -0.00119 -0.00339
H29 0.00024 -0.00181 0.00883
H30 0.00045 0.00038 0.00041
H31 0.00040 -0.00092 -0.00016
H32 -0.00005 -0.00022 -0.00040
H33 0.00023 -0.00018 -0.00020
H34 -0.00001 0.00147 -0.00937
H35 -0.00007 -0.00001 -0.00033
H36 -0.04034 -0.09083 -0.08062
H37 0.00018 0.00031 -0.00099
H38 -0.00030 0.00098 0.00007
H39 0.00010 -0.00003 0.00022
H40 0.00008 -0.00003 0.00033
H41 0.00106 -0.00010 0.00071
H42 -0.00135 -0.00102 0.00043
Sc1 -0.00009 0.00117 0.00318
Sc2 0.01467 0.01435 -0.01685
Sc3 0.00388 0.05678 -0.03676
Sc4 0.00032 0.00060 0.00050
Sc5 -0.00019 0.00020 -0.00208
Sc6 -0.00009 0.00036 -0.00058
Sc7 -0.00776 0.01063 -0.00598
Sc8 0.00125 0.00134 0.00035
Sc9 0.00036 0.00033 0.00073
Sc10 -0.00040 -0.00077 -0.00200
Sb1 -0.00009 -0.00065 0.00033
Sb2 -0.00135 0.00145 0.00226
Sb3 -0.00011 -0.00035 0.00022
Sb4 -0.00122 0.01079 0.00397

H5 moved by -0.00353 -0.01458 0.00015
H1 0.00180 -0.00212 0.00035
H2 -0.00007 -0.00012 -0.00017
H3 -0.00312 0.00203 0.00165
H4 -0.00008 0.00012 0.00073
H5 0.01659 0.09331 -0.05601
H6 0.00531 0.00741 0.00509
H7 0.00026 0.00014 0.00039
H8 -0.00058 0.00186 -0.00800
H9 0.00020 -0.00166 -0.00180
H10 -0.00331 0.00183 -0.00110
H11 0.00050 -0.00066 0.00147
H12 0.00028 -0.00031 -0.00030
H13 0.00050 -0.00239 0.00782
H14 0.00098 -0.00005 -0.00078
H15 -0.00484 -0.00750 -0.00565
H16 0.00350 -0.00155 -0.00001
H17 -0.00024 -0.00101 -0.00043
H18 -0.00031 0.00113 -0.00092
H19 -0.00073 -0.00006 -0.00121
H20 0.00181 0.00096 -0.00021
H21 -0.00002 0.00004 0.00094
H22 -0.00442 -0.00284 0.00008
H23 -0.00011 0.00000 -0.00028
H24 0.00030 0.00075 0.00043
H25 0.00016 0.00024 0.00106
H26 -0.00127 0.00152 -0.00149
H27 0.04007 0.08960 0.07979
H28 0.00021 0.00126 0.00337
H29 0.00025 -0.00179 0.00885
H30 -0.00004 -0.00043 -0.00045
H31 0.00041 -0.00094 -0.00017
H32 -0.00005 -0.00024 -0.00038
H33 -0.00006 0.00045 0.00013
H34 -0.00004 0.00142 -0.00941
H35 -0.00021 0.00010 -0.00007
H36 -0.04033 -0.09079 -0.08056
H37 0.00018 0.00035 -0.00097
H38 0.00022 -0.00105 -0.00002
H39 0.00009 -0.00004 0.00024
H40 0.00007 -0.00048 -0.00066
H41 -0.00118 -0.00003 -0.00041
H42 -0.00010 0.00022 0.00181
Sc1 -0.00013 0.00191 0.00317
Sc2 -0.01600 -0.01413 0.01735
Sc3 -0.00426 -0.05341 0.03405
Sc4 0.00007 -0.00034 -0.00054
Sc5 -0.00049 0.00047 0.00200
Sc6 0.00011 0.00086 -0.00031
Sc7 0.00765 -0.01028 0.00619
Sc8 -0.00105 -0.00110 -0.00057
Sc9 -0.00024 -0.00085 -0.00108
Sc10 -0.00002 0.00111 0.00217
Sb1 -0.00014 -0.00037 0.00038
Sb2 0.00099 -0.00146 -0.00173
Sb3 -0.00003 -0.00001 0.00014
Sb4 0.00098 -0.01108 -0.00398

H5 moved by -0.00009 0.00230 0.01482
H1 -0.00211 0.00139 -0.00162
H2 -0.00014 -0.00010 -0.00038
H3 -0.00247 0.00112 0.00042
H4 -0.00036 0.00030 0.00088
H5 0.01152 0.03973 -0.05812
H6 0.00530 0.00739 0.00508
H7 -0.00031 0.00024 0.00067
H8 -0.00057 0.00185 -0.00801
H9 -0.00016 0.00043 -0.00224
H10 -0.00330 0.00184 -0.00111
H11 0.00050 -0.00067 0.00148
H12 0.00028 -0.00028 -0.00033
H13 0.00048 -0.00237 0.00783
H14 0.00096 -0.00014 -0.00075
H15 -0.00483 -0.00749 -0.00565
H16 0.00350 -0.00154 -0.00002
H17 -0.00026 -0.00078 -0.00062
H18 -0.00031 0.00114 -0.00093
H19 -0.00076 0.00001 -0.00125
H20 0.00140 -0.00118 0.00036
H21 0.00017 0.00004 0.00071
H22 0.00148 0.00167 -0.00112
H23 -0.00015 0.00001 -0.00058
H24 0.00008 0.00034 -0.00040
H25 0.00098 0.00064 0.00085
H26 -0.00141 0.00081 -0.00139
H27 0.04007 0.08960 0.07980
H28 0.00097 -0.00527 0.01021
H29 0.00026 -0.00175 0.00885
H30 0.00025 -0.00023 -0.00071
H31 0.00041 -0.00094 -0.00017
H32 -0.00005 -0.00024 -0.00037
H33 -0.00030 0.00039 -0.00068
H34 -0.00004 0.00142 -0.00940
H35 0.00005 0.00041 0.00021
H36 -0.04033 -0.09078 -0.08057
H37 0.00018 0.00035 -0.00097
H38 0.00017 -0.00038 -0.00026
H39 0.00009 -0.00005 0.00020
H40 0.00019 -0.00084 -0.00033
H41 -0.00319 -0.00152 0.00069
H42 -0.00063 -0.00046 0.00107
Sc1 0.00011 0.00194 0.00330
Sc2 -0.01099 -0.01053 0.01514
Sc3 -0.00326 -0.02841 0.02321
Sc4 0.00019 -0.00140 0.00056
Sc5 -0.00083 0.00154 0.00181
Sc6 -0.00018 0.00091 -0.00018
Sc7 0.00830 -0.00410 0.00973
Sc8 0.00071 0.00082 0.00172
Sc9 -0.00009 -0.00109 -0.00051
Sc10 0.00047 0.00169 0.00283
Sb1 -0.00029 -0.00042 0.00030
Sb2 0.00009 -0.00234 -0.00081
Sb3 0.00002 -0.00007 0.00034
Sb4 -0.00182 0.00735 0.00118

H5 moved by 0.00009 -0.00230 -0.01482
H1 0.00153 -0.00176 0.00156
H2 -0.00010 -0.00010 0.00047
H3 0.00223 -0.00101 -0.00055
H4 0.00011 0.00029 0.00097
H5 -0.01112 -0.04000 0.05839
H6 0.00534 0.00745 0.00514
H7 0.00050 -0.00015 -0.00067
H8 -0.00059 0.00191 -0.00798
H9 0.00044 -0.00070 0.00213
H10 -0.00333 0.00185 -0.00107
H11 0.00049 -0.00065 0.00144
H12 0.00028 -0.00010 0.00043
H13 0.00053 -0.00245 0.00780
H14 0.00091 0.00050 -0.00087
H15 -0.00487 -0.00754 -0.00571
H16 0.00354 -0.00160 0.00000
H17 -0.00007 0.00067 -0.00039
H18 -0.00030 0.00110 -0.00089
H19 -0.00064 0.00038 -0.00127
H20 -0.00121 0.00082 -0.00059
H21 -0.00018 0.00008 0.00085
H22 -0.00190 -0.00162 0.00097
H23 -0.00015 -0.00017 0.00047
H24 0.00009 -0.00038 0.00047
H25 0.00094 0.00088 0.00067
H26 0.00140 -0.00095 0.00146
H27 0.04009 0.08965 0.07985
H28 -0.00123 0.00512 -0.01007
H29 0.00023 -0.00184 0.00884
H30 0.00016 0.00018 0.00066
H31 0.00040 -0.00092 -0.00016
H32 -0.00005 -0.00021 -0.00041
H33 0.00046 -0.00014 0.00060
H34 -0.00001 0.00147 -0.00939
H35 -0.00032 -0.00031 -0.00060
H36 -0.04034 -0.09084 -0.08061
H37 0.00018 0.00031 -0.00099
H38 -0.00023 0.00031 0.00031
H39 0.00010 -0.00003 0.00026
H40 -0.00003 0.00031 0.00000
H41 0.00315 0.00148 -0.00043
H42 -0.00082 -0.00033 0.00117
Sc1 -0.00032 0.00115 0.00306
Sc2 0.00982 0.01041 -0.01524
Sc3 0.00296 0.02963 -0.02347
Sc4 0.00019 0.00165 -0.00053
Sc5 0.00015 -0.00085 -0.00190
Sc6 0.00020 0.00031 -0.00070
Sc7 -0.00839 0.00425 -0.00966
Sc8 -0.00052 -0.00058 -0.00198
Sc9 0.00022 0.00055 0.00016
Sc10 -0.00092 -0.00129 -0.00268
Sb1 0.00006 -0.00060 0.00041
Sb2 -0.00045 0.00231 0.00131
Sb3 -0.00016 -0.00029 0.00003
Sb4 0.00155 -0.00761 -0.00107

H6 moved by 0.01500 0.00001 -0.00037
H1 -0.00032 -0.00014 -0.00007
H2 -0.00019 -0.00009 -0.00001
H3 -0.00011 0.00004 -0.00011
H4 -0.00004 0.00030 0.00075
H5 -0.00017 -0.00001 0.00016
H6 -0.11815 -0.16821 -0.13348
H7 0.00010 0.00001 -0.00002
H8 -0.00046 0.00198 -0.00804
H9 0.00014 -0.00017 -0.00010
H10 -0.00329 0.00203 -0.00108
H11 0.00051 -0.00061 0.00136
H12 0.00028 -0.00020 0.00003
H13 0.00054 -0.00229 0.00754
H14 0.00096 0.00016 -0.00079
H15 0.11767 0.16828 0.13383
H16 0.00350 -0.00153 -0.00001
H17 -0.00018 -0.00005 -0.00055
H18 -0.00029 0.00108 -0.00084
H19 -0.00071 0.00017 -0.00125
H20 0.00005 -0.00019 -0.00017
H21 0.00000 0.00001 0.00070
H22 -0.00019 0.00005 -0.00012
H23 -0.00010 -0.00007 -0.00011
H24 0.00009 -0.00001 0.00001
H25 0.00096 0.00077 0.00070
H26 0.00000 -0.00005 0.00001
H27 0.04050 0.08989 0.08005
H28 -0.00014 -0.00002 -0.00003
H29 0.00047 -0.00186 0.00913
H30 0.00020 -0.00005 -0.00007
H31 0.00036 -0.00091 -0.00017
H32 0.00019 -0.00043 -0.00041
H33 0.00008 0.00014 -0.00010
H34 -0.00006 0.00137 -0.00951
H35 -0.00014 0.00002 -0.00021
H36 -0.04036 -0.09108 -0.08082
H37 0.00018 0.00031 -0.00100
H38 -0.00003 -0.00003 0.00000
H39 -0.00005 -0.00002 0.00008
H40 0.00007 -0.00023 -0.00019
H41 -0.00002 -0.00002 0.00008
H42 -0.00080 -0.00041 0.00122
Sc1 -0.00004 0.00147 0.00320
Sc2 -0.00029 0.00014 0.00007
Sc3 -0.00015 0.00028 -0.00010
Sc4 0.00036 0.00022 0.00005
Sc5 -0.00033 0.00036 0.00002
Sc6 -0.00010 0.00055 -0.00051
Sc7 0.00006 0.00007 0.00024
Sc8 0.00010 0.00014 0.00021
Sc9 -0.00014 -0.00023 -0.00021
Sc10 -0.00022 0.00012 0.00026
Sb1 0.00001 -0.00052 0.00034
Sb2 -0.00017 -0.00005 0.00022
Sb3 0.00000 -0.00033 -0.00016
Sb4 -0.00013 -0.00015 -0.00003

H6 moved by -0.01500 -0.00001 0.00037
H1 -0.00030 -0.00014 0.00001
H2 -0.00005 -0.00011 0.00011
H3 -0.00013 0.00007 0.00000
H4 -0.00021 0.00029 0.00109
H5 -0.00017 -0.00003 0.00021
H6 0.13489 0.17731 0.13884
H7 0.00009 0.00008 0.00000
H8 -0.00071 0.00177 -0.00795
H9 0.00014 -0.00015 -0.00002
H10 -0.00334 0.00166 -0.00110
H11 0.00048 -0.00071 0.00156
H12 0.00029 -0.00017 0.00007
H13 0.00048 -0.00254 0.00809
H14 0.00091 0.00020 -0.00084
H15 -0.13345 -0.17758 -0.14037
H16 0.00353 -0.00161 -0.00001
H17 -0.00015 -0.00007 -0.00047
H18 -0.00032 0.00116 -0.00097
H19 -0.00069 0.00021 -0.00128
H20 0.00014 -0.00019 -0.00005
H21 -0.00001 0.00011 0.00087
H22 -0.00019 0.00005 -0.00003
H23 -0.00020 -0.00008 0.00001
H24 0.00008 -0.00003 0.00007
H25 0.00096 0.00074 0.00082
H26 0.00001 -0.00009 0.00006
H27 0.03966 0.08936 0.07959
H28 -0.00014 0.00000 0.00007
H29 0.00002 -0.00173 0.00856
H30 0.00021 0.00000 0.00003
H31 0.00044 -0.00096 -0.00017
H32 -0.00030 -0.00001 -0.00037
H33 0.00009 0.00012 0.00003
H34 0.00001 0.00152 -0.00927
H35 -0.00014 0.00007 -0.00018
H36 -0.04031 -0.09054 -0.08036
H37 0.00019 0.00035 -0.00095
H38 -0.00003 -0.00005 0.00005
H39 0.00025 -0.00005 0.00038
H40 0.00008 -0.00030 -0.00013
H41 -0.00006 -0.00005 0.00019
H42 -0.00065 -0.00038 0.00103
Sc1 -0.00017 0.00161 0.00316
Sc2 -0.00029 0.00012 -0.00022
Sc3 -0.00017 0.00024 -0.00023
Sc4 0.00002 0.00003 -0.00009
Sc5 -0.00038 0.00032 -0.00013
Sc6 0.00011 0.00067 -0.00038
Sc7 0.00003 0.00004 0.00002
Sc8 0.00007 0.00011 -0.00044
Sc9 0.00026 -0.00029 -0.00014
Sc10 -0.00021 0.00024 -0.00012
Sb1 -0.00023 -0.00050 0.00037
Sb2 -0.00017 0.00000 0.00029
Sb3 -0.00014 -0.00002 0.00056
Sb4 -0.00015 -0.00008 0.00011

H6 moved by 0.00353 0.01458 -0.00015
H1 -0.00031 -0.00015 -0.00009
H2 -0.00021 -0.00009 -0.00005
H3 -0.00011 0.00004 -0.00011
H4 -0.00018 0.00047 0.00109
H5 -0.00016 -0.00001 0.00015
H6 -0.20422 -0.27879 -0.22525
H7 0.00010 0.00003 -0.00003
H8 -0.00048 0.00212 -0.00809
H9 0.00014 -0.00018 -0.00013
H10 -0.00331 0.00223 -0.00140
H11 0.00042 -0.00060 0.00117
H12 0.00026 -0.00020 0.00003
H13 0.00063 -0.00239 0.00750
H14 0.00096 0.00016 -0.00075
H15 0.20455 0.27719 0.22628
H16 0.00371 -0.00140 -0.00019
H17 -0.00019 -0.00004 -0.00056
H18 -0.00015 0.00109 -0.00064
H19 -0.00070 0.00017 -0.00123
H20 0.00007 -0.00023 -0.00022
H21 0.00010 -0.00004 0.00049
H22 -0.00019 0.00005 -0.00014
H23 -0.00010 -0.00008 -0.00016
H24 0.00009 -0.00001 0.00001
H25 0.00101 0.00079 0.00079
H26 0.00000 -0.00004 0.00000
H27 0.04032 0.08967 0.07983
H28 -0.00014 -0.00001 -0.00003
H29 0.00022 -0.00188 0.00862
H30 0.00020 -0.00005 -0.00009
H31 0.00030 -0.00086 -0.00026
H32 -0.00010 -0.00043 -0.00054
H33 0.00008 0.00013 -0.00009
H34 -0.00024 0.00176 -0.00952
H35 -0.00014 0.00003 -0.00020
H36 -0.04055 -0.09079 -0.08059
H37 0.00023 0.00033 -0.00091
H38 -0.00003 -0.00003 -0.00001
H39 0.00003 0.00032 0.00045
H40 0.00008 -0.00021 -0.00020
H41 -0.00003 -0.00001 0.00005
H42 -0.00077 -0.00038 0.00114
Sc1 -0.00007 0.00142 0.00302
Sc2 -0.00029 0.00011 0.00011
Sc3 -0.00013 0.00031 0.00002
Sc4 0.00033 0.00032 0.00010
Sc5 -0.00033 0.00036 0.00009
Sc6 -0.00008 0.00050 -0.00053
Sc7 0.00005 0.00005 0.00026
Sc8 0.00008 0.00017 0.00022
Sc9 -0.00008 -0.00014 -0.00019
Sc10 -0.00020 0.00013 0.00033
Sb1 0.00000 -0.00050 0.00032
Sb2 -0.00018 -0.00005 0.00019
Sb3 -0.00015 -0.00022 -0.00002
Sb4 -0.00012 -0.00015 -0.00002

H6 moved by -0.00353 -0.01458 0.00015
H1 -0.00030 -0.00014 0.00003
H2 -0.00003 -0.00011 0.00015
H3 -0.00012 0.00006 0.00000
H4 -0.00007 0.00012 0.00075
H5 -0.00017 -0.00004 0.00021
H6 0.19953 0.28314 0.21414
H7 0.00009 0.00007 0.00001
H8 -0.00069 0.00163 -0.00789
H9 0.00014 -0.00014 0.00002
H10 -0.00331 0.00145 -0.00077
H11 0.00058 -0.00071 0.00174
H12 0.00030 -0.00018 0.00008
H13 0.00038 -0.00243 0.00814
H14 0.00091 0.00020 -0.00087
H15 -0.19893 -0.28171 -0.21637
H16 0.00331 -0.00174 0.00018
H17 -0.00014 -0.00008 -0.00045
H18 -0.00046 0.00115 -0.00117
H19 -0.00070 0.00021 -0.00130
H20 0.00012 -0.00015 0.00000
H21 -0.00011 0.00017 0.00107
H22 -0.00018 0.00006 -0.00001
H23 -0.00020 -0.00007 0.00006
H24 0.00008 -0.00003 0.00007
H25 0.00091 0.00072 0.00073
H26 0.00001 -0.00010 0.00007
H27 0.03984 0.08958 0.07982
H28 -0.00014 -0.00001 0.00007
H29 0.00026 -0.00171 0.00907
H30 0.00021 0.00000 0.00006
H31 0.00050 -0.00101 -0.00007
H32 0.00000 -0.00002 -0.00024
H33 0.00009 0.00013 0.00002
H34 0.00019 0.00112 -0.00926
H35 -0.00013 0.00006 -0.00019
H36 -0.04012 -0.09083 -0.08059
H37 0.00014 0.00032 -0.00104
H38 -0.00003 -0.00006 0.00007
H39 0.00016 -0.00040 0.00001
H40 0.00007 -0.00032 -0.00012
H41 -0.00005 -0.00006 0.00022
H42 -0.00068 -0.00040 0.00111
Sc1 -0.00014 0.00166 0.00334
Sc2 -0.00029 0.00014 -0.00026
Sc3 -0.00020 0.00021 -0.00035
Sc4 0.00006 -0.00007 -0.00014
Sc5 -0.00037 0.00031 -0.00020
Sc6 0.00010 0.00072 -0.00037
Sc7 0.00004 0.00006 0.00000
Sc8 0.00009 0.00008 -0.00046
Sc9 0.00021 -0.00038 -0.00016
Sc10 -0.00022 0.00022 -0.00020
Sb1 -0.00022 -0.00052 0.00039
Sb2 -0.00016 0.00000 0.00032
Sb3 0.00003 -0.00012 0.00043
Sb4 -0.00016 -0.00008 0.00010

H6 moved by -0.00009 0.00230 0.01482
H1 -0.00030 -0.00014 -0.00008
H2 -0.00021 -0.00007 -0.00004
H3 -0.00011 0.00003 -0.00014
H4 -0.00037 0.00057 0.00113
H5 -0.00016 0.00000 0.00014
H6 -0.16527 -0.22763 -0.17794
H7 0.00010 -0.00001 -0.00001
H8 -0.00047 0.00197 -0.00809
H9 0.00014 -0.00018 -0.00013
H10 -0.00325 0.00150 -0.00060
H11 0.00049 -0.00062 0.00154
H12 0.00025 -0.00019 0.00005
H13 0.00020 -0.00271 0.00804
H14 0.00100 0.00013 -0.00067
H15 0.16640 0.22850 0.17570
H16 0.00321 -0.00161 0.00073
H17 -0.00019 -0.00004 -0.00056
H18 -0.00031 0.00104 -0.00096
H19 -0.00074 0.00013 -0.00114
H20 0.00016 -0.00024 -0.00017
H21 0.00024 -0.00013 0.00105
H22 -0.00019 0.00005 -0.00014
H23 -0.00010 -0.00006 -0.00017
H24 0.00009 0.00001 0.00001
H25 0.00093 0.00077 0.00077
H26 0.00000 -0.00004 0.00000
H27 0.04020 0.08957 0.07972
H28 -0.00013 -0.00003 -0.00007
H29 0.00045 -0.00198 0.00905
H30 0.00020 -0.00003 -0.00006
H31 0.00037 -0.00088 -0.00026
H32 -0.00003 -0.00039 -0.00053
H33 0.00009 0.00015 -0.00011
H34 -0.00010 0.00147 -0.00954
H35 -0.00014 -0.00003 -0.00020
H36 -0.04053 -0.09072 -0.08044
H37 0.00018 0.00036 -0.00091
H38 -0.00003 -0.00003 0.00000
H39 -0.00002 0.00024 0.00038
H40 0.00009 -0.00021 -0.00017
H41 -0.00007 -0.00005 0.00006
H42 -0.00070 -0.00039 0.00112
Sc1 -0.00003 0.00130 0.00307
Sc2 -0.00028 0.00013 0.00011
Sc3 -0.00016 0.00030 0.00009
Sc4 0.00033 0.00026 -0.00002
Sc5 -0.00036 0.00034 0.00006
Sc6 -0.00013 0.00024 -0.00071
Sc7 0.00004 0.00007 0.00030
Sc8 0.00007 0.00016 -0.00023
Sc9 -0.00021 -0.00011 -0.00021
Sc10 -0.00019 0.00010 0.00031
Sb1 -0.00002 -0.00052 0.00036
Sb2 -0.00016 -0.00005 0.00019
Sb3 -0.00010 -0.00020 0.00028
Sb4 -0.00016 -0.00012 -0.00001

H6 moved by 0.00009 -0.00230 -0.01482
H1 -0.00031 -0.00015 0.00002
H2 -0.00002 -0.00013 0.00014
H3 -0.00013 0.00008 0.00003
H4 0.00012 0.00002 0.00072
H5 -0.00018 -0.00005 0.00022
H6 0.16441 0.22877 0.18904
H7 0.00009 0.00010 -0.00001
H8 -0.00069 0.00179 -0.00790
H9 0.00014 -0.00014 0.00002
H10 -0.00338 0.00220 -0.00159
H11 0.00050 -0.00070 0.00137
H12 0.00031 -0.00019 0.00005
H13 0.00081 -0.00212 0.00759
H14 0.00087 0.00023 -0.00096
H15 -0.16465 -0.22989 -0.18794
H16 0.00383 -0.00152 -0.00077
H17 -0.00014 -0.00007 -0.00046
H18 -0.00030 0.00121 -0.00085
H19 -0.00067 0.00025 -0.00139
H20 0.00003 -0.00014 -0.00005
H21 -0.00025 0.00026 0.00052
H22 -0.00018 0.00005 -0.00001
H23 -0.00020 -0.00009 0.00007
H24 0.00009 -0.00005 0.00007
H25 0.00098 0.00074 0.00075
H26 0.00001 -0.00010 0.00007
H27 0.03996 0.08969 0.07993
H28 -0.00015 0.00001 0.00011
H29 0.00004 -0.00161 0.00863
H30 0.00021 -0.00002 0.00002
H31 0.00044 -0.00099 -0.00008
H32 -0.00007 -0.00006 -0.00025
H33 0.00008 0.00011 0.00004
H34 0.00005 0.00142 -0.00924
H35 -0.00014 0.00012 -0.00019
H36 -0.04014 -0.09091 -0.08075
H37 0.00019 0.00029 -0.00104
H38 -0.00003 -0.00005 0.00006
H39 0.00022 -0.00032 0.00008
H40 0.00007 -0.00031 -0.00016
H41 -0.00002 -0.00003 0.00022
H42 -0.00075 -0.00040 0.00113
Sc1 -0.00019 0.00179 0.00330
Sc2 -0.00030 0.00012 -0.00026
Sc3 -0.00016 0.00022 -0.00042
Sc4 0.00005 -0.00001 -0.00003
Sc5 -0.00034 0.00033 -0.00017
Sc6 0.00015 0.00098 -0.00018
Sc7 0.00005 0.00004 -0.00004
Sc8 0.00010 0.00010 -0.00002
Sc9 0.00035 -0.00042 -0.00014
Sc10 -0.00024 0.00026 -0.00018
Sb1 -0.00021 -0.00050 0.00035
Sb2 -0.00018 0.00000 0.00031
Sb3 -0.00002 -0.00013 0.00012
Sb4 -0.00012 -0.00011 0.00010

H7 moved by 0.01500 0.00001 -0.00037
H1 -0.00031 -0.00015 -0.00007
H2 -0.00019 0.00066 -0.00013
H3 0.00422 -0.00165 0.00446
H4 -0.00013 0.00029 0.00092
H5 -0.00042 -0.00012 -0.00023
H6 0.00532 0.00743 0.00511
H7 -0.06799 -0.00230 0.00102
H8 -0.00059 0.00188 -0.00800
H9 0.00008 -0.00005 -0.00007
H10 -0.00310 0.00169 -0.00095
H11 0.00049 -0.00065 0.00145
H12 0.00030 0.00054 -0.00072
H13 0.00051 -0.00241 0.00782
H14 0.00461 -0.00216 0.00222
H15 -0.00485 -0.00752 -0.00567
H16 0.00340 -0.00144 -0.00035
H17 -0.00120 0.00000 -0.00065
H18 -0.00030 0.00112 -0.00089
H19 0.00287 0.00254 -0.00461
H20 0.00007 -0.00017 -0.00011
H21 -0.00001 0.00006 0.00078
H22 -0.00028 0.00007 -0.00002
H23 0.00012 -0.00085 0.00017
H24 -0.00062 -0.00004 0.00009
H25 0.00095 0.00075 0.00076
H26 -0.00020 -0.00001 0.00053
H27 0.04008 0.08963 0.07983
H28 0.00398 0.00151 -0.00420
H29 0.00024 -0.00180 0.00884
H30 0.00013 -0.00007 -0.00001
H31 0.00032 -0.00093 -0.00017
H32 -0.00005 -0.00023 -0.00038
H33 0.00178 0.00012 -0.00013
H34 -0.00002 0.00144 -0.00939
H35 0.00259 0.00012 -0.00016
H36 -0.04033 -0.09081 -0.08059
H37 0.00017 0.00033 -0.00097
H38 -0.00027 -0.00013 0.00011
H39 0.00010 -0.00004 0.00023
H40 0.00016 -0.00092 0.00064
H41 0.00011 -0.00004 0.00014
H42 -0.00072 -0.00038 0.00113
Sc1 0.00867 0.00186 0.00267
Sc2 0.00895 0.00000 0.00002
Sc3 -0.00012 0.00021 -0.00031
Sc4 0.01893 0.00995 -0.00020
Sc5 0.00068 0.00079 0.00004
Sc6 -0.00073 0.00058 -0.00018
Sc7 -0.00217 0.00004 0.00006
Sc8 0.00005 0.00021 0.00002
Sc9 0.01397 -0.00818 -0.00116
Sc10 -0.00011 -0.00030 -0.00031
Sb1 -0.00080 -0.00088 0.00106
Sb2 -0.00015 0.00006 0.00035
Sb3 0.00175 0.00051 0.00022
Sb4 0.00005 -0.00015 -0.00005

H7 moved by -0.01500 -0.00001 0.00037
H1 -0.00030 -0.00013 0.00003
H2 -0.00006 -0.00083 0.00023
H3 -0.00449 0.00177 -0.00462
H4 -0.00012 0.00029 0.00093
H5 0.00007 0.00008 0.00059
H6 0.00532 0.00741 0.00511
H7 0.06804 0.00004 -0.00174
H8 -0.00058 0.00188 -0.00800
H9 0.00021 -0.00026 -0.00005
H10 -0.00353 0.00200 -0.00122
H11 0.00050 -0.00066 0.00146
H12 0.00027 -0.00095 0.00083
H13 0.00050 -0.00241 0.00781
H14 -0.00277 0.00252 -0.00383
H15 -0.00485 -0.00751 -0.00568
H16 0.00363 -0.00170 0.00033
H17 0.00086 -0.00004 -0.00030
H18 -0.00031 0.00112 -0.00093
H19 -0.00425 -0.00216 0.00211
H20 0.00013 -0.00021 -0.00012
H21 0.00000 0.00006 0.00078
H22 -0.00010 0.00004 -0.00014
H23 -0.00041 0.00071 -0.00029
H24 0.00081 -0.00019 0.00013
H25 0.00097 0.00076 0.00076
H26 0.00022 -0.00013 -0.00047
H27 0.04008 0.08963 0.07982
H28 -0.00423 -0.00152 0.00420
H29 0.00025 -0.00180 0.00884
H30 0.00027 0.00002 -0.00003
H31 0.00048 -0.00094 -0.00017
H32 -0.00005 -0.00023 -0.00040
H33 -0.00162 0.00014 0.00004
H34 -0.00003 0.00145 -0.00939
H35 -0.00286 -0.00008 -0.00022
H36 -0.04034 -0.09081 -0.08059
H37 0.00020 0.00033 -0.00099
H38 0.00021 0.00005 -0.00005
H39 0.00010 -0.00003 0.00024
H40 -0.00001 0.00037 -0.00095
H41 -0.00020 -0.00003 0.00012
H42 -0.00073 -0.00040 0.00112
Sc1 -0.00889 0.00146 0.00356
Sc2 -0.00954 0.00027 -0.00018
Sc3 -0.00020 0.00031 -0.00001
Sc4 -0.01719 -0.00854 0.00043
Sc5 -0.00140 -0.00010 -0.00013
Sc6 0.00074 0.00063 -0.00069
Sc7 0.00226 0.00009 0.00020
Sc8 0.00012 0.00005 -0.00024
Sc9 -0.01505 0.00875 0.00117
Sc10 -0.00030 0.00063 0.00047
Sb1 0.00059 -0.00014 -0.00036
Sb2 -0.00018 -0.00012 0.00016
Sb3 -0.00191 -0.00083 0.00017
Sb4 -0.00034 -0.00008 0.00013

H7 moved by 0.00353 0.01458 -0.00015
H1 -0.00024 0.00009 -0.00084
H2 0.00020 0.00286 0.00038
H3 0.00238 -0.00128 0.00240
H4 -0.00014 0.00033 0.00093
H5 -0.00017 -0.00015 0.00030
H6 0.00528 0.00741 0.00506
H7 -0.01717 -0.08264 0.01561
H8 -0.00058 0.00189 -0.00799
H9 0.00023 -0.00001 0.00014
H10 -0.00339 0.00181 -0.00100
H11 0.00050 -0.00066 0.00143
H12 0.00129 0.00043 0.00037
H13 0.00051 -0.00241 0.00781
H14 0.00067 0.00021 -0.00155
H15 -0.00481 -0.00748 -0.00563
H16 0.00362 -0.00143 0.00001
H17 -0.00024 0.00569 0.00424
H18 -0.00031 0.00114 -0.00088
H19 0.00112 0.00123 -0.00338
H20 0.00007 -0.00016 -0.00042
H21 -0.00003 0.00003 0.00075
H22 -0.00031 0.00036 -0.00042
H23 -0.00048 0.00128 0.00003
H24 -0.00069 0.01325 -0.00904
H25 0.00097 0.00079 0.00077
H26 -0.00008 -0.00011 0.00036
H27 0.04009 0.08964 0.07978
H28 -0.00066 -0.00060 0.00065
H29 0.00025 -0.00181 0.00885
H30 0.00011 -0.00008 0.00010
H31 0.00038 -0.00102 -0.00025
H32 -0.00005 -0.00022 -0.00041
H33 0.00050 0.00053 -0.00199
H34 -0.00003 0.00145 -0.00939
H35 0.00043 -0.00058 0.00000
H36 -0.04034 -0.09079 -0.08054
H37 0.00019 0.00042 -0.00102
H38 -0.00026 -0.00002 0.00006
H39 0.00010 -0.00004 0.00025
H40 -0.00097 -0.00027 0.00057
H41 0.00001 -0.00024 0.00011
H42 -0.00069 -0.00042 0.00110
Sc1 0.00159 0.02383 -0.00928
Sc2 0.00167 0.00903 -0.00426
Sc3 -0.00038 0.00023 0.00001
Sc4 0.01466 0.01590 0.00170
Sc5 -0.00123 -0.00235 0.00113
Sc6 -0.00003 0.00052 -0.00097
Sc7 -0.00039 0.00053 0.00022
Sc8 0.00032 -0.00001 -0.00007
Sc9 -0.00431 0.01094 0.00105
Sc10 0.00113 -0.00119 0.00060
Sb1 0.00122 0.00148 0.00057
Sb2 -0.00007 0.00027 0.00031
Sb3 -0.00125 0.00220 0.00124
Sb4 -0.00015 0.00018 0.00041

H7 moved by -0.00353 -0.01458 0.00015
H1 -0.00037 -0.00037 0.00078
H2 -0.00045 -0.00308 -0.00031
H3 -0.00254 0.00138 -0.00246
H4 -0.00012 0.00025 0.00091
H5 -0.00017 0.00010 0.00008
H6 0.00535 0.00743 0.00517
H7 0.01623 0.08384 -0.01686
H8 -0.00058 0.00187 -0.00800
H9 0.00005 -0.00032 -0.00027
H10 -0.00323 0.00188 -0.00118
H11 0.00050 -0.00066 0.00148
H12 -0.00075 -0.00083 -0.00027
H13 0.00051 -0.00241 0.00782
H14 0.00111 0.00020 -0.00015
H15 -0.00488 -0.00755 -0.00573
H16 0.00341 -0.00171 -0.00003
H17 -0.00008 -0.00584 -0.00531
H18 -0.00031 0.00111 -0.00093
H19 -0.00246 -0.00080 0.00082
H20 0.00013 -0.00023 0.00019
H21 0.00002 0.00009 0.00081
H22 -0.00006 -0.00026 0.00025
H23 0.00019 -0.00144 -0.00014
H24 0.00085 -0.01321 0.00901
H25 0.00095 0.00072 0.00075
H26 0.00010 -0.00004 -0.00028
H27 0.04007 0.08961 0.07986
H28 0.00031 0.00056 -0.00054
H29 0.00024 -0.00179 0.00884
H30 0.00030 0.00003 -0.00015
H31 0.00042 -0.00085 -0.00009
H32 -0.00005 -0.00023 -0.00037
H33 -0.00032 -0.00026 0.00188
H34 -0.00002 0.00144 -0.00940
H35 -0.00068 0.00067 -0.00039
H36 -0.04033 -0.09084 -0.08064
H37 0.00018 0.00023 -0.00093
H38 0.00020 -0.00006 -0.00002
H39 0.00010 -0.00003 0.00021
H40 0.00115 -0.00026 -0.00091
H41 -0.00009 0.00015 0.00016
H42 -0.00076 -0.00036 0.00115
Sc1 -0.00171 -0.02256 0.01681
Sc2 -0.00226 -0.00887 0.00398
Sc3 0.00006 0.00030 -0.00032
Sc4 -0.01295 -0.01494 -0.00144
Sc5 0.00053 0.00306 -0.00123
Sc6 0.00003 0.00068 0.00006
Sc7 0.00048 -0.00042 0.00004
Sc8 -0.00015 0.00028 -0.00015
Sc9 0.00415 -0.01141 -0.00126
Sc10 -0.00156 0.00153 -0.00043
Sb1 -0.00147 -0.00252 0.00013
Sb2 -0.00026 -0.00031 0.00019
Sb3 0.00115 -0.00258 -0.00087
Sb4 -0.00014 -0.00040 -0.00033

H7 moved by -0.00009 0.00230 0.01482
H1 -0.00025 -0.00027 -0.00045
H2 -0.00026 0.00066 -0.00118
H3 0.00327 -0.00157 0.00128
H4 -0.00015 0.00034 0.00093
H5 -0.00059 -0.00032 0.00093
H6 0.00530 0.00740 0.00511
H7 0.00071 0.00305 -0.04200
H8 -0.00059 0.00190 -0.00801
H9 0.00002 -0.00058 -0.00064
H10 -0.00320 0.00181 -0.00116
H11 0.00051 -0.00066 0.00146
H12 0.00022 0.00016 -0.00193
H13 0.00051 -0.00243 0.00783
H14 0.00593 -0.00267 0.00130
H15 -0.00484 -0.00751 -0.00565
H16 0.00323 -0.00160 -0.00012
H17 -0.00017 0.00439 0.00203
H18 -0.00032 0.00113 -0.00092
H19 -0.00615 -0.00284 0.00143
H20 0.00009 -0.00053 0.00005
H21 0.00001 0.00008 0.00076
H22 -0.00030 0.00001 -0.00114
H23 -0.00010 0.00049 -0.00155
H24 0.00043 -0.00595 0.00066
H25 0.00101 0.00079 0.00074
H26 0.00045 -0.00041 0.00070
H27 0.04006 0.08960 0.07976
H28 -0.00372 -0.00144 0.00175
H29 0.00024 -0.00180 0.00887
H30 0.00028 -0.00047 -0.00066
H31 0.00039 -0.00079 -0.00011
H32 -0.00004 -0.00023 -0.00040
H33 0.00010 0.00080 -0.00303
H34 -0.00002 0.00146 -0.00938
H35 -0.00032 -0.00015 -0.00066
H36 -0.04032 -0.09078 -0.08050
H37 0.00023 0.00027 -0.00090
H38 0.00005 -0.00006 -0.00095
H39 0.00009 -0.00004 0.00024
H40 0.00008 0.00015 -0.00187
H41 0.00002 -0.00037 0.00008
H42 -0.00077 -0.00041 0.00111
Sc1 -0.00019 -0.00250 0.01433
Sc2 -0.00073 -0.00054 -0.00268
Sc3 0.00028 0.00072 0.00065
Sc4 0.00285 0.00195 0.01021
Sc5 -0.00126 0.00202 0.00363
Sc6 0.00035 0.00274 0.00267
Sc7 0.00014 0.00003 0.00130
Sc8 -0.00036 0.00041 0.00040
Sc9 -0.00277 0.00213 0.00975
Sc10 0.00076 0.00023 0.00377
Sb1 0.00053 0.00098 0.00093
Sb2 0.00011 0.00067 0.00085
Sb3 -0.00054 -0.00013 -0.00006
Sb4 -0.00029 0.00070 0.00049

H7 moved by 0.00009 -0.00230 -0.01482
H1 -0.00037 0.00000 0.00040
H2 0.00003 -0.00084 0.00129
H3 -0.00348 0.00166 -0.00134
H4 -0.00010 0.00025 0.00091
H5 0.00029 0.00029 -0.00057
H6 0.00534 0.00744 0.00512
H7 -0.00037 -0.00274 0.04364
H8 -0.00057 0.00185 -0.00799
H9 0.00027 0.00027 0.00054
H10 -0.00343 0.00188 -0.00101
H11 0.00049 -0.00066 0.00145
H12 0.00034 -0.00052 0.00205
H13 0.00050 -0.00240 0.00780
H14 -0.00405 0.00302 -0.00294
H15 -0.00486 -0.00753 -0.00571
H16 0.00380 -0.00154 0.00010
H17 -0.00016 -0.00450 -0.00301
H18 -0.00030 0.00111 -0.00089
H19 0.00472 0.00321 -0.00397
H20 0.00011 0.00015 -0.00028
H21 -0.00003 0.00004 0.00080
H22 -0.00008 0.00009 0.00100
H23 -0.00020 -0.00064 0.00146
H24 -0.00025 0.00580 -0.00048
H25 0.00091 0.00072 0.00078
H26 -0.00047 0.00028 -0.00063
H27 0.04010 0.08965 0.07988
H28 0.00344 0.00142 -0.00167
H29 0.00025 -0.00179 0.00882
H30 0.00013 0.00042 0.00063
H31 0.00041 -0.00107 -0.00023
H32 -0.00006 -0.00022 -0.00038
H33 0.00006 -0.00053 0.00297
H34 -0.00003 0.00143 -0.00940
H35 0.00005 0.00025 0.00028
H36 -0.04035 -0.09085 -0.08068
H37 0.00014 0.00039 -0.00105
H38 -0.00011 -0.00003 0.00102
H39 0.00010 -0.00003 0.00022
H40 0.00007 -0.00066 0.00156
H41 -0.00010 0.00030 0.00019
H42 -0.00067 -0.00038 0.00114
Sc1 -0.00003 0.00537 -0.00806
Sc2 0.00011 0.00088 0.00104
Sc3 -0.00062 -0.00021 -0.00099
Sc4 -0.00245 -0.00171 -0.01036
Sc5 0.00054 -0.00134 -0.00381
Sc6 -0.00033 -0.00155 -0.00360
Sc7 -0.00006 0.00009 -0.00109
Sc8 0.00054 -0.00016 -0.00063
Sc9 0.00277 -0.00258 -0.01018
Sc10 -0.00117 0.00011 -0.00370
Sb1 -0.00074 -0.00197 -0.00020
Sb2 -0.00047 -0.00074 -0.00034
Sb3 0.00039 -0.00023 0.00042
Sb4 0.00003 -0.00096 -0.00040

H8 moved by 0.01500 0.00001 -0.00037
H1 -0.00033 -0.00012 -0.00004
H2 -0.00013 -0.00010 0.00004
H3 -0.00011 0.00004 -0.00007
H4 -0.00009 0.00043 0.00090
H5 -0.00017 -0.00003 0.00020
H6 0.00545 0.00750 0.00522
H7 0.00009 0.00005 -0.00002
H8 -0.00643 0.01146 -0.04503
H9 0.00010 -0.00015 -0.00005
H10 -0.00333 0.00184 -0.00108
H11 0.00053 -0.00071 0.00129
H12 0.00028 -0.00021 0.00003
H13 0.00488 -0.01208 0.04486
H14 0.00093 0.00018 -0.00082
H15 -0.00483 -0.00744 -0.00586
H16 0.00353 -0.00158 -0.00002
H17 -0.00023 -0.00005 -0.00051
H18 -0.00020 0.00102 -0.00086
H19 -0.00070 0.00019 -0.00127
H20 -0.00003 -0.00020 -0.00013
H21 0.00006 0.00014 0.00085
H22 -0.00019 0.00004 -0.00007
H23 -0.00012 -0.00008 -0.00006
H24 0.00009 0.00000 0.00003
H25 0.00099 0.00062 0.00077
H26 0.00004 -0.00007 0.00003
H27 0.04009 0.08940 0.07977
H28 -0.00014 0.00000 0.00002
H29 0.00020 -0.00180 0.00887
H30 0.00023 -0.00003 -0.00002
H31 0.00042 -0.00093 -0.00019
H32 0.00005 -0.00008 -0.00017
H33 0.00008 0.00012 -0.00002
H34 0.00045 0.00145 -0.00943
H35 -0.00013 0.00005 -0.00019
H36 -0.04016 -0.09080 -0.08039
H37 0.00017 0.00032 -0.00096
H38 0.00000 -0.00004 0.00002
H39 0.00019 0.00006 0.00013
H40 0.00008 -0.00025 -0.00015
H41 0.00017 -0.00002 0.00018
H42 -0.00062 -0.00048 0.00106
Sc1 -0.00009 0.00154 0.00318
Sc2 -0.00018 0.00012 -0.00005
Sc3 0.00006 0.00006 -0.00029
Sc4 0.00022 0.00011 -0.00003
Sc5 -0.00040 0.00035 0.00002
Sc6 -0.00001 0.00062 -0.00041
Sc7 -0.00014 0.00010 0.00015
Sc8 -0.00012 0.00027 -0.00003
Sc9 0.00003 -0.00026 -0.00016
Sc10 -0.00027 0.00016 0.00002
Sb1 -0.00010 -0.00051 0.00036
Sb2 -0.00007 0.00002 0.00008
Sb3 -0.00007 -0.00018 0.00019
Sb4 -0.00002 -0.00010 0.00013

H8 moved by -0.01500 -0.00001 0.00037
H1 -0.00029 -0.00017 -0.00003
H2 -0.00010 -0.00010 0.00005
H3 -0.00012 0.00007 -0.00005
H4 -0.00016 0.00017 0.00095
H5 -0.00017 -0.00002 0.00017
H6 0.00519 0.00734 0.00501
H7 0.00010 0.00004 0.00000
H8 0.00303 -0.00510 0.01913
H9 0.00018 -0.00016 -0.00006
H10 -0.00330 0.00184 -0.00109
H11 0.00047 -0.00061 0.00163
H12 0.00028 -0.00017 0.00007
H13 -0.00163 0.00462 -0.01930
H14 0.00094 0.00018 -0.00081
H15 -0.00487 -0.00758 -0.00550
H16 0.00351 -0.00156 0.00001
H17 -0.00010 -0.00006 -0.00051
H18 -0.00041 0.00122 -0.00095
H19 -0.00071 0.00019 -0.00126
H20 0.00023 -0.00019 -0.00010
H21 -0.00007 -0.00002 0.00071
H22 -0.00019 0.00007 -0.00008
H23 -0.00017 -0.00007 -0.00005
H24 0.00008 -0.00004 0.00005
H25 0.00093 0.00090 0.00076
H26 -0.00003 -0.00007 0.00004
H27 0.04006 0.08986 0.07988
H28 -0.00014 -0.00001 0.00002
H29 0.00029 -0.00179 0.00881
H30 0.00018 -0.00002 -0.00002
H31 0.00039 -0.00094 -0.00015
H32 -0.00015 -0.00038 -0.00061
H33 0.00008 0.00015 -0.00005
H34 -0.00050 0.00144 -0.00935
H35 -0.00014 0.00005 -0.00020
H36 -0.04051 -0.09082 -0.08079
H37 0.00020 0.00033 -0.00099
H38 -0.00006 -0.00004 0.00003
H39 0.00000 -0.00013 0.00033
H40 0.00008 -0.00027 -0.00018
H41 -0.00026 -0.00005 0.00010
H42 -0.00083 -0.00031 0.00119
Sc1 -0.00012 0.00154 0.00318
Sc2 -0.00041 0.00013 -0.00008
Sc3 -0.00038 0.00045 -0.00004
Sc4 0.00017 0.00014 -0.00001
Sc5 -0.00030 0.00033 -0.00012
Sc6 0.00003 0.00059 -0.00048
Sc7 0.00023 0.00002 0.00012
Sc8 0.00028 -0.00001 -0.00020
Sc9 0.00010 -0.00026 -0.00019
Sc10 -0.00016 0.00020 0.00012
Sb1 -0.00012 -0.00051 0.00035
Sb2 -0.00028 -0.00006 0.00041
Sb3 -0.00007 -0.00018 0.00018
Sb4 -0.00026 -0.00012 -0.00006

H8 moved by 0.00353 0.01458 -0.00015
H1 -0.00032 -0.00014 -0.00008
H2 -0.00012 -0.00011 0.00007
H3 -0.00013 0.00006 -0.00006
H4 -0.00006 0.00050 0.00095
H5 -0.00013 -0.00001 0.00015
H6 0.00545 0.00766 0.00519
H7 0.00009 0.00006 0.00001
H8 0.01002 -0.03003 0.10952
H9 0.00014 -0.00025 -0.00007
H10 -0.00332 0.00183 -0.00108
H11 0.00043 -0.00065 0.00167
H12 0.00028 -0.00019 0.00007
H13 -0.01050 0.02762 -0.10989
H14 0.00094 0.00018 -0.00080
H15 -0.00483 -0.00758 -0.00589
H16 0.00352 -0.00158 -0.00002
H17 -0.00017 -0.00006 -0.00046
H18 -0.00039 0.00129 -0.00093
H19 -0.00070 0.00019 -0.00125
H20 0.00006 -0.00026 -0.00018
H21 0.00006 0.00011 0.00085
H22 -0.00019 0.00000 -0.00024
H23 -0.00015 -0.00008 -0.00004
H24 0.00009 -0.00001 0.00004
H25 0.00090 0.00089 0.00079
H26 -0.00003 -0.00005 0.00000
H27 0.03998 0.08985 0.07981
H28 -0.00013 -0.00001 0.00001
H29 0.00022 -0.00171 0.00884
H30 0.00020 -0.00009 -0.00005
H31 0.00040 -0.00094 -0.00014
H32 0.00010 0.00006 -0.00004
H33 0.00008 0.00013 -0.00004
H34 0.00007 0.00141 -0.00940
H35 -0.00014 0.00005 -0.00019
H36 -0.04037 -0.09098 -0.08068
H37 0.00018 0.00034 -0.00099
H38 -0.00003 -0.00004 0.00005
H39 0.00033 0.00016 0.00011
H40 0.00008 -0.00026 -0.00015
H41 0.00001 0.00000 -0.00027
H42 -0.00078 -0.00033 0.00115
Sc1 -0.00011 0.00152 0.00313
Sc2 -0.00027 0.00001 -0.00002
Sc3 -0.00040 0.00063 0.00008
Sc4 0.00018 0.00013 -0.00006
Sc5 -0.00033 0.00041 -0.00006
Sc6 0.00001 0.00059 -0.00048
Sc7 0.00002 -0.00033 0.00030
Sc8 0.00035 0.00062 0.00017
Sc9 0.00008 -0.00026 -0.00020
Sc10 -0.00025 0.00031 0.00008
Sb1 -0.00013 -0.00051 0.00036
Sb2 -0.00018 0.00004 0.00017
Sb3 -0.00005 -0.00018 0.00019
Sb4 -0.00008 -0.00003 -0.00002

H8 moved by -0.00353 -0.01458 0.00015
H1 -0.00030 -0.00014 0.00002
H2 -0.00012 -0.00009 0.00003
H3 -0.00011 0.00005 -0.00005
H4 -0.00018 0.00009 0.00090
H5 -0.00020 -0.00003 0.00021
H6 0.00518 0.00718 0.00504
H7 0.00010 0.00004 -0.00003
H8 -0.01052 0.04022 -0.13130
H9 0.00014 -0.00007 -0.00004
H10 -0.00331 0.00185 -0.00109
H11 0.00057 -0.00067 0.00124
H12 0.00028 -0.00019 0.00004
H13 0.01086 -0.03888 0.13133
H14 0.00093 0.00018 -0.00082
H15 -0.00487 -0.00745 -0.00547
H16 0.00351 -0.00156 0.00000
H17 -0.00016 -0.00006 -0.00056
H18 -0.00022 0.00094 -0.00088
H19 -0.00070 0.00019 -0.00127
H20 0.00013 -0.00012 -0.00005
H21 -0.00008 0.00002 0.00071
H22 -0.00018 0.00010 0.00008
H23 -0.00015 -0.00007 -0.00007
H24 0.00009 -0.00002 0.00004
H25 0.00102 0.00062 0.00073
H26 0.00004 -0.00009 0.00007
H27 0.04017 0.08940 0.07984
H28 -0.00015 -0.00001 0.00003
H29 0.00026 -0.00188 0.00884
H30 0.00021 0.00003 0.00001
H31 0.00040 -0.00092 -0.00020
H32 -0.00022 -0.00052 -0.00075
H33 0.00008 0.00013 -0.00003
H34 -0.00012 0.00148 -0.00939
H35 -0.00014 0.00004 -0.00020
H36 -0.04030 -0.09064 -0.08050
H37 0.00018 0.00031 -0.00096
H38 -0.00003 -0.00004 0.00000
H39 -0.00014 -0.00024 0.00035
H40 0.00007 -0.00026 -0.00017
H41 -0.00009 -0.00008 0.00053
H42 -0.00067 -0.00045 0.00110
Sc1 -0.00010 0.00156 0.00324
Sc2 -0.00032 0.00025 -0.00012
Sc3 0.00007 -0.00011 -0.00040
Sc4 0.00021 0.00012 0.00002
Sc5 -0.00037 0.00027 -0.00004
Sc6 0.00001 0.00062 -0.00041
Sc7 0.00007 0.00044 -0.00003
Sc8 -0.00018 -0.00036 -0.00039
Sc9 0.00005 -0.00026 -0.00015
Sc10 -0.00018 0.00005 0.00006
Sb1 -0.00009 -0.00050 0.00035
Sb2 -0.00016 -0.00009 0.00033
Sb3 -0.00009 -0.00018 0.00018
Sb4 -0.00020 -0.00020 0.00009

H8 moved by -0.00009 0.00230 0.01482
H1 -0.00030 -0.00010 -0.00004
H2 -0.00011 -0.00010 0.00002
H3 -0.00012 0.00006 -0.00007
H4 -0.00020 0.00035 0.00095
H5 -0.00016 -0.00001 0.00016
H6 0.00529 0.00737 0.00504
H7 0.00009 0.00005 -0.00002
H8 -0.04017 0.11577 -0.45621
H9 0.00016 -0.00014 -0.00010
H10 -0.00330 0.00184 -0.00108
H11 0.00045 -0.00060 0.00165
H12 0.00028 -0.00019 0.00003
H13 0.04009 -0.11720 0.45484
H14 0.00093 0.00018 -0.00083
H15 -0.00480 -0.00745 -0.00559
H16 0.00351 -0.00158 -0.00001
H17 -0.00017 -0.00007 -0.00051
H18 -0.00033 0.00117 -0.00105
H19 -0.00070 0.00019 -0.00128
H20 0.00009 -0.00022 0.00009
H21 0.00011 0.00021 0.00087
H22 -0.00020 0.00003 -0.00018
H23 -0.00015 -0.00007 -0.00008
H24 0.00009 -0.00001 0.00003
H25 0.00100 0.00090 0.00083
H26 0.00000 -0.00008 0.00001
H27 0.03996 0.08956 0.07967
H28 -0.00014 0.00000 0.00001
H29 0.00029 -0.00180 0.00894
H30 0.00019 -0.00002 -0.00006
H31 0.00040 -0.00094 -0.00016
H32 0.00015 0.00008 -0.00028
H33 0.00008 0.00014 -0.00006
H34 0.00002 0.00146 -0.00950
H35 -0.00014 0.00005 -0.00020
H36 -0.04020 -0.09078 -0.08043
H37 0.00018 0.00032 -0.00099
H38 -0.00003 -0.00004 0.00000
H39 -0.00001 -0.00024 0.00014
H40 0.00008 -0.00028 -0.00018
H41 -0.00003 -0.00012 0.00066
H42 -0.00086 -0.00032 0.00123
Sc1 -0.00011 0.00158 0.00323
Sc2 -0.00027 0.00010 -0.00003
Sc3 -0.00045 0.00039 -0.00063
Sc4 0.00018 0.00008 0.00000
Sc5 -0.00034 0.00036 0.00012
Sc6 0.00002 0.00065 -0.00038
Sc7 0.00003 -0.00009 0.00060
Sc8 0.00034 0.00023 -0.00062
Sc9 0.00008 -0.00029 -0.00016
Sc10 -0.00022 0.00027 0.00022
Sb1 -0.00010 -0.00052 0.00033
Sb2 -0.00024 0.00006 0.00042
Sb3 -0.00010 -0.00019 0.00027
Sb4 -0.00009 0.00000 0.00031

H8 moved by 0.00009 -0.00230 -0.01482
H1 -0.00031 -0.00018 -0.00003
H2 -0.00013 -0.00010 0.00007
H3 -0.00012 0.00005 -0.00005
H4 -0.00006 0.00023 0.00089
H5 -0.00017 -0.00003 0.00020
H6 0.00535 0.00747 0.00519
H7 0.00009 0.00004 -0.00001
H8 0.04421 -0.12998 0.47717
H9 0.00012 -0.00018 -0.00002
H10 -0.00332 0.00185 -0.00110
H11 0.00055 -0.00071 0.00127
H12 0.00028 -0.00018 0.00007
H13 -0.04427 0.13032 -0.47617
H14 0.00093 0.00018 -0.00080
H15 -0.00489 -0.00757 -0.00577
H16 0.00353 -0.00157 -0.00001
H17 -0.00016 -0.00004 -0.00051
H18 -0.00029 0.00107 -0.00076
H19 -0.00070 0.00019 -0.00125
H20 0.00011 -0.00017 -0.00031
H21 -0.00012 -0.00008 0.00069
H22 -0.00017 0.00007 0.00002
H23 -0.00014 -0.00008 -0.00003
H24 0.00009 -0.00003 0.00005
H25 0.00092 0.00061 0.00069
H26 0.00000 -0.00006 0.00005
H27 0.04020 0.08970 0.07997
H28 -0.00014 -0.00002 0.00002
H29 0.00019 -0.00179 0.00875
H30 0.00022 -0.00003 0.00001
H31 0.00040 -0.00093 -0.00018
H32 -0.00025 -0.00053 -0.00049
H33 0.00008 0.00012 -0.00001
H34 -0.00007 0.00143 -0.00928
H35 -0.00014 0.00004 -0.00019
H36 -0.04047 -0.09085 -0.08075
H37 0.00019 0.00033 -0.00096
H38 -0.00003 -0.00004 0.00006
H39 0.00020 0.00017 0.00032
H40 0.00008 -0.00025 -0.00015
H41 -0.00005 0.00004 -0.00039
H42 -0.00059 -0.00046 0.00102
Sc1 -0.00010 0.00151 0.00313
Sc2 -0.00031 0.00015 -0.00011
Sc3 0.00012 0.00013 0.00030
Sc4 0.00021 0.00017 -0.00004
Sc5 -0.00036 0.00032 -0.00021
Sc6 -0.00001 0.00057 -0.00051
Sc7 0.00006 0.00019 -0.00031
Sc8 -0.00016 0.00003 0.00038
Sc9 0.00004 -0.00023 -0.00019
Sc10 -0.00020 0.00009 -0.00007
Sb1 -0.00012 -0.00050 0.00038
Sb2 -0.00010 -0.00010 0.00008
Sb3 -0.00004 -0.00016 0.00010
Sb4 -0.00019 -0.00022 -0.00023

H9 moved by 0.01500 0.00001 -0.00037
H1 0.00766 0.00342 0.00450
H2 -0.00038 -0.00006 0.00011
H3 -0.00004 -0.00009 -0.00012
H4 -0.00028 0.00042 0.00083
H5 0.00007 -0.00016 -0.00005
H6 0.00532 0.00742 0.00511
H7 0.00003 0.00014 -0.00014
H8 -0.00062 0.00189 -0.00798
H9 -0.11718 0.00175 0.00356
H10 -0.00330 0.00184 -0.00108
H11 0.00050 -0.00066 0.00145
H12 0.00031 -0.00090 -0.00136
H13 0.00055 -0.00242 0.00780
H14 0.00091 0.00031 -0.00067
H15 -0.00485 -0.00751 -0.00568
H16 0.00352 -0.00156 -0.00001
H17 -0.00119 0.00013 -0.00047
H18 -0.00030 0.00112 -0.00090
H19 -0.00069 0.00010 -0.00139
H20 0.00018 -0.00019 0.00077
H21 0.00018 0.00001 0.00071
H22 0.00857 -0.00366 -0.00366
H23 0.00254 -0.00007 0.00009
H24 0.00023 0.00072 -0.00009
H25 0.00090 0.00068 0.00072
H26 0.00118 0.00001 -0.00005
H27 0.04008 0.08962 0.07982
H28 -0.00060 0.00026 0.00003
H29 0.00021 -0.00177 0.00885
H30 0.00514 0.00007 -0.00012
H31 0.00040 -0.00093 -0.00017
H32 -0.00005 -0.00021 -0.00035
H33 -0.00026 -0.00082 0.00016
H34 0.00001 0.00143 -0.00939
H35 -0.00017 -0.00005 -0.00018
H36 -0.04033 -0.09081 -0.08059
H37 0.00018 0.00033 -0.00097
H38 0.00398 -0.00014 0.00008
H39 0.00009 -0.00005 0.00021
H40 0.00033 0.00043 0.00125
H41 0.00030 -0.00035 -0.00078
H42 -0.00076 -0.00044 0.00136
Sc1 0.00084 0.00158 0.00318
Sc2 -0.00025 -0.00087 -0.00009
Sc3 0.01009 0.00005 -0.00156
Sc4 0.00070 0.00002 0.00008
Sc5 0.03877 -0.01291 -0.01898
Sc6 -0.00083 0.00056 -0.00054
Sc7 0.00068 0.00044 -0.00015
Sc8 -0.00094 0.00047 0.00113
Sc9 -0.00008 -0.00007 -0.00012
Sc10 0.03842 0.01223 0.01554
Sb1 -0.00013 -0.00056 0.00049
Sb2 0.00038 -0.00094 0.00078
Sb3 -0.00011 -0.00011 -0.00001
Sb4 0.00007 0.00086 -0.00098

H9 moved by -0.01500 -0.00001 0.00037
H1 -0.00831 -0.00374 -0.00457
H2 0.00015 -0.00020 -0.00016
H3 -0.00020 0.00019 -0.00001
H4 0.00002 0.00016 0.00101
H5 -0.00041 0.00017 0.00040
H6 0.00532 0.00742 0.00511
H7 0.00016 -0.00005 0.00011
H8 -0.00055 0.00187 -0.00801
H9 0.11743 -0.00428 -0.00692
H10 -0.00333 0.00185 -0.00109
H11 0.00050 -0.00066 0.00146
H12 0.00027 0.00053 0.00148
H13 0.00047 -0.00240 0.00783
H14 0.00095 0.00005 -0.00095
H15 -0.00485 -0.00752 -0.00568
H16 0.00351 -0.00158 0.00000
H17 0.00085 -0.00032 -0.00063
H18 -0.00031 0.00112 -0.00091
H19 -0.00071 0.00028 -0.00114
H20 0.00004 -0.00019 -0.00099
H21 -0.00020 0.00011 0.00085
H22 -0.00891 0.00373 0.00351
H23 -0.00283 -0.00012 -0.00015
H24 -0.00004 -0.00078 0.00014
H25 0.00100 0.00082 0.00082
H26 -0.00117 -0.00015 0.00011
H27 0.04008 0.08963 0.07982
H28 0.00031 -0.00027 0.00000
H29 0.00028 -0.00182 0.00884
H30 -0.00473 -0.00015 0.00002
H31 0.00041 -0.00094 -0.00017
H32 -0.00005 -0.00025 -0.00043
H33 0.00041 0.00106 -0.00023
H34 -0.00006 0.00146 -0.00939
H35 -0.00011 0.00014 -0.00021
H36 -0.04034 -0.09081 -0.08059
H37 0.00018 0.00033 -0.00098
H38 -0.00404 0.00012 -0.00007
H39 0.00010 -0.00002 0.00025
H40 -0.00020 -0.00094 -0.00157
H41 -0.00041 0.00028 0.00105
H42 -0.00068 -0.00034 0.00090
Sc1 -0.00106 0.00152 0.00318
Sc2 -0.00036 0.00106 0.00000
Sc3 -0.01043 0.00070 0.00161
Sc4 -0.00031 0.00022 -0.00011
Sc5 -0.04200 0.01481 0.02056
Sc6 0.00085 0.00065 -0.00036
Sc7 -0.00055 -0.00039 0.00046
Sc8 0.00110 -0.00021 -0.00139
Sc9 0.00020 -0.00044 -0.00023
Sc10 -0.03629 -0.01076 -0.01394
Sb1 -0.00009 -0.00046 0.00022
Sb2 -0.00068 0.00087 -0.00028
Sb3 -0.00003 -0.00025 0.00037
Sb4 -0.00039 -0.00111 0.00106

H9 moved by 0.00353 0.01458 -0.00015
H1 0.00618 0.00194 0.00389
H2 -0.00004 -0.00150 -0.00146
H3 -0.00014 0.00018 -0.00030
H4 -0.00030 0.00030 0.00078
H5 0.00045 0.00129 0.00044
H6 0.00531 0.00740 0.00510
H7 0.00017 0.00020 -0.00047
H8 -0.00058 0.00179 -0.00796
H9 -0.02598 -0.04263 -0.03818
H10 -0.00333 0.00185 -0.00107
H11 0.00050 -0.00065 0.00148
H12 0.00004 -0.00006 0.00019
H13 0.00052 -0.00235 0.00778
H14 0.00086 0.00035 -0.00072
H15 -0.00484 -0.00749 -0.00567
H16 0.00353 -0.00158 0.00001
H17 -0.00031 0.00361 0.00249
H18 -0.00031 0.00112 -0.00092
H19 -0.00060 0.00026 -0.00122
H20 0.00069 0.00026 0.00085
H21 0.00018 0.00007 0.00082
H22 -0.00468 0.00044 0.00194
H23 0.00062 -0.00143 0.00211
H24 0.00157 -0.00047 -0.00082
H25 0.00020 -0.00003 0.00147
H26 0.00054 0.00056 -0.00029
H27 0.04007 0.08960 0.07983
H28 -0.00017 0.00062 -0.00042
H29 0.00023 -0.00171 0.00879
H30 0.00127 -0.00089 -0.00132
H31 0.00041 -0.00092 -0.00016
H32 -0.00005 -0.00020 -0.00029
H33 -0.00058 -0.00057 0.00027
H34 -0.00002 0.00137 -0.00938
H35 -0.00019 -0.00004 -0.00033
H36 -0.04033 -0.09079 -0.08060
H37 0.00018 0.00033 -0.00095
H38 0.00092 0.00022 -0.00056
H39 0.00009 -0.00008 0.00018
H40 0.00032 0.00016 0.00070
H41 -0.00065 0.00097 0.00043
H42 -0.00016 -0.00038 0.00233
Sc1 0.00017 0.00234 0.00322
Sc2 -0.00057 0.00034 0.00251
Sc3 0.00354 0.01226 0.01280
Sc4 0.00061 0.00001 0.00097
Sc5 -0.00303 0.00779 0.00504
Sc6 -0.00020 0.00001 -0.00096
Sc7 -0.00074 -0.00180 0.00160
Sc8 0.00026 0.00184 -0.00046
Sc9 -0.00047 0.00042 0.00033
Sc10 0.01936 0.01301 0.01210
Sb1 0.00002 -0.00053 0.00005
Sb2 -0.00181 0.00160 -0.00255
Sb3 -0.00012 -0.00020 -0.00003
Sb4 0.00143 0.00178 -0.00340

H9 moved by -0.00353 -0.01458 0.00015
H1 -0.00683 -0.00219 -0.00400
H2 -0.00020 0.00128 0.00147
H3 -0.00009 -0.00007 0.00018
H4 0.00005 0.00029 0.00107
H5 -0.00080 -0.00138 -0.00016
H6 0.00533 0.00744 0.00513
H7 0.00002 -0.00010 0.00045
H8 -0.00058 0.00196 -0.00803
H9 0.02530 0.04237 0.03820
H10 -0.00330 0.00184 -0.00110
H11 0.00050 -0.00066 0.00144
H12 0.00052 -0.00032 -0.00010
H13 0.00050 -0.00248 0.00785
H14 0.00100 0.00001 -0.00090
H15 -0.00486 -0.00754 -0.00569
H16 0.00350 -0.00157 -0.00002
H17 -0.00002 -0.00366 -0.00342
H18 -0.00031 0.00112 -0.00089
H19 -0.00081 0.00013 -0.00130
H20 -0.00050 -0.00064 -0.00109
H21 -0.00019 0.00005 0.00074
H22 0.00426 -0.00028 -0.00209
H23 -0.00088 0.00127 -0.00219
H24 -0.00145 0.00044 0.00093
H25 0.00173 0.00154 0.00004
H26 -0.00053 -0.00070 0.00035
H27 0.04009 0.08965 0.07982
H28 -0.00011 -0.00065 0.00046
H29 0.00025 -0.00189 0.00890
H30 -0.00085 0.00084 0.00127
H31 0.00040 -0.00095 -0.00017
H32 -0.00005 -0.00025 -0.00050
H33 0.00077 0.00083 -0.00032
H34 -0.00003 0.00152 -0.00940
H35 -0.00008 0.00014 -0.00006
H36 -0.04034 -0.09084 -0.08058
H37 0.00018 0.00032 -0.00100
H38 -0.00098 -0.00032 0.00062
H39 0.00011 0.00001 0.00029
H40 -0.00016 -0.00067 -0.00101
H41 0.00058 -0.00106 -0.00017
H42 -0.00129 -0.00040 -0.00011
Sc1 -0.00037 0.00077 0.00316
Sc2 0.00000 -0.00002 -0.00263
Sc3 -0.00384 -0.01170 -0.01340
Sc4 -0.00022 0.00024 -0.00103
Sc5 0.00261 -0.00735 -0.00524
Sc6 0.00021 0.00120 0.00006
Sc7 0.00081 0.00191 -0.00132
Sc8 -0.00009 -0.00158 0.00022
Sc9 0.00060 -0.00094 -0.00070
Sc10 -0.01909 -0.01269 -0.01156
Sb1 -0.00024 -0.00048 0.00065
Sb2 0.00147 -0.00165 0.00306
Sb3 -0.00002 -0.00015 0.00039
Sb4 -0.00168 -0.00200 0.00346

H9 moved by -0.00009 0.00230 0.01482
H1 0.00256 0.00172 -0.00011
H2 -0.00015 0.00341 0.00848
H3 0.00004 -0.00025 -0.00128
H4 -0.00031 0.00031 0.00071
H5 0.00000 0.00191 -0.00218
H6 0.00528 0.00735 0.00505
H7 0.00008 0.00028 -0.00070
H8 -0.00058 0.00185 -0.00803
H9 0.00431 -0.04690 -0.09622
H10 -0.00332 0.00185 -0.00109
H11 0.00051 -0.00069 0.00150
H12 -0.00052 0.00026 0.00083
H13 0.00050 -0.00239 0.00782
H14 0.00098 0.00071 -0.00078
H15 -0.00482 -0.00746 -0.00562
H16 0.00352 -0.00156 0.00002
H17 -0.00009 0.00273 0.00056
H18 -0.00032 0.00116 -0.00095
H19 -0.00073 0.00071 -0.00126
H20 0.00202 0.00021 0.00033
H21 0.00021 0.00003 0.00079
H22 -0.00402 0.00237 -0.00028
H23 -0.00019 -0.00109 0.00076
H24 -0.00061 -0.00038 -0.00028
H25 -0.00024 -0.00040 0.00173
H26 0.00005 0.00068 -0.00083
H27 0.04005 0.08954 0.07978
H28 -0.00027 -0.00046 -0.00162
H29 0.00025 -0.00175 0.00887
H30 -0.00010 -0.00121 -0.00209
H31 0.00041 -0.00093 -0.00016
H32 -0.00006 -0.00027 -0.00037
H33 0.00054 -0.00006 -0.00024
H34 -0.00003 0.00139 -0.00940
H35 -0.00010 0.00022 -0.00036
H36 -0.04032 -0.09072 -0.08054
H37 0.00019 0.00036 -0.00093
H38 -0.00043 0.00469 -0.00256
H39 0.00010 -0.00004 0.00018
H40 0.00089 0.00028 0.00062
H41 -0.00139 0.00127 -0.00015
H42 0.00021 -0.00026 0.00265
Sc1 -0.00010 0.00048 0.00363
Sc2 -0.00103 -0.00178 0.00525
Sc3 0.00085 0.01956 0.04247
Sc4 0.00025 0.00212 -0.00036
Sc5 -0.01760 0.01028 0.02159
Sc6 -0.00005 0.00034 -0.00097
Sc7 0.00037 -0.00289 0.00460
Sc8 0.00019 0.00203 0.00203
Sc9 0.00007 0.00001 0.00057
Sc10 0.01343 0.00813 0.01800
Sb1 -0.00005 -0.00072 0.00085
Sb2 0.00205 -0.00247 -0.00021
Sb3 -0.00014 -0.00052 0.00051
Sb4 -0.00230 -0.00308 -0.00063

H9 moved by 0.00009 -0.00230 -0.01482
H1 -0.00307 -0.00197 0.00014
H2 -0.00009 -0.00356 -0.00821
H3 -0.00028 0.00036 0.00117
H4 0.00006 0.00027 0.00114
H5 -0.00033 -0.00199 0.00262
H6 0.00536 0.00749 0.00518
H7 0.00011 -0.00018 0.00068
H8 -0.00059 0.00191 -0.00796
H9 -0.00365 0.04778 0.09942
H10 -0.00331 0.00184 -0.00108
H11 0.00049 -0.00063 0.00141
H12 0.00107 -0.00064 -0.00073
H13 0.00051 -0.00244 0.00782
H14 0.00089 -0.00034 -0.00085
H15 -0.00488 -0.00758 -0.00574
H16 0.00351 -0.00159 -0.00004
H17 -0.00024 -0.00285 -0.00161
H18 -0.00029 0.00108 -0.00086
H19 -0.00067 -0.00032 -0.00127
H20 -0.00190 -0.00059 -0.00054
H21 -0.00022 0.00010 0.00077
H22 0.00351 -0.00223 0.00020
H23 -0.00011 0.00096 -0.00090
H24 0.00080 0.00036 0.00037
H25 0.00219 0.00194 -0.00022
H26 -0.00004 -0.00082 0.00092
H27 0.04010 0.08971 0.07987
H28 -0.00001 0.00044 0.00167
H29 0.00024 -0.00185 0.00881
H30 0.00050 0.00116 0.00205
H31 0.00040 -0.00094 -0.00018
H32 -0.00004 -0.00019 -0.00041
H33 -0.00038 0.00034 0.00017
H34 -0.00002 0.00150 -0.00939
H35 -0.00018 -0.00013 -0.00003
H36 -0.04035 -0.09090 -0.08064
H37 0.00018 0.00029 -0.00102
H38 0.00037 -0.00477 0.00261
H39 0.00010 -0.00003 0.00028
H40 -0.00073 -0.00080 -0.00095
H41 0.00136 -0.00136 0.00045
H42 -0.00168 -0.00052 -0.00044
Sc1 -0.00011 0.00262 0.00280
Sc2 0.00047 0.00206 -0.00544
Sc3 -0.00126 -0.02083 -0.04664
Sc4 0.00014 -0.00188 0.00033
Sc5 0.01610 -0.00938 -0.02160
Sc6 0.00007 0.00089 0.00008
Sc7 -0.00032 0.00304 -0.00435
Sc8 0.00000 -0.00181 -0.00232
Sc9 0.00006 -0.00054 -0.00091
Sc10 -0.01330 -0.00762 -0.01786
Sb1 -0.00017 -0.00030 -0.00014
Sb2 -0.00237 0.00243 0.00076
Sb3 0.00001 0.00016 -0.00014
Sb4 0.00202 0.00286 0.00075

H10 moved by 0.01500 0.00001 -0.00037
H1 -0.00030 -0.00017 -0.00007
H2 -0.00018 -0.00014 0.00013
H3 -0.00008 0.00005 0.00001
H4 -0.00013 0.00029 0.00092
H5 -0.00017 -0.00003 0.00020
H6 0.00534 0.00743 0.00517
H7 0.00031 -0.00009 0.00013
H8 -0.00059 0.00187 -0.00799
H9 0.00015 -0.00018 -0.00006
H10 -0.35185 0.17900 -0.06340
H11 0.00065 -0.00056 0.00165
H12 0.00084 -0.00035 -0.00010
H13 0.00053 -0.00241 0.00780
H14 0.00262 -0.00006 0.00173
H15 -0.00498 -0.00763 -0.00555
H16 0.34436 -0.18252 0.05270
H17 -0.00014 -0.00004 -0.00047
H18 -0.00030 0.00122 -0.00079
H19 0.00153 0.00044 -0.00347
H20 0.00011 -0.00019 -0.00012
H21 -0.00001 0.00006 0.00079
H22 -0.00018 0.00007 -0.00003
H23 -0.00025 -0.00076 -0.00040
H24 0.00014 -0.00006 0.00010
H25 0.00095 0.00075 0.00076
H26 0.00000 -0.00008 0.00006
H27 0.04001 0.08955 0.07973
H28 -0.00013 0.00004 0.00009
H29 0.00022 -0.00179 0.00883
H30 0.00020 -0.00002 -0.00011
H31 0.00038 -0.00113 -0.00003
H32 -0.00008 -0.00020 -0.00038
H33 0.00008 0.00007 -0.00001
H34 -0.00001 0.00144 -0.00939
H35 -0.00015 0.00074 -0.00032
H36 -0.04035 -0.09069 -0.08057
H37 -0.00010 0.00066 -0.00095
H38 -0.00008 -0.00004 -0.00007
H39 0.00016 -0.00007 0.00019
H40 -0.00050 -0.00006 0.00019
H41 -0.00004 -0.00004 0.00015
H42 -0.00071 -0.00039 0.00111
Sc1 -0.00015 0.00176 0.00258
Sc2 -0.00027 0.00013 -0.00018
Sc3 -0.00019 0.00025 -0.00017
Sc4 0.00091 0.00049 -0.00073
Sc5 -0.00061 0.00050 0.00010
Sc6 0.00345 0.00360 0.00784
Sc7 0.00002 -0.00002 0.00016
Sc8 0.00011 0.00013 -0.00014
Sc9 -0.00033 0.00025 -0.00070
Sc10 -0.00008 0.00001 -0.00006
Sb1 0.00032 -0.00113 0.00169
Sb2 -0.00014 -0.00001 0.00026
Sb3 -0.00017 0.00017 0.00112
Sb4 -0.00016 -0.00012 0.00004

H10 moved by -0.01500 -0.00001 0.00037
H1 -0.00032 -0.00011 0.00001
H2 -0.00006 -0.00006 -0.00004
H3 -0.00015 0.00006 -0.00011
H4 -0.00012 0.00030 0.00093
H5 -0.00017 -0.00001 0.00017
H6 0.00530 0.00742 0.00506
H7 -0.00012 0.00018 -0.00015
H8 -0.00057 0.00188 -0.00801
H9 0.00013 -0.00014 -0.00006
H10 0.36990 -0.19757 0.06785
H11 0.00035 -0.00074 0.00127
H12 -0.00027 -0.00003 0.00022
H13 0.00049 -0.00242 0.00783
H14 -0.00077 0.00044 -0.00339
H15 -0.00472 -0.00741 -0.00582
H16 -0.36215 0.20142 -0.05968
H17 -0.00019 -0.00007 -0.00055
H18 -0.00031 0.00101 -0.00102
H19 -0.00292 -0.00004 0.00093
H20 0.00008 -0.00019 -0.00011
H21 -0.00001 0.00006 0.00077
H22 -0.00019 0.00003 -0.00012
H23 -0.00005 0.00060 0.00029
H24 0.00003 0.00003 -0.00002
H25 0.00097 0.00076 0.00076
H26 0.00001 -0.00006 0.00002
H27 0.04015 0.08970 0.07991
H28 -0.00015 -0.00005 -0.00004
H29 0.00026 -0.00181 0.00885
H30 0.00021 -0.00003 0.00007
H31 0.00042 -0.00073 -0.00031
H32 -0.00002 -0.00025 -0.00040
H33 0.00009 0.00019 -0.00006
H34 -0.00004 0.00145 -0.00940
H35 -0.00012 -0.00064 -0.00008
H36 -0.04032 -0.09094 -0.08061
H37 0.00047 -0.00001 -0.00100
H38 0.00002 -0.00004 0.00013
H39 0.00003 0.00000 0.00027
H40 0.00064 -0.00047 -0.00052
H41 -0.00004 -0.00004 0.00012
H42 -0.00074 -0.00040 0.00113
Sc1 -0.00004 0.00135 0.00378
Sc2 -0.00032 0.00012 0.00004
Sc3 -0.00014 0.00027 -0.00016
Sc4 -0.00051 -0.00026 0.00067
Sc5 -0.00009 0.00018 -0.00021
Sc6 -0.00332 -0.00227 -0.00843
Sc7 0.00007 0.00013 0.00010
Sc8 0.00006 0.00012 -0.00009
Sc9 0.00044 -0.00075 0.00032
Sc10 -0.00034 0.00035 0.00019
Sb1 -0.00055 0.00013 -0.00090
Sb2 -0.00020 -0.00004 0.00025
Sb3 0.00004 -0.00054 -0.00074
Sb4 -0.00012 -0.00011 0.00004

H10 moved by 0.00353 0.01458 -0.00015
H1 -0.00030 -0.00013 -0.00003
H2 -0.00008 -0.00009 -0.00001
H3 -0.00016 0.00002 -0.00006
H4 -0.00013 0.00029 0.00092
H5 -0.00017 -0.00002 0.00018
H6 0.00549 0.00776 0.00473
H7 -0.00001 0.00002 -0.00001
H8 -0.00058 0.00186 -0.00800
H9 0.00014 -0.00016 -0.00005
H10 0.09390 -0.05334 0.00950
H11 0.00056 -0.00070 0.00140
H12 -0.00023 -0.00007 0.00029
H13 0.00051 -0.00240 0.00782
H14 0.00003 0.00002 -0.00152
H15 -0.00486 -0.00741 -0.00585
H16 -0.09797 0.05004 -0.01063
H17 -0.00020 -0.00007 -0.00051
H18 -0.00025 0.00142 -0.00063
H19 -0.00043 -0.00018 -0.00143
H20 0.00009 -0.00020 -0.00011
H21 0.00000 0.00006 0.00079
H22 -0.00019 0.00005 -0.00010
H23 -0.00013 0.00013 0.00000
H24 0.00009 -0.00006 0.00003
H25 0.00096 0.00076 0.00076
H26 0.00001 -0.00007 0.00003
H27 0.04004 0.08967 0.07979
H28 -0.00016 -0.00003 -0.00002
H29 0.00024 -0.00177 0.00884
H30 0.00021 -0.00001 0.00001
H31 0.00025 -0.00102 -0.00010
H32 -0.00007 -0.00022 -0.00040
H33 0.00007 0.00013 -0.00006
H34 -0.00003 0.00143 -0.00939
H35 0.00001 -0.00012 0.00025
H36 -0.04028 -0.09083 -0.08057
H37 0.00026 0.00055 -0.00100
H38 -0.00005 -0.00003 0.00013
H39 0.00012 -0.00004 0.00025
H40 0.00037 -0.00033 -0.00015
H41 -0.00004 -0.00004 0.00013
H42 -0.00072 -0.00040 0.00113
Sc1 0.00073 0.00164 0.00376
Sc2 -0.00030 0.00013 -0.00006
Sc3 -0.00016 0.00026 -0.00015
Sc4 -0.00022 0.00027 0.00001
Sc5 -0.00032 0.00022 -0.00004
Sc6 0.00212 0.00030 0.00047
Sc7 0.00002 0.00014 0.00009
Sc8 0.00009 0.00013 -0.00012
Sc9 0.00070 0.00015 -0.00069
Sc10 -0.00026 0.00016 0.00018
Sb1 0.00018 0.00007 -0.00033
Sb2 -0.00020 -0.00003 0.00026
Sb3 0.00142 0.00215 0.00021
Sb4 -0.00012 -0.00011 0.00006

H10 moved by -0.00353 -0.01458 0.00015
H1 -0.00031 -0.00016 -0.00004
H2 -0.00016 -0.00012 0.00011
H3 -0.00008 0.00008 -0.00006
H4 -0.00012 0.00029 0.00093
H5 -0.00017 -0.00003 0.00018
H6 0.00514 0.00707 0.00551
H7 0.00020 0.00008 -0.00001
H8 -0.00058 0.00189 -0.00800
H9 0.00014 -0.00016 -0.00006
H10 -0.10333 0.06344 -0.01251
H11 0.00043 -0.00062 0.00152
H12 0.00081 -0.00031 -0.00019
H13 0.00051 -0.00242 0.00782
H14 0.00184 0.00033 -0.00010
H15 -0.00484 -0.00763 -0.00550
H16 0.10780 -0.05971 0.01133
H17 -0.00013 -0.00004 -0.00051
H18 -0.00036 0.00083 -0.00117
H19 -0.00096 0.00058 -0.00110
H20 0.00010 -0.00019 -0.00012
H21 -0.00001 0.00007 0.00077
H22 -0.00018 0.00005 -0.00005
H23 -0.00017 -0.00030 -0.00011
H24 0.00009 0.00003 0.00005
H25 0.00096 0.00075 0.00076
H26 0.00001 -0.00007 0.00004
H27 0.04012 0.08959 0.07986
H28 -0.00012 0.00001 0.00006
H29 0.00025 -0.00182 0.00885
H30 0.00020 -0.00004 -0.00006
H31 0.00055 -0.00085 -0.00024
H32 -0.00003 -0.00023 -0.00038
H33 0.00009 0.00013 -0.00001
H34 -0.00003 0.00146 -0.00939
H35 -0.00029 0.00022 -0.00065
H36 -0.04039 -0.09079 -0.08062
H37 0.00011 0.00010 -0.00095
H38 0.00000 -0.00005 -0.00008
H39 0.00008 -0.00003 0.00021
H40 -0.00024 -0.00020 -0.00019
H41 -0.00004 -0.00003 0.00013
H42 -0.00072 -0.00039 0.00112
Sc1 -0.00093 0.00144 0.00257
Sc2 -0.00028 0.00012 -0.00008
Sc3 -0.00017 0.00026 -0.00017
Sc4 0.00061 -0.00003 -0.00006
Sc5 -0.00038 0.00046 -0.00006
Sc6 -0.00207 0.00102 -0.00123
Sc7 0.00007 -0.00003 0.00017
Sc8 0.00008 0.00012 -0.00011
Sc9 -0.00058 -0.00067 0.00033
Sc10 -0.00016 0.00020 -0.00004
Sb1 -0.00043 -0.00109 0.00107
Sb2 -0.00013 -0.00002 0.00024
Sb3 -0.00158 -0.00252 0.00017
Sb4 -0.00016 -0.00012 0.00002

H10 moved by -0.00009 0.00230 0.01482
H1 -0.00032 -0.00012 -0.00002
H2 -0.00010 -0.00013 -0.00002
H3 -0.00012 0.00004 -0.00013
H4 -0.00013 0.00029 0.00093
H5 -0.00016 -0.00001 0.00016
H6 0.00537 0.00715 0.00559
H7 0.00020 0.00011 -0.00010
H8 -0.00058 0.00188 -0.00799
H9 0.00015 -0.00015 -0.00006
H10 -0.04154 0.01336 -0.03598
H11 0.00067 -0.00055 0.00167
H12 -0.00005 -0.00027 0.00009
H13 0.00051 -0.00242 0.00780
H14 0.00231 0.00003 0.00064
H15 -0.00505 -0.00802 -0.00503
H16 0.03318 -0.01184 0.01931
H17 -0.00018 -0.00008 -0.00055
H18 -0.00027 0.00125 -0.00074
H19 -0.00112 0.00051 -0.00093
H20 0.00009 -0.00019 -0.00012
H21 -0.00001 0.00007 0.00077
H22 -0.00017 0.00007 -0.00009
H23 -0.00021 0.00070 0.00023
H24 0.00007 0.00004 0.00001
H25 0.00096 0.00075 0.00077
H26 0.00000 -0.00005 0.00001
H27 0.04003 0.08953 0.07974
H28 -0.00015 0.00000 -0.00005
H29 0.00025 -0.00181 0.00884
H30 0.00020 -0.00001 0.00010
H31 0.00042 -0.00090 -0.00023
H32 -0.00007 -0.00024 -0.00033
H33 0.00009 0.00016 -0.00013
H34 -0.00003 0.00145 -0.00939
H35 -0.00024 -0.00051 -0.00016
H36 -0.04036 -0.09069 -0.08053
H37 0.00009 0.00028 -0.00098
H38 -0.00004 -0.00001 0.00019
H39 0.00016 -0.00004 0.00011
H40 0.00018 -0.00025 -0.00026
H41 -0.00004 -0.00003 0.00012
H42 -0.00072 -0.00039 0.00111
Sc1 -0.00029 0.00144 0.00366
Sc2 -0.00029 0.00010 0.00006
Sc3 -0.00015 0.00027 -0.00013
Sc4 0.00001 0.00042 0.00028
Sc5 -0.00017 0.00033 -0.00007
Sc6 0.00719 -0.00025 0.01116
Sc7 0.00002 0.00014 0.00014
Sc8 0.00008 0.00012 -0.00012
Sc9 0.00039 -0.00091 0.00068
Sc10 -0.00043 0.00014 0.00010
Sb1 0.00045 -0.00088 -0.00030
Sb2 -0.00020 -0.00004 0.00022
Sb3 0.00021 0.00025 -0.00008
Sb4 -0.00012 -0.00012 0.00003

H10 moved by 0.00009 -0.00230 -0.01482
H1 -0.00030 -0.00017 -0.00005
H2 -0.00014 -0.00007 0.00012
H3 -0.00012 0.00007 0.00001
H4 -0.00013 0.00029 0.00091
H5 -0.00017 -0.00003 0.00020
H6 0.00526 0.00768 0.00462
H7 -0.00001 -0.00001 0.00008
H8 -0.00058 0.00187 -0.00800
H9 0.00014 -0.00018 -0.00006
H10 0.02744 -0.00531 0.03264
H11 0.00033 -0.00077 0.00125
H12 0.00063 -0.00010 0.00001
H13 0.00051 -0.00240 0.00783
H14 -0.00043 0.00032 -0.00225
H15 -0.00465 -0.00702 -0.00630
H16 -0.01834 0.00461 -0.01702
H17 -0.00015 -0.00004 -0.00046
H18 -0.00035 0.00100 -0.00107
H19 -0.00030 -0.00014 -0.00159
H20 0.00010 -0.00019 -0.00011
H21 0.00000 0.00006 0.00079
H22 -0.00020 0.00003 -0.00007
H23 -0.00009 -0.00087 -0.00035
H24 0.00010 -0.00008 0.00007
H25 0.00096 0.00076 0.00075
H26 0.00001 -0.00009 0.00006
H27 0.04012 0.08972 0.07990
H28 -0.00014 -0.00001 0.00008
H29 0.00024 -0.00178 0.00885
H30 0.00021 -0.00004 -0.00014
H31 0.00039 -0.00097 -0.00011
H32 -0.00003 -0.00021 -0.00045
H33 0.00008 0.00011 0.00006
H34 -0.00002 0.00144 -0.00940
H35 -0.00004 0.00062 -0.00024
H36 -0.04031 -0.09093 -0.08064
H37 0.00027 0.00037 -0.00097
H38 -0.00002 -0.00008 -0.00014
H39 0.00004 -0.00004 0.00035
H40 -0.00003 -0.00026 -0.00005
H41 -0.00004 -0.00005 0.00015
H42 -0.00073 -0.00040 0.00114
Sc1 0.00006 0.00164 0.00271
Sc2 -0.00030 0.00015 -0.00020
Sc3 -0.00017 0.00025 -0.00018
Sc4 0.00039 -0.00017 -0.00033
Sc5 -0.00053 0.00035 -0.00002
Sc6 -0.00750 0.00121 -0.01325
Sc7 0.00007 -0.00003 0.00013
Sc8 0.00009 0.00014 -0.00009
Sc9 -0.00028 0.00040 -0.00104
Sc10 0.00001 0.00021 0.00005
Sb1 -0.00068 -0.00013 0.00102
Sb2 -0.00014 -0.00001 0.00028
Sb3 -0.00035 -0.00062 0.00047
Sb4 -0.00016 -0.00011 0.00005

H11 moved by 0.01500 0.00001 -0.00037
H1 -0.00030 -0.00014 -0.00002
H2 -0.00007 -0.00010 0.00007
H3 -0.00012 0.00005 -0.00005
H4 -0.00016 0.00033 0.00092
H5 -0.00017 -0.00002 0.00018
H6 0.00533 0.00734 0.00512
H7 0.00009 0.00005 0.00000
H8 -0.00055 0.00179 -0.00804
H9 0.00014 -0.00016 -0.00005
H10 -0.00317 0.00188 -0.00092
H11 -0.04975 0.08121 -0.11893
H12 0.00028 -0.00017 0.00005
H13 0.00056 -0.00240 0.00775
H14 0.00095 0.00017 -0.00082
H15 -0.00475 -0.00732 -0.00566
H16 0.00342 -0.00158 -0.00006
H17 -0.00014 -0.00006 -0.00050
H18 0.04890 -0.08058 0.11918
H19 -0.00073 0.00018 -0.00128
H20 0.00014 -0.00019 -0.00010
H21 0.00006 0.00005 0.00081
H22 -0.00019 0.00005 -0.00007
H23 -0.00017 -0.00007 -0.00004
H24 0.00008 -0.00002 0.00005
H25 0.00089 0.00074 0.00071
H26 0.00000 -0.00008 0.00004
H27 0.04003 0.08963 0.07976
H28 -0.00014 -0.00001 0.00003
H29 0.00030 -0.00167 0.00893
H30 0.00021 -0.00002 -0.00001
H31 0.00063 -0.00099 -0.00036
H32 -0.00002 -0.00009 -0.00029
H33 0.00009 0.00014 -0.00002
H34 0.00012 0.00156 -0.00926
H35 -0.00014 0.00004 -0.00019
H36 -0.04024 -0.09086 -0.08054
H37 0.00023 0.00021 -0.00099
H38 -0.00004 -0.00005 0.00003
H39 0.00013 -0.00015 0.00008
H40 0.00008 -0.00029 -0.00014
H41 -0.00006 -0.00004 0.00014
H42 -0.00067 -0.00040 0.00113
Sc1 -0.00018 0.00160 0.00326
Sc2 -0.00030 0.00012 -0.00010
Sc3 -0.00018 0.00026 -0.00010
Sc4 0.00012 0.00009 -0.00005
Sc5 -0.00037 0.00033 -0.00004
Sc6 0.00012 0.00059 -0.00048
Sc7 0.00006 0.00005 0.00010
Sc8 0.00009 0.00013 -0.00025
Sc9 0.00014 -0.00029 -0.00017
Sc10 -0.00020 0.00019 -0.00001
Sb1 -0.00013 -0.00048 0.00032
Sb2 -0.00017 -0.00001 0.00025
Sb3 0.00002 -0.00046 0.00056
Sb4 -0.00014 -0.00011 0.00003

H11 moved by -0.01500 -0.00001 0.00037
H1 -0.00031 -0.00014 -0.00004
H2 -0.00017 -0.00010 0.00003
H3 -0.00011 0.00005 -0.00006
H4 -0.00009 0.00025 0.00092
H5 -0.00017 -0.00002 0.00018
H6 0.00530 0.00750 0.00511
H7 0.00010 0.00005 -0.00002
H8 -0.00061 0.00197 -0.00795
H9 0.00014 -0.00016 -0.00007
H10 -0.00346 0.00181 -0.00125
H11 0.04341 -0.08031 0.11875
H12 0.00028 -0.00021 0.00006
H13 0.00045 -0.00242 0.00788
H14 0.00091 0.00018 -0.00081
H15 -0.00495 -0.00771 -0.00570
H16 0.00361 -0.00157 0.00003
H17 -0.00019 -0.00005 -0.00052
H18 -0.04221 0.08062 -0.11790
H19 -0.00068 0.00020 -0.00125
H20 0.00005 -0.00019 -0.00013
H21 -0.00007 0.00007 0.00075
H22 -0.00019 0.00005 -0.00009
H23 -0.00012 -0.00008 -0.00006
H24 0.00009 -0.00002 0.00003
H25 0.00103 0.00077 0.00081
H26 0.00001 -0.00006 0.00003
H27 0.04013 0.08962 0.07988
H28 -0.00014 0.00000 0.00001
H29 0.00019 -0.00192 0.00876
H30 0.00020 -0.00003 -0.00003
H31 0.00018 -0.00088 0.00002
H32 -0.00008 -0.00035 -0.00048
H33 0.00008 0.00012 -0.00005
H34 -0.00017 0.00133 -0.00952
H35 -0.00014 0.00005 -0.00020
H36 -0.04043 -0.09076 -0.08064
H37 0.00014 0.00044 -0.00097
H38 -0.00002 -0.00004 0.00002
H39 0.00007 0.00007 0.00038
H40 0.00007 -0.00023 -0.00019
H41 -0.00002 -0.00004 0.00012
H42 -0.00078 -0.00039 0.00112
Sc1 -0.00004 0.00148 0.00310
Sc2 -0.00028 0.00013 -0.00004
Sc3 -0.00015 0.00026 -0.00022
Sc4 0.00027 0.00016 0.00001
Sc5 -0.00034 0.00035 -0.00007
Sc6 -0.00011 0.00063 -0.00041
Sc7 0.00003 0.00007 0.00016
Sc8 0.00008 0.00013 0.00002
Sc9 -0.00002 -0.00023 -0.00018
Sc10 -0.00022 0.00017 0.00015
Sb1 -0.00010 -0.00054 0.00039
Sb2 -0.00016 -0.00004 0.00026
Sb3 -0.00016 0.00010 -0.00019
Sb4 -0.00014 -0.00013 0.00004

H11 moved by 0.00353 0.01458 -0.00015
H1 -0.00030 -0.00014 -0.00005
H2 -0.00014 -0.00009 -0.00001
H3 -0.00011 0.00004 -0.00008
H4 -0.00015 0.00036 0.00092
H5 -0.00016 -0.00002 0.00017
H6 0.00537 0.00744 0.00515
H7 0.00010 0.00005 -0.00001
H8 -0.00062 0.00188 -0.00796
H9 0.00014 -0.00016 -0.00008
H10 -0.00319 0.00179 -0.00093
H11 0.07632 -0.13023 0.19674
H12 0.00026 -0.00018 0.00005
H13 0.00053 -0.00238 0.00783
H14 0.00098 0.00017 -0.00071
H15 -0.00476 -0.00745 -0.00564
H16 0.00352 -0.00135 0.00027
H17 -0.00018 -0.00004 -0.00054
H18 -0.07620 0.12972 -0.19606
H19 -0.00072 0.00019 -0.00120
H20 0.00010 -0.00022 -0.00013
H21 0.00003 -0.00001 0.00084
H22 -0.00019 0.00005 -0.00010
H23 -0.00014 -0.00006 -0.00008
H24 0.00008 -0.00002 0.00003
H25 0.00098 0.00081 0.00075
H26 0.00000 -0.00006 0.00002
H27 0.04017 0.08969 0.07988
H28 -0.00014 0.00000 0.00000
H29 0.00035 -0.00154 0.00892
H30 0.00020 -0.00003 -0.00003
H31 0.00029 -0.00092 -0.00005
H32 0.00002 -0.00018 -0.00041
H33 0.00009 0.00013 -0.00006
H34 0.00002 0.00139 -0.00932
H35 -0.00013 0.00002 -0.00019
H36 -0.04047 -0.09085 -0.08065
H37 0.00014 0.00044 -0.00097
H38 -0.00003 -0.00003 0.00000
H39 0.00005 -0.00001 0.00025
H40 0.00010 -0.00022 -0.00018
H41 -0.00004 -0.00005 0.00012
H42 -0.00075 -0.00046 0.00118
Sc1 -0.00008 0.00137 0.00302
Sc2 -0.00029 0.00013 -0.00002
Sc3 -0.00015 0.00026 -0.00015
Sc4 0.00021 0.00026 -0.00005
Sc5 -0.00036 0.00033 0.00001
Sc6 -0.00004 0.00035 -0.00086
Sc7 0.00004 0.00008 0.00018
Sc8 0.00007 0.00013 -0.00010
Sc9 0.00003 -0.00015 -0.00020
Sc10 -0.00020 0.00016 0.00018
Sb1 -0.00003 -0.00041 0.00021
Sb2 -0.00018 -0.00003 0.00027
Sb3 -0.00030 0.00016 -0.00026
Sb4 -0.00012 -0.00012 0.00005

H11 moved by -0.00353 -0.01458 0.00015
H1 -0.00031 -0.00014 -0.00001
H2 -0.00009 -0.00011 0.00011
H3 -0.00012 0.00006 -0.00004
H4 -0.00010 0.00023 0.00092
H5 -0.00017 -0.00003 0.00019
H6 0.00527 0.00739 0.00507
H7 0.00009 0.00005 -0.00001
H8 -0.00054 0.00188 -0.00803
H9 0.00014 -0.00016 -0.00003
H10 -0.00344 0.00189 -0.00125
H11 -0.07095 0.13485 -0.18857
H12 0.00030 -0.00020 0.00005
H13 0.00048 -0.00245 0.00780
H14 0.00089 0.00019 -0.00091
H15 -0.00494 -0.00758 -0.00571
H16 0.00351 -0.00180 -0.00029
H17 -0.00015 -0.00007 -0.00048
H18 0.07121 -0.13340 0.18899
H19 -0.00068 0.00020 -0.00133
H20 0.00010 -0.00016 -0.00010
H21 -0.00004 0.00014 0.00071
H22 -0.00018 0.00005 -0.00006
H23 -0.00016 -0.00010 -0.00002
H24 0.00009 -0.00002 0.00005
H25 0.00094 0.00070 0.00077
H26 0.00001 -0.00008 0.00005
H27 0.03999 0.08956 0.07976
H28 -0.00014 -0.00001 0.00004
H29 0.00015 -0.00204 0.00877
H30 0.00021 -0.00002 -0.00001
H31 0.00052 -0.00094 -0.00029
H32 -0.00012 -0.00027 -0.00037
H33 0.00007 0.00013 -0.00001
H34 -0.00008 0.00150 -0.00946
H35 -0.00014 0.00007 -0.00021
H36 -0.04020 -0.09077 -0.08053
H37 0.00023 0.00021 -0.00098
H38 -0.00003 -0.00005 0.00006
H39 0.00014 -0.00006 0.00021
H40 0.00006 -0.00030 -0.00015
H41 -0.00004 -0.00003 0.00015
H42 -0.00070 -0.00033 0.00106
Sc1 -0.00014 0.00171 0.00334
Sc2 -0.00029 0.00012 -0.00012
Sc3 -0.00018 0.00026 -0.00018
Sc4 0.00018 -0.00001 0.00001
Sc5 -0.00034 0.00034 -0.00011
Sc6 0.00006 0.00087 -0.00003
Sc7 0.00005 0.00003 0.00008
Sc8 0.00010 0.00013 -0.00013
Sc9 0.00010 -0.00038 -0.00015
Sc10 -0.00023 0.00020 -0.00004
Sb1 -0.00019 -0.00061 0.00050
Sb2 -0.00016 -0.00002 0.00023
Sb3 0.00017 -0.00053 0.00063
Sb4 -0.00017 -0.00011 0.00003

H11 moved by -0.00009 0.00230 0.01482
H1 -0.00031 -0.00014 0.00001
H2 -0.00008 -0.00010 0.00009
H3 -0.00012 0.00004 -0.00005
H4 -0.00009 0.00024 0.00088
H5 -0.00017 -0.00004 0.00020
H6 0.00523 0.00716 0.00524
H7 0.00009 0.00002 0.00000
H8 -0.00076 0.00214 -0.00783
H9 0.00014 -0.00014 -0.00002
H10 -0.00311 0.00173 -0.00085
H11 -0.10737 0.18929 -0.28685
H12 0.00029 -0.00017 0.00007
H13 0.00052 -0.00242 0.00797
H14 0.00096 0.00017 -0.00081
H15 -0.00472 -0.00729 -0.00579
H16 0.00337 -0.00147 0.00006
H17 -0.00018 -0.00006 -0.00050
H18 0.10720 -0.18876 0.28612
H19 -0.00073 0.00019 -0.00127
H20 0.00010 -0.00015 -0.00003
H21 -0.00004 0.00011 0.00075
H22 -0.00018 0.00006 -0.00003
H23 -0.00016 -0.00007 -0.00002
H24 0.00009 -0.00002 0.00005
H25 0.00091 0.00070 0.00072
H26 0.00001 -0.00008 0.00005
H27 0.04014 0.08953 0.07994
H28 -0.00015 -0.00001 0.00004
H29 0.00029 -0.00170 0.00900
H30 0.00021 -0.00001 0.00002
H31 0.00030 -0.00098 -0.00009
H32 -0.00002 -0.00016 -0.00032
H33 0.00008 0.00013 -0.00002
H34 0.00020 0.00173 -0.00917
H35 -0.00013 0.00003 -0.00018
H36 -0.04039 -0.09075 -0.08073
H37 0.00018 0.00039 -0.00096
H38 -0.00002 -0.00004 0.00005
H39 0.00006 -0.00008 0.00025
H40 0.00007 -0.00028 -0.00011
H41 -0.00004 -0.00005 0.00021
H42 -0.00068 -0.00036 0.00110
Sc1 -0.00014 0.00160 0.00333
Sc2 -0.00025 0.00017 -0.00015
Sc3 -0.00015 0.00019 -0.00033
Sc4 0.00014 0.00008 -0.00011
Sc5 -0.00036 0.00027 -0.00011
Sc6 0.00010 0.00059 -0.00049
Sc7 -0.00002 0.00012 0.00006
Sc8 0.00007 0.00007 -0.00030
Sc9 0.00010 -0.00028 -0.00022
Sc10 -0.00023 0.00015 -0.00006
Sb1 -0.00022 -0.00058 0.00043
Sb2 -0.00016 0.00000 -0.00002
Sb3 0.00023 -0.00064 0.00068
Sb4 -0.00013 -0.00009 0.00009

H11 moved by 0.00009 -0.00230 -0.01482
H1 -0.00031 -0.00015 -0.00007
H2 -0.00015 -0.00010 0.00001
H3 -0.00012 0.00006 -0.00006
H4 -0.00016 0.00035 0.00096
H5 -0.00017 -0.00001 0.00016
H6 0.00541 0.00768 0.00498
H7 0.00010 0.00007 -0.00002
H8 -0.00041 0.00162 -0.00815
H9 0.00014 -0.00018 -0.00010
H10 -0.00352 0.00195 -0.00133
H11 0.11735 -0.20871 0.29816
H12 0.00027 -0.00021 0.00003
H13 0.00049 -0.00240 0.00767
H14 0.00091 0.00018 -0.00082
H15 -0.00497 -0.00773 -0.00556
H16 0.00366 -0.00167 -0.00008
H17 -0.00015 -0.00005 -0.00052
H18 -0.11680 0.20910 -0.29635
H19 -0.00068 0.00020 -0.00125
H20 0.00009 -0.00023 -0.00020
H21 0.00003 0.00001 0.00081
H22 -0.00019 0.00005 -0.00012
H23 -0.00014 -0.00008 -0.00008
H24 0.00008 -0.00002 0.00002
H25 0.00101 0.00081 0.00080
H26 0.00000 -0.00006 0.00002
H27 0.04002 0.08972 0.07970
H28 -0.00014 0.00000 0.00000
H29 0.00020 -0.00189 0.00869
H30 0.00020 -0.00004 -0.00006
H31 0.00050 -0.00089 -0.00024
H32 -0.00009 -0.00030 -0.00046
H33 0.00008 0.00013 -0.00005
H34 -0.00024 0.00117 -0.00961
H35 -0.00014 0.00007 -0.00021
H36 -0.04028 -0.09087 -0.08045
H37 0.00019 0.00026 -0.00100
H38 -0.00004 -0.00004 0.00001
H39 0.00014 0.00001 0.00022
H40 0.00008 -0.00024 -0.00021
H41 -0.00004 -0.00003 0.00005
H42 -0.00077 -0.00043 0.00115
Sc1 -0.00008 0.00148 0.00303
Sc2 -0.00034 0.00009 0.00001
Sc3 -0.00017 0.00033 0.00000
Sc4 0.00025 0.00017 0.00007
Sc5 -0.00035 0.00040 0.00000
Sc6 -0.00008 0.00062 -0.00041
Sc7 0.00011 0.00000 0.00020
Sc8 0.00011 0.00019 0.00007
Sc9 0.00002 -0.00024 -0.00013
Sc10 -0.00019 0.00020 0.00020
Sb1 -0.00001 -0.00044 0.00029
Sb2 -0.00018 -0.00005 0.00052
Sb3 -0.00037 0.00027 -0.00030
Sb4 -0.00015 -0.00014 -0.00001

H12 moved by 0.01500 0.00001 -0.00037
H1 -0.00041 -0.00007 -0.00006
H2 0.00179 -0.00214 -0.00096
H3 -0.00116 0.00045 -0.00002
H4 -0.00012 0.00028 0.00090
H5 -0.00011 -0.00004 0.00019
H6 0.00531 0.00740 0.00509
H7 0.00012 0.00109 -0.00020
H8 -0.00058 0.00187 -0.00800
H9 0.00017 -0.00043 -0.00083
H10 -0.00276 0.00117 -0.00132
H11 0.00050 -0.00068 0.00147
H12 -0.10959 -0.00273 0.00276
H13 0.00051 -0.00241 0.00781
H14 0.00515 0.00107 -0.00023
H15 -0.00484 -0.00749 -0.00568
H16 0.00282 -0.00129 -0.00045
H17 0.00502 -0.00070 -0.00463
H18 -0.00031 0.00113 -0.00092
H19 -0.00144 0.00043 -0.00132
H20 0.00012 -0.00016 -0.00011
H21 0.00000 0.00002 0.00080
H22 0.00011 0.00001 0.00003
H23 0.00308 0.00442 0.00064
H24 -0.00024 0.00017 0.00007
H25 0.00096 0.00075 0.00078
H26 -0.00018 -0.00002 -0.00010
H27 0.04008 0.08962 0.07983
H28 -0.00001 0.00021 0.00009
H29 0.00024 -0.00180 0.00884
H30 0.00026 0.00030 0.00070
H31 0.00038 -0.00089 -0.00016
H32 -0.00005 -0.00023 -0.00039
H33 0.00072 0.00017 0.00018
H34 -0.00003 0.00144 -0.00939
H35 0.00007 -0.00145 -0.00013
H36 -0.04034 -0.09081 -0.08059
H37 0.00020 0.00029 -0.00096
H38 0.00274 0.00047 0.00506
H39 0.00010 -0.00003 0.00023
H40 0.00519 -0.00002 0.00082
H41 -0.00005 -0.00003 0.00020
H42 -0.00069 -0.00035 0.00112
Sc1 0.04650 0.00170 0.02546
Sc2 0.00003 -0.00108 0.00100
Sc3 -0.00048 0.00043 -0.00002
Sc4 -0.00034 0.00073 -0.00039
Sc5 0.01084 -0.00039 -0.00084
Sc6 0.02918 0.00064 -0.02803
Sc7 0.00063 0.00053 0.00009
Sc8 -0.00017 0.00009 -0.00053
Sc9 0.00198 -0.00036 0.00001
Sc10 -0.00215 0.00048 0.00016
Sb1 -0.00118 -0.00085 0.00058
Sb2 -0.00019 0.00005 0.00027
Sb3 0.00244 -0.00073 0.00129
Sb4 0.00019 -0.00027 -0.00022

H12 moved by -0.01500 -0.00001 0.00037
H1 -0.00020 -0.00017 0.00003
H2 -0.00203 0.00194 0.00104
H3 0.00092 -0.00041 -0.00007
H4 -0.00013 0.00030 0.00094
H5 -0.00023 0.00000 0.00017
H6 0.00532 0.00744 0.00514
H7 0.00006 -0.00098 0.00015
H8 -0.00058 0.00188 -0.00800
H9 0.00010 0.00011 0.00073
H10 -0.00387 0.00252 -0.00085
H11 0.00050 -0.00064 0.00144
H12 0.10905 0.00179 -0.00653
H13 0.00051 -0.00242 0.00782
H14 -0.00327 -0.00064 -0.00144
H15 -0.00486 -0.00754 -0.00568
H16 0.00424 -0.00185 0.00044
H17 -0.00532 0.00060 0.00356
H18 -0.00030 0.00111 -0.00090
H19 0.00001 -0.00020 -0.00139
H20 0.00008 -0.00023 -0.00011
H21 -0.00002 0.00010 0.00076
H22 -0.00048 0.00010 -0.00019
H23 -0.00338 -0.00462 -0.00074
H24 0.00040 -0.00019 -0.00002
H25 0.00096 0.00076 0.00075
H26 0.00019 -0.00012 0.00017
H27 0.04008 0.08963 0.07981
H28 -0.00027 -0.00023 -0.00006
H29 0.00024 -0.00180 0.00885
H30 0.00016 -0.00035 -0.00073
H31 0.00042 -0.00098 -0.00018
H32 -0.00005 -0.00022 -0.00039
H33 -0.00055 0.00010 -0.00027
H34 -0.00003 0.00145 -0.00939
H35 -0.00034 0.00156 -0.00028
H36 -0.04033 -0.09081 -0.08059
H37 0.00017 0.00036 -0.00099
H38 -0.00279 -0.00054 -0.00508
H39 0.00010 -0.00004 0.00024
H40 -0.00503 -0.00052 -0.00120
H41 -0.00003 -0.00005 0.00006
H42 -0.00076 -0.00043 0.00113
Sc1 -0.04371 0.00161 -0.01721
Sc2 -0.00059 0.00133 -0.00111
Sc3 0.00017 0.00009 -0.00031
Sc4 0.00076 -0.00050 0.00039
Sc5 -0.01153 0.00128 0.00114
Sc6 -0.03110 0.00078 0.02917
Sc7 -0.00056 -0.00041 0.00018
Sc8 0.00033 0.00017 0.00030
Sc9 -0.00188 -0.00013 -0.00032
Sc10 0.00173 -0.00012 0.00001
Sb1 0.00094 -0.00012 0.00002
Sb2 -0.00014 -0.00011 0.00025
Sb3 -0.00257 0.00031 -0.00094
Sb4 -0.00048 0.00004 0.00029

H12 moved by 0.00353 0.01458 -0.00015
H1 -0.00027 0.00110 0.00098
H2 -0.00288 0.00074 -0.00017
H3 -0.00044 0.00321 -0.00299
H4 -0.00015 0.00031 0.00089
H5 -0.00035 0.00014 0.00007
H6 0.00530 0.00741 0.00511
H7 0.00087 0.00074 0.00025
H8 -0.00060 0.00188 -0.00800
H9 -0.00052 0.00007 0.00015
H10 -0.00334 0.00184 -0.00125
H11 0.00052 -0.00066 0.00148
H12 -0.02857 -0.04164 -0.03186
H13 0.00052 -0.00242 0.00782
H14 0.00170 -0.00010 -0.00080
H15 -0.00485 -0.00752 -0.00568
H16 0.00336 -0.00165 -0.00002
H17 0.00301 -0.00098 -0.00301
H18 -0.00033 0.00111 -0.00094
H19 0.00027 0.00534 0.00609
H20 0.00008 -0.00017 0.00015
H21 0.00003 0.00004 0.00079
H22 -0.00013 0.00008 -0.00018
H23 0.00432 0.00379 0.00039
H24 0.00031 0.00114 -0.00079
H25 0.00098 0.00076 0.00073
H26 0.00007 0.00021 -0.00062
H27 0.04011 0.08966 0.07987
H28 -0.00004 0.00002 -0.00014
H29 0.00022 -0.00179 0.00886
H30 0.00083 0.00016 0.00052
H31 0.00049 -0.00074 -0.00011
H32 -0.00005 -0.00023 -0.00037
H33 -0.00009 0.00061 -0.00010
H34 -0.00001 0.00144 -0.00940
H35 -0.00091 0.00000 0.00050
H36 -0.04036 -0.09085 -0.08063
H37 0.00021 0.00023 -0.00092
H38 -0.00038 -0.00056 -0.00056
H39 0.00010 -0.00003 0.00021
H40 0.00104 -0.00051 -0.00036
H41 -0.00001 0.00002 0.00011
H42 -0.00076 -0.00040 0.00114
Sc1 0.01309 0.00811 0.01250
Sc2 -0.00068 -0.00041 0.00087
Sc3 0.00012 0.00044 -0.00029
Sc4 0.00034 0.00024 0.00081
Sc5 0.00190 0.01536 0.02210
Sc6 0.00686 0.00615 -0.00173
Sc7 0.00039 0.00073 0.00036
Sc8 -0.00027 0.00015 -0.00035
Sc9 0.00034 -0.00384 0.00057
Sc10 -0.00073 0.00148 0.00036
Sb1 -0.00049 0.00216 -0.00326
Sb2 -0.00020 -0.00067 0.00079
Sb3 0.00023 -0.00144 0.00036
Sb4 -0.00017 -0.00029 -0.00031

H12 moved by -0.00353 -0.01458 0.00015
H1 -0.00035 -0.00139 -0.00103
H2 0.00266 -0.00095 0.00024
H3 0.00019 -0.00304 0.00280
H4 -0.00011 0.00028 0.00095
H5 0.00001 -0.00019 0.00029
H6 0.00533 0.00743 0.00512
H7 -0.00062 -0.00064 -0.00022
H8 -0.00056 0.00187 -0.00799
H9 0.00081 -0.00039 -0.00026
H10 -0.00328 0.00185 -0.00092
H11 0.00048 -0.00066 0.00143
H12 0.02890 0.04162 0.03304
H13 0.00049 -0.00241 0.00781
H14 0.00016 0.00042 -0.00083
H15 -0.00485 -0.00751 -0.00568
H16 0.00367 -0.00149 0.00000
H17 -0.00336 0.00086 0.00203
H18 -0.00028 0.00113 -0.00087
H19 -0.00167 -0.00494 -0.00850
H20 0.00012 -0.00021 -0.00037
H21 -0.00004 0.00008 0.00077
H22 -0.00024 0.00002 0.00003
H23 -0.00470 -0.00400 -0.00053
H24 -0.00013 -0.00118 0.00089
H25 0.00094 0.00075 0.00079
H26 -0.00006 -0.00035 0.00069
H27 0.04005 0.08959 0.07977
H28 -0.00024 -0.00003 0.00018
H29 0.00026 -0.00180 0.00882
H30 -0.00042 -0.00022 -0.00057
H31 0.00032 -0.00112 -0.00023
H32 -0.00005 -0.00022 -0.00041
H33 0.00024 -0.00035 0.00003
H34 -0.00004 0.00145 -0.00938
H35 0.00060 0.00009 -0.00087
H36 -0.04031 -0.09077 -0.08055
H37 0.00016 0.00042 -0.00103
H38 0.00035 0.00049 0.00066
H39 0.00010 -0.00004 0.00025
H40 -0.00087 -0.00002 0.00004
H41 -0.00007 -0.00010 0.00015
H42 -0.00069 -0.00039 0.00111
Sc1 -0.01332 -0.00513 -0.00615
Sc2 0.00007 0.00067 -0.00102
Sc3 -0.00044 0.00007 -0.00003
Sc4 0.00004 0.00001 -0.00086
Sc5 -0.00253 -0.01487 -0.02317
Sc6 -0.00660 -0.00484 0.00059
Sc7 -0.00028 -0.00061 -0.00010
Sc8 0.00044 0.00010 0.00013
Sc9 -0.00023 0.00319 -0.00095
Sc10 0.00029 -0.00113 -0.00022
Sb1 0.00027 -0.00319 0.00400
Sb2 -0.00013 0.00063 -0.00029
Sb3 -0.00036 0.00108 0.00000
Sb4 -0.00012 0.00006 0.00038

H12 moved by -0.00009 0.00230 0.01482
H1 -0.00022 0.00334 0.00274
H2 -0.00202 0.00076 -0.00129
H3 0.00017 -0.00184 -0.00125
H4 -0.00019 0.00036 0.00087
H5 -0.00037 0.00039 -0.00027
H6 0.00530 0.00740 0.00512
H7 -0.00062 0.00061 -0.00203
H8 -0.00061 0.00190 -0.00802
H9 -0.00134 0.00038 0.00071
H10 -0.00350 0.00216 -0.00111
H11 0.00049 -0.00066 0.00148
H12 0.00293 -0.04029 -0.10525
H13 0.00053 -0.00243 0.00784
H14 -0.00026 0.00340 -0.00204
H15 -0.00484 -0.00752 -0.00567
H16 0.00338 -0.00198 0.00014
H17 -0.00467 0.00075 0.00173
H18 -0.00031 0.00111 -0.00093
H19 0.00098 0.00822 0.00463
H20 0.00004 -0.00014 0.00044
H21 0.00008 0.00001 0.00080
H22 -0.00035 0.00033 -0.00069
H23 0.00142 0.00163 -0.00134
H24 -0.00001 0.00182 -0.00150
H25 0.00104 0.00083 0.00070
H26 0.00033 0.00054 -0.00041
H27 0.04007 0.08957 0.07981
H28 -0.00032 -0.00034 -0.00115
H29 0.00022 -0.00180 0.00886
H30 0.00146 0.00043 0.00101
H31 0.00051 -0.00080 -0.00004
H32 -0.00004 -0.00024 -0.00037
H33 0.00000 0.00081 -0.00129
H34 -0.00001 0.00146 -0.00940
H35 0.00057 0.00152 -0.00141
H36 -0.04034 -0.09080 -0.08056
H37 0.00027 0.00024 -0.00086
H38 0.00248 0.00004 0.00181
H39 0.00009 -0.00004 0.00022
H40 -0.00137 -0.00072 -0.00288
H41 0.00001 0.00010 0.00004
H42 -0.00082 -0.00048 0.00115
Sc1 0.02258 0.00589 0.02522
Sc2 -0.00024 -0.00029 0.00276
Sc3 0.00088 0.00045 -0.00082
Sc4 0.00092 -0.00226 0.00375
Sc5 -0.00116 0.02042 0.03774
Sc6 -0.02172 0.00421 0.02878
Sc7 0.00014 0.00007 0.00215
Sc8 -0.00092 0.00046 -0.00066
Sc9 -0.00057 -0.00367 0.00421
Sc10 0.00061 0.00004 0.00424
Sb1 0.00113 -0.00298 0.00187
Sb2 -0.00059 -0.00098 0.00112
Sb3 -0.00146 -0.00146 -0.00071
Sb4 0.00023 0.00007 -0.00001

H12 moved by 0.00009 -0.00230 -0.01482
H1 -0.00039 -0.00369 -0.00286
H2 0.00171 -0.00092 0.00142
H3 -0.00041 0.00197 0.00118
H4 -0.00007 0.00022 0.00097
H5 0.00004 -0.00045 0.00064
H6 0.00534 0.00744 0.00511
H7 0.00078 -0.00053 0.00202
H8 -0.00056 0.00186 -0.00798
H9 0.00165 -0.00070 -0.00082
H10 -0.00313 0.00153 -0.00106
H11 0.00050 -0.00066 0.00144
H12 -0.00172 0.04178 0.10755
H13 0.00049 -0.00239 0.00779
H14 0.00210 -0.00302 0.00041
H15 -0.00486 -0.00751 -0.00569
H16 0.00364 -0.00117 -0.00016
H17 0.00435 -0.00088 -0.00273
H18 -0.00031 0.00113 -0.00088
H19 -0.00237 -0.00772 -0.00713
H20 0.00015 -0.00023 -0.00068
H21 -0.00010 0.00011 0.00076
H22 -0.00002 -0.00023 0.00055
H23 -0.00161 -0.00169 0.00129
H24 0.00018 -0.00189 0.00159
H25 0.00088 0.00068 0.00083
H26 -0.00032 -0.00069 0.00049
H27 0.04009 0.08968 0.07984
H28 0.00004 0.00033 0.00121
H29 0.00026 -0.00180 0.00882
H30 -0.00109 -0.00048 -0.00105
H31 0.00029 -0.00107 -0.00030
H32 -0.00006 -0.00021 -0.00041
H33 0.00017 -0.00056 0.00123
H34 -0.00005 0.00143 -0.00938
H35 -0.00081 -0.00143 0.00100
H36 -0.04033 -0.09083 -0.08062
H37 0.00010 0.00041 -0.00109
H38 -0.00254 -0.00013 -0.00172
H39 0.00011 -0.00003 0.00025
H40 0.00150 0.00020 0.00255
H41 -0.00010 -0.00018 0.00023
H42 -0.00062 -0.00031 0.00110
Sc1 -0.02213 -0.00276 -0.01889
Sc2 -0.00036 0.00056 -0.00294
Sc3 -0.00122 0.00007 0.00050
Sc4 -0.00055 0.00251 -0.00381
Sc5 0.00050 -0.02192 -0.04069
Sc6 0.02040 -0.00295 -0.02907
Sc7 -0.00006 0.00005 -0.00192
Sc8 0.00111 -0.00020 0.00044
Sc9 0.00072 0.00322 -0.00459
Sc10 -0.00104 0.00030 -0.00419
Sb1 -0.00135 0.00197 -0.00115
Sb2 0.00025 0.00095 -0.00063
Sb3 0.00130 0.00112 0.00109
Sb4 -0.00051 -0.00029 0.00009

H13 moved by 0.01500 0.00001 -0.00037
H1 -0.00029 -0.00016 -0.00003
H2 -0.00010 -0.00010 0.00005
H3 -0.00013 0.00006 -0.00004
H4 -0.00016 0.00034 0.00096
H5 -0.00016 -0.00002 0.00015
H6 0.00534 0.00755 0.00478
H7 0.00010 0.00004 -0.00001
H8 0.00155 -0.00515 0.01914
H9 0.00018 -0.00016 -0.00006
H10 -0.00330 0.00184 -0.00109
H11 0.00056 -0.00065 0.00147
H12 0.00028 -0.00017 0.00007
H13 -0.00320 0.00463 -0.01919
H14 0.00094 0.00018 -0.00081
H15 -0.00477 -0.00753 -0.00554
H16 0.00350 -0.00156 0.00001
H17 -0.00011 -0.00006 -0.00051
H18 -0.00026 0.00103 -0.00106
H19 -0.00071 0.00019 -0.00126
H20 0.00015 -0.00019 -0.00011
H21 0.00009 0.00010 0.00079
H22 -0.00018 0.00006 -0.00007
H23 -0.00017 -0.00007 -0.00005
H24 0.00008 -0.00003 0.00005
H25 0.00093 0.00066 0.00071
H26 -0.00001 -0.00008 0.00006
H27 0.04028 0.08960 0.08006
H28 -0.00014 -0.00001 0.00002
H29 0.00068 -0.00181 0.00892
H30 0.00018 -0.00003 -0.00002
H31 0.00038 -0.00094 -0.00015
H32 0.00006 -0.00003 -0.00041
H33 0.00008 0.00014 -0.00005
H34 -0.00012 0.00146 -0.00948
H35 -0.00014 0.00004 -0.00020
H36 -0.04030 -0.09100 -0.08063
H37 0.00020 0.00033 -0.00099
H38 -0.00005 -0.00004 0.00003
H39 0.00018 0.00003 0.00026
H40 0.00008 -0.00027 -0.00018
H41 -0.00020 -0.00004 0.00014
H42 -0.00060 -0.00047 0.00110
Sc1 -0.00013 0.00154 0.00319
Sc2 -0.00037 0.00013 -0.00008
Sc3 -0.00030 0.00035 -0.00005
Sc4 0.00017 0.00014 -0.00001
Sc5 -0.00029 0.00032 -0.00008
Sc6 0.00003 0.00059 -0.00049
Sc7 0.00022 0.00003 0.00012
Sc8 0.00024 0.00005 -0.00020
Sc9 0.00010 -0.00026 -0.00018
Sc10 -0.00016 0.00021 0.00010
Sb1 -0.00013 -0.00051 0.00033
Sb2 -0.00002 -0.00022 0.00071
Sb3 -0.00005 -0.00018 0.00021
Sb4 -0.00005 0.00008 -0.00038

H13 moved by -0.01500 -0.00001 0.00037
H1 -0.00033 -0.00013 -0.00003
H2 -0.00014 -0.00010 0.00005
H3 -0.00011 0.00004 -0.00007
H4 -0.00009 0.00025 0.00089
H5 -0.00018 -0.00003 0.00021
H6 0.00529 0.00729 0.00544
H7 0.00009 0.00005 -0.00002
H8 -0.00496 0.01154 -0.04506
H9 0.00010 -0.00016 -0.00005
H10 -0.00333 0.00184 -0.00108
H11 0.00044 -0.00067 0.00145
H12 0.00028 -0.00020 0.00004
H13 0.00647 -0.01211 0.04477
H14 0.00093 0.00018 -0.00082
H15 -0.00492 -0.00749 -0.00581
H16 0.00353 -0.00158 -0.00002
H17 -0.00022 -0.00005 -0.00051
H18 -0.00035 0.00121 -0.00075
H19 -0.00069 0.00019 -0.00127
H20 0.00004 -0.00019 -0.00013
H21 -0.00011 0.00003 0.00077
H22 -0.00019 0.00004 -0.00008
H23 -0.00012 -0.00008 -0.00005
H24 0.00009 0.00000 0.00003
H25 0.00099 0.00086 0.00082
H26 0.00002 -0.00006 0.00001
H27 0.03987 0.08966 0.07957
H28 -0.00014 0.00000 0.00002
H29 -0.00019 -0.00178 0.00876
H30 0.00023 -0.00003 -0.00002
H31 0.00042 -0.00093 -0.00019
H32 -0.00016 -0.00043 -0.00037
H33 0.00009 0.00012 -0.00002
H34 0.00007 0.00143 -0.00930
H35 -0.00013 0.00005 -0.00020
H36 -0.04037 -0.09062 -0.08055
H37 0.00017 0.00032 -0.00096
H38 -0.00001 -0.00004 0.00002
H39 0.00001 -0.00011 0.00020
H40 0.00008 -0.00025 -0.00015
H41 0.00011 -0.00003 0.00013
H42 -0.00085 -0.00032 0.00115
Sc1 -0.00009 0.00154 0.00317
Sc2 -0.00022 0.00012 -0.00006
Sc3 -0.00002 0.00017 -0.00027
Sc4 0.00022 0.00011 -0.00003
Sc5 -0.00041 0.00035 -0.00002
Sc6 -0.00002 0.00063 -0.00041
Sc7 -0.00013 0.00008 0.00015
Sc8 -0.00007 0.00021 -0.00003
Sc9 0.00002 -0.00026 -0.00017
Sc10 -0.00027 0.00015 0.00004
Sb1 -0.00009 -0.00051 0.00039
Sb2 -0.00032 0.00017 -0.00021
Sb3 -0.00009 -0.00018 0.00016
Sb4 -0.00023 -0.00031 0.00046

H13 moved by 0.00353 0.01458 -0.00015
H1 -0.00030 -0.00014 0.00002
H2 -0.00012 -0.00009 0.00003
H3 -0.00011 0.00005 -0.00004
H4 -0.00019 0.00043 0.00098
H5 -0.00020 -0.00004 0.00022
H6 0.00544 0.00744 0.00474
H7 0.00010 0.00004 -0.00002
H8 -0.01094 0.03835 -0.13189
H9 0.00014 -0.00009 -0.00005
H10 -0.00330 0.00185 -0.00110
H11 0.00053 -0.00063 0.00144
H12 0.00029 -0.00019 0.00004
H13 0.01053 -0.04062 0.13192
H14 0.00093 0.00018 -0.00082
H15 -0.00480 -0.00735 -0.00558
H16 0.00351 -0.00156 0.00000
H17 -0.00016 -0.00005 -0.00054
H18 -0.00039 0.00115 -0.00076
H19 -0.00070 0.00019 -0.00127
H20 0.00012 -0.00016 -0.00005
H21 0.00016 0.00008 0.00086
H22 -0.00018 0.00012 0.00009
H23 -0.00015 -0.00007 -0.00006
H24 0.00009 -0.00002 0.00004
H25 0.00097 0.00094 0.00084
H26 0.00005 -0.00007 0.00008
H27 0.04007 0.08954 0.07971
H28 -0.00015 0.00000 0.00004
H29 0.00035 -0.00183 0.00886
H30 0.00021 0.00001 0.00002
H31 0.00040 -0.00093 -0.00020
H32 0.00010 0.00008 -0.00036
H33 0.00008 0.00013 -0.00003
H34 -0.00002 0.00154 -0.00944
H35 -0.00014 0.00005 -0.00020
H36 -0.04051 -0.09049 -0.08063
H37 0.00019 0.00032 -0.00095
H38 -0.00002 -0.00004 0.00001
H39 0.00022 -0.00001 0.00025
H40 0.00007 -0.00026 -0.00017
H41 -0.00008 0.00009 0.00088
H42 -0.00087 -0.00034 0.00123
Sc1 -0.00010 0.00156 0.00321
Sc2 -0.00030 0.00024 -0.00014
Sc3 0.00000 -0.00002 -0.00045
Sc4 0.00020 0.00013 0.00001
Sc5 -0.00039 0.00028 -0.00007
Sc6 0.00000 0.00061 -0.00043
Sc7 0.00005 0.00043 0.00000
Sc8 -0.00011 -0.00025 -0.00040
Sc9 0.00006 -0.00026 -0.00015
Sc10 -0.00016 0.00009 0.00002
Sb1 -0.00010 -0.00050 0.00036
Sb2 -0.00021 0.00010 -0.00002
Sb3 -0.00008 -0.00015 0.00020
Sb4 -0.00007 0.00014 -0.00031

H13 moved by -0.00353 -0.01458 0.00015
H1 -0.00032 -0.00015 -0.00008
H2 -0.00012 -0.00011 0.00007
H3 -0.00013 0.00005 -0.00008
H4 -0.00006 0.00016 0.00086
H5 -0.00013 -0.00001 0.00015
H6 0.00520 0.00739 0.00548
H7 0.00009 0.00005 0.00000
H8 0.01045 -0.02814 0.11009
H9 0.00014 -0.00023 -0.00007
H10 -0.00332 0.00183 -0.00108
H11 0.00047 -0.00069 0.00147
H12 0.00028 -0.00019 0.00006
H13 -0.01017 0.02932 -0.11047
H14 0.00094 0.00018 -0.00081
H15 -0.00489 -0.00767 -0.00578
H16 0.00352 -0.00158 -0.00002
H17 -0.00017 -0.00006 -0.00048
H18 -0.00022 0.00109 -0.00105
H19 -0.00070 0.00019 -0.00126
H20 0.00007 -0.00022 -0.00018
H21 -0.00017 0.00006 0.00070
H22 -0.00019 -0.00001 -0.00024
H23 -0.00015 -0.00008 -0.00004
H24 0.00008 -0.00002 0.00003
H25 0.00095 0.00057 0.00069
H26 -0.00003 -0.00007 -0.00001
H27 0.04008 0.08971 0.07994
H28 -0.00013 -0.00001 0.00000
H29 0.00013 -0.00177 0.00882
H30 0.00019 -0.00006 -0.00006
H31 0.00041 -0.00094 -0.00014
H32 -0.00022 -0.00055 -0.00042
H33 0.00008 0.00013 -0.00004
H34 -0.00003 0.00135 -0.00934
H35 -0.00014 0.00005 -0.00019
H36 -0.04017 -0.09112 -0.08055
H37 0.00018 0.00033 -0.00100
H38 -0.00004 -0.00005 0.00004
H39 -0.00002 -0.00006 0.00021
H40 0.00008 -0.00026 -0.00016
H41 -0.00001 -0.00017 -0.00061
H42 -0.00059 -0.00043 0.00103
Sc1 -0.00011 0.00153 0.00315
Sc2 -0.00029 0.00001 0.00000
Sc3 -0.00032 0.00054 0.00013
Sc4 0.00019 0.00013 -0.00005
Sc5 -0.00032 0.00040 -0.00003
Sc6 0.00001 0.00060 -0.00046
Sc7 0.00004 -0.00032 0.00027
Sc8 0.00029 0.00051 0.00017
Sc9 0.00007 -0.00026 -0.00020
Sc10 -0.00027 0.00027 0.00012
Sb1 -0.00012 -0.00052 0.00035
Sb2 -0.00013 -0.00015 0.00052
Sb3 -0.00006 -0.00021 0.00017
Sb4 -0.00021 -0.00036 0.00038

H13 moved by -0.00009 0.00230 0.01482
H1 -0.00032 -0.00017 -0.00006
H2 -0.00014 -0.00010 0.00005
H3 -0.00010 0.00005 -0.00004
H4 -0.00009 0.00038 0.00096
H5 -0.00020 -0.00002 0.00020
H6 0.00507 0.00717 0.00533
H7 0.00010 0.00004 0.00000
H8 0.04417 -0.13046 0.47590
H9 0.00012 -0.00018 -0.00005
H10 -0.00333 0.00185 -0.00110
H11 0.00045 -0.00063 0.00160
H12 0.00028 -0.00019 0.00007
H13 -0.04421 0.13021 -0.47919
H14 0.00093 0.00018 -0.00078
H15 -0.00493 -0.00763 -0.00556
H16 0.00353 -0.00156 0.00000
H17 -0.00017 -0.00005 -0.00051
H18 -0.00055 0.00140 -0.00067
H19 -0.00070 0.00019 -0.00123
H20 0.00010 -0.00022 -0.00037
H21 -0.00002 -0.00005 0.00077
H22 -0.00017 0.00009 0.00002
H23 -0.00014 -0.00008 -0.00004
H24 0.00009 -0.00002 0.00004
H25 0.00095 0.00083 0.00078
H26 0.00003 -0.00007 0.00006
H27 0.04042 0.08932 0.08007
H28 -0.00015 -0.00001 0.00003
H29 0.00019 -0.00179 0.00880
H30 0.00022 -0.00005 -0.00001
H31 0.00041 -0.00093 -0.00018
H32 -0.00010 -0.00025 -0.00027
H33 0.00008 0.00012 -0.00003
H34 -0.00010 0.00144 -0.00927
H35 -0.00014 0.00004 -0.00019
H36 -0.04026 -0.09092 -0.08046
H37 0.00019 0.00034 -0.00096
H38 -0.00003 -0.00004 0.00004
H39 0.00036 0.00036 0.00024
H40 0.00008 -0.00024 -0.00014
H41 -0.00002 0.00025 0.00070
H42 -0.00074 -0.00040 0.00113
Sc1 -0.00008 0.00148 0.00308
Sc2 -0.00031 0.00013 -0.00005
Sc3 0.00014 0.00024 0.00046
Sc4 0.00024 0.00018 -0.00004
Sc5 -0.00034 0.00035 -0.00017
Sc6 -0.00003 0.00055 -0.00056
Sc7 0.00007 0.00020 -0.00004
Sc8 -0.00019 0.00013 0.00053
Sc9 0.00001 -0.00022 -0.00021
Sc10 -0.00021 0.00009 -0.00003
Sb1 -0.00011 -0.00049 0.00037
Sb2 -0.00002 -0.00030 0.00067
Sb3 -0.00005 -0.00014 -0.00012
Sb4 -0.00025 -0.00040 0.00039

H13 moved by 0.00009 -0.00230 -0.01482
H1 -0.00030 -0.00012 0.00000
H2 -0.00009 -0.00010 0.00004
H3 -0.00013 0.00005 -0.00007
H4 -0.00016 0.00020 0.00089
H5 -0.00013 -0.00003 0.00016
H6 0.00557 0.00768 0.00490
H7 0.00009 0.00005 -0.00002
H8 -0.04014 0.11627 -0.45499
H9 0.00016 -0.00014 -0.00007
H10 -0.00330 0.00184 -0.00107
H11 0.00055 -0.00069 0.00131
H12 0.00028 -0.00019 0.00003
H13 0.04003 -0.11711 0.45797
H14 0.00093 0.00018 -0.00085
H15 -0.00476 -0.00740 -0.00580
H16 0.00350 -0.00158 -0.00002
H17 -0.00016 -0.00007 -0.00051
H18 -0.00006 0.00083 -0.00115
H19 -0.00071 0.00020 -0.00130
H20 0.00010 -0.00016 0.00014
H21 0.00001 0.00018 0.00079
H22 -0.00020 0.00001 -0.00018
H23 -0.00016 -0.00008 -0.00006
H24 0.00009 -0.00002 0.00003
H25 0.00097 0.00068 0.00074
H26 -0.00002 -0.00008 0.00001
H27 0.03973 0.08995 0.07958
H28 -0.00013 -0.00001 0.00001
H29 0.00029 -0.00180 0.00889
H30 0.00018 0.00000 -0.00003
H31 0.00040 -0.00094 -0.00016
H32 0.00000 -0.00020 -0.00051
H33 0.00008 0.00014 -0.00004
H34 0.00005 0.00145 -0.00951
H35 -0.00014 0.00005 -0.00021
H36 -0.04042 -0.09070 -0.08073
H37 0.00018 0.00032 -0.00100
H38 -0.00003 -0.00004 0.00002
H39 -0.00018 -0.00044 0.00023
H40 0.00008 -0.00029 -0.00018
H41 -0.00006 -0.00033 -0.00044
H42 -0.00070 -0.00038 0.00111
Sc1 -0.00013 0.00161 0.00328
Sc2 -0.00027 0.00012 -0.00009
Sc3 -0.00046 0.00027 -0.00079
Sc4 0.00015 0.00007 0.00000
Sc5 -0.00036 0.00033 0.00008
Sc6 0.00005 0.00067 -0.00033
Sc7 0.00002 -0.00009 0.00030
Sc8 0.00036 0.00013 -0.00076
Sc9 0.00012 -0.00030 -0.00014
Sc10 -0.00021 0.00027 0.00017
Sb1 -0.00012 -0.00053 0.00034
Sb2 -0.00032 0.00025 -0.00018
Sb3 -0.00009 -0.00022 0.00049
Sb4 -0.00003 0.00018 -0.00032

H14 moved by 0.01500 0.00001 -0.00037
H1 -0.00028 -0.00018 -0.00004
H2 -0.00073 0.00149 0.00096
H3 0.00062 -0.00002 -0.00009
H4 -0.00013 0.00030 0.00092
H5 -0.00022 -0.00005 0.00021
H6 0.00535 0.00744 0.00518
H7 0.00384 -0.00103 0.00515
H8 -0.00059 0.00188 -0.00800
H9 0.00012 -0.00023 -0.00001
H10 -0.00162 0.00052 0.00050
H11 0.00052 -0.00062 0.00148
H12 0.00446 -0.00042 -0.00105
H13 0.00052 -0.00242 0.00782
H14 -0.05639 -0.00437 -0.00041
H15 -0.00489 -0.00757 -0.00568
H16 0.00401 -0.00200 -0.00162
H17 -0.00003 0.00031 0.00021
H18 -0.00030 0.00109 -0.00090
H19 0.00258 0.00034 -0.00148
H20 0.00010 -0.00024 -0.00010
H21 0.00000 0.00006 0.00078
H22 -0.00021 0.00009 -0.00025
H23 0.00002 -0.00050 -0.00072
H24 0.00034 -0.00058 0.00023
H25 0.00096 0.00076 0.00076
H26 0.00004 -0.00010 0.00010
H27 0.04008 0.08964 0.07976
H28 -0.00037 -0.00004 -0.00003
H29 0.00023 -0.00179 0.00884
H30 0.00023 -0.00011 -0.00018
H31 0.00094 -0.00163 -0.00130
H32 -0.00008 -0.00022 -0.00041
H33 -0.00033 0.00071 -0.00049
H34 -0.00002 0.00144 -0.00939
H35 0.00619 0.00319 -0.00570
H36 -0.04031 -0.09077 -0.08056
H37 0.00046 0.00114 -0.00197
H38 0.00001 -0.00032 -0.00042
H39 0.00014 -0.00004 0.00026
H40 -0.00067 -0.00071 -0.00088
H41 -0.00003 -0.00004 0.00007
H42 -0.00073 -0.00039 0.00113
Sc1 0.01524 0.00897 0.00953
Sc2 0.00007 0.00016 -0.00215
Sc3 -0.00003 0.00028 -0.00014
Sc4 0.01111 0.00084 -0.00069
Sc5 -0.00088 0.00090 0.00026
Sc6 0.01036 -0.00364 -0.00077
Sc7 0.00002 -0.00004 0.00085
Sc8 -0.00004 0.00011 -0.00004
Sc9 -0.00179 -0.00044 -0.00029
Sc10 0.00062 -0.00011 0.00068
Sb1 0.00285 -0.00244 0.00064
Sb2 -0.00006 0.00005 0.00033
Sb3 -0.00108 0.00137 -0.00091
Sb4 -0.00021 -0.00004 0.00003

H14 moved by -0.01500 -0.00001 0.00037
H1 -0.00034 -0.00010 -0.00002
H2 0.00052 -0.00177 -0.00088
H3 -0.00086 0.00012 -0.00003
H4 -0.00012 0.00028 0.00093
H5 -0.00012 0.00001 0.00016
H6 0.00529 0.00740 0.00505
H7 -0.00365 0.00111 -0.00522
H8 -0.00057 0.00187 -0.00799
H9 0.00017 -0.00009 -0.00011
H10 -0.00496 0.00312 -0.00263
H11 0.00048 -0.00070 0.00144
H12 -0.00389 0.00005 0.00115
H13 0.00050 -0.00241 0.00781
H14 0.05811 0.00656 -0.00060
H15 -0.00481 -0.00746 -0.00568
H16 0.00302 -0.00114 0.00159
H17 -0.00029 -0.00043 -0.00123
H18 -0.00031 0.00115 -0.00091
H19 -0.00399 0.00006 -0.00106
H20 0.00009 -0.00014 -0.00012
H21 -0.00002 0.00006 0.00078
H22 -0.00017 0.00003 0.00010
H23 -0.00033 0.00035 0.00061
H24 -0.00016 0.00054 -0.00015
H25 0.00097 0.00075 0.00076
H26 -0.00003 -0.00004 -0.00003
H27 0.04008 0.08962 0.07988
H28 0.00009 0.00003 0.00009
H29 0.00025 -0.00180 0.00884
H30 0.00018 0.00005 0.00014
H31 -0.00014 -0.00024 0.00098
H32 -0.00002 -0.00023 -0.00036
H33 0.00048 -0.00044 0.00042
H34 -0.00003 0.00145 -0.00939
H35 -0.00645 -0.00309 0.00524
H36 -0.04036 -0.09085 -0.08062
H37 -0.00009 -0.00049 0.00003
H38 -0.00008 0.00024 0.00047
H39 0.00006 -0.00003 0.00020
H40 0.00082 0.00041 0.00074
H41 -0.00005 -0.00004 0.00019
H42 -0.00072 -0.00039 0.00112
Sc1 -0.01666 -0.00685 -0.00362
Sc2 -0.00067 0.00009 0.00202
Sc3 -0.00030 0.00024 -0.00019
Sc4 -0.01075 -0.00059 0.00069
Sc5 0.00018 -0.00022 -0.00037
Sc6 -0.00905 0.00392 -0.00038
Sc7 0.00008 0.00015 -0.00058
Sc8 0.00022 0.00015 -0.00018
Sc9 0.00195 -0.00009 -0.00005
Sc10 -0.00105 0.00043 -0.00059
Sb1 -0.00305 0.00140 0.00007
Sb2 -0.00027 -0.00010 0.00017
Sb3 0.00092 -0.00172 0.00127
Sb4 -0.00007 -0.00020 0.00005

H14 moved by 0.00353 0.01458 -0.00015
H1 -0.00028 0.00025 0.00007
H2 -0.00028 0.00456 0.00063
H3 0.00003 -0.00022 -0.00040
H4 -0.00014 0.00032 0.00090
H5 -0.00020 0.00020 -0.00016
H6 0.00531 0.00741 0.00508
H7 -0.00133 0.00032 -0.00164
H8 -0.00058 0.00188 -0.00799
H9 0.00028 -0.00004 0.00045
H10 -0.00319 0.00145 -0.00086
H11 0.00050 -0.00066 0.00146
H12 0.00213 -0.00068 0.00301
H13 0.00051 -0.00241 0.00781
H14 -0.01741 -0.05073 -0.00181
H15 -0.00484 -0.00748 -0.00566
H16 0.00384 -0.00106 0.00011
H17 -0.00007 0.00043 0.00011
H18 -0.00030 0.00112 -0.00089
H19 -0.00032 -0.00089 -0.00131
H20 0.00009 -0.00016 -0.00008
H21 0.00002 0.00003 0.00078
H22 -0.00021 0.00069 -0.00009
H23 -0.00035 0.00111 0.00065
H24 -0.00059 0.00042 -0.00071
H25 0.00097 0.00078 0.00074
H26 0.00001 0.00019 -0.00016
H27 0.04007 0.08963 0.07975
H28 -0.00025 -0.00079 -0.00163
H29 0.00024 -0.00179 0.00884
H30 0.00019 0.00000 0.00053
H31 0.00049 -0.00127 -0.00050
H32 -0.00006 -0.00022 -0.00040
H33 0.00116 0.00092 -0.00092
H34 -0.00003 0.00144 -0.00939
H35 0.00471 0.00198 -0.00448
H36 -0.04031 -0.09077 -0.08054
H37 0.00037 0.00070 -0.00150
H38 -0.00003 -0.00021 0.00045
H39 0.00011 -0.00004 0.00025
H40 -0.00011 0.00469 0.00650
H41 -0.00004 0.00006 0.00011
H42 -0.00074 -0.00042 0.00112
Sc1 0.00781 0.01924 0.00916
Sc2 0.00010 0.00053 0.00114
Sc3 -0.00012 0.00019 -0.00025
Sc4 0.00302 0.00430 -0.00636
Sc5 0.00030 -0.00137 -0.00153
Sc6 0.00122 0.01148 0.00013
Sc7 -0.00025 0.00013 0.00129
Sc8 0.00005 0.00004 -0.00024
Sc9 0.00007 -0.00068 -0.00169
Sc10 -0.00102 -0.00208 -0.00152
Sb1 -0.00089 0.00285 0.00088
Sb2 -0.00020 -0.00003 0.00025
Sb3 0.00064 0.00486 0.00050
Sb4 -0.00008 -0.00022 0.00004

H14 moved by -0.00353 -0.01458 0.00015
H1 -0.00033 -0.00053 -0.00013
H2 0.00005 -0.00473 -0.00052
H3 -0.00026 0.00032 0.00030
H4 -0.00012 0.00027 0.00094
H5 -0.00014 -0.00024 0.00052
H6 0.00533 0.00743 0.00515
H7 0.00163 -0.00027 0.00173
H8 -0.00058 0.00188 -0.00800
H9 0.00001 -0.00028 -0.00057
H10 -0.00347 0.00225 -0.00133
H11 0.00050 -0.00066 0.00146
H12 -0.00165 0.00031 -0.00294
H13 0.00051 -0.00241 0.00782
H14 0.02019 0.05090 0.00154
H15 -0.00486 -0.00755 -0.00569
H16 0.00320 -0.00207 -0.00010
H17 -0.00026 -0.00054 -0.00113
H18 -0.00031 0.00112 -0.00092
H19 -0.00112 0.00128 -0.00120
H20 0.00011 -0.00022 -0.00015
H21 -0.00003 0.00009 0.00078
H22 -0.00017 -0.00059 -0.00007
H23 0.00005 -0.00127 -0.00075
H24 0.00075 -0.00047 0.00079
H25 0.00095 0.00073 0.00078
H26 0.00000 -0.00033 0.00023
H27 0.04009 0.08963 0.07990
H28 -0.00004 0.00076 0.00163
H29 0.00024 -0.00180 0.00885
H30 0.00021 -0.00005 -0.00057
H31 0.00032 -0.00061 0.00015
H32 -0.00004 -0.00023 -0.00038
H33 -0.00096 -0.00067 0.00085
H34 -0.00003 0.00145 -0.00940
H35 -0.00507 -0.00195 0.00411
H36 -0.04036 -0.09085 -0.08063
H37 0.00000 -0.00003 -0.00046
H38 -0.00003 0.00013 -0.00039
H39 0.00009 -0.00003 0.00021
H40 0.00027 -0.00513 -0.00683
H41 -0.00005 -0.00013 0.00016
H42 -0.00071 -0.00036 0.00112
Sc1 -0.00917 -0.01703 -0.00326
Sc2 -0.00067 -0.00028 -0.00131
Sc3 -0.00020 0.00032 -0.00007
Sc4 -0.00259 -0.00292 0.00540
Sc5 -0.00100 0.00207 0.00145
Sc6 -0.00092 -0.01039 -0.00108
Sc7 0.00033 -0.00001 -0.00102
Sc8 0.00012 0.00021 0.00002
Sc9 0.00007 0.00020 0.00133
Sc10 0.00058 0.00242 0.00165
Sb1 0.00064 -0.00385 -0.00016
Sb2 -0.00013 -0.00002 0.00025
Sb3 -0.00076 -0.00522 -0.00011
Sb4 -0.00020 -0.00001 0.00004

H14 moved by -0.00009 0.00230 0.01482
H1 -0.00027 -0.00014 0.00002
H2 0.00025 -0.00183 0.00000
H3 0.00003 0.00001 -0.00017
H4 -0.00014 0.00030 0.00092
H5 -0.00018 -0.00002 0.00019
H6 0.00535 0.00747 0.00525
H7 0.00274 -0.00128 0.00186
H8 -0.00058 0.00189 -0.00802
H9 0.00030 -0.00008 0.00005
H10 -0.00073 0.00047 0.00056
H11 0.00049 -0.00056 0.00144
H12 0.00097 -0.00040 -0.00062
H13 0.00051 -0.00242 0.00785
H14 -0.00048 -0.00955 -0.04435
H15 -0.00489 -0.00762 -0.00573
H16 0.00336 -0.00196 -0.00109
H17 -0.00012 -0.00013 -0.00015
H18 -0.00031 0.00102 -0.00081
H19 -0.00063 0.00006 -0.00209
H20 0.00011 -0.00020 0.00005
H21 0.00001 0.00006 0.00079
H22 -0.00021 0.00038 0.00008
H23 -0.00039 -0.00002 -0.00036
H24 0.00019 -0.00021 0.00010
H25 0.00096 0.00076 0.00077
H26 0.00001 -0.00006 0.00002
H27 0.04009 0.08965 0.07996
H28 -0.00018 0.00027 -0.00010
H29 0.00024 -0.00180 0.00888
H30 0.00009 0.00003 0.00015
H31 -0.00073 0.00006 0.00127
H32 -0.00004 -0.00024 -0.00036
H33 0.00004 0.00025 -0.00030
H34 -0.00003 0.00145 -0.00941
H35 -0.00340 -0.00170 0.00065
H36 -0.04037 -0.09090 -0.08067
H37 -0.00051 -0.00090 0.00061
H38 -0.00013 -0.00007 0.00018
H39 0.00008 -0.00004 0.00018
H40 -0.00004 0.00843 0.00573
H41 -0.00002 -0.00003 0.00024
H42 -0.00073 -0.00040 0.00114
Sc1 0.00336 0.00850 0.01409
Sc2 -0.00016 0.00015 -0.00052
Sc3 -0.00024 0.00033 -0.00041
Sc4 0.00041 -0.00410 0.01094
Sc5 -0.00071 0.00059 0.00033
Sc6 -0.00315 0.00611 0.01215
Sc7 0.00008 0.00008 0.00011
Sc8 0.00016 0.00013 -0.00038
Sc9 -0.00045 -0.00019 0.00160
Sc10 0.00007 -0.00117 -0.00096
Sb1 0.00050 0.00052 -0.00107
Sb2 -0.00021 0.00001 0.00030
Sb3 -0.00028 -0.00088 -0.00110
Sb4 -0.00009 -0.00013 0.00020

H14 moved by 0.00009 -0.00230 -0.01482
H1 -0.00034 -0.00015 -0.00008
H2 -0.00050 0.00165 0.00010
H3 -0.00027 0.00009 0.00006
H4 -0.00012 0.00028 0.00092
H5 -0.00016 -0.00003 0.00017
H6 0.00529 0.00737 0.00498
H7 -0.00257 0.00139 -0.00188
H8 -0.00058 0.00187 -0.00798
H9 -0.00002 -0.00024 -0.00016
H10 -0.00577 0.00315 -0.00270
H11 0.00051 -0.00076 0.00147
H12 -0.00040 0.00002 0.00074
H13 0.00050 -0.00241 0.00778
H14 0.00244 0.00983 0.04248
H15 -0.00481 -0.00741 -0.00563
H16 0.00361 -0.00116 0.00104
H17 -0.00019 0.00002 -0.00086
H18 -0.00031 0.00122 -0.00100
H19 -0.00077 0.00033 -0.00043
H20 0.00009 -0.00019 -0.00028
H21 -0.00002 0.00007 0.00077
H22 -0.00016 -0.00028 -0.00024
H23 0.00009 -0.00013 0.00026
H24 -0.00002 0.00017 -0.00003
H25 0.00096 0.00075 0.00076
H26 0.00000 -0.00008 0.00005
H27 0.04007 0.08960 0.07968
H28 -0.00010 -0.00029 0.00015
H29 0.00025 -0.00180 0.00881
H30 0.00032 -0.00008 -0.00019
H31 0.00150 -0.00192 -0.00156
H32 -0.00006 -0.00021 -0.00042
H33 0.00013 0.00001 0.00023
H34 -0.00003 0.00144 -0.00937
H35 0.00311 0.00180 -0.00101
H36 -0.04030 -0.09072 -0.08051
H37 0.00084 0.00154 -0.00252
H38 0.00007 -0.00001 -0.00012
H39 0.00011 -0.00004 0.00028
H40 0.00020 -0.00909 -0.00610
H41 -0.00006 -0.00005 0.00003
H42 -0.00072 -0.00039 0.00111
Sc1 -0.00372 -0.00549 -0.00765
Sc2 -0.00044 0.00011 0.00036
Sc3 -0.00008 0.00019 0.00008
Sc4 -0.00002 0.00465 -0.01103
Sc5 0.00001 0.00008 -0.00044
Sc6 0.00322 -0.00490 -0.01291
Sc7 0.00001 0.00003 0.00015
Sc8 0.00002 0.00013 0.00015
Sc9 0.00059 -0.00032 -0.00196
Sc10 -0.00050 0.00150 0.00108
Sb1 -0.00073 -0.00154 0.00179
Sb2 -0.00012 -0.00006 0.00021
Sb3 0.00015 0.00055 0.00147
Sb4 -0.00019 -0.00010 -0.00012

H15 moved by 0.01500 0.00001 -0.00037
H1 -0.00029 -0.00015 0.00001
H2 -0.00005 -0.00012 0.00009
H3 -0.00013 0.00007 0.00000
H4 -0.00033 0.00027 0.00107
H5 -0.00017 -0.00003 0.00020
H6 0.13392 0.17737 0.13958
H7 0.00010 0.00008 -0.00001
H8 -0.00056 0.00190 -0.00796
H9 0.00014 -0.00015 -0.00003
H10 -0.00346 0.00187 -0.00131
H11 0.00060 -0.00059 0.00158
H12 0.00029 -0.00019 0.00006
H13 0.00058 -0.00239 0.00772
H14 0.00089 0.00020 -0.00085
H15 -0.13467 -0.17798 -0.14100
H16 0.00363 -0.00153 -0.00031
H17 -0.00015 -0.00007 -0.00047
H18 -0.00029 0.00117 -0.00101
H19 -0.00068 0.00023 -0.00130
H20 0.00016 -0.00019 -0.00006
H21 -0.00001 0.00008 0.00087
H22 -0.00019 0.00005 -0.00004
H23 -0.00018 -0.00009 0.00000
H24 0.00009 -0.00004 0.00006
H25 0.00092 0.00073 0.00081
H26 0.00001 -0.00010 0.00006
H27 0.04016 0.08941 0.07965
H28 -0.00014 0.00001 0.00007
H29 0.00023 -0.00192 0.00895
H30 0.00021 0.00000 0.00003
H31 0.00037 -0.00091 -0.00022
H32 -0.00022 -0.00017 -0.00041
H33 0.00008 0.00013 0.00002
H34 0.00018 0.00131 -0.00925
H35 -0.00014 0.00008 -0.00019
H36 -0.03994 -0.09063 -0.08041
H37 0.00016 0.00034 -0.00095
H38 -0.00003 -0.00005 0.00005
H39 0.00047 -0.00028 0.00023
H40 0.00007 -0.00029 -0.00015
H41 -0.00007 -0.00006 0.00018
H42 -0.00067 -0.00036 0.00104
Sc1 -0.00016 0.00162 0.00314
Sc2 -0.00030 0.00012 -0.00021
Sc3 -0.00018 0.00024 -0.00019
Sc4 0.00009 0.00006 -0.00003
Sc5 -0.00037 0.00032 -0.00011
Sc6 0.00007 0.00072 -0.00032
Sc7 0.00003 0.00005 0.00003
Sc8 0.00008 0.00012 -0.00051
Sc9 0.00027 -0.00028 -0.00011
Sc10 -0.00021 0.00024 -0.00010
Sb1 -0.00011 -0.00051 0.00037
Sb2 -0.00016 0.00000 0.00027
Sb3 0.00020 0.00032 0.00124
Sb4 -0.00016 -0.00008 0.00010

H15 moved by -0.01500 -0.00001 0.00037
H1 -0.00032 -0.00014 -0.00007
H2 -0.00019 -0.00008 0.00001
H3 -0.00011 0.00004 -0.00011
H4 0.00007 0.00031 0.00076
H5 -0.00017 -0.00001 0.00016
H6 -0.11719 -0.16826 -0.13418
H7 0.00009 0.00001 -0.00001
H8 -0.00061 0.00186 -0.00803
H9 0.00014 -0.00017 -0.00009
H10 -0.00317 0.00181 -0.00086
H11 0.00040 -0.00072 0.00134
H12 0.00027 -0.00019 0.00004
H13 0.00044 -0.00244 0.00791
H14 0.00097 0.00016 -0.00077
H15 0.11886 0.16865 0.13445
H16 0.00340 -0.00161 0.00029
H17 -0.00018 -0.00005 -0.00054
H18 -0.00032 0.00107 -0.00081
H19 -0.00073 0.00016 -0.00123
H20 0.00003 -0.00020 -0.00017
H21 0.00000 0.00005 0.00070
H22 -0.00019 0.00006 -0.00012
H23 -0.00012 -0.00006 -0.00010
H24 0.00009 0.00000 0.00002
H25 0.00100 0.00078 0.00071
H26 0.00000 -0.00005 0.00001
H27 0.04001 0.08983 0.07999
H28 -0.00014 -0.00002 -0.00003
H29 0.00025 -0.00167 0.00874
H30 0.00020 -0.00005 -0.00007
H31 0.00043 -0.00096 -0.00012
H32 0.00011 -0.00028 -0.00037
H33 0.00008 0.00014 -0.00009
H34 -0.00023 0.00157 -0.00953
H35 -0.00014 0.00001 -0.00020
H36 -0.04072 -0.09099 -0.08076
H37 0.00020 0.00031 -0.00100
H38 -0.00003 -0.00003 0.00001
H39 -0.00028 0.00022 0.00023
H40 0.00008 -0.00024 -0.00018
H41 -0.00002 -0.00002 0.00009
H42 -0.00078 -0.00043 0.00120
Sc1 -0.00005 0.00146 0.00322
Sc2 -0.00029 0.00013 0.00007
Sc3 -0.00014 0.00027 -0.00013
Sc4 0.00030 0.00019 -0.00002
Sc5 -0.00033 0.00036 0.00000
Sc6 -0.00006 0.00050 -0.00057
Sc7 0.00006 0.00007 0.00024
Sc8 0.00009 0.00014 0.00027
Sc9 -0.00015 -0.00024 -0.00024
Sc10 -0.00022 0.00012 0.00024
Sb1 -0.00011 -0.00051 0.00035
Sb2 -0.00017 -0.00005 0.00023
Sb3 -0.00033 -0.00067 -0.00086
Sb4 -0.00012 -0.00015 -0.00002

H15 moved by 0.00353 0.01458 -0.00015
H1 -0.00030 -0.00014 0.00003
H2 -0.00004 -0.00013 0.00014
H3 -0.00013 0.00007 0.00000
H4 -0.00017 0.00018 0.00092
H5 -0.00017 -0.00004 0.00022
H6 0.19951 0.28160 0.21555
H7 0.00009 0.00009 -0.00001
H8 -0.00050 0.00180 -0.00791
H9 0.00014 -0.00014 0.00001
H10 -0.00347 0.00198 -0.00166
H11 0.00072 -0.00063 0.00171
H12 0.00031 -0.00019 0.00005
H13 0.00050 -0.00225 0.00765
H14 0.00087 0.00023 -0.00093
H15 -0.19973 -0.28329 -0.21715
H16 0.00376 -0.00155 -0.00066
H17 -0.00014 -0.00008 -0.00047
H18 -0.00046 0.00119 -0.00115
H19 -0.00066 0.00024 -0.00136
H20 0.00013 -0.00016 0.00000
H21 -0.00009 0.00012 0.00131
H22 -0.00018 0.00005 -0.00001
H23 -0.00019 -0.00008 0.00004
H24 0.00010 -0.00003 0.00007
H25 0.00088 0.00072 0.00072
H26 0.00001 -0.00010 0.00007
H27 0.04001 0.08966 0.07986
H28 -0.00014 0.00001 0.00009
H29 0.00013 -0.00147 0.00872
H30 0.00021 0.00001 0.00005
H31 0.00050 -0.00101 -0.00005
H32 -0.00019 0.00012 -0.00022
H33 0.00007 0.00012 0.00004
H34 0.00000 0.00126 -0.00932
H35 -0.00014 0.00011 -0.00019
H36 -0.04002 -0.09081 -0.08062
H37 0.00016 0.00036 -0.00103
H38 -0.00003 -0.00005 0.00006
H39 0.00003 -0.00008 0.00025
H40 0.00006 -0.00032 -0.00015
H41 -0.00006 -0.00007 0.00022
H42 -0.00066 -0.00039 0.00110
Sc1 -0.00014 0.00173 0.00334
Sc2 -0.00029 0.00015 -0.00025
Sc3 -0.00020 0.00021 -0.00036
Sc4 0.00008 -0.00007 -0.00002
Sc5 -0.00036 0.00032 -0.00017
Sc6 0.00009 0.00087 -0.00013
Sc7 0.00003 0.00007 0.00000
Sc8 0.00008 0.00009 -0.00057
Sc9 0.00028 -0.00042 -0.00018
Sc10 -0.00023 0.00025 -0.00017
Sb1 -0.00027 -0.00045 0.00054
Sb2 -0.00014 0.00000 0.00027
Sb3 0.00055 0.00039 0.00158
Sb4 -0.00019 -0.00006 0.00012

H15 moved by -0.00353 -0.01458 0.00015
H1 -0.00032 -0.00014 -0.00009
H2 -0.00020 -0.00007 -0.00004
H3 -0.00010 0.00004 -0.00011
H4 -0.00008 0.00041 0.00092
H5 -0.00016 0.00000 0.00015
H6 -0.20418 -0.27725 -0.22662
H7 0.00010 0.00000 -0.00001
H8 -0.00066 0.00195 -0.00807
H9 0.00014 -0.00018 -0.00012
H10 -0.00316 0.00170 -0.00052
H11 0.00028 -0.00069 0.00121
H12 0.00025 -0.00018 0.00005
H13 0.00052 -0.00258 0.00797
H14 0.00100 0.00013 -0.00069
H15 0.20531 0.27871 0.22706
H16 0.00328 -0.00159 0.00062
H17 -0.00018 -0.00004 -0.00055
H18 -0.00015 0.00106 -0.00067
H19 -0.00074 0.00015 -0.00117
H20 0.00006 -0.00022 -0.00023
H21 0.00007 0.00000 0.00026
H22 -0.00019 0.00006 -0.00014
H23 -0.00011 -0.00007 -0.00014
H24 0.00008 -0.00001 0.00001
H25 0.00104 0.00079 0.00080
H26 0.00000 -0.00004 0.00000
H27 0.04016 0.08959 0.07979
H28 -0.00014 -0.00002 -0.00004
H29 0.00036 -0.00213 0.00897
H30 0.00020 -0.00006 -0.00009
H31 0.00031 -0.00086 -0.00028
H32 0.00008 -0.00056 -0.00056
H33 0.00009 0.00014 -0.00010
H34 -0.00006 0.00163 -0.00946
H35 -0.00014 -0.00001 -0.00020
H36 -0.04065 -0.09081 -0.08056
H37 0.00021 0.00030 -0.00092
H38 -0.00003 -0.00003 -0.00001
H39 0.00016 0.00001 0.00022
H40 0.00009 -0.00021 -0.00017
H41 -0.00002 0.00000 0.00005
H42 -0.00079 -0.00040 0.00115
Sc1 -0.00007 0.00136 0.00302
Sc2 -0.00030 0.00011 0.00010
Sc3 -0.00012 0.00031 0.00003
Sc4 0.00030 0.00032 -0.00002
Sc5 -0.00035 0.00036 0.00006
Sc6 -0.00007 0.00035 -0.00076
Sc7 0.00006 0.00004 0.00026
Sc8 0.00009 0.00016 0.00033
Sc9 -0.00015 -0.00010 -0.00017
Sc10 -0.00020 0.00011 0.00031
Sb1 0.00004 -0.00057 0.00017
Sb2 -0.00020 -0.00005 0.00024
Sb3 -0.00067 -0.00073 -0.00118
Sb4 -0.00009 -0.00017 -0.00004

H15 moved by -0.00009 0.00230 0.01482
H1 -0.00031 -0.00015 0.00002
H2 -0.00005 -0.00014 0.00014
H3 -0.00014 0.00008 0.00002
H4 -0.00010 0.00020 0.00176
H5 -0.00018 -0.00005 0.00022
H6 0.16538 0.23002 0.18738
H7 0.00010 0.00010 0.00001
H8 -0.00074 0.00170 -0.00786
H9 0.00014 -0.00015 0.00001
H10 -0.00318 0.00166 -0.00051
H11 0.00054 -0.00063 0.00137
H12 0.00029 -0.00019 0.00006
H13 0.00064 -0.00232 0.00790
H14 0.00093 0.00020 -0.00088
H15 -0.16570 -0.23102 -0.19288
H16 0.00336 -0.00158 0.00009
H17 -0.00014 -0.00007 -0.00046
H18 -0.00029 0.00125 -0.00078
H19 -0.00071 0.00022 -0.00134
H20 0.00003 -0.00013 -0.00009
H21 -0.00021 0.00036 0.00143
H22 -0.00018 0.00005 -0.00001
H23 -0.00017 -0.00011 0.00000
H24 0.00010 -0.00004 0.00008
H25 0.00095 0.00070 0.00073
H26 0.00001 -0.00010 0.00007
H27 0.03996 0.08970 0.07998
H28 -0.00015 0.00002 0.00011
H29 0.00022 -0.00181 0.00899
H30 0.00021 -0.00001 0.00002
H31 0.00041 -0.00094 -0.00010
H32 -0.00017 0.00004 -0.00023
H33 0.00007 0.00013 0.00007
H34 0.00017 0.00124 -0.00924
H35 -0.00015 0.00011 -0.00019
H36 -0.04013 -0.09090 -0.08070
H37 0.00018 0.00029 -0.00103
H38 -0.00004 -0.00005 0.00008
H39 0.00015 -0.00015 0.00024
H40 0.00007 -0.00029 -0.00014
H41 -0.00002 -0.00004 0.00022
H42 -0.00069 -0.00037 0.00108
Sc1 -0.00021 0.00175 0.00323
Sc2 -0.00030 0.00012 -0.00025
Sc3 -0.00015 0.00022 -0.00041
Sc4 0.00010 0.00001 0.00006
Sc5 -0.00033 0.00032 -0.00015
Sc6 0.00011 0.00077 -0.00020
Sc7 0.00004 0.00005 -0.00004
Sc8 0.00007 0.00009 -0.00012
Sc9 0.00035 -0.00038 -0.00022
Sc10 -0.00024 0.00025 -0.00016
Sb1 -0.00024 -0.00048 0.00054
Sb2 -0.00016 -0.00001 0.00027
Sb3 0.00062 0.00053 0.00172
Sb4 -0.00015 -0.00009 0.00009

H15 moved by 0.00009 -0.00230 -0.01482
H1 -0.00030 -0.00013 -0.00008
H2 -0.00019 -0.00006 -0.00004
H3 -0.00010 0.00002 -0.00013
H4 -0.00015 0.00038 0.00011
H5 -0.00016 0.00001 0.00015
H6 -0.16614 -0.22876 -0.17621
H7 0.00009 -0.00001 -0.00003
H8 -0.00042 0.00206 -0.00812
H9 0.00014 -0.00018 -0.00012
H10 -0.00344 0.00204 -0.00168
H11 0.00045 -0.00069 0.00154
H12 0.00027 -0.00019 0.00004
H13 0.00038 -0.00251 0.00773
H14 0.00094 0.00016 -0.00075
H15 0.16739 0.22953 0.18049
H16 0.00368 -0.00155 -0.00011
H17 -0.00019 -0.00004 -0.00056
H18 -0.00032 0.00100 -0.00103
H19 -0.00070 0.00016 -0.00119
H20 0.00016 -0.00025 -0.00014
H21 0.00018 -0.00021 0.00017
H22 -0.00020 0.00005 -0.00015
H23 -0.00013 -0.00004 -0.00010
H24 0.00008 0.00000 0.00000
H25 0.00097 0.00081 0.00079
H26 0.00000 -0.00004 0.00000
H27 0.04020 0.08956 0.07967
H28 -0.00014 -0.00004 -0.00007
H29 0.00026 -0.00178 0.00870
H30 0.00020 -0.00005 -0.00006
H31 0.00039 -0.00093 -0.00024
H32 0.00006 -0.00048 -0.00054
H33 0.00009 0.00013 -0.00013
H34 -0.00022 0.00164 -0.00954
H35 -0.00013 -0.00001 -0.00021
H36 -0.04054 -0.09073 -0.08048
H37 0.00019 0.00036 -0.00092
H38 -0.00002 -0.00003 -0.00002
H39 0.00004 0.00007 0.00023
H40 0.00008 -0.00024 -0.00019
H41 -0.00006 -0.00004 0.00004
H42 -0.00076 -0.00041 0.00117
Sc1 -0.00001 0.00134 0.00313
Sc2 -0.00029 0.00013 0.00011
Sc3 -0.00018 0.00030 0.00008
Sc4 0.00029 0.00024 -0.00011
Sc5 -0.00037 0.00035 0.00004
Sc6 -0.00009 0.00045 -0.00070
Sc7 0.00005 0.00007 0.00031
Sc8 0.00010 0.00016 -0.00010
Sc9 -0.00022 -0.00014 -0.00013
Sc10 -0.00018 0.00011 0.00030
Sb1 0.00001 -0.00053 0.00018
Sb2 -0.00018 -0.00004 0.00024
Sb3 -0.00075 -0.00087 -0.00133
Sb4 -0.00013 -0.00014 -0.00001

H16 moved by 0.01500 0.00001 -0.00037
H1 -0.00032 -0.00013 -0.00002
H2 -0.00010 -0.00005 -0.00005
H3 -0.00015 0.00005 -0.00010
H4 -0.00013 0.00030 0.00093
H5 -0.00016 -0.00001 0.00016
H6 0.00530 0.00763 0.00475
H7 -0.00002 0.00018 -0.00031
H8 -0.00057 0.00188 -0.00801
H9 0.00015 -0.00014 -0.00006
H10 0.36238 -0.20013 0.05992
H11 0.00040 -0.00063 0.00131
H12 -0.00041 -0.00018 -0.00009
H13 0.00050 -0.00242 0.00783
H14 0.00148 0.00037 -0.00090
H15 -0.00474 -0.00728 -0.00588
H16 -0.36942 0.20421 -0.05097
H17 -0.00020 -0.00010 -0.00058
H18 -0.00023 0.00120 -0.00068
H19 -0.00030 0.00022 -0.00276
H20 0.00009 -0.00018 -0.00011
H21 -0.00001 0.00006 0.00077
H22 -0.00017 0.00005 -0.00008
H23 -0.00016 0.00061 0.00030
H24 0.00004 0.00006 0.00001
H25 0.00097 0.00076 0.00077
H26 0.00000 -0.00006 0.00001
H27 0.04011 0.08961 0.07987
H28 -0.00015 -0.00002 -0.00005
H29 0.00026 -0.00180 0.00885
H30 0.00021 -0.00002 0.00008
H31 0.00041 -0.00059 -0.00034
H32 -0.00005 -0.00028 -0.00037
H33 0.00014 0.00017 -0.00010
H34 -0.00004 0.00145 -0.00940
H35 0.00006 -0.00049 0.00000
H36 -0.04035 -0.09084 -0.08061
H37 0.00027 -0.00007 -0.00099
H38 -0.00008 -0.00002 0.00018
H39 0.00005 0.00003 0.00025
H40 0.00044 -0.00049 -0.00033
H41 -0.00004 -0.00003 0.00013
H42 -0.00073 -0.00039 0.00112
Sc1 0.00117 0.00192 0.00377
Sc2 -0.00032 0.00011 0.00014
Sc3 -0.00016 0.00026 -0.00016
Sc4 -0.00016 -0.00070 0.00113
Sc5 -0.00016 0.00034 -0.00002
Sc6 0.00327 -0.00327 -0.00859
Sc7 0.00002 0.00014 0.00011
Sc8 0.00009 0.00011 -0.00013
Sc9 0.00083 -0.00085 -0.00002
Sc10 -0.00050 0.00022 0.00003
Sb1 0.00044 -0.00112 -0.00140
Sb2 -0.00020 -0.00003 0.00024
Sb3 0.00111 0.00052 0.00039
Sb4 -0.00013 -0.00013 0.00005

H16 moved by -0.01500 -0.00001 0.00037
H1 -0.00030 -0.00016 -0.00004
H2 -0.00014 -0.00015 0.00015
H3 -0.00009 0.00006 -0.00001
H4 -0.00013 0.00029 0.00091
H5 -0.00017 -0.00003 0.00020
H6 0.00534 0.00721 0.00549
H7 0.00022 -0.00009 0.00030
H8 -0.00059 0.00187 -0.00799
H9 0.00014 -0.00018 -0.00006
H10 -0.34420 0.18170 -0.05521
H11 0.00060 -0.00068 0.00161
H12 0.00099 -0.00020 0.00020
H13 0.00052 -0.00241 0.00780
H14 0.00041 -0.00002 -0.00064
H15 -0.00497 -0.00775 -0.00548
H16 0.35180 -0.18539 0.04365
H17 -0.00013 -0.00002 -0.00043
H18 -0.00039 0.00103 -0.00113
H19 -0.00110 0.00019 0.00022
H20 0.00010 -0.00020 -0.00011
H21 0.00000 0.00006 0.00079
H22 -0.00020 0.00005 -0.00007
H23 -0.00013 -0.00076 -0.00040
H24 0.00014 -0.00010 0.00007
H25 0.00095 0.00075 0.00076
H26 0.00001 -0.00008 0.00006
H27 0.04005 0.08964 0.07978
H28 -0.00013 0.00001 0.00009
H29 0.00023 -0.00179 0.00883
H30 0.00020 -0.00003 -0.00012
H31 0.00038 -0.00128 0.00001
H32 -0.00005 -0.00018 -0.00041
H33 0.00003 0.00010 0.00003
H34 -0.00001 0.00144 -0.00938
H35 -0.00035 0.00059 -0.00040
H36 -0.04032 -0.09078 -0.08057
H37 0.00008 0.00073 -0.00095
H38 0.00002 -0.00006 -0.00012
H39 0.00014 -0.00010 0.00021
H40 -0.00029 -0.00002 0.00002
H41 -0.00004 -0.00005 0.00014
H42 -0.00072 -0.00039 0.00113
Sc1 -0.00142 0.00116 0.00259
Sc2 -0.00027 0.00014 -0.00029
Sc3 -0.00017 0.00026 -0.00016
Sc4 0.00055 0.00100 -0.00121
Sc5 -0.00054 0.00033 -0.00008
Sc6 -0.00336 0.00459 0.00800
Sc7 0.00007 -0.00003 0.00015
Sc8 0.00008 0.00014 -0.00010
Sc9 -0.00071 0.00033 -0.00034
Sc10 0.00008 0.00013 0.00010
Sb1 -0.00068 0.00009 0.00214
Sb2 -0.00014 -0.00002 0.00027
Sb3 -0.00127 -0.00088 -0.00001
Sb4 -0.00016 -0.00010 0.00003

H16 moved by 0.00353 0.01458 -0.00015
H1 -0.00030 -0.00017 -0.00003
H2 -0.00010 -0.00017 0.00007
H3 -0.00013 0.00006 0.00000
H4 -0.00013 0.00029 0.00092
H5 -0.00016 -0.00004 0.00020
H6 0.00535 0.00762 0.00496
H7 0.00019 0.00019 -0.00013
H8 -0.00059 0.00187 -0.00800
H9 0.00015 -0.00016 -0.00004
H10 -0.10863 0.06030 -0.01278
H11 0.00047 -0.00042 0.00148
H12 0.00038 -0.00033 -0.00036
H13 0.00052 -0.00240 0.00783
H14 0.00061 0.00083 -0.00135
H15 -0.00479 -0.00745 -0.00574
H16 0.10969 -0.06798 0.00865
H17 -0.00012 -0.00008 -0.00052
H18 -0.00005 0.00116 -0.00053
H19 0.00090 0.00049 -0.00341
H20 0.00010 -0.00018 -0.00008
H21 0.00000 0.00006 0.00079
H22 -0.00019 0.00004 -0.00004
H23 -0.00021 -0.00023 -0.00011
H24 0.00010 0.00000 0.00009
H25 0.00096 0.00075 0.00076
H26 0.00000 -0.00009 0.00006
H27 0.04008 0.08967 0.07990
H28 -0.00009 0.00003 0.00011
H29 0.00023 -0.00179 0.00886
H30 0.00020 -0.00002 -0.00003
H31 0.00060 -0.00078 -0.00027
H32 -0.00005 -0.00019 -0.00038
H33 0.00005 0.00007 0.00005
H34 -0.00002 0.00144 -0.00940
H35 -0.00016 0.00021 -0.00012
H36 -0.04033 -0.09086 -0.08065
H37 -0.00006 0.00019 -0.00100
H38 -0.00004 -0.00004 0.00002
H39 0.00011 -0.00008 0.00019
H40 0.00010 -0.00019 -0.00023
H41 -0.00004 -0.00004 0.00017
H42 -0.00072 -0.00039 0.00113
Sc1 -0.00074 0.00176 0.00317
Sc2 -0.00030 0.00012 -0.00007
Sc3 -0.00018 0.00024 -0.00025
Sc4 0.00020 -0.00006 -0.00035
Sc5 -0.00039 0.00049 0.00003
Sc6 -0.00144 0.00436 0.00486
Sc7 0.00007 0.00004 0.00006
Sc8 0.00010 0.00012 -0.00021
Sc9 0.00022 -0.00091 -0.00068
Sc10 -0.00020 0.00022 -0.00003
Sb1 -0.00141 0.00120 0.00142
Sb2 -0.00015 0.00000 0.00028
Sb3 0.00049 0.00134 0.00069
Sb4 -0.00016 -0.00010 0.00007

H16 moved by -0.00353 -0.01458 0.00015
H1 -0.00031 -0.00011 -0.00003
H2 -0.00013 -0.00003 0.00003
H3 -0.00011 0.00005 -0.00011
H4 -0.00012 0.00029 0.00092
H5 -0.00017 -0.00001 0.00016
H6 0.00529 0.00721 0.00528
H7 -0.00001 -0.00009 0.00010
H8 -0.00057 0.00188 -0.00799
H9 0.00013 -0.00016 -0.00007
H10 0.09919 -0.04994 0.00992
H11 0.00052 -0.00089 0.00143
H12 0.00019 -0.00004 0.00046
H13 0.00050 -0.00242 0.00780
H14 0.00122 -0.00047 -0.00032
H15 -0.00492 -0.00758 -0.00562
H16 -0.09986 0.05804 -0.00798
H17 -0.00021 -0.00004 -0.00050
H18 -0.00055 0.00108 -0.00127
H19 -0.00230 -0.00010 0.00086
H20 0.00009 -0.00020 -0.00015
H21 -0.00001 0.00006 0.00077
H22 -0.00019 0.00006 -0.00012
H23 -0.00009 0.00007 0.00001
H24 0.00007 -0.00004 -0.00002
H25 0.00096 0.00076 0.00076
H26 0.00001 -0.00005 0.00001
H27 0.04007 0.08958 0.07975
H28 -0.00019 -0.00005 -0.00006
H29 0.00025 -0.00180 0.00883
H30 0.00021 -0.00003 -0.00001
H31 0.00020 -0.00108 -0.00007
H32 -0.00005 -0.00026 -0.00040
H33 0.00011 0.00020 -0.00012
H34 -0.00003 0.00145 -0.00939
H35 -0.00011 -0.00010 -0.00028
H36 -0.04034 -0.09076 -0.08053
H37 0.00043 0.00045 -0.00095
H38 -0.00002 -0.00004 0.00003
H39 0.00008 0.00001 0.00027
H40 0.00004 -0.00034 -0.00010
H41 -0.00004 -0.00003 0.00010
H42 -0.00073 -0.00039 0.00112
Sc1 0.00053 0.00135 0.00318
Sc2 -0.00029 0.00013 -0.00007
Sc3 -0.00014 0.00028 -0.00008
Sc4 0.00018 0.00028 0.00030
Sc5 -0.00032 0.00019 -0.00013
Sc6 0.00150 -0.00298 -0.00570
Sc7 0.00002 0.00007 0.00021
Sc8 0.00007 0.00014 -0.00002
Sc9 -0.00008 0.00039 0.00031
Sc10 -0.00022 0.00015 0.00017
Sb1 0.00119 -0.00222 -0.00069
Sb2 -0.00019 -0.00005 0.00022
Sb3 -0.00064 -0.00172 -0.00028
Sb4 -0.00013 -0.00013 0.00001

H16 moved by -0.00009 0.00230 0.01482
H1 -0.00032 -0.00011 0.00000
H2 -0.00012 0.00003 -0.00002
H3 -0.00014 0.00007 -0.00007
H4 -0.00013 0.00030 0.00090
H5 -0.00017 -0.00002 0.00018
H6 0.00534 0.00726 0.00588
H7 -0.00022 0.00017 -0.00014
H8 -0.00060 0.00187 -0.00800
H9 0.00014 -0.00014 -0.00003
H10 0.01703 -0.00369 0.01578
H11 0.00045 -0.00033 0.00149
H12 -0.00010 -0.00011 0.00013
H13 0.00052 -0.00240 0.00782
H14 -0.00070 0.00075 -0.00202
H15 -0.00513 -0.00810 -0.00548
H16 -0.00803 -0.00207 -0.02903
H17 -0.00019 -0.00008 -0.00055
H18 0.00003 0.00118 -0.00042
H19 -0.00215 -0.00016 0.00039
H20 0.00010 -0.00018 -0.00008
H21 0.00001 0.00005 0.00081
H22 -0.00018 0.00004 -0.00008
H23 -0.00006 0.00060 0.00032
H24 0.00004 0.00001 -0.00002
H25 0.00096 0.00076 0.00075
H26 0.00001 -0.00007 0.00002
H27 0.04006 0.08969 0.07984
H28 -0.00014 -0.00004 -0.00004
H29 0.00023 -0.00179 0.00885
H30 0.00021 0.00000 0.00010
H31 0.00034 -0.00101 -0.00007
H32 -0.00001 -0.00017 -0.00043
H33 0.00013 0.00012 -0.00008
H34 -0.00001 0.00144 -0.00939
H35 0.00005 -0.00047 -0.00021
H36 -0.04033 -0.09086 -0.08062
H37 0.00019 0.00039 -0.00095
H38 -0.00001 -0.00003 0.00019
H39 0.00007 -0.00011 0.00025
H40 0.00036 -0.00066 -0.00031
H41 -0.00004 -0.00004 0.00015
H42 -0.00073 -0.00040 0.00114
Sc1 0.00103 0.00203 0.00370
Sc2 -0.00031 0.00013 0.00003
Sc3 -0.00017 0.00025 -0.00022
Sc4 -0.00011 -0.00080 0.00079
Sc5 -0.00009 0.00021 -0.00024
Sc6 -0.00648 0.00644 0.00868
Sc7 0.00004 0.00017 0.00007
Sc8 0.00008 0.00010 -0.00022
Sc9 0.00016 -0.00033 -0.00018
Sc10 -0.00042 0.00027 0.00011
Sb1 -0.00056 0.00010 0.00010
Sb2 -0.00018 -0.00002 0.00028
Sb3 0.00038 -0.00011 0.00007
Sb4 -0.00014 -0.00010 0.00005

H16 moved by 0.00009 -0.00230 -0.01482
H1 -0.00029 -0.00018 -0.00007
H2 -0.00012 -0.00023 0.00012
H3 -0.00010 0.00003 -0.00004
H4 -0.00012 0.00029 0.00094
H5 -0.00017 -0.00002 0.00018
H6 0.00529 0.00758 0.00435
H7 0.00042 -0.00007 0.00013
H8 -0.00057 0.00189 -0.00799
H9 0.00014 -0.00018 -0.00009
H10 -0.03144 0.01136 -0.02032
H11 0.00054 -0.00099 0.00143
H12 0.00068 -0.00026 -0.00002
H13 0.00049 -0.00242 0.00781
H14 0.00266 -0.00042 0.00044
H15 -0.00456 -0.00694 -0.00586
H16 0.02254 -0.00450 0.03240
H17 -0.00014 -0.00003 -0.00047
H18 -0.00064 0.00108 -0.00139
H19 0.00075 0.00055 -0.00292
H20 0.00010 -0.00020 -0.00016
H21 -0.00002 0.00007 0.00075
H22 -0.00019 0.00006 -0.00007
H23 -0.00024 -0.00078 -0.00044
H24 0.00014 -0.00005 0.00010
H25 0.00096 0.00075 0.00077
H26 0.00000 -0.00007 0.00005
H27 0.04010 0.08957 0.07980
H28 -0.00014 0.00002 0.00008
H29 0.00026 -0.00181 0.00884
H30 0.00020 -0.00005 -0.00015
H31 0.00047 -0.00086 -0.00027
H32 -0.00009 -0.00029 -0.00035
H33 0.00003 0.00015 0.00001
H34 -0.00004 0.00145 -0.00939
H35 -0.00032 0.00059 -0.00019
H36 -0.04034 -0.09077 -0.08056
H37 0.00018 0.00026 -0.00100
H38 -0.00005 -0.00005 -0.00014
H39 0.00012 0.00003 0.00021
H40 -0.00022 0.00015 -0.00001
H41 -0.00004 -0.00003 0.00011
H42 -0.00072 -0.00038 0.00111
Sc1 -0.00126 0.00104 0.00265
Sc2 -0.00027 0.00012 -0.00017
Sc3 -0.00016 0.00027 -0.00010
Sc4 0.00051 0.00107 -0.00085
Sc5 -0.00062 0.00047 0.00015
Sc6 0.00672 -0.00578 -0.01067
Sc7 0.00005 -0.00006 0.00020
Sc8 0.00009 0.00015 0.00000
Sc9 -0.00005 -0.00019 -0.00017
Sc10 0.00000 0.00009 0.00004
Sb1 0.00032 -0.00111 0.00065
Sb2 -0.00016 -0.00003 0.00022
Sb3 -0.00053 -0.00024 0.00031
Sb4 -0.00015 -0.00013 0.00002

H17 moved by 0.01500 0.00001 -0.00037
H1 -0.00002 0.00025 0.00028
H2 -0.00020 0.00005 0.00007
H3 0.00050 -0.00192 -0.00037
H4 0.00000 0.00019 0.00090
H5 -0.00025 0.00007 0.00007
H6 0.00530 0.00740 0.00509
H7 -0.00093 0.00006 -0.00011
H8 -0.00065 0.00189 -0.00800
H9 -0.00088 -0.00009 -0.00001
H10 -0.00329 0.00180 -0.00110
H11 0.00052 -0.00068 0.00145
H12 0.00543 0.00185 -0.00484
H13 0.00056 -0.00242 0.00781
H14 0.00104 0.00023 -0.00080
H15 -0.00484 -0.00750 -0.00566
H16 0.00348 -0.00152 -0.00004
H17 -0.05629 0.00123 0.00065
H18 -0.00033 0.00114 -0.00090
H19 -0.00052 0.00008 -0.00136
H20 0.00002 -0.00007 0.00003
H21 -0.00016 0.00023 0.00088
H22 0.00017 -0.00054 -0.00051
H23 0.00094 -0.00009 -0.00012
H24 -0.00079 0.00064 -0.00038
H25 0.00091 0.00065 0.00073
H26 0.00017 -0.00012 0.00011
H27 0.04010 0.08964 0.07984
H28 0.00052 0.00261 0.00021
H29 0.00019 -0.00180 0.00886
H30 0.00355 -0.00011 0.00005
H31 0.00038 -0.00091 -0.00016
H32 -0.00005 -0.00024 -0.00034
H33 0.00008 -0.00056 0.00063
H34 0.00003 0.00145 -0.00940
H35 -0.00019 -0.00003 -0.00008
H36 -0.04035 -0.09083 -0.08062
H37 0.00015 0.00030 -0.00097
H38 0.00251 -0.00003 -0.00001
H39 0.00009 -0.00004 0.00016
H40 0.00531 -0.00236 0.00429
H41 0.00001 -0.00014 0.00007
H42 -0.00063 -0.00027 0.00117
Sc1 0.00735 0.00136 0.00313
Sc2 0.00829 -0.00070 -0.00008
Sc3 0.00080 -0.00009 0.00001
Sc4 0.00166 0.00060 -0.00006
Sc5 0.01121 0.00836 -0.00217
Sc6 -0.00297 0.00059 -0.00026
Sc7 -0.00101 0.00044 0.00023
Sc8 -0.00127 0.00035 -0.00060
Sc9 0.00015 -0.00066 -0.00041
Sc10 0.01235 -0.00878 0.00161
Sb1 -0.00017 -0.00011 -0.00086
Sb2 0.00111 0.00072 0.00403
Sb3 0.00006 -0.00046 0.00141
Sb4 0.00084 -0.00114 -0.00360

H17 moved by -0.01500 -0.00001 0.00037
H1 -0.00059 -0.00057 -0.00032
H2 -0.00004 -0.00010 -0.00004
H3 -0.00073 0.00208 0.00026
H4 -0.00025 0.00040 0.00094
H5 -0.00008 -0.00013 0.00029
H6 0.00534 0.00744 0.00514
H7 0.00112 -0.00005 0.00004
H8 -0.00052 0.00187 -0.00799
H9 0.00116 -0.00014 -0.00009
H10 -0.00334 0.00188 -0.00107
H11 0.00047 -0.00064 0.00146
H12 -0.00487 -0.00224 0.00497
H13 0.00045 -0.00240 0.00782
H14 0.00081 0.00013 -0.00084
H15 -0.00486 -0.00753 -0.00570
H16 0.00355 -0.00162 0.00003
H17 0.05600 0.00101 -0.00161
H18 -0.00028 0.00111 -0.00091
H19 -0.00087 0.00030 -0.00117
H20 0.00017 -0.00031 -0.00026
H21 0.00014 -0.00011 0.00068
H22 -0.00055 0.00064 0.00034
H23 -0.00124 -0.00006 0.00004
H24 0.00098 -0.00071 0.00047
H25 0.00102 0.00086 0.00079
H26 -0.00016 -0.00004 -0.00003
H27 0.04006 0.08961 0.07980
H28 -0.00080 -0.00256 -0.00017
H29 0.00030 -0.00179 0.00882
H30 -0.00314 0.00007 -0.00012
H31 0.00042 -0.00096 -0.00018
H32 -0.00006 -0.00022 -0.00044
H33 0.00007 0.00081 -0.00067
H34 -0.00008 0.00144 -0.00939
H35 -0.00009 0.00012 -0.00031
H36 -0.04032 -0.09080 -0.08056
H37 0.00021 0.00036 -0.00098
H38 -0.00257 -0.00002 0.00007
H39 0.00010 -0.00003 0.00030
H40 -0.00515 0.00182 -0.00460
H41 -0.00009 0.00006 0.00020
H42 -0.00082 -0.00052 0.00107
Sc1 -0.00757 0.00169 0.00337
Sc2 -0.00886 0.00060 0.00006
Sc3 -0.00111 0.00062 -0.00031
Sc4 -0.00125 -0.00036 0.00002
Sc5 -0.01314 -0.00877 0.00196
Sc6 0.00299 0.00060 -0.00062
Sc7 0.00110 -0.00034 0.00004
Sc8 0.00143 -0.00009 0.00036
Sc9 -0.00005 0.00018 0.00004
Sc10 -0.01160 0.00805 -0.00163
Sb1 -0.00005 -0.00090 0.00156
Sb2 -0.00142 -0.00077 -0.00354
Sb3 -0.00020 0.00011 -0.00106
Sb4 -0.00114 0.00092 0.00367

H17 moved by 0.00353 0.01458 -0.00015
H1 -0.00027 0.00387 -0.00163
H2 -0.00009 0.01010 -0.00456
H3 -0.00135 0.00037 0.00050
H4 -0.00009 0.00028 0.00086
H5 0.00119 0.00062 -0.00065
H6 0.00532 0.00743 0.00512
H7 -0.00005 0.00583 0.00346
H8 -0.00059 0.00188 -0.00801
H9 0.00017 0.00341 0.00214
H10 -0.00329 0.00181 -0.00111
H11 0.00050 -0.00065 0.00145
H12 0.00093 -0.00045 -0.00023
H13 0.00052 -0.00241 0.00782
H14 0.00131 0.00058 -0.00094
H15 -0.00486 -0.00753 -0.00568
H16 0.00347 -0.00157 -0.00004
H17 -0.01232 -0.09542 0.01369
H18 -0.00031 0.00111 -0.00090
H19 -0.00104 0.00020 -0.00114
H20 0.00013 -0.00023 0.00003
H21 -0.00005 0.00001 0.00082
H22 -0.00022 0.00087 0.00019
H23 -0.00003 0.00001 -0.00109
H24 0.00031 0.00235 0.00036
H25 0.00094 0.00072 0.00069
H26 -0.00121 0.00080 -0.00077
H27 0.04008 0.08965 0.07983
H28 0.00143 0.00157 0.00050
H29 0.00024 -0.00179 0.00885
H30 0.00097 -0.00021 0.00411
H31 0.00040 -0.00088 -0.00013
H32 -0.00005 -0.00023 -0.00037
H33 -0.00033 0.00070 -0.00016
H34 -0.00002 0.00144 -0.00941
H35 -0.00037 0.00026 -0.00023
H36 -0.04034 -0.09083 -0.08061
H37 0.00018 0.00026 -0.00096
H38 0.00048 -0.00128 0.00038
H39 0.00010 -0.00004 0.00021
H40 0.00172 -0.00154 0.00142
H41 -0.00009 0.00003 0.00027
H42 -0.00070 -0.00044 0.00116
Sc1 0.00134 0.00707 0.00275
Sc2 0.00128 0.03521 -0.01236
Sc3 -0.00067 0.00102 -0.00045
Sc4 -0.00053 -0.00233 0.00064
Sc5 0.00694 0.01613 -0.00309
Sc6 -0.00043 0.00102 0.00007
Sc7 -0.00031 0.00053 0.00020
Sc8 0.00045 -0.00041 -0.00137
Sc9 0.00144 -0.00098 -0.00026
Sc10 -0.00222 0.01359 -0.00123
Sb1 -0.00016 -0.00011 -0.00042
Sb2 -0.00049 -0.00026 0.00100
Sb3 -0.00005 0.00003 -0.00007
Sb4 0.00071 -0.00118 -0.00067

H17 moved by -0.00353 -0.01458 0.00015
H1 -0.00034 -0.00410 0.00155
H2 -0.00014 -0.01034 0.00471
H3 0.00110 -0.00028 -0.00061
H4 -0.00016 0.00031 0.00098
H5 -0.00150 -0.00065 0.00100
H6 0.00531 0.00741 0.00510
H7 0.00023 -0.00570 -0.00344
H8 -0.00057 0.00188 -0.00798
H9 0.00011 -0.00376 -0.00226
H10 -0.00333 0.00187 -0.00107
H11 0.00050 -0.00067 0.00146
H12 -0.00030 0.00010 0.00027
H13 0.00050 -0.00241 0.00781
H14 0.00055 -0.00024 -0.00069
H15 -0.00484 -0.00750 -0.00567
H16 0.00356 -0.00157 0.00003
H17 0.01311 0.09383 -0.01335
H18 -0.00031 0.00113 -0.00091
H19 -0.00036 0.00017 -0.00139
H20 0.00007 -0.00016 -0.00026
H21 0.00003 0.00011 0.00073
H22 -0.00016 -0.00076 -0.00033
H23 -0.00028 -0.00016 0.00101
H24 -0.00014 -0.00238 -0.00026
H25 0.00098 0.00079 0.00083
H26 0.00119 -0.00094 0.00083
H27 0.04007 0.08961 0.07981
H28 -0.00170 -0.00157 -0.00047
H29 0.00025 -0.00180 0.00884
H30 -0.00060 0.00016 -0.00419
H31 0.00041 -0.00098 -0.00021
H32 -0.00005 -0.00022 -0.00041
H33 0.00050 -0.00043 0.00009
H34 -0.00003 0.00145 -0.00938
H35 0.00009 -0.00017 -0.00015
H36 -0.04033 -0.09079 -0.08057
H37 0.00019 0.00039 -0.00100
H38 -0.00056 0.00119 -0.00032
H39 0.00010 -0.00004 0.00026
H40 -0.00163 0.00103 -0.00179
H41 0.00000 -0.00010 0.00000
H42 -0.00074 -0.00034 0.00109
Sc1 -0.00156 -0.00396 0.00375
Sc2 -0.00202 -0.03259 0.01092
Sc3 0.00033 -0.00053 0.00010
Sc4 0.00091 0.00257 -0.00068
Sc5 -0.00882 -0.01633 0.00287
Sc6 0.00044 0.00019 -0.00097
Sc7 0.00041 -0.00042 0.00006
Sc8 -0.00027 0.00066 0.00116
Sc9 -0.00131 0.00047 -0.00012
Sc10 0.00209 -0.01333 0.00125
Sb1 -0.00006 -0.00090 0.00112
Sb2 0.00018 0.00021 -0.00043
Sb3 -0.00008 -0.00038 0.00043
Sb4 -0.00099 0.00094 0.00079

H17 moved by -0.00009 0.00230 0.01482
H1 -0.00006 -0.00045 -0.00008
H2 -0.00016 -0.00658 0.00215
H3 0.00015 -0.00036 -0.00135
H4 -0.00017 0.00043 0.00091
H5 -0.00059 0.00015 -0.00008
H6 0.00528 0.00738 0.00507
H7 -0.00002 0.00587 0.00229
H8 -0.00058 0.00193 -0.00801
H9 0.00028 0.00339 0.00091
H10 -0.00327 0.00183 -0.00113
H11 0.00051 -0.00069 0.00147
H12 -0.00383 -0.00189 0.00267
H13 0.00051 -0.00244 0.00782
H14 0.00171 0.00071 -0.00055
H15 -0.00482 -0.00748 -0.00563
H16 0.00343 -0.00157 -0.00005
H17 0.00040 -0.00176 -0.03710
H18 -0.00032 0.00115 -0.00093
H19 -0.00152 0.00093 -0.00101
H20 0.00016 -0.00024 -0.00015
H21 0.00005 -0.00001 0.00069
H22 -0.00055 0.00050 -0.00082
H23 -0.00019 -0.00004 -0.00161
H24 -0.00006 0.00091 -0.00139
H25 0.00099 0.00098 0.00067
H26 0.00048 0.00014 -0.00023
H27 0.04008 0.08959 0.07979
H28 -0.00044 -0.00042 -0.00143
H29 0.00024 -0.00183 0.00887
H30 0.00005 -0.00042 -0.00072
H31 0.00042 -0.00079 -0.00006
H32 -0.00005 -0.00023 -0.00042
H33 0.00029 0.00086 -0.00142
H34 -0.00003 0.00147 -0.00937
H35 -0.00007 0.00026 -0.00081
H36 -0.04035 -0.09078 -0.08051
H37 0.00022 0.00024 -0.00079
H38 -0.00014 0.00003 -0.00063
H39 0.00008 -0.00004 0.00028
H40 0.00392 -0.00188 0.00206
H41 -0.00006 -0.00012 -0.00005
H42 -0.00078 -0.00052 0.00107
Sc1 -0.00056 0.00242 -0.00677
Sc2 -0.00014 -0.00717 0.01038
Sc3 0.00005 0.00093 0.00144
Sc4 -0.00037 0.00140 0.00216
Sc5 0.00086 0.00260 0.00990
Sc6 0.00011 0.00074 0.00068
Sc7 0.00002 -0.00009 0.00214
Sc8 -0.00008 -0.00034 0.00023
Sc9 0.00080 -0.00054 0.00201
Sc10 -0.00157 0.00322 0.01022
Sb1 0.00007 -0.00147 0.00108
Sb2 0.00031 0.00047 0.00274
Sb3 -0.00026 -0.00111 0.00066
Sb4 -0.00044 0.00069 0.00270

H17 moved by 0.00009 -0.00230 -0.01482
H1 -0.00055 0.00014 0.00002
H2 -0.00008 0.00642 -0.00210
H3 -0.00038 0.00044 0.00122
H4 -0.00008 0.00015 0.00094
H5 0.00025 -0.00019 0.00044
H6 0.00536 0.00746 0.00515
H7 0.00021 -0.00576 -0.00232
H8 -0.00058 0.00183 -0.00798
H9 0.00000 -0.00373 -0.00102
H10 -0.00335 0.00185 -0.00104
H11 0.00049 -0.00063 0.00144
H12 0.00439 0.00152 -0.00257
H13 0.00051 -0.00238 0.00781
H14 0.00017 -0.00033 -0.00108
H15 -0.00488 -0.00755 -0.00572
H16 0.00360 -0.00157 0.00004
H17 -0.00078 0.00152 0.03506
H18 -0.00029 0.00109 -0.00089
H19 0.00009 -0.00052 -0.00153
H20 0.00003 -0.00014 -0.00008
H21 -0.00006 0.00014 0.00087
H22 0.00017 -0.00040 0.00066
H23 -0.00010 -0.00010 0.00148
H24 0.00023 -0.00097 0.00146
H25 0.00093 0.00053 0.00085
H26 -0.00047 -0.00028 0.00030
H27 0.04008 0.08966 0.07985
H28 0.00015 0.00039 0.00146
H29 0.00024 -0.00177 0.00881
H30 0.00036 0.00036 0.00069
H31 0.00039 -0.00107 -0.00027
H32 -0.00005 -0.00022 -0.00036
H33 -0.00013 -0.00060 0.00133
H34 -0.00003 0.00142 -0.00941
H35 -0.00021 -0.00017 0.00041
H36 -0.04032 -0.09084 -0.08067
H37 0.00015 0.00041 -0.00116
H38 0.00009 -0.00011 0.00068
H39 0.00011 -0.00003 0.00019
H40 -0.00377 0.00137 -0.00240
H41 -0.00002 0.00004 0.00031
H42 -0.00067 -0.00026 0.00118
Sc1 0.00037 0.00063 0.01395
Sc2 -0.00045 0.00754 -0.01036
Sc3 -0.00037 -0.00045 -0.00181
Sc4 0.00078 -0.00115 -0.00215
Sc5 -0.00155 -0.00186 -0.00989
Sc6 -0.00010 0.00048 -0.00154
Sc7 0.00007 0.00021 -0.00186
Sc8 0.00025 0.00060 -0.00046
Sc9 -0.00070 0.00002 -0.00231
Sc10 0.00119 -0.00284 -0.00997
Sb1 -0.00030 0.00043 -0.00037
Sb2 -0.00067 -0.00052 -0.00227
Sb3 0.00013 0.00072 -0.00031
Sb4 0.00018 -0.00092 -0.00267

H18 moved by 0.01500 0.00001 -0.00037
H1 -0.00031 -0.00014 -0.00004
H2 -0.00017 -0.00010 0.00003
H3 -0.00011 0.00005 -0.00007
H4 -0.00011 0.00027 0.00093
H5 -0.00016 -0.00002 0.00017
H6 0.00533 0.00756 0.00509
H7 0.00010 0.00004 -0.00002
H8 -0.00048 0.00177 -0.00799
H9 0.00014 -0.00016 -0.00007
H10 -0.00331 0.00189 -0.00106
H11 0.04240 -0.08014 0.11839
H12 0.00028 -0.00021 0.00006
H13 0.00055 -0.00251 0.00758
H14 0.00094 0.00018 -0.00082
H15 -0.00483 -0.00767 -0.00564
H16 0.00360 -0.00134 0.00027
H17 -0.00019 -0.00005 -0.00052
H18 -0.04308 0.08038 -0.11774
H19 -0.00068 0.00021 -0.00123
H20 0.00007 -0.00018 -0.00012
H21 -0.00004 0.00004 0.00079
H22 -0.00019 0.00005 -0.00009
H23 -0.00012 -0.00007 -0.00006
H24 0.00009 -0.00002 0.00003
H25 0.00099 0.00075 0.00078
H26 0.00001 -0.00006 0.00003
H27 0.04014 0.08960 0.07985
H28 -0.00014 -0.00001 0.00001
H29 0.00037 -0.00176 0.00913
H30 0.00020 -0.00003 -0.00004
H31 0.00039 -0.00087 -0.00024
H32 0.00007 -0.00029 -0.00044
H33 0.00008 0.00012 -0.00006
H34 -0.00001 0.00158 -0.00947
H35 -0.00013 0.00005 -0.00020
H36 -0.04038 -0.09075 -0.08064
H37 0.00045 0.00009 -0.00114
H38 -0.00002 -0.00004 0.00002
H39 0.00016 0.00003 0.00026
H40 0.00007 -0.00022 -0.00020
H41 -0.00003 -0.00004 0.00011
H42 -0.00075 -0.00038 0.00111
Sc1 0.00001 0.00150 0.00317
Sc2 -0.00028 0.00013 -0.00003
Sc3 -0.00016 0.00026 -0.00017
Sc4 0.00028 0.00017 0.00000
Sc5 -0.00033 0.00035 -0.00006
Sc6 -0.00014 0.00059 -0.00050
Sc7 0.00004 0.00006 0.00017
Sc8 0.00009 0.00013 0.00001
Sc9 -0.00004 -0.00023 -0.00017
Sc10 -0.00022 0.00016 0.00017
Sb1 -0.00008 -0.00055 0.00041
Sb2 -0.00015 -0.00004 0.00026
Sb3 -0.00003 -0.00002 -0.00003
Sb4 -0.00014 -0.00013 0.00003

H18 moved by -0.01500 -0.00001 0.00037
H1 -0.00030 -0.00014 -0.00002
H2 -0.00006 -0.00010 0.00007
H3 -0.00012 0.00006 -0.00004
H4 -0.00014 0.00031 0.00091
H5 -0.00017 -0.00002 0.00019
H6 0.00531 0.00727 0.00514
H7 0.00009 0.00005 0.00000
H8 -0.00068 0.00199 -0.00799
H9 0.00014 -0.00016 -0.00004
H10 -0.00332 0.00179 -0.00112
H11 -0.04871 0.08103 -0.11856
H12 0.00028 -0.00017 0.00005
H13 0.00046 -0.00231 0.00805
H14 0.00093 0.00018 -0.00081
H15 -0.00487 -0.00735 -0.00572
H16 0.00344 -0.00181 -0.00030
H17 -0.00014 -0.00006 -0.00049
H18 0.04978 -0.08033 0.11901
H19 -0.00072 0.00018 -0.00130
H20 0.00012 -0.00020 -0.00011
H21 0.00003 0.00008 0.00077
H22 -0.00019 0.00006 -0.00006
H23 -0.00018 -0.00008 -0.00004
H24 0.00008 -0.00002 0.00005
H25 0.00093 0.00076 0.00075
H26 0.00001 -0.00008 0.00004
H27 0.04002 0.08965 0.07979
H28 -0.00014 -0.00001 0.00003
H29 0.00012 -0.00183 0.00856
H30 0.00021 -0.00002 0.00000
H31 0.00041 -0.00100 -0.00009
H32 -0.00017 -0.00016 -0.00034
H33 0.00009 0.00014 -0.00001
H34 -0.00004 0.00131 -0.00931
H35 -0.00014 0.00004 -0.00019
H36 -0.04029 -0.09087 -0.08054
H37 -0.00008 0.00056 -0.00082
H38 -0.00004 -0.00005 0.00004
H39 0.00003 -0.00011 0.00020
H40 0.00008 -0.00030 -0.00013
H41 -0.00005 -0.00004 0.00016
H42 -0.00070 -0.00041 0.00114
Sc1 -0.00022 0.00158 0.00318
Sc2 -0.00030 0.00013 -0.00011
Sc3 -0.00017 0.00025 -0.00015
Sc4 0.00011 0.00009 -0.00004
Sc5 -0.00037 0.00032 -0.00004
Sc6 0.00015 0.00062 -0.00038
Sc7 0.00005 0.00005 0.00009
Sc8 0.00008 0.00013 -0.00023
Sc9 0.00016 -0.00030 -0.00018
Sc10 -0.00021 0.00019 -0.00003
Sb1 -0.00014 -0.00047 0.00031
Sb2 -0.00019 -0.00001 0.00025
Sb3 -0.00011 -0.00034 0.00040
Sb4 -0.00014 -0.00010 0.00005

H18 moved by 0.00353 0.01458 -0.00015
H1 -0.00031 -0.00014 0.00000
H2 -0.00009 -0.00011 0.00011
H3 -0.00012 0.00006 -0.00003
H4 -0.00012 0.00024 0.00094
H5 -0.00017 -0.00003 0.00020
H6 0.00528 0.00743 0.00502
H7 0.00009 0.00006 -0.00001
H8 -0.00065 0.00205 -0.00797
H9 0.00014 -0.00016 -0.00002
H10 -0.00321 0.00212 -0.00100
H11 -0.07103 0.13386 -0.18842
H12 0.00029 -0.00020 0.00004
H13 0.00044 -0.00239 0.00804
H14 0.00090 0.00019 -0.00091
H15 -0.00479 -0.00750 -0.00555
H16 0.00362 -0.00149 0.00010
H17 -0.00016 -0.00007 -0.00048
H18 0.07073 -0.13441 0.18754
H19 -0.00068 0.00020 -0.00137
H20 0.00009 -0.00015 -0.00007
H21 -0.00002 0.00009 0.00076
H22 -0.00018 0.00005 -0.00004
H23 -0.00016 -0.00009 -0.00002
H24 0.00009 -0.00002 0.00006
H25 0.00096 0.00071 0.00078
H26 0.00001 -0.00008 0.00005
H27 0.03998 0.08957 0.07976
H28 -0.00014 -0.00001 0.00005
H29 0.00035 -0.00182 0.00924
H30 0.00021 -0.00002 0.00000
H31 0.00047 -0.00095 -0.00026
H32 -0.00006 -0.00020 -0.00035
H33 0.00008 0.00013 0.00000
H34 0.00016 0.00181 -0.00935
H35 -0.00014 0.00008 -0.00021
H36 -0.04027 -0.09069 -0.08051
H37 0.00011 0.00030 -0.00090
H38 -0.00003 -0.00005 0.00005
H39 0.00015 -0.00002 0.00019
H40 0.00007 -0.00029 -0.00016
H41 -0.00004 -0.00003 0.00017
H42 -0.00072 -0.00036 0.00110
Sc1 -0.00014 0.00172 0.00331
Sc2 -0.00029 0.00013 -0.00015
Sc3 -0.00018 0.00024 -0.00023
Sc4 0.00017 0.00001 0.00003
Sc5 -0.00035 0.00034 -0.00013
Sc6 0.00007 0.00083 -0.00008
Sc7 0.00004 0.00004 0.00006
Sc8 0.00010 0.00011 -0.00016
Sc9 0.00012 -0.00040 -0.00014
Sc10 -0.00022 0.00021 -0.00006
Sb1 -0.00016 -0.00060 0.00044
Sb2 -0.00016 0.00000 0.00019
Sb3 0.00004 -0.00022 0.00030
Sb4 -0.00016 -0.00011 0.00006

H18 moved by -0.00353 -0.01458 0.00015
H1 -0.00030 -0.00014 -0.00006
H2 -0.00015 -0.00009 -0.00001
H3 -0.00011 0.00004 -0.00008
H4 -0.00013 0.00034 0.00090
H5 -0.00016 -0.00001 0.00016
H6 0.00535 0.00741 0.00520
H7 0.00010 0.00003 -0.00001
H8 -0.00051 0.00171 -0.00801
H9 0.00014 -0.00016 -0.00009
H10 -0.00342 0.00156 -0.00118
H11 0.07640 -0.12926 0.19660
H12 0.00027 -0.00017 0.00006
H13 0.00058 -0.00244 0.00760
H14 0.00097 0.00017 -0.00072
H15 -0.00490 -0.00753 -0.00580
H16 0.00341 -0.00164 -0.00012
H17 -0.00017 -0.00005 -0.00054
H18 -0.07573 0.13072 -0.19464
H19 -0.00073 0.00019 -0.00116
H20 0.00010 -0.00023 -0.00016
H21 0.00001 0.00003 0.00080
H22 -0.00019 0.00005 -0.00011
H23 -0.00014 -0.00006 -0.00009
H24 0.00008 -0.00002 0.00002
H25 0.00096 0.00080 0.00075
H26 0.00000 -0.00006 0.00002
H27 0.04018 0.08968 0.07989
H28 -0.00014 -0.00001 -0.00001
H29 0.00014 -0.00177 0.00845
H30 0.00020 -0.00004 -0.00004
H31 0.00034 -0.00092 -0.00008
H32 -0.00004 -0.00025 -0.00043
H33 0.00009 0.00013 -0.00007
H34 -0.00021 0.00109 -0.00943
H35 -0.00013 0.00001 -0.00019
H36 -0.04040 -0.09093 -0.08067
H37 0.00026 0.00036 -0.00105
H38 -0.00003 -0.00003 0.00000
H39 0.00004 -0.00005 0.00027
H40 0.00009 -0.00023 -0.00017
H41 -0.00004 -0.00004 0.00010
H42 -0.00073 -0.00042 0.00115
Sc1 -0.00007 0.00137 0.00305
Sc2 -0.00030 0.00012 0.00001
Sc3 -0.00015 0.00028 -0.00010
Sc4 0.00022 0.00024 -0.00006
Sc5 -0.00035 0.00033 0.00003
Sc6 -0.00006 0.00038 -0.00082
Sc7 0.00005 0.00007 0.00021
Sc8 0.00007 0.00015 -0.00007
Sc9 0.00001 -0.00013 -0.00021
Sc10 -0.00020 0.00015 0.00020
Sb1 -0.00006 -0.00042 0.00028
Sb2 -0.00018 -0.00005 0.00031
Sb3 -0.00017 -0.00014 0.00008
Sb4 -0.00013 -0.00013 0.00002

H18 moved by -0.00009 0.00230 0.01482
H1 -0.00031 -0.00014 -0.00006
H2 -0.00015 -0.00012 0.00002
H3 -0.00012 0.00006 -0.00007
H4 -0.00014 0.00032 0.00094
H5 -0.00017 -0.00001 0.00016
H6 0.00538 0.00766 0.00501
H7 0.00011 0.00007 -0.00003
H8 -0.00055 0.00187 -0.00813
H9 0.00014 -0.00017 -0.00009
H10 -0.00319 0.00213 -0.00095
H11 0.11706 -0.20868 0.29691
H12 0.00027 -0.00022 0.00003
H13 0.00034 -0.00222 0.00807
H14 0.00093 0.00020 -0.00074
H15 -0.00494 -0.00773 -0.00550
H16 0.00376 -0.00125 0.00043
H17 -0.00016 -0.00006 -0.00052
H18 -0.11676 0.20751 -0.29732
H19 -0.00066 0.00015 -0.00132
H20 0.00010 -0.00021 -0.00017
H21 0.00001 0.00005 0.00079
H22 -0.00019 0.00005 -0.00011
H23 -0.00014 -0.00007 -0.00007
H24 0.00009 -0.00002 0.00002
H25 0.00098 0.00078 0.00078
H26 0.00000 -0.00006 0.00002
H27 0.04005 0.08969 0.07976
H28 -0.00014 0.00000 0.00000
H29 0.00041 -0.00168 0.00914
H30 0.00020 -0.00004 -0.00005
H31 0.00024 -0.00092 0.00001
H32 -0.00005 -0.00027 -0.00045
H33 0.00008 0.00013 -0.00006
H34 -0.00005 0.00150 -0.00957
H35 -0.00015 0.00006 -0.00021
H36 -0.04032 -0.09087 -0.08049
H37 -0.00008 0.00058 -0.00087
H38 -0.00004 -0.00004 0.00001
H39 0.00012 0.00001 0.00029
H40 0.00008 -0.00024 -0.00020
H41 -0.00005 -0.00002 0.00008
H42 -0.00075 -0.00040 0.00114
Sc1 -0.00009 0.00148 0.00299
Sc2 -0.00032 0.00011 0.00001
Sc3 -0.00017 0.00030 -0.00003
Sc4 0.00024 0.00020 0.00006
Sc5 -0.00035 0.00038 0.00001
Sc6 -0.00006 0.00054 -0.00067
Sc7 0.00008 0.00003 0.00019
Sc8 0.00010 0.00016 0.00002
Sc9 0.00001 -0.00024 -0.00011
Sc10 -0.00020 0.00019 0.00018
Sb1 -0.00004 -0.00042 0.00028
Sb2 -0.00018 -0.00002 0.00033
Sb3 -0.00017 0.00003 0.00011
Sb4 -0.00015 -0.00013 -0.00002

H18 moved by 0.00009 -0.00230 -0.01482
H1 -0.00031 -0.00014 0.00000
H2 -0.00009 -0.00008 0.00008
H3 -0.00012 0.00005 -0.00004
H4 -0.00012 0.00026 0.00090
H5 -0.00017 -0.00003 0.00020
H6 0.00526 0.00717 0.00522
H7 0.00007 0.00003 0.00001
H8 -0.00061 0.00188 -0.00786
H9 0.00014 -0.00015 -0.00002
H10 -0.00345 0.00154 -0.00123
H11 -0.10707 0.18924 -0.28557
H12 0.00029 -0.00016 0.00007
H13 0.00067 -0.00260 0.00756
H14 0.00093 0.00016 -0.00089
H15 -0.00476 -0.00730 -0.00586
H16 0.00326 -0.00191 -0.00046
H17 -0.00017 -0.00006 -0.00049
H18 0.10715 -0.18710 0.28710
H19 -0.00074 0.00024 -0.00120
H20 0.00010 -0.00017 -0.00006
H21 -0.00003 0.00008 0.00077
H22 -0.00018 0.00006 -0.00005
H23 -0.00016 -0.00008 -0.00003
H24 0.00009 -0.00002 0.00006
H25 0.00094 0.00073 0.00074
H26 0.00001 -0.00008 0.00005
H27 0.04011 0.08956 0.07989
H28 -0.00014 -0.00001 0.00004
H29 0.00008 -0.00191 0.00854
H30 0.00021 -0.00001 0.00001
H31 0.00057 -0.00095 -0.00036
H32 -0.00005 -0.00019 -0.00033
H33 0.00008 0.00013 -0.00001
H34 0.00000 0.00139 -0.00921
H35 -0.00013 0.00003 -0.00018
H36 -0.04035 -0.09075 -0.08069
H37 0.00046 0.00007 -0.00109
H38 -0.00002 -0.00004 0.00004
H39 0.00008 -0.00008 0.00017
H40 0.00007 -0.00029 -0.00013
H41 -0.00004 -0.00005 0.00019
H42 -0.00070 -0.00038 0.00111
Sc1 -0.00012 0.00161 0.00337
Sc2 -0.00027 0.00014 -0.00015
Sc3 -0.00016 0.00022 -0.00029
Sc4 0.00014 0.00005 -0.00011
Sc5 -0.00036 0.00029 -0.00011
Sc6 0.00007 0.00068 -0.00022
Sc7 0.00001 0.00008 0.00007
Sc8 0.00007 0.00010 -0.00025
Sc9 0.00011 -0.00028 -0.00024
Sc10 -0.00022 0.00017 -0.00005
Sb1 -0.00018 -0.00060 0.00043
Sb2 -0.00016 -0.00003 0.00017
Sb3 0.00004 -0.00041 0.00026
Sb4 -0.00014 -0.00010 0.00010

H19 moved by 0.01500 0.00001 -0.00037
H1 -0.00031 -0.00008 0.00002
H2 -0.00068 -0.00162 -0.00086
H3 -0.00033 0.00010 0.00003
H4 -0.00013 0.00028 0.00092
H5 -0.00014 0.00000 0.00012
H6 0.00531 0.00742 0.00507
H7 0.00360 0.00103 -0.00574
H8 -0.00058 0.00187 -0.00800
H9 0.00015 -0.00005 -0.00011
H10 -0.00105 0.00156 -0.00144
H11 0.00047 -0.00067 0.00144
H12 -0.00041 0.00091 0.00153
H13 0.00050 -0.00241 0.00782
H14 0.00422 -0.00020 -0.00064
H15 -0.00482 -0.00748 -0.00569
H16 0.00390 0.00001 -0.00175
H17 -0.00001 -0.00046 -0.00127
H18 -0.00029 0.00114 -0.00087
H19 -0.05565 0.00846 0.00335
H20 0.00010 -0.00013 -0.00011
H21 -0.00001 0.00006 0.00078
H22 -0.00014 0.00003 0.00011
H23 -0.00010 0.00002 0.00059
H24 -0.00004 0.00059 -0.00020
H25 0.00096 0.00075 0.00076
H26 -0.00005 -0.00003 0.00001
H27 0.04009 0.08963 0.07988
H28 0.00060 0.00005 -0.00001
H29 0.00025 -0.00180 0.00884
H30 0.00023 0.00005 0.00015
H31 0.00091 -0.00027 0.00071
H32 -0.00003 -0.00023 -0.00037
H33 -0.00007 -0.00051 0.00045
H34 -0.00003 0.00145 -0.00939
H35 0.00651 -0.00315 0.00520
H36 -0.04035 -0.09086 -0.08060
H37 0.00068 -0.00043 -0.00025
H38 0.00003 0.00028 0.00054
H39 0.00006 -0.00003 0.00021
H40 0.00431 -0.00012 0.00057
H41 -0.00003 -0.00004 0.00021
H42 -0.00072 -0.00039 0.00113
Sc1 0.01541 -0.00679 -0.00433
Sc2 0.00009 0.00006 0.00212
Sc3 -0.00027 0.00025 -0.00025
Sc4 -0.00154 0.00065 -0.00023
Sc5 0.00061 -0.00031 -0.00061
Sc6 0.00705 0.00207 -0.00031
Sc7 0.00004 0.00017 -0.00062
Sc8 0.00021 0.00014 -0.00017
Sc9 0.01179 -0.00067 0.00051
Sc10 -0.00102 0.00039 -0.00053
Sb1 -0.00128 0.00054 0.00041
Sb2 -0.00027 -0.00007 0.00016
Sb3 0.00231 -0.00098 0.00067
Sb4 -0.00005 -0.00022 0.00003

H19 moved by -0.01500 -0.00001 0.00037
H1 -0.00030 -0.00020 -0.00007
H2 0.00041 0.00138 0.00093
H3 0.00009 0.00001 -0.00012
H4 -0.00013 0.00030 0.00092
H5 -0.00020 -0.00004 0.00024
H6 0.00533 0.00742 0.00515
H7 -0.00341 -0.00095 0.00566
H8 -0.00059 0.00188 -0.00799
H9 0.00013 -0.00026 -0.00001
H10 -0.00559 0.00211 -0.00071
H11 0.00052 -0.00064 0.00148
H12 0.00097 -0.00108 -0.00125
H13 0.00052 -0.00242 0.00781
H14 -0.00236 0.00058 -0.00099
H15 -0.00488 -0.00756 -0.00567
H16 0.00311 -0.00317 0.00176
H17 -0.00033 0.00035 0.00024
H18 -0.00033 0.00110 -0.00094
H19 0.05437 -0.00636 -0.00531
H20 0.00009 -0.00025 -0.00011
H21 0.00000 0.00006 0.00078
H22 -0.00023 0.00007 -0.00026
H23 -0.00019 -0.00022 -0.00069
H24 0.00020 -0.00062 0.00028
H25 0.00096 0.00076 0.00076
H26 0.00006 -0.00011 0.00007
H27 0.04007 0.08963 0.07977
H28 -0.00088 -0.00006 0.00004
H29 0.00024 -0.00179 0.00885
H30 0.00018 -0.00010 -0.00019
H31 -0.00010 -0.00159 -0.00104
H32 -0.00007 -0.00022 -0.00041
H33 0.00025 0.00077 -0.00052
H34 -0.00002 0.00144 -0.00939
H35 -0.00681 0.00326 -0.00566
H36 -0.04032 -0.09077 -0.08058
H37 -0.00030 0.00108 -0.00169
H38 -0.00009 -0.00037 -0.00048
H39 0.00014 -0.00004 0.00025
H40 -0.00417 -0.00039 -0.00090
H41 -0.00005 -0.00004 0.00006
H42 -0.00073 -0.00039 0.00112
Sc1 -0.01449 0.00891 0.01017
Sc2 -0.00066 0.00019 -0.00226
Sc3 -0.00006 0.00026 -0.00007
Sc4 0.00191 -0.00041 0.00019
Sc5 -0.00129 0.00096 0.00045
Sc6 -0.00820 -0.00168 -0.00076
Sc7 0.00004 -0.00006 0.00088
Sc8 -0.00003 0.00012 -0.00005
Sc9 -0.01166 0.00013 -0.00081
Sc10 0.00057 -0.00003 0.00067
Sb1 0.00104 -0.00153 0.00031
Sb2 -0.00007 0.00002 0.00034
Sb3 -0.00243 0.00059 -0.00030
Sb4 -0.00023 -0.00002 0.00004

H19 moved by 0.00353 0.01458 -0.00015
H1 -0.00029 0.00035 0.00015
H2 -0.00042 0.00050 0.00047
H3 -0.00013 -0.00086 -0.00214
H4 -0.00014 0.00031 0.00090
H5 -0.00018 0.00023 -0.00006
H6 0.00530 0.00741 0.00505
H7 0.00311 0.00072 -0.00437
H8 -0.00058 0.00187 -0.00799
H9 0.00007 -0.00005 0.00042
H10 -0.00252 0.00134 -0.00079
H11 0.00048 -0.00067 0.00145
H12 0.00060 0.00514 0.00741
H13 0.00051 -0.00241 0.00781
H14 0.00184 -0.00103 -0.00073
H15 -0.00481 -0.00747 -0.00566
H16 0.00363 -0.00089 -0.00083
H17 -0.00022 -0.00011 0.00002
H18 -0.00029 0.00113 -0.00094
H19 -0.00609 -0.04768 0.00004
H20 0.00010 -0.00012 -0.00006
H21 0.00001 0.00003 0.00078
H22 -0.00019 0.00064 -0.00006
H23 0.00034 0.00490 0.00059
H24 0.00074 0.00076 -0.00090
H25 0.00097 0.00077 0.00074
H26 0.00004 0.00024 -0.00038
H27 0.04008 0.08962 0.07980
H28 -0.00003 -0.00021 -0.00024
H29 0.00025 -0.00179 0.00884
H30 0.00026 0.00005 0.00066
H31 0.00058 -0.00092 -0.00007
H32 -0.00004 -0.00023 -0.00039
H33 -0.00136 0.00042 -0.00090
H34 -0.00003 0.00144 -0.00939
H35 -0.00181 0.00026 -0.00145
H36 -0.04034 -0.09079 -0.08057
H37 0.00011 0.00032 -0.00104
H38 0.00007 0.00021 0.00051
H39 0.00009 -0.00004 0.00024
H40 -0.00013 -0.00068 0.00335
H41 -0.00004 0.00005 0.00015
H42 -0.00073 -0.00042 0.00112
Sc1 -0.00059 0.01682 0.00707
Sc2 -0.00052 0.00070 0.00215
Sc3 -0.00018 0.00019 -0.00032
Sc4 0.00020 0.00053 -0.00168
Sc5 -0.00066 -0.00166 -0.00220
Sc6 0.00038 0.01018 -0.00101
Sc7 0.00044 0.00016 0.00112
Sc8 0.00009 0.00000 -0.00024
Sc9 0.00155 0.00577 -0.00649
Sc10 0.00018 -0.00188 -0.00136
Sb1 0.00130 0.00493 0.00096
Sb2 -0.00025 -0.00020 0.00026
Sb3 -0.00063 0.00225 0.00019
Sb4 -0.00010 -0.00017 0.00000

H19 moved by -0.00353 -0.01458 0.00015
H1 -0.00032 -0.00063 -0.00020
H2 0.00019 -0.00069 -0.00036
H3 -0.00011 0.00095 0.00199
H4 -0.00012 0.00027 0.00094
H5 -0.00016 -0.00028 0.00042
H6 0.00534 0.00744 0.00518
H7 -0.00299 -0.00066 0.00440
H8 -0.00058 0.00188 -0.00800
H9 0.00021 -0.00027 -0.00054
H10 -0.00409 0.00235 -0.00139
H11 0.00051 -0.00065 0.00147
H12 -0.00003 -0.00545 -0.00732
H13 0.00051 -0.00241 0.00782
H14 0.00002 0.00138 -0.00090
H15 -0.00489 -0.00756 -0.00570
H16 0.00341 -0.00223 0.00080
H17 -0.00012 0.00000 -0.00103
H18 -0.00033 0.00111 -0.00087
H19 0.00538 0.04769 -0.00140
H20 0.00009 -0.00026 -0.00017
H21 -0.00002 0.00009 0.00078
H22 -0.00018 -0.00054 -0.00010
H23 -0.00063 -0.00504 -0.00070
H24 -0.00055 -0.00081 0.00098
H25 0.00095 0.00074 0.00078
H26 -0.00003 -0.00038 0.00045
H27 0.04007 0.08963 0.07985
H28 -0.00026 0.00019 0.00028
H29 0.00024 -0.00180 0.00885
H30 0.00015 -0.00011 -0.00071
H31 0.00022 -0.00096 -0.00028
H32 -0.00006 -0.00023 -0.00039
H33 0.00148 -0.00018 0.00083
H34 -0.00002 0.00145 -0.00939
H35 0.00169 -0.00026 0.00117
H36 -0.04033 -0.09084 -0.08061
H37 0.00025 0.00035 -0.00092
H38 -0.00012 -0.00029 -0.00045
H39 0.00010 -0.00004 0.00023
H40 0.00025 0.00015 -0.00374
H41 -0.00005 -0.00013 0.00012
H42 -0.00072 -0.00037 0.00112
Sc1 0.00070 -0.01389 -0.00082
Sc2 -0.00009 -0.00044 -0.00231
Sc3 -0.00014 0.00033 0.00000
Sc4 0.00019 -0.00024 0.00166
Sc5 -0.00005 0.00233 0.00209
Sc6 -0.00133 -0.00967 -0.00002
Sc7 -0.00034 -0.00005 -0.00086
Sc8 0.00008 0.00025 0.00002
Sc9 -0.00149 -0.00505 0.00520
Sc10 -0.00059 0.00226 0.00152
Sb1 -0.00149 -0.00596 -0.00024
Sb2 -0.00009 0.00015 0.00024
Sb3 0.00045 -0.00258 0.00017
Sb4 -0.00018 -0.00006 0.00008

H19 moved by -0.00009 0.00230 0.01482
H1 -0.00030 0.00015 0.00025
H2 -0.00034 -0.00019 -0.00028
H3 -0.00007 0.00032 -0.00019
H4 -0.00014 0.00031 0.00092
H5 -0.00022 -0.00003 0.00017
H6 0.00534 0.00745 0.00522
H7 -0.00281 -0.00120 0.00243
H8 -0.00059 0.00189 -0.00802
H9 0.00001 -0.00008 0.00001
H10 -0.00547 0.00213 -0.00075
H11 0.00048 -0.00059 0.00144
H12 0.00050 0.00797 0.00586
H13 0.00051 -0.00242 0.00785
H14 0.00071 0.00000 -0.00164
H15 -0.00488 -0.00759 -0.00574
H16 0.00205 -0.00336 0.00188
H17 -0.00027 0.00011 -0.00015
H18 -0.00027 0.00101 -0.00096
H19 0.00387 -0.00816 -0.04563
H20 0.00008 -0.00019 0.00007
H21 0.00001 0.00006 0.00079
H22 -0.00020 0.00001 -0.00015
H23 -0.00005 -0.00163 -0.00019
H24 0.00002 -0.00009 0.00009
H25 0.00098 0.00077 0.00075
H26 0.00007 -0.00004 0.00002
H27 0.04008 0.08965 0.07993
H28 -0.00035 -0.00005 -0.00017
H29 0.00024 -0.00180 0.00887
H30 0.00032 -0.00001 0.00012
H31 0.00138 -0.00018 0.00079
H32 -0.00004 -0.00024 -0.00036
H33 0.00011 0.00014 -0.00023
H34 -0.00002 0.00145 -0.00941
H35 0.00283 -0.00168 0.00036
H36 -0.04036 -0.09089 -0.08066
H37 0.00086 -0.00061 -0.00005
H38 0.00013 -0.00014 0.00023
H39 0.00008 -0.00003 0.00019
H40 -0.00076 -0.00053 -0.00076
H41 -0.00003 -0.00005 0.00020
H42 -0.00075 -0.00041 0.00113
Sc1 -0.00435 0.00938 0.01486
Sc2 -0.00047 -0.00002 -0.00064
Sc3 -0.00004 0.00032 -0.00032
Sc4 0.00030 0.00017 0.00179
Sc5 -0.00004 -0.00078 -0.00113
Sc6 0.00271 0.00498 0.01092
Sc7 -0.00003 0.00027 0.00009
Sc8 -0.00003 0.00018 -0.00034
Sc9 0.00058 -0.00539 0.01146
Sc10 -0.00053 0.00037 0.00068
Sb1 0.00059 -0.00141 -0.00089
Sb2 -0.00023 -0.00006 0.00044
Sb3 -0.00107 0.00080 -0.00129
Sb4 -0.00011 -0.00005 0.00008

H19 moved by 0.00009 -0.00230 -0.01482
H1 -0.00031 -0.00043 -0.00031
H2 0.00011 0.00000 0.00038
H3 -0.00017 -0.00022 0.00009
H4 -0.00011 0.00027 0.00092
H5 -0.00012 -0.00002 0.00020
H6 0.00530 0.00739 0.00500
H7 0.00303 0.00131 -0.00245
H8 -0.00058 0.00187 -0.00798
H9 0.00028 -0.00024 -0.00013
H10 -0.00118 0.00154 -0.00141
H11 0.00051 -0.00073 0.00148
H12 0.00006 -0.00848 -0.00580
H13 0.00050 -0.00241 0.00778
H14 0.00116 0.00036 0.00001
H15 -0.00482 -0.00744 -0.00562
H16 0.00490 0.00019 -0.00187
H17 -0.00007 -0.00022 -0.00086
H18 -0.00034 0.00123 -0.00086
H19 -0.00545 0.00853 0.04289
H20 0.00012 -0.00019 -0.00030
H21 -0.00002 0.00007 0.00077
H22 -0.00018 0.00009 -0.00001
H23 -0.00025 0.00149 0.00008
H24 0.00016 0.00005 -0.00001
H25 0.00094 0.00074 0.00077
H26 -0.00006 -0.00011 0.00005
H27 0.04008 0.08961 0.07971
H28 0.00007 0.00004 0.00022
H29 0.00025 -0.00179 0.00881
H30 0.00008 -0.00004 -0.00016
H31 -0.00054 -0.00169 -0.00110
H32 -0.00006 -0.00021 -0.00042
H33 0.00005 0.00013 0.00016
H34 -0.00003 0.00144 -0.00938
H35 -0.00309 0.00178 -0.00072
H36 -0.04031 -0.09074 -0.08052
H37 -0.00047 0.00125 -0.00188
H38 -0.00019 0.00006 -0.00017
H39 0.00011 -0.00004 0.00028
H40 0.00090 0.00000 0.00045
H41 -0.00005 -0.00003 0.00007
H42 -0.00070 -0.00038 0.00111
Sc1 0.00435 -0.00644 -0.00845
Sc2 -0.00011 0.00028 0.00048
Sc3 -0.00028 0.00020 -0.00001
Sc4 0.00009 0.00010 -0.00184
Sc5 -0.00066 0.00143 0.00101
Sc6 -0.00271 -0.00376 -0.01171
Sc7 0.00012 -0.00016 0.00017
Sc8 0.00021 0.00008 0.00011
Sc9 -0.00047 0.00516 -0.01183
Sc10 0.00011 -0.00002 -0.00055
Sb1 -0.00080 0.00039 0.00160
Sb2 -0.00011 0.00001 0.00006
Sb3 0.00093 -0.00116 0.00167
Sb4 -0.00017 -0.00018 0.00000

H20 moved by 0.01500 0.00001 -0.00037
H1 -0.00105 0.00008 0.00025
H2 -0.00010 -0.00002 0.00006
H3 -0.00014 0.00016 -0.00032
H4 -0.00092 0.00134 -0.00221
H5 -0.00037 -0.00176 0.00176
H6 0.00528 0.00741 0.00518
H7 0.00006 0.00004 -0.00002
H8 -0.00071 0.00187 -0.00801
H9 0.00021 0.00041 0.00183
H10 -0.00330 0.00184 -0.00109
H11 0.00054 -0.00067 0.00146
H12 0.00030 -0.00022 -0.00002
H13 0.00057 -0.00240 0.00782
H14 0.00094 0.00017 -0.00081
H15 -0.00479 -0.00750 -0.00575
H16 0.00351 -0.00156 -0.00001
H17 -0.00024 -0.00001 -0.00045
H18 -0.00033 0.00112 -0.00091
H19 -0.00069 0.00019 -0.00129
H20 -0.08614 0.00122 0.00223
H21 0.00388 -0.00300 0.00188
H22 0.00451 0.00012 -0.00015
H23 -0.00006 -0.00015 -0.00010
H24 -0.00008 -0.00001 0.00002
H25 0.00051 -0.00026 0.00403
H26 -0.00002 0.00206 -0.00179
H27 0.04009 0.08964 0.07974
H28 -0.00019 -0.00016 0.00017
H29 -0.00003 -0.00177 0.00887
H30 0.00003 -0.00057 -0.00236
H31 0.00039 -0.00094 -0.00016
H32 0.00000 -0.00021 -0.00037
H33 0.00011 0.00009 0.00004
H34 0.00024 0.00143 -0.00938
H35 -0.00009 0.00002 -0.00019
H36 -0.04035 -0.09083 -0.08046
H37 0.00019 0.00033 -0.00099
H38 0.00017 -0.00022 -0.00010
H39 0.00017 -0.00005 0.00023
H40 0.00016 -0.00024 -0.00014
H41 0.00460 0.00016 0.00010
H42 0.00384 0.00294 -0.00060
Sc1 -0.00004 0.00152 0.00323
Sc2 0.00219 0.00010 -0.00001
Sc3 0.03390 0.01768 0.00853
Sc4 0.00022 0.00013 -0.00008
Sc5 0.00034 0.00039 0.00013
Sc6 -0.00004 0.00062 -0.00037
Sc7 -0.00165 0.00017 0.00022
Sc8 0.03300 -0.02090 -0.00984
Sc9 0.00002 -0.00018 -0.00009
Sc10 -0.00122 0.00006 -0.00026
Sb1 -0.00014 -0.00051 0.00036
Sb2 -0.00120 0.00149 -0.00035
Sb3 -0.00004 -0.00019 0.00022
Sb4 0.00399 -0.00050 0.00030

H20 moved by -0.01500 -0.00001 0.00037
H1 0.00044 -0.00047 -0.00056
H2 -0.00014 -0.00018 0.00003
H3 -0.00010 -0.00005 0.00022
H4 0.00065 -0.00078 0.00408
H5 0.00002 0.00169 -0.00138
H6 0.00536 0.00743 0.00505
H7 0.00012 0.00007 0.00000
H8 -0.00045 0.00189 -0.00798
H9 0.00003 -0.00075 -0.00193
H10 -0.00333 0.00185 -0.00108
H11 0.00045 -0.00065 0.00145
H12 0.00026 -0.00016 0.00012
H13 0.00045 -0.00242 0.00781
H14 0.00093 0.00019 -0.00082
H15 -0.00491 -0.00753 -0.00561
H16 0.00352 -0.00158 -0.00001
H17 -0.00009 -0.00010 -0.00056
H18 -0.00028 0.00112 -0.00091
H19 -0.00071 0.00019 -0.00124
H20 0.08628 -0.00388 -0.00471
H21 -0.00394 0.00320 -0.00035
H22 -0.00488 -0.00002 -0.00001
H23 -0.00024 -0.00001 -0.00001
H24 0.00026 -0.00003 0.00005
H25 0.00142 0.00175 -0.00248
H26 0.00004 -0.00223 0.00188
H27 0.04007 0.08962 0.07991
H28 -0.00009 0.00015 -0.00012
H29 0.00052 -0.00182 0.00883
H30 0.00043 0.00050 0.00234
H31 0.00041 -0.00093 -0.00018
H32 -0.00010 -0.00024 -0.00041
H33 0.00005 0.00018 -0.00011
H34 -0.00029 0.00146 -0.00940
H35 -0.00018 0.00008 -0.00020
H36 -0.04031 -0.09079 -0.08072
H37 0.00018 0.00032 -0.00097
H38 -0.00022 0.00013 0.00016
H39 0.00003 -0.00003 0.00024
H40 0.00000 -0.00029 -0.00019
H41 -0.00468 -0.00027 0.00016
H42 -0.00521 -0.00364 0.00281
Sc1 -0.00017 0.00155 0.00313
Sc2 -0.00278 0.00012 -0.00013
Sc3 -0.03203 -0.01607 -0.00769
Sc4 0.00017 0.00012 0.00003
Sc5 -0.00105 0.00034 -0.00018
Sc6 0.00006 0.00060 -0.00053
Sc7 0.00173 -0.00005 0.00000
Sc8 -0.03501 0.02243 0.01087
Sc9 0.00010 -0.00034 -0.00026
Sc10 0.00080 0.00030 0.00042
Sb1 -0.00009 -0.00051 0.00035
Sb2 0.00087 -0.00157 0.00082
Sb3 -0.00010 -0.00017 0.00015
Sb4 -0.00427 0.00029 -0.00021

H20 moved by 0.00353 0.01458 -0.00015
H1 -0.00030 -0.00112 0.00060
H2 -0.00019 -0.00009 0.00020
H3 -0.00009 0.00013 -0.00034
H4 -0.00101 0.00205 0.00035
H5 -0.00175 -0.00124 -0.00031
H6 0.00531 0.00738 0.00509
H7 0.00010 0.00007 -0.00035
H8 -0.00061 0.00180 -0.00801
H9 0.00017 0.00042 0.00071
H10 -0.00331 0.00184 -0.00109
H11 0.00051 -0.00069 0.00150
H12 0.00032 -0.00018 0.00007
H13 0.00052 -0.00238 0.00778
H14 0.00089 0.00022 -0.00082
H15 -0.00483 -0.00748 -0.00565
H16 0.00352 -0.00156 0.00000
H17 -0.00007 -0.00011 -0.00054
H18 -0.00031 0.00116 -0.00093
H19 -0.00065 0.00025 -0.00128
H20 -0.01860 -0.03110 -0.01691
H21 -0.00032 -0.00096 0.00032
H22 0.00094 -0.00148 0.00277
H23 -0.00007 -0.00007 0.00013
H24 0.00003 0.00002 -0.00011
H25 0.00182 0.00209 0.00146
H26 0.00147 -0.00048 -0.00126
H27 0.04007 0.08959 0.07973
H28 -0.00021 -0.00002 -0.00023
H29 0.00022 -0.00100 0.00939
H30 -0.00010 0.00032 -0.00015
H31 0.00040 -0.00094 -0.00017
H32 -0.00001 -0.00028 -0.00040
H33 0.00009 0.00000 0.00054
H34 0.00003 0.00123 -0.00902
H35 -0.00014 -0.00005 -0.00023
H36 -0.04034 -0.09080 -0.08048
H37 0.00018 0.00035 -0.00098
H38 -0.00009 -0.00011 0.00000
H39 0.00008 0.00004 0.00021
H40 0.00009 -0.00022 0.00004
H41 0.00086 -0.00013 0.00016
H42 0.00122 -0.00031 -0.00015
Sc1 -0.00008 0.00152 0.00316
Sc2 0.00017 -0.00139 0.00350
Sc3 0.01770 0.01764 0.00686
Sc4 0.00042 0.00041 -0.00008
Sc5 -0.00020 0.00107 0.00010
Sc6 -0.00001 0.00050 -0.00060
Sc7 0.00032 0.00136 0.00059
Sc8 -0.00413 0.00965 0.00438
Sc9 -0.00022 0.00002 -0.00030
Sc10 -0.00040 -0.00080 -0.00102
Sb1 -0.00013 -0.00044 0.00038
Sb2 0.00045 0.00367 0.00147
Sb3 -0.00007 -0.00019 0.00015
Sb4 0.00032 0.00082 -0.00025

H20 moved by -0.00353 -0.01458 0.00015
H1 -0.00031 0.00078 -0.00075
H2 -0.00005 -0.00011 -0.00011
H3 -0.00015 -0.00003 0.00023
H4 0.00075 -0.00148 0.00147
H5 0.00144 0.00119 0.00069
H6 0.00533 0.00746 0.00514
H7 0.00009 0.00002 0.00033
H8 -0.00055 0.00195 -0.00798
H9 0.00012 -0.00074 -0.00082
H10 -0.00332 0.00185 -0.00109
H11 0.00049 -0.00063 0.00141
H12 0.00024 -0.00019 0.00003
H13 0.00050 -0.00244 0.00785
H14 0.00098 0.00014 -0.00080
H15 -0.00487 -0.00755 -0.00571
H16 0.00351 -0.00158 -0.00002
H17 -0.00026 0.00000 -0.00048
H18 -0.00031 0.00108 -0.00088
H19 -0.00076 0.00014 -0.00125
H20 0.01787 0.03105 0.01647
H21 0.00034 0.00107 0.00125
H22 -0.00128 0.00158 -0.00290
H23 -0.00023 -0.00009 -0.00023
H24 0.00015 -0.00005 0.00018
H25 0.00011 -0.00057 0.00005
H26 -0.00150 0.00035 0.00135
H27 0.04009 0.08966 0.07991
H28 -0.00007 0.00001 0.00027
H29 0.00027 -0.00260 0.00827
H30 0.00051 -0.00037 0.00010
H31 0.00040 -0.00092 -0.00017
H32 -0.00009 -0.00017 -0.00038
H33 0.00007 0.00026 -0.00061
H34 -0.00008 0.00166 -0.00976
H35 -0.00014 0.00015 -0.00017
H36 -0.04033 -0.09083 -0.08070
H37 0.00018 0.00031 -0.00098
H38 0.00003 0.00002 0.00005
H39 0.00011 -0.00012 0.00025
H40 0.00007 -0.00030 -0.00036
H41 -0.00094 0.00007 0.00011
H42 -0.00265 -0.00049 0.00239
Sc1 -0.00013 0.00156 0.00320
Sc2 -0.00076 0.00166 -0.00371
Sc3 -0.01730 -0.01708 -0.00680
Sc4 -0.00003 -0.00016 0.00004
Sc5 -0.00050 -0.00038 -0.00019
Sc6 0.00003 0.00072 -0.00030
Sc7 -0.00023 -0.00122 -0.00029
Sc8 0.00442 -0.00971 -0.00468
Sc9 0.00034 -0.00055 -0.00005
Sc10 -0.00003 0.00113 0.00115
Sb1 -0.00009 -0.00058 0.00033
Sb2 -0.00079 -0.00368 -0.00093
Sb3 -0.00008 -0.00017 0.00021
Sb4 -0.00060 -0.00109 0.00032

H20 moved by -0.00009 0.00230 0.01482
H1 -0.00030 0.00472 0.01020
H2 -0.00009 -0.00011 0.00036
H3 -0.00009 0.00001 -0.00018
H4 -0.00160 0.00089 -0.00088
H5 -0.00026 -0.00008 0.00049
H6 0.00526 0.00732 0.00506
H7 0.00011 -0.00026 0.00015
H8 -0.00059 0.00180 -0.00779
H9 0.00103 0.00069 0.00030
H10 -0.00332 0.00185 -0.00109
H11 0.00051 -0.00068 0.00155
H12 0.00030 0.00008 0.00058
H13 0.00051 -0.00234 0.00755
H14 0.00094 0.00022 -0.00066
H15 -0.00479 -0.00741 -0.00566
H16 0.00352 -0.00154 0.00003
H17 0.00000 0.00005 -0.00057
H18 -0.00032 0.00118 -0.00097
H19 -0.00069 0.00026 -0.00109
H20 0.00325 -0.02350 -0.05270
H21 0.00475 -0.00272 0.00185
H22 -0.00008 -0.00095 0.00088
H23 -0.00017 -0.00008 0.00029
H24 0.00007 -0.00019 0.00082
H25 0.00234 0.00140 -0.00119
H26 0.00017 -0.00033 0.00040
H27 0.04005 0.08954 0.07974
H28 -0.00020 0.00002 -0.00002
H29 0.00028 -0.00055 0.00930
H30 -0.00072 0.00070 0.00038
H31 0.00042 -0.00095 -0.00017
H32 -0.00001 -0.00023 -0.00008
H33 0.00009 -0.00004 0.00018
H34 0.00000 0.00121 -0.00833
H35 -0.00014 -0.00010 -0.00026
H36 -0.04032 -0.09074 -0.08058
H37 0.00019 0.00039 -0.00092
H38 -0.00025 0.00033 -0.00006
H39 0.00006 -0.00016 0.00003
H40 0.00007 -0.00019 0.00002
H41 -0.00022 0.00022 -0.00068
H42 -0.00610 -0.00320 0.00283
Sc1 -0.00021 0.00164 0.00289
Sc2 -0.00024 0.00224 -0.00108
Sc3 0.01303 0.00973 0.02064
Sc4 -0.00002 0.00044 -0.00007
Sc5 -0.00045 -0.00236 -0.00193
Sc6 0.00009 0.00050 -0.00090
Sc7 -0.00001 0.00020 -0.00005
Sc8 -0.01526 0.01262 0.02370
Sc9 0.00029 -0.00006 -0.00020
Sc10 -0.00017 -0.00028 -0.00121
Sb1 -0.00021 -0.00048 0.00059
Sb2 -0.00031 -0.00048 -0.00073
Sb3 0.00006 -0.00019 0.00033
Sb4 -0.00023 -0.00005 -0.00110

H20 moved by 0.00009 -0.00230 -0.01482
H1 -0.00031 -0.00490 -0.01007
H2 -0.00014 -0.00009 -0.00026
H3 -0.00015 0.00009 0.00005
H4 0.00145 -0.00037 0.00274
H5 -0.00009 0.00005 -0.00015
H6 0.00538 0.00753 0.00517
H7 0.00008 0.00035 -0.00017
H8 -0.00057 0.00196 -0.00821
H9 -0.00073 -0.00100 -0.00042
H10 -0.00331 0.00184 -0.00108
H11 0.00048 -0.00063 0.00136
H12 0.00026 -0.00046 -0.00047
H13 0.00051 -0.00248 0.00809
H14 0.00093 0.00014 -0.00097
H15 -0.00490 -0.00762 -0.00570
H16 0.00351 -0.00161 -0.00004
H17 -0.00033 -0.00015 -0.00045
H18 -0.00030 0.00106 -0.00084
H19 -0.00072 0.00013 -0.00144
H20 -0.00289 0.02257 0.05226
H21 -0.00490 0.00293 -0.00027
H22 -0.00029 0.00104 -0.00105
H23 -0.00013 -0.00007 -0.00040
H24 0.00011 0.00015 -0.00074
H25 -0.00053 0.00004 0.00275
H26 -0.00014 0.00020 -0.00035
H27 0.04011 0.08972 0.07990
H28 -0.00008 -0.00004 0.00005
H29 0.00021 -0.00308 0.00835
H30 0.00111 -0.00074 -0.00043
H31 0.00039 -0.00092 -0.00016
H32 -0.00010 -0.00022 -0.00071
H33 0.00007 0.00030 -0.00025
H34 -0.00006 0.00166 -0.01048
H35 -0.00013 0.00019 -0.00014
H36 -0.04034 -0.09088 -0.08060
H37 0.00018 0.00027 -0.00103
H38 0.00019 -0.00040 0.00011
H39 0.00014 0.00009 0.00043
H40 0.00009 -0.00033 -0.00035
H41 0.00014 -0.00030 0.00096
H42 0.00482 0.00251 -0.00057
Sc1 -0.00001 0.00144 0.00348
Sc2 -0.00034 -0.00199 0.00098
Sc3 -0.01283 -0.00904 -0.02099
Sc4 0.00041 -0.00018 0.00003
Sc5 -0.00025 0.00301 0.00184
Sc6 -0.00007 0.00072 0.00001
Sc7 0.00009 -0.00011 0.00033
Sc8 0.01474 -0.01208 -0.02386
Sc9 -0.00016 -0.00045 -0.00014
Sc10 -0.00025 0.00065 0.00135
Sb1 -0.00001 -0.00054 0.00012
Sb2 -0.00003 0.00040 0.00120
Sb3 -0.00021 -0.00017 0.00003
Sb4 -0.00006 -0.00018 0.00117

H21 moved by 0.01500 0.00001 -0.00037
H1 -0.00054 0.00008 0.00085
H2 -0.00007 -0.00007 0.00008
H3 -0.00012 0.00004 -0.00012
H4 0.26353 -0.24187 -0.02273
H5 -0.00003 -0.00004 0.00036
H6 0.00533 0.00753 0.00533
H7 0.00009 0.00002 0.00001
H8 -0.00051 0.00193 -0.00789
H9 0.00034 -0.00002 0.00013
H10 -0.00331 0.00185 -0.00109
H11 0.00056 -0.00064 0.00142
H12 0.00029 -0.00016 0.00013
H13 0.00061 -0.00227 0.00778
H14 0.00094 0.00020 -0.00081
H15 -0.00486 -0.00761 -0.00587
H16 0.00351 -0.00157 0.00000
H17 -0.00031 -0.00006 -0.00045
H18 -0.00034 0.00111 -0.00088
H19 -0.00071 0.00021 -0.00125
H20 0.00410 -0.00145 0.00496
H21 -0.27464 0.24484 0.01438
H22 0.00032 0.00006 -0.00043
H23 -0.00017 -0.00007 -0.00005
H24 0.00007 -0.00004 0.00016
H25 0.00091 0.00070 0.00114
H26 0.00003 0.00031 -0.00036
H27 0.04008 0.08964 0.07981
H28 -0.00015 -0.00006 0.00004
H29 0.00019 -0.00174 0.00889
H30 0.00010 -0.00057 -0.00070
H31 0.00040 -0.00092 -0.00017
H32 0.00013 -0.00058 -0.00037
H33 0.00006 0.00017 -0.00009
H34 0.00001 0.00150 -0.00929
H35 -0.00013 0.00007 -0.00022
H36 -0.04035 -0.09085 -0.08061
H37 0.00019 0.00031 -0.00098
H38 0.00014 0.00004 0.00009
H39 0.00023 0.00006 0.00043
H40 0.00009 -0.00026 -0.00018
H41 0.00123 0.00094 -0.00171
H42 0.00052 -0.00013 0.00099
Sc1 -0.00013 0.00154 0.00314
Sc2 0.00009 0.00041 -0.00045
Sc3 -0.00195 -0.00009 -0.00103
Sc4 0.00012 0.00015 -0.00003
Sc5 -0.00032 -0.00002 -0.00048
Sc6 0.00002 0.00058 -0.00052
Sc7 -0.00052 -0.00046 0.00054
Sc8 0.00551 -0.00109 0.00694
Sc9 0.00014 -0.00026 -0.00018
Sc10 -0.00049 0.00019 0.00020
Sb1 -0.00012 -0.00053 0.00034
Sb2 -0.00048 -0.00004 0.00050
Sb3 -0.00005 -0.00018 0.00021
Sb4 0.00046 -0.00091 0.00005

H21 moved by -0.01500 -0.00001 0.00037
H1 -0.00006 -0.00037 -0.00091
H2 -0.00017 -0.00013 0.00001
H3 -0.00012 0.00006 0.00001
H4 -0.25357 0.22100 0.02298
H5 -0.00030 -0.00001 0.00000
H6 0.00531 0.00731 0.00489
H7 0.00010 0.00007 -0.00004
H8 -0.00065 0.00182 -0.00810
H9 -0.00006 -0.00031 -0.00025
H10 -0.00331 0.00184 -0.00108
H11 0.00043 -0.00068 0.00149
H12 0.00027 -0.00022 -0.00003
H13 0.00041 -0.00256 0.00785
H14 0.00092 0.00016 -0.00082
H15 -0.00484 -0.00742 -0.00548
H16 0.00352 -0.00157 -0.00002
H17 -0.00001 -0.00005 -0.00057
H18 -0.00027 0.00113 -0.00093
H19 -0.00070 0.00018 -0.00128
H20 -0.00392 0.00105 -0.00519
H21 0.26465 -0.22323 -0.01096
H22 -0.00070 0.00004 0.00027
H23 -0.00013 -0.00008 -0.00006
H24 0.00011 0.00000 -0.00009
H25 0.00097 0.00079 0.00037
H26 -0.00002 -0.00045 0.00044
H27 0.04008 0.08961 0.07983
H28 -0.00014 0.00004 0.00000
H29 0.00030 -0.00186 0.00880
H30 0.00031 0.00052 0.00066
H31 0.00041 -0.00094 -0.00017
H32 -0.00023 0.00014 -0.00041
H33 0.00011 0.00009 0.00002
H34 -0.00006 0.00139 -0.00951
H35 -0.00014 0.00002 -0.00017
H36 -0.04032 -0.09078 -0.08057
H37 0.00018 0.00034 -0.00097
H38 -0.00021 -0.00012 -0.00004
H39 -0.00005 -0.00013 0.00002
H40 0.00006 -0.00026 -0.00015
H41 -0.00133 -0.00104 0.00201
H42 -0.00200 -0.00066 0.00125
Sc1 -0.00008 0.00155 0.00322
Sc2 -0.00068 -0.00015 0.00033
Sc3 0.00166 0.00060 0.00070
Sc4 0.00027 0.00010 0.00000
Sc5 -0.00038 0.00070 0.00040
Sc6 -0.00001 0.00063 -0.00036
Sc7 0.00063 0.00058 -0.00028
Sc8 -0.00549 0.00137 -0.00740
Sc9 -0.00001 -0.00026 -0.00017
Sc10 0.00006 0.00016 -0.00005
Sb1 -0.00010 -0.00049 0.00037
Sb2 0.00015 -0.00001 0.00000
Sb3 -0.00009 -0.00018 0.00015
Sb4 -0.00075 0.00069 -0.00001

H21 moved by 0.00353 0.01458 -0.00015
H1 0.00002 -0.00024 0.00014
H2 -0.00012 -0.00012 0.00007
H3 -0.00013 0.00007 -0.00001
H4 -0.15893 0.14890 0.01324
H5 -0.00020 0.00001 0.00020
H6 0.00527 0.00735 0.00498
H7 0.00009 0.00001 0.00002
H8 -0.00049 0.00192 -0.00783
H9 0.00014 -0.00011 -0.00005
H10 -0.00331 0.00184 -0.00108
H11 0.00050 -0.00072 0.00151
H12 0.00024 -0.00019 0.00002
H13 0.00056 -0.00238 0.00769
H14 0.00093 0.00015 -0.00081
H15 -0.00483 -0.00749 -0.00545
H16 0.00352 -0.00157 -0.00002
H17 -0.00004 -0.00015 -0.00055
H18 -0.00033 0.00115 -0.00092
H19 -0.00071 0.00017 -0.00126
H20 -0.00205 -0.00077 -0.00169
H21 0.15984 -0.15186 -0.00671
H22 -0.00033 0.00000 0.00002
H23 -0.00018 -0.00008 -0.00007
H24 0.00007 -0.00008 0.00011
H25 0.00103 0.00117 0.00078
H26 0.00005 -0.00051 0.00014
H27 0.04007 0.08965 0.07980
H28 -0.00012 -0.00001 0.00005
H29 0.00023 -0.00178 0.00874
H30 0.00030 -0.00008 0.00001
H31 0.00040 -0.00095 -0.00015
H32 -0.00038 0.00022 -0.00055
H33 0.00008 0.00014 0.00000
H34 -0.00005 0.00142 -0.00935
H35 -0.00014 0.00003 -0.00019
H36 -0.04033 -0.09085 -0.08054
H37 0.00019 0.00034 -0.00098
H38 -0.00010 -0.00018 -0.00018
H39 0.00016 -0.00011 0.00016
H40 0.00011 -0.00027 -0.00020
H41 0.00028 -0.00030 -0.00015
H42 -0.00037 -0.00088 0.00108
Sc1 -0.00010 0.00156 0.00321
Sc2 -0.00063 0.00033 -0.00022
Sc3 0.00061 0.00008 0.00020
Sc4 0.00017 0.00014 -0.00008
Sc5 -0.00002 0.00041 -0.00007
Sc6 0.00001 0.00062 -0.00035
Sc7 0.00046 0.00039 -0.00027
Sc8 -0.00116 0.00349 -0.00438
Sc9 0.00008 -0.00027 -0.00025
Sc10 -0.00042 0.00017 0.00005
Sb1 -0.00010 -0.00050 0.00036
Sb2 0.00035 0.00025 0.00105
Sb3 -0.00008 -0.00016 0.00020
Sb4 -0.00013 0.00063 0.00054

H21 moved by -0.00353 -0.01458 0.00015
H1 -0.00063 -0.00004 -0.00019
H2 -0.00012 -0.00008 0.00003
H3 -0.00011 0.00004 -0.00011
H4 0.16611 -0.14461 -0.01192
H5 -0.00013 -0.00005 0.00016
H6 0.00537 0.00749 0.00523
H7 0.00010 0.00008 -0.00004
H8 -0.00068 0.00183 -0.00816
H9 0.00014 -0.00021 -0.00007
H10 -0.00332 0.00185 -0.00109
H11 0.00049 -0.00059 0.00140
H12 0.00032 -0.00019 0.00008
H13 0.00045 -0.00245 0.00794
H14 0.00093 0.00020 -0.00081
H15 -0.00487 -0.00754 -0.00590
H16 0.00352 -0.00157 0.00000
H17 -0.00029 0.00004 -0.00047
H18 -0.00028 0.00109 -0.00089
H19 -0.00070 0.00022 -0.00127
H20 0.00223 0.00040 0.00143
H21 -0.16726 0.14815 0.00902
H22 -0.00005 0.00010 -0.00017
H23 -0.00012 -0.00007 -0.00003
H24 0.00010 0.00004 -0.00003
H25 0.00089 0.00034 0.00074
H26 -0.00004 0.00035 -0.00006
H27 0.04009 0.08960 0.07985
H28 -0.00017 -0.00001 -0.00001
H29 0.00026 -0.00182 0.00895
H30 0.00011 0.00003 -0.00004
H31 0.00040 -0.00092 -0.00019
H32 0.00026 -0.00067 -0.00024
H33 0.00008 0.00012 -0.00007
H34 0.00000 0.00147 -0.00944
H35 -0.00013 0.00006 -0.00021
H36 -0.04034 -0.09078 -0.08064
H37 0.00018 0.00031 -0.00097
H38 0.00004 0.00010 0.00022
H39 0.00003 0.00004 0.00030
H40 0.00005 -0.00025 -0.00013
H41 -0.00036 0.00022 0.00040
H42 -0.00107 0.00011 0.00116
Sc1 -0.00011 0.00152 0.00316
Sc2 0.00004 -0.00007 0.00009
Sc3 -0.00094 0.00044 -0.00051
Sc4 0.00022 0.00012 0.00004
Sc5 -0.00068 0.00026 -0.00003
Sc6 0.00001 0.00059 -0.00054
Sc7 -0.00037 -0.00027 0.00053
Sc8 0.00130 -0.00313 0.00395
Sc9 0.00004 -0.00025 -0.00010
Sc10 -0.00001 0.00018 0.00009
Sb1 -0.00012 -0.00052 0.00035
Sb2 -0.00069 -0.00030 -0.00054
Sb3 -0.00006 -0.00020 0.00016
Sb4 -0.00014 -0.00085 -0.00047

H21 moved by -0.00009 0.00230 0.01482
H1 -0.00019 -0.00029 -0.00009
H2 -0.00013 -0.00014 0.00012
H3 -0.00010 0.00007 0.00000
H4 -0.05935 0.05315 0.02150
H5 -0.00022 -0.00017 0.00013
H6 0.00523 0.00713 0.00538
H7 0.00009 0.00001 -0.00002
H8 -0.00050 0.00194 -0.00790
H9 0.00006 -0.00011 -0.00007
H10 -0.00330 0.00185 -0.00110
H11 0.00052 -0.00061 0.00143
H12 0.00029 -0.00018 0.00006
H13 0.00052 -0.00233 0.00778
H14 0.00093 0.00017 -0.00080
H15 -0.00474 -0.00699 -0.00509
H16 0.00351 -0.00156 0.00002
H17 -0.00004 -0.00005 -0.00061
H18 -0.00030 0.00110 -0.00090
H19 -0.00070 0.00019 -0.00126
H20 0.00068 -0.00096 0.00057
H21 0.05184 -0.04731 -0.02874
H22 -0.00049 -0.00012 0.00029
H23 -0.00015 -0.00006 0.00005
H24 0.00007 -0.00011 0.00005
H25 0.00120 0.00087 0.00095
H26 -0.00003 -0.00071 0.00032
H27 0.04004 0.08960 0.07981
H28 -0.00015 0.00003 0.00004
H29 0.00025 -0.00178 0.00870
H30 0.00007 0.00121 0.00131
H31 0.00040 -0.00092 -0.00018
H32 0.00004 -0.00050 -0.00061
H33 0.00010 0.00010 0.00004
H34 -0.00007 0.00149 -0.00927
H35 -0.00015 0.00002 -0.00020
H36 -0.04029 -0.09079 -0.08058
H37 0.00018 0.00031 -0.00098
H38 -0.00012 0.00007 -0.00009
H39 0.00011 0.00015 0.00057
H40 0.00007 -0.00025 -0.00013
H41 -0.00049 -0.00032 0.00080
H42 -0.00071 -0.00046 0.00080
Sc1 -0.00011 0.00157 0.00321
Sc2 -0.00078 0.00042 0.00003
Sc3 0.00044 -0.00019 0.00008
Sc4 0.00022 0.00017 -0.00003
Sc5 -0.00063 0.00033 -0.00019
Sc6 0.00001 0.00059 -0.00048
Sc7 0.00062 0.00038 -0.00012
Sc8 0.00581 -0.00520 0.00496
Sc9 0.00006 -0.00022 -0.00022
Sc10 0.00018 -0.00001 -0.00012
Sb1 -0.00011 -0.00050 0.00036
Sb2 0.00010 0.00002 0.00039
Sb3 -0.00007 -0.00017 0.00022
Sb4 0.00027 0.00005 -0.00019

H21 moved by 0.00009 -0.00230 -0.01482
H1 -0.00042 0.00000 0.00001
H2 -0.00010 -0.00006 -0.00002
H3 -0.00014 0.00004 -0.00011
H4 0.05385 -0.04739 -0.01619
H5 -0.00012 0.00012 0.00023
H6 0.00540 0.00771 0.00483
H7 0.00010 0.00008 0.00000
H8 -0.00066 0.00181 -0.00810
H9 0.00021 -0.00021 -0.00005
H10 -0.00332 0.00183 -0.00107
H11 0.00047 -0.00071 0.00149
H12 0.00027 -0.00020 0.00004
H13 0.00049 -0.00249 0.00785
H14 0.00094 0.00019 -0.00082
H15 -0.00495 -0.00804 -0.00628
H16 0.00353 -0.00158 -0.00003
H17 -0.00029 -0.00006 -0.00041
H18 -0.00031 0.00114 -0.00092
H19 -0.00070 0.00020 -0.00127
H20 -0.00057 0.00058 -0.00086
H21 -0.04688 0.04257 0.02603
H22 0.00010 0.00023 -0.00043
H23 -0.00015 -0.00010 -0.00015
H24 0.00011 0.00007 0.00003
H25 0.00073 0.00065 0.00057
H26 0.00004 0.00055 -0.00023
H27 0.04012 0.08965 0.07983
H28 -0.00013 -0.00004 0.00000
H29 0.00024 -0.00181 0.00898
H30 0.00034 -0.00124 -0.00132
H31 0.00041 -0.00095 -0.00016
H32 -0.00013 0.00005 -0.00015
H33 0.00006 0.00016 -0.00011
H34 0.00002 0.00140 -0.00952
H35 -0.00013 0.00007 -0.00020
H36 -0.04038 -0.09083 -0.08060
H37 0.00018 0.00034 -0.00097
H38 0.00006 -0.00015 0.00015
H39 0.00008 -0.00022 -0.00013
H40 0.00009 -0.00027 -0.00019
H41 0.00040 0.00024 -0.00052
H42 -0.00073 -0.00033 0.00145
Sc1 -0.00011 0.00152 0.00315
Sc2 0.00018 -0.00016 -0.00016
Sc3 -0.00071 0.00071 -0.00040
Sc4 0.00017 0.00008 -0.00001
Sc5 -0.00007 0.00035 0.00009
Sc6 0.00000 0.00062 -0.00042
Sc7 -0.00051 -0.00026 0.00037
Sc8 -0.00539 0.00518 -0.00431
Sc9 0.00007 -0.00030 -0.00014
Sc10 -0.00060 0.00037 0.00026
Sb1 -0.00011 -0.00052 0.00035
Sb2 -0.00044 -0.00008 0.00011
Sb3 -0.00007 -0.00019 0.00015
Sb4 -0.00052 -0.00030 0.00024

H22 moved by 0.01500 0.00001 -0.00037
H1 0.00343 -0.00046 0.00019
H2 0.00019 -0.00011 0.00027
H3 0.00006 0.00028 -0.00030
H4 -0.00050 0.00062 0.00070
H5 0.00325 0.00351 0.00139
H6 0.00532 0.00742 0.00511
H7 0.00000 -0.00005 -0.00008
H8 -0.00058 0.00188 -0.00801
H9 0.00891 -0.00694 -0.00275
H10 -0.00331 0.00184 -0.00107
H11 0.00050 -0.00066 0.00146
H12 0.00057 -0.00020 -0.00009
H13 0.00052 -0.00241 0.00783
H14 0.00092 0.00016 -0.00084
H15 -0.00485 -0.00751 -0.00567
H16 0.00353 -0.00157 0.00000
H17 0.00020 -0.00019 -0.00083
H18 -0.00031 0.00113 -0.00091
H19 -0.00066 0.00018 -0.00127
H20 0.00479 -0.00028 0.00002
H21 0.00051 -0.00021 0.00052
H22 -0.05596 0.00000 0.00287
H23 -0.00001 -0.00007 -0.00048
H24 -0.00030 -0.00001 0.00013
H25 0.00071 0.00044 0.00101
H26 0.00379 -0.00463 -0.00184
H27 0.04008 0.08962 0.07982
H28 0.00011 -0.00024 0.00009
H29 0.00023 -0.00179 0.00884
H30 0.00808 0.00676 0.00086
H31 0.00041 -0.00094 -0.00018
H32 -0.00005 -0.00022 -0.00039
H33 -0.00082 0.00015 0.00003
H34 -0.00002 0.00144 -0.00939
H35 -0.00018 0.00007 -0.00020
H36 -0.04033 -0.09080 -0.08059
H37 0.00018 0.00034 -0.00098
H38 0.00027 0.00043 0.00051
H39 0.00010 -0.00004 0.00023
H40 -0.00007 -0.00036 -0.00023
H41 -0.00070 0.00014 0.00067
H42 -0.00026 -0.00022 0.00126
Sc1 -0.00012 0.00131 0.00352
Sc2 -0.00097 0.00022 -0.00022
Sc3 0.00465 -0.00238 0.00078
Sc4 0.00052 0.00039 -0.00031
Sc5 -0.00340 0.00107 -0.00031
Sc6 -0.00013 0.00065 -0.00063
Sc7 0.00749 -0.00007 0.00050
Sc8 0.00678 0.00406 -0.00272
Sc9 0.00030 -0.00034 0.00041
Sc10 0.00677 0.00034 -0.00009
Sb1 -0.00034 -0.00052 0.00037
Sb2 0.00110 -0.00195 0.00077
Sb3 0.00015 -0.00020 0.00030
Sb4 -0.00052 0.00097 -0.00010

H22 moved by -0.01500 -0.00001 0.00037
H1 -0.00405 0.00017 -0.00017
H2 -0.00041 -0.00010 -0.00018
H3 -0.00031 -0.00017 0.00019
H4 0.00024 -0.00004 0.00115
H5 -0.00362 -0.00361 -0.00103
H6 0.00532 0.00742 0.00512
H7 0.00019 0.00014 0.00007
H8 -0.00058 0.00188 -0.00798
H9 -0.00863 0.00666 0.00264
H10 -0.00332 0.00185 -0.00110
H11 0.00050 -0.00065 0.00145
H12 -0.00001 -0.00017 0.00020
H13 0.00050 -0.00241 0.00781
H14 0.00095 0.00019 -0.00079
H15 -0.00485 -0.00752 -0.00569
H16 0.00350 -0.00157 -0.00001
H17 -0.00052 0.00006 -0.00018
H18 -0.00031 0.00111 -0.00090
H19 -0.00074 0.00020 -0.00125
H20 -0.00460 -0.00014 -0.00023
H21 -0.00052 0.00033 0.00104
H22 0.05572 -0.00054 -0.00114
H23 -0.00031 -0.00008 0.00037
H24 0.00048 -0.00003 -0.00004
H25 0.00121 0.00106 0.00052
H26 -0.00374 0.00443 0.00191
H27 0.04008 0.08964 0.07982
H28 -0.00038 0.00023 -0.00005
H29 0.00025 -0.00180 0.00885
H30 -0.00766 -0.00676 -0.00090
H31 0.00040 -0.00092 -0.00016
H32 -0.00005 -0.00023 -0.00039
H33 0.00098 0.00012 -0.00019
H34 -0.00003 0.00145 -0.00940
H35 -0.00009 0.00003 -0.00020
H36 -0.04034 -0.09082 -0.08059
H37 0.00019 0.00032 -0.00097
H38 -0.00034 -0.00051 -0.00046
H39 0.00010 -0.00003 0.00023
H40 0.00022 -0.00019 -0.00015
H41 0.00061 -0.00008 -0.00020
H42 -0.00119 -0.00057 0.00099
Sc1 -0.00011 0.00178 0.00284
Sc2 0.00038 0.00003 0.00003
Sc3 -0.00600 0.00307 -0.00208
Sc4 -0.00016 -0.00014 0.00028
Sc5 0.00269 -0.00035 0.00019
Sc6 0.00017 0.00057 -0.00026
Sc7 -0.00740 0.00040 -0.00027
Sc8 -0.00569 -0.00357 0.00146
Sc9 -0.00014 -0.00019 -0.00075
Sc10 -0.00719 0.00000 0.00016
Sb1 0.00011 -0.00050 0.00034
Sb2 -0.00145 0.00194 -0.00022
Sb3 -0.00028 -0.00016 0.00005
Sb4 0.00026 -0.00124 0.00023

H22 moved by 0.00353 0.01458 -0.00015
H1 0.00089 -0.00025 -0.00003
H2 -0.00038 -0.00028 0.00051
H3 -0.00114 -0.00027 -0.00095
H4 -0.00020 0.00042 0.00082
H5 0.00353 0.00303 0.00175
H6 0.00532 0.00742 0.00511
H7 0.00008 0.00033 -0.00011
H8 -0.00059 0.00183 -0.00801
H9 -0.00126 -0.00058 0.00135
H10 -0.00329 0.00183 -0.00106
H11 0.00050 -0.00066 0.00146
H12 0.00031 -0.00015 0.00028
H13 0.00052 -0.00235 0.00785
H14 0.00096 0.00081 -0.00059
H15 -0.00485 -0.00752 -0.00568
H16 0.00352 -0.00158 -0.00002
H17 -0.00065 0.00087 -0.00029
H18 -0.00031 0.00112 -0.00091
H19 -0.00071 0.00078 -0.00140
H20 0.00127 -0.00175 -0.00082
H21 0.00012 -0.00006 0.00055
H22 -0.01361 -0.07693 -0.01701
H23 0.00035 -0.00002 0.00041
H24 -0.00010 -0.00052 -0.00026
H25 0.00085 0.00063 0.00084
H26 -0.00202 0.00096 0.00100
H27 0.04008 0.08961 0.07982
H28 0.00117 -0.00055 -0.00099
H29 0.00022 -0.00182 0.00880
H30 0.00666 0.00345 0.00186
H31 0.00039 -0.00093 -0.00015
H32 -0.00006 -0.00022 -0.00038
H33 -0.00028 -0.00020 -0.00462
H34 0.00001 0.00147 -0.00936
H35 -0.00016 0.00081 -0.00051
H36 -0.04033 -0.09080 -0.08059
H37 0.00018 0.00032 -0.00097
H38 0.00084 0.00434 -0.00212
H39 0.00010 -0.00004 0.00023
H40 0.00035 0.00142 0.00435
H41 -0.00002 0.00213 0.00819
H42 -0.00055 -0.00037 0.00101
Sc1 0.00089 0.00094 0.00274
Sc2 -0.00053 0.00056 0.00096
Sc3 -0.00118 0.00737 -0.00114
Sc4 -0.00056 -0.00022 0.00086
Sc5 -0.00070 0.00103 -0.00103
Sc6 -0.00125 -0.00016 -0.00092
Sc7 0.00152 0.02416 0.00712
Sc8 0.00314 0.00965 -0.00153
Sc9 0.00101 -0.00051 0.00089
Sc10 0.00088 0.01518 0.00405
Sb1 -0.00017 -0.00085 0.00040
Sb2 -0.00037 0.00081 0.00058
Sb3 -0.00001 -0.00059 0.00019
Sb4 -0.00038 0.00687 -0.00254

H22 moved by -0.00353 -0.01458 0.00015
H1 -0.00151 -0.00002 -0.00005
H2 0.00015 0.00008 -0.00042
H3 0.00094 0.00039 0.00086
H4 -0.00005 0.00017 0.00102
H5 -0.00391 -0.00310 -0.00141
H6 0.00532 0.00742 0.00511
H7 0.00011 -0.00023 0.00009
H8 -0.00057 0.00192 -0.00798
H9 0.00166 0.00017 -0.00149
H10 -0.00333 0.00185 -0.00111
H11 0.00050 -0.00065 0.00145
H12 0.00025 -0.00023 -0.00018
H13 0.00050 -0.00247 0.00778
H14 0.00090 -0.00045 -0.00103
H15 -0.00485 -0.00751 -0.00568
H16 0.00351 -0.00156 0.00000
H17 0.00031 -0.00098 -0.00073
H18 -0.00030 0.00112 -0.00090
H19 -0.00069 -0.00039 -0.00113
H20 -0.00104 0.00140 0.00060
H21 -0.00013 0.00018 0.00101
H22 0.01286 0.07876 0.01557
H23 -0.00065 -0.00014 -0.00051
H24 0.00027 0.00048 0.00033
H25 0.00107 0.00087 0.00068
H26 0.00199 -0.00103 -0.00090
H27 0.04008 0.08964 0.07982
H28 -0.00148 0.00055 0.00105
H29 0.00027 -0.00177 0.00888
H30 -0.00623 -0.00354 -0.00188
H31 0.00041 -0.00094 -0.00019
H32 -0.00004 -0.00024 -0.00040
H33 0.00045 0.00048 0.00444
H34 -0.00006 0.00142 -0.00942
H35 -0.00012 -0.00071 0.00011
H36 -0.04034 -0.09082 -0.08059
H37 0.00018 0.00034 -0.00098
H38 -0.00089 -0.00449 0.00225
H39 0.00009 -0.00003 0.00024
H40 -0.00019 -0.00192 -0.00461
H41 -0.00004 -0.00208 -0.00785
H42 -0.00089 -0.00041 0.00125
Sc1 -0.00108 0.00214 0.00362
Sc2 -0.00007 -0.00032 -0.00106
Sc3 0.00087 -0.00692 0.00088
Sc4 0.00093 0.00046 -0.00090
Sc5 -0.00001 -0.00032 0.00099
Sc6 0.00124 0.00137 0.00000
Sc7 -0.00140 -0.02680 -0.00663
Sc8 -0.00274 -0.00938 0.00116
Sc9 -0.00087 -0.00002 -0.00125
Sc10 -0.00132 -0.01387 -0.00284
Sb1 -0.00005 -0.00018 0.00031
Sb2 0.00007 -0.00089 -0.00008
Sb3 -0.00013 0.00023 0.00017
Sb4 0.00007 -0.00704 0.00254

H22 moved by -0.00009 0.00230 0.01482
H1 -0.00065 -0.00016 -0.00163
H2 -0.00115 -0.00014 0.00025
H3 -0.00009 -0.00013 -0.00120
H4 -0.00013 -0.00019 0.00084
H5 -0.00041 0.00033 -0.00067
H6 0.00527 0.00737 0.00506
H7 0.00013 -0.00027 -0.00105
H8 -0.00058 0.00171 -0.00807
H9 -0.00398 0.00294 -0.00046
H10 -0.00327 0.00181 -0.00109
H11 0.00051 -0.00068 0.00150
H12 0.00037 -0.00032 -0.00051
H13 0.00052 -0.00224 0.00789
H14 0.00077 0.00031 -0.00063
H15 -0.00481 -0.00746 -0.00562
H16 0.00351 -0.00153 -0.00002
H17 -0.00071 0.00046 -0.00127
H18 -0.00032 0.00116 -0.00095
H19 -0.00052 0.00026 -0.00135
H20 0.00002 0.00245 0.00028
H21 -0.00035 0.00024 0.00108
H22 0.00047 -0.03034 -0.06727
H23 0.00079 -0.00014 0.00011
H24 0.00018 -0.00011 -0.00098
H25 0.00105 0.00034 0.00070
H26 -0.00010 0.00068 -0.00082
H27 0.04006 0.08956 0.07977
H28 -0.00028 -0.00018 -0.00103
H29 0.00024 -0.00170 0.00882
H30 0.00306 0.00246 -0.00108
H31 0.00040 -0.00096 -0.00017
H32 -0.00005 -0.00024 -0.00031
H33 0.00044 -0.00033 0.00797
H34 -0.00002 0.00136 -0.00942
H35 -0.00017 -0.00049 -0.00008
H36 -0.04033 -0.09076 -0.08054
H37 0.00019 0.00037 -0.00096
H38 0.00041 0.00110 -0.00091
H39 0.00010 -0.00005 0.00017
H40 0.00025 0.00083 0.00283
H41 -0.00028 0.00934 0.01382
H42 -0.00045 -0.00028 0.00134
Sc1 0.00047 0.00157 0.00384
Sc2 -0.00012 -0.00097 0.00392
Sc3 0.00196 0.00045 0.01105
Sc4 0.00179 0.00071 0.00134
Sc5 0.00013 0.00186 0.00343
Sc6 -0.00074 0.00057 -0.00023
Sc7 0.00013 0.00106 0.00812
Sc8 -0.00142 -0.00082 0.01272
Sc9 -0.00156 0.00056 0.00116
Sc10 -0.00027 0.01085 0.01126
Sb1 -0.00020 -0.00036 0.00018
Sb2 -0.00052 -0.00003 -0.00126
Sb3 -0.00013 -0.00020 0.00046
Sb4 0.00040 -0.00165 -0.00035

H22 moved by 0.00009 -0.00230 -0.01482
H1 0.00005 -0.00013 0.00155
H2 0.00089 -0.00008 -0.00016
H3 -0.00017 0.00022 0.00106
H4 -0.00012 0.00078 0.00101
H5 0.00014 -0.00033 0.00104
H6 0.00536 0.00748 0.00517
H7 0.00005 0.00035 0.00101
H8 -0.00058 0.00205 -0.00792
H9 0.00437 -0.00334 0.00028
H10 -0.00336 0.00188 -0.00108
H11 0.00049 -0.00063 0.00141
H12 0.00019 -0.00006 0.00060
H13 0.00050 -0.00259 0.00774
H14 0.00110 0.00005 -0.00100
H15 -0.00489 -0.00757 -0.00574
H16 0.00352 -0.00161 0.00001
H17 0.00036 -0.00057 0.00024
H18 -0.00029 0.00108 -0.00087
H19 -0.00088 0.00012 -0.00118
H20 0.00018 -0.00286 -0.00052
H21 0.00033 -0.00012 0.00047
H22 -0.00099 0.02891 0.06702
H23 -0.00107 -0.00002 -0.00022
H24 0.00000 0.00008 0.00104
H25 0.00086 0.00117 0.00083
H26 0.00005 -0.00076 0.00090
H27 0.04010 0.08969 0.07987
H28 0.00001 0.00015 0.00104
H29 0.00025 -0.00189 0.00886
H30 -0.00278 -0.00260 0.00099
H31 0.00040 -0.00091 -0.00017
H32 -0.00005 -0.00021 -0.00047
H33 -0.00026 0.00059 -0.00792
H34 -0.00003 0.00153 -0.00936
H35 -0.00010 0.00058 -0.00031
H36 -0.04034 -0.09087 -0.08064
H37 0.00018 0.00028 -0.00099
H38 -0.00045 -0.00114 0.00092
H39 0.00010 -0.00002 0.00029
H40 -0.00009 -0.00135 -0.00313
H41 0.00020 -0.00958 -0.01367
H42 -0.00099 -0.00050 0.00090
Sc1 -0.00068 0.00152 0.00254
Sc2 -0.00047 0.00121 -0.00402
Sc3 -0.00294 0.00024 -0.01172
Sc4 -0.00139 -0.00046 -0.00133
Sc5 -0.00082 -0.00118 -0.00347
Sc6 0.00075 0.00065 -0.00064
Sc7 -0.00005 -0.00085 -0.00767
Sc8 0.00235 0.00131 -0.01349
Sc9 0.00168 -0.00108 -0.00146
Sc10 -0.00013 -0.00921 -0.01027
Sb1 -0.00002 -0.00065 0.00053
Sb2 0.00018 -0.00001 0.00177
Sb3 -0.00002 -0.00016 -0.00009
Sb4 -0.00067 0.00141 0.00043

H23 moved by 0.01500 0.00001 -0.00037
H1 -0.00016 -0.00045 -0.00071
H2 0.00123 -0.00017 0.00014
H3 -0.00022 0.00032 -0.00006
H4 -0.00014 0.00029 0.00093
H5 -0.00013 -0.00009 0.00020
H6 0.00537 0.00747 0.00516
H7 0.00035 -0.00035 0.00015
H8 -0.00056 0.00187 -0.00800
H9 0.00282 -0.00010 -0.00011
H10 -0.00341 0.00189 -0.00116
H11 0.00047 -0.00064 0.00145
H12 0.00352 0.00369 0.00104
H13 0.00048 -0.00241 0.00783
H14 0.00112 -0.00009 -0.00100
H15 -0.00488 -0.00755 -0.00569
H16 0.00349 -0.00162 0.00008
H17 0.00093 -0.00016 -0.00048
H18 -0.00028 0.00110 -0.00090
H19 -0.00068 0.00068 -0.00124
H20 0.00019 -0.00014 -0.00015
H21 -0.00002 0.00004 0.00078
H22 0.00000 0.00051 0.00078
H23 -0.05698 -0.00111 0.00285
H24 0.00321 -0.00321 -0.00167
H25 0.00095 0.00074 0.00078
H26 -0.00025 -0.00002 0.00002
H27 0.04004 0.08958 0.07977
H28 0.00017 -0.00015 0.00025
H29 0.00027 -0.00180 0.00882
H30 -0.00018 -0.00020 0.00027
H31 0.00038 -0.00096 -0.00019
H32 -0.00005 -0.00023 -0.00040
H33 0.00380 0.00390 0.00066
H34 -0.00005 0.00144 -0.00939
H35 -0.00012 0.00057 -0.00030
H36 -0.04030 -0.09077 -0.08055
H37 0.00018 0.00042 -0.00099
H38 -0.00019 0.00007 0.00008
H39 0.00009 -0.00003 0.00024
H40 0.00369 -0.00431 -0.00137
H41 -0.00008 0.00001 0.00022
H42 -0.00069 -0.00039 0.00114
Sc1 0.00050 0.00186 0.00302
Sc2 0.00001 0.00100 0.00074
Sc3 -0.00027 0.00032 -0.00037
Sc4 0.00045 0.00078 -0.00023
Sc5 0.00937 0.00400 -0.00549
Sc6 0.00819 0.00019 -0.00072
Sc7 0.00062 -0.00061 -0.00042
Sc8 0.00076 -0.00004 -0.00027
Sc9 0.00715 -0.00088 -0.00008
Sc10 0.00776 -0.00335 0.00306
Sb1 0.00169 -0.00093 0.00246
Sb2 -0.00063 0.00052 -0.00072
Sb3 0.00146 0.00009 -0.00115
Sb4 -0.00045 -0.00061 0.00088

H23 moved by -0.01500 -0.00001 0.00037
H1 -0.00046 0.00016 0.00064
H2 -0.00146 -0.00004 -0.00002
H3 -0.00002 -0.00020 -0.00003
H4 -0.00011 0.00030 0.00091
H5 -0.00021 0.00003 0.00016
H6 0.00527 0.00738 0.00507
H7 -0.00017 0.00046 -0.00016
H8 -0.00061 0.00188 -0.00799
H9 -0.00254 -0.00023 0.00000
H10 -0.00322 0.00180 -0.00101
H11 0.00052 -0.00067 0.00147
H12 -0.00295 -0.00402 -0.00093
H13 0.00053 -0.00242 0.00780
H14 0.00075 0.00045 -0.00062
H15 -0.00482 -0.00748 -0.00566
H16 0.00354 -0.00152 -0.00010
H17 -0.00126 0.00005 -0.00052
H18 -0.00033 0.00114 -0.00092
H19 -0.00073 -0.00028 -0.00130
H20 0.00000 -0.00024 -0.00008
H21 0.00001 0.00008 0.00078
H22 -0.00037 -0.00042 -0.00095
H23 0.05672 0.00037 -0.00134
H24 -0.00303 0.00315 0.00172
H25 0.00097 0.00077 0.00074
H26 0.00026 -0.00013 0.00005
H27 0.04012 0.08967 0.07988
H28 -0.00045 0.00013 -0.00019
H29 0.00022 -0.00180 0.00886
H30 0.00059 0.00010 -0.00022
H31 0.00042 -0.00090 -0.00015
H32 -0.00005 -0.00022 -0.00038
H33 -0.00365 -0.00368 -0.00075
H34 0.00000 0.00145 -0.00940
H35 -0.00015 -0.00047 -0.00009
H36 -0.04037 -0.09086 -0.08064
H37 0.00018 0.00024 -0.00096
H38 0.00013 -0.00021 0.00008
H39 0.00010 -0.00004 0.00022
H40 -0.00354 0.00384 0.00105
H41 -0.00001 -0.00009 0.00005
H42 -0.00076 -0.00039 0.00111
Sc1 -0.00071 0.00126 0.00332
Sc2 -0.00058 -0.00074 -0.00090
Sc3 -0.00006 0.00019 0.00005
Sc4 -0.00008 -0.00055 0.00016
Sc5 -0.00922 -0.00305 0.00454
Sc6 -0.00818 0.00101 -0.00025
Sc7 -0.00054 0.00074 0.00066
Sc8 -0.00059 0.00029 0.00005
Sc9 -0.00701 0.00046 -0.00035
Sc10 -0.00907 0.00398 -0.00371
Sb1 -0.00194 -0.00010 -0.00171
Sb2 0.00029 -0.00056 0.00121
Sb3 -0.00157 -0.00045 0.00154
Sb4 0.00018 0.00039 -0.00081

H23 moved by 0.00353 0.01458 -0.00015
H1 -0.00025 -0.00034 -0.00022
H2 0.00024 -0.00020 0.00016
H3 0.00010 0.00141 0.00155
H4 -0.00013 0.00029 0.00090
H5 -0.00035 -0.00006 0.00028
H6 0.00534 0.00742 0.00514
H7 -0.00059 0.00150 0.00033
H8 -0.00058 0.00187 -0.00799
H9 0.00080 -0.00150 -0.00087
H10 -0.00398 0.00223 -0.00039
H11 0.00049 -0.00064 0.00146
H12 0.00549 0.00357 0.00151
H13 0.00051 -0.00241 0.00782
H14 0.00056 0.00140 -0.00101
H15 -0.00487 -0.00753 -0.00572
H16 0.00420 -0.00189 0.00075
H17 0.00008 0.00000 -0.00049
H18 -0.00030 0.00110 -0.00089
H19 -0.00064 0.00520 -0.00354
H20 0.00005 -0.00015 -0.00013
H21 0.00000 0.00005 0.00080
H22 -0.00014 0.00022 0.00007
H23 -0.01416 -0.05910 0.00758
H24 -0.00383 0.00263 0.00095
H25 0.00099 0.00077 0.00073
H26 0.00020 -0.00008 0.00019
H27 0.04007 0.08962 0.07982
H28 -0.00013 0.00088 0.00029
H29 0.00025 -0.00179 0.00884
H30 0.00023 -0.00118 0.00242
H31 0.00038 -0.00096 -0.00016
H32 -0.00005 -0.00022 -0.00038
H33 0.00547 0.00449 0.00027
H34 -0.00003 0.00144 -0.00939
H35 0.00100 0.00275 -0.00044
H36 -0.04033 -0.09081 -0.08061
H37 0.00016 0.00031 -0.00100
H38 -0.00005 0.00536 -0.00625
H39 0.00010 -0.00004 0.00023
H40 -0.00354 0.00156 0.00122
H41 0.00000 0.00005 0.00002
H42 -0.00074 -0.00040 0.00109
Sc1 0.00101 0.00156 0.00233
Sc2 -0.00048 -0.00032 -0.00197
Sc3 -0.00006 0.00036 0.00063
Sc4 0.00070 0.00086 0.00130
Sc5 0.00283 0.01156 -0.00264
Sc6 0.00065 0.00419 -0.00525
Sc7 -0.00016 -0.00258 -0.00005
Sc8 0.00006 -0.00019 -0.00027
Sc9 0.00237 0.01178 0.00105
Sc10 0.00088 0.00873 0.00000
Sb1 -0.00035 -0.00184 0.00033
Sb2 0.00005 0.00037 0.00008
Sb3 0.00097 -0.00119 -0.00053
Sb4 -0.00047 -0.00011 0.00006

H23 moved by -0.00353 -0.01458 0.00015
H1 -0.00036 0.00007 0.00017
H2 -0.00048 0.00001 -0.00009
H3 -0.00034 -0.00132 -0.00171
H4 -0.00012 0.00030 0.00094
H5 0.00001 0.00002 0.00008
H6 0.00530 0.00742 0.00509
H7 0.00079 -0.00140 -0.00038
H8 -0.00058 0.00188 -0.00800
H9 -0.00048 0.00120 0.00076
H10 -0.00266 0.00146 -0.00177
H11 0.00050 -0.00068 0.00146
H12 -0.00487 -0.00392 -0.00141
H13 0.00051 -0.00241 0.00781
H14 0.00130 -0.00104 -0.00063
H15 -0.00483 -0.00751 -0.00564
H16 0.00285 -0.00126 -0.00075
H17 -0.00041 -0.00014 -0.00054
H18 -0.00032 0.00114 -0.00092
H19 -0.00075 -0.00489 0.00105
H20 0.00014 -0.00023 -0.00009
H21 -0.00001 0.00007 0.00076
H22 -0.00023 -0.00010 -0.00021
H23 0.01358 0.06023 -0.00879
H24 0.00398 -0.00264 -0.00086
H25 0.00093 0.00074 0.00079
H26 -0.00019 -0.00005 -0.00013
H27 0.04009 0.08963 0.07982
H28 -0.00015 -0.00089 -0.00026
H29 0.00024 -0.00180 0.00885
H30 0.00018 0.00113 -0.00238
H31 0.00042 -0.00091 -0.00018
H32 -0.00005 -0.00023 -0.00040
H33 -0.00534 -0.00425 -0.00036
H34 -0.00002 0.00145 -0.00940
H35 -0.00130 -0.00266 0.00004
H36 -0.04034 -0.09081 -0.08057
H37 0.00020 0.00034 -0.00095
H38 -0.00001 -0.00542 0.00622
H39 0.00009 -0.00004 0.00023
H40 0.00371 -0.00212 -0.00156
H41 -0.00008 -0.00013 0.00025
H42 -0.00071 -0.00038 0.00116
Sc1 -0.00122 0.00155 0.00408
Sc2 -0.00012 0.00057 0.00187
Sc3 -0.00026 0.00016 -0.00096
Sc4 -0.00031 -0.00064 -0.00131
Sc5 -0.00329 -0.01086 0.00242
Sc6 -0.00057 -0.00233 0.00493
Sc7 0.00026 0.00271 0.00033
Sc8 0.00011 0.00044 0.00002
Sc9 -0.00224 -0.01414 -0.00077
Sc10 -0.00134 -0.00846 0.00023
Sb1 0.00010 0.00084 0.00033
Sb2 -0.00039 -0.00042 0.00042
Sb3 -0.00111 0.00084 0.00086
Sb4 0.00019 -0.00013 0.00001

H23 moved by -0.00009 0.00230 0.01482
H1 0.00000 0.00029 0.00029
H2 -0.00033 -0.00010 -0.00198
H3 0.00003 -0.00066 -0.00137
H4 -0.00010 0.00026 0.00092
H5 -0.00003 0.00017 -0.00036
H6 0.00526 0.00732 0.00501
H7 0.00017 0.00032 -0.00147
H8 -0.00059 0.00189 -0.00802
H9 0.00025 0.00178 0.00031
H10 -0.00375 0.00204 -0.00071
H11 0.00051 -0.00069 0.00150
H12 0.00156 0.00050 -0.00113
H13 0.00051 -0.00242 0.00783
H14 0.00019 0.00125 -0.00129
H15 -0.00480 -0.00744 -0.00565
H16 0.00398 -0.00176 0.00051
H17 -0.00028 -0.00108 -0.00188
H18 -0.00032 0.00116 -0.00093
H19 -0.00006 0.00149 -0.00185
H20 0.00005 0.00001 0.00020
H21 0.00000 0.00004 0.00088
H22 -0.00060 0.00062 -0.00001
H23 0.00101 -0.00240 -0.04433
H24 -0.00361 0.00251 -0.00039
H25 0.00093 0.00074 0.00077
H26 0.00011 0.00031 -0.00045
H27 0.04008 0.08956 0.07975
H28 -0.00012 0.00010 -0.00119
H29 0.00024 -0.00179 0.00886
H30 0.00045 -0.00216 0.00730
H31 0.00040 -0.00099 -0.00021
H32 -0.00005 -0.00024 -0.00040
H33 0.00317 0.00291 -0.00178
H34 -0.00002 0.00145 -0.00941
H35 -0.00040 0.00138 -0.00113
H36 -0.04035 -0.09074 -0.08051
H37 0.00018 0.00042 -0.00099
H38 -0.00005 -0.00184 0.00126
H39 0.00010 -0.00004 0.00024
H40 -0.00156 0.00095 -0.00116
H41 -0.00004 0.00020 0.00014
H42 -0.00073 -0.00039 0.00122
Sc1 0.00016 0.00288 0.00705
Sc2 -0.00093 0.00011 0.00199
Sc3 -0.00009 -0.00015 -0.00106
Sc4 0.00099 -0.00146 0.00485
Sc5 0.00069 0.00018 0.01240
Sc6 -0.00041 -0.00083 0.00397
Sc7 0.00002 0.00066 0.00179
Sc8 -0.00007 -0.00075 -0.00151
Sc9 -0.00014 -0.00237 0.00938
Sc10 -0.00163 -0.00035 0.01218
Sb1 0.00389 -0.00136 0.00058
Sb2 -0.00101 -0.00012 0.00008
Sb3 -0.00359 -0.00084 0.00022
Sb4 0.00075 -0.00051 -0.00033

H23 moved by 0.00009 -0.00230 -0.01482
H1 -0.00062 -0.00058 -0.00034
H2 0.00010 -0.00010 0.00208
H3 -0.00027 0.00077 0.00127
H4 -0.00015 0.00033 0.00092
H5 -0.00030 -0.00021 0.00072
H6 0.00538 0.00752 0.00521
H7 0.00002 -0.00022 0.00145
H8 -0.00058 0.00186 -0.00797
H9 0.00003 -0.00211 -0.00043
H10 -0.00288 0.00165 -0.00146
H11 0.00049 -0.00063 0.00142
H12 -0.00109 -0.00095 0.00121
H13 0.00051 -0.00240 0.00780
H14 0.00166 -0.00089 -0.00035
H15 -0.00490 -0.00760 -0.00571
H16 0.00305 -0.00138 -0.00053
H17 -0.00005 0.00099 0.00088
H18 -0.00030 0.00108 -0.00088
H19 -0.00133 -0.00107 -0.00071
H20 0.00014 -0.00039 -0.00042
H21 -0.00002 0.00009 0.00068
H22 0.00024 -0.00053 -0.00013
H23 -0.00141 0.00113 0.04456
H24 0.00374 -0.00249 0.00051
H25 0.00099 0.00077 0.00075
H26 -0.00010 -0.00045 0.00053
H27 0.04008 0.08969 0.07990
H28 -0.00015 -0.00011 0.00124
H29 0.00025 -0.00180 0.00883
H30 -0.00005 0.00215 -0.00745
H31 0.00041 -0.00088 -0.00013
H32 -0.00005 -0.00021 -0.00038
H33 -0.00295 -0.00258 0.00173
H34 -0.00003 0.00144 -0.00937
H35 0.00013 -0.00125 0.00072
H36 -0.04032 -0.09089 -0.08067
H37 0.00019 0.00023 -0.00096
H38 -0.00001 0.00172 -0.00116
H39 0.00010 -0.00004 0.00023
H40 0.00180 -0.00154 0.00079
H41 -0.00004 -0.00028 0.00013
H42 -0.00072 -0.00040 0.00102
Sc1 -0.00036 0.00020 -0.00068
Sc2 0.00034 0.00011 -0.00216
Sc3 -0.00024 0.00067 0.00074
Sc4 -0.00059 0.00169 -0.00485
Sc5 -0.00084 0.00071 -0.01302
Sc6 0.00043 0.00276 -0.00418
Sc7 0.00007 -0.00055 -0.00156
Sc8 0.00024 0.00101 0.00124
Sc9 0.00026 0.00187 -0.00967
Sc10 0.00072 0.00088 -0.01244
Sb1 -0.00408 0.00033 0.00011
Sb2 0.00067 0.00007 0.00043
Sb3 0.00341 0.00047 0.00012
Sb4 -0.00102 0.00028 0.00042

H24 moved by 0.01500 0.00001 -0.00037
H1 -0.00136 -0.00001 -0.00007
H2 0.00282 0.00424 0.00195
H3 0.00196 0.00412 0.00066
H4 -0.00014 0.00030 0.00095
H5 -0.00035 -0.00019 0.00021
H6 0.00532 0.00742 0.00511
H7 -0.00061 -0.00022 0.00032
H8 -0.00057 0.00187 -0.00799
H9 0.00025 0.00140 -0.00102
H10 -0.00326 0.00183 -0.00110
H11 0.00049 -0.00066 0.00146
H12 -0.00004 0.00013 -0.00007
H13 0.00050 -0.00241 0.00782
H14 0.00118 -0.00055 -0.00059
H15 -0.00485 -0.00751 -0.00567
H16 0.00347 -0.00155 -0.00006
H17 -0.00105 0.00039 -0.00069
H18 -0.00030 0.00112 -0.00091
H19 -0.00081 0.00090 -0.00145
H20 -0.00008 -0.00021 -0.00015
H21 -0.00003 0.00005 0.00076
H22 -0.00057 -0.00003 0.00004
H23 0.00295 -0.00488 -0.00298
H24 -0.04517 -0.00036 0.00112
H25 0.00099 0.00077 0.00075
H26 -0.00023 -0.00002 0.00009
H27 0.04007 0.08962 0.07982
H28 0.00172 -0.00333 -0.00056
H29 0.00025 -0.00179 0.00884
H30 -0.00004 -0.00090 0.00059
H31 0.00039 -0.00093 -0.00017
H32 -0.00005 -0.00022 -0.00039
H33 0.00197 0.00008 0.00008
H34 -0.00003 0.00144 -0.00939
H35 0.00199 -0.00018 -0.00027
H36 -0.04033 -0.09081 -0.08059
H37 0.00018 0.00032 -0.00097
H38 -0.00014 -0.00043 0.00033
H39 0.00010 -0.00004 0.00024
H40 0.00064 -0.00063 -0.00003
H41 0.00001 -0.00001 0.00017
H42 -0.00080 -0.00043 0.00110
Sc1 0.00146 0.00092 0.00241
Sc2 0.00990 0.00001 -0.00011
Sc3 0.00026 0.00053 -0.00057
Sc4 0.00705 -0.00198 0.00219
Sc5 0.01005 -0.00018 -0.00083
Sc6 0.00005 0.00187 0.00050
Sc7 -0.00091 0.00036 -0.00015
Sc8 0.00097 -0.00007 0.00047
Sc9 0.00617 0.00090 -0.00271
Sc10 -0.00127 0.00039 -0.00018
Sb1 -0.00093 -0.00031 0.00068
Sb2 -0.00068 -0.00020 -0.00017
Sb3 0.00194 -0.00023 0.00075
Sb4 -0.00047 0.00027 0.00045

H24 moved by -0.01500 -0.00001 0.00037
H1 0.00074 -0.00029 0.00010
H2 -0.00306 -0.00441 -0.00183
H3 -0.00222 -0.00409 -0.00081
H4 -0.00011 0.00028 0.00089
H5 0.00001 0.00015 0.00014
H6 0.00531 0.00742 0.00511
H7 0.00080 0.00054 -0.00045
H8 -0.00059 0.00188 -0.00800
H9 0.00003 -0.00168 0.00087
H10 -0.00337 0.00186 -0.00107
H11 0.00050 -0.00065 0.00145
H12 0.00061 -0.00052 0.00015
H13 0.00051 -0.00242 0.00782
H14 0.00067 0.00090 -0.00104
H15 -0.00485 -0.00752 -0.00569
H16 0.00357 -0.00159 0.00004
H17 0.00071 -0.00049 -0.00032
H18 -0.00031 0.00112 -0.00090
H19 -0.00058 -0.00053 -0.00109
H20 0.00027 -0.00018 -0.00007
H21 0.00002 0.00007 0.00080
H22 0.00020 0.00014 -0.00022
H23 -0.00323 0.00475 0.00289
H24 0.04525 0.00087 -0.00274
H25 0.00094 0.00074 0.00078
H26 0.00025 -0.00013 -0.00003
H27 0.04009 0.08963 0.07983
H28 -0.00198 0.00326 0.00057
H29 0.00024 -0.00180 0.00885
H30 0.00046 0.00087 -0.00065
H31 0.00042 -0.00093 -0.00017
H32 -0.00005 -0.00023 -0.00039
H33 -0.00181 0.00020 -0.00018
H34 -0.00002 0.00145 -0.00939
H35 -0.00227 0.00026 -0.00014
H36 -0.04034 -0.09081 -0.08059
H37 0.00019 0.00033 -0.00098
H38 0.00010 0.00034 -0.00028
H39 0.00010 -0.00003 0.00022
H40 -0.00049 0.00010 -0.00031
H41 -0.00009 -0.00006 0.00009
H42 -0.00065 -0.00036 0.00115
Sc1 -0.00166 0.00214 0.00399
Sc2 -0.01048 0.00036 0.00008
Sc3 -0.00056 -0.00001 0.00025
Sc4 -0.00576 0.00188 -0.00147
Sc5 -0.01076 0.00068 0.00084
Sc6 -0.00005 -0.00064 -0.00137
Sc7 0.00099 -0.00026 0.00045
Sc8 -0.00082 0.00033 -0.00068
Sc9 -0.00686 -0.00173 0.00319
Sc10 0.00086 -0.00003 0.00035
Sb1 0.00071 -0.00070 -0.00002
Sb2 0.00035 0.00015 0.00069
Sb3 -0.00208 -0.00009 -0.00038
Sb4 0.00018 -0.00049 -0.00037

H24 moved by 0.00353 0.01458 -0.00015
H1 -0.00056 -0.00006 -0.00125
H2 0.00373 0.00448 0.00165
H3 0.00153 0.00265 0.00011
H4 -0.00019 0.00038 0.00093
H5 -0.00106 -0.00062 0.00062
H6 0.00533 0.00743 0.00514
H7 -0.00020 0.01315 -0.00771
H8 -0.00056 0.00188 -0.00798
H9 0.00090 -0.00043 -0.00054
H10 -0.00334 0.00181 -0.00103
H11 0.00049 -0.00066 0.00146
H12 0.00042 0.00102 0.00171
H13 0.00049 -0.00241 0.00781
H14 0.00044 0.00059 -0.00104
H15 -0.00487 -0.00752 -0.00570
H16 0.00358 -0.00156 0.00001
H17 0.00031 0.00225 0.00005
H18 -0.00030 0.00112 -0.00091
H19 -0.00015 0.00102 -0.00147
H20 0.00006 -0.00017 -0.00030
H21 -0.00004 0.00001 0.00070
H22 -0.00027 -0.00047 -0.00006
H23 -0.00244 0.00215 0.00116
H24 -0.01068 -0.08495 0.01221
H25 0.00103 0.00083 0.00076
H26 0.00070 -0.00045 0.00042
H27 0.04007 0.08962 0.07981
H28 -0.00076 0.00025 -0.00010
H29 0.00026 -0.00179 0.00883
H30 -0.00075 -0.00067 -0.00044
H31 0.00038 -0.00096 -0.00017
H32 -0.00005 -0.00022 -0.00040
H33 0.00048 -0.00016 0.00020
H34 -0.00004 0.00144 -0.00938
H35 0.00030 0.00022 -0.00018
H36 -0.04032 -0.09080 -0.08057
H37 0.00020 0.00034 -0.00099
H38 -0.00103 0.00080 0.00030
H39 0.00010 -0.00004 0.00025
H40 -0.00006 -0.00002 0.00031
H41 -0.00003 -0.00029 0.00008
H42 -0.00071 -0.00044 0.00106
Sc1 0.00010 -0.00100 0.00321
Sc2 0.00198 0.01525 0.00229
Sc3 -0.00059 0.00069 0.00012
Sc4 0.00085 0.00854 -0.00135
Sc5 0.00219 0.02809 -0.00707
Sc6 0.00027 -0.00019 -0.00168
Sc7 0.00008 0.00004 -0.00079
Sc8 0.00080 0.00026 0.00051
Sc9 0.00219 0.00894 -0.00293
Sc10 0.00021 0.00006 0.00051
Sb1 -0.00007 -0.00007 0.00161
Sb2 0.00037 0.00062 -0.00070
Sb3 0.00009 -0.00087 0.00011
Sb4 -0.00086 0.00087 0.00080

H24 moved by -0.00353 -0.01458 0.00015
H1 -0.00005 -0.00025 0.00130
H2 -0.00395 -0.00467 -0.00155
H3 -0.00178 -0.00256 -0.00020
H4 -0.00006 0.00020 0.00091
H5 0.00074 0.00057 -0.00027
H6 0.00531 0.00742 0.00509
H7 0.00040 -0.01311 0.00779
H8 -0.00060 0.00188 -0.00801
H9 -0.00060 0.00010 0.00042
H10 -0.00328 0.00188 -0.00114
H11 0.00050 -0.00066 0.00146
H12 0.00014 -0.00138 -0.00156
H13 0.00052 -0.00242 0.00782
H14 0.00142 -0.00022 -0.00059
H15 -0.00483 -0.00751 -0.00566
H16 0.00345 -0.00158 -0.00002
H17 -0.00062 -0.00237 -0.00104
H18 -0.00031 0.00112 -0.00091
H19 -0.00126 -0.00062 -0.00106
H20 0.00013 -0.00022 0.00008
H21 0.00002 0.00012 0.00086
H22 -0.00011 0.00057 -0.00010
H23 0.00218 -0.00235 -0.00128
H24 0.01113 0.08375 -0.01063
H25 0.00090 0.00068 0.00076
H26 -0.00071 0.00031 -0.00035
H27 0.04009 0.08963 0.07984
H28 0.00046 -0.00022 0.00016
H29 0.00023 -0.00180 0.00886
H30 0.00112 0.00059 0.00039
H31 0.00042 -0.00090 -0.00017
H32 -0.00005 -0.00023 -0.00037
H33 -0.00032 0.00041 -0.00026
H34 -0.00001 0.00145 -0.00940
H35 -0.00058 -0.00010 -0.00020
H36 -0.04035 -0.09082 -0.08061
H37 0.00017 0.00031 -0.00096
H38 0.00094 -0.00088 -0.00023
H39 0.00009 -0.00004 0.00021
H40 0.00022 -0.00050 -0.00063
H41 -0.00005 0.00021 0.00018
H42 -0.00074 -0.00034 0.00119
Sc1 -0.00031 0.00405 0.00316
Sc2 -0.00258 -0.01599 -0.00338
Sc3 0.00027 -0.00017 -0.00041
Sc4 -0.00045 -0.00821 0.00125
Sc5 -0.00292 -0.02514 0.00605
Sc6 -0.00024 0.00140 0.00077
Sc7 0.00000 0.00007 0.00102
Sc8 -0.00063 0.00001 -0.00070
Sc9 -0.00232 -0.00950 0.00274
Sc10 -0.00062 0.00031 -0.00042
Sb1 -0.00016 -0.00098 -0.00091
Sb2 -0.00071 -0.00068 0.00118
Sb3 -0.00023 0.00050 0.00025
Sb4 0.00059 -0.00112 -0.00073

H24 moved by -0.00009 0.00230 0.01482
H1 -0.00022 -0.00291 0.00769
H2 0.00193 0.00153 -0.00047
H3 0.00147 0.00148 -0.00154
H4 -0.00019 0.00031 0.00088
H5 -0.00081 -0.00038 -0.00015
H6 0.00529 0.00740 0.00509
H7 0.00011 -0.00698 0.00069
H8 -0.00059 0.00188 -0.00800
H9 0.00013 -0.00112 -0.00028
H10 -0.00326 0.00181 -0.00110
H11 0.00051 -0.00067 0.00147
H12 0.00032 -0.00089 -0.00110
H13 0.00051 -0.00241 0.00782
H14 0.00103 -0.00054 -0.00067
H15 -0.00483 -0.00749 -0.00565
H16 0.00350 -0.00151 -0.00008
H17 -0.00051 0.00069 -0.00190
H18 -0.00032 0.00114 -0.00093
H19 -0.00084 -0.00061 -0.00110
H20 0.00010 -0.00032 0.00066
H21 0.00011 0.00010 0.00077
H22 -0.00012 -0.00035 -0.00103
H23 -0.00233 0.00179 -0.00041
H24 0.00096 -0.00172 -0.05244
H25 0.00107 0.00077 0.00069
H26 0.00061 -0.00053 -0.00043
H27 0.04006 0.08959 0.07975
H28 -0.00177 0.00148 -0.00107
H29 0.00024 -0.00177 0.00885
H30 0.00019 -0.00036 -0.00065
H31 0.00039 -0.00093 -0.00018
H32 -0.00005 -0.00023 -0.00038
H33 -0.00019 0.00064 -0.00132
H34 -0.00002 0.00144 -0.00940
H35 -0.00022 -0.00256 -0.00146
H36 -0.04032 -0.09076 -0.08050
H37 0.00019 0.00035 -0.00095
H38 0.00042 0.00012 -0.00093
H39 0.00009 -0.00005 0.00023
H40 -0.00008 -0.00026 -0.00116
H41 -0.00002 0.00026 -0.00025
H42 -0.00089 -0.00040 0.00112
Sc1 0.00031 0.00311 0.00498
Sc2 -0.00029 0.00787 0.01064
Sc3 0.00103 0.00009 0.00091
Sc4 0.00238 0.00023 0.01057
Sc5 -0.00114 -0.00152 0.01023
Sc6 -0.00044 0.00213 0.00118
Sc7 0.00013 0.00012 0.00196
Sc8 -0.00132 0.00031 0.00105
Sc9 -0.00180 -0.00060 0.01187
Sc10 0.00012 0.00014 0.00362
Sb1 0.00045 0.00072 0.00218
Sb2 0.00000 -0.00026 0.00054
Sb3 -0.00080 0.00047 0.00004
Sb4 -0.00028 0.00018 0.00004

H24 moved by 0.00009 -0.00230 -0.01482
H1 -0.00040 0.00264 -0.00781
H2 -0.00219 -0.00178 0.00054
H3 -0.00168 -0.00131 0.00143
H4 -0.00006 0.00027 0.00096
H5 0.00047 0.00034 0.00050
H6 0.00534 0.00745 0.00513
H7 0.00008 0.00718 -0.00082
H8 -0.00057 0.00187 -0.00799
H9 0.00014 0.00082 0.00017
H10 -0.00337 0.00187 -0.00107
H11 0.00049 -0.00064 0.00144
H12 0.00024 0.00050 0.00119
H13 0.00050 -0.00242 0.00781
H14 0.00083 0.00088 -0.00096
H15 -0.00487 -0.00754 -0.00571
H16 0.00354 -0.00163 0.00006
H17 0.00018 -0.00082 0.00090
H18 -0.00030 0.00110 -0.00088
H19 -0.00056 0.00098 -0.00143
H20 0.00009 -0.00005 -0.00089
H21 -0.00013 0.00003 0.00079
H22 -0.00025 0.00045 0.00089
H23 0.00205 -0.00199 0.00028
H24 -0.00062 0.00301 0.05281
H25 0.00085 0.00074 0.00083
H26 -0.00060 0.00040 0.00049
H27 0.04010 0.08966 0.07989
H28 0.00148 -0.00145 0.00112
H29 0.00025 -0.00183 0.00883
H30 0.00023 0.00032 0.00062
H31 0.00042 -0.00094 -0.00016
H32 -0.00005 -0.00022 -0.00040
H33 0.00034 -0.00037 0.00125
H34 -0.00003 0.00146 -0.00939
H35 -0.00006 0.00260 0.00107
H36 -0.04035 -0.09086 -0.08068
H37 0.00018 0.00030 -0.00100
H38 -0.00048 -0.00021 0.00099
H39 0.00010 -0.00002 0.00023
H40 0.00024 -0.00027 0.00083
H41 -0.00006 -0.00033 0.00052
H42 -0.00056 -0.00039 0.00113
Sc1 -0.00051 -0.00001 0.00141
Sc2 -0.00032 -0.00867 -0.01147
Sc3 -0.00133 0.00043 -0.00129
Sc4 -0.00159 -0.00010 -0.01041
Sc5 0.00043 0.00212 -0.01027
Sc6 0.00044 -0.00087 -0.00205
Sc7 -0.00003 0.00001 -0.00170
Sc8 0.00147 -0.00005 -0.00132
Sc9 0.00141 -0.00010 -0.01184
Sc10 -0.00055 0.00021 -0.00350
Sb1 -0.00066 -0.00172 -0.00143
Sb2 -0.00035 0.00020 -0.00002
Sb3 0.00063 -0.00083 0.00033
Sb4 0.00000 -0.00043 0.00004

H25 moved by 0.01500 0.00001 -0.00037
H1 -0.00030 0.00005 0.00060
H2 -0.00013 -0.00012 -0.00003
H3 -0.00014 -0.00002 -0.00007
H4 0.00032 0.00030 0.00113
H5 -0.00005 0.00078 0.00007
H6 0.00532 0.00747 0.00508
H7 0.00009 0.00006 0.00004
H8 -0.00055 0.00181 -0.00795
H9 0.00006 -0.00096 -0.00119
H10 -0.00333 0.00184 -0.00109
H11 0.00042 -0.00062 0.00140
H12 0.00028 -0.00016 0.00013
H13 0.00048 -0.00240 0.00781
H14 0.00093 0.00019 -0.00082
H15 -0.00489 -0.00759 -0.00568
H16 0.00352 -0.00157 -0.00001
H17 -0.00022 -0.00006 -0.00047
H18 -0.00028 0.00111 -0.00089
H19 -0.00070 0.00020 -0.00124
H20 -0.00036 0.00081 0.00112
H21 -0.00004 0.00014 0.00100
H22 -0.00044 0.00000 0.00002
H23 -0.00017 -0.00004 -0.00010
H24 0.00012 0.00004 0.00014
H25 -0.33417 -0.22931 -0.01458
H26 0.00000 -0.00028 0.00018
H27 0.04015 0.08974 0.08026
H28 -0.00013 -0.00003 -0.00002
H29 0.00027 -0.00196 0.00899
H30 0.00007 0.00010 0.00016
H31 0.00041 -0.00092 -0.00019
H32 -0.00007 -0.00024 -0.00045
H33 0.00007 0.00013 -0.00001
H34 0.00006 0.00169 -0.00950
H35 -0.00014 0.00006 -0.00020
H36 -0.04044 -0.09076 -0.08083
H37 0.00018 0.00033 -0.00096
H38 0.00001 -0.00003 0.00006
H39 0.00007 0.00000 0.00034
H40 0.00006 -0.00026 -0.00018
H41 -0.00046 -0.00012 0.00030
H42 0.33046 0.22887 0.00538
Sc1 -0.00016 0.00153 0.00317
Sc2 -0.00011 0.00023 -0.00080
Sc3 0.00039 0.00048 0.01012
Sc4 0.00018 0.00007 -0.00004
Sc5 -0.00071 0.00001 -0.00034
Sc6 0.00005 0.00058 -0.00046
Sc7 -0.00023 0.00024 0.00011
Sc8 0.00349 -0.00024 -0.00115
Sc9 0.00010 -0.00028 -0.00016
Sc10 0.00017 0.00022 -0.00002
Sb1 -0.00016 -0.00051 0.00041
Sb2 0.00014 -0.00104 -0.00038
Sb3 -0.00002 -0.00016 0.00017
Sb4 0.00051 0.00058 0.00162

H25 moved by -0.01500 -0.00001 0.00037
H1 -0.00031 -0.00034 -0.00070
H2 -0.00010 -0.00008 0.00013
H3 -0.00010 0.00013 -0.00005
H4 -0.00061 0.00031 0.00071
H5 -0.00029 -0.00083 0.00029
H6 0.00532 0.00737 0.00515
H7 0.00010 0.00004 -0.00006
H8 -0.00061 0.00194 -0.00805
H9 0.00022 0.00064 0.00107
H10 -0.00330 0.00184 -0.00108
H11 0.00057 -0.00070 0.00151
H12 0.00028 -0.00022 -0.00003
H13 0.00053 -0.00242 0.00783
H14 0.00094 0.00017 -0.00081
H15 -0.00481 -0.00744 -0.00568
H16 0.00351 -0.00157 -0.00001
H17 -0.00011 -0.00005 -0.00055
H18 -0.00034 0.00113 -0.00092
H19 -0.00070 0.00018 -0.00129
H20 0.00065 -0.00118 -0.00156
H21 0.00003 -0.00003 0.00055
H22 0.00007 0.00010 -0.00019
H23 -0.00013 -0.00012 -0.00001
H24 0.00006 -0.00008 -0.00007
H25 0.31656 0.20700 0.01579
H26 0.00001 0.00015 -0.00012
H27 0.04002 0.08951 0.07938
H28 -0.00015 0.00002 0.00006
H29 0.00021 -0.00164 0.00870
H30 0.00034 -0.00016 -0.00021
H31 0.00039 -0.00094 -0.00015
H32 -0.00003 -0.00021 -0.00034
H33 0.00009 0.00013 -0.00006
H34 -0.00011 0.00119 -0.00930
H35 -0.00014 0.00003 -0.00019
H36 -0.04024 -0.09086 -0.08034
H37 0.00019 0.00033 -0.00100
H38 -0.00007 -0.00005 0.00000
H39 0.00013 -0.00007 0.00012
H40 0.00009 -0.00026 -0.00015
H41 0.00039 0.00002 -0.00002
H42 -0.31229 -0.20590 -0.00220
Sc1 -0.00005 0.00156 0.00320
Sc2 -0.00047 0.00000 0.00069
Sc3 -0.00074 0.00006 -0.01083
Sc4 0.00022 0.00018 0.00000
Sc5 0.00001 0.00069 0.00026
Sc6 -0.00004 0.00064 -0.00042
Sc7 0.00032 -0.00013 0.00017
Sc8 -0.00345 0.00053 0.00095
Sc9 0.00003 -0.00024 -0.00019
Sc10 -0.00060 0.00014 0.00018
Sb1 -0.00006 -0.00051 0.00029
Sb2 -0.00046 0.00101 0.00089
Sb3 -0.00012 -0.00020 0.00019
Sb4 -0.00081 -0.00081 -0.00156

H25 moved by 0.00353 0.01458 -0.00015
H1 -0.00027 0.00009 0.00033
H2 -0.00012 -0.00013 -0.00004
H3 -0.00013 0.00004 -0.00008
H4 0.00000 0.00000 0.00100
H5 -0.00003 0.00065 -0.00004
H6 0.00533 0.00747 0.00512
H7 0.00009 0.00009 0.00002
H8 -0.00070 0.00203 -0.00787
H9 0.00003 -0.00112 -0.00135
H10 -0.00332 0.00184 -0.00109
H11 0.00047 -0.00059 0.00138
H12 0.00028 -0.00018 0.00014
H13 0.00040 -0.00221 0.00785
H14 0.00093 0.00020 -0.00081
H15 -0.00489 -0.00756 -0.00573
H16 0.00352 -0.00157 0.00000
H17 -0.00027 -0.00006 -0.00028
H18 -0.00030 0.00107 -0.00087
H19 -0.00070 0.00022 -0.00124
H20 -0.00095 0.00158 0.00058
H21 -0.00006 0.00050 0.00087
H22 -0.00056 -0.00001 -0.00045
H23 -0.00016 -0.00005 -0.00008
H24 0.00011 0.00007 0.00006
H25 -0.29907 -0.20175 -0.00983
H26 -0.00004 -0.00022 -0.00001
H27 0.04014 0.08984 0.08025
H28 -0.00013 0.00003 -0.00001
H29 0.00014 -0.00202 0.00915
H30 0.00011 0.00002 0.00007
H31 0.00040 -0.00092 -0.00018
H32 -0.00001 -0.00023 -0.00053
H33 0.00009 0.00016 -0.00008
H34 0.00015 0.00180 -0.00966
H35 -0.00014 0.00008 -0.00022
H36 -0.04034 -0.09090 -0.08071
H37 0.00018 0.00032 -0.00097
H38 0.00009 0.00001 0.00015
H39 0.00015 0.00009 0.00034
H40 0.00005 -0.00027 -0.00015
H41 -0.00129 0.00101 -0.00180
H42 0.29880 0.19673 0.00389
Sc1 -0.00016 0.00154 0.00305
Sc2 0.00003 -0.00004 -0.00022
Sc3 -0.00045 0.00125 0.00730
Sc4 0.00016 0.00007 -0.00001
Sc5 -0.00065 0.00030 -0.00014
Sc6 0.00004 0.00059 -0.00053
Sc7 -0.00042 -0.00091 0.00065
Sc8 0.00266 0.00043 -0.00081
Sc9 0.00010 -0.00027 -0.00013
Sc10 0.00019 0.00055 0.00020
Sb1 -0.00012 -0.00052 0.00036
Sb2 0.00006 0.00013 0.00056
Sb3 -0.00006 -0.00018 0.00018
Sb4 0.00061 0.00093 0.00243

H25 moved by -0.00353 -0.01458 0.00015
H1 -0.00034 -0.00038 -0.00041
H2 -0.00012 -0.00007 0.00013
H3 -0.00011 0.00006 -0.00003
H4 -0.00025 0.00060 0.00084
H5 -0.00031 -0.00071 0.00040
H6 0.00530 0.00738 0.00511
H7 0.00010 0.00001 -0.00005
H8 -0.00046 0.00172 -0.00813
H9 0.00025 0.00081 0.00125
H10 -0.00330 0.00184 -0.00108
H11 0.00053 -0.00072 0.00153
H12 0.00029 -0.00020 -0.00005
H13 0.00062 -0.00262 0.00778
H14 0.00093 0.00015 -0.00082
H15 -0.00481 -0.00747 -0.00563
H16 0.00351 -0.00157 -0.00001
H17 -0.00006 -0.00005 -0.00074
H18 -0.00031 0.00117 -0.00094
H19 -0.00070 0.00017 -0.00128
H20 0.00124 -0.00203 -0.00091
H21 0.00004 -0.00039 0.00069
H22 0.00019 0.00012 0.00030
H23 -0.00013 -0.00011 -0.00002
H24 0.00006 -0.00011 0.00001
H25 0.27788 0.19909 0.01119
H26 0.00006 0.00008 0.00008
H27 0.04002 0.08941 0.07939
H28 -0.00016 -0.00005 0.00005
H29 0.00035 -0.00157 0.00853
H30 0.00030 -0.00008 -0.00011
H31 0.00040 -0.00094 -0.00016
H32 -0.00008 -0.00022 -0.00026
H33 0.00007 0.00010 0.00001
H34 -0.00022 0.00107 -0.00912
H35 -0.00014 0.00001 -0.00017
H36 -0.04033 -0.09072 -0.08045
H37 0.00018 0.00033 -0.00099
H38 -0.00014 -0.00009 -0.00010
H39 0.00004 -0.00015 0.00012
H40 0.00010 -0.00025 -0.00018
H41 0.00122 -0.00110 0.00209
H42 -0.27719 -0.19320 -0.00111
Sc1 -0.00006 0.00154 0.00332
Sc2 -0.00061 0.00030 0.00009
Sc3 0.00013 -0.00077 -0.00789
Sc4 0.00023 0.00018 -0.00003
Sc5 -0.00005 0.00038 0.00005
Sc6 -0.00003 0.00062 -0.00035
Sc7 0.00051 0.00104 -0.00039
Sc8 -0.00257 -0.00016 0.00059
Sc9 0.00002 -0.00025 -0.00021
Sc10 -0.00062 -0.00019 -0.00005
Sb1 -0.00011 -0.00050 0.00035
Sb2 -0.00040 -0.00019 -0.00007
Sb3 -0.00008 -0.00018 0.00019
Sb4 -0.00089 -0.00115 -0.00236

H25 moved by -0.00009 0.00230 0.01482
H1 -0.00031 -0.00032 -0.00063
H2 -0.00014 -0.00011 0.00011
H3 -0.00012 0.00008 -0.00004
H4 -0.00035 0.00025 0.00049
H5 -0.00022 -0.00025 0.00029
H6 0.00527 0.00747 0.00512
H7 0.00009 0.00006 -0.00003
H8 -0.00060 0.00194 -0.00791
H9 0.00010 0.00047 0.00065
H10 -0.00331 0.00184 -0.00108
H11 0.00045 -0.00065 0.00141
H12 0.00030 -0.00022 0.00001
H13 0.00044 -0.00229 0.00782
H14 0.00093 0.00016 -0.00080
H15 -0.00481 -0.00757 -0.00571
H16 0.00352 -0.00157 -0.00002
H17 -0.00021 -0.00012 -0.00055
H18 -0.00029 0.00112 -0.00089
H19 -0.00070 0.00018 -0.00126
H20 0.00318 0.00000 -0.00201
H21 0.00037 0.00005 0.00099
H22 0.00001 0.00006 -0.00021
H23 -0.00013 -0.00011 -0.00003
H24 0.00007 0.00000 -0.00003
H25 -0.04271 -0.02611 -0.02740
H26 0.00004 0.00007 -0.00010
H27 0.04028 0.08982 0.08012
H28 -0.00016 0.00005 0.00007
H29 0.00022 -0.00181 0.00921
H30 0.00028 -0.00016 -0.00023
H31 0.00040 -0.00095 -0.00015
H32 -0.00017 -0.00012 0.00003
H33 0.00007 0.00008 -0.00002
H34 -0.00006 0.00135 -0.00971
H35 -0.00013 0.00004 -0.00017
H36 -0.04056 -0.09074 -0.07964
H37 0.00019 0.00035 -0.00098
H38 0.00002 -0.00012 0.00005
H39 -0.00002 -0.00042 0.00012
H40 0.00008 -0.00026 -0.00016
H41 0.00027 -0.00034 0.00066
H42 0.03415 0.02139 0.01422
Sc1 -0.00010 0.00151 0.00316
Sc2 0.00012 -0.00011 0.00024
Sc3 0.00664 0.00282 0.01201
Sc4 0.00024 0.00015 -0.00007
Sc5 -0.00020 0.00066 0.00023
Sc6 0.00000 0.00062 -0.00047
Sc7 -0.00042 -0.00004 0.00008
Sc8 -0.00175 0.00064 0.00137
Sc9 0.00002 -0.00026 -0.00021
Sc10 -0.00046 0.00047 -0.00009
Sb1 -0.00011 -0.00051 0.00038
Sb2 -0.00031 0.00056 0.00035
Sb3 -0.00008 -0.00018 0.00017
Sb4 0.00066 0.00107 0.00122

H25 moved by 0.00009 -0.00230 -0.01482
H1 -0.00031 0.00003 0.00057
H2 -0.00010 -0.00009 -0.00001
H3 -0.00011 0.00003 -0.00007
H4 0.00010 0.00034 0.00135
H5 -0.00012 0.00018 0.00008
H6 0.00537 0.00737 0.00510
H7 0.00010 0.00003 0.00001
H8 -0.00057 0.00182 -0.00808
H9 0.00018 -0.00077 -0.00075
H10 -0.00331 0.00184 -0.00109
H11 0.00055 -0.00067 0.00151
H12 0.00027 -0.00015 0.00010
H13 0.00058 -0.00254 0.00780
H14 0.00094 0.00020 -0.00082
H15 -0.00489 -0.00746 -0.00565
H16 0.00351 -0.00157 0.00000
H17 -0.00012 0.00001 -0.00046
H18 -0.00032 0.00112 -0.00093
H19 -0.00070 0.00021 -0.00126
H20 -0.00287 -0.00034 0.00176
H21 -0.00038 0.00006 0.00057
H22 -0.00038 0.00004 0.00005
H23 -0.00017 -0.00004 -0.00007
H24 0.00010 -0.00004 0.00011
H25 0.05146 0.03269 0.02958
H26 -0.00003 -0.00022 0.00017
H27 0.03986 0.08941 0.07951
H28 -0.00013 -0.00006 -0.00002
H29 0.00026 -0.00179 0.00847
H30 0.00013 0.00011 0.00019
H31 0.00041 -0.00092 -0.00019
H32 0.00007 -0.00033 -0.00081
H33 0.00009 0.00018 -0.00005
H34 0.00001 0.00155 -0.00908
H35 -0.00014 0.00006 -0.00022
H36 -0.04010 -0.09087 -0.08157
H37 0.00017 0.00031 -0.00097
H38 -0.00008 0.00004 0.00000
H39 0.00022 0.00035 0.00034
H40 0.00007 -0.00026 -0.00017
H41 -0.00035 0.00025 -0.00038
H42 -0.04277 -0.02732 -0.01370
Sc1 -0.00011 0.00157 0.00320
Sc2 -0.00071 0.00037 -0.00038
Sc3 -0.00672 -0.00228 -0.01121
Sc4 0.00015 0.00010 0.00002
Sc5 -0.00050 0.00002 -0.00033
Sc6 0.00002 0.00059 -0.00043
Sc7 0.00051 0.00015 0.00018
Sc8 0.00188 -0.00037 -0.00159
Sc9 0.00011 -0.00026 -0.00015
Sc10 0.00003 -0.00011 0.00022
Sb1 -0.00012 -0.00051 0.00034
Sb2 -0.00003 -0.00060 0.00016
Sb3 -0.00005 -0.00018 0.00019
Sb4 -0.00095 -0.00130 -0.00115

H26 moved by 0.01500 0.00001 -0.00037
H1 0.00571 0.00813 -0.00094
H2 -0.00005 -0.00035 0.00001
H3 -0.00041 0.00014 -0.00117
H4 -0.00006 0.00023 0.00098
H5 0.00381 0.00028 -0.00124
H6 0.00532 0.00742 0.00511
H7 -0.00013 0.00001 0.00045
H8 -0.00055 0.00184 -0.00799
H9 0.00132 0.00010 -0.00003
H10 -0.00332 0.00184 -0.00109
H11 0.00050 -0.00066 0.00146
H12 0.00011 -0.00006 0.00037
H13 0.00050 -0.00237 0.00784
H14 0.00097 0.00018 -0.00081
H15 -0.00485 -0.00751 -0.00568
H16 0.00351 -0.00157 0.00000
H17 0.00001 -0.00133 0.00018
H18 -0.00031 0.00112 -0.00091
H19 -0.00076 0.00025 -0.00120
H20 0.00009 0.00139 -0.00022
H21 0.00002 0.00010 0.00074
H22 0.00363 -0.00295 0.00035
H23 -0.00041 0.00018 0.00003
H24 -0.00015 0.00077 0.00055
H25 0.00096 0.00071 0.00081
H26 -0.09869 -0.00682 -0.00597
H27 0.04008 0.08962 0.07982
H28 0.00511 -0.00002 -0.00190
H29 0.00027 -0.00181 0.00881
H30 0.00055 -0.00058 -0.00002
H31 0.00040 -0.00093 -0.00017
H32 -0.00005 -0.00023 -0.00040
H33 -0.00003 0.00012 -0.00022
H34 -0.00005 0.00145 -0.00938
H35 -0.00007 0.00000 -0.00029
H36 -0.04033 -0.09080 -0.08058
H37 0.00019 0.00033 -0.00097
H38 -0.00006 0.00161 -0.00094
H39 0.00010 -0.00003 0.00024
H40 0.00013 -0.00024 -0.00046
H41 0.00239 -0.00252 0.00185
H42 -0.00066 -0.00036 0.00108
Sc1 -0.00039 0.00168 0.00277
Sc2 0.02242 -0.01412 0.01817
Sc3 -0.00029 0.00106 0.00047
Sc4 0.00032 0.00054 0.00026
Sc5 0.00141 -0.00041 -0.00118
Sc6 0.00020 0.00053 -0.00025
Sc7 0.04059 0.01541 -0.01116
Sc8 0.01272 -0.00056 0.00143
Sc9 0.00069 -0.00009 -0.00037
Sc10 -0.00102 0.00084 0.00127
Sb1 -0.00021 -0.00052 0.00048
Sb2 -0.00232 -0.00106 -0.00072
Sb3 -0.00011 -0.00021 0.00009
Sb4 0.00125 0.00025 0.00063

H26 moved by -0.01500 -0.00001 0.00037
H1 -0.00633 -0.00836 0.00091
H2 -0.00019 0.00014 0.00008
H3 0.00018 0.00006 0.00082
H4 -0.00018 0.00034 0.00087
H5 -0.00418 -0.00029 0.00158
H6 0.00532 0.00742 0.00511
H7 0.00030 0.00009 -0.00046
H8 -0.00062 0.00192 -0.00800
H9 -0.00104 -0.00044 -0.00009
H10 -0.00331 0.00184 -0.00108
H11 0.00050 -0.00066 0.00145
H12 0.00045 -0.00032 -0.00026
H13 0.00052 -0.00245 0.00779
H14 0.00090 0.00018 -0.00082
H15 -0.00485 -0.00752 -0.00568
H16 0.00352 -0.00157 -0.00001
H17 -0.00035 0.00118 -0.00119
H18 -0.00031 0.00112 -0.00090
H19 -0.00065 0.00013 -0.00132
H20 0.00006 -0.00172 -0.00002
H21 -0.00004 0.00004 0.00083
H22 -0.00401 0.00306 -0.00051
H23 0.00011 -0.00034 -0.00013
H24 0.00031 -0.00078 -0.00046
H25 0.00097 0.00081 0.00071
H26 0.10009 0.00945 0.00342
H27 0.04008 0.08963 0.07983
H28 -0.00540 0.00004 0.00197
H29 0.00021 -0.00179 0.00887
H30 -0.00014 0.00049 -0.00005
H31 0.00040 -0.00094 -0.00017
H32 -0.00005 -0.00023 -0.00038
H33 0.00019 0.00015 0.00015
H34 0.00000 0.00144 -0.00940
H35 -0.00020 0.00009 -0.00011
H36 -0.04034 -0.09082 -0.08060
H37 0.00018 0.00033 -0.00098
H38 0.00002 -0.00173 0.00101
H39 0.00009 -0.00004 0.00022
H40 0.00002 -0.00028 0.00013
H41 -0.00248 0.00246 -0.00162
H42 -0.00079 -0.00042 0.00117
Sc1 0.00018 0.00141 0.00358
Sc2 -0.02139 0.01339 -0.01697
Sc3 -0.00003 -0.00049 -0.00083
Sc4 0.00007 -0.00028 -0.00031
Sc5 -0.00209 0.00110 0.00111
Sc6 -0.00019 0.00069 -0.00065
Sc7 -0.04347 -0.01688 0.01256
Sc8 -0.01249 0.00022 -0.00132
Sc9 -0.00055 -0.00040 0.00002
Sc10 0.00058 -0.00045 -0.00110
Sb1 -0.00002 -0.00049 0.00024
Sb2 0.00197 0.00115 0.00127
Sb3 -0.00003 -0.00014 0.00028
Sb4 -0.00150 -0.00054 -0.00058

H26 moved by 0.00353 0.01458 -0.00015
H1 0.00552 0.00634 -0.00078
H2 -0.00012 -0.00024 0.00020
H3 -0.00010 -0.00092 -0.00376
H4 -0.00064 0.00085 0.00055
H5 0.00061 -0.00149 0.00096
H6 0.00534 0.00744 0.00514
H7 0.00009 -0.00001 -0.00024
H8 -0.00057 0.00189 -0.00800
H9 0.00051 0.00052 0.00059
H10 -0.00332 0.00185 -0.00107
H11 0.00049 -0.00064 0.00145
H12 0.00031 0.00012 0.00069
H13 0.00050 -0.00240 0.00782
H14 0.00091 0.00045 -0.00084
H15 -0.00487 -0.00754 -0.00571
H16 0.00353 -0.00160 0.00000
H17 -0.00016 0.00054 -0.00028
H18 -0.00030 0.00110 -0.00090
H19 -0.00067 0.00051 -0.00126
H20 0.00221 -0.00077 -0.00024
H21 0.00037 -0.00047 0.00022
H22 -0.00365 0.00140 0.00039
H23 -0.00015 -0.00004 0.00035
H24 0.00008 -0.00023 -0.00024
H25 0.00075 0.00064 0.00093
H26 -0.02912 -0.09497 0.04958
H27 0.04008 0.08964 0.07985
H28 -0.00073 -0.00205 -0.00250
H29 0.00026 -0.00183 0.00884
H30 0.00028 0.00084 0.00233
H31 0.00040 -0.00092 -0.00016
H32 -0.00006 -0.00021 -0.00044
H33 -0.00005 -0.00039 -0.00016
H34 -0.00004 0.00147 -0.00937
H35 -0.00012 -0.00007 -0.00038
H36 -0.04034 -0.09083 -0.08062
H37 0.00019 0.00031 -0.00098
H38 0.00036 0.00168 -0.00033
H39 0.00009 -0.00002 0.00027
H40 0.00005 -0.00008 0.00023
H41 -0.00024 -0.00148 0.00197
H42 -0.00054 -0.00027 0.00111
Sc1 -0.00024 0.00128 0.00294
Sc2 -0.00390 0.00734 -0.00714
Sc3 -0.00073 0.00223 0.00062
Sc4 0.00001 0.00095 0.00080
Sc5 0.00025 -0.00049 -0.00241
Sc6 0.00011 0.00018 -0.00063
Sc7 0.02681 0.01952 -0.01251
Sc8 -0.00077 0.05043 -0.03142
Sc9 0.00020 0.00034 0.00064
Sc10 -0.00050 -0.00045 -0.00194
Sb1 -0.00007 -0.00064 0.00049
Sb2 0.00178 0.01031 0.00346
Sb3 -0.00012 -0.00039 0.00009
Sb4 0.00008 0.00125 0.00179

H26 moved by -0.00353 -0.01458 0.00015
H1 -0.00610 -0.00660 0.00070
H2 -0.00011 0.00004 -0.00011
H3 -0.00013 0.00109 0.00360
H4 0.00037 -0.00025 0.00128
H5 -0.00097 0.00146 -0.00060
H6 0.00530 0.00740 0.00509
H7 0.00010 0.00011 0.00021
H8 -0.00059 0.00187 -0.00799
H9 -0.00023 -0.00084 -0.00072
H10 -0.00330 0.00184 -0.00110
H11 0.00051 -0.00067 0.00147
H12 0.00026 -0.00049 -0.00059
H13 0.00052 -0.00242 0.00781
H14 0.00096 -0.00009 -0.00078
H15 -0.00483 -0.00749 -0.00565
H16 0.00350 -0.00155 -0.00002
H17 -0.00017 -0.00064 -0.00074
H18 -0.00032 0.00114 -0.00092
H19 -0.00073 -0.00013 -0.00127
H20 -0.00198 0.00034 0.00002
H21 -0.00037 0.00057 0.00132
H22 0.00333 -0.00131 -0.00055
H23 -0.00015 -0.00011 -0.00045
H24 0.00010 0.00019 0.00031
H25 0.00117 0.00087 0.00059
H26 0.03081 0.09234 -0.04776
H27 0.04008 0.08961 0.07980
H28 0.00042 0.00205 0.00258
H29 0.00023 -0.00176 0.00884
H30 0.00014 -0.00087 -0.00236
H31 0.00041 -0.00094 -0.00018
H32 -0.00004 -0.00024 -0.00034
H33 0.00021 0.00065 0.00010
H34 -0.00001 0.00142 -0.00942
H35 -0.00015 0.00016 -0.00001
H36 -0.04033 -0.09080 -0.08056
H37 0.00018 0.00034 -0.00097
H38 -0.00041 -0.00178 0.00040
H39 0.00010 -0.00006 0.00019
H40 0.00010 -0.00045 -0.00055
H41 0.00020 0.00134 -0.00167
H42 -0.00091 -0.00051 0.00114
Sc1 0.00003 0.00181 0.00342
Sc2 0.00325 -0.00689 0.00689
Sc3 0.00046 -0.00174 -0.00095
Sc4 0.00039 -0.00070 -0.00084
Sc5 -0.00097 0.00116 0.00236
Sc6 -0.00009 0.00104 -0.00026
Sc7 -0.02808 -0.01969 0.01328
Sc8 0.00056 -0.04756 0.02910
Sc9 -0.00008 -0.00085 -0.00099
Sc10 0.00010 0.00080 0.00209
Sb1 -0.00015 -0.00038 0.00022
Sb2 -0.00212 -0.01042 -0.00303
Sb3 -0.00002 0.00003 0.00027
Sb4 -0.00039 -0.00144 -0.00170

H26 moved by -0.00009 0.00230 0.01482
H1 0.00140 0.00127 -0.00190
H2 -0.00012 -0.00009 -0.00041
H3 -0.00053 -0.00436 0.00958
H4 0.00010 -0.00004 0.00099
H5 0.00087 0.00100 -0.00125
H6 0.00529 0.00739 0.00508
H7 0.00062 0.00025 0.00058
H8 -0.00059 0.00185 -0.00801
H9 0.00005 -0.00038 -0.00078
H10 -0.00330 0.00184 -0.00111
H11 0.00050 -0.00067 0.00147
H12 0.00015 -0.00078 -0.00021
H13 0.00053 -0.00237 0.00784
H14 0.00099 0.00000 -0.00080
H15 -0.00482 -0.00749 -0.00565
H16 0.00349 -0.00154 -0.00002
H17 -0.00011 -0.00074 -0.00064
H18 -0.00031 0.00114 -0.00092
H19 -0.00072 -0.00018 -0.00122
H20 -0.00137 -0.00122 0.00037
H21 -0.00034 0.00018 0.00094
H22 -0.00276 0.00178 -0.00112
H23 -0.00017 0.00008 -0.00051
H24 0.00015 0.00028 -0.00055
H25 0.00107 0.00065 0.00066
H26 -0.00684 0.03576 -0.05317
H27 0.04007 0.08960 0.07979
H28 0.00204 0.00102 0.00047
H29 0.00023 -0.00176 0.00887
H30 0.00025 -0.00024 -0.00260
H31 0.00041 -0.00095 -0.00017
H32 -0.00005 -0.00024 -0.00035
H33 0.00039 0.00039 -0.00067
H34 -0.00001 0.00141 -0.00940
H35 -0.00039 0.00037 0.00022
H36 -0.04033 -0.09079 -0.08056
H37 0.00019 0.00035 -0.00097
H38 -0.00024 -0.00068 -0.00034
H39 0.00010 -0.00004 0.00020
H40 0.00007 -0.00035 -0.00051
H41 0.00357 -0.00146 0.00076
H42 -0.00080 -0.00033 0.00119
Sc1 -0.00023 0.00197 0.00347
Sc2 0.00750 -0.00910 0.01294
Sc3 0.00122 0.00089 0.00151
Sc4 0.00049 -0.00075 -0.00012
Sc5 0.00041 0.00195 0.00304
Sc6 0.00015 0.00090 -0.00018
Sc7 -0.01016 -0.00557 0.01147
Sc8 0.00192 -0.02455 0.02001
Sc9 0.00006 -0.00180 0.00016
Sc10 -0.00102 0.00107 0.00184
Sb1 0.00003 -0.00049 0.00022
Sb2 -0.00044 0.00754 0.00118
Sb3 -0.00019 -0.00001 0.00015
Sb4 0.00152 -0.00200 -0.00090

H26 moved by 0.00009 -0.00230 -0.01482
H1 -0.00206 -0.00165 0.00184
H2 -0.00011 -0.00010 0.00050
H3 0.00027 0.00434 -0.00957
H4 -0.00035 0.00063 0.00085
H5 -0.00118 -0.00105 0.00162
H6 0.00534 0.00745 0.00514
H7 -0.00042 -0.00015 -0.00059
H8 -0.00057 0.00191 -0.00798
H9 0.00023 0.00005 0.00067
H10 -0.00333 0.00185 -0.00107
H11 0.00049 -0.00065 0.00144
H12 0.00041 0.00040 0.00032
H13 0.00048 -0.00245 0.00779
H14 0.00088 0.00035 -0.00083
H15 -0.00487 -0.00754 -0.00571
H16 0.00354 -0.00160 0.00001
H17 -0.00022 0.00062 -0.00038
H18 -0.00030 0.00110 -0.00089
H19 -0.00068 0.00056 -0.00131
H20 0.00157 0.00087 -0.00060
H21 0.00033 -0.00005 0.00062
H22 0.00244 -0.00173 0.00095
H23 -0.00013 -0.00024 0.00040
H24 0.00003 -0.00033 0.00062
H25 0.00085 0.00086 0.00086
H26 0.00642 -0.03610 0.05326
H27 0.04009 0.08965 0.07985
H28 -0.00231 -0.00104 -0.00045
H29 0.00025 -0.00184 0.00882
H30 0.00015 0.00023 0.00256
H31 0.00040 -0.00092 -0.00017
H32 -0.00006 -0.00022 -0.00043
H33 -0.00023 -0.00014 0.00058
H34 -0.00004 0.00148 -0.00938
H35 0.00012 -0.00028 -0.00061
H36 -0.04034 -0.09084 -0.08062
H37 0.00018 0.00030 -0.00099
H38 0.00017 0.00062 0.00039
H39 0.00010 -0.00003 0.00026
H40 0.00009 -0.00018 0.00017
H41 -0.00370 0.00142 -0.00050
H42 -0.00065 -0.00045 0.00105
Sc1 0.00001 0.00112 0.00289
Sc2 -0.00766 0.00909 -0.01311
Sc3 -0.00156 -0.00039 -0.00185
Sc4 -0.00010 0.00099 0.00008
Sc5 -0.00112 -0.00125 -0.00314
Sc6 -0.00013 0.00032 -0.00070
Sc7 0.01029 0.00566 -0.01138
Sc8 -0.00179 0.02546 -0.02024
Sc9 0.00008 0.00127 -0.00044
Sc10 0.00060 -0.00068 -0.00168
Sb1 -0.00025 -0.00053 0.00049
Sb2 0.00010 -0.00762 -0.00065
Sb3 0.00005 -0.00035 0.00021
Sb4 -0.00180 0.00177 0.00098

H27 moved by 0.01500 0.00001 -0.00037
H1 -0.00030 -0.00014 -0.00005
H2 -0.00003 -0.00009 0.00003
H3 -0.00013 0.00005 -0.00007
H4 -0.00021 0.00030 0.00099
H5 -0.00017 -0.00001 0.00017
H6 0.00574 0.00757 0.00521
H7 0.00009 0.00006 -0.00003
H8 -0.00056 0.00177 -0.00810
H9 0.00014 -0.00017 -0.00008
H10 -0.00338 0.00182 -0.00113
H11 0.00046 -0.00056 0.00150
H12 0.00028 -0.00016 0.00004
H13 0.00072 -0.00246 0.00817
H14 0.00094 0.00017 -0.00080
H15 -0.00477 -0.00761 -0.00579
H16 0.00354 -0.00157 -0.00003
H17 -0.00015 -0.00006 -0.00051
H18 -0.00025 0.00101 -0.00091
H19 -0.00070 0.00020 -0.00126
H20 0.00011 -0.00020 -0.00014
H21 -0.00001 0.00005 0.00074
H22 -0.00019 0.00005 -0.00009
H23 -0.00019 -0.00008 -0.00005
H24 0.00008 -0.00003 0.00002
H25 0.00102 0.00079 0.00096
H26 0.00000 -0.00007 0.00003
H27 -0.00866 -0.01803 -0.01663
H28 -0.00015 -0.00001 0.00000
H29 0.00046 -0.00151 0.00826
H30 0.00021 -0.00003 -0.00003
H31 0.00046 -0.00047 -0.00039
H32 0.00000 -0.00019 -0.00048
H33 0.00010 0.00015 -0.00002
H34 0.00017 0.00166 -0.00940
H35 -0.00013 0.00003 -0.00017
H36 0.00732 0.01622 0.01673
H37 0.00009 0.00021 -0.00098
H38 -0.00003 -0.00004 0.00002
H39 0.00011 -0.00003 0.00037
H40 0.00008 -0.00028 -0.00016
H41 -0.00005 -0.00003 0.00012
H42 -0.00079 -0.00044 0.00080
Sc1 -0.00019 0.00152 0.00311
Sc2 -0.00029 0.00013 -0.00004
Sc3 -0.00016 0.00026 0.00001
Sc4 0.00004 0.00013 -0.00006
Sc5 -0.00037 0.00029 0.00007
Sc6 0.00012 0.00061 -0.00041
Sc7 0.00004 0.00004 0.00015
Sc8 0.00007 0.00014 -0.00009
Sc9 0.00028 -0.00025 -0.00017
Sc10 -0.00021 0.00021 0.00006
Sb1 -0.00018 -0.00058 0.00004
Sb2 -0.00019 -0.00003 0.00025
Sb3 -0.00007 -0.00018 0.00022
Sb4 -0.00013 -0.00014 0.00003

H27 moved by -0.01500 -0.00001 0.00037
H1 -0.00031 -0.00014 -0.00001
H2 -0.00020 -0.00011 0.00007
H3 -0.00011 0.00005 -0.00005
H4 -0.00004 0.00029 0.00085
H5 -0.00017 -0.00003 0.00019
H6 0.00490 0.00727 0.00501
H7 0.00010 0.00004 0.00001
H8 -0.00060 0.00198 -0.00789
H9 0.00015 -0.00015 -0.00003
H10 -0.00325 0.00187 -0.00105
H11 0.00054 -0.00076 0.00141
H12 0.00028 -0.00021 0.00007
H13 0.00030 -0.00236 0.00747
H14 0.00093 0.00019 -0.00082
H15 -0.00493 -0.00741 -0.00557
H16 0.00349 -0.00157 0.00001
H17 -0.00018 -0.00006 -0.00051
H18 -0.00037 0.00124 -0.00090
H19 -0.00071 0.00019 -0.00126
H20 0.00008 -0.00018 -0.00009
H21 -0.00001 0.00007 0.00082
H22 -0.00018 0.00005 -0.00006
H23 -0.00011 -0.00007 -0.00005
H24 0.00010 -0.00001 0.00006
H25 0.00090 0.00072 0.00056
H26 0.00001 -0.00007 0.00004
H27 0.09603 0.19951 0.17810
H28 -0.00014 0.00000 0.00004
H29 0.00003 -0.00209 0.00944
H30 0.00020 -0.00002 -0.00001
H31 0.00034 -0.00140 0.00006
H32 -0.00010 -0.00026 -0.00030
H33 0.00007 0.00011 -0.00005
H34 -0.00023 0.00123 -0.00938
H35 -0.00014 0.00006 -0.00022
H36 -0.09517 -0.20008 -0.17978
H37 0.00028 0.00045 -0.00098
H38 -0.00003 -0.00004 0.00004
H39 0.00008 -0.00005 0.00010
H40 0.00007 -0.00024 -0.00016
H41 -0.00003 -0.00005 0.00015
H42 -0.00066 -0.00034 0.00146
Sc1 -0.00002 0.00156 0.00325
Sc2 -0.00029 0.00012 -0.00011
Sc3 -0.00017 0.00025 -0.00034
Sc4 0.00034 0.00012 0.00003
Sc5 -0.00034 0.00038 -0.00017
Sc6 -0.00010 0.00061 -0.00048
Sc7 0.00005 0.00007 0.00011
Sc8 0.00010 0.00012 -0.00014
Sc9 -0.00015 -0.00027 -0.00018
Sc10 -0.00022 0.00015 0.00007
Sb1 -0.00004 -0.00043 0.00068
Sb2 -0.00015 -0.00002 0.00025
Sb3 -0.00007 -0.00018 0.00016
Sb4 -0.00015 -0.00009 0.00005

H27 moved by 0.00353 0.01458 -0.00015
H1 -0.00030 -0.00015 -0.00009
H2 -0.00003 -0.00009 -0.00005
H3 -0.00012 0.00005 -0.00009
H4 -0.00018 0.00032 0.00099
H5 -0.00016 0.00000 0.00015
H6 0.00567 0.00744 0.00508
H7 0.00009 0.00006 -0.00004
H8 -0.00080 0.00213 -0.00813
H9 0.00014 -0.00019 -0.00014
H10 -0.00340 0.00189 -0.00120
H11 0.00049 -0.00057 0.00137
H12 0.00027 -0.00015 -0.00001
H13 0.00052 -0.00250 0.00760
H14 0.00095 0.00017 -0.00079
H15 -0.00503 -0.00746 -0.00565
H16 0.00351 -0.00152 0.00004
H17 -0.00015 -0.00004 -0.00054
H18 -0.00032 0.00104 -0.00083
H19 -0.00070 0.00019 -0.00124
H20 0.00011 -0.00023 -0.00020
H21 0.00001 0.00008 0.00074
H22 -0.00020 0.00004 -0.00014
H23 -0.00020 -0.00007 -0.00012
H24 0.00008 -0.00003 0.00000
H25 0.00109 0.00095 0.00098
H26 0.00000 -0.00005 0.00001
H27 -0.08679 -0.19289 -0.17762
H28 -0.00015 -0.00001 -0.00003
H29 0.00060 -0.00162 0.00809
H30 0.00021 -0.00005 -0.00008
H31 0.00073 0.00031 -0.00099
H32 0.00006 -0.00046 -0.00063
H33 0.00009 0.00014 -0.00004
H34 0.00027 0.00186 -0.00949
H35 -0.00013 0.00004 -0.00018
H36 0.08573 0.18948 0.17912
H37 0.00019 -0.00001 -0.00100
H38 -0.00004 -0.00003 -0.00002
H39 0.00008 0.00023 0.00055
H40 0.00009 -0.00027 -0.00020
H41 -0.00005 -0.00002 0.00003
H42 -0.00090 -0.00052 0.00076
Sc1 -0.00019 0.00147 0.00301
Sc2 -0.00029 0.00012 0.00007
Sc3 -0.00016 0.00033 0.00015
Sc4 0.00008 0.00027 0.00006
Sc5 -0.00037 0.00032 0.00020
Sc6 0.00011 0.00052 -0.00055
Sc7 0.00005 0.00001 0.00025
Sc8 0.00009 0.00018 0.00007
Sc9 0.00020 -0.00014 -0.00010
Sc10 -0.00020 0.00022 0.00022
Sb1 -0.00010 -0.00048 0.00016
Sb2 -0.00019 -0.00005 0.00022
Sb3 -0.00022 -0.00013 0.00030
Sb4 -0.00013 -0.00015 0.00000

H27 moved by -0.00353 -0.01458 0.00015
H1 -0.00032 -0.00014 0.00003
H2 -0.00021 -0.00011 0.00015
H3 -0.00012 0.00006 -0.00002
H4 -0.00008 0.00026 0.00085
H5 -0.00017 -0.00005 0.00021
H6 0.00496 0.00740 0.00515
H7 0.00010 0.00003 0.00002
H8 -0.00036 0.00162 -0.00786
H9 0.00015 -0.00013 0.00003
H10 -0.00322 0.00179 -0.00097
H11 0.00051 -0.00075 0.00155
H12 0.00029 -0.00023 0.00011
H13 0.00049 -0.00232 0.00803
H14 0.00092 0.00019 -0.00084
H15 -0.00467 -0.00758 -0.00571
H16 0.00352 -0.00162 -0.00005
H17 -0.00018 -0.00007 -0.00047
H18 -0.00030 0.00120 -0.00098
H19 -0.00070 0.00019 -0.00128
H20 0.00009 -0.00015 -0.00002
H21 -0.00002 0.00004 0.00082
H22 -0.00018 0.00006 -0.00001
H23 -0.00009 -0.00008 0.00002
H24 0.00009 -0.00001 0.00008
H25 0.00083 0.00056 0.00054
H26 0.00001 -0.00009 0.00007
H27 0.15949 0.36243 0.31441
H28 -0.00014 0.00000 0.00007
H29 -0.00012 -0.00198 0.00961
H30 0.00020 0.00000 0.00004
H31 0.00009 -0.00217 0.00064
H32 -0.00016 0.00001 -0.00015
H33 0.00007 0.00012 -0.00003
H34 -0.00033 0.00101 -0.00928
H35 -0.00014 0.00005 -0.00021
H36 -0.15895 -0.36138 -0.31750
H37 0.00017 0.00067 -0.00095
H38 -0.00002 -0.00005 0.00007
H39 0.00011 -0.00031 -0.00008
H40 0.00007 -0.00025 -0.00013
H41 -0.00003 -0.00006 0.00024
H42 -0.00054 -0.00026 0.00149
Sc1 -0.00002 0.00161 0.00335
Sc2 -0.00029 0.00014 -0.00021
Sc3 -0.00016 0.00019 -0.00049
Sc4 0.00031 -0.00002 -0.00010
Sc5 -0.00033 0.00035 -0.00030
Sc6 -0.00010 0.00070 -0.00034
Sc7 0.00004 0.00010 0.00001
Sc8 0.00008 0.00007 -0.00030
Sc9 -0.00008 -0.00038 -0.00026
Sc10 -0.00022 0.00014 -0.00008
Sb1 -0.00012 -0.00053 0.00060
Sb2 -0.00015 0.00000 0.00029
Sb3 0.00009 -0.00023 0.00006
Sb4 -0.00015 -0.00008 0.00008

H27 moved by -0.00009 0.00230 0.01482
H1 -0.00031 -0.00014 -0.00010
H2 -0.00002 -0.00008 -0.00006
H3 -0.00012 0.00003 -0.00013
H4 -0.00013 0.00034 0.00097
H5 -0.00016 0.00001 0.00015
H6 0.00558 0.00737 0.00501
H7 0.00010 0.00001 -0.00007
H8 -0.00067 0.00192 -0.00816
H9 0.00014 -0.00016 -0.00011
H10 -0.00342 0.00184 -0.00118
H11 0.00044 -0.00057 0.00154
H12 0.00029 -0.00014 0.00002
H13 0.00075 -0.00260 0.00804
H14 0.00088 0.00012 -0.00066
H15 -0.00504 -0.00743 -0.00553
H16 0.00356 -0.00150 0.00001
H17 -0.00014 -0.00005 -0.00054
H18 -0.00028 0.00104 -0.00095
H19 -0.00064 0.00015 -0.00114
H20 0.00001 -0.00026 -0.00019
H21 -0.00002 0.00004 0.00077
H22 -0.00019 0.00005 -0.00014
H23 -0.00021 -0.00006 -0.00014
H24 0.00008 -0.00003 -0.00003
H25 0.00142 0.00112 0.00105
H26 0.00000 -0.00004 0.00000
H27 -0.08407 -0.18806 -0.17011
H28 -0.00015 -0.00003 -0.00006
H29 -0.00018 -0.00221 0.00912
H30 0.00021 -0.00005 -0.00009
H31 0.00029 -0.00172 -0.00007
H32 -0.00009 -0.00050 -0.00054
H33 0.00009 0.00018 -0.00007
H34 0.00011 0.00155 -0.00958
H35 -0.00013 -0.00005 -0.00014
H36 0.08430 0.18807 0.16748
H37 -0.00006 0.00016 -0.00015
H38 -0.00003 -0.00003 -0.00002
H39 0.00025 0.00032 0.00043
H40 0.00007 -0.00025 -0.00017
H41 -0.00001 -0.00005 0.00007
H42 -0.00109 -0.00063 0.00145
Sc1 -0.00025 0.00126 0.00281
Sc2 -0.00028 0.00016 0.00010
Sc3 -0.00013 0.00029 -0.00032
Sc4 -0.00002 0.00034 0.00002
Sc5 -0.00037 0.00026 0.00023
Sc6 0.00014 0.00036 -0.00054
Sc7 0.00004 0.00006 0.00028
Sc8 0.00008 0.00016 0.00017
Sc9 0.00031 -0.00009 -0.00012
Sc10 -0.00020 0.00019 0.00022
Sb1 -0.00008 -0.00049 0.00049
Sb2 -0.00020 -0.00005 0.00019
Sb3 -0.00032 -0.00005 0.00049
Sb4 -0.00010 -0.00012 0.00000

H27 moved by 0.00009 -0.00230 -0.01482
H1 -0.00031 -0.00014 0.00004
H2 -0.00023 -0.00012 0.00016
H3 -0.00011 0.00008 0.00002
H4 -0.00013 0.00024 0.00088
H5 -0.00017 -0.00005 0.00022
H6 0.00506 0.00747 0.00522
H7 0.00009 0.00009 0.00005
H8 -0.00049 0.00184 -0.00783
H9 0.00014 -0.00016 0.00000
H10 -0.00321 0.00185 -0.00099
H11 0.00056 -0.00075 0.00137
H12 0.00027 -0.00024 0.00009
H13 0.00027 -0.00223 0.00759
H14 0.00099 0.00024 -0.00097
H15 -0.00465 -0.00761 -0.00583
H16 0.00347 -0.00165 -0.00003
H17 -0.00019 -0.00007 -0.00047
H18 -0.00033 0.00120 -0.00086
H19 -0.00076 0.00023 -0.00139
H20 0.00018 -0.00012 -0.00003
H21 0.00000 0.00008 0.00079
H22 -0.00018 0.00005 -0.00001
H23 -0.00008 -0.00009 0.00004
H24 0.00010 0.00000 0.00012
H25 0.00050 0.00040 0.00048
H26 0.00001 -0.00010 0.00008
H27 0.15345 0.34576 0.32313
H28 -0.00013 0.00002 0.00011
H29 0.00066 -0.00139 0.00856
H30 0.00020 0.00000 0.00005
H31 0.00052 -0.00014 -0.00026
H32 -0.00001 0.00005 -0.00024
H33 0.00007 0.00008 0.00000
H34 -0.00017 0.00135 -0.00920
H35 -0.00014 0.00014 -0.00025
H36 -0.15424 -0.34821 -0.32207
H37 0.00043 0.00051 -0.00182
H38 -0.00002 -0.00005 0.00008
H39 -0.00006 -0.00040 0.00003
H40 0.00009 -0.00027 -0.00015
H41 -0.00007 -0.00003 0.00020
H42 -0.00036 -0.00016 0.00081
Sc1 0.00005 0.00183 0.00356
Sc2 -0.00030 0.00009 -0.00026
Sc3 -0.00019 0.00023 -0.00003
Sc4 0.00042 -0.00010 -0.00007
Sc5 -0.00033 0.00042 -0.00035
Sc6 -0.00013 0.00086 -0.00036
Sc7 0.00005 0.00005 -0.00003
Sc8 0.00009 0.00010 -0.00041
Sc9 -0.00020 -0.00044 -0.00024
Sc10 -0.00022 0.00017 -0.00009
Sb1 -0.00012 -0.00050 0.00028
Sb2 -0.00014 0.00000 0.00032
Sb3 0.00020 -0.00031 -0.00014
Sb4 -0.00018 -0.00011 0.00009

H28 moved by 0.01500 0.00001 -0.00037
H1 -0.00022 -0.00093 0.00052
H2 -0.00032 0.00018 -0.00002
H3 0.00299 0.00009 0.00058
H4 -0.00011 0.00033 0.00094
H5 -0.00037 -0.00027 0.00120
H6 0.00532 0.00742 0.00512
H7 0.00421 -0.00150 -0.00339
H8 -0.00058 0.00189 -0.00799
H9 -0.00032 -0.00007 -0.00016
H10 -0.00330 0.00182 -0.00109
H11 0.00050 -0.00066 0.00145
H12 0.00040 -0.00011 -0.00010
H13 0.00051 -0.00242 0.00780
H14 0.00070 0.00018 -0.00086
H15 -0.00485 -0.00752 -0.00569
H16 0.00350 -0.00152 -0.00002
H17 0.00050 0.00138 -0.00098
H18 -0.00031 0.00112 -0.00090
H19 0.00003 0.00013 -0.00145
H20 0.00004 -0.00025 -0.00016
H21 -0.00001 0.00009 0.00076
H22 0.00005 0.00140 -0.00041
H23 0.00015 -0.00014 0.00001
H24 0.00192 -0.00110 -0.00140
H25 0.00097 0.00077 0.00074
H26 0.00535 -0.00185 0.00253
H27 0.04007 0.08963 0.07982
H28 -0.08877 -0.00117 0.00124
H29 0.00024 -0.00180 0.00884
H30 0.00035 -0.00027 -0.00019
H31 0.00040 -0.00094 -0.00017
H32 -0.00005 -0.00022 -0.00039
H33 0.00310 0.00383 0.00361
H34 -0.00003 0.00145 -0.00938
H35 0.00110 0.00217 0.00325
H36 -0.04034 -0.09081 -0.08059
H37 0.00018 0.00033 -0.00098
H38 0.00229 -0.00270 -0.00066
H39 0.00010 -0.00004 0.00023
H40 -0.00091 -0.00017 -0.00027
H41 -0.00018 0.00038 -0.00045
H42 -0.00077 -0.00039 0.00110
Sc1 0.00033 0.00062 0.00379
Sc2 0.03915 0.00263 0.01289
Sc3 0.00066 0.00010 0.00041
Sc4 0.01349 -0.00006 -0.00253
Sc5 -0.00167 0.00111 -0.00058
Sc6 0.00040 0.00107 -0.00052
Sc7 0.01459 -0.00297 -0.01652
Sc8 -0.00010 0.00074 0.00018
Sc9 -0.00056 0.00082 -0.00002
Sc10 0.00147 -0.00107 0.00023
Sb1 -0.00066 -0.00028 0.00052
Sb2 0.00149 -0.00008 0.00036
Sb3 -0.00091 -0.00020 -0.00014
Sb4 -0.00123 -0.00015 -0.00017

H28 moved by -0.01500 -0.00001 0.00037
H1 -0.00040 0.00067 -0.00058
H2 0.00009 -0.00040 0.00013
H3 -0.00325 0.00002 -0.00066
H4 -0.00015 0.00025 0.00091
H5 0.00007 0.00016 -0.00057
H6 0.00532 0.00742 0.00510
H7 -0.00405 0.00160 0.00341
H8 -0.00058 0.00187 -0.00800
H9 0.00060 -0.00025 0.00005
H10 -0.00332 0.00186 -0.00108
H11 0.00050 -0.00066 0.00146
H12 0.00016 -0.00026 0.00022
H13 0.00051 -0.00240 0.00783
H14 0.00117 0.00020 -0.00077
H15 -0.00485 -0.00751 -0.00567
H16 0.00353 -0.00162 0.00000
H17 -0.00079 -0.00150 -0.00002
H18 -0.00031 0.00112 -0.00091
H19 -0.00144 0.00025 -0.00107
H20 0.00016 -0.00014 -0.00006
H21 0.00000 0.00004 0.00080
H22 -0.00042 -0.00126 0.00025
H23 -0.00045 -0.00001 -0.00010
H24 -0.00173 0.00107 0.00148
H25 0.00095 0.00074 0.00078
H26 -0.00538 0.00176 -0.00248
H27 0.04008 0.08963 0.07983
H28 0.09032 0.00159 0.00165
H29 0.00024 -0.00180 0.00885
H30 0.00006 0.00023 0.00016
H31 0.00040 -0.00092 -0.00017
H32 -0.00005 -0.00023 -0.00039
H33 -0.00294 -0.00351 -0.00365
H34 -0.00002 0.00144 -0.00940
H35 -0.00138 -0.00206 -0.00358
H36 -0.04033 -0.09081 -0.08059
H37 0.00018 0.00032 -0.00097
H38 -0.00238 0.00262 0.00072
H39 0.00010 -0.00003 0.00023
H40 0.00107 -0.00031 -0.00006
H41 0.00007 -0.00044 0.00071
H42 -0.00067 -0.00039 0.00114
Sc1 -0.00057 0.00246 0.00255
Sc2 -0.04266 -0.00255 -0.01460
Sc3 -0.00098 0.00044 -0.00071
Sc4 -0.01307 0.00011 0.00212
Sc5 0.00096 -0.00045 0.00043
Sc6 -0.00037 0.00014 -0.00038
Sc7 -0.01338 0.00298 0.01545
Sc8 0.00027 -0.00049 -0.00042
Sc9 0.00068 -0.00134 -0.00032
Sc10 -0.00189 0.00137 -0.00013
Sb1 0.00047 -0.00076 0.00018
Sb2 -0.00182 0.00000 0.00014
Sb3 0.00074 -0.00016 0.00051
Sb4 0.00093 -0.00010 0.00026

H28 moved by 0.00353 0.01458 -0.00015
H1 -0.00016 -0.00051 0.00000
H2 -0.00007 0.00136 -0.00065
H3 0.00059 -0.00067 -0.00105
H4 -0.00009 0.00031 0.00099
H5 -0.00052 -0.00129 -0.00454
H6 0.00531 0.00743 0.00509
H7 0.00254 -0.00127 -0.00209
H8 -0.00058 0.00188 -0.00799
H9 0.00027 0.00044 -0.00062
H10 -0.00327 0.00181 -0.00108
H11 0.00049 -0.00065 0.00145
H12 0.00051 -0.00020 -0.00030
H13 0.00051 -0.00241 0.00781
H14 0.00085 -0.00058 -0.00043
H15 -0.00484 -0.00751 -0.00565
H16 0.00350 -0.00152 -0.00005
H17 0.00243 0.00123 -0.00115
H18 -0.00031 0.00112 -0.00090
H19 -0.00047 -0.00003 -0.00132
H20 -0.00007 -0.00018 -0.00010
H21 -0.00006 0.00008 0.00081
H22 -0.00036 -0.00013 -0.00024
H23 -0.00022 0.00083 -0.00007
H24 -0.00266 0.00075 0.00098
H25 0.00094 0.00080 0.00080
H26 0.00126 -0.00253 0.00194
H27 0.04007 0.08963 0.07980
H28 -0.02288 -0.03250 -0.01702
H29 0.00025 -0.00180 0.00884
H30 0.00009 0.00033 -0.00038
H31 0.00039 -0.00092 -0.00016
H32 -0.00005 -0.00022 -0.00041
H33 0.00405 0.00387 0.00369
H34 -0.00003 0.00145 -0.00940
H35 -0.00020 -0.00086 -0.00072
H36 -0.04033 -0.09080 -0.08057
H37 0.00019 0.00031 -0.00095
H38 -0.00384 0.00229 0.00029
H39 0.00009 -0.00004 0.00026
H40 -0.00061 0.00261 -0.00216
H41 0.00032 -0.00014 0.00001
H42 -0.00068 -0.00039 0.00113
Sc1 0.00011 0.00196 0.00352
Sc2 0.01244 0.00772 0.00594
Sc3 -0.00011 0.00045 -0.00128
Sc4 0.00275 0.01366 0.01709
Sc5 0.00008 -0.00104 0.00090
Sc6 0.00010 0.00150 0.00004
Sc7 0.00305 0.00602 -0.00278
Sc8 0.00005 0.00067 -0.00059
Sc9 -0.00035 0.00176 -0.00013
Sc10 -0.00041 -0.00564 0.00147
Sb1 -0.00067 0.00039 0.00039
Sb2 0.00007 -0.00038 -0.00014
Sb3 0.00033 0.00082 -0.00001
Sb4 0.00020 0.00074 0.00165

H28 moved by -0.00353 -0.01458 0.00015
H1 -0.00045 0.00021 -0.00006
H2 -0.00017 -0.00156 0.00073
H3 -0.00083 0.00077 0.00093
H4 -0.00016 0.00028 0.00086
H5 0.00020 0.00119 0.00498
H6 0.00533 0.00742 0.00513
H7 -0.00232 0.00136 0.00202
H8 -0.00059 0.00187 -0.00800
H9 0.00001 -0.00075 0.00048
H10 -0.00336 0.00187 -0.00110
H11 0.00050 -0.00066 0.00146
H12 0.00004 -0.00018 0.00041
H13 0.00051 -0.00241 0.00782
H14 0.00101 0.00093 -0.00119
H15 -0.00486 -0.00752 -0.00571
H16 0.00353 -0.00162 0.00003
H17 -0.00286 -0.00137 0.00012
H18 -0.00031 0.00112 -0.00091
H19 -0.00093 0.00042 -0.00121
H20 0.00026 -0.00020 -0.00013
H21 0.00004 0.00004 0.00075
H22 -0.00001 0.00023 0.00008
H23 -0.00008 -0.00098 -0.00003
H24 0.00282 -0.00078 -0.00088
H25 0.00098 0.00071 0.00072
H26 -0.00128 0.00238 -0.00189
H27 0.04009 0.08963 0.07985
H28 0.02270 0.03226 0.01607
H29 0.00024 -0.00180 0.00884
H30 0.00032 -0.00039 0.00033
H31 0.00041 -0.00095 -0.00018
H32 -0.00005 -0.00024 -0.00037
H33 -0.00382 -0.00357 -0.00368
H34 -0.00002 0.00144 -0.00939
H35 -0.00009 0.00093 0.00029
H36 -0.04034 -0.09082 -0.08061
H37 0.00018 0.00034 -0.00101
H38 0.00383 -0.00238 -0.00024
H39 0.00010 -0.00003 0.00021
H40 0.00078 -0.00319 0.00189
H41 -0.00040 0.00007 0.00025
H42 -0.00077 -0.00039 0.00112
Sc1 -0.00032 0.00111 0.00284
Sc2 -0.01300 -0.00735 -0.00604
Sc3 -0.00021 0.00009 0.00096
Sc4 -0.00241 -0.01324 -0.01639
Sc5 -0.00076 0.00173 -0.00099
Sc6 -0.00007 -0.00030 -0.00092
Sc7 -0.00305 -0.00600 0.00319
Sc8 0.00011 -0.00041 0.00037
Sc9 0.00048 -0.00225 -0.00022
Sc10 -0.00002 0.00615 -0.00131
Sb1 0.00044 -0.00140 0.00031
Sb2 -0.00040 0.00034 0.00064
Sb3 -0.00047 -0.00118 0.00037
Sb4 -0.00048 -0.00099 -0.00162

H28 moved by -0.00009 0.00230 0.01482
H1 -0.00050 -0.00117 -0.00078
H2 -0.00031 0.00171 -0.00118
H3 -0.00092 -0.00124 -0.00366
H4 -0.00014 0.00026 0.00094
H5 0.00130 -0.00389 0.01010
H6 0.00526 0.00738 0.00503
H7 -0.00381 0.00152 0.00124
H8 -0.00058 0.00187 -0.00800
H9 0.00016 -0.00053 -0.00171
H10 -0.00325 0.00178 -0.00114
H11 0.00051 -0.00068 0.00147
H12 0.00036 -0.00038 -0.00115
H13 0.00050 -0.00239 0.00782
H14 0.00088 -0.00160 -0.00062
H15 -0.00479 -0.00746 -0.00559
H16 0.00344 -0.00146 -0.00009
H17 0.00039 0.00054 -0.00210
H18 -0.00032 0.00116 -0.00093
H19 -0.00072 -0.00010 -0.00142
H20 0.00021 -0.00047 -0.00010
H21 0.00001 0.00009 0.00080
H22 -0.00018 -0.00109 -0.00096
H23 0.00001 0.00029 -0.00131
H24 -0.00098 0.00014 -0.00087
H25 0.00092 0.00074 0.00081
H26 -0.00188 -0.00249 0.00101
H27 0.04005 0.08958 0.07974
H28 -0.00256 -0.02319 -0.09448
H29 0.00024 -0.00178 0.00885
H30 0.00007 -0.00012 -0.00128
H31 0.00040 -0.00096 -0.00018
H32 -0.00005 -0.00023 -0.00041
H33 0.00089 0.00116 -0.00078
H34 -0.00003 0.00145 -0.00941
H35 0.00156 0.00087 0.00123
H36 -0.04031 -0.09077 -0.08052
H37 0.00018 0.00038 -0.00096
H38 -0.00187 0.00123 -0.00106
H39 0.00009 -0.00005 0.00025
H40 0.00010 -0.00282 -0.00089
H41 -0.00020 -0.00094 0.00039
H42 -0.00066 -0.00034 0.00117
Sc1 0.00077 0.00201 0.00494
Sc2 0.01689 0.00357 0.02002
Sc3 -0.00027 0.00158 0.00128
Sc4 -0.00192 0.02077 0.03702
Sc5 0.00013 -0.00009 0.00410
Sc6 -0.00109 0.00150 0.00134
Sc7 -0.00693 0.00407 0.02236
Sc8 0.00024 0.00113 -0.00023
Sc9 -0.00003 -0.00038 0.00254
Sc10 -0.00051 -0.00276 0.00553
Sb1 -0.00158 0.00093 0.00060
Sb2 -0.00098 -0.00017 -0.00013
Sb3 0.00134 0.00119 0.00078
Sb4 0.00046 0.00065 0.00058

H28 moved by 0.00009 -0.00230 -0.01482
H1 -0.00010 0.00087 0.00072
H2 0.00007 -0.00188 0.00127
H3 0.00072 0.00135 0.00355
H4 -0.00012 0.00033 0.00090
H5 -0.00165 0.00390 -0.00978
H6 0.00537 0.00746 0.00520
H7 0.00402 -0.00143 -0.00127
H8 -0.00059 0.00188 -0.00799
H9 0.00012 0.00020 0.00160
H10 -0.00338 0.00190 -0.00103
H11 0.00049 -0.00064 0.00144
H12 0.00021 0.00000 0.00125
H13 0.00051 -0.00243 0.00781
H14 0.00099 0.00193 -0.00100
H15 -0.00491 -0.00757 -0.00576
H16 0.00359 -0.00168 0.00007
H17 -0.00069 -0.00063 0.00108
H18 -0.00029 0.00108 -0.00088
H19 -0.00068 0.00049 -0.00111
H20 -0.00002 0.00010 -0.00013
H21 -0.00002 0.00003 0.00075
H22 -0.00020 0.00120 0.00080
H23 -0.00031 -0.00045 0.00119
H24 0.00122 -0.00020 0.00091
H25 0.00100 0.00077 0.00071
H26 0.00197 0.00236 -0.00093
H27 0.04011 0.08967 0.07991
H28 0.00173 0.02125 0.09286
H29 0.00024 -0.00181 0.00884
H30 0.00034 0.00006 0.00124
H31 0.00040 -0.00091 -0.00015
H32 -0.00006 -0.00022 -0.00037
H33 -0.00079 -0.00096 0.00061
H34 -0.00002 0.00144 -0.00937
H35 -0.00184 -0.00078 -0.00163
H36 -0.04036 -0.09086 -0.08066
H37 0.00019 0.00028 -0.00099
H38 0.00176 -0.00127 0.00113
H39 0.00010 -0.00003 0.00021
H40 0.00005 0.00228 0.00053
H41 0.00012 0.00087 -0.00013
H42 -0.00079 -0.00044 0.00107
Sc1 -0.00096 0.00108 0.00144
Sc2 -0.01795 -0.00331 -0.02015
Sc3 -0.00005 -0.00103 -0.00165
Sc4 0.00219 -0.01866 -0.03440
Sc5 -0.00082 0.00076 -0.00419
Sc6 0.00108 -0.00026 -0.00222
Sc7 0.00807 -0.00401 -0.02288
Sc8 -0.00007 -0.00087 0.00000
Sc9 0.00015 -0.00015 -0.00286
Sc10 0.00008 0.00311 -0.00539
Sb1 0.00134 -0.00193 0.00011
Sb2 0.00065 0.00013 0.00064
Sb3 -0.00146 -0.00153 -0.00042
Sb4 -0.00075 -0.00086 -0.00051

H29 moved by 0.01500 0.00001 -0.00037
H1 -0.00032 -0.00012 -0.00003
H2 -0.00015 -0.00010 0.00005
H3 -0.00011 0.00004 -0.00007
H4 -0.00009 0.00038 0.00092
H5 -0.00017 -0.00003 0.00019
H6 0.00554 0.00736 0.00532
H7 0.00009 0.00005 -0.00002
H8 -0.00063 0.00187 -0.00794
H9 0.00011 -0.00016 -0.00005
H10 -0.00333 0.00184 -0.00108
H11 0.00055 -0.00057 0.00149
H12 0.00028 -0.00021 0.00003
H13 0.00093 -0.00240 0.00776
H14 0.00092 0.00018 -0.00082
H15 -0.00486 -0.00763 -0.00569
H16 0.00353 -0.00158 -0.00002
H17 -0.00022 -0.00005 -0.00051
H18 -0.00019 0.00119 -0.00076
H19 -0.00069 0.00019 -0.00127
H20 -0.00018 -0.00016 -0.00009
H21 -0.00006 0.00006 0.00079
H22 -0.00020 0.00003 -0.00008
H23 -0.00012 -0.00008 -0.00006
H24 0.00009 0.00000 0.00003
H25 0.00098 0.00064 0.00075
H26 0.00004 -0.00006 0.00002
H27 0.04029 0.08996 0.07934
H28 -0.00014 0.00000 0.00002
H29 -0.00166 -0.00122 0.00627
H30 0.00023 -0.00003 -0.00001
H31 0.00042 -0.00093 -0.00019
H32 0.00006 -0.00046 -0.00037
H33 0.00009 0.00012 -0.00003
H34 0.00033 0.00079 -0.00667
H35 -0.00013 0.00005 -0.00020
H36 -0.04023 -0.09076 -0.08058
H37 0.00017 0.00032 -0.00096
H38 0.00002 -0.00004 0.00002
H39 0.00021 -0.00011 0.00021
H40 0.00008 -0.00025 -0.00015
H41 -0.00001 -0.00004 0.00013
H42 -0.00077 -0.00038 0.00112
Sc1 -0.00008 0.00154 0.00318
Sc2 -0.00017 0.00012 -0.00006
Sc3 0.00005 0.00019 -0.00022
Sc4 0.00023 0.00011 -0.00003
Sc5 -0.00037 0.00035 -0.00001
Sc6 -0.00002 0.00063 -0.00040
Sc7 -0.00013 0.00008 0.00015
Sc8 -0.00005 0.00018 -0.00007
Sc9 0.00002 -0.00026 -0.00016
Sc10 -0.00022 0.00016 0.00002
Sb1 -0.00008 -0.00052 0.00040
Sb2 0.00010 0.00027 -0.00034
Sb3 -0.00008 -0.00018 0.00015
Sb4 0.00012 -0.00040 0.00054

H29 moved by -0.01500 -0.00001 0.00037
H1 -0.00029 -0.00017 -0.00003
H2 -0.00009 -0.00010 0.00005
H3 -0.00013 0.00006 -0.00005
H4 -0.00016 0.00020 0.00092
H5 -0.00016 -0.00002 0.00017
H6 0.00509 0.00749 0.00489
H7 0.00010 0.00004 0.00000
H8 -0.00054 0.00189 -0.00804
H9 0.00017 -0.00016 -0.00006
H10 -0.00330 0.00184 -0.00109
H11 0.00044 -0.00075 0.00142
H12 0.00028 -0.00017 0.00007
H13 0.00008 -0.00242 0.00786
H14 0.00094 0.00018 -0.00081
H15 -0.00484 -0.00740 -0.00567
H16 0.00350 -0.00156 0.00001
H17 -0.00011 -0.00006 -0.00051
H18 -0.00043 0.00105 -0.00106
H19 -0.00071 0.00019 -0.00126
H20 0.00037 -0.00021 -0.00013
H21 0.00005 0.00006 0.00077
H22 -0.00018 0.00008 -0.00008
H23 -0.00017 -0.00007 -0.00005
H24 0.00008 -0.00004 0.00005
H25 0.00093 0.00087 0.00077
H26 -0.00002 -0.00008 0.00005
H27 0.03986 0.08930 0.08030
H28 -0.00014 -0.00001 0.00002
H29 0.00290 -0.00399 0.02196
H30 0.00018 -0.00003 -0.00003
H31 0.00038 -0.00094 -0.00015
H32 -0.00016 -0.00001 -0.00041
H33 0.00008 0.00015 -0.00004
H34 -0.00114 0.00371 -0.02262
H35 -0.00014 0.00004 -0.00020
H36 -0.04043 -0.09085 -0.08060
H37 0.00020 0.00033 -0.00099
H38 -0.00008 -0.00004 0.00003
H39 -0.00002 0.00003 0.00025
H40 0.00008 -0.00028 -0.00018
H41 -0.00007 -0.00004 0.00013
H42 -0.00067 -0.00040 0.00113
Sc1 -0.00013 0.00154 0.00318
Sc2 -0.00041 0.00013 -0.00009
Sc3 -0.00037 0.00033 -0.00010
Sc4 0.00016 0.00014 -0.00001
Sc5 -0.00034 0.00033 -0.00009
Sc6 0.00004 0.00058 -0.00050
Sc7 0.00022 0.00003 0.00011
Sc8 0.00023 0.00007 -0.00015
Sc9 0.00011 -0.00026 -0.00019
Sc10 -0.00021 0.00020 0.00012
Sb1 -0.00014 -0.00050 0.00031
Sb2 -0.00043 -0.00032 0.00083
Sb3 -0.00006 -0.00018 0.00022
Sb4 -0.00040 0.00017 -0.00047

H29 moved by 0.00353 0.01458 -0.00015
H1 -0.00031 -0.00008 0.00016
H2 -0.00012 -0.00009 0.00004
H3 -0.00012 0.00004 -0.00005
H4 0.00000 0.00016 0.00095
H5 -0.00015 -0.00004 0.00023
H6 0.00530 0.00734 0.00499
H7 0.00009 0.00004 -0.00002
H8 -0.00060 0.00196 -0.00800
H9 0.00016 -0.00007 -0.00002
H10 -0.00331 0.00186 -0.00110
H11 0.00063 -0.00043 0.00152
H12 0.00028 -0.00019 0.00005
H13 0.00060 -0.00244 0.00781
H14 0.00094 0.00018 -0.00082
H15 -0.00498 -0.00718 -0.00575
H16 0.00351 -0.00157 0.00000
H17 -0.00019 -0.00005 -0.00054
H18 -0.00025 0.00111 -0.00075
H19 -0.00070 0.00020 -0.00127
H20 0.00008 0.00061 0.00102
H21 0.00004 0.00007 0.00080
H22 -0.00018 0.00002 0.00002
H23 -0.00014 -0.00007 -0.00005
H24 0.00009 -0.00001 0.00006
H25 0.00081 0.00054 0.00078
H26 0.00000 -0.00010 0.00008
H27 0.04041 0.08982 0.07929
H28 -0.00014 -0.00001 0.00003
H29 0.00285 -0.01879 0.09029
H30 0.00019 0.00003 0.00004
H31 0.00042 -0.00092 -0.00022
H32 -0.00018 0.00002 -0.00038
H33 0.00008 0.00013 -0.00002
H34 -0.00309 0.01640 -0.09069
H35 -0.00014 0.00005 -0.00020
H36 -0.04023 -0.09058 -0.08064
H37 0.00017 0.00032 -0.00093
H38 -0.00002 -0.00003 0.00002
H39 0.00000 0.00004 0.00027
H40 0.00008 -0.00026 -0.00016
H41 -0.00004 -0.00007 0.00021
H42 -0.00076 -0.00040 0.00114
Sc1 -0.00011 0.00156 0.00321
Sc2 -0.00026 0.00030 -0.00019
Sc3 -0.00053 -0.00003 -0.00044
Sc4 0.00020 0.00013 0.00000
Sc5 -0.00039 0.00022 -0.00009
Sc6 0.00001 0.00062 -0.00044
Sc7 -0.00001 0.00024 0.00009
Sc8 0.00047 -0.00012 -0.00038
Sc9 0.00005 -0.00026 -0.00016
Sc10 -0.00018 0.00010 0.00003
Sb1 -0.00011 -0.00048 0.00038
Sb2 -0.00005 0.00031 -0.00030
Sb3 -0.00007 -0.00017 0.00018
Sb4 -0.00010 0.00003 -0.00007

H29 moved by -0.00353 -0.01458 0.00015
H1 -0.00030 -0.00020 -0.00022
H2 -0.00011 -0.00011 0.00005
H3 -0.00012 0.00006 -0.00006
H4 -0.00026 0.00042 0.00089
H5 -0.00018 -0.00001 0.00013
H6 0.00533 0.00750 0.00523
H7 0.00010 0.00006 0.00000
H8 -0.00056 0.00179 -0.00799
H9 0.00013 -0.00025 -0.00010
H10 -0.00332 0.00182 -0.00107
H11 0.00036 -0.00090 0.00139
H12 0.00028 -0.00019 0.00006
H13 0.00042 -0.00239 0.00782
H14 0.00093 0.00017 -0.00081
H15 -0.00473 -0.00784 -0.00561
H16 0.00352 -0.00157 -0.00001
H17 -0.00014 -0.00006 -0.00048
H18 -0.00037 0.00114 -0.00106
H19 -0.00070 0.00019 -0.00126
H20 0.00011 -0.00098 -0.00123
H21 -0.00005 0.00006 0.00076
H22 -0.00019 0.00008 -0.00018
H23 -0.00016 -0.00008 -0.00005
H24 0.00008 -0.00003 0.00001
H25 0.00111 0.00097 0.00075
H26 0.00001 -0.00004 -0.00001
H27 0.03975 0.08943 0.08035
H28 -0.00014 -0.00001 0.00001
H29 -0.00276 0.01078 -0.06380
H30 0.00022 -0.00008 -0.00008
H31 0.00039 -0.00094 -0.00012
H32 0.00009 -0.00047 -0.00040
H33 0.00008 0.00014 -0.00005
H34 0.00342 -0.00911 0.06312
H35 -0.00014 0.00005 -0.00019
H36 -0.04043 -0.09103 -0.08054
H37 0.00020 0.00034 -0.00102
H38 -0.00004 -0.00005 0.00003
H39 0.00019 -0.00012 0.00019
H40 0.00008 -0.00027 -0.00016
H41 -0.00004 -0.00001 0.00006
H42 -0.00069 -0.00039 0.00111
Sc1 -0.00010 0.00152 0.00315
Sc2 -0.00033 -0.00005 0.00005
Sc3 0.00021 0.00055 0.00012
Sc4 0.00019 0.00013 -0.00004
Sc5 -0.00031 0.00046 -0.00001
Sc6 0.00001 0.00060 -0.00045
Sc7 0.00010 -0.00013 0.00017
Sc8 -0.00029 0.00038 0.00016
Sc9 0.00007 -0.00026 -0.00020
Sc10 -0.00025 0.00026 0.00011
Sb1 -0.00011 -0.00054 0.00034
Sb2 -0.00028 -0.00036 0.00080
Sb3 -0.00007 -0.00019 0.00019
Sb4 -0.00019 -0.00026 0.00014

H29 moved by -0.00009 0.00230 0.01482
H1 -0.00030 -0.00015 0.00003
H2 -0.00009 -0.00010 0.00006
H3 -0.00012 0.00005 -0.00005
H4 -0.00023 0.00057 0.00126
H5 -0.00014 -0.00004 0.00019
H6 0.00559 0.00712 0.00534
H7 0.00009 0.00005 0.00001
H8 -0.00055 0.00188 -0.00790
H9 0.00015 -0.00020 -0.00001
H10 -0.00332 0.00184 -0.00109
H11 0.00060 -0.00057 0.00161
H12 0.00028 -0.00017 0.00007
H13 0.00058 -0.00241 0.00777
H14 0.00094 0.00017 -0.00078
H15 -0.00477 -0.00761 -0.00553
H16 0.00353 -0.00156 0.00000
H17 -0.00014 -0.00006 -0.00048
H18 -0.00002 0.00144 -0.00064
H19 -0.00070 0.00019 -0.00123
H20 0.00014 0.00050 0.00045
H21 0.00004 -0.00006 0.00066
H22 -0.00019 0.00001 -0.00008
H23 -0.00017 -0.00008 -0.00003
H24 0.00008 -0.00003 0.00006
H25 0.00108 0.00101 0.00109
H26 -0.00002 -0.00007 0.00006
H27 0.03955 0.08901 0.08013
H28 -0.00015 -0.00001 0.00003
H29 -0.02119 0.08091 -0.51569
H30 0.00019 -0.00004 0.00000
H31 0.00041 -0.00091 -0.00021
H32 0.00001 -0.00025 -0.00027
H33 0.00009 0.00013 -0.00002
H34 0.02144 -0.08121 0.51129
H35 -0.00014 0.00004 -0.00019
H36 -0.04052 -0.09102 -0.08022
H37 0.00019 0.00032 -0.00095
H38 -0.00004 -0.00003 0.00004
H39 -0.00021 0.00039 0.00025
H40 0.00008 -0.00026 -0.00014
H41 -0.00005 -0.00001 -0.00001
H42 -0.00078 -0.00053 0.00103
Sc1 -0.00014 0.00148 0.00306
Sc2 -0.00032 0.00017 -0.00020
Sc3 -0.00049 0.00036 0.00028
Sc4 0.00015 0.00018 -0.00005
Sc5 -0.00033 0.00029 -0.00020
Sc6 0.00005 0.00054 -0.00057
Sc7 0.00008 0.00001 0.00012
Sc8 0.00044 0.00021 0.00034
Sc9 0.00012 -0.00022 -0.00020
Sc10 -0.00024 0.00018 -0.00006
Sb1 -0.00007 -0.00047 0.00005
Sb2 -0.00031 -0.00041 0.00091
Sb3 -0.00010 -0.00017 0.00019
Sb4 -0.00006 -0.00044 0.00040

H29 moved by 0.00009 -0.00230 -0.01482
H1 -0.00031 -0.00013 -0.00009
H2 -0.00015 -0.00010 0.00004
H3 -0.00012 0.00005 -0.00007
H4 -0.00003 0.00002 0.00059
H5 -0.00020 0.00000 0.00017
H6 0.00504 0.00774 0.00488
H7 0.00010 0.00004 -0.00003
H8 -0.00061 0.00187 -0.00809
H9 0.00013 -0.00012 -0.00010
H10 -0.00331 0.00184 -0.00108
H11 0.00039 -0.00075 0.00130
H12 0.00028 -0.00021 0.00003
H13 0.00043 -0.00241 0.00786
H14 0.00093 0.00019 -0.00085
H15 -0.00494 -0.00742 -0.00584
H16 0.00351 -0.00158 -0.00001
H17 -0.00019 -0.00005 -0.00054
H18 -0.00060 0.00079 -0.00118
H19 -0.00070 0.00020 -0.00130
H20 0.00006 -0.00088 -0.00068
H21 -0.00006 0.00018 0.00090
H22 -0.00018 0.00010 -0.00008
H23 -0.00013 -0.00008 -0.00007
H24 0.00009 -0.00001 0.00002
H25 0.00084 0.00050 0.00043
H26 0.00004 -0.00007 0.00001
H27 0.04062 0.09025 0.07951
H28 -0.00014 -0.00001 0.00001
H29 0.01899 -0.07158 0.48964
H30 0.00022 -0.00001 -0.00004
H31 0.00040 -0.00095 -0.00013
H32 -0.00012 -0.00020 -0.00052
H33 0.00008 0.00013 -0.00005
H34 -0.01879 0.07116 -0.48629
H35 -0.00014 0.00006 -0.00021
H36 -0.04014 -0.09059 -0.08097
H37 0.00018 0.00034 -0.00101
H38 -0.00002 -0.00005 0.00002
H39 0.00041 -0.00048 0.00022
H40 0.00007 -0.00026 -0.00019
H41 -0.00003 -0.00007 0.00028
H42 -0.00067 -0.00026 0.00121
Sc1 -0.00007 0.00160 0.00330
Sc2 -0.00026 0.00008 0.00006
Sc3 0.00017 0.00015 -0.00061
Sc4 0.00024 0.00007 0.00001
Sc5 -0.00038 0.00038 0.00011
Sc6 -0.00004 0.00067 -0.00032
Sc7 0.00001 0.00011 0.00014
Sc8 -0.00027 0.00005 -0.00057
Sc9 0.00000 -0.00030 -0.00015
Sc10 -0.00018 0.00017 0.00021
Sb1 -0.00015 -0.00055 0.00067
Sb2 -0.00003 0.00037 -0.00042
Sb3 -0.00004 -0.00019 0.00018
Sb4 -0.00023 0.00021 -0.00033

H30 moved by 0.01500 0.00001 -0.00037
H1 0.00676 -0.00485 -0.00413
H2 0.00347 -0.00026 -0.00012
H3 -0.00047 0.00006 0.00007
H4 -0.00012 0.00029 0.00101
H5 0.00067 0.00002 0.00024
H6 0.00532 0.00742 0.00511
H7 0.00003 -0.00004 0.00009
H8 -0.00055 0.00186 -0.00801
H9 0.00507 -0.00026 -0.00030
H10 -0.00332 0.00185 -0.00110
H11 0.00050 -0.00066 0.00146
H12 0.00032 0.00044 0.00122
H13 0.00049 -0.00240 0.00783
H14 0.00096 0.00015 -0.00092
H15 -0.00485 -0.00751 -0.00567
H16 0.00352 -0.00157 0.00000
H17 0.00318 -0.00015 -0.00062
H18 -0.00031 0.00112 -0.00091
H19 -0.00068 0.00022 -0.00115
H20 -0.00008 -0.00047 -0.00100
H21 -0.00010 0.00018 0.00060
H22 0.00771 0.00473 0.00223
H23 -0.00055 -0.00004 -0.00005
H24 -0.00018 -0.00092 0.00016
H25 0.00082 0.00069 0.00085
H26 0.00035 -0.00011 0.00015
H27 0.04009 0.08963 0.07983
H28 0.00001 -0.00016 -0.00006
H29 0.00027 -0.00182 0.00883
H30 -0.12008 -0.00337 -0.00037
H31 0.00041 -0.00093 -0.00017
H32 -0.00006 -0.00024 -0.00043
H33 -0.00046 0.00113 -0.00040
H34 -0.00006 0.00146 -0.00940
H35 -0.00019 0.00015 -0.00022
H36 -0.04034 -0.09082 -0.08059
H37 0.00018 0.00032 -0.00098
H38 -0.00084 -0.00019 -0.00015
H39 0.00009 -0.00002 0.00024
H40 0.00024 -0.00083 -0.00128
H41 0.00019 0.00041 0.00100
H42 -0.00062 -0.00037 0.00114
Sc1 -0.00033 0.00167 0.00315
Sc2 -0.00053 0.00108 0.00000
Sc3 -0.00027 0.00021 -0.00118
Sc4 0.00019 0.00019 0.00002
Sc5 0.04286 0.01427 0.02208
Sc6 0.00076 0.00051 -0.00046
Sc7 0.00129 -0.00050 0.00050
Sc8 0.01044 0.00055 0.00123
Sc9 0.00055 -0.00035 -0.00035
Sc10 0.03737 -0.01110 -0.01986
Sb1 -0.00006 -0.00051 0.00014
Sb2 0.00030 0.00044 -0.00033
Sb3 -0.00005 -0.00021 0.00041
Sb4 0.00068 -0.00041 0.00061

H30 moved by -0.01500 -0.00001 0.00037
H1 -0.00735 0.00452 0.00406
H2 -0.00371 0.00001 0.00025
H3 0.00023 0.00004 -0.00020
H4 -0.00012 0.00028 0.00084
H5 -0.00101 -0.00006 0.00012
H6 0.00532 0.00742 0.00512
H7 0.00016 0.00013 -0.00012
H8 -0.00061 0.00189 -0.00798
H9 -0.00480 -0.00010 0.00012
H10 -0.00331 0.00184 -0.00108
H11 0.00050 -0.00066 0.00145
H12 0.00020 -0.00081 -0.00111
H13 0.00053 -0.00243 0.00780
H14 0.00091 0.00021 -0.00070
H15 -0.00485 -0.00752 -0.00568
H16 0.00352 -0.00157 -0.00001
H17 -0.00351 0.00007 -0.00042
H18 -0.00030 0.00112 -0.00090
H19 -0.00073 0.00016 -0.00138
H20 0.00025 0.00009 0.00078
H21 0.00008 -0.00005 0.00097
H22 -0.00810 -0.00466 -0.00238
H23 0.00024 -0.00015 -0.00017
H24 0.00034 0.00085 -0.00010
H25 0.00110 0.00082 0.00067
H26 -0.00034 0.00002 -0.00010
H27 0.04007 0.08962 0.07982
H28 -0.00029 0.00014 0.00009
H29 0.00022 -0.00178 0.00885
H30 0.12037 0.00146 -0.00366
H31 0.00039 -0.00094 -0.00017
H32 -0.00005 -0.00021 -0.00035
H33 0.00064 -0.00089 0.00033
H34 0.00000 0.00143 -0.00939
H35 -0.00008 -0.00006 -0.00018
H36 -0.04033 -0.09081 -0.08058
H37 0.00018 0.00034 -0.00098
H38 0.00078 -0.00005 0.00010
H39 0.00010 -0.00005 0.00022
H40 -0.00005 0.00031 0.00095
H41 -0.00026 -0.00047 -0.00072
H42 -0.00083 -0.00041 0.00111
Sc1 0.00011 0.00139 0.00319
Sc2 -0.00003 -0.00086 -0.00007
Sc3 -0.00004 0.00030 0.00083
Sc4 0.00021 0.00008 -0.00006
Sc5 -0.04101 -0.01256 -0.02035
Sc6 -0.00074 0.00073 -0.00040
Sc7 -0.00123 0.00052 -0.00019
Sc8 -0.01024 0.00003 -0.00095
Sc9 -0.00042 -0.00017 0.00000
Sc10 -0.04025 0.01240 0.02189
Sb1 -0.00017 -0.00051 0.00057
Sb2 -0.00067 -0.00049 0.00081
Sb3 -0.00009 -0.00015 -0.00005
Sb4 -0.00093 0.00017 -0.00054

H30 moved by 0.00353 0.01458 -0.00015
H1 -0.00313 0.00063 0.00189
H2 0.00075 -0.00115 0.00142
H3 0.00000 0.00054 -0.00045
H4 0.00062 -0.00068 0.00160
H5 -0.00024 0.00045 -0.00008
H6 0.00529 0.00740 0.00511
H7 0.00002 -0.00002 -0.00042
H8 -0.00058 0.00182 -0.00798
H9 0.00139 -0.00106 -0.00113
H10 -0.00331 0.00186 -0.00107
H11 0.00051 -0.00066 0.00148
H12 0.00062 0.00007 0.00076
H13 0.00050 -0.00237 0.00779
H14 0.00086 0.00022 -0.00079
H15 -0.00482 -0.00749 -0.00566
H16 0.00352 -0.00157 0.00002
H17 0.00052 -0.00027 -0.00089
H18 -0.00032 0.00113 -0.00092
H19 -0.00062 0.00026 -0.00123
H20 -0.00044 0.00021 0.00030
H21 -0.00052 0.00016 0.00191
H22 0.00826 0.00307 0.00268
H23 -0.00044 -0.00120 -0.00204
H24 -0.00083 -0.00065 -0.00019
H25 0.00105 0.00076 0.00065
H26 -0.00044 0.00087 -0.00034
H27 0.04007 0.08961 0.07980
H28 -0.00035 0.00038 -0.00015
H29 0.00025 -0.00174 0.00882
H30 -0.03206 -0.04436 -0.04876
H31 0.00041 -0.00094 -0.00017
H32 -0.00005 -0.00023 -0.00034
H33 0.00022 0.00009 0.00033
H34 -0.00003 0.00140 -0.00938
H35 -0.00011 0.00005 -0.00021
H36 -0.04033 -0.09079 -0.08057
H37 0.00018 0.00034 -0.00097
H38 -0.00005 0.00743 0.00490
H39 0.00010 -0.00006 0.00020
H40 -0.00010 -0.00028 -0.00004
H41 0.00062 0.00105 0.00074
H42 -0.00085 -0.00042 0.00117
Sc1 -0.00021 0.00086 0.00270
Sc2 -0.00020 -0.00131 0.00195
Sc3 -0.00081 0.00202 -0.00077
Sc4 0.00051 0.00066 0.00020
Sc5 0.02128 0.01207 0.01421
Sc6 0.00014 0.00117 -0.00104
Sc7 0.00145 0.00060 0.00218
Sc8 0.00256 0.01479 0.02003
Sc9 0.00002 -0.00015 0.00009
Sc10 -0.00041 0.00573 0.00425
Sb1 -0.00038 -0.00053 0.00026
Sb2 0.00120 0.00032 -0.00110
Sb3 0.00010 -0.00026 0.00018
Sb4 -0.00140 0.00016 -0.00093

H30 moved by -0.00353 -0.01458 0.00015
H1 0.00248 -0.00086 -0.00193
H2 -0.00095 0.00094 -0.00131
H3 -0.00024 -0.00044 0.00033
H4 -0.00088 0.00128 0.00023
H5 -0.00009 -0.00050 0.00044
H6 0.00534 0.00744 0.00512
H7 0.00017 0.00011 0.00040
H8 -0.00059 0.00194 -0.00801
H9 -0.00109 0.00075 0.00101
H10 -0.00331 0.00183 -0.00110
H11 0.00049 -0.00065 0.00144
H12 -0.00006 -0.00044 -0.00065
H13 0.00052 -0.00245 0.00784
H14 0.00100 0.00015 -0.00083
H15 -0.00488 -0.00754 -0.00569
H16 0.00351 -0.00158 -0.00003
H17 -0.00086 0.00015 -0.00013
H18 -0.00030 0.00111 -0.00089
H19 -0.00078 0.00013 -0.00129
H20 0.00064 -0.00060 -0.00054
H21 0.00052 -0.00004 -0.00038
H22 -0.00871 -0.00295 -0.00288
H23 0.00014 0.00104 0.00188
H24 0.00103 0.00061 0.00028
H25 0.00087 0.00075 0.00088
H26 0.00045 -0.00104 0.00035
H27 0.04008 0.08965 0.07984
H28 0.00007 -0.00039 0.00019
H29 0.00024 -0.00185 0.00887
H30 0.03160 0.04444 0.04909
H31 0.00040 -0.00093 -0.00017
H32 -0.00006 -0.00023 -0.00044
H33 -0.00007 0.00019 -0.00041
H34 -0.00002 0.00149 -0.00940
H35 -0.00017 0.00005 -0.00018
H36 -0.04034 -0.09083 -0.08061
H37 0.00018 0.00031 -0.00098
H38 -0.00001 -0.00744 -0.00472
H39 0.00009 -0.00001 0.00026
H40 0.00026 -0.00025 -0.00029
H41 -0.00073 -0.00115 -0.00048
H42 -0.00059 -0.00037 0.00107
Sc1 -0.00001 0.00221 0.00366
Sc2 -0.00040 0.00157 -0.00208
Sc3 0.00048 -0.00151 0.00043
Sc4 -0.00013 -0.00040 -0.00025
Sc5 -0.02143 -0.01157 -0.01393
Sc6 -0.00012 0.00005 0.00015
Sc7 -0.00139 -0.00045 -0.00193
Sc8 -0.00228 -0.01445 -0.02073
Sc9 0.00012 -0.00038 -0.00044
Sc10 0.00029 -0.00554 -0.00428
Sb1 0.00015 -0.00049 0.00045
Sb2 -0.00152 -0.00037 0.00160
Sb3 -0.00024 -0.00010 0.00018
Sb4 0.00112 -0.00039 0.00101

H30 moved by -0.00009 0.00230 0.01482
H1 -0.00277 0.00186 -0.00038
H2 -0.00026 -0.00088 0.00062
H3 -0.00001 -0.00031 -0.00165
H4 0.00093 -0.00103 0.00164
H5 -0.00024 0.00049 -0.00061
H6 0.00526 0.00735 0.00508
H7 0.00008 0.00017 -0.00074
H8 -0.00058 0.00184 -0.00803
H9 0.00001 -0.00161 -0.00208
H10 -0.00340 0.00190 -0.00097
H11 0.00051 -0.00067 0.00150
H12 0.00106 0.00021 0.00109
H13 0.00051 -0.00237 0.00782
H14 0.00077 0.00079 -0.00073
H15 -0.00479 -0.00745 -0.00565
H16 0.00361 -0.00160 0.00013
H17 -0.00015 0.00412 -0.00192
H18 -0.00033 0.00115 -0.00094
H19 -0.00052 0.00086 -0.00123
H20 -0.00225 0.00033 0.00033
H21 -0.00072 0.00027 0.00223
H22 0.00174 0.00205 -0.00100
H23 0.00024 0.00217 0.00671
H24 0.00055 -0.00065 -0.00055
H25 0.00116 0.00081 0.00052
H26 -0.00014 0.00243 -0.00294
H27 0.04007 0.08957 0.07976
H28 -0.00038 -0.00027 -0.00121
H29 0.00025 -0.00173 0.00885
H30 -0.00033 -0.05669 -0.10827
H31 0.00041 -0.00093 -0.00015
H32 -0.00003 -0.00025 -0.00035
H33 -0.00019 -0.00045 -0.00032
H34 -0.00002 0.00138 -0.00942
H35 -0.00014 0.00041 -0.00036
H36 -0.04033 -0.09076 -0.08053
H37 0.00019 0.00036 -0.00094
H38 0.00015 0.00560 0.00109
H39 0.00009 -0.00005 0.00017
H40 -0.00066 0.00026 0.00112
H41 0.00146 0.00151 -0.00069
H42 -0.00099 -0.00045 0.00116
Sc1 -0.00007 0.00131 0.00262
Sc2 0.00053 -0.00089 0.00605
Sc3 0.00007 0.00137 0.00251
Sc4 0.00034 0.00036 0.00071
Sc5 0.01886 0.00892 0.02247
Sc6 -0.00010 -0.00101 -0.00248
Sc7 -0.00030 -0.00240 0.00496
Sc8 0.00153 0.02710 0.05555
Sc9 -0.00019 0.00105 -0.00005
Sc10 -0.01976 0.00862 0.02342
Sb1 0.00045 -0.00065 0.00041
Sb2 -0.00315 -0.00122 -0.00198
Sb3 -0.00051 -0.00041 0.00014
Sb4 0.00253 -0.00190 -0.00251

H30 moved by 0.00009 -0.00230 -0.01482
H1 0.00205 -0.00208 0.00042
H2 0.00002 0.00069 -0.00055
H3 -0.00023 0.00040 0.00155
H4 -0.00120 0.00164 0.00021
H5 -0.00009 -0.00053 0.00098
H6 0.00538 0.00749 0.00514
H7 0.00011 -0.00007 0.00072
H8 -0.00058 0.00191 -0.00797
H9 0.00028 0.00128 0.00197
H10 -0.00323 0.00178 -0.00120
H11 0.00048 -0.00064 0.00141
H12 -0.00050 -0.00058 -0.00098
H13 0.00051 -0.00246 0.00781
H14 0.00110 -0.00042 -0.00090
H15 -0.00491 -0.00758 -0.00571
H16 0.00342 -0.00154 -0.00015
H17 -0.00018 -0.00421 0.00090
H18 -0.00029 0.00109 -0.00087
H19 -0.00088 -0.00047 -0.00130
H20 0.00253 -0.00070 -0.00053
H21 0.00072 -0.00014 -0.00070
H22 -0.00194 -0.00186 0.00090
H23 -0.00053 -0.00229 -0.00668
H24 -0.00038 0.00062 0.00063
H25 0.00076 0.00070 0.00100
H26 0.00015 -0.00262 0.00308
H27 0.04009 0.08969 0.07989
H28 0.00011 0.00025 0.00126
H29 0.00024 -0.00187 0.00883
H30 0.00104 0.05833 0.11185
H31 0.00040 -0.00093 -0.00018
H32 -0.00007 -0.00020 -0.00044
H33 0.00035 0.00073 0.00025
H34 -0.00003 0.00151 -0.00937
H35 -0.00013 -0.00031 -0.00004
H36 -0.04034 -0.09087 -0.08065
H37 0.00018 0.00029 -0.00101
H38 -0.00021 -0.00572 -0.00111
H39 0.00010 -0.00002 0.00030
H40 0.00082 -0.00077 -0.00144
H41 -0.00159 -0.00160 0.00099
H42 -0.00045 -0.00033 0.00109
Sc1 -0.00014 0.00179 0.00374
Sc2 -0.00115 0.00115 -0.00622
Sc3 -0.00042 -0.00088 -0.00289
Sc4 0.00005 -0.00012 -0.00074
Sc5 -0.01875 -0.00808 -0.02248
Sc6 0.00012 0.00222 0.00162
Sc7 0.00044 0.00255 -0.00473
Sc8 -0.00153 -0.02914 -0.06009
Sc9 0.00031 -0.00158 -0.00029
Sc10 0.01831 -0.00802 -0.02300
Sb1 -0.00067 -0.00037 0.00030
Sb2 0.00278 0.00118 0.00251
Sb3 0.00036 0.00005 0.00023
Sb4 -0.00278 0.00167 0.00260

H31 moved by 0.01500 0.00001 -0.00037
H1 -0.00031 -0.00014 -0.00002
H2 -0.00013 -0.00010 0.00006
H3 -0.00013 0.00006 -0.00004
H4 -0.00012 0.00029 0.00093
H5 -0.00017 -0.00002 0.00019
H6 0.00528 0.00733 0.00509
H7 0.00001 0.00005 -0.00002
H8 -0.00056 0.00187 -0.00800
H9 0.00014 -0.00015 -0.00005
H10 -0.00334 0.00169 -0.00105
H11 0.00072 -0.00083 0.00139
H12 0.00026 -0.00010 0.00015
H13 0.00049 -0.00241 0.00782
H14 0.00148 0.00013 -0.00198
H15 -0.00488 -0.00741 -0.00569
H16 0.00354 -0.00136 -0.00011
H17 -0.00019 -0.00006 -0.00050
H18 -0.00032 0.00119 -0.00109
H19 -0.00020 0.00026 -0.00033
H20 0.00009 -0.00019 -0.00010
H21 -0.00001 0.00007 0.00077
H22 -0.00018 0.00004 -0.00007
H23 -0.00017 -0.00009 -0.00005
H24 0.00008 -0.00004 0.00003
H25 0.00097 0.00076 0.00076
H26 0.00001 -0.00007 0.00004
H27 0.04014 0.08996 0.07966
H28 -0.00014 -0.00002 0.00002
H29 0.00027 -0.00179 0.00885
H30 0.00021 -0.00002 -0.00002
H31 -0.00645 0.03875 -0.01108
H32 0.00001 -0.00028 -0.00030
H33 0.00009 0.00015 -0.00001
H34 -0.00005 0.00144 -0.00939
H35 0.00003 0.00004 -0.00018
H36 -0.04040 -0.09079 -0.08073
H37 0.00511 -0.03959 0.01056
H38 -0.00002 -0.00004 0.00003
H39 0.00010 0.00012 0.00042
H40 0.00007 -0.00036 -0.00027
H41 -0.00004 -0.00004 0.00014
H42 -0.00073 -0.00039 0.00114
Sc1 0.00064 0.00157 0.00329
Sc2 -0.00030 0.00013 -0.00011
Sc3 -0.00016 0.00026 -0.00021
Sc4 0.00014 -0.00006 0.00002
Sc5 -0.00034 0.00028 -0.00007
Sc6 -0.00012 0.00051 -0.00062
Sc7 0.00004 0.00005 0.00010
Sc8 0.00009 0.00013 -0.00012
Sc9 0.00035 -0.00003 -0.00023
Sc10 -0.00023 0.00024 0.00006
Sb1 -0.00021 -0.00047 0.00027
Sb2 -0.00016 -0.00002 0.00025
Sb3 -0.00012 -0.00038 0.00035
Sb4 -0.00015 -0.00010 0.00005

H31 moved by -0.01500 -0.00001 0.00037
H1 -0.00030 -0.00015 -0.00004
H2 -0.00010 -0.00010 0.00003
H3 -0.00011 0.00004 -0.00007
H4 -0.00013 0.00029 0.00092
H5 -0.00016 -0.00002 0.00018
H6 0.00536 0.00751 0.00513
H7 0.00018 0.00005 0.00000
H8 -0.00060 0.00188 -0.00799
H9 0.00015 -0.00017 -0.00006
H10 -0.00329 0.00199 -0.00113
H11 0.00027 -0.00048 0.00153
H12 0.00030 -0.00028 -0.00004
H13 0.00053 -0.00241 0.00781
H14 0.00040 0.00023 0.00033
H15 -0.00482 -0.00762 -0.00567
H16 0.00351 -0.00177 0.00009
H17 -0.00014 -0.00006 -0.00052
H18 -0.00030 0.00105 -0.00072
H19 -0.00122 0.00012 -0.00221
H20 0.00010 -0.00019 -0.00013
H21 0.00000 0.00006 0.00078
H22 -0.00019 0.00006 -0.00008
H23 -0.00013 -0.00006 -0.00005
H24 0.00010 0.00000 0.00005
H25 0.00095 0.00075 0.00077
H26 0.00000 -0.00007 0.00003
H27 0.04002 0.08929 0.08000
H28 -0.00014 0.00000 0.00002
H29 0.00022 -0.00181 0.00884
H30 0.00020 -0.00003 -0.00002
H31 0.00498 -0.03104 0.00816
H32 -0.00010 -0.00017 -0.00047
H33 0.00007 0.00011 -0.00006
H34 -0.00001 0.00145 -0.00939
H35 -0.00031 0.00005 -0.00022
H36 -0.04028 -0.09083 -0.08045
H37 -0.00248 0.03067 -0.00997
H38 -0.00004 -0.00004 0.00002
H39 0.00009 -0.00020 0.00004
H40 0.00008 -0.00017 -0.00006
H41 -0.00004 -0.00003 0.00012
H42 -0.00072 -0.00039 0.00111
Sc1 -0.00085 0.00154 0.00315
Sc2 -0.00029 0.00012 -0.00003
Sc3 -0.00016 0.00026 -0.00011
Sc4 0.00026 0.00031 -0.00006
Sc5 -0.00036 0.00040 -0.00003
Sc6 0.00013 0.00071 -0.00030
Sc7 0.00005 0.00006 0.00016
Sc8 0.00008 0.00013 -0.00010
Sc9 -0.00022 -0.00049 -0.00012
Sc10 -0.00020 0.00012 0.00008
Sb1 -0.00001 -0.00057 0.00045
Sb2 -0.00017 -0.00003 0.00025
Sb3 -0.00002 0.00001 0.00003
Sb4 -0.00014 -0.00013 0.00002

H31 moved by 0.00353 0.01458 -0.00015
H1 -0.00030 -0.00014 -0.00003
H2 -0.00004 0.00000 0.00003
H3 -0.00011 0.00006 -0.00008
H4 -0.00013 0.00030 0.00091
H5 -0.00017 -0.00001 0.00017
H6 0.00534 0.00747 0.00515
H7 0.00008 -0.00004 0.00014
H8 -0.00057 0.00186 -0.00800
H9 0.00014 -0.00015 -0.00005
H10 -0.00352 0.00177 -0.00104
H11 0.00050 -0.00068 0.00139
H12 0.00032 0.00001 0.00018
H13 0.00050 -0.00240 0.00782
H14 0.00041 0.00001 -0.00009
H15 -0.00483 -0.00758 -0.00567
H16 0.00385 -0.00146 -0.00012
H17 -0.00014 -0.00001 -0.00038
H18 -0.00024 0.00111 -0.00093
H19 0.00007 0.00008 -0.00028
H20 0.00009 -0.00020 -0.00012
H21 0.00000 0.00005 0.00080
H22 -0.00020 0.00006 -0.00010
H23 -0.00019 -0.00010 -0.00010
H24 0.00009 -0.00005 0.00004
H25 0.00097 0.00076 0.00075
H26 0.00001 -0.00006 0.00002
H27 0.04051 0.09082 0.07885
H28 -0.00015 0.00001 -0.00001
H29 0.00025 -0.00179 0.00886
H30 0.00021 -0.00003 -0.00002
H31 0.04137 -0.48013 0.13231
H32 -0.00009 -0.00033 -0.00067
H33 0.00009 0.00012 -0.00006
H34 -0.00004 0.00143 -0.00940
H35 -0.00010 -0.00002 -0.00008
H36 -0.04023 -0.09037 -0.08117
H37 -0.04157 0.47636 -0.12851
H38 -0.00004 -0.00003 0.00001
H39 0.00025 0.00012 0.00069
H40 0.00005 -0.00018 -0.00001
H41 -0.00004 -0.00004 0.00012
H42 -0.00074 -0.00041 0.00115
Sc1 -0.00051 -0.00068 -0.00215
Sc2 -0.00029 0.00015 -0.00013
Sc3 -0.00015 0.00027 -0.00013
Sc4 0.00011 0.00041 -0.00006
Sc5 -0.00040 0.00026 0.00010
Sc6 0.00021 0.00018 -0.00021
Sc7 0.00004 0.00007 0.00015
Sc8 0.00008 0.00014 -0.00005
Sc9 0.00016 0.00031 -0.00018
Sc10 -0.00018 0.00012 0.00013
Sb1 0.00015 0.00202 -0.00060
Sb2 -0.00019 -0.00004 0.00026
Sb3 -0.00059 0.00068 0.00035
Sb4 -0.00012 -0.00012 0.00003

H31 moved by -0.00353 -0.01458 0.00015
H1 -0.00031 -0.00015 -0.00003
H2 -0.00019 -0.00020 0.00007
H3 -0.00012 0.00004 -0.00004
H4 -0.00013 0.00029 0.00093
H5 -0.00016 -0.00003 0.00019
H6 0.00530 0.00738 0.00508
H7 0.00011 0.00013 -0.00016
H8 -0.00059 0.00189 -0.00799
H9 0.00014 -0.00017 -0.00006
H10 -0.00311 0.00192 -0.00114
H11 0.00050 -0.00064 0.00152
H12 0.00024 -0.00039 -0.00007
H13 0.00052 -0.00242 0.00781
H14 0.00145 0.00035 -0.00153
H15 -0.00487 -0.00746 -0.00568
H16 0.00318 -0.00169 0.00010
H17 -0.00019 -0.00010 -0.00064
H18 -0.00037 0.00113 -0.00088
H19 -0.00148 0.00031 -0.00225
H20 0.00010 -0.00018 -0.00010
H21 -0.00002 0.00008 0.00076
H22 -0.00018 0.00004 -0.00005
H23 -0.00011 -0.00005 0.00000
H24 0.00009 0.00002 0.00003
H25 0.00095 0.00075 0.00078
H26 0.00000 -0.00008 0.00005
H27 0.03963 0.08840 0.08083
H28 -0.00013 -0.00002 0.00005
H29 0.00023 -0.00181 0.00882
H30 0.00020 -0.00002 -0.00002
H31 -0.03146 0.44052 -0.11794
H32 -0.00001 -0.00012 -0.00011
H33 0.00007 0.00015 0.00000
H34 -0.00002 0.00146 -0.00938
H35 -0.00017 0.00011 -0.00031
H36 -0.04044 -0.09126 -0.07999
H37 0.03285 -0.43789 0.11166
H38 -0.00002 -0.00005 0.00004
H39 -0.00006 -0.00020 -0.00023
H40 0.00010 -0.00034 -0.00032
H41 -0.00005 -0.00004 0.00014
H42 -0.00071 -0.00037 0.00110
Sc1 0.00030 0.00379 0.00861
Sc2 -0.00029 0.00010 -0.00001
Sc3 -0.00017 0.00024 -0.00019
Sc4 0.00028 -0.00016 0.00002
Sc5 -0.00030 0.00041 -0.00021
Sc6 -0.00020 0.00104 -0.00069
Sc7 0.00005 0.00004 0.00011
Sc8 0.00009 0.00012 -0.00018
Sc9 -0.00004 -0.00084 -0.00018
Sc10 -0.00025 0.00024 0.00001
Sb1 -0.00039 -0.00309 0.00133
Sb2 -0.00014 -0.00001 0.00025
Sb3 0.00045 -0.00104 0.00003
Sb4 -0.00016 -0.00011 0.00005

H31 moved by -0.00009 0.00230 0.01482
H1 -0.00030 -0.00013 -0.00002
H2 -0.00008 -0.00003 0.00000
H3 -0.00012 0.00005 -0.00007
H4 -0.00013 0.00029 0.00093
H5 -0.00017 -0.00001 0.00017
H6 0.00532 0.00734 0.00505
H7 0.00010 -0.00005 0.00009
H8 -0.00060 0.00191 -0.00799
H9 0.00015 -0.00015 -0.00005
H10 -0.00321 0.00187 -0.00114
H11 0.00030 -0.00049 0.00150
H12 0.00030 -0.00011 0.00019
H13 0.00053 -0.00245 0.00781
H14 -0.00025 0.00010 0.00075
H15 -0.00489 -0.00740 -0.00563
H16 0.00340 -0.00162 0.00009
H17 -0.00015 -0.00001 -0.00039
H18 -0.00036 0.00105 -0.00071
H19 0.00028 0.00007 -0.00020
H20 0.00011 -0.00019 -0.00012
H21 -0.00001 0.00008 0.00077
H22 -0.00020 0.00007 -0.00008
H23 -0.00018 -0.00007 -0.00010
H24 0.00009 -0.00002 0.00003
H25 0.00094 0.00075 0.00078
H26 0.00001 -0.00006 0.00003
H27 0.03993 0.08902 0.07988
H28 -0.00014 0.00001 0.00000
H29 0.00023 -0.00185 0.00881
H30 0.00021 -0.00003 -0.00001
H31 -0.00464 0.05830 -0.02367
H32 0.00002 -0.00040 -0.00015
H33 0.00009 0.00014 -0.00007
H34 -0.00001 0.00149 -0.00938
H35 -0.00014 -0.00006 -0.00011
H36 -0.04045 -0.09116 -0.07970
H37 0.00592 -0.05704 0.01809
H38 -0.00003 -0.00003 0.00003
H39 0.00020 0.00031 0.00055
H40 0.00006 -0.00012 0.00002
H41 -0.00004 -0.00003 0.00012
H42 -0.00071 -0.00038 0.00110
Sc1 -0.00020 -0.00011 0.00188
Sc2 -0.00029 0.00014 -0.00012
Sc3 -0.00016 0.00028 -0.00010
Sc4 0.00018 0.00039 0.00022
Sc5 -0.00039 0.00025 -0.00005
Sc6 -0.00004 0.00009 0.00005
Sc7 0.00004 0.00005 0.00016
Sc8 0.00008 0.00015 -0.00010
Sc9 0.00004 0.00005 0.00008
Sc10 -0.00018 0.00006 0.00007
Sb1 0.00004 -0.00022 0.00037
Sb2 -0.00018 -0.00003 0.00025
Sb3 -0.00016 0.00004 0.00008
Sb4 -0.00013 -0.00012 0.00003

H31 moved by 0.00009 -0.00230 -0.01482
H1 -0.00031 -0.00016 -0.00004
H2 -0.00016 -0.00017 0.00010
H3 -0.00012 0.00006 -0.00004
H4 -0.00012 0.00029 0.00091
H5 -0.00017 -0.00003 0.00019
H6 0.00532 0.00751 0.00518
H7 0.00009 0.00014 -0.00011
H8 -0.00057 0.00185 -0.00800
H9 0.00014 -0.00017 -0.00007
H10 -0.00341 0.00181 -0.00103
H11 0.00069 -0.00083 0.00142
H12 0.00026 -0.00027 -0.00009
H13 0.00049 -0.00238 0.00782
H14 0.00214 0.00026 -0.00241
H15 -0.00481 -0.00763 -0.00573
H16 0.00363 -0.00152 -0.00010
H17 -0.00018 -0.00010 -0.00063
H18 -0.00025 0.00119 -0.00110
H19 -0.00170 0.00031 -0.00235
H20 0.00009 -0.00019 -0.00011
H21 -0.00001 0.00005 0.00079
H22 -0.00018 0.00003 -0.00007
H23 -0.00012 -0.00008 0.00000
H24 0.00009 -0.00001 0.00005
H25 0.00098 0.00076 0.00075
H26 0.00000 -0.00008 0.00004
H27 0.04023 0.09022 0.07975
H28 -0.00014 -0.00002 0.00004
H29 0.00026 -0.00175 0.00887
H30 0.00020 -0.00003 -0.00004
H31 0.00473 -0.05145 0.01875
H32 -0.00012 -0.00005 -0.00061
H33 0.00008 0.00012 0.00000
H34 -0.00004 0.00140 -0.00940
H35 -0.00013 0.00015 -0.00028
H36 -0.04022 -0.09048 -0.08144
H37 -0.00483 0.04898 -0.01543
H38 -0.00003 -0.00005 0.00002
H39 0.00000 -0.00038 -0.00007
H40 0.00010 -0.00041 -0.00035
H41 -0.00004 -0.00005 0.00015
H42 -0.00074 -0.00041 0.00115
Sc1 -0.00002 0.00321 0.00447
Sc2 -0.00030 0.00011 -0.00002
Sc3 -0.00017 0.00024 -0.00022
Sc4 0.00021 -0.00014 -0.00027
Sc5 -0.00031 0.00042 -0.00005
Sc6 0.00005 0.00113 -0.00095
Sc7 0.00005 0.00007 0.00011
Sc8 0.00009 0.00011 -0.00012
Sc9 0.00008 -0.00058 -0.00044
Sc10 -0.00024 0.00030 0.00007
Sb1 -0.00027 -0.00082 0.00036
Sb2 -0.00015 -0.00002 0.00026
Sb3 0.00002 -0.00039 0.00029
Sb4 -0.00015 -0.00011 0.00005

H32 moved by 0.01500 0.00001 -0.00037
H1 -0.00030 -0.00014 -0.00002
H2 -0.00012 -0.00010 0.00005
H3 -0.00012 0.00006 -0.00005
H4 -0.00008 0.00021 0.00104
H5 -0.00017 -0.00002 0.00018
H6 0.00556 0.00732 0.00515
H7 0.00009 0.00005 0.00000
H8 -0.00048 0.00201 -0.00781
H9 0.00014 -0.00016 -0.00007
H10 -0.00334 0.00183 -0.00110
H11 0.00053 -0.00060 0.00148
H12 0.00028 -0.00019 0.00006
H13 0.00061 -0.00227 0.00774
H14 0.00091 0.00018 -0.00080
H15 -0.00502 -0.00762 -0.00578
H16 0.00352 -0.00157 0.00004
H17 -0.00016 -0.00006 -0.00050
H18 -0.00018 0.00108 -0.00090
H19 -0.00068 0.00019 -0.00125
H20 0.00015 -0.00016 -0.00008
H21 0.00017 -0.00031 0.00093
H22 -0.00019 0.00004 -0.00008
H23 -0.00015 -0.00008 -0.00005
H24 0.00009 -0.00002 0.00004
H25 0.00094 0.00080 0.00063
H26 0.00001 -0.00008 0.00004
H27 0.04013 0.08973 0.07977
H28 -0.00014 0.00000 0.00003
H29 0.00035 -0.00196 0.00893
H30 0.00020 -0.00002 -0.00001
H31 0.00046 -0.00098 -0.00010
H32 -0.00182 0.00820 0.00978
H33 0.00008 0.00013 -0.00003
H34 0.00010 0.00127 -0.00959
H35 -0.00014 0.00005 -0.00019
H36 -0.04031 -0.09089 -0.08050
H37 0.00019 0.00045 -0.00090
H38 -0.00002 -0.00004 0.00003
H39 0.00060 -0.00822 -0.01017
H40 0.00008 -0.00026 -0.00016
H41 -0.00005 -0.00005 0.00010
H42 -0.00059 -0.00011 0.00103
Sc1 -0.00010 0.00151 0.00309
Sc2 -0.00028 0.00013 -0.00010
Sc3 -0.00019 0.00030 -0.00008
Sc4 0.00020 0.00012 -0.00003
Sc5 -0.00036 0.00034 -0.00007
Sc6 0.00000 0.00062 -0.00039
Sc7 0.00005 0.00005 0.00015
Sc8 0.00013 0.00013 -0.00020
Sc9 0.00005 -0.00025 -0.00018
Sc10 -0.00019 0.00019 0.00006
Sb1 -0.00009 -0.00050 0.00038
Sb2 -0.00013 -0.00003 0.00025
Sb3 -0.00008 -0.00018 0.00018
Sb4 -0.00012 -0.00015 0.00004

H32 moved by -0.01500 -0.00001 0.00037
H1 -0.00032 -0.00014 -0.00004
H2 -0.00011 -0.00010 0.00005
H3 -0.00012 0.00005 -0.00006
H4 -0.00017 0.00037 0.00081
H5 -0.00017 -0.00002 0.00018
H6 0.00507 0.00752 0.00507
H7 0.00009 0.00005 -0.00002
H8 -0.00068 0.00174 -0.00818
H9 0.00014 -0.00016 -0.00005
H10 -0.00328 0.00185 -0.00107
H11 0.00047 -0.00072 0.00143
H12 0.00028 -0.00019 0.00004
H13 0.00040 -0.00254 0.00789
H14 0.00096 0.00018 -0.00082
H15 -0.00468 -0.00742 -0.00558
H16 0.00351 -0.00157 -0.00005
H17 -0.00017 -0.00005 -0.00051
H18 -0.00043 0.00116 -0.00092
H19 -0.00073 0.00019 -0.00127
H20 0.00005 -0.00022 -0.00015
H21 -0.00019 0.00043 0.00063
H22 -0.00018 0.00006 -0.00008
H23 -0.00015 -0.00007 -0.00005
H24 0.00009 -0.00002 0.00003
H25 0.00098 0.00071 0.00090
H26 0.00000 -0.00006 0.00003
H27 0.04003 0.08952 0.07987
H28 -0.00014 -0.00001 0.00001
H29 0.00013 -0.00163 0.00875
H30 0.00021 -0.00003 -0.00004
H31 0.00035 -0.00089 -0.00024
H32 0.00264 -0.01532 -0.01888
H33 0.00008 0.00013 -0.00004
H34 -0.00016 0.00162 -0.00919
H35 -0.00014 0.00004 -0.00020
H36 -0.04035 -0.09073 -0.08068
H37 0.00017 0.00021 -0.00106
H38 -0.00003 -0.00004 0.00003
H39 -0.00133 0.01481 0.01894
H40 0.00008 -0.00027 -0.00017
H41 -0.00003 -0.00003 0.00017
H42 -0.00085 -0.00068 0.00122
Sc1 -0.00011 0.00158 0.00328
Sc2 -0.00030 0.00012 -0.00004
Sc3 -0.00013 0.00022 -0.00024
Sc4 0.00019 0.00013 -0.00001
Sc5 -0.00035 0.00033 -0.00003
Sc6 0.00002 0.00059 -0.00051
Sc7 0.00004 0.00007 0.00011
Sc8 0.00004 0.00013 -0.00002
Sc9 0.00007 -0.00027 -0.00017
Sc10 -0.00023 0.00017 0.00008
Sb1 -0.00014 -0.00052 0.00034
Sb2 -0.00020 -0.00002 0.00025
Sb3 -0.00006 -0.00018 0.00018
Sb4 -0.00016 -0.00009 0.00004

H32 moved by 0.00353 0.01458 -0.00015
H1 -0.00030 -0.00014 -0.00005
H2 -0.00012 -0.00010 0.00003
H3 -0.00013 0.00005 -0.00006
H4 -0.00011 0.00025 0.00105
H5 -0.00016 -0.00001 0.00017
H6 0.00517 0.00724 0.00498
H7 0.00009 0.00005 -0.00002
H8 -0.00040 0.00216 -0.00768
H9 0.00016 -0.00014 -0.00010
H10 -0.00330 0.00184 -0.00111
H11 0.00063 -0.00063 0.00153
H12 0.00028 -0.00020 0.00004
H13 0.00073 -0.00210 0.00773
H14 0.00093 0.00018 -0.00083
H15 -0.00483 -0.00721 -0.00550
H16 0.00347 -0.00153 0.00005
H17 -0.00017 -0.00006 -0.00051
H18 -0.00035 0.00115 -0.00095
H19 -0.00070 0.00019 -0.00128
H20 0.00013 -0.00025 -0.00010
H21 -0.00032 0.00050 0.00046
H22 -0.00019 0.00006 -0.00010
H23 -0.00015 -0.00007 -0.00007
H24 0.00009 -0.00001 0.00004
H25 0.00094 0.00076 0.00083
H26 0.00001 -0.00006 0.00002
H27 0.04012 0.08941 0.07958
H28 -0.00013 0.00000 0.00002
H29 0.00004 -0.00154 0.00879
H30 0.00019 -0.00002 -0.00004
H31 0.00036 -0.00103 -0.00031
H32 0.00318 -0.20302 -0.24030
H33 0.00008 0.00013 -0.00004
H34 -0.00019 0.00174 -0.00913
H35 -0.00014 0.00006 -0.00020
H36 -0.04028 -0.09054 -0.08028
H37 0.00019 0.00038 -0.00090
H38 -0.00002 -0.00005 0.00003
H39 -0.00320 0.20020 0.24022
H40 0.00008 -0.00027 -0.00019
H41 -0.00005 -0.00006 0.00010
H42 -0.00043 0.00017 0.00080
Sc1 -0.00011 0.00158 0.00322
Sc2 -0.00027 0.00011 -0.00005
Sc3 -0.00021 0.00029 -0.00021
Sc4 0.00020 0.00011 0.00002
Sc5 -0.00036 0.00038 -0.00001
Sc6 0.00001 0.00064 -0.00040
Sc7 0.00003 0.00005 0.00023
Sc8 0.00014 0.00013 -0.00021
Sc9 0.00007 -0.00028 -0.00014
Sc10 -0.00018 0.00024 0.00019
Sb1 -0.00009 -0.00053 0.00043
Sb2 -0.00013 -0.00003 0.00016
Sb3 -0.00008 -0.00019 0.00022
Sb4 -0.00019 -0.00001 -0.00019

H32 moved by -0.00353 -0.01458 0.00015
H1 -0.00031 -0.00015 -0.00002
H2 -0.00012 -0.00010 0.00007
H3 -0.00011 0.00005 -0.00005
H4 -0.00015 0.00033 0.00079
H5 -0.00017 -0.00003 0.00020
H6 0.00547 0.00760 0.00524
H7 0.00009 0.00004 -0.00001
H8 -0.00076 0.00160 -0.00830
H9 0.00012 -0.00018 -0.00001
H10 -0.00333 0.00184 -0.00107
H11 0.00036 -0.00068 0.00138
H12 0.00028 -0.00018 0.00007
H13 0.00030 -0.00270 0.00790
H14 0.00094 0.00018 -0.00080
H15 -0.00487 -0.00782 -0.00586
H16 0.00356 -0.00161 -0.00007
H17 -0.00016 -0.00005 -0.00051
H18 -0.00027 0.00109 -0.00086
H19 -0.00070 0.00019 -0.00125
H20 0.00007 -0.00014 -0.00013
H21 0.00031 -0.00038 0.00110
H22 -0.00019 0.00005 -0.00006
H23 -0.00015 -0.00008 -0.00004
H24 0.00008 -0.00003 0.00004
H25 0.00097 0.00074 0.00069
H26 0.00001 -0.00008 0.00005
H27 0.04004 0.08984 0.08006
H28 -0.00015 -0.00002 0.00002
H29 0.00043 -0.00205 0.00889
H30 0.00022 -0.00003 0.00000
H31 0.00044 -0.00083 -0.00003
H32 -0.00661 0.20197 0.25443
H33 0.00008 0.00013 -0.00003
H34 0.00013 0.00116 -0.00965
H35 -0.00014 0.00003 -0.00019
H36 -0.04038 -0.09108 -0.08090
H37 0.00017 0.00028 -0.00105
H38 -0.00004 -0.00003 0.00003
H39 0.00671 -0.19971 -0.25469
H40 0.00008 -0.00025 -0.00014
H41 -0.00003 -0.00001 0.00016
H42 -0.00102 -0.00097 0.00146
Sc1 -0.00010 0.00151 0.00315
Sc2 -0.00031 0.00014 -0.00009
Sc3 -0.00011 0.00023 -0.00010
Sc4 0.00019 0.00015 -0.00006
Sc5 -0.00035 0.00030 -0.00008
Sc6 0.00001 0.00058 -0.00049
Sc7 0.00006 0.00006 0.00004
Sc8 0.00004 0.00013 -0.00002
Sc9 0.00006 -0.00024 -0.00021
Sc10 -0.00024 0.00012 -0.00004
Sb1 -0.00013 -0.00049 0.00028
Sb2 -0.00021 -0.00002 0.00034
Sb3 -0.00006 -0.00016 0.00014
Sb4 -0.00010 -0.00022 0.00026

H32 moved by -0.00009 0.00230 0.01482
H1 -0.00030 -0.00015 0.00005
H2 -0.00011 -0.00009 0.00002
H3 -0.00012 0.00006 -0.00005
H4 -0.00003 0.00018 0.00141
H5 -0.00016 -0.00003 0.00020
H6 0.00526 0.00725 0.00497
H7 0.00010 0.00003 -0.00002
H8 -0.00034 0.00223 -0.00790
H9 0.00019 -0.00006 -0.00006
H10 -0.00330 0.00183 -0.00103
H11 0.00061 -0.00070 0.00155
H12 0.00029 -0.00017 0.00007
H13 0.00052 -0.00233 0.00792
H14 0.00091 0.00018 -0.00078
H15 -0.00486 -0.00728 -0.00552
H16 0.00353 -0.00156 -0.00004
H17 -0.00011 -0.00005 -0.00054
H18 -0.00037 0.00118 -0.00098
H19 -0.00068 0.00019 -0.00123
H20 0.00013 -0.00022 0.00021
H21 -0.00005 -0.00002 0.00051
H22 -0.00018 0.00007 0.00000
H23 -0.00016 -0.00007 -0.00007
H24 0.00008 -0.00003 0.00005
H25 0.00091 0.00063 0.00123
H26 -0.00001 -0.00012 0.00008
H27 0.03999 0.08936 0.07967
H28 -0.00014 -0.00003 0.00000
H29 0.00023 -0.00174 0.00896
H30 0.00016 0.00004 0.00001
H31 0.00049 -0.00125 0.00008
H32 0.00693 -0.27474 -0.34932
H33 0.00008 0.00016 -0.00005
H34 -0.00032 0.00188 -0.00926
H35 -0.00014 0.00004 -0.00019
H36 -0.04015 -0.09047 -0.08034
H37 0.00022 0.00071 -0.00090
H38 -0.00006 -0.00002 0.00002
H39 -0.00708 0.27401 0.34885
H40 0.00008 -0.00026 -0.00018
H41 -0.00005 -0.00014 0.00033
H42 -0.00069 -0.00042 0.00090
Sc1 -0.00012 0.00149 0.00311
Sc2 -0.00042 0.00029 -0.00014
Sc3 -0.00043 0.00003 -0.00076
Sc4 0.00018 0.00016 -0.00001
Sc5 -0.00036 0.00030 -0.00011
Sc6 0.00002 0.00058 -0.00042
Sc7 0.00023 0.00027 0.00008
Sc8 0.00031 -0.00016 -0.00071
Sc9 0.00008 -0.00024 -0.00017
Sc10 -0.00014 0.00001 0.00020
Sb1 -0.00010 -0.00051 0.00037
Sb2 -0.00020 -0.00004 0.00024
Sb3 -0.00009 -0.00017 0.00019
Sb4 -0.00024 -0.00009 -0.00051

H32 moved by 0.00009 -0.00230 -0.01482
H1 -0.00032 -0.00014 -0.00011
H2 -0.00013 -0.00011 0.00008
H3 -0.00012 0.00005 -0.00007
H4 -0.00022 0.00040 0.00044
H5 -0.00017 -0.00001 0.00016
H6 0.00538 0.00759 0.00525
H7 0.00009 0.00007 0.00000
H8 -0.00082 0.00153 -0.00810
H9 0.00010 -0.00026 -0.00006
H10 -0.00333 0.00185 -0.00114
H11 0.00038 -0.00061 0.00137
H12 0.00028 -0.00021 0.00004
H13 0.00050 -0.00249 0.00772
H14 0.00096 0.00018 -0.00085
H15 -0.00485 -0.00774 -0.00584
H16 0.00350 -0.00158 0.00003
H17 -0.00021 -0.00006 -0.00048
H18 -0.00024 0.00106 -0.00083
H19 -0.00072 0.00019 -0.00130
H20 0.00007 -0.00017 -0.00043
H21 0.00003 0.00014 0.00104
H22 -0.00019 0.00004 -0.00016
H23 -0.00013 -0.00009 -0.00004
H24 0.00009 -0.00001 0.00002
H25 0.00100 0.00087 0.00031
H26 0.00002 -0.00003 -0.00001
H27 0.04017 0.08989 0.07997
H28 -0.00015 0.00001 0.00004
H29 0.00026 -0.00185 0.00874
H30 0.00024 -0.00009 -0.00005
H31 0.00032 -0.00061 -0.00042
H32 -0.00774 0.30393 0.37068
H33 0.00008 0.00011 -0.00002
H34 0.00026 0.00102 -0.00953
H35 -0.00014 0.00006 -0.00020
H36 -0.04052 -0.09115 -0.08084
H37 0.00014 -0.00006 -0.00105
H38 0.00000 -0.00006 0.00004
H39 0.00799 -0.30373 -0.37046
H40 0.00008 -0.00026 -0.00015
H41 -0.00003 0.00006 -0.00006
H42 -0.00076 -0.00036 0.00134
Sc1 -0.00009 0.00160 0.00326
Sc2 -0.00017 -0.00003 0.00001
Sc3 0.00009 0.00048 0.00043
Sc4 0.00021 0.00010 -0.00003
Sc5 -0.00034 0.00037 0.00001
Sc6 0.00000 0.00064 -0.00047
Sc7 -0.00013 -0.00015 0.00018
Sc8 -0.00012 0.00040 0.00047
Sc9 0.00005 -0.00028 -0.00017
Sc10 -0.00028 0.00034 -0.00004
Sb1 -0.00012 -0.00051 0.00034
Sb2 -0.00014 -0.00001 0.00027
Sb3 -0.00005 -0.00019 0.00017
Sb4 -0.00004 -0.00015 0.00053

H33 moved by 0.01500 0.00001 -0.00037
H1 -0.00052 -0.00019 -0.00008
H2 0.00354 -0.00446 -0.00185
H3 0.00311 -0.00378 -0.00095
H4 -0.00013 0.00027 0.00094
H5 -0.00031 0.00016 -0.00022
H6 0.00532 0.00742 0.00512
H7 0.00180 0.00010 0.00008
H8 -0.00058 0.00188 -0.00800
H9 -0.00018 -0.00076 0.00050
H10 -0.00332 0.00183 -0.00108
H11 0.00050 -0.00065 0.00146
H12 0.00091 -0.00051 0.00004
H13 0.00051 -0.00241 0.00782
H14 0.00055 0.00137 -0.00104
H15 -0.00485 -0.00753 -0.00569
H16 0.00357 -0.00162 0.00005
H17 -0.00016 -0.00048 -0.00020
H18 -0.00031 0.00111 -0.00091
H19 -0.00088 -0.00121 -0.00101
H20 0.00012 -0.00020 -0.00011
H21 -0.00003 0.00007 0.00079
H22 -0.00108 -0.00001 0.00012
H23 0.00361 0.00460 0.00240
H24 0.00197 -0.00007 -0.00019
H25 0.00095 0.00077 0.00075
H26 -0.00009 -0.00017 0.00038
H27 0.04009 0.08964 0.07983
H28 0.00280 0.00323 0.00040
H29 0.00025 -0.00180 0.00885
H30 -0.00035 0.00025 -0.00034
H31 0.00041 -0.00092 -0.00017
H32 -0.00005 -0.00023 -0.00039
H33 -0.07344 0.00122 -0.00006
H34 -0.00003 0.00145 -0.00940
H35 -0.00073 0.00050 -0.00058
H36 -0.04035 -0.09081 -0.08058
H37 0.00020 0.00032 -0.00097
H38 -0.00084 0.00020 -0.00032
H39 0.00009 -0.00003 0.00023
H40 -0.00019 0.00009 -0.00021
H41 -0.00013 -0.00003 0.00014
H42 -0.00073 -0.00040 0.00112
Sc1 -0.00036 0.00224 0.00385
Sc2 -0.00128 0.00039 0.00015
Sc3 0.00033 0.00015 0.00042
Sc4 0.02148 0.00612 -0.01095
Sc5 -0.00138 0.00073 0.00054
Sc6 0.00197 -0.00048 -0.00147
Sc7 0.00450 -0.00070 -0.00017
Sc8 0.00057 0.00024 -0.00091
Sc9 0.02336 -0.00569 0.01225
Sc10 0.00946 0.00006 0.00006
Sb1 0.00282 -0.00052 -0.00046
Sb2 -0.00042 -0.00005 0.00020
Sb3 -0.00175 -0.00049 -0.00026
Sb4 -0.00031 -0.00022 0.00003

H33 moved by -0.01500 -0.00001 0.00037
H1 -0.00010 -0.00010 0.00001
H2 -0.00377 0.00428 0.00197
H3 -0.00336 0.00387 0.00082
H4 -0.00013 0.00031 0.00090
H5 -0.00003 -0.00021 0.00057
H6 0.00532 0.00742 0.00511
H7 -0.00161 -0.00002 -0.00011
H8 -0.00058 0.00188 -0.00800
H9 0.00047 0.00047 -0.00063
H10 -0.00331 0.00185 -0.00110
H11 0.00049 -0.00066 0.00146
H12 -0.00035 0.00013 0.00005
H13 0.00051 -0.00241 0.00781
H14 0.00134 -0.00104 -0.00059
H15 -0.00485 -0.00750 -0.00567
H16 0.00346 -0.00152 -0.00007
H17 -0.00016 0.00036 -0.00082
H18 -0.00030 0.00113 -0.00090
H19 -0.00054 0.00157 -0.00151
H20 0.00007 -0.00018 -0.00012
H21 0.00002 0.00005 0.00077
H22 0.00071 0.00008 -0.00019
H23 -0.00392 -0.00473 -0.00248
H24 -0.00180 0.00004 0.00024
H25 0.00097 0.00074 0.00078
H26 0.00010 0.00003 -0.00032
H27 0.04006 0.08962 0.07981
H28 -0.00308 -0.00326 -0.00037
H29 0.00024 -0.00180 0.00884
H30 0.00074 -0.00028 0.00028
H31 0.00039 -0.00094 -0.00017
H32 -0.00005 -0.00022 -0.00039
H33 0.07364 0.00034 -0.00244
H34 -0.00003 0.00145 -0.00939
H35 0.00045 -0.00024 0.00006
H36 -0.04032 -0.09081 -0.08060
H37 0.00017 0.00034 -0.00098
H38 0.00077 -0.00028 0.00037
H39 0.00010 -0.00004 0.00023
H40 0.00035 -0.00063 -0.00014
H41 0.00005 -0.00004 0.00014
H42 -0.00072 -0.00039 0.00112
Sc1 0.00013 0.00085 0.00253
Sc2 0.00070 -0.00014 -0.00026
Sc3 -0.00068 0.00037 -0.00075
Sc4 -0.02262 -0.00648 0.01216
Sc5 0.00068 -0.00005 -0.00063
Sc6 -0.00195 0.00168 0.00060
Sc7 -0.00442 0.00073 0.00041
Sc8 -0.00038 0.00001 0.00068
Sc9 -0.02172 0.00463 -0.01138
Sc10 -0.00988 0.00011 0.00018
Sb1 -0.00305 -0.00046 0.00117
Sb2 0.00007 0.00000 0.00029
Sb3 0.00162 0.00013 0.00056
Sb4 0.00004 -0.00002 0.00006

H33 moved by 0.00353 0.01458 -0.00015
H1 -0.00039 -0.00053 0.00005
H2 -0.00298 0.00217 0.00118
H3 -0.00347 0.00233 0.00083
H4 -0.00011 0.00031 0.00090
H5 -0.00014 -0.00030 0.00041
H6 0.00533 0.00742 0.00513
H7 0.00050 0.00048 0.00063
H8 -0.00060 0.00188 -0.00799
H9 -0.00087 -0.00079 -0.00005
H10 -0.00337 0.00185 -0.00106
H11 0.00050 -0.00066 0.00146
H12 0.00048 0.00021 0.00066
H13 0.00052 -0.00241 0.00780
H14 0.00140 0.00113 -0.00085
H15 -0.00486 -0.00753 -0.00568
H16 0.00356 -0.00166 0.00000
H17 -0.00083 0.00058 0.00018
H18 -0.00031 0.00112 -0.00091
H19 -0.00137 0.00033 -0.00127
H20 0.00005 -0.00032 -0.00026
H21 0.00003 0.00007 0.00075
H22 -0.00039 -0.00031 -0.00043
H23 0.00449 0.00452 0.00272
H24 0.00048 -0.00030 0.00054
H25 0.00096 0.00079 0.00070
H26 -0.00002 -0.00061 0.00046
H27 0.04010 0.08963 0.07987
H28 0.00409 0.00359 0.00074
H29 0.00023 -0.00180 0.00884
H30 0.00106 -0.00026 -0.00063
H31 0.00043 -0.00095 -0.00015
H32 -0.00005 -0.00022 -0.00037
H33 -0.01581 -0.06249 0.02592
H34 -0.00001 0.00145 -0.00939
H35 -0.00057 0.00774 -0.00613
H36 -0.04037 -0.09083 -0.08064
H37 0.00017 0.00030 -0.00101
H38 0.00071 0.00099 0.00011
H39 0.00010 -0.00004 0.00021
H40 0.00023 0.00085 0.00175
H41 -0.00005 -0.00011 -0.00010
H42 -0.00078 -0.00040 0.00108
Sc1 -0.00014 0.00119 0.00196
Sc2 -0.00028 0.00064 -0.00182
Sc3 0.00050 0.00048 0.00034
Sc4 0.00928 0.01224 -0.00832
Sc5 -0.00058 0.00029 -0.00009
Sc6 0.00016 -0.00176 -0.00192
Sc7 0.00062 -0.00226 -0.00642
Sc8 -0.00030 0.00047 0.00008
Sc9 0.00174 0.00993 -0.00280
Sc10 0.00115 0.02369 -0.00818
Sb1 0.00041 -0.00226 -0.00016
Sb2 -0.00027 0.00027 0.00054
Sb3 -0.00021 -0.00040 0.00203
Sb4 -0.00014 0.00023 -0.00127

H33 moved by -0.00353 -0.01458 0.00015
H1 -0.00023 0.00024 -0.00012
H2 0.00278 -0.00242 -0.00111
H3 0.00324 -0.00221 -0.00093
H4 -0.00014 0.00027 0.00095
H5 -0.00020 0.00026 -0.00004
H6 0.00531 0.00742 0.00509
H7 -0.00031 -0.00036 -0.00062
H8 -0.00057 0.00188 -0.00801
H9 0.00112 0.00045 -0.00007
H10 -0.00326 0.00183 -0.00111
H11 0.00049 -0.00065 0.00146
H12 0.00009 -0.00058 -0.00055
H13 0.00050 -0.00241 0.00783
H14 0.00047 -0.00076 -0.00078
H15 -0.00484 -0.00751 -0.00568
H16 0.00347 -0.00149 -0.00002
H17 0.00048 -0.00068 -0.00118
H18 -0.00030 0.00112 -0.00090
H19 -0.00004 0.00008 -0.00126
H20 0.00014 -0.00007 0.00003
H21 -0.00004 0.00006 0.00080
H22 0.00002 0.00037 0.00037
H23 -0.00475 -0.00464 -0.00280
H24 -0.00031 0.00026 -0.00045
H25 0.00097 0.00072 0.00082
H26 0.00004 0.00047 -0.00039
H27 0.04006 0.08962 0.07977
H28 -0.00443 -0.00363 -0.00069
H29 0.00026 -0.00179 0.00884
H30 -0.00063 0.00020 0.00057
H31 0.00038 -0.00091 -0.00018
H32 -0.00005 -0.00023 -0.00041
H33 0.01660 0.06091 -0.02527
H34 -0.00004 0.00145 -0.00939
H35 0.00030 -0.00768 0.00583
H36 -0.04030 -0.09080 -0.08054
H37 0.00020 0.00035 -0.00095
H38 -0.00075 -0.00106 -0.00004
H39 0.00009 -0.00003 0.00025
H40 -0.00006 -0.00137 -0.00204
H41 -0.00004 0.00003 0.00037
H42 -0.00067 -0.00039 0.00116
Sc1 -0.00006 0.00191 0.00438
Sc2 -0.00031 -0.00040 0.00164
Sc3 -0.00082 0.00004 -0.00063
Sc4 -0.00934 -0.01205 0.00852
Sc5 -0.00012 0.00040 -0.00005
Sc6 -0.00015 0.00295 0.00103
Sc7 -0.00056 0.00227 0.00660
Sc8 0.00047 -0.00021 -0.00028
Sc9 -0.00171 -0.01035 0.00231
Sc10 -0.00166 -0.02138 0.00735
Sb1 -0.00064 0.00124 0.00087
Sb2 -0.00006 -0.00032 -0.00004
Sb3 0.00007 0.00002 -0.00167
Sb4 -0.00014 -0.00046 0.00131

H33 moved by -0.00009 0.00230 0.01482
H1 -0.00032 -0.00059 -0.00067
H2 -0.00168 0.00072 -0.00077
H3 -0.00499 0.00399 -0.00099
H4 -0.00016 0.00021 0.00094
H5 -0.00011 -0.00026 -0.00037
H6 0.00526 0.00738 0.00505
H7 -0.00006 -0.00187 -0.00263
H8 -0.00057 0.00187 -0.00802
H9 0.00019 0.00003 -0.00032
H10 -0.00330 0.00181 -0.00117
H11 0.00052 -0.00069 0.00148
H12 0.00048 -0.00024 -0.00109
H13 0.00050 -0.00240 0.00782
H14 0.00057 -0.00052 -0.00095
H15 -0.00480 -0.00746 -0.00559
H16 0.00346 -0.00148 -0.00007
H17 0.00034 -0.00023 -0.00174
H18 -0.00033 0.00116 -0.00093
H19 -0.00032 -0.00073 -0.00131
H20 0.00017 0.00035 -0.00001
H21 -0.00005 0.00011 0.00084
H22 0.00015 -0.00457 0.00847
H23 0.00104 0.00056 -0.00151
H24 0.00016 0.00013 -0.00119
H25 0.00099 0.00070 0.00078
H26 -0.00019 -0.00024 -0.00052
H27 0.04010 0.08962 0.07980
H28 0.00399 0.00331 -0.00100
H29 0.00025 -0.00178 0.00886
H30 -0.00001 0.00039 -0.00046
H31 0.00043 -0.00097 -0.00020
H32 -0.00005 -0.00024 -0.00040
H33 0.00067 0.01612 -0.04506
H34 -0.00004 0.00144 -0.00942
H35 -0.00006 -0.00427 0.00125
H36 -0.04036 -0.09079 -0.08054
H37 0.00020 0.00040 -0.00097
H38 -0.00076 0.00033 -0.00091
H39 0.00010 -0.00004 0.00023
H40 -0.00014 -0.00122 -0.00166
H41 -0.00012 0.00058 0.00071
H42 -0.00067 -0.00036 0.00118
Sc1 -0.00059 0.00279 0.00552
Sc2 -0.00037 0.00106 0.00259
Sc3 -0.00194 0.00004 -0.00006
Sc4 -0.00859 -0.00302 0.01649
Sc5 -0.00008 0.00003 0.00288
Sc6 0.00064 0.00258 0.00219
Sc7 0.00015 -0.00864 -0.00645
Sc8 0.00204 -0.00030 -0.00015
Sc9 0.00857 -0.00377 0.01648
Sc10 0.00033 -0.00252 0.00990
Sb1 0.00056 0.00052 0.00020
Sb2 -0.00089 0.00010 0.00020
Sb3 -0.00076 0.00141 0.00281
Sb4 0.00049 -0.00055 0.00049

H33 moved by 0.00009 -0.00230 -0.01482
H1 -0.00030 0.00031 0.00062
H2 0.00149 -0.00098 0.00084
H3 0.00470 -0.00387 0.00088
H4 -0.00009 0.00037 0.00091
H5 -0.00023 0.00021 0.00074
H6 0.00538 0.00746 0.00518
H7 0.00025 0.00192 0.00258
H8 -0.00059 0.00189 -0.00797
H9 0.00011 -0.00034 0.00020
H10 -0.00333 0.00187 -0.00100
H11 0.00048 -0.00063 0.00144
H12 0.00008 -0.00014 0.00119
H13 0.00052 -0.00242 0.00781
H14 0.00130 0.00087 -0.00067
H15 -0.00490 -0.00757 -0.00577
H16 0.00357 -0.00166 0.00006
H17 -0.00067 0.00011 0.00073
H18 -0.00028 0.00108 -0.00088
H19 -0.00108 0.00110 -0.00121
H20 0.00003 -0.00074 -0.00021
H21 0.00004 0.00001 0.00072
H22 -0.00053 0.00474 -0.00873
H23 -0.00139 -0.00078 0.00138
H24 0.00001 -0.00018 0.00127
H25 0.00093 0.00081 0.00074
H26 0.00020 0.00010 0.00060
H27 0.04006 0.08964 0.07985
H28 -0.00422 -0.00330 0.00104
H29 0.00024 -0.00181 0.00883
H30 0.00041 -0.00044 0.00043
H31 0.00038 -0.00089 -0.00014
H32 -0.00005 -0.00022 -0.00038
H33 -0.00046 -0.01545 0.04487
H34 -0.00002 0.00145 -0.00936
H35 -0.00022 0.00435 -0.00168
H36 -0.04031 -0.09083 -0.08064
H37 0.00017 0.00025 -0.00098
H38 0.00070 -0.00043 0.00097
H39 0.00010 -0.00003 0.00023
H40 0.00030 0.00070 0.00133
H41 0.00004 -0.00065 -0.00045
H42 -0.00078 -0.00042 0.00107
Sc1 0.00038 0.00035 0.00085
Sc2 -0.00021 -0.00081 -0.00274
Sc3 0.00161 0.00049 -0.00032
Sc4 0.00840 0.00302 -0.01628
Sc5 -0.00063 0.00064 -0.00302
Sc6 -0.00062 -0.00134 -0.00306
Sc7 -0.00006 0.00876 0.00666
Sc8 -0.00186 0.00057 -0.00012
Sc9 -0.00788 0.00302 -0.01660
Sc10 -0.00076 0.00295 -0.00982
Sb1 -0.00076 -0.00155 0.00051
Sb2 0.00056 -0.00016 0.00031
Sb3 0.00061 -0.00176 -0.00240
Sb4 -0.00078 0.00032 -0.00040

H34 moved by 0.01500 0.00001 -0.00037
H1 -0.00029 -0.00018 -0.00002
H2 -0.00010 -0.00010 0.00005
H3 -0.00013 0.00006 -0.00005
H4 -0.00005 0.00013 0.00099
H5 -0.00016 -0.00001 0.00016
H6 0.00528 0.00721 0.00507
H7 0.00010 0.00004 0.00000
H8 -0.00010 0.00186 -0.00794
H9 0.00017 -0.00016 -0.00006
H10 -0.00330 0.00184 -0.00109
H11 0.00064 -0.00064 0.00167
H12 0.00028 -0.00017 0.00007
H13 0.00041 -0.00238 0.00773
H14 0.00094 0.00018 -0.00081
H15 -0.00465 -0.00754 -0.00549
H16 0.00350 -0.00156 0.00001
H17 -0.00011 -0.00006 -0.00051
H18 -0.00029 0.00130 -0.00095
H19 -0.00071 0.00019 -0.00126
H20 0.00036 -0.00020 -0.00010
H21 0.00003 0.00003 0.00074
H22 -0.00018 0.00008 -0.00008
H23 -0.00017 -0.00007 -0.00005
H24 0.00009 -0.00003 0.00005
H25 0.00104 0.00093 0.00071
H26 -0.00002 -0.00008 0.00005
H27 0.04028 0.08989 0.07993
H28 -0.00014 -0.00001 0.00002
H29 0.00135 -0.00408 0.02209
H30 0.00017 -0.00002 -0.00002
H31 0.00038 -0.00094 -0.00015
H32 0.00008 -0.00044 -0.00065
H33 0.00008 0.00015 -0.00005
H34 -0.00273 0.00370 -0.02249
H35 -0.00014 0.00005 -0.00020
H36 -0.04025 -0.09071 -0.08094
H37 0.00020 0.00033 -0.00099
H38 -0.00007 -0.00004 0.00003
H39 0.00019 -0.00017 0.00034
H40 0.00008 -0.00028 -0.00018
H41 -0.00014 -0.00004 0.00014
H42 -0.00069 -0.00037 0.00113
Sc1 -0.00012 0.00155 0.00319
Sc2 -0.00040 0.00014 -0.00009
Sc3 -0.00034 0.00043 -0.00002
Sc4 0.00017 0.00014 -0.00001
Sc5 -0.00033 0.00032 -0.00011
Sc6 0.00003 0.00059 -0.00048
Sc7 0.00025 0.00003 0.00011
Sc8 0.00030 -0.00004 -0.00023
Sc9 0.00010 -0.00026 -0.00019
Sc10 -0.00019 0.00020 0.00013
Sb1 -0.00012 -0.00050 0.00035
Sb2 -0.00029 -0.00008 0.00042
Sb3 -0.00007 -0.00018 0.00020
Sb4 -0.00023 -0.00004 -0.00016

H34 moved by -0.01500 -0.00001 0.00037
H1 -0.00032 -0.00011 -0.00004
H2 -0.00014 -0.00010 0.00005
H3 -0.00011 0.00004 -0.00007
H4 -0.00019 0.00045 0.00086
H5 -0.00018 -0.00004 0.00020
H6 0.00535 0.00763 0.00515
H7 0.00009 0.00005 -0.00002
H8 -0.00106 0.00189 -0.00805
H9 0.00011 -0.00016 -0.00005
H10 -0.00333 0.00185 -0.00108
H11 0.00035 -0.00068 0.00124
H12 0.00028 -0.00021 0.00003
H13 0.00060 -0.00244 0.00789
H14 0.00093 0.00018 -0.00082
H15 -0.00505 -0.00749 -0.00587
H16 0.00353 -0.00158 -0.00002
H17 -0.00022 -0.00005 -0.00051
H18 -0.00033 0.00094 -0.00086
H19 -0.00069 0.00019 -0.00127
H20 -0.00017 -0.00017 -0.00012
H21 -0.00004 0.00010 0.00082
H22 -0.00019 0.00002 -0.00008
H23 -0.00012 -0.00008 -0.00006
H24 0.00009 0.00000 0.00003
H25 0.00087 0.00058 0.00082
H26 0.00003 -0.00006 0.00002
H27 0.03988 0.08936 0.07972
H28 -0.00014 0.00000 0.00002
H29 -0.00012 -0.00113 0.00613
H30 0.00023 -0.00003 -0.00003
H31 0.00042 -0.00093 -0.00019
H32 -0.00018 -0.00002 -0.00013
H33 0.00008 0.00012 -0.00002
H34 0.00194 0.00077 -0.00679
H35 -0.00013 0.00005 -0.00019
H36 -0.04042 -0.09090 -0.08024
H37 0.00017 0.00032 -0.00096
H38 0.00001 -0.00004 0.00003
H39 0.00001 0.00009 0.00012
H40 0.00008 -0.00025 -0.00015
H41 0.00006 -0.00004 0.00012
H42 -0.00076 -0.00041 0.00112
Sc1 -0.00009 0.00154 0.00317
Sc2 -0.00018 0.00011 -0.00006
Sc3 0.00000 0.00009 -0.00031
Sc4 0.00022 0.00012 -0.00003
Sc5 -0.00037 0.00035 0.00001
Sc6 -0.00002 0.00062 -0.00041
Sc7 -0.00016 0.00008 0.00016
Sc8 -0.00012 0.00029 0.00001
Sc9 0.00003 -0.00026 -0.00016
Sc10 -0.00024 0.00016 0.00001
Sb1 -0.00011 -0.00052 0.00036
Sb2 -0.00004 0.00004 0.00007
Sb3 -0.00007 -0.00018 0.00017
Sb4 -0.00006 -0.00019 0.00023

H34 moved by 0.00353 0.01458 -0.00015
H1 -0.00030 -0.00018 -0.00014
H2 -0.00011 -0.00011 0.00006
H3 -0.00012 0.00007 -0.00005
H4 -0.00033 0.00057 0.00079
H5 -0.00018 0.00001 0.00014
H6 0.00523 0.00771 0.00507
H7 0.00010 0.00005 0.00001
H8 -0.00047 0.00184 -0.00796
H9 0.00013 -0.00023 -0.00010
H10 -0.00332 0.00182 -0.00108
H11 0.00065 -0.00074 0.00179
H12 0.00028 -0.00018 0.00007
H13 0.00050 -0.00231 0.00777
H14 0.00093 0.00018 -0.00080
H15 -0.00493 -0.00768 -0.00581
H16 0.00352 -0.00157 -0.00001
H17 -0.00015 -0.00006 -0.00048
H18 -0.00017 0.00149 -0.00091
H19 -0.00070 0.00019 -0.00125
H20 0.00014 -0.00041 -0.00031
H21 0.00006 0.00001 0.00082
H22 -0.00019 0.00009 -0.00017
H23 -0.00016 -0.00008 -0.00004
H24 0.00009 -0.00002 0.00003
H25 0.00123 0.00111 0.00061
H26 0.00001 -0.00005 0.00000
H27 0.04034 0.09007 0.07989
H28 -0.00014 0.00000 0.00002
H29 -0.00318 0.00876 -0.06340
H30 0.00021 -0.00008 -0.00008
H31 0.00039 -0.00095 -0.00012
H32 -0.00018 0.00005 -0.00008
H33 0.00008 0.00013 -0.00005
H34 0.00302 -0.01119 0.06300
H35 -0.00014 0.00005 -0.00019
H36 -0.04022 -0.09089 -0.08101
H37 0.00020 0.00034 -0.00102
H38 -0.00004 -0.00006 0.00005
H39 -0.00010 0.00011 0.00012
H40 0.00008 -0.00026 -0.00015
H41 -0.00006 0.00001 0.00004
H42 -0.00079 -0.00045 0.00116
Sc1 -0.00011 0.00152 0.00314
Sc2 -0.00032 -0.00003 0.00003
Sc3 0.00018 0.00062 0.00032
Sc4 0.00018 0.00012 -0.00006
Sc5 -0.00032 0.00044 -0.00006
Sc6 0.00001 0.00059 -0.00049
Sc7 0.00011 -0.00015 0.00012
Sc8 -0.00023 0.00042 0.00030
Sc9 0.00007 -0.00026 -0.00022
Sc10 -0.00022 0.00026 0.00010
Sb1 -0.00012 -0.00051 0.00037
Sb2 -0.00005 0.00004 0.00011
Sb3 -0.00006 -0.00018 0.00019
Sb4 -0.00031 -0.00006 -0.00011

H34 moved by -0.00353 -0.01458 0.00015
H1 -0.00031 -0.00010 0.00008
H2 -0.00012 -0.00009 0.00004
H3 -0.00012 0.00004 -0.00007
H4 0.00007 0.00002 0.00105
H5 -0.00015 -0.00006 0.00022
H6 0.00540 0.00713 0.00515
H7 0.00009 0.00004 -0.00003
H8 -0.00070 0.00191 -0.00803
H9 0.00015 -0.00009 -0.00002
H10 -0.00331 0.00186 -0.00110
H11 0.00034 -0.00058 0.00112
H12 0.00028 -0.00019 0.00003
H13 0.00052 -0.00251 0.00785
H14 0.00093 0.00018 -0.00082
H15 -0.00477 -0.00735 -0.00555
H16 0.00351 -0.00157 0.00000
H17 -0.00018 -0.00005 -0.00054
H18 -0.00045 0.00075 -0.00090
H19 -0.00070 0.00020 -0.00127
H20 0.00005 0.00002 0.00007
H21 -0.00007 0.00011 0.00074
H22 -0.00018 0.00001 0.00001
H23 -0.00014 -0.00007 -0.00006
H24 0.00009 -0.00001 0.00005
H25 0.00070 0.00041 0.00092
H26 0.00000 -0.00009 0.00007
H27 0.03982 0.08919 0.07975
H28 -0.00014 -0.00001 0.00002
H29 0.00328 -0.01674 0.08987
H30 0.00020 0.00002 0.00003
H31 0.00041 -0.00092 -0.00022
H32 0.00008 -0.00051 -0.00071
H33 0.00008 0.00013 -0.00002
H34 -0.00271 0.01845 -0.09053
H35 -0.00014 0.00004 -0.00020
H36 -0.04044 -0.09073 -0.08018
H37 0.00017 0.00032 -0.00093
H38 -0.00002 -0.00002 0.00001
H39 0.00030 -0.00019 0.00034
H40 0.00007 -0.00026 -0.00017
H41 -0.00003 -0.00008 0.00023
H42 -0.00066 -0.00033 0.00108
Sc1 -0.00011 0.00156 0.00322
Sc2 -0.00026 0.00028 -0.00017
Sc3 -0.00049 -0.00010 -0.00063
Sc4 0.00021 0.00013 0.00002
Sc5 -0.00038 0.00023 -0.00004
Sc6 0.00001 0.00062 -0.00040
Sc7 -0.00002 0.00026 0.00015
Sc8 0.00040 -0.00017 -0.00053
Sc9 0.00005 -0.00026 -0.00013
Sc10 -0.00020 0.00010 0.00004
Sb1 -0.00010 -0.00051 0.00034
Sb2 -0.00028 -0.00009 0.00038
Sb3 -0.00008 -0.00018 0.00017
Sb4 0.00003 -0.00017 0.00019

H34 moved by -0.00009 0.00230 0.01482
H1 -0.00031 -0.00009 -0.00001
H2 -0.00013 -0.00010 0.00004
H3 -0.00012 0.00005 -0.00007
H4 -0.00010 0.00012 0.00062
H5 -0.00017 0.00001 0.00017
H6 0.00519 0.00737 0.00497
H7 0.00009 0.00005 0.00000
H8 -0.00063 0.00188 -0.00811
H9 0.00014 -0.00016 -0.00007
H10 -0.00331 0.00184 -0.00108
H11 0.00065 -0.00063 0.00171
H12 0.00028 -0.00020 0.00004
H13 0.00043 -0.00242 0.00794
H14 0.00094 0.00018 -0.00083
H15 -0.00473 -0.00750 -0.00556
H16 0.00351 -0.00157 -0.00001
H17 -0.00017 -0.00007 -0.00048
H18 -0.00037 0.00123 -0.00109
H19 -0.00070 0.00019 -0.00128
H20 0.00013 0.00015 0.00088
H21 0.00012 0.00008 0.00091
H22 -0.00018 0.00009 -0.00013
H23 -0.00014 -0.00008 -0.00007
H24 0.00009 -0.00001 0.00003
H25 0.00089 0.00055 0.00046
H26 0.00002 -0.00004 0.00001
H27 0.04010 0.08958 0.07966
H28 -0.00013 -0.00001 0.00000
H29 0.01901 -0.07179 0.48574
H30 0.00020 -0.00002 -0.00006
H31 0.00040 -0.00094 -0.00015
H32 -0.00028 0.00015 -0.00024
H33 0.00008 0.00013 -0.00007
H34 -0.01869 0.07093 -0.48762
H35 -0.00014 0.00005 -0.00020
H36 -0.04030 -0.09072 -0.08051
H37 0.00018 0.00033 -0.00099
H38 -0.00003 -0.00005 0.00003
H39 0.00022 -0.00026 0.00010
H40 0.00008 -0.00027 -0.00018
H41 -0.00002 -0.00008 0.00022
H42 -0.00083 -0.00033 0.00126
Sc1 -0.00009 0.00157 0.00321
Sc2 -0.00027 0.00012 -0.00011
Sc3 0.00003 0.00030 -0.00031
Sc4 0.00020 0.00011 0.00001
Sc5 -0.00033 0.00038 0.00009
Sc6 -0.00001 0.00064 -0.00038
Sc7 0.00001 0.00011 0.00026
Sc8 -0.00012 0.00019 -0.00018
Sc9 0.00005 -0.00028 -0.00014
Sc10 -0.00024 0.00024 0.00020
Sb1 -0.00011 -0.00054 0.00046
Sb2 -0.00022 -0.00008 0.00047
Sb3 -0.00007 -0.00019 0.00018
Sb4 -0.00006 -0.00017 0.00028

H34 moved by 0.00009 -0.00230 -0.01482
H1 -0.00031 -0.00019 -0.00006
H2 -0.00011 -0.00010 0.00005
H3 -0.00011 0.00005 -0.00004
H4 -0.00016 0.00046 0.00122
H5 -0.00016 -0.00005 0.00019
H6 0.00545 0.00747 0.00525
H7 0.00009 0.00004 -0.00002
H8 -0.00054 0.00188 -0.00789
H9 0.00014 -0.00016 -0.00005
H10 -0.00332 0.00185 -0.00109
H11 0.00034 -0.00069 0.00120
H12 0.00028 -0.00018 0.00006
H13 0.00059 -0.00240 0.00770
H14 0.00093 0.00018 -0.00080
H15 -0.00497 -0.00753 -0.00580
H16 0.00353 -0.00157 -0.00001
H17 -0.00016 -0.00004 -0.00054
H18 -0.00024 0.00102 -0.00072
H19 -0.00070 0.00019 -0.00125
H20 0.00007 -0.00054 -0.00110
H21 -0.00012 0.00005 0.00065
H22 -0.00019 0.00002 -0.00003
H23 -0.00015 -0.00008 -0.00004
H24 0.00009 -0.00003 0.00004
H25 0.00103 0.00095 0.00106
H26 0.00000 -0.00010 0.00005
H27 0.04006 0.08967 0.07999
H28 -0.00015 0.00000 0.00004
H29 -0.02122 0.08112 -0.51192
H30 0.00021 -0.00003 0.00001
H31 0.00040 -0.00092 -0.00019
H32 0.00017 -0.00059 -0.00053
H33 0.00009 0.00013 -0.00001
H34 0.02133 -0.08098 0.51270
H35 -0.00014 0.00004 -0.00019
H36 -0.04037 -0.09090 -0.08067
H37 0.00018 0.00033 -0.00096
H38 -0.00003 -0.00003 0.00003
H39 -0.00003 0.00019 0.00036
H40 0.00008 -0.00026 -0.00015
H41 -0.00006 0.00001 0.00005
H42 -0.00063 -0.00046 0.00100
Sc1 -0.00012 0.00151 0.00316
Sc2 -0.00031 0.00013 -0.00002
Sc3 -0.00034 0.00023 -0.00001
Sc4 0.00019 0.00015 -0.00005
Sc5 -0.00038 0.00029 -0.00017
Sc6 0.00002 0.00058 -0.00050
Sc7 0.00008 0.00000 0.00001
Sc8 0.00028 0.00008 -0.00004
Sc9 0.00008 -0.00024 -0.00021
Sc10 -0.00019 0.00012 -0.00004
Sb1 -0.00011 -0.00048 0.00024
Sb2 -0.00011 0.00004 0.00002
Sb3 -0.00007 -0.00017 0.00018
Sb4 -0.00022 -0.00006 -0.00020

H35 moved by 0.01500 0.00001 -0.00037
H1 -0.00033 -0.00013 0.00000
H2 -0.00008 -0.00124 0.00044
H3 0.00114 0.00036 -0.00227
H4 -0.00014 0.00030 0.00092
H5 -0.00011 0.00004 0.00035
H6 0.00532 0.00741 0.00511
H7 0.00281 -0.00007 -0.00015
H8 -0.00058 0.00188 -0.00800
H9 0.00012 -0.00021 0.00000
H10 -0.00332 0.00198 -0.00121
H11 0.00050 -0.00065 0.00146
H12 0.00050 -0.00104 0.00093
H13 0.00050 -0.00241 0.00782
H14 0.00729 0.00374 -0.00462
H15 -0.00485 -0.00752 -0.00569
H16 0.00371 -0.00164 0.00019
H17 -0.00022 -0.00028 -0.00039
H18 -0.00030 0.00112 -0.00092
H19 0.00591 -0.00314 0.00230
H20 0.00014 -0.00020 -0.00011
H21 0.00000 0.00005 0.00077
H22 -0.00023 0.00005 -0.00011
H23 -0.00015 0.00112 -0.00048
H24 0.00221 -0.00008 0.00000
H25 0.00096 0.00076 0.00077
H26 0.00007 -0.00007 -0.00024
H27 0.04009 0.08963 0.07983
H28 0.00106 -0.00033 0.00176
H29 0.00025 -0.00180 0.00884
H30 0.00015 0.00002 -0.00003
H31 0.00057 -0.00094 -0.00017
H32 -0.00005 -0.00023 -0.00039
H33 -0.00050 -0.00010 0.00007
H34 -0.00003 0.00145 -0.00939
H35 -0.09819 -0.00258 0.00157
H36 -0.04034 -0.09081 -0.08059
H37 0.00022 0.00035 -0.00101
H38 -0.00027 0.00018 0.00009
H39 0.00009 -0.00003 0.00023
H40 0.00014 0.00043 -0.00099
H41 -0.00008 -0.00004 0.00013
H42 -0.00072 -0.00039 0.00112
Sc1 0.00005 0.00155 0.00334
Sc2 -0.00147 0.00029 0.00009
Sc3 -0.00017 0.00031 -0.00018
Sc4 0.03207 -0.01788 -0.00023
Sc5 -0.00047 0.00015 -0.00004
Sc6 0.01137 0.00062 -0.00141
Sc7 0.00180 0.00011 0.00013
Sc8 0.00015 0.00004 -0.00005
Sc9 0.03338 0.02095 0.00023
Sc10 0.00071 0.00029 0.00016
Sb1 0.00179 -0.00144 -0.00029
Sb2 -0.00021 -0.00015 0.00019
Sb3 -0.00202 0.00029 0.00002
Sb4 -0.00024 -0.00007 0.00009

H35 moved by -0.01500 -0.00001 0.00037
H1 -0.00029 -0.00015 -0.00006
H2 -0.00014 0.00106 -0.00035
H3 -0.00139 -0.00027 0.00215
H4 -0.00012 0.00029 0.00092
H5 -0.00023 -0.00008 0.00001
H6 0.00532 0.00743 0.00511
H7 -0.00263 0.00012 0.00013
H8 -0.00059 0.00188 -0.00800
H9 0.00017 -0.00011 -0.00011
H10 -0.00330 0.00169 -0.00097
H11 0.00050 -0.00066 0.00145
H12 0.00005 0.00064 -0.00080
H13 0.00051 -0.00241 0.00782
H14 -0.00543 -0.00339 0.00304
H15 -0.00485 -0.00751 -0.00567
H16 0.00331 -0.00150 -0.00021
H17 -0.00011 0.00016 -0.00063
H18 -0.00031 0.00113 -0.00090
H19 -0.00731 0.00352 -0.00478
H20 0.00005 -0.00018 -0.00011
H21 -0.00001 0.00007 0.00079
H22 -0.00014 0.00005 -0.00003
H23 -0.00017 -0.00125 0.00038
H24 -0.00204 0.00004 0.00006
H25 0.00096 0.00075 0.00076
H26 -0.00006 -0.00007 0.00030
H27 0.04007 0.08963 0.07982
H28 -0.00134 0.00030 -0.00173
H29 0.00024 -0.00180 0.00884
H30 0.00025 -0.00007 -0.00001
H31 0.00023 -0.00093 -0.00016
H32 -0.00005 -0.00022 -0.00039
H33 0.00066 0.00020 -0.00004
H34 -0.00002 0.00144 -0.00939
H35 0.09798 -0.00092 -0.00181
H36 -0.04033 -0.09081 -0.08059
H37 0.00015 0.00031 -0.00094
H38 0.00021 -0.00023 -0.00001
H39 0.00010 -0.00004 0.00023
H40 0.00003 -0.00097 0.00068
H41 0.00000 -0.00004 0.00014
H42 -0.00072 -0.00039 0.00112
Sc1 -0.00027 0.00151 0.00301
Sc2 0.00088 -0.00003 -0.00021
Sc3 -0.00015 0.00020 -0.00015
Sc4 -0.03372 0.01987 0.00011
Sc5 -0.00022 0.00050 -0.00008
Sc6 -0.01135 0.00093 0.00031
Sc7 -0.00171 0.00001 0.00013
Sc8 0.00003 0.00022 -0.00018
Sc9 -0.03128 -0.01969 -0.00064
Sc10 -0.00115 0.00008 -0.00004
Sb1 -0.00203 0.00044 0.00102
Sb2 -0.00013 0.00009 0.00031
Sb3 0.00192 -0.00070 0.00033
Sb4 -0.00004 -0.00016 -0.00001

H35 moved by 0.00353 0.01458 -0.00015
H1 -0.00034 0.00014 -0.00034
H2 -0.00055 0.00135 0.00019
H3 -0.00188 -0.00149 0.00040
H4 -0.00014 0.00032 0.00091
H5 -0.00007 -0.00008 0.00059
H6 0.00529 0.00741 0.00504
H7 0.00085 -0.00063 -0.00014
H8 -0.00058 0.00188 -0.00799
H9 0.00005 -0.00024 0.00014
H10 -0.00267 0.00154 -0.00160
H11 0.00050 -0.00068 0.00144
H12 -0.00108 -0.00007 0.00164
H13 0.00051 -0.00241 0.00781
H14 0.00551 0.00229 -0.00362
H15 -0.00482 -0.00746 -0.00563
H16 0.00303 -0.00131 -0.00052
H17 -0.00024 0.00013 -0.00030
H18 -0.00030 0.00115 -0.00090
H19 -0.00242 0.00047 -0.00235
H20 0.00008 -0.00029 -0.00024
H21 0.00001 0.00004 0.00076
H22 -0.00019 0.00081 -0.00073
H23 0.00038 0.00278 0.00073
H24 0.00033 0.00017 -0.00255
H25 0.00097 0.00078 0.00075
H26 -0.00002 -0.00018 0.00031
H27 0.04006 0.08962 0.07973
H28 0.00224 -0.00147 0.00147
H29 0.00025 -0.00180 0.00883
H30 0.00030 -0.00004 0.00034
H31 0.00044 -0.00100 -0.00027
H32 -0.00005 -0.00021 -0.00040
H33 0.00016 0.00773 -0.00548
H34 -0.00003 0.00145 -0.00939
H35 -0.02423 -0.09209 0.02414
H36 -0.04031 -0.09075 -0.08048
H37 0.00016 0.00048 -0.00095
H38 0.00011 0.00118 0.00179
H39 0.00009 -0.00005 0.00025
H40 0.00170 0.00043 0.00104
H41 -0.00003 -0.00018 -0.00003
H42 -0.00075 -0.00041 0.00110
Sc1 -0.00005 0.00088 0.00257
Sc2 -0.00060 0.00063 0.00017
Sc3 0.00007 0.00033 0.00000
Sc4 -0.00847 0.01637 -0.00098
Sc5 0.00012 -0.00139 -0.00033
Sc6 0.00226 0.03265 -0.02004
Sc7 0.00044 0.00103 -0.00032
Sc8 -0.00011 0.00027 0.00006
Sc9 0.02528 0.02750 -0.00189
Sc10 -0.00058 -0.00330 0.00048
Sb1 -0.00107 0.00182 0.00232
Sb2 -0.00025 0.00004 0.00041
Sb3 0.00076 0.00365 0.00207
Sb4 -0.00011 0.00016 -0.00005

H35 moved by -0.00353 -0.01458 0.00015
H1 -0.00027 -0.00042 0.00027
H2 0.00032 -0.00156 -0.00009
H3 0.00155 0.00156 -0.00047
H4 -0.00012 0.00026 0.00094
H5 -0.00026 0.00003 -0.00022
H6 0.00535 0.00743 0.00518
H7 -0.00063 0.00072 0.00011
H8 -0.00058 0.00187 -0.00800
H9 0.00023 -0.00009 -0.00026
H10 -0.00398 0.00215 -0.00055
H11 0.00050 -0.00064 0.00147
H12 0.00167 -0.00031 -0.00156
H13 0.00051 -0.00241 0.00782
H14 -0.00354 -0.00185 0.00198
H15 -0.00488 -0.00757 -0.00573
H16 0.00402 -0.00184 0.00052
H17 -0.00009 -0.00023 -0.00072
H18 -0.00031 0.00109 -0.00091
H19 0.00083 0.00001 -0.00025
H20 0.00012 -0.00010 0.00001
H21 -0.00003 0.00009 0.00080
H22 -0.00018 -0.00070 0.00058
H23 -0.00068 -0.00295 -0.00086
H24 -0.00013 -0.00021 0.00260
H25 0.00095 0.00073 0.00078
H26 0.00003 0.00003 -0.00023
H27 0.04010 0.08963 0.07991
H28 -0.00245 0.00145 -0.00140
H29 0.00024 -0.00180 0.00885
H30 0.00011 -0.00002 -0.00038
H31 0.00037 -0.00087 -0.00007
H32 -0.00005 -0.00024 -0.00038
H33 -0.00001 -0.00744 0.00535
H34 -0.00003 0.00144 -0.00940
H35 0.02222 0.09373 -0.02569
H36 -0.04036 -0.09087 -0.08070
H37 0.00021 0.00018 -0.00100
H38 -0.00017 -0.00126 -0.00176
H39 0.00010 -0.00003 0.00021
H40 -0.00157 -0.00097 -0.00137
H41 -0.00005 0.00009 0.00030
H42 -0.00070 -0.00038 0.00114
Sc1 -0.00019 0.00215 0.00376
Sc2 0.00001 -0.00038 -0.00034
Sc3 -0.00039 0.00019 -0.00031
Sc4 0.00858 -0.01610 0.00095
Sc5 -0.00083 0.00207 0.00026
Sc6 -0.00216 -0.03420 0.02059
Sc7 -0.00035 -0.00094 0.00051
Sc8 0.00028 0.00000 -0.00028
Sc9 -0.02317 -0.02687 0.00147
Sc10 0.00016 0.00367 -0.00033
Sb1 0.00093 -0.00285 -0.00163
Sb2 -0.00009 -0.00009 0.00010
Sb3 -0.00095 -0.00403 -0.00172
Sb4 -0.00017 -0.00039 0.00013

H35 moved by -0.00009 0.00230 0.01482
H1 -0.00030 -0.00012 -0.00051
H2 -0.00005 -0.00012 -0.00048
H3 -0.00403 -0.00171 0.00222
H4 -0.00013 0.00027 0.00094
H5 -0.00007 -0.00018 0.00066
H6 0.00530 0.00742 0.00510
H7 0.00011 0.00014 -0.00052
H8 -0.00058 0.00188 -0.00800
H9 0.00014 -0.00031 -0.00017
H10 -0.00333 0.00228 -0.00120
H11 0.00050 -0.00065 0.00147
H12 0.00010 0.00054 -0.00105
H13 0.00051 -0.00241 0.00783
H14 -0.00401 -0.00271 0.00017
H15 -0.00484 -0.00751 -0.00566
H16 0.00363 -0.00149 -0.00011
H17 -0.00008 -0.00009 -0.00107
H18 -0.00031 0.00112 -0.00091
H19 0.00416 -0.00226 -0.00061
H20 0.00009 -0.00024 -0.00019
H21 -0.00003 0.00007 0.00077
H22 -0.00018 -0.00014 -0.00002
H23 -0.00019 0.00011 -0.00080
H24 -0.00006 0.00003 -0.00163
H25 0.00096 0.00074 0.00079
H26 -0.00008 -0.00025 0.00053
H27 0.04011 0.08963 0.07986
H28 0.00356 -0.00154 0.00182
H29 0.00024 -0.00180 0.00885
H30 0.00020 -0.00004 -0.00012
H31 0.00042 -0.00083 -0.00012
H32 -0.00005 -0.00023 -0.00039
H33 -0.00013 -0.00464 0.00151
H34 -0.00003 0.00145 -0.00940
H35 0.00133 0.01040 -0.02732
H36 -0.04038 -0.09082 -0.08060
H37 0.00013 0.00027 -0.00088
H38 -0.00009 0.00147 0.00150
H39 0.00009 -0.00003 0.00022
H40 0.00013 0.00028 -0.00148
H41 -0.00003 -0.00027 0.00038
H42 -0.00069 -0.00037 0.00112
Sc1 0.00042 0.00244 0.00475
Sc2 -0.00037 -0.00010 0.00064
Sc3 -0.00038 0.00034 0.00011
Sc4 -0.00235 0.00196 0.00679
Sc5 0.00002 0.00041 0.00110
Sc6 -0.00077 -0.00815 0.00821
Sc7 0.00001 0.00026 -0.00314
Sc8 0.00036 0.00033 0.00019
Sc9 0.00261 0.00100 0.00648
Sc10 -0.00055 0.00152 0.00108
Sb1 -0.00005 -0.00056 -0.00057
Sb2 -0.00028 0.00000 0.00033
Sb3 -0.00065 0.00337 0.00129
Sb4 -0.00004 -0.00011 0.00025

H35 moved by 0.00009 -0.00230 -0.01482
H1 -0.00031 -0.00017 0.00045
H2 -0.00018 -0.00008 0.00059
H3 0.00388 0.00184 -0.00237
H4 -0.00012 0.00031 0.00091
H5 -0.00026 0.00014 -0.00031
H6 0.00534 0.00743 0.00513
H7 0.00008 -0.00004 0.00050
H8 -0.00058 0.00187 -0.00799
H9 0.00014 -0.00001 0.00006
H10 -0.00330 0.00141 -0.00097
H11 0.00049 -0.00066 0.00145
H12 0.00047 -0.00092 0.00115
H13 0.00051 -0.00241 0.00781
H14 0.00586 0.00305 -0.00182
H15 -0.00486 -0.00752 -0.00570
H16 0.00341 -0.00165 0.00009
H17 -0.00025 -0.00002 0.00006
H18 -0.00030 0.00112 -0.00090
H19 -0.00555 0.00263 -0.00194
H20 0.00010 -0.00014 -0.00004
H21 0.00001 0.00005 0.00078
H22 -0.00020 0.00025 -0.00014
H23 -0.00010 -0.00025 0.00069
H24 0.00024 -0.00007 0.00172
H25 0.00096 0.00077 0.00074
H26 0.00009 0.00011 -0.00046
H27 0.04005 0.08962 0.07978
H28 -0.00392 0.00155 -0.00180
H29 0.00024 -0.00179 0.00883
H30 0.00021 -0.00001 0.00008
H31 0.00038 -0.00103 -0.00022
H32 -0.00005 -0.00022 -0.00039
H33 0.00029 0.00494 -0.00156
H34 -0.00002 0.00144 -0.00939
H35 -0.00159 -0.00992 0.02734
H36 -0.04029 -0.09080 -0.08058
H37 0.00024 0.00038 -0.00107
H38 0.00003 -0.00159 -0.00148
H39 0.00010 -0.00004 0.00024
H40 0.00002 -0.00080 0.00115
H41 -0.00005 0.00020 -0.00011
H42 -0.00076 -0.00041 0.00113
Sc1 -0.00063 0.00063 0.00159
Sc2 -0.00022 0.00036 -0.00080
Sc3 0.00006 0.00017 -0.00043
Sc4 0.00298 -0.00190 -0.00692
Sc5 -0.00072 0.00025 -0.00121
Sc6 0.00078 0.00934 -0.00929
Sc7 0.00008 -0.00016 0.00350
Sc8 -0.00019 -0.00007 -0.00042
Sc9 -0.00273 -0.00173 -0.00690
Sc10 0.00012 -0.00116 -0.00096
Sb1 -0.00018 -0.00046 0.00128
Sb2 -0.00005 -0.00005 0.00018
Sb3 0.00051 -0.00367 -0.00089
Sb4 -0.00024 -0.00012 -0.00017

H36 moved by 0.01500 0.00001 -0.00037
H1 -0.00032 -0.00014 -0.00002
H2 -0.00019 -0.00011 0.00006
H3 -0.00011 0.00005 -0.00005
H4 -0.00009 0.00029 0.00087
H5 -0.00017 -0.00003 0.00019
H6 0.00530 0.00720 0.00494
H7 0.00010 0.00004 0.00000
H8 -0.00041 0.00180 -0.00785
H9 0.00014 -0.00015 -0.00004
H10 -0.00333 0.00190 -0.00112
H11 0.00059 -0.00082 0.00143
H12 0.00028 -0.00021 0.00005
H13 0.00055 -0.00259 0.00792
H14 0.00096 0.00020 -0.00085
H15 -0.00446 -0.00728 -0.00550
H16 0.00350 -0.00156 0.00000
H17 -0.00018 -0.00005 -0.00052
H18 -0.00035 0.00120 -0.00091
H19 -0.00072 0.00019 -0.00129
H20 0.00007 -0.00019 -0.00010
H21 -0.00002 0.00007 0.00082
H22 -0.00018 0.00005 -0.00007
H23 -0.00011 -0.00008 -0.00007
H24 0.00010 0.00000 0.00005
H25 0.00086 0.00077 0.00050
H26 0.00001 -0.00007 0.00004
H27 0.09491 0.19890 0.17877
H28 -0.00014 0.00000 0.00004
H29 0.00034 -0.00172 0.00863
H30 0.00020 -0.00003 -0.00002
H31 0.00034 -0.00079 -0.00033
H32 -0.00002 -0.00018 -0.00021
H33 0.00007 0.00010 -0.00006
H34 0.00007 0.00154 -0.00937
H35 -0.00015 0.00007 -0.00024
H36 -0.09635 -0.20105 -0.17986
H37 0.00026 0.00049 -0.00126
H38 -0.00003 -0.00004 0.00003
H39 0.00027 0.00020 0.00004
H40 0.00008 -0.00025 -0.00018
H41 -0.00003 -0.00004 0.00015
H42 -0.00079 -0.00033 0.00161
Sc1 -0.00004 0.00159 0.00333
Sc2 -0.00029 0.00012 -0.00008
Sc3 -0.00014 0.00025 -0.00034
Sc4 0.00038 0.00012 0.00005
Sc5 -0.00034 0.00040 -0.00015
Sc6 -0.00009 0.00062 -0.00048
Sc7 0.00005 0.00007 0.00012
Sc8 0.00009 0.00012 -0.00008
Sc9 -0.00015 -0.00025 -0.00014
Sc10 -0.00021 0.00015 0.00010
Sb1 0.00009 -0.00015 0.00125
Sb2 -0.00016 -0.00002 0.00026
Sb3 0.00010 -0.00028 -0.00012
Sb4 -0.00013 -0.00010 0.00004

H36 moved by -0.01500 -0.00001 0.00037
H1 -0.00030 -0.00014 -0.00004
H2 -0.00005 -0.00009 0.00004
H3 -0.00013 0.00005 -0.00006
H4 -0.00016 0.00030 0.00098
H5 -0.00017 -0.00002 0.00017
H6 0.00535 0.00763 0.00528
H7 0.00009 0.00005 -0.00002
H8 -0.00075 0.00195 -0.00814
H9 0.00014 -0.00017 -0.00007
H10 -0.00330 0.00179 -0.00105
H11 0.00041 -0.00049 0.00149
H12 0.00028 -0.00016 0.00005
H13 0.00047 -0.00224 0.00771
H14 0.00091 0.00016 -0.00078
H15 -0.00524 -0.00775 -0.00585
H16 0.00353 -0.00158 -0.00001
H17 -0.00015 -0.00006 -0.00049
H18 -0.00027 0.00104 -0.00091
H19 -0.00068 0.00019 -0.00124
H20 0.00012 -0.00019 -0.00012
H21 0.00000 0.00006 0.00073
H22 -0.00019 0.00005 -0.00009
H23 -0.00019 -0.00008 -0.00004
H24 0.00008 -0.00003 0.00002
H25 0.00107 0.00074 0.00102
H26 0.00000 -0.00007 0.00003
H27 -0.00757 -0.01742 -0.01727
H28 -0.00014 -0.00001 0.00000
H29 0.00015 -0.00188 0.00906
H30 0.00021 -0.00003 -0.00002
H31 0.00046 -0.00107 -0.00001
H32 -0.00007 -0.00026 -0.00056
H33 0.00009 0.00016 -0.00001
H34 -0.00012 0.00135 -0.00941
H35 -0.00013 0.00002 -0.00015
H36 0.00848 0.01719 0.01680
H37 0.00011 0.00017 -0.00070
H38 -0.00003 -0.00004 0.00003
H39 -0.00008 -0.00027 0.00042
H40 0.00008 -0.00027 -0.00014
H41 -0.00006 -0.00003 0.00012
H42 -0.00066 -0.00046 0.00065
Sc1 -0.00018 0.00150 0.00303
Sc2 -0.00029 0.00013 -0.00006
Sc3 -0.00018 0.00026 0.00000
Sc4 0.00001 0.00013 -0.00009
Sc5 -0.00036 0.00028 0.00004
Sc6 0.00010 0.00060 -0.00042
Sc7 0.00004 0.00004 0.00014
Sc8 0.00009 0.00013 -0.00015
Sc9 0.00027 -0.00027 -0.00021
Sc10 -0.00021 0.00021 0.00004
Sb1 -0.00030 -0.00086 -0.00052
Sb2 -0.00017 -0.00003 0.00024
Sb3 -0.00024 -0.00007 0.00049
Sb4 -0.00015 -0.00013 0.00004

H36 moved by 0.00353 0.01458 -0.00015
H1 -0.00032 -0.00014 0.00003
H2 -0.00020 -0.00011 0.00018
H3 -0.00011 0.00006 -0.00001
H4 -0.00007 0.00028 0.00084
H5 -0.00017 -0.00005 0.00021
H6 0.00505 0.00745 0.00515
H7 0.00010 0.00007 0.00002
H8 -0.00053 0.00169 -0.00790
H9 0.00015 -0.00013 0.00003
H10 -0.00319 0.00181 -0.00097
H11 0.00047 -0.00073 0.00151
H12 0.00028 -0.00023 0.00007
H13 0.00033 -0.00210 0.00768
H14 0.00097 0.00022 -0.00092
H15 -0.00458 -0.00750 -0.00571
H16 0.00348 -0.00161 -0.00004
H17 -0.00018 -0.00007 -0.00048
H18 -0.00026 0.00125 -0.00098
H19 -0.00075 0.00023 -0.00135
H20 0.00007 -0.00017 -0.00005
H21 -0.00004 0.00003 0.00082
H22 -0.00018 0.00006 -0.00002
H23 -0.00010 -0.00009 0.00002
H24 0.00009 0.00000 0.00009
H25 0.00099 0.00066 0.00078
H26 0.00001 -0.00009 0.00006
H27 0.15867 0.36019 0.31612
H28 -0.00014 0.00000 0.00007
H29 0.00030 -0.00157 0.00854
H30 0.00020 -0.00001 0.00003
H31 0.00040 -0.00046 -0.00062
H32 -0.00012 0.00008 -0.00006
H33 0.00008 0.00011 -0.00001
H34 0.00009 0.00137 -0.00928
H35 -0.00014 0.00012 -0.00023
H36 -0.16018 -0.36352 -0.31784
H37 0.00051 0.00075 -0.00180
H38 -0.00002 -0.00006 0.00006
H39 0.00040 0.00002 -0.00010
H40 0.00008 -0.00027 -0.00016
H41 -0.00002 -0.00007 0.00023
H42 -0.00063 -0.00035 0.00201
Sc1 -0.00002 0.00174 0.00351
Sc2 -0.00028 0.00014 -0.00019
Sc3 -0.00014 0.00020 -0.00061
Sc4 0.00035 -0.00007 -0.00003
Sc5 -0.00036 0.00038 -0.00026
Sc6 -0.00007 0.00077 -0.00033
Sc7 0.00003 0.00011 0.00003
Sc8 0.00008 0.00008 -0.00028
Sc9 -0.00011 -0.00044 -0.00020
Sc10 -0.00019 0.00016 -0.00004
Sb1 0.00020 0.00000 0.00175
Sb2 -0.00015 0.00000 0.00027
Sb3 0.00002 -0.00014 0.00027
Sb4 -0.00013 -0.00006 0.00009

H36 moved by -0.00353 -0.01458 0.00015
H1 -0.00029 -0.00014 -0.00009
H2 -0.00003 -0.00009 -0.00008
H3 -0.00013 0.00004 -0.00010
H4 -0.00019 0.00031 0.00101
H5 -0.00016 0.00000 0.00015
H6 0.00559 0.00739 0.00508
H7 0.00009 0.00002 -0.00004
H8 -0.00063 0.00206 -0.00809
H9 0.00014 -0.00019 -0.00014
H10 -0.00343 0.00188 -0.00120
H11 0.00052 -0.00059 0.00140
H12 0.00028 -0.00014 0.00003
H13 0.00069 -0.00273 0.00795
H14 0.00089 0.00014 -0.00071
H15 -0.00511 -0.00753 -0.00565
H16 0.00355 -0.00153 0.00003
H17 -0.00015 -0.00004 -0.00053
H18 -0.00035 0.00100 -0.00083
H19 -0.00065 0.00016 -0.00118
H20 0.00012 -0.00021 -0.00018
H21 0.00003 0.00009 0.00074
H22 -0.00020 0.00004 -0.00013
H23 -0.00020 -0.00007 -0.00012
H24 0.00008 -0.00003 -0.00001
H25 0.00093 0.00085 0.00075
H26 0.00000 -0.00005 0.00001
H27 -0.08596 -0.19067 -0.17930
H28 -0.00014 -0.00002 -0.00003
H29 0.00018 -0.00203 0.00914
H30 0.00021 -0.00005 -0.00007
H31 0.00041 -0.00141 0.00027
H32 0.00002 -0.00051 -0.00071
H33 0.00008 0.00015 -0.00005
H34 -0.00014 0.00152 -0.00950
H35 -0.00013 -0.00002 -0.00016
H36 0.08692 0.19156 0.17946
H37 -0.00013 -0.00007 -0.00018
H38 -0.00004 -0.00003 0.00000
H39 -0.00020 -0.00009 0.00056
H40 0.00008 -0.00026 -0.00016
H41 -0.00007 -0.00001 0.00004
H42 -0.00082 -0.00044 0.00025
Sc1 -0.00019 0.00134 0.00286
Sc2 -0.00030 0.00011 0.00004
Sc3 -0.00019 0.00032 0.00027
Sc4 0.00005 0.00032 -0.00001
Sc5 -0.00034 0.00030 0.00016
Sc6 0.00009 0.00045 -0.00056
Sc7 0.00006 0.00000 0.00023
Sc8 0.00010 0.00018 0.00005
Sc9 0.00023 -0.00008 -0.00015
Sc10 -0.00023 0.00020 0.00018
Sb1 -0.00041 -0.00100 -0.00101
Sb2 -0.00018 -0.00005 0.00024
Sb3 -0.00016 -0.00022 0.00010
Sb4 -0.00015 -0.00017 -0.00001

H36 moved by -0.00009 0.00230 0.01482
H1 -0.00031 -0.00015 0.00003
H2 -0.00020 -0.00013 0.00019
H3 -0.00010 0.00008 0.00003
H4 -0.00008 0.00020 0.00081
H5 -0.00017 -0.00006 0.00021
H6 0.00506 0.00749 0.00527
H7 0.00010 0.00010 0.00008
H8 -0.00037 0.00171 -0.00780
H9 0.00014 -0.00016 0.00001
H10 -0.00327 0.00186 -0.00102
H11 0.00054 -0.00074 0.00134
H12 0.00028 -0.00023 0.00009
H13 0.00044 -0.00238 0.00793
H14 0.00096 0.00022 -0.00092
H15 -0.00465 -0.00760 -0.00579
H16 0.00349 -0.00164 -0.00004
H17 -0.00019 -0.00008 -0.00042
H18 -0.00035 0.00123 -0.00083
H19 -0.00072 0.00022 -0.00135
H20 0.00022 -0.00011 -0.00010
H21 -0.00003 0.00011 0.00079
H22 -0.00018 0.00005 -0.00002
H23 -0.00010 -0.00011 0.00005
H24 0.00009 0.00001 0.00014
H25 0.00074 0.00067 0.00177
H26 0.00001 -0.00010 0.00008
H27 0.15423 0.34761 0.32126
H28 -0.00014 0.00002 0.00010
H29 0.00027 -0.00182 0.00919
H30 0.00020 0.00000 0.00005
H31 0.00029 -0.00142 0.00072
H32 0.00003 0.00012 -0.00013
H33 0.00009 0.00007 0.00003
H34 -0.00036 0.00109 -0.00924
H35 -0.00014 0.00016 -0.00023
H36 -0.15486 -0.34946 -0.32811
H37 0.00013 0.00045 -0.00124
H38 -0.00002 -0.00006 0.00008
H39 -0.00002 -0.00032 0.00005
H40 0.00009 -0.00026 -0.00015
H41 -0.00007 -0.00003 0.00020
H42 -0.00033 0.00005 0.00230
Sc1 -0.00001 0.00180 0.00328
Sc2 -0.00028 0.00010 -0.00027
Sc3 -0.00014 0.00023 -0.00003
Sc4 0.00041 -0.00004 -0.00004
Sc5 -0.00037 0.00041 -0.00033
Sc6 -0.00012 0.00082 -0.00035
Sc7 0.00003 0.00006 -0.00002
Sc8 0.00006 0.00011 -0.00040
Sc9 -0.00019 -0.00046 -0.00020
Sc10 -0.00019 0.00016 -0.00006
Sb1 0.00035 0.00034 0.00228
Sb2 -0.00014 -0.00001 0.00029
Sb3 0.00003 -0.00011 0.00034
Sb4 -0.00016 -0.00010 0.00010

H36 moved by 0.00009 -0.00230 -0.01482
H1 -0.00031 -0.00014 -0.00009
H2 -0.00003 -0.00007 -0.00009
H3 -0.00013 0.00002 -0.00015
H4 -0.00018 0.00038 0.00103
H5 -0.00016 0.00001 0.00015
H6 0.00558 0.00735 0.00495
H7 0.00009 -0.00001 -0.00010
H8 -0.00078 0.00204 -0.00819
H9 0.00014 -0.00016 -0.00012
H10 -0.00335 0.00183 -0.00116
H11 0.00046 -0.00058 0.00157
H12 0.00028 -0.00014 0.00001
H13 0.00057 -0.00244 0.00770
H14 0.00090 0.00014 -0.00071
H15 -0.00505 -0.00743 -0.00557
H16 0.00354 -0.00151 0.00002
H17 -0.00014 -0.00004 -0.00060
H18 -0.00027 0.00101 -0.00098
H19 -0.00068 0.00016 -0.00118
H20 -0.00002 -0.00027 -0.00013
H21 0.00002 0.00002 0.00077
H22 -0.00019 0.00005 -0.00014
H23 -0.00020 -0.00005 -0.00015
H24 0.00009 -0.00004 -0.00006
H25 0.00116 0.00084 -0.00020
H26 0.00000 -0.00004 -0.00001
H27 -0.08478 -0.18977 -0.16812
H28 -0.00014 -0.00003 -0.00005
H29 0.00022 -0.00178 0.00850
H30 0.00021 -0.00005 -0.00009
H31 0.00052 -0.00044 -0.00107
H32 -0.00013 -0.00056 -0.00064
H33 0.00007 0.00019 -0.00010
H34 0.00030 0.00180 -0.00954
H35 -0.00013 -0.00007 -0.00016
H36 0.08488 0.18922 0.17331
H37 0.00023 0.00020 -0.00070
H38 -0.00004 -0.00002 -0.00002
H39 0.00021 0.00024 0.00042
H40 0.00007 -0.00026 -0.00018
H41 -0.00001 -0.00005 0.00007
H42 -0.00109 -0.00081 0.00000
Sc1 -0.00020 0.00128 0.00307
Sc2 -0.00031 0.00015 0.00013
Sc3 -0.00018 0.00029 -0.00028
Sc4 -0.00002 0.00029 0.00000
Sc5 -0.00034 0.00027 0.00023
Sc6 0.00014 0.00040 -0.00054
Sc7 0.00006 0.00006 0.00028
Sc8 0.00011 0.00015 0.00017
Sc9 0.00031 -0.00006 -0.00015
Sc10 -0.00024 0.00019 0.00020
Sb1 -0.00057 -0.00134 -0.00154
Sb2 -0.00019 -0.00004 0.00022
Sb3 -0.00016 -0.00025 0.00002
Sb4 -0.00012 -0.00013 -0.00002

H37 moved by 0.01500 0.00001 -0.00037
H1 -0.00031 -0.00014 -0.00002
H2 -0.00013 -0.00008 0.00006
H3 -0.00011 0.00006 -0.00005
H4 -0.00013 0.00029 0.00093
H5 -0.00017 -0.00002 0.00018
H6 0.00532 0.00746 0.00510
H7 0.00008 0.00006 0.00003
H8 -0.00059 0.00188 -0.00800
H9 0.00014 -0.00016 -0.00005
H10 -0.00360 0.00198 -0.00120
H11 0.00054 -0.00072 0.00146
H12 0.00030 -0.00017 0.00013
H13 0.00052 -0.00241 0.00782
H14 0.00122 0.00031 -0.00156
H15 -0.00487 -0.00753 -0.00568
H16 0.00362 -0.00185 0.00004
H17 -0.00020 -0.00005 -0.00048
H18 -0.00005 0.00098 -0.00115
H19 -0.00022 0.00001 -0.00059
H20 0.00010 -0.00019 -0.00011
H21 0.00000 0.00006 0.00078
H22 -0.00019 0.00005 -0.00008
H23 -0.00015 -0.00010 -0.00005
H24 0.00008 0.00000 0.00004
H25 0.00096 0.00076 0.00077
H26 0.00001 -0.00007 0.00004
H27 0.03998 0.08965 0.07955
H28 -0.00014 -0.00001 0.00001
H29 0.00023 -0.00181 0.00885
H30 0.00020 -0.00003 -0.00001
H31 0.00307 -0.03150 0.00906
H32 -0.00004 -0.00022 -0.00035
H33 0.00010 0.00012 -0.00002
H34 -0.00001 0.00146 -0.00939
H35 -0.00010 0.00001 -0.00025
H36 -0.04026 -0.09048 -0.08068
H37 -0.00494 0.03110 -0.00885
H38 -0.00002 -0.00005 0.00003
H39 0.00015 -0.00006 0.00036
H40 0.00007 -0.00027 -0.00018
H41 -0.00004 -0.00004 0.00013
H42 -0.00072 -0.00039 0.00111
Sc1 0.00050 0.00133 0.00248
Sc2 -0.00028 0.00014 -0.00008
Sc3 -0.00016 0.00026 -0.00015
Sc4 0.00044 0.00007 -0.00014
Sc5 -0.00036 0.00032 -0.00009
Sc6 0.00029 0.00065 -0.00044
Sc7 0.00004 0.00005 0.00014
Sc8 0.00009 0.00013 -0.00013
Sc9 -0.00013 -0.00028 -0.00008
Sc10 -0.00021 0.00018 0.00008
Sb1 0.00027 -0.00013 0.00075
Sb2 -0.00017 -0.00003 0.00026
Sb3 0.00016 -0.00050 -0.00037
Sb4 -0.00014 -0.00011 0.00005

H37 moved by -0.01500 -0.00001 0.00037
H1 -0.00031 -0.00014 -0.00004
H2 -0.00010 -0.00012 0.00004
H3 -0.00012 0.00005 -0.00006
H4 -0.00012 0.00029 0.00092
H5 -0.00017 -0.00002 0.00018
H6 0.00532 0.00738 0.00513
H7 0.00011 0.00004 -0.00006
H8 -0.00057 0.00187 -0.00799
H9 0.00014 -0.00016 -0.00006
H10 -0.00303 0.00169 -0.00097
H11 0.00045 -0.00060 0.00146
H12 0.00026 -0.00021 -0.00002
H13 0.00049 -0.00241 0.00781
H14 0.00066 0.00006 -0.00008
H15 -0.00483 -0.00749 -0.00568
H16 0.00343 -0.00129 -0.00006
H17 -0.00013 -0.00006 -0.00054
H18 -0.00058 0.00127 -0.00065
H19 -0.00120 0.00038 -0.00195
H20 0.00009 -0.00019 -0.00012
H21 -0.00001 0.00006 0.00078
H22 -0.00019 0.00005 -0.00008
H23 -0.00015 -0.00006 -0.00005
H24 0.00009 -0.00004 0.00004
H25 0.00096 0.00075 0.00075
H26 0.00000 -0.00007 0.00003
H27 0.04018 0.08959 0.08010
H28 -0.00014 -0.00001 0.00003
H29 0.00026 -0.00179 0.00884
H30 0.00020 -0.00003 -0.00003
H31 -0.00452 0.03924 -0.01193
H32 -0.00006 -0.00023 -0.00043
H33 0.00007 0.00015 -0.00005
H34 -0.00004 0.00143 -0.00939
H35 -0.00017 0.00008 -0.00015
H36 -0.04041 -0.09114 -0.08049
H37 0.00757 -0.04007 0.00939
H38 -0.00004 -0.00003 0.00003
H39 0.00004 -0.00001 0.00010
H40 0.00009 -0.00026 -0.00015
H41 -0.00004 -0.00004 0.00013
H42 -0.00073 -0.00040 0.00114
Sc1 -0.00071 0.00179 0.00396
Sc2 -0.00030 0.00012 -0.00006
Sc3 -0.00016 0.00026 -0.00017
Sc4 -0.00006 0.00018 0.00009
Sc5 -0.00034 0.00035 -0.00001
Sc6 -0.00027 0.00056 -0.00048
Sc7 0.00005 0.00006 0.00013
Sc8 0.00009 0.00013 -0.00010
Sc9 0.00026 -0.00024 -0.00028
Sc10 -0.00022 0.00018 0.00006
Sb1 -0.00050 -0.00090 -0.00004
Sb2 -0.00016 -0.00002 0.00024
Sb3 -0.00031 0.00013 0.00074
Sb4 -0.00015 -0.00012 0.00003

H37 moved by 0.00353 0.01458 -0.00015
H1 -0.00031 -0.00015 -0.00001
H2 -0.00027 -0.00022 0.00016
H3 -0.00012 0.00007 0.00001
H4 -0.00013 0.00029 0.00094
H5 -0.00017 -0.00004 0.00020
H6 0.00530 0.00744 0.00514
H7 0.00009 0.00014 -0.00008
H8 -0.00059 0.00189 -0.00801
H9 0.00014 -0.00015 -0.00002
H10 -0.00306 0.00203 -0.00118
H11 0.00040 -0.00053 0.00150
H12 0.00025 -0.00027 0.00000
H13 0.00052 -0.00242 0.00783
H14 0.00177 0.00037 -0.00222
H15 -0.00484 -0.00750 -0.00572
H16 0.00315 -0.00167 0.00007
H17 -0.00020 -0.00011 -0.00057
H18 -0.00046 0.00111 -0.00072
H19 -0.00135 0.00031 -0.00205
H20 0.00010 -0.00017 -0.00006
H21 -0.00002 0.00008 0.00076
H22 -0.00018 0.00004 -0.00003
H23 -0.00006 -0.00012 0.00005
H24 0.00008 0.00000 0.00006
H25 0.00096 0.00075 0.00078
H26 0.00001 -0.00009 0.00006
H27 0.03994 0.08932 0.07963
H28 -0.00013 -0.00002 0.00007
H29 0.00023 -0.00181 0.00883
H30 0.00020 -0.00001 0.00001
H31 -0.03209 0.43720 -0.11534
H32 0.00008 -0.00020 0.00000
H33 0.00008 0.00011 0.00004
H34 -0.00002 0.00146 -0.00939
H35 -0.00011 0.00019 -0.00028
H36 -0.04016 -0.09036 -0.08054
H37 0.03249 -0.44094 0.11268
H38 -0.00002 -0.00007 0.00007
H39 -0.00001 -0.00004 0.00008
H40 0.00010 -0.00033 -0.00031
H41 -0.00005 -0.00005 0.00019
H42 -0.00071 -0.00037 0.00110
Sc1 0.00046 0.00365 0.00638
Sc2 -0.00029 0.00013 -0.00010
Sc3 -0.00018 0.00022 -0.00031
Sc4 0.00048 -0.00026 -0.00051
Sc5 -0.00030 0.00041 -0.00028
Sc6 -0.00021 0.00140 -0.00025
Sc7 0.00004 0.00006 0.00006
Sc8 0.00010 0.00010 -0.00028
Sc9 -0.00020 -0.00071 -0.00068
Sc10 -0.00025 0.00027 -0.00006
Sb1 -0.00007 -0.00067 0.00106
Sb2 -0.00013 0.00000 0.00028
Sb3 -0.00009 0.00036 0.00083
Sb4 -0.00016 -0.00010 0.00010

H37 moved by -0.00353 -0.01458 0.00015
H1 -0.00030 -0.00013 -0.00005
H2 0.00003 0.00002 -0.00005
H3 -0.00012 0.00003 -0.00012
H4 -0.00012 0.00030 0.00090
H5 -0.00017 0.00000 0.00016
H6 0.00534 0.00740 0.00509
H7 0.00010 -0.00005 0.00006
H8 -0.00057 0.00186 -0.00799
H9 0.00014 -0.00017 -0.00009
H10 -0.00356 0.00166 -0.00100
H11 0.00059 -0.00078 0.00141
H12 0.00031 -0.00011 0.00011
H13 0.00050 -0.00241 0.00781
H14 0.00010 -0.00002 0.00059
H15 -0.00486 -0.00754 -0.00564
H16 0.00387 -0.00147 -0.00009
H17 -0.00013 0.00000 -0.00044
H18 -0.00015 0.00113 -0.00109
H19 -0.00005 0.00007 -0.00047
H20 0.00009 -0.00021 -0.00017
H21 0.00000 0.00004 0.00080
H22 -0.00020 0.00007 -0.00013
H23 -0.00024 -0.00004 -0.00015
H24 0.00009 -0.00004 0.00002
H25 0.00096 0.00076 0.00074
H26 0.00000 -0.00005 0.00001
H27 0.04022 0.08993 0.08002
H28 -0.00015 0.00001 -0.00003
H29 0.00025 -0.00178 0.00885
H30 0.00021 -0.00004 -0.00005
H31 0.04199 -0.47691 0.12981
H32 -0.00018 -0.00025 -0.00077
H33 0.00009 0.00015 -0.00011
H34 -0.00004 0.00143 -0.00939
H35 -0.00016 -0.00009 -0.00011
H36 -0.04051 -0.09126 -0.08064
H37 -0.04123 0.47952 -0.12951
H38 -0.00004 -0.00001 -0.00002
H39 0.00020 -0.00004 0.00038
H40 0.00005 -0.00019 -0.00002
H41 -0.00004 -0.00003 0.00008
H42 -0.00073 -0.00041 0.00115
Sc1 -0.00065 -0.00055 -0.00001
Sc2 -0.00030 0.00013 -0.00004
Sc3 -0.00014 0.00030 -0.00002
Sc4 -0.00008 0.00050 0.00046
Sc5 -0.00040 0.00027 0.00017
Sc6 0.00021 -0.00016 -0.00062
Sc7 0.00005 0.00006 0.00020
Sc8 0.00007 0.00016 0.00005
Sc9 0.00032 0.00019 0.00032
Sc10 -0.00018 0.00009 0.00020
Sb1 -0.00015 -0.00045 -0.00030
Sb2 -0.00020 -0.00005 0.00023
Sb3 -0.00004 -0.00071 -0.00046
Sb4 -0.00012 -0.00013 -0.00002

H37 moved by -0.00009 0.00230 0.01482
H1 -0.00030 -0.00014 0.00000
H2 -0.00011 -0.00011 0.00007
H3 -0.00012 0.00007 -0.00003
H4 -0.00013 0.00030 0.00093
H5 -0.00017 -0.00003 0.00020
H6 0.00529 0.00749 0.00517
H7 0.00011 0.00001 0.00006
H8 -0.00057 0.00186 -0.00800
H9 0.00015 -0.00014 -0.00001
H10 -0.00323 0.00183 -0.00109
H11 0.00047 -0.00063 0.00149
H12 0.00029 -0.00015 0.00015
H13 0.00049 -0.00238 0.00783
H14 0.00011 -0.00007 0.00059
H15 -0.00483 -0.00757 -0.00573
H16 0.00343 -0.00160 0.00003
H17 -0.00016 -0.00005 -0.00034
H18 -0.00050 0.00124 -0.00077
H19 -0.00009 -0.00001 -0.00047
H20 0.00009 -0.00019 -0.00005
H21 -0.00001 0.00006 0.00078
H22 -0.00019 0.00006 -0.00006
H23 -0.00015 -0.00011 -0.00004
H24 0.00009 -0.00003 0.00007
H25 0.00098 0.00076 0.00076
H26 0.00001 -0.00008 0.00005
H27 0.04008 0.08955 0.08065
H28 -0.00014 0.00002 0.00004
H29 0.00026 -0.00175 0.00886
H30 0.00020 -0.00002 0.00001
H31 0.00520 -0.04699 0.01388
H32 0.00005 -0.00016 -0.00026
H33 0.00009 0.00010 -0.00001
H34 -0.00004 0.00141 -0.00940
H35 -0.00017 0.00011 -0.00012
H36 -0.04059 -0.09151 -0.08073
H37 -0.00346 0.04664 -0.01723
H38 -0.00003 -0.00005 0.00005
H39 0.00009 -0.00011 0.00051
H40 0.00007 -0.00019 -0.00004
H41 -0.00004 -0.00005 0.00018
H42 -0.00074 -0.00040 0.00114
Sc1 -0.00056 0.00103 -0.00020
Sc2 -0.00028 0.00016 -0.00019
Sc3 -0.00017 0.00024 -0.00031
Sc4 0.00000 0.00008 0.00013
Sc5 -0.00039 0.00032 -0.00011
Sc6 0.00011 0.00081 0.00019
Sc7 0.00003 0.00008 0.00006
Sc8 0.00009 0.00012 -0.00022
Sc9 0.00024 -0.00025 0.00002
Sc10 -0.00018 0.00014 0.00002
Sb1 -0.00003 -0.00015 0.00052
Sb2 -0.00016 -0.00001 0.00029
Sb3 -0.00034 0.00056 0.00061
Sb4 -0.00014 -0.00010 0.00009

H37 moved by 0.00009 -0.00230 -0.01482
H1 -0.00031 -0.00014 -0.00007
H2 -0.00012 -0.00009 0.00003
H3 -0.00012 0.00003 -0.00008
H4 -0.00013 0.00029 0.00092
H5 -0.00016 -0.00001 0.00017
H6 0.00535 0.00735 0.00505
H7 0.00008 0.00008 -0.00008
H8 -0.00060 0.00190 -0.00799
H9 0.00014 -0.00018 -0.00010
H10 -0.00339 0.00185 -0.00108
H11 0.00052 -0.00069 0.00144
H12 0.00027 -0.00023 -0.00005
H13 0.00053 -0.00244 0.00780
H14 0.00177 0.00044 -0.00224
H15 -0.00487 -0.00746 -0.00563
H16 0.00360 -0.00154 -0.00004
H17 -0.00017 -0.00007 -0.00068
H18 -0.00012 0.00101 -0.00104
H19 -0.00132 0.00040 -0.00207
H20 0.00010 -0.00020 -0.00018
H21 0.00000 0.00006 0.00078
H22 -0.00018 0.00005 -0.00010
H23 -0.00015 -0.00005 -0.00006
H24 0.00009 0.00000 0.00001
H25 0.00094 0.00075 0.00076
H26 0.00000 -0.00006 0.00002
H27 0.04008 0.08970 0.07900
H28 -0.00014 -0.00004 0.00000
H29 0.00023 -0.00184 0.00882
H30 0.00020 -0.00003 -0.00006
H31 -0.00513 0.05385 -0.01883
H32 -0.00015 -0.00028 -0.00051
H33 0.00008 0.00017 -0.00006
H34 -0.00001 0.00148 -0.00938
H35 -0.00011 -0.00002 -0.00027
H36 -0.04008 -0.09012 -0.08044
H37 0.00455 -0.05468 0.01986
H38 -0.00003 -0.00003 0.00001
H39 0.00011 0.00004 -0.00003
H40 0.00009 -0.00034 -0.00029
H41 -0.00005 -0.00002 0.00009
H42 -0.00071 -0.00038 0.00110
Sc1 0.00035 0.00205 0.00662
Sc2 -0.00030 0.00009 0.00005
Sc3 -0.00016 0.00028 -0.00001
Sc4 0.00039 0.00018 -0.00018
Sc5 -0.00032 0.00036 0.00001
Sc6 -0.00009 0.00039 -0.00110
Sc7 0.00006 0.00004 0.00021
Sc8 0.00008 0.00014 0.00000
Sc9 -0.00011 -0.00026 -0.00038
Sc10 -0.00025 0.00022 0.00013
Sb1 -0.00019 -0.00089 0.00019
Sb2 -0.00018 -0.00004 0.00021
Sb3 0.00020 -0.00092 -0.00024
Sb4 -0.00014 -0.00014 -0.00002

H38 moved by 0.01500 0.00001 -0.00037
H1 0.00025 -0.00083 -0.00030
H2 0.00132 -0.00017 0.00015
H3 0.00165 0.00400 0.00107
H4 -0.00020 0.00037 0.00088
H5 0.00033 -0.00042 0.00046
H6 0.00532 0.00742 0.00512
H7 -0.00014 -0.00013 0.00012
H8 -0.00055 0.00187 -0.00799
H9 0.00414 -0.00014 -0.00038
H10 -0.00336 0.00182 -0.00110
H11 0.00049 -0.00065 0.00147
H12 0.00297 -0.00117 0.00272
H13 0.00049 -0.00240 0.00781
H14 0.00099 0.00016 -0.00092
H15 -0.00485 -0.00752 -0.00569
H16 0.00346 -0.00157 0.00001
H17 0.00238 -0.00013 -0.00058
H18 -0.00030 0.00112 -0.00091
H19 -0.00065 0.00027 -0.00112
H20 0.00029 -0.00030 -0.00032
H21 0.00017 -0.00005 0.00071
H22 0.00012 0.00091 0.00024
H23 -0.00031 0.00015 -0.00015
H24 -0.00003 -0.00102 0.00068
H25 0.00100 0.00086 0.00080
H26 -0.00002 0.00033 -0.00022
H27 0.04008 0.08962 0.07982
H28 0.00219 -0.00450 -0.00106
H29 0.00029 -0.00179 0.00883
H30 -0.00060 0.00013 0.00015
H31 0.00041 -0.00094 -0.00017
H32 -0.00005 -0.00022 -0.00042
H33 -0.00073 0.00106 -0.00089
H34 -0.00007 0.00144 -0.00939
H35 -0.00038 0.00019 -0.00034
H36 -0.04033 -0.09081 -0.08058
H37 0.00019 0.00033 -0.00098
H38 -0.05463 0.00252 0.00121
H39 0.00009 -0.00004 0.00029
H40 0.00250 0.00078 -0.00277
H41 -0.00007 0.00013 0.00022
H42 -0.00083 -0.00052 0.00106
Sc1 -0.00159 0.00163 0.00310
Sc2 -0.00152 0.00041 0.00000
Sc3 -0.00164 0.00073 -0.00008
Sc4 0.00018 -0.00002 0.00060
Sc5 0.01304 -0.01131 0.00095
Sc6 0.00289 0.00063 -0.00052
Sc7 0.00926 -0.00063 -0.00019
Sc8 0.00067 -0.00018 0.00026
Sc9 0.00144 -0.00013 -0.00070
Sc10 0.01015 0.00939 -0.00146
Sb1 0.00019 -0.00061 0.00063
Sb2 0.00195 -0.00018 -0.00243
Sb3 -0.00005 -0.00020 -0.00020
Sb4 0.00206 0.00028 0.00249

H38 moved by -0.01500 -0.00001 0.00037
H1 -0.00088 0.00055 0.00024
H2 -0.00155 -0.00003 -0.00003
H3 -0.00190 -0.00384 -0.00117
H4 -0.00005 0.00021 0.00096
H5 -0.00066 0.00035 -0.00008
H6 0.00532 0.00742 0.00511
H7 0.00033 0.00022 -0.00015
H8 -0.00062 0.00188 -0.00800
H9 -0.00385 -0.00018 0.00025
H10 -0.00326 0.00186 -0.00107
H11 0.00050 -0.00066 0.00145
H12 -0.00244 0.00080 -0.00261
H13 0.00053 -0.00242 0.00782
H14 0.00088 0.00020 -0.00071
H15 -0.00485 -0.00751 -0.00567
H16 0.00357 -0.00157 -0.00003
H17 -0.00271 0.00004 -0.00043
H18 -0.00031 0.00112 -0.00090
H19 -0.00076 0.00012 -0.00141
H20 -0.00010 -0.00008 0.00009
H21 -0.00018 0.00017 0.00085
H22 -0.00048 -0.00085 -0.00041
H23 0.00001 -0.00020 0.00001
H24 0.00019 0.00096 -0.00058
H25 0.00092 0.00065 0.00072
H26 0.00002 -0.00048 0.00030
H27 0.04008 0.08963 0.07983
H28 -0.00246 0.00455 0.00112
H29 0.00020 -0.00180 0.00886
H30 0.00100 0.00000 -0.00014
H31 0.00039 -0.00093 -0.00017
H32 -0.00006 -0.00023 -0.00036
H33 0.00091 -0.00083 0.00085
H34 0.00002 0.00145 -0.00940
H35 0.00011 -0.00012 -0.00009
H36 -0.04034 -0.09082 -0.08060
H37 0.00018 0.00032 -0.00097
H38 0.05449 -0.00049 -0.00147
H39 0.00010 -0.00004 0.00018
H40 -0.00231 -0.00130 0.00244
H41 -0.00001 -0.00022 0.00006
H42 -0.00062 -0.00027 0.00119
Sc1 0.00138 0.00145 0.00328
Sc2 0.00093 -0.00017 -0.00010
Sc3 0.00131 -0.00019 -0.00025
Sc4 0.00021 0.00031 -0.00064
Sc5 -0.01245 0.01081 -0.00104
Sc6 -0.00287 0.00055 -0.00026
Sc7 -0.00916 0.00060 0.00055
Sc8 -0.00049 0.00047 -0.00050
Sc9 -0.00130 -0.00039 0.00035
Sc10 -0.01178 -0.01013 0.00169
Sb1 -0.00042 -0.00041 0.00008
Sb2 -0.00230 0.00012 0.00289
Sb3 -0.00009 -0.00016 0.00057
Sb4 -0.00233 -0.00051 -0.00245

H38 moved by 0.00353 0.01458 -0.00015
H1 -0.00037 0.00102 0.00095
H2 0.00007 -0.00002 -0.00085
H3 0.00262 0.00385 0.00108
H4 -0.00014 0.00025 0.00081
H5 -0.00189 0.00134 -0.00033
H6 0.00533 0.00743 0.00512
H7 -0.00005 0.00005 0.00001
H8 -0.00058 0.00188 -0.00800
H9 0.00105 0.00017 0.00446
H10 -0.00332 0.00185 -0.00106
H11 0.00049 -0.00065 0.00146
H12 0.00136 -0.00104 0.00083
H13 0.00051 -0.00241 0.00782
H14 0.00067 0.00006 -0.00085
H15 -0.00486 -0.00752 -0.00569
H16 0.00352 -0.00157 0.00000
H17 0.00042 -0.00131 -0.00026
H18 -0.00030 0.00111 -0.00090
H19 -0.00038 0.00037 -0.00136
H20 -0.00001 -0.00024 0.00020
H21 0.00011 -0.00012 0.00089
H22 0.00035 0.00458 0.00044
H23 -0.00012 0.00532 -0.00265
H24 -0.00031 0.00068 0.00021
H25 0.00098 0.00083 0.00069
H26 0.00162 0.00137 -0.00087
H27 0.04008 0.08964 0.07983
H28 -0.00216 0.00188 0.00052
H29 0.00026 -0.00178 0.00885
H30 0.00005 0.00742 0.00441
H31 0.00041 -0.00093 -0.00016
H32 -0.00005 -0.00023 -0.00038
H33 0.00012 0.00131 -0.00001
H34 -0.00004 0.00143 -0.00939
H35 0.00003 0.00125 0.00111
H36 -0.04033 -0.09083 -0.08061
H37 0.00018 0.00030 -0.00098
H38 -0.01064 -0.07466 0.01068
H39 0.00009 -0.00004 0.00023
H40 0.00045 -0.00049 -0.00076
H41 0.00000 0.00221 -0.00131
H42 -0.00079 -0.00054 0.00118
Sc1 -0.00043 0.00215 0.00417
Sc2 -0.00065 0.00099 -0.00117
Sc3 0.00017 -0.00032 -0.00278
Sc4 0.00048 -0.00039 0.00011
Sc5 -0.00061 0.01448 -0.00341
Sc6 0.00066 0.00266 0.00022
Sc7 0.00201 0.01402 -0.00737
Sc8 -0.00061 0.00085 -0.00116
Sc9 0.00004 -0.00197 0.00020
Sc10 0.00367 0.01716 -0.00413
Sb1 -0.00049 -0.00035 0.00022
Sb2 0.00117 -0.00147 -0.00058
Sb3 0.00038 0.00009 -0.00014
Sb4 -0.00023 -0.00112 0.00046

H38 moved by -0.00353 -0.01458 0.00015
H1 -0.00025 -0.00130 -0.00100
H2 -0.00032 -0.00018 0.00096
H3 -0.00282 -0.00370 -0.00119
H4 -0.00012 0.00034 0.00104
H5 0.00152 -0.00138 0.00069
H6 0.00531 0.00741 0.00510
H7 0.00024 0.00004 -0.00002
H8 -0.00059 0.00188 -0.00799
H9 -0.00082 -0.00048 -0.00461
H10 -0.00330 0.00183 -0.00112
H11 0.00050 -0.00067 0.00146
H12 -0.00087 0.00069 -0.00078
H13 0.00051 -0.00242 0.00781
H14 0.00119 0.00028 -0.00078
H15 -0.00484 -0.00751 -0.00567
H16 0.00351 -0.00157 -0.00002
H17 -0.00078 0.00119 -0.00075
H18 -0.00031 0.00113 -0.00091
H19 -0.00102 -0.00001 -0.00117
H20 0.00021 -0.00014 -0.00043
H21 -0.00013 0.00024 0.00066
H22 -0.00071 -0.00446 -0.00059
H23 -0.00018 -0.00551 0.00257
H24 0.00050 -0.00071 -0.00013
H25 0.00094 0.00068 0.00084
H26 -0.00157 -0.00149 0.00093
H27 0.04008 0.08962 0.07981
H28 0.00187 -0.00192 -0.00049
H29 0.00023 -0.00181 0.00884
H30 0.00036 -0.00750 -0.00447
H31 0.00040 -0.00094 -0.00018
H32 -0.00005 -0.00022 -0.00040
H33 0.00003 -0.00106 -0.00006
H34 -0.00002 0.00146 -0.00939
H35 -0.00031 -0.00117 -0.00147
H36 -0.04034 -0.09080 -0.08057
H37 0.00019 0.00036 -0.00097
H38 0.01154 0.07426 -0.00972
H39 0.00010 -0.00003 0.00023
H40 -0.00022 0.00000 0.00038
H41 -0.00009 -0.00224 0.00152
H42 -0.00066 -0.00025 0.00107
Sc1 0.00022 0.00094 0.00220
Sc2 0.00006 -0.00069 0.00102
Sc3 -0.00047 0.00080 0.00245
Sc4 -0.00008 0.00065 -0.00017
Sc5 0.00026 -0.01398 0.00330
Sc6 -0.00065 -0.00143 -0.00096
Sc7 -0.00199 -0.01243 0.00662
Sc8 0.00076 -0.00066 0.00091
Sc9 0.00010 0.00146 -0.00055
Sc10 -0.00530 -0.01785 0.00438
Sb1 0.00026 -0.00067 0.00049
Sb2 -0.00152 0.00142 0.00112
Sb3 -0.00052 -0.00044 0.00050
Sb4 -0.00002 0.00090 -0.00034

H38 moved by -0.00009 0.00230 0.01482
H1 -0.00079 0.00040 -0.00052
H2 -0.00024 -0.00030 -0.00099
H3 0.00066 0.00055 -0.00124
H4 -0.00018 0.00047 0.00079
H5 0.00044 0.00004 -0.00017
H6 0.00530 0.00739 0.00509
H7 0.00013 0.00007 -0.00101
H8 -0.00059 0.00191 -0.00803
H9 0.00012 -0.00074 -0.00180
H10 -0.00341 0.00198 -0.00093
H11 0.00050 -0.00069 0.00148
H12 0.00544 -0.00212 0.00216
H13 0.00051 -0.00242 0.00783
H14 0.00044 0.00070 -0.00075
H15 -0.00483 -0.00749 -0.00563
H16 0.00368 -0.00161 0.00017
H17 -0.00023 0.00011 -0.00118
H18 -0.00031 0.00115 -0.00093
H19 -0.00014 0.00059 -0.00114
H20 -0.00006 -0.00019 -0.00014
H21 0.00007 -0.00018 0.00071
H22 0.00035 -0.00159 -0.00056
H23 -0.00008 -0.00558 0.00174
H24 0.00031 0.00033 -0.00096
H25 0.00099 0.00088 0.00075
H26 -0.00071 0.00000 -0.00044
H27 0.04007 0.08958 0.07978
H28 -0.00127 0.00090 -0.00103
H29 0.00024 -0.00180 0.00885
H30 0.00010 0.00606 0.00103
H31 0.00041 -0.00095 -0.00016
H32 -0.00005 -0.00023 -0.00040
H33 -0.00024 0.00043 -0.00097
H34 -0.00002 0.00146 -0.00940
H35 -0.00002 0.00206 0.00125
H36 -0.04033 -0.09078 -0.08055
H37 0.00018 0.00037 -0.00096
H38 0.00108 -0.00216 -0.03156
H39 0.00010 -0.00005 0.00026
H40 -0.00502 -0.00239 0.00225
H41 0.00002 -0.00038 0.00023
H42 -0.00073 -0.00042 0.00108
Sc1 -0.00016 0.00076 0.00414
Sc2 -0.00023 0.00040 0.00362
Sc3 -0.00051 -0.00012 -0.00046
Sc4 0.00044 -0.00010 0.00169
Sc5 -0.00225 0.00308 0.01095
Sc6 -0.00038 0.00097 -0.01266
Sc7 -0.00007 -0.00492 0.00971
Sc8 0.00054 0.00142 0.00130
Sc9 -0.00021 0.00107 0.00156
Sc10 0.00145 0.00289 0.01179
Sb1 0.00006 -0.00094 0.00085
Sb2 -0.00207 0.00034 0.00161
Sb3 -0.00023 -0.00070 0.00053
Sb4 0.00174 0.00048 0.00136

H38 moved by 0.00009 -0.00230 -0.01482
H1 0.00017 -0.00068 0.00046
H2 0.00001 0.00011 0.00108
H3 -0.00091 -0.00048 0.00112
H4 -0.00007 0.00011 0.00106
H5 -0.00078 -0.00008 0.00053
H6 0.00534 0.00745 0.00514
H7 0.00006 0.00003 0.00098
H8 -0.00058 0.00185 -0.00796
H9 0.00016 0.00042 0.00171
H10 -0.00322 0.00171 -0.00123
H11 0.00049 -0.00063 0.00143
H12 -0.00480 0.00172 -0.00203
H13 0.00050 -0.00240 0.00780
H14 0.00141 -0.00033 -0.00088
H15 -0.00487 -0.00754 -0.00573
H16 0.00336 -0.00153 -0.00018
H17 -0.00010 -0.00023 0.00016
H18 -0.00030 0.00109 -0.00089
H19 -0.00125 -0.00020 -0.00139
H20 0.00025 -0.00019 -0.00008
H21 -0.00008 0.00031 0.00085
H22 -0.00073 0.00173 0.00040
H23 -0.00022 0.00539 -0.00183
H24 -0.00013 -0.00036 0.00102
H25 0.00093 0.00062 0.00077
H26 0.00072 -0.00014 0.00051
H27 0.04009 0.08967 0.07986
H28 0.00099 -0.00095 0.00105
H29 0.00025 -0.00179 0.00883
H30 0.00031 -0.00615 -0.00102
H31 0.00040 -0.00092 -0.00018
H32 -0.00005 -0.00022 -0.00038
H33 0.00041 -0.00018 0.00088
H34 -0.00003 0.00143 -0.00939
H35 -0.00025 -0.00191 -0.00160
H36 -0.04034 -0.09084 -0.08063
H37 0.00018 0.00029 -0.00099
H38 -0.00113 0.00167 0.03163
H39 0.00009 -0.00003 0.00020
H40 0.00509 0.00183 -0.00253
H41 -0.00010 0.00031 0.00004
H42 -0.00072 -0.00037 0.00116
Sc1 -0.00005 0.00232 0.00225
Sc2 -0.00036 -0.00015 -0.00378
Sc3 0.00019 0.00064 0.00015
Sc4 -0.00006 0.00034 -0.00171
Sc5 0.00152 -0.00231 -0.01096
Sc6 0.00039 0.00024 0.01151
Sc7 0.00016 0.00537 -0.00951
Sc8 -0.00037 -0.00120 -0.00156
Sc9 0.00034 -0.00158 -0.00189
Sc10 -0.00185 -0.00243 -0.01157
Sb1 -0.00027 -0.00009 -0.00014
Sb2 0.00176 -0.00038 -0.00112
Sb3 0.00007 0.00033 -0.00016
Sb4 -0.00204 -0.00070 -0.00129

H39 moved by 0.01500 0.00001 -0.00037
H1 -0.00030 -0.00014 -0.00004
H2 -0.00011 -0.00010 0.00005
H3 -0.00012 0.00005 -0.00006
H4 -0.00017 0.00025 0.00113
H5 -0.00017 -0.00001 0.00018
H6 0.00517 0.00739 0.00499
H7 0.00009 0.00005 -0.00002
H8 -0.00049 0.00210 -0.00813
H9 0.00014 -0.00017 -0.00006
H10 -0.00325 0.00184 -0.00102
H11 0.00053 -0.00072 0.00143
H12 0.00028 -0.00019 0.00004
H13 0.00060 -0.00230 0.00807
H14 0.00097 0.00018 -0.00083
H15 -0.00447 -0.00768 -0.00560
H16 0.00347 -0.00154 -0.00004
H17 -0.00017 -0.00006 -0.00052
H18 -0.00024 0.00116 -0.00090
H19 -0.00074 0.00019 -0.00128
H20 0.00017 -0.00022 -0.00014
H21 0.00012 0.00010 0.00078
H22 -0.00019 0.00006 -0.00008
H23 -0.00015 -0.00007 -0.00005
H24 0.00009 -0.00002 0.00003
H25 0.00092 0.00082 0.00064
H26 0.00001 -0.00007 0.00004
H27 0.04009 0.08960 0.07997
H28 -0.00014 -0.00001 0.00001
H29 0.00035 -0.00192 0.00855
H30 0.00020 -0.00002 -0.00003
H31 0.00041 -0.00079 -0.00010
H32 0.00137 -0.01509 -0.01911
H33 0.00008 0.00014 -0.00004
H34 0.00007 0.00122 -0.00923
H35 -0.00014 0.00004 -0.00020
H36 -0.04016 -0.09054 -0.08074
H37 0.00023 0.00021 -0.00097
H38 -0.00004 -0.00004 0.00003
H39 -0.00249 0.01475 0.01887
H40 0.00008 -0.00027 -0.00017
H41 -0.00006 -0.00003 0.00016
H42 -0.00058 -0.00042 0.00108
Sc1 -0.00012 0.00160 0.00333
Sc2 -0.00031 0.00012 -0.00005
Sc3 -0.00011 0.00025 -0.00009
Sc4 0.00019 0.00013 0.00000
Sc5 -0.00037 0.00034 -0.00003
Sc6 0.00003 0.00058 -0.00055
Sc7 0.00005 0.00006 0.00012
Sc8 0.00008 0.00010 -0.00018
Sc9 0.00008 -0.00027 -0.00017
Sc10 -0.00022 0.00017 0.00008
Sb1 -0.00013 -0.00050 0.00031
Sb2 -0.00025 -0.00001 0.00029
Sb3 -0.00006 -0.00021 0.00023
Sb4 -0.00013 -0.00011 0.00000

H39 moved by -0.01500 -0.00001 0.00037
H1 -0.00031 -0.00014 -0.00002
H2 -0.00013 -0.00010 0.00005
H3 -0.00012 0.00006 -0.00005
H4 -0.00008 0.00033 0.00072
H5 -0.00017 -0.00003 0.00019
H6 0.00547 0.00745 0.00523
H7 0.00009 0.00005 0.00000
H8 -0.00068 0.00166 -0.00786
H9 0.00014 -0.00015 -0.00006
H10 -0.00338 0.00184 -0.00115
H11 0.00046 -0.00060 0.00149
H12 0.00028 -0.00019 0.00006
H13 0.00042 -0.00251 0.00756
H14 0.00089 0.00018 -0.00080
H15 -0.00522 -0.00736 -0.00576
H16 0.00356 -0.00160 0.00002
H17 -0.00016 -0.00006 -0.00050
H18 -0.00037 0.00108 -0.00092
H19 -0.00066 0.00019 -0.00125
H20 0.00003 -0.00016 -0.00008
H21 -0.00014 0.00003 0.00078
H22 -0.00019 0.00005 -0.00008
H23 -0.00015 -0.00008 -0.00005
H24 0.00009 -0.00002 0.00004
H25 0.00100 0.00069 0.00089
H26 0.00000 -0.00007 0.00003
H27 0.04006 0.08965 0.07967
H28 -0.00014 0.00000 0.00003
H29 0.00013 -0.00167 0.00913
H30 0.00021 -0.00003 -0.00001
H31 0.00040 -0.00108 -0.00024
H32 -0.00056 0.00797 0.01003
H33 0.00008 0.00013 -0.00003
H34 -0.00012 0.00167 -0.00955
H35 -0.00014 0.00005 -0.00019
H36 -0.04050 -0.09109 -0.08044
H37 0.00013 0.00044 -0.00098
H38 -0.00002 -0.00004 0.00002
H39 0.00176 -0.00814 -0.01011
H40 0.00008 -0.00025 -0.00016
H41 -0.00002 -0.00005 0.00011
H42 -0.00086 -0.00036 0.00116
Sc1 -0.00009 0.00149 0.00304
Sc2 -0.00027 0.00013 -0.00009
Sc3 -0.00022 0.00027 -0.00024
Sc4 0.00020 0.00013 -0.00004
Sc5 -0.00033 0.00034 -0.00008
Sc6 -0.00001 0.00063 -0.00034
Sc7 0.00004 0.00005 0.00014
Sc8 0.00010 0.00016 -0.00005
Sc9 0.00004 -0.00025 -0.00018
Sc10 -0.00021 0.00018 0.00006
Sb1 -0.00009 -0.00052 0.00041
Sb2 -0.00009 -0.00004 0.00021
Sb3 -0.00008 -0.00015 0.00014
Sb4 -0.00015 -0.00013 0.00007

H39 moved by 0.00353 0.01458 -0.00015
H1 -0.00031 -0.00015 -0.00006
H2 -0.00012 -0.00010 0.00005
H3 -0.00011 0.00005 -0.00007
H4 -0.00023 0.00038 0.00055
H5 -0.00017 -0.00002 0.00017
H6 0.00531 0.00776 0.00530
H7 0.00009 0.00004 -0.00002
H8 -0.00047 0.00211 -0.00826
H9 0.00012 -0.00020 -0.00005
H10 -0.00333 0.00185 -0.00107
H11 0.00040 -0.00062 0.00140
H12 0.00028 -0.00019 0.00005
H13 0.00061 -0.00237 0.00827
H14 0.00094 0.00018 -0.00082
H15 -0.00501 -0.00754 -0.00577
H16 0.00356 -0.00162 -0.00008
H17 -0.00017 -0.00006 -0.00052
H18 -0.00022 0.00113 -0.00086
H19 -0.00071 0.00019 -0.00127
H20 0.00010 -0.00012 -0.00025
H21 0.00012 -0.00003 0.00097
H22 -0.00019 0.00005 -0.00009
H23 -0.00015 -0.00008 -0.00005
H24 0.00008 -0.00002 0.00002
H25 0.00097 0.00087 0.00035
H26 0.00001 -0.00005 0.00002
H27 0.04010 0.08988 0.08017
H28 -0.00015 -0.00001 0.00001
H29 0.00021 -0.00173 0.00919
H30 0.00022 -0.00005 -0.00003
H31 0.00056 -0.00078 0.00016
H32 -0.00667 0.19945 0.25434
H33 0.00008 0.00013 -0.00004
H34 -0.00014 0.00158 -0.00960
H35 -0.00014 0.00004 -0.00019
H36 -0.04008 -0.09074 -0.08089
H37 0.00017 0.00030 -0.00105
H38 -0.00003 -0.00004 0.00002
H39 0.00636 -0.20105 -0.25536
H40 0.00008 -0.00026 -0.00016
H41 -0.00004 0.00002 0.00011
H42 -0.00074 -0.00053 0.00129
Sc1 -0.00010 0.00152 0.00320
Sc2 -0.00029 0.00010 -0.00002
Sc3 -0.00006 0.00031 0.00013
Sc4 0.00020 0.00013 -0.00004
Sc5 -0.00035 0.00032 -0.00001
Sc6 0.00001 0.00060 -0.00045
Sc7 0.00004 0.00002 0.00012
Sc8 0.00001 0.00020 0.00015
Sc9 0.00005 -0.00025 -0.00019
Sc10 -0.00024 0.00019 0.00003
Sb1 -0.00012 -0.00050 0.00030
Sb2 -0.00020 -0.00003 0.00030
Sb3 -0.00007 -0.00020 0.00015
Sb4 -0.00010 -0.00005 0.00044

H39 moved by -0.00353 -0.01458 0.00015
H1 -0.00030 -0.00014 0.00000
H2 -0.00012 -0.00010 0.00004
H3 -0.00012 0.00006 -0.00004
H4 -0.00002 0.00020 0.00130
H5 -0.00016 -0.00003 0.00019
H6 0.00534 0.00707 0.00492
H7 0.00010 0.00005 0.00000
H8 -0.00069 0.00165 -0.00774
H9 0.00016 -0.00012 -0.00006
H10 -0.00330 0.00184 -0.00110
H11 0.00060 -0.00070 0.00152
H12 0.00028 -0.00019 0.00006
H13 0.00041 -0.00244 0.00737
H14 0.00093 0.00018 -0.00081
H15 -0.00469 -0.00749 -0.00559
H16 0.00347 -0.00152 0.00006
H17 -0.00016 -0.00006 -0.00050
H18 -0.00039 0.00111 -0.00096
H19 -0.00070 0.00019 -0.00126
H20 0.00009 -0.00027 0.00003
H21 -0.00014 0.00015 0.00058
H22 -0.00018 0.00006 -0.00006
H23 -0.00015 -0.00008 -0.00005
H24 0.00009 -0.00002 0.00005
H25 0.00094 0.00063 0.00119
H26 0.00000 -0.00009 0.00005
H27 0.04006 0.08936 0.07946
H28 -0.00014 0.00000 0.00003
H29 0.00027 -0.00186 0.00850
H30 0.00019 0.00000 -0.00001
H31 0.00024 -0.00109 -0.00051
H32 0.00324 -0.20046 -0.24017
H33 0.00008 0.00013 -0.00003
H34 0.00009 0.00131 -0.00918
H35 -0.00014 0.00006 -0.00020
H36 -0.04060 -0.09088 -0.08028
H37 0.00020 0.00034 -0.00090
H38 -0.00003 -0.00004 0.00004
H39 -0.00283 0.20156 0.24089
H40 0.00008 -0.00027 -0.00017
H41 -0.00005 -0.00010 0.00016
H42 -0.00071 -0.00025 0.00096
Sc1 -0.00011 0.00157 0.00316
Sc2 -0.00030 0.00016 -0.00012
Sc3 -0.00027 0.00021 -0.00046
Sc4 0.00019 0.00012 0.00000
Sc5 -0.00036 0.00036 -0.00009
Sc6 0.00001 0.00062 -0.00044
Sc7 0.00006 0.00010 0.00014
Sc8 0.00017 0.00006 -0.00038
Sc9 0.00007 -0.00027 -0.00016
Sc10 -0.00018 0.00016 0.00011
Sb1 -0.00011 -0.00052 0.00041
Sb2 -0.00013 -0.00002 0.00020
Sb3 -0.00007 -0.00016 0.00021
Sb4 -0.00018 -0.00018 -0.00037

H39 moved by -0.00009 0.00230 0.01482
H1 -0.00031 -0.00014 -0.00010
H2 -0.00013 -0.00011 0.00007
H3 -0.00012 0.00005 -0.00006
H4 -0.00027 0.00044 0.00073
H5 -0.00016 -0.00003 0.00015
H6 0.00518 0.00773 0.00526
H7 0.00009 0.00007 0.00000
H8 -0.00067 0.00180 -0.00811
H9 0.00012 -0.00022 -0.00010
H10 -0.00336 0.00187 -0.00121
H11 0.00033 -0.00059 0.00145
H12 0.00028 -0.00021 0.00004
H13 0.00055 -0.00240 0.00788
H14 0.00096 0.00019 -0.00087
H15 -0.00489 -0.00750 -0.00570
H16 0.00355 -0.00163 0.00001
H17 -0.00023 -0.00006 -0.00046
H18 -0.00026 0.00107 -0.00083
H19 -0.00072 0.00020 -0.00131
H20 0.00008 -0.00020 -0.00033
H21 0.00022 -0.00008 0.00118
H22 -0.00019 0.00005 -0.00014
H23 -0.00014 -0.00008 -0.00004
H24 0.00010 0.00000 0.00003
H25 0.00107 0.00086 0.00058
H26 0.00002 -0.00003 0.00000
H27 0.04022 0.08995 0.08003
H28 -0.00014 0.00002 0.00004
H29 0.00021 -0.00174 0.00892
H30 0.00022 -0.00006 -0.00008
H31 0.00062 -0.00050 0.00012
H32 -0.00793 0.30365 0.37025
H33 0.00008 0.00011 -0.00003
H34 0.00006 0.00133 -0.00954
H35 -0.00013 0.00007 -0.00021
H36 -0.04049 -0.09110 -0.08078
H37 0.00031 0.00015 -0.00070
H38 0.00002 -0.00006 0.00006
H39 0.00784 -0.30478 -0.37299
H40 0.00008 -0.00027 -0.00016
H41 -0.00003 0.00003 0.00000
H42 -0.00090 -0.00050 0.00147
Sc1 -0.00009 0.00162 0.00329
Sc2 -0.00016 -0.00003 -0.00001
Sc3 0.00001 0.00041 0.00032
Sc4 0.00021 0.00007 -0.00002
Sc5 -0.00034 0.00040 -0.00001
Sc6 0.00001 0.00065 -0.00045
Sc7 -0.00014 -0.00011 0.00023
Sc8 -0.00004 0.00030 0.00041
Sc9 0.00005 -0.00030 -0.00017
Sc10 -0.00026 0.00036 0.00005
Sb1 -0.00013 -0.00044 0.00029
Sb2 -0.00013 -0.00005 0.00015
Sb3 -0.00003 -0.00017 0.00011
Sb4 -0.00006 -0.00005 0.00128

H39 moved by 0.00009 -0.00230 -0.01482
H1 -0.00030 -0.00015 0.00004
H2 -0.00011 -0.00009 0.00003
H3 -0.00011 0.00006 -0.00005
H4 0.00002 0.00015 0.00111
H5 -0.00017 -0.00001 0.00021
H6 0.00547 0.00710 0.00496
H7 0.00010 0.00002 -0.00002
H8 -0.00049 0.00195 -0.00789
H9 0.00016 -0.00010 -0.00002
H10 -0.00327 0.00181 -0.00096
H11 0.00067 -0.00073 0.00146
H12 0.00029 -0.00017 0.00006
H13 0.00047 -0.00242 0.00775
H14 0.00091 0.00017 -0.00076
H15 -0.00481 -0.00754 -0.00566
H16 0.00349 -0.00151 -0.00003
H17 -0.00009 -0.00005 -0.00055
H18 -0.00035 0.00117 -0.00098
H19 -0.00068 0.00018 -0.00122
H20 0.00011 -0.00019 0.00011
H21 -0.00023 0.00020 0.00038
H22 -0.00018 0.00006 -0.00002
H23 -0.00016 -0.00007 -0.00006
H24 0.00008 -0.00004 0.00005
H25 0.00085 0.00065 0.00094
H26 -0.00001 -0.00011 0.00008
H27 0.03994 0.08929 0.07962
H28 -0.00014 -0.00003 0.00000
H29 0.00028 -0.00186 0.00877
H30 0.00019 0.00001 0.00004
H31 0.00018 -0.00139 -0.00047
H32 0.00712 -0.27449 -0.34900
H33 0.00008 0.00015 -0.00004
H34 -0.00011 0.00156 -0.00925
H35 -0.00014 0.00003 -0.00019
H36 -0.04017 -0.09052 -0.08040
H37 0.00005 0.00051 -0.00127
H38 -0.00009 -0.00002 0.00000
H39 -0.00694 0.27514 0.35148
H40 0.00008 -0.00025 -0.00017
H41 -0.00005 -0.00011 0.00027
H42 -0.00055 -0.00029 0.00078
Sc1 -0.00012 0.00146 0.00307
Sc2 -0.00043 0.00028 -0.00013
Sc3 -0.00033 0.00011 -0.00064
Sc4 0.00018 0.00019 -0.00002
Sc5 -0.00036 0.00028 -0.00009
Sc6 0.00000 0.00056 -0.00045
Sc7 0.00023 0.00022 0.00003
Sc8 0.00021 -0.00004 -0.00063
Sc9 0.00008 -0.00022 -0.00018
Sc10 -0.00017 0.00000 0.00009
Sb1 -0.00009 -0.00058 0.00042
Sb2 -0.00021 0.00000 0.00036
Sb3 -0.00011 -0.00018 0.00025
Sb4 -0.00022 -0.00018 -0.00122

H40 moved by 0.01500 0.00001 -0.00037
H1 -0.00006 -0.00026 -0.00012
H2 0.00193 0.00195 0.00091
H3 -0.00004 -0.00014 -0.00025
H4 -0.00014 0.00031 0.00092
H5 -0.00029 0.00000 0.00029
H6 0.00531 0.00743 0.00512
H7 0.00017 -0.00107 0.00020
H8 -0.00058 0.00188 -0.00800
H9 0.00040 0.00002 0.00072
H10 -0.00390 0.00230 -0.00105
H11 0.00050 -0.00064 0.00145
H12 0.00533 -0.00045 -0.00129
H13 0.00051 -0.00242 0.00782
H14 0.00021 -0.00009 -0.00115
H15 -0.00485 -0.00753 -0.00568
H16 0.00390 -0.00162 0.00031
H17 0.00503 0.00041 0.00326
H18 -0.00031 0.00111 -0.00090
H19 0.00350 -0.00108 -0.00188
H20 0.00018 -0.00021 -0.00012
H21 0.00001 0.00009 0.00076
H22 -0.00033 0.00029 0.00000
H23 0.00348 -0.00475 -0.00097
H24 0.00065 -0.00032 -0.00006
H25 0.00095 0.00073 0.00077
H26 0.00007 -0.00012 0.00004
H27 0.04009 0.08964 0.07981
H28 -0.00112 -0.00046 0.00013
H29 0.00024 -0.00180 0.00885
H30 0.00035 -0.00026 -0.00076
H31 0.00040 -0.00097 -0.00019
H32 -0.00005 -0.00023 -0.00039
H33 -0.00019 0.00031 -0.00026
H34 -0.00003 0.00145 -0.00940
H35 -0.00007 0.00169 -0.00037
H36 -0.04033 -0.09081 -0.08058
H37 0.00017 0.00036 -0.00100
H38 0.00231 -0.00029 -0.00513
H39 0.00010 -0.00004 0.00023
H40 -0.10976 0.00167 -0.00172
H41 0.00000 -0.00004 0.00012
H42 -0.00071 -0.00040 0.00114
Sc1 0.04266 0.00153 -0.01934
Sc2 -0.00001 0.00117 -0.00101
Sc3 -0.00038 0.00012 -0.00038
Sc4 0.00167 -0.00096 0.00064
Sc5 -0.00226 0.00020 0.00012
Sc6 0.03321 0.00134 0.02835
Sc7 0.00075 -0.00042 0.00011
Sc8 -0.00012 0.00015 0.00031
Sc9 -0.00004 0.00044 -0.00057
Sc10 0.01009 0.00086 0.00072
Sb1 0.00252 -0.00055 -0.00084
Sb2 0.00018 0.00006 0.00055
Sb3 -0.00109 0.00056 -0.00023
Sb4 -0.00018 -0.00017 -0.00002

H40 moved by -0.01500 -0.00001 0.00037
H1 -0.00055 -0.00003 0.00005
H2 -0.00216 -0.00215 -0.00082
H3 -0.00020 0.00024 0.00013
H4 -0.00011 0.00027 0.00092
H5 -0.00004 -0.00005 0.00007
H6 0.00532 0.00742 0.00510
H7 0.00003 0.00117 -0.00025
H8 -0.00058 0.00187 -0.00800
H9 -0.00011 -0.00033 -0.00083
H10 -0.00275 0.00140 -0.00112
H11 0.00049 -0.00068 0.00147
H12 -0.00478 0.00005 0.00134
H13 0.00051 -0.00241 0.00781
H14 0.00167 0.00029 -0.00067
H15 -0.00485 -0.00750 -0.00568
H16 0.00314 -0.00152 -0.00031
H17 -0.00539 -0.00051 -0.00433
H18 -0.00030 0.00113 -0.00092
H19 -0.00492 0.00154 -0.00068
H20 0.00002 -0.00017 -0.00011
H21 -0.00002 0.00003 0.00080
H22 -0.00004 -0.00012 -0.00012
H23 -0.00377 0.00456 0.00087
H24 -0.00047 0.00028 0.00012
H25 0.00097 0.00078 0.00075
H26 -0.00006 -0.00002 0.00003
H27 0.04007 0.08962 0.07983
H28 0.00085 0.00038 -0.00007
H29 0.00024 -0.00180 0.00884
H30 0.00005 0.00021 0.00073
H31 0.00041 -0.00091 -0.00015
H32 -0.00005 -0.00023 -0.00039
H33 0.00035 -0.00002 0.00016
H34 -0.00003 0.00144 -0.00939
H35 -0.00021 -0.00157 -0.00004
H36 -0.04034 -0.09081 -0.08060
H37 0.00019 0.00030 -0.00096
H38 -0.00238 0.00022 0.00511
H39 0.00009 -0.00004 0.00023
H40 0.11080 -0.00284 -0.00253
H41 -0.00008 -0.00003 0.00015
H42 -0.00074 -0.00038 0.00111
Sc1 -0.04580 0.00184 0.02773
Sc2 -0.00061 -0.00091 0.00090
Sc3 0.00004 0.00040 0.00005
Sc4 -0.00128 0.00124 -0.00065
Sc5 0.00156 0.00048 -0.00019
Sc6 -0.03110 0.00013 -0.02729
Sc7 -0.00064 0.00052 0.00016
Sc8 0.00031 0.00011 -0.00055
Sc9 0.00016 -0.00098 0.00026
Sc10 -0.01050 -0.00032 -0.00018
Sb1 -0.00275 -0.00053 0.00154
Sb2 -0.00052 -0.00011 -0.00005
Sb3 0.00095 -0.00088 0.00048
Sb4 -0.00011 -0.00008 0.00011

H40 moved by 0.00353 0.01458 -0.00015
H1 -0.00020 -0.00013 -0.00010
H2 0.00365 0.00172 0.00025
H3 -0.00015 -0.00005 -0.00013
H4 -0.00013 0.00029 0.00092
H5 -0.00015 0.00019 -0.00039
H6 0.00535 0.00747 0.00516
H7 -0.00053 -0.00007 0.00043
H8 -0.00057 0.00187 -0.00801
H9 0.00087 0.00014 0.00061
H10 -0.00325 0.00183 -0.00106
H11 0.00047 -0.00061 0.00143
H12 0.00171 -0.00055 -0.00065
H13 0.00050 -0.00241 0.00784
H14 0.00041 0.00518 0.00699
H15 -0.00487 -0.00757 -0.00570
H16 0.00336 -0.00145 -0.00036
H17 -0.00100 -0.00075 -0.00109
H18 -0.00027 0.00108 -0.00087
H19 0.00040 -0.00060 -0.00158
H20 0.00014 -0.00016 -0.00005
H21 -0.00001 0.00006 0.00079
H22 -0.00028 0.00178 0.00075
H23 -0.00324 0.00163 0.00049
H24 -0.00014 0.00024 -0.00002
H25 0.00096 0.00074 0.00076
H26 0.00004 0.00010 -0.00007
H27 0.04006 0.08962 0.07983
H28 -0.00039 0.00281 -0.00295
H29 0.00026 -0.00180 0.00884
H30 -0.00029 0.00004 0.00028
H31 0.00031 -0.00084 -0.00005
H32 -0.00005 -0.00024 -0.00039
H33 0.00034 0.00118 -0.00117
H34 -0.00004 0.00145 -0.00940
H35 0.00060 0.00096 0.00024
H36 -0.04032 -0.09082 -0.08058
H37 0.00018 0.00027 -0.00090
H38 0.00149 -0.00060 -0.00317
H39 0.00009 -0.00003 0.00022
H40 -0.02461 -0.03913 -0.03314
H41 -0.00005 0.00014 0.00029
H42 -0.00072 -0.00041 0.00114
Sc1 0.00755 0.00848 0.00207
Sc2 0.00023 0.00067 0.00021
Sc3 -0.00052 0.00031 -0.00054
Sc4 0.00059 -0.00411 0.00090
Sc5 -0.00074 0.00155 0.00002
Sc6 0.00856 0.00655 0.01249
Sc7 -0.00010 -0.00021 0.00058
Sc8 0.00026 0.00016 -0.00029
Sc9 -0.00006 0.00033 0.00041
Sc10 0.00372 0.01378 0.02190
Sb1 0.00088 -0.00181 0.00007
Sb2 -0.00002 -0.00007 0.00004
Sb3 -0.00020 0.00259 -0.00382
Sb4 -0.00010 -0.00079 0.00050

H40 moved by -0.00353 -0.01458 0.00015
H1 -0.00041 -0.00015 0.00004
H2 -0.00397 -0.00195 -0.00017
H3 -0.00009 0.00016 0.00002
H4 -0.00012 0.00030 0.00093
H5 -0.00019 -0.00023 0.00074
H6 0.00528 0.00737 0.00507
H7 0.00068 0.00017 -0.00043
H8 -0.00059 0.00188 -0.00798
H9 -0.00059 -0.00046 -0.00074
H10 -0.00337 0.00184 -0.00112
H11 0.00053 -0.00071 0.00148
H12 -0.00114 0.00017 0.00076
H13 0.00052 -0.00241 0.00779
H14 0.00145 -0.00482 -0.00851
H15 -0.00482 -0.00746 -0.00566
H16 0.00366 -0.00169 0.00033
H17 0.00072 0.00064 0.00011
H18 -0.00034 0.00116 -0.00094
H19 -0.00183 0.00094 -0.00094
H20 0.00005 -0.00022 -0.00018
H21 -0.00001 0.00006 0.00077
H22 -0.00009 -0.00167 -0.00088
H23 0.00294 -0.00177 -0.00061
H24 0.00031 -0.00027 0.00010
H25 0.00096 0.00077 0.00076
H26 -0.00002 -0.00024 0.00014
H27 0.04010 0.08963 0.07982
H28 0.00009 -0.00276 0.00292
H29 0.00023 -0.00180 0.00884
H30 0.00071 -0.00009 -0.00032
H31 0.00049 -0.00103 -0.00029
H32 -0.00005 -0.00021 -0.00039
H33 -0.00017 -0.00092 0.00112
H34 -0.00001 0.00144 -0.00939
H35 -0.00083 -0.00088 -0.00060
H36 -0.04035 -0.09080 -0.08060
H37 0.00019 0.00039 -0.00105
H38 -0.00155 0.00052 0.00324
H39 0.00010 -0.00004 0.00024
H40 0.02451 0.03892 0.03384
H41 -0.00003 -0.00021 -0.00002
H42 -0.00073 -0.00038 0.00111
Sc1 -0.00748 -0.00531 0.00408
Sc2 -0.00080 -0.00041 -0.00037
Sc3 0.00019 0.00021 0.00022
Sc4 -0.00021 0.00423 -0.00097
Sc5 0.00002 -0.00088 -0.00013
Sc6 -0.00853 -0.00541 -0.01334
Sc7 0.00018 0.00033 -0.00033
Sc8 -0.00008 0.00010 0.00006
Sc9 0.00020 -0.00086 -0.00077
Sc10 -0.00415 -0.01362 -0.02275
Sb1 -0.00109 0.00079 0.00063
Sb2 -0.00032 0.00002 0.00047
Sb3 0.00006 -0.00295 0.00422
Sb4 -0.00019 0.00058 -0.00042

H40 moved by -0.00009 0.00230 0.01482
H1 -0.00021 0.00010 -0.00045
H2 0.00163 0.00063 -0.00122
H3 -0.00018 -0.00029 -0.00121
H4 -0.00013 0.00031 0.00091
H5 0.00005 0.00045 -0.00014
H6 0.00530 0.00740 0.00512
H7 0.00075 0.00063 -0.00175
H8 -0.00056 0.00188 -0.00801
H9 0.00164 0.00042 0.00073
H10 -0.00292 0.00175 -0.00117
H11 0.00052 -0.00067 0.00150
H12 0.00122 -0.00069 -0.00264
H13 0.00049 -0.00241 0.00784
H14 0.00019 0.00803 0.00526
H15 -0.00484 -0.00752 -0.00566
H16 0.00330 -0.00157 -0.00022
H17 0.00393 0.00039 0.00141
H18 -0.00034 0.00113 -0.00094
H19 0.00000 0.00356 -0.00242
H20 0.00013 0.00001 0.00005
H21 -0.00002 0.00002 0.00082
H22 -0.00018 0.00485 0.00229
H23 -0.00207 0.00214 -0.00115
H24 0.00014 0.00047 -0.00102
H25 0.00094 0.00077 0.00076
H26 -0.00029 0.00042 -0.00039
H27 0.04008 0.08959 0.07982
H28 -0.00025 -0.00158 -0.00082
H29 0.00026 -0.00180 0.00887
H30 -0.00094 0.00039 0.00127
H31 0.00029 -0.00074 0.00001
H32 -0.00005 -0.00025 -0.00040
H33 0.00005 0.00220 -0.00199
H34 -0.00004 0.00146 -0.00941
H35 -0.00091 0.00154 -0.00167
H36 -0.04035 -0.09081 -0.08057
H37 0.00017 0.00017 -0.00081
H38 -0.00240 -0.00007 0.00212
H39 0.00009 -0.00003 0.00023
H40 -0.00114 -0.04023 -0.10541
H41 -0.00004 0.00029 0.00063
H42 -0.00069 -0.00042 0.00117
Sc1 -0.02468 0.00647 0.02746
Sc2 -0.00018 0.00058 0.00268
Sc3 -0.00130 0.00047 -0.00101
Sc4 0.00004 -0.00312 0.00428
Sc5 -0.00077 0.00021 0.00375
Sc6 0.02127 0.00500 0.02654
Sc7 -0.00003 -0.00146 0.00278
Sc8 0.00119 0.00024 -0.00118
Sc9 0.00048 -0.00266 0.00341
Sc10 0.00181 0.01733 0.03804
Sb1 0.00098 -0.00172 -0.00033
Sb2 -0.00065 0.00023 0.00023
Sb3 -0.00107 -0.00264 0.00122
Sb4 0.00030 -0.00085 0.00079

H40 moved by 0.00009 -0.00230 -0.01482
H1 -0.00041 -0.00039 0.00040
H2 -0.00180 -0.00080 0.00134
H3 -0.00005 0.00040 0.00111
H4 -0.00012 0.00028 0.00093
H5 -0.00039 -0.00051 0.00051
H6 0.00534 0.00745 0.00510
H7 -0.00053 -0.00054 0.00173
H8 -0.00060 0.00187 -0.00798
H9 -0.00139 -0.00074 -0.00084
H10 -0.00369 0.00193 -0.00100
H11 0.00048 -0.00064 0.00141
H12 -0.00065 0.00031 0.00274
H13 0.00052 -0.00241 0.00779
H14 0.00167 -0.00756 -0.00686
H15 -0.00486 -0.00751 -0.00570
H16 0.00373 -0.00157 0.00021
H17 -0.00425 -0.00051 -0.00240
H18 -0.00028 0.00111 -0.00087
H19 -0.00138 -0.00316 -0.00011
H20 0.00006 -0.00039 -0.00028
H21 0.00001 0.00010 0.00074
H22 -0.00019 -0.00483 -0.00250
H23 0.00167 -0.00221 0.00109
H24 0.00004 -0.00051 0.00112
H25 0.00098 0.00074 0.00076
H26 0.00031 -0.00057 0.00047
H27 0.04008 0.08966 0.07983
H28 -0.00004 0.00158 0.00090
H29 0.00023 -0.00179 0.00882
H30 0.00138 -0.00045 -0.00131
H31 0.00051 -0.00113 -0.00035
H32 -0.00006 -0.00020 -0.00037
H33 0.00011 -0.00198 0.00195
H34 -0.00001 0.00143 -0.00937
H35 0.00060 -0.00146 0.00127
H36 -0.04032 -0.09081 -0.08061
H37 0.00020 0.00048 -0.00114
H38 0.00235 -0.00002 -0.00204
H39 0.00010 -0.00005 0.00023
H40 0.00123 0.04148 0.10738
H41 -0.00004 -0.00037 -0.00037
H42 -0.00076 -0.00036 0.00108
Sc1 0.02359 -0.00332 -0.02100
Sc2 -0.00040 -0.00033 -0.00286
Sc3 0.00100 0.00004 0.00069
Sc4 0.00035 0.00345 -0.00435
Sc5 0.00007 0.00046 -0.00393
Sc6 -0.02013 -0.00374 -0.02708
Sc7 0.00012 0.00160 -0.00256
Sc8 -0.00103 0.00002 0.00096
Sc9 -0.00036 0.00214 -0.00378
Sc10 -0.00245 -0.01905 -0.04070
Sb1 -0.00119 0.00072 0.00106
Sb2 0.00031 -0.00028 0.00029
Sb3 0.00092 0.00229 -0.00085
Sb4 -0.00058 0.00064 -0.00073

H41 moved by 0.01500 0.00001 -0.00037
H1 0.00195 -0.00026 -0.00013
H2 -0.00007 -0.00014 0.00010
H3 -0.00033 -0.00030 0.00032
H4 -0.00080 0.00125 0.00072
H5 0.00229 0.00048 -0.00308
H6 0.00534 0.00743 0.00509
H7 0.00025 0.00007 0.00006
H8 -0.00037 0.00189 -0.00800
H9 0.00050 -0.00090 -0.00132
H10 -0.00332 0.00185 -0.00108
H11 0.00048 -0.00065 0.00145
H12 0.00027 -0.00016 0.00010
H13 0.00035 -0.00243 0.00783
H14 0.00095 0.00018 -0.00080
H15 -0.00488 -0.00753 -0.00566
H16 0.00352 -0.00157 -0.00001
H17 -0.00011 -0.00012 -0.00051
H18 -0.00030 0.00112 -0.00091
H19 -0.00070 0.00019 -0.00125
H20 0.00473 -0.00040 -0.00023
H21 0.00131 0.00008 0.00032
H22 -0.00087 -0.00006 -0.00082
H23 -0.00019 -0.00002 -0.00006
H24 0.00014 -0.00002 0.00007
H25 0.00054 -0.00039 0.00124
H26 0.00250 -0.00091 0.00387
H27 0.04007 0.08962 0.07986
H28 -0.00025 0.00039 -0.00021
H29 0.00028 -0.00181 0.00884
H30 0.00043 0.00060 0.00146
H31 0.00040 -0.00093 -0.00017
H32 -0.00006 -0.00023 -0.00041
H33 -0.00001 0.00016 -0.00014
H34 -0.00013 0.00146 -0.00937
H35 -0.00018 0.00008 -0.00020
H36 -0.04032 -0.09079 -0.08062
H37 0.00018 0.00032 -0.00097
H38 -0.00006 0.00006 0.00007
H39 0.00008 -0.00003 0.00024
H40 0.00012 -0.00029 -0.00018
H41 -0.05787 -0.00137 0.00058
H42 0.00072 -0.00042 0.00138
Sc1 -0.00013 0.00158 0.00307
Sc2 -0.00264 0.00014 -0.00028
Sc3 0.01435 -0.00677 -0.00641
Sc4 0.00014 0.00016 -0.00008
Sc5 -0.00092 0.00000 -0.00016
Sc6 0.00000 0.00060 -0.00049
Sc7 0.01144 -0.00032 0.00022
Sc8 0.01679 0.01068 0.00520
Sc9 0.00015 -0.00044 -0.00019
Sc10 0.00034 0.00063 0.00039
Sb1 -0.00006 -0.00051 0.00035
Sb2 0.00452 -0.00280 0.00106
Sb3 -0.00015 -0.00017 0.00012
Sb4 -0.00042 0.00168 -0.00025

H41 moved by -0.01500 -0.00001 0.00037
H1 -0.00256 -0.00003 0.00008
H2 -0.00017 -0.00006 0.00000
H3 0.00008 0.00040 -0.00043
H4 0.00055 -0.00067 0.00113
H5 -0.00264 -0.00053 0.00349
H6 0.00530 0.00741 0.00514
H7 -0.00006 0.00003 -0.00007
H8 -0.00080 0.00187 -0.00799
H9 -0.00019 0.00057 0.00122
H10 -0.00331 0.00184 -0.00109
H11 0.00051 -0.00066 0.00146
H12 0.00029 -0.00022 0.00000
H13 0.00066 -0.00239 0.00781
H14 0.00092 0.00018 -0.00083
H15 -0.00482 -0.00750 -0.00570
H16 0.00352 -0.00157 -0.00001
H17 -0.00022 0.00001 -0.00050
H18 -0.00032 0.00112 -0.00090
H19 -0.00071 0.00019 -0.00127
H20 -0.00454 0.00000 -0.00003
H21 -0.00133 0.00005 0.00124
H22 0.00048 0.00001 0.00033
H23 -0.00011 -0.00013 -0.00004
H24 0.00004 -0.00002 0.00001
H25 0.00138 0.00189 0.00029
H26 -0.00246 0.00076 -0.00374
H27 0.04009 0.08963 0.07979
H28 -0.00002 -0.00040 0.00026
H29 0.00021 -0.00179 0.00885
H30 -0.00005 -0.00067 -0.00147
H31 0.00040 -0.00094 -0.00017
H32 -0.00004 -0.00022 -0.00037
H33 0.00018 0.00011 0.00006
H34 0.00008 0.00143 -0.00941
H35 -0.00010 0.00002 -0.00019
H36 -0.04035 -0.09083 -0.08056
H37 0.00019 0.00033 -0.00098
H38 -0.00001 -0.00013 -0.00001
H39 0.00012 -0.00005 0.00022
H40 0.00004 -0.00024 -0.00016
H41 0.05786 -0.00069 -0.00093
H42 -0.00216 -0.00035 0.00087
Sc1 -0.00009 0.00150 0.00329
Sc2 0.00205 0.00013 0.00012
Sc3 -0.01605 0.00833 0.00653
Sc4 0.00024 0.00009 0.00004
Sc5 0.00022 0.00066 0.00005
Sc6 0.00002 0.00061 -0.00040
Sc7 -0.01135 0.00034 0.00002
Sc8 -0.01532 -0.00935 -0.00510
Sc9 -0.00001 -0.00008 -0.00016
Sc10 -0.00076 -0.00020 -0.00020
Sb1 -0.00017 -0.00052 0.00036
Sb2 -0.00487 0.00280 -0.00055
Sb3 0.00001 -0.00018 0.00025
Sb4 0.00016 -0.00189 0.00033

H41 moved by 0.00353 0.01458 -0.00015
H1 0.00012 -0.00208 0.00247
H2 -0.00011 -0.00010 0.00029
H3 -0.00055 -0.00029 -0.00081
H4 -0.00033 0.00168 0.00053
H5 0.00291 -0.00055 -0.00196
H6 0.00534 0.00744 0.00510
H7 0.00012 -0.00014 -0.00029
H8 -0.00052 0.00191 -0.00808
H9 -0.00005 0.00075 0.00077
H10 -0.00332 0.00184 -0.00107
H11 0.00049 -0.00066 0.00145
H12 0.00029 -0.00013 0.00020
H13 0.00047 -0.00228 0.00808
H14 0.00094 0.00028 -0.00081
H15 -0.00488 -0.00755 -0.00567
H16 0.00353 -0.00158 -0.00001
H17 -0.00025 0.00001 -0.00060
H18 -0.00030 0.00112 -0.00089
H19 -0.00070 0.00028 -0.00129
H20 0.00142 -0.00039 0.00014
H21 0.00127 -0.00043 0.00048
H22 -0.00003 0.00207 0.00865
H23 -0.00010 0.00002 0.00017
H24 0.00013 -0.00028 0.00038
H25 0.00078 0.00156 0.00041
H26 -0.00190 -0.00111 -0.00041
H27 0.04009 0.08964 0.07982
H28 0.00020 -0.00011 -0.00089
H29 0.00025 -0.00183 0.00887
H30 0.00072 0.00113 0.00172
H31 0.00040 -0.00093 -0.00016
H32 -0.00006 -0.00025 -0.00048
H33 0.00008 0.00007 0.00055
H34 -0.00005 0.00149 -0.00944
H35 -0.00015 -0.00008 -0.00041
H36 -0.04034 -0.09083 -0.08058
H37 0.00018 0.00031 -0.00099
H38 0.00011 0.00217 -0.00064
H39 0.00010 0.00003 0.00029
H40 0.00009 -0.00009 0.00012
H41 -0.01481 -0.04078 -0.01373
H42 -0.00132 -0.00096 0.00114
Sc1 -0.00010 0.00159 0.00315
Sc2 -0.00093 0.00083 0.00008
Sc3 -0.00274 0.01396 -0.00229
Sc4 0.00018 0.00074 0.00023
Sc5 -0.00027 -0.00032 -0.00093
Sc6 0.00000 0.00049 -0.00032
Sc7 0.00266 -0.00161 0.00501
Sc8 0.01092 0.01827 0.00176
Sc9 0.00011 0.00027 0.00017
Sc10 -0.00041 -0.00119 -0.00055
Sb1 -0.00006 -0.00053 0.00021
Sb2 -0.00057 0.00331 0.00040
Sb3 -0.00015 -0.00023 0.00004
Sb4 0.00112 0.00407 0.00062

H41 moved by -0.00353 -0.01458 0.00015
H1 -0.00070 0.00177 -0.00247
H2 -0.00012 -0.00010 -0.00020
H3 0.00033 0.00041 0.00070
H4 0.00008 -0.00109 0.00130
H5 -0.00322 0.00051 0.00231
H6 0.00530 0.00740 0.00513
H7 0.00007 0.00024 0.00027
H8 -0.00064 0.00184 -0.00791
H9 0.00034 -0.00108 -0.00089
H10 -0.00331 0.00185 -0.00110
H11 0.00050 -0.00065 0.00147
H12 0.00027 -0.00025 -0.00009
H13 0.00054 -0.00253 0.00755
H14 0.00093 0.00008 -0.00081
H15 -0.00482 -0.00748 -0.00569
H16 0.00351 -0.00156 -0.00001
H17 -0.00008 -0.00013 -0.00041
H18 -0.00031 0.00112 -0.00092
H19 -0.00070 0.00010 -0.00124
H20 -0.00119 0.00001 -0.00038
H21 -0.00128 0.00055 0.00108
H22 -0.00036 -0.00208 -0.00892
H23 -0.00020 -0.00017 -0.00027
H24 0.00004 0.00024 -0.00029
H25 0.00113 -0.00006 0.00111
H26 0.00185 0.00095 0.00041
H27 0.04007 0.08961 0.07983
H28 -0.00050 0.00011 0.00093
H29 0.00023 -0.00176 0.00881
H30 -0.00031 -0.00118 -0.00173
H31 0.00041 -0.00094 -0.00018
H32 -0.00004 -0.00020 -0.00029
H33 0.00008 0.00019 -0.00063
H34 0.00000 0.00140 -0.00934
H35 -0.00012 0.00017 0.00002
H36 -0.04033 -0.09079 -0.08060
H37 0.00018 0.00034 -0.00097
H38 -0.00017 -0.00224 0.00070
H39 0.00009 -0.00010 0.00017
H40 0.00007 -0.00043 -0.00046
H41 0.01372 0.04036 0.01345
H42 -0.00012 0.00017 0.00111
Sc1 -0.00011 0.00150 0.00321
Sc2 0.00034 -0.00056 -0.00022
Sc3 0.00223 -0.01342 0.00195
Sc4 0.00020 -0.00049 -0.00027
Sc5 -0.00044 0.00097 0.00083
Sc6 0.00001 0.00072 -0.00058
Sc7 -0.00262 0.00136 -0.00431
Sc8 -0.00954 -0.01714 -0.00176
Sc9 0.00002 -0.00078 -0.00052
Sc10 -0.00001 0.00158 0.00074
Sb1 -0.00016 -0.00049 0.00050
Sb2 0.00027 -0.00338 0.00010
Sb3 0.00001 -0.00012 0.00033
Sb4 -0.00144 -0.00433 -0.00053

H41 moved by -0.00009 0.00230 0.01482
H1 -0.00034 0.00004 -0.00130
H2 -0.00025 -0.00014 0.00007
H3 0.00034 0.00009 0.00010
H4 -0.00005 -0.00140 0.00136
H5 -0.00169 0.00091 0.00037
H6 0.00526 0.00735 0.00504
H7 0.00010 -0.00001 -0.00011
H8 -0.00052 0.00146 -0.00743
H9 -0.00081 0.00053 -0.00027
H10 -0.00330 0.00184 -0.00110
H11 0.00051 -0.00067 0.00154
H12 0.00035 -0.00022 -0.00002
H13 0.00052 -0.00164 0.00829
H14 0.00088 0.00018 -0.00071
H15 -0.00480 -0.00745 -0.00560
H16 0.00351 -0.00154 0.00001
H17 -0.00025 0.00011 -0.00073
H18 -0.00033 0.00116 -0.00097
H19 -0.00063 0.00020 -0.00121
H20 0.00005 -0.00018 -0.00089
H21 -0.00167 0.00016 0.00137
H22 0.00060 0.00855 0.01390
H23 -0.00006 -0.00020 0.00001
H24 0.00013 -0.00012 -0.00029
H25 0.00112 -0.00107 0.00151
H26 0.00132 0.00125 0.00022
H27 0.04007 0.08953 0.07977
H28 -0.00065 -0.00002 0.00014
H29 0.00024 -0.00173 0.00869
H30 0.00110 0.00053 -0.00072
H31 0.00041 -0.00095 -0.00018
H32 -0.00008 -0.00025 -0.00020
H33 0.00010 -0.00012 0.00068
H34 -0.00001 0.00136 -0.00930
H35 -0.00014 -0.00014 0.00004
H36 -0.04032 -0.09072 -0.08054
H37 0.00018 0.00038 -0.00094
H38 0.00008 -0.00117 0.00025
H39 0.00012 -0.00006 0.00011
H40 0.00007 -0.00007 0.00036
H41 -0.00013 -0.02051 -0.04754
H42 0.00098 -0.00012 0.00162
Sc1 -0.00002 0.00156 0.00326
Sc2 -0.00043 -0.00017 0.00145
Sc3 -0.00763 0.00505 0.01219
Sc4 0.00065 -0.00002 -0.00008
Sc5 -0.00076 0.00133 0.00017
Sc6 -0.00014 0.00064 -0.00074
Sc7 0.00043 0.00525 0.00890
Sc8 0.00646 0.00440 0.01246
Sc9 -0.00040 -0.00038 -0.00026
Sc10 0.00022 -0.00228 -0.00168
Sb1 -0.00022 -0.00043 0.00049
Sb2 -0.00019 0.00068 -0.00064
Sb3 0.00000 -0.00017 0.00040
Sb4 0.00001 -0.00059 -0.00135

H41 moved by 0.00009 -0.00230 -0.01482
H1 -0.00027 -0.00031 0.00121
H2 0.00001 -0.00006 0.00002
H3 -0.00056 0.00001 -0.00022
H4 -0.00018 0.00201 0.00047
H5 0.00135 -0.00094 -0.00002
H6 0.00537 0.00749 0.00518
H7 0.00009 0.00011 0.00009
H8 -0.00064 0.00229 -0.00858
H9 0.00111 -0.00086 0.00014
H10 -0.00333 0.00185 -0.00107
H11 0.00049 -0.00064 0.00138
H12 0.00021 -0.00016 0.00012
H13 0.00049 -0.00320 0.00730
H14 0.00099 0.00018 -0.00092
H15 -0.00490 -0.00758 -0.00576
H16 0.00352 -0.00160 -0.00002
H17 -0.00008 -0.00022 -0.00029
H18 -0.00028 0.00108 -0.00084
H19 -0.00078 0.00018 -0.00132
H20 0.00014 -0.00020 0.00067
H21 0.00168 -0.00002 0.00018
H22 -0.00097 -0.00832 -0.01392
H23 -0.00024 0.00005 -0.00011
H24 0.00005 0.00008 0.00036
H25 0.00077 0.00261 -0.00001
H26 -0.00132 -0.00137 -0.00016
H27 0.04009 0.08972 0.07987
H28 0.00036 0.00001 -0.00010
H29 0.00025 -0.00186 0.00899
H30 -0.00070 -0.00060 0.00066
H31 0.00039 -0.00092 -0.00016
H32 -0.00002 -0.00020 -0.00058
H33 0.00006 0.00038 -0.00075
H34 -0.00004 0.00154 -0.00948
H35 -0.00014 0.00023 -0.00043
H36 -0.04035 -0.09090 -0.08064
H37 0.00018 0.00028 -0.00101
H38 -0.00014 0.00106 -0.00019
H39 0.00007 -0.00001 0.00035
H40 0.00008 -0.00045 -0.00069
H41 0.00010 0.02065 0.04735
H42 -0.00244 -0.00065 0.00062
Sc1 -0.00020 0.00153 0.00311
Sc2 -0.00015 0.00040 -0.00154
Sc3 0.00714 -0.00453 -0.01266
Sc4 -0.00025 0.00026 0.00004
Sc5 0.00005 -0.00064 -0.00024
Sc6 0.00015 0.00058 -0.00015
Sc7 -0.00033 -0.00551 -0.00789
Sc8 -0.00620 -0.00417 -0.01286
Sc9 0.00052 -0.00015 -0.00008
Sc10 -0.00063 0.00267 0.00186
Sb1 0.00000 -0.00059 0.00022
Sb2 -0.00016 -0.00074 0.00114
Sb3 -0.00014 -0.00019 -0.00004
Sb4 -0.00028 0.00035 0.00141

H42 moved by 0.01500 0.00001 -0.00037
H1 -0.00043 -0.00030 -0.00103
H2 -0.00015 -0.00010 0.00007
H3 -0.00010 0.00011 -0.00002
H4 -0.00006 0.00016 0.00051
H5 -0.00026 -0.00063 0.00037
H6 0.00524 0.00739 0.00514
H7 0.00010 0.00008 -0.00007
H8 -0.00048 0.00179 -0.00812
H9 0.00011 0.00040 0.00077
H10 -0.00330 0.00184 -0.00108
H11 0.00055 -0.00069 0.00151
H12 0.00031 -0.00024 -0.00004
H13 0.00064 -0.00259 0.00783
H14 0.00093 0.00016 -0.00082
H15 -0.00479 -0.00746 -0.00565
H16 0.00351 -0.00157 -0.00001
H17 -0.00007 -0.00006 -0.00056
H18 -0.00033 0.00113 -0.00093
H19 -0.00070 0.00018 -0.00129
H20 0.00453 0.00069 -0.00580
H21 0.00127 0.00012 0.00080
H22 0.00029 0.00012 0.00018
H23 -0.00011 -0.00010 -0.00006
H24 0.00001 0.00002 -0.00013
H25 0.31267 0.20767 0.00704
H26 0.00007 0.00011 -0.00007
H27 0.04001 0.08946 0.07947
H28 -0.00019 0.00006 0.00007
H29 0.00019 -0.00182 0.00879
H30 0.00030 -0.00019 -0.00027
H31 0.00039 -0.00095 -0.00015
H32 0.00008 0.00006 -0.00040
H33 0.00008 0.00008 0.00002
H34 0.00001 0.00137 -0.00949
H35 -0.00014 0.00002 -0.00016
H36 -0.04040 -0.09072 -0.08024
H37 0.00019 0.00034 -0.00099
H38 -0.00014 -0.00009 0.00003
H39 0.00024 -0.00009 0.00005
H40 0.00010 -0.00026 -0.00013
H41 0.00145 -0.00101 0.00203
H42 -0.32430 -0.20971 0.00645
Sc1 -0.00007 0.00155 0.00323
Sc2 -0.00024 -0.00006 0.00067
Sc3 0.00529 0.00112 -0.00834
Sc4 0.00030 0.00014 0.00002
Sc5 -0.00017 0.00070 0.00039
Sc6 -0.00002 0.00065 -0.00041
Sc7 0.00014 0.00044 -0.00022
Sc8 -0.00206 0.00045 0.00104
Sc9 -0.00004 -0.00030 -0.00018
Sc10 -0.00055 0.00011 -0.00002
Sb1 -0.00009 -0.00050 0.00036
Sb2 0.00024 0.00034 -0.00021
Sb3 -0.00012 -0.00019 0.00015
Sb4 0.00008 0.00076 -0.00011

H42 moved by -0.01500 -0.00001 0.00037
H1 -0.00019 0.00002 0.00096
H2 -0.00009 -0.00010 0.00002
H3 -0.00014 0.00000 -0.00010
H4 -0.00014 0.00041 0.00133
H5 -0.00007 0.00057 -0.00001
H6 0.00539 0.00745 0.00508
H7 0.00009 0.00002 0.00004
H8 -0.00068 0.00196 -0.00788
H9 0.00017 -0.00072 -0.00089
H10 -0.00333 0.00184 -0.00109
H11 0.00044 -0.00062 0.00140
H12 0.00025 -0.00014 0.00014
H13 0.00038 -0.00224 0.00781
H14 0.00094 0.00020 -0.00081
H15 -0.00490 -0.00757 -0.00571
H16 0.00352 -0.00157 0.00000
H17 -0.00026 -0.00005 -0.00046
H18 -0.00028 0.00111 -0.00088
H19 -0.00071 0.00020 -0.00124
H20 -0.00432 -0.00110 0.00556
H21 -0.00126 0.00001 0.00076
H22 -0.00066 -0.00002 -0.00034
H23 -0.00018 -0.00005 -0.00005
H24 0.00016 -0.00005 0.00021
H25 -0.33022 -0.22979 -0.00637
H26 -0.00006 -0.00024 0.00014
H27 0.04015 0.08979 0.08017
H28 -0.00009 -0.00007 -0.00003
H29 0.00029 -0.00178 0.00890
H30 0.00011 0.00013 0.00022
H31 0.00041 -0.00092 -0.00018
H32 -0.00018 -0.00051 -0.00039
H33 0.00009 0.00019 -0.00010
H34 -0.00006 0.00152 -0.00931
H35 -0.00014 0.00007 -0.00023
H36 -0.04027 -0.09090 -0.08092
H37 0.00018 0.00032 -0.00096
H38 0.00008 0.00001 0.00003
H39 -0.00004 0.00002 0.00041
H40 0.00006 -0.00027 -0.00020
H41 -0.00152 0.00091 -0.00173
H42 0.34208 0.23259 -0.00307
Sc1 -0.00014 0.00154 0.00313
Sc2 -0.00035 0.00032 -0.00079
Sc3 -0.00546 -0.00059 0.00779
Sc4 0.00009 0.00011 -0.00005
Sc5 -0.00053 -0.00002 -0.00047
Sc6 0.00004 0.00057 -0.00047
Sc7 -0.00004 -0.00033 0.00048
Sc8 0.00219 -0.00020 -0.00128
Sc9 0.00016 -0.00022 -0.00016
Sc10 0.00012 0.00025 0.00017
Sb1 -0.00013 -0.00052 0.00035
Sb2 -0.00055 -0.00038 0.00069
Sb3 -0.00002 -0.00017 0.00021
Sb4 -0.00037 -0.00099 0.00015

H42 moved by 0.00353 0.01458 -0.00015
H1 -0.00052 -0.00029 -0.00035
H2 -0.00012 -0.00014 0.00006
H3 -0.00011 0.00011 0.00001
H4 -0.00016 0.00066 0.00070
H5 -0.00029 -0.00076 0.00025
H6 0.00529 0.00743 0.00512
H7 0.00011 0.00002 -0.00004
H8 -0.00064 0.00194 -0.00797
H9 0.00009 -0.00001 0.00026
H10 -0.00330 0.00184 -0.00108
H11 0.00051 -0.00073 0.00152
H12 0.00033 -0.00022 -0.00005
H13 0.00047 -0.00239 0.00780
H14 0.00093 0.00015 -0.00081
H15 -0.00480 -0.00751 -0.00565
H16 0.00352 -0.00157 -0.00002
H17 -0.00002 -0.00014 -0.00064
H18 -0.00030 0.00115 -0.00093
H19 -0.00070 0.00016 -0.00128
H20 0.00429 -0.00066 -0.00414
H21 0.00054 -0.00049 0.00081
H22 0.00010 0.00005 0.00009
H23 -0.00014 -0.00010 -0.00005
H24 0.00004 -0.00005 0.00000
H25 0.27616 0.19387 0.00495
H26 0.00005 0.00009 0.00006
H27 0.04001 0.08947 0.07952
H28 -0.00015 0.00001 0.00008
H29 0.00024 -0.00181 0.00870
H30 0.00025 -0.00009 -0.00013
H31 0.00040 -0.00095 -0.00015
H32 0.00026 0.00035 -0.00051
H33 0.00007 0.00011 0.00001
H34 0.00000 0.00136 -0.00934
H35 -0.00014 0.00003 -0.00017
H36 -0.04028 -0.09076 -0.08009
H37 0.00019 0.00035 -0.00099
H38 -0.00018 -0.00017 0.00002
H39 0.00010 -0.00018 0.00010
H40 0.00007 -0.00027 -0.00019
H41 0.00028 -0.00082 0.00092
H42 -0.28225 -0.19765 0.00571
Sc1 -0.00005 0.00154 0.00327
Sc2 -0.00061 0.00035 0.00034
Sc3 0.00311 0.00334 -0.00731
Sc4 0.00024 0.00016 -0.00001
Sc5 -0.00051 0.00065 0.00016
Sc6 -0.00003 0.00064 -0.00038
Sc7 0.00053 0.00058 -0.00033
Sc8 -0.00180 -0.00001 0.00037
Sc9 0.00002 -0.00027 -0.00020
Sc10 -0.00021 0.00018 -0.00001
Sb1 -0.00010 -0.00050 0.00035
Sb2 -0.00073 0.00109 0.00134
Sb3 -0.00009 -0.00018 0.00019
Sb4 0.00009 0.00106 0.00009

H42 moved by -0.00353 -0.01458 0.00015
H1 -0.00010 0.00000 0.00029
H2 -0.00012 -0.00006 0.00004
H3 -0.00013 -0.00001 -0.00012
H4 -0.00008 -0.00006 0.00115
H5 -0.00004 0.00070 0.00011
H6 0.00535 0.00742 0.00510
H7 0.00008 0.00007 0.00001
H8 -0.00052 0.00182 -0.00802
H9 0.00020 -0.00031 -0.00037
H10 -0.00332 0.00185 -0.00110
H11 0.00049 -0.00058 0.00140
H12 0.00024 -0.00016 0.00015
H13 0.00055 -0.00243 0.00783
H14 0.00093 0.00021 -0.00081
H15 -0.00490 -0.00753 -0.00571
H16 0.00352 -0.00157 0.00000
H17 -0.00030 0.00003 -0.00039
H18 -0.00032 0.00109 -0.00088
H19 -0.00070 0.00022 -0.00125
H20 -0.00408 0.00029 0.00390
H21 -0.00057 0.00060 0.00075
H22 -0.00047 0.00005 -0.00025
H23 -0.00016 -0.00006 -0.00006
H24 0.00014 0.00001 0.00007
H25 -0.29732 -0.19671 -0.00390
H26 -0.00004 -0.00023 0.00002
H27 0.04015 0.08978 0.08012
H28 -0.00013 -0.00002 -0.00004
H29 0.00025 -0.00179 0.00899
H30 0.00016 0.00004 0.00009
H31 0.00040 -0.00091 -0.00019
H32 -0.00035 -0.00079 -0.00029
H33 0.00009 0.00015 -0.00008
H34 -0.00006 0.00153 -0.00945
H35 -0.00014 0.00007 -0.00023
H36 -0.04039 -0.09086 -0.08108
H37 0.00018 0.00031 -0.00096
H38 0.00011 0.00009 0.00003
H39 0.00010 0.00011 0.00035
H40 0.00008 -0.00025 -0.00014
H41 -0.00037 0.00073 -0.00065
H42 0.30386 0.20110 -0.00268
Sc1 -0.00016 0.00154 0.00310
Sc2 0.00001 -0.00008 -0.00047
Sc3 -0.00338 -0.00271 0.00674
Sc4 0.00015 0.00009 -0.00002
Sc5 -0.00020 0.00002 -0.00026
Sc6 0.00004 0.00057 -0.00050
Sc7 -0.00041 -0.00045 0.00059
Sc8 0.00196 0.00026 -0.00061
Sc9 0.00011 -0.00025 -0.00014
Sc10 -0.00021 0.00017 0.00015
Sb1 -0.00012 -0.00052 0.00035
Sb2 0.00037 -0.00112 -0.00082
Sb3 -0.00005 -0.00018 0.00017
Sb4 -0.00039 -0.00129 -0.00007

H42 moved by -0.00009 0.00230 0.01482
H1 -0.00025 -0.00021 -0.00007
H2 -0.00012 -0.00007 0.00022
H3 -0.00011 0.00009 -0.00002
H4 -0.00031 0.00040 0.00114
H5 -0.00015 -0.00084 0.00024
H6 0.00541 0.00742 0.00511
H7 0.00010 0.00002 -0.00002
H8 -0.00066 0.00194 -0.00789
H9 0.00040 0.00104 0.00133
H10 -0.00332 0.00185 -0.00110
H11 0.00050 -0.00061 0.00143
H12 0.00028 -0.00018 0.00006
H13 0.00047 -0.00230 0.00780
H14 0.00094 0.00017 -0.00079
H15 -0.00493 -0.00752 -0.00572
H16 0.00351 -0.00157 0.00000
H17 -0.00010 -0.00004 -0.00058
H18 -0.00032 0.00110 -0.00089
H19 -0.00070 0.00019 -0.00125
H20 -0.00104 -0.00119 0.00129
H21 -0.00012 -0.00005 0.00046
H22 -0.00002 -0.00011 0.00018
H23 -0.00013 -0.00012 0.00006
H24 0.00006 -0.00009 0.00005
H25 0.03988 0.02638 0.01582
H26 -0.00003 -0.00005 0.00011
H27 0.03975 0.08931 0.08014
H28 -0.00016 0.00000 0.00008
H29 0.00023 -0.00178 0.00873
H30 0.00022 0.00002 0.00000
H31 0.00042 -0.00091 -0.00020
H32 -0.00011 -0.00046 -0.00057
H33 0.00008 0.00009 0.00003
H34 -0.00002 0.00147 -0.00926
H35 -0.00014 0.00002 -0.00019
H36 -0.03983 -0.09003 -0.07951
H37 0.00017 0.00031 -0.00095
H38 -0.00011 0.00001 -0.00002
H39 0.00006 0.00012 0.00053
H40 0.00009 -0.00025 -0.00013
H41 0.00021 -0.00017 0.00069
H42 -0.03182 -0.02169 -0.02378
Sc1 -0.00008 0.00154 0.00315
Sc2 -0.00051 0.00043 0.00010
Sc3 -0.00645 -0.00455 0.00456
Sc4 0.00021 0.00022 -0.00006
Sc5 0.00003 0.00028 -0.00023
Sc6 -0.00001 0.00062 -0.00049
Sc7 0.00041 0.00018 0.00006
Sc8 -0.00026 -0.00037 -0.00017
Sc9 0.00003 -0.00022 -0.00022
Sc10 -0.00065 -0.00004 -0.00005
Sb1 -0.00009 -0.00049 0.00042
Sb2 -0.00057 0.00077 0.00074
Sb3 -0.00008 -0.00019 0.00021
Sb4 -0.00030 0.00007 -0.00061

H42 moved by 0.00009 -0.00230 -0.01482
H1 -0.00037 -0.00008 -0.00001
H2 -0.00012 -0.00013 -0.00011
H3 -0.00012 0.00001 -0.00009
H4 0.00005 0.00020 0.00070
H5 -0.00018 0.00076 0.00012
H6 0.00523 0.00743 0.00512
H7 0.00009 0.00008 0.00000
H8 -0.00051 0.00182 -0.00810
H9 -0.00011 -0.00134 -0.00142
H10 -0.00330 0.00184 -0.00107
H11 0.00049 -0.00071 0.00149
H12 0.00028 -0.00020 0.00004
H13 0.00055 -0.00253 0.00782
H14 0.00093 0.00019 -0.00083
H15 -0.00477 -0.00751 -0.00564
H16 0.00352 -0.00157 -0.00002
H17 -0.00023 -0.00007 -0.00043
H18 -0.00030 0.00114 -0.00092
H19 -0.00070 0.00020 -0.00127
H20 0.00131 0.00080 -0.00158
H21 0.00009 0.00016 0.00110
H22 -0.00035 0.00021 -0.00033
H23 -0.00016 -0.00003 -0.00016
H24 0.00011 0.00005 0.00003
H25 -0.03088 -0.01979 -0.01245
H26 0.00005 -0.00008 -0.00004
H27 0.04040 0.08993 0.07948
H28 -0.00012 -0.00002 -0.00003
H29 0.00025 -0.00182 0.00895
H30 0.00019 -0.00007 -0.00004
H31 0.00039 -0.00096 -0.00014
H32 0.00000 0.00001 -0.00020
H33 0.00008 0.00017 -0.00010
H34 -0.00003 0.00142 -0.00953
H35 -0.00014 0.00007 -0.00020
H36 -0.04085 -0.09160 -0.08170
H37 0.00020 0.00035 -0.00100
H38 0.00005 -0.00009 0.00008
H39 0.00014 -0.00020 -0.00008
H40 0.00006 -0.00027 -0.00020
H41 -0.00029 0.00008 -0.00041
H42 0.02353 0.01611 0.02341
Sc1 -0.00013 0.00154 0.00321
Sc2 -0.00007 -0.00018 -0.00024
Sc3 0.00590 0.00482 -0.00401
Sc4 0.00018 0.00003 0.00001
Sc5 -0.00073 0.00040 0.00013
Sc6 0.00003 0.00060 -0.00040
Sc7 -0.00031 -0.00006 0.00020
Sc8 0.00037 0.00063 -0.00006
Sc9 0.00010 -0.00030 -0.00013
Sc10 0.00022 0.00040 0.00019
Sb1 -0.00014 -0.00053 0.00029
Sb2 0.00023 -0.00080 -0.00023
Sb3 -0.00006 -0.00017 0.00016
Sb4 -0.00001 -0.00032 0.00065

Sc1 moved by 0.01500 0.00001 -0.00037
H1 -0.00026 -0.00088 -0.00064
H2 0.01130 -0.00083 0.00021
H3 0.00034 -0.00001 -0.00068
H4 -0.00009 0.00028 0.00092
H5 -0.00020 0.00001 0.00039
H6 0.00538 0.00744 0.00519
H7 0.00888 -0.00010 -0.00024
H8 -0.00056 0.00187 -0.00800
H9 0.00109 -0.00011 -0.00006
H10 -0.00336 0.00269 -0.00140
H11 0.00042 -0.00060 0.00141
H12 0.04387 0.00233 0.02114
H13 0.00049 -0.00240 0.00784
H14 0.01743 0.00536 0.00198
H15 -0.00491 -0.00754 -0.00578
H16 0.00483 -0.00253 0.00130
H17 0.00730 -0.00035 -0.00060
H18 -0.00019 0.00105 -0.00087
H19 0.01370 -0.00384 -0.00502
H20 0.00016 -0.00018 -0.00021
H21 -0.00003 0.00007 0.00078
H22 -0.00020 0.00109 0.00033
H23 0.00046 0.00092 -0.00006
H24 0.00168 -0.00020 0.00044
H25 0.00090 0.00072 0.00077
H26 -0.00027 -0.00014 -0.00008
H27 0.03999 0.08957 0.07969
H28 0.00031 0.00009 0.00086
H29 0.00027 -0.00181 0.00881
H30 -0.00001 -0.00007 0.00002
H31 0.00115 -0.00140 -0.00016
H32 -0.00004 -0.00023 -0.00040
H33 -0.00019 0.00017 -0.00060
H34 -0.00004 0.00145 -0.00938
H35 0.00002 0.00013 0.00027
H36 -0.04027 -0.09075 -0.08050
H37 0.00079 0.00067 -0.00141
H38 -0.00152 -0.00004 -0.00008
H39 0.00008 -0.00003 0.00024
H40 0.04580 -0.00360 -0.02537
H41 -0.00006 -0.00003 0.00022
H42 -0.00069 -0.00035 0.00114
Sc1 -0.23668 0.00133 0.01180
Sc2 0.00013 0.00019 -0.00027
Sc3 -0.00063 0.00032 -0.00017
Sc4 -0.00059 0.01200 -0.00620
Sc5 0.00300 0.00867 0.01289
Sc6 0.06121 0.00002 -0.00316
Sc7 0.00093 -0.00028 0.00028
Sc8 0.00041 0.00005 -0.00011
Sc9 0.00478 -0.01168 0.00482
Sc10 0.00334 -0.00892 -0.01256
Sb1 0.00613 0.00297 -0.00412
Sb2 -0.00034 0.00039 0.00039
Sb3 0.00477 -0.00251 0.00399
Sb4 -0.00024 -0.00045 -0.00004

Sc1 moved by -0.01500 -0.00001 0.00037
H1 -0.00035 0.00060 0.00058
H2 -0.01155 0.00065 -0.00012
H3 -0.00056 0.00009 0.00060
H4 -0.00016 0.00031 0.00093
H5 -0.00014 -0.00005 -0.00002
H6 0.00525 0.00740 0.00503
H7 -0.00869 0.00006 0.00037
H8 -0.00060 0.00188 -0.00799
H9 -0.00081 -0.00020 -0.00005
H10 -0.00326 0.00100 -0.00076
H11 0.00057 -0.00071 0.00150
H12 -0.04638 -0.00298 -0.02277
H13 0.00053 -0.00242 0.00779
H14 -0.01429 -0.00420 -0.00337
H15 -0.00479 -0.00749 -0.00558
H16 0.00220 -0.00062 -0.00131
H17 -0.00763 0.00025 -0.00037
H18 -0.00042 0.00119 -0.00094
H19 -0.01637 0.00504 0.00280
H20 0.00003 -0.00020 -0.00002
H21 0.00002 0.00005 0.00078
H22 -0.00019 -0.00097 -0.00048
H23 -0.00076 -0.00112 -0.00009
H24 -0.00151 0.00015 -0.00037
H25 0.00102 0.00079 0.00075
H26 0.00028 -0.00001 0.00016
H27 0.04016 0.08969 0.07996
H28 -0.00060 -0.00013 -0.00077
H29 0.00022 -0.00179 0.00887
H30 0.00042 0.00000 -0.00009
H31 -0.00034 -0.00047 -0.00019
H32 -0.00006 -0.00022 -0.00037
H33 0.00036 0.00007 0.00052
H34 -0.00001 0.00144 -0.00941
H35 -0.00031 0.00003 -0.00070
H36 -0.04040 -0.09088 -0.08068
H37 -0.00042 -0.00001 -0.00055
H38 0.00146 -0.00004 0.00010
H39 0.00011 -0.00004 0.00022
H40 -0.04264 0.00276 0.02318
H41 -0.00003 -0.00005 0.00005
H42 -0.00076 -0.00044 0.00110
Sc1 0.23650 0.00102 -0.00234
Sc2 -0.00072 0.00006 0.00013
Sc3 0.00030 0.00020 -0.00015
Sc4 0.00103 -0.01160 0.00609
Sc5 -0.00384 -0.00808 -0.01315
Sc6 -0.06122 0.00129 0.00216
Sc7 -0.00084 0.00036 -0.00002
Sc8 -0.00024 0.00022 -0.00010
Sc9 -0.00471 0.01134 -0.00522
Sc10 -0.00365 0.00918 0.01254
Sb1 -0.00661 -0.00421 0.00503
Sb2 -0.00001 -0.00043 0.00012
Sb3 -0.00463 0.00202 -0.00350
Sb4 -0.00003 0.00022 0.00012

Sc1 moved by 0.00353 0.01458 -0.00015
H1 -0.00013 -0.00065 0.00010
H2 0.00277 0.01648 0.00906
H3 0.00097 0.00082 0.00038
H4 -0.00011 0.00030 0.00091
H5 -0.00016 -0.00039 0.00068
H6 0.00526 0.00732 0.00491
H7 0.00214 0.02420 -0.00813
H8 -0.00058 0.00186 -0.00796
H9 0.00036 0.00062 -0.00126
H10 -0.00313 0.00209 -0.00127
H11 0.00054 -0.00083 0.00154
H12 0.01085 0.00704 0.00831
H13 0.00050 -0.00240 0.00775
H14 0.01306 0.01804 0.00432
H15 -0.00478 -0.00736 -0.00553
H16 0.00420 -0.00168 0.00076
H17 0.00143 0.00544 -0.00045
H18 -0.00032 0.00128 -0.00099
H19 -0.00486 0.01647 0.00284
H20 0.00010 -0.00021 -0.00004
H21 -0.00002 0.00009 0.00080
H22 -0.00041 -0.00026 0.00012
H23 0.00031 0.00009 0.00127
H24 -0.00009 -0.00243 0.00200
H25 0.00093 0.00075 0.00074
H26 0.00008 -0.00038 0.00047
H27 0.04003 0.08955 0.07953
H28 -0.00094 0.00065 0.00059
H29 0.00025 -0.00178 0.00877
H30 0.00028 -0.00075 -0.00014
H31 0.00057 -0.00327 -0.00146
H32 -0.00008 -0.00018 -0.00045
H33 0.00072 -0.00039 0.00111
H34 -0.00002 0.00143 -0.00936
H35 -0.00004 -0.00056 0.00089
H36 -0.04027 -0.09061 -0.08035
H37 0.00008 0.00256 -0.00189
H38 -0.00031 0.00053 -0.00086
H39 0.00015 -0.00007 0.00031
H40 0.01044 0.00585 -0.00216
H41 0.00000 -0.00001 0.00016
H42 -0.00071 -0.00038 0.00113
Sc1 -0.05568 -0.15785 0.00471
Sc2 -0.00059 -0.00009 -0.01097
Sc3 -0.00012 0.00090 0.00047
Sc4 0.00990 0.02561 -0.00559
Sc5 0.00853 0.00562 0.01129
Sc6 0.01281 -0.00583 -0.00692
Sc7 0.00008 0.00000 -0.00116
Sc8 0.00000 0.00022 -0.00018
Sc9 -0.00909 0.01438 -0.00107
Sc10 -0.00751 0.00106 0.00624
Sb1 0.00960 0.01330 -0.00772
Sb2 -0.00066 0.00058 0.00053
Sb3 -0.00664 0.01309 -0.00689
Sb4 0.00032 0.00008 0.00006

Sc1 moved by -0.00353 -0.01458 0.00015
H1 -0.00049 0.00035 -0.00019
H2 -0.00310 -0.01809 -0.01014
H3 -0.00118 -0.00073 -0.00044
H4 -0.00014 0.00028 0.00094
H5 -0.00017 0.00033 -0.00031
H6 0.00538 0.00752 0.00532
H7 -0.00198 -0.02211 0.00707
H8 -0.00058 0.00190 -0.00803
H9 -0.00008 -0.00095 0.00110
H10 -0.00350 0.00160 -0.00091
H11 0.00046 -0.00049 0.00138
H12 -0.01045 -0.00742 -0.00830
H13 0.00051 -0.00243 0.00788
H14 -0.00992 -0.01676 -0.00566
H15 -0.00492 -0.00768 -0.00583
H16 0.00283 -0.00147 -0.00078
H17 -0.00176 -0.00552 -0.00051
H18 -0.00029 0.00095 -0.00082
H19 0.00303 -0.01584 -0.00534
H20 0.00009 -0.00018 -0.00020
H21 0.00000 0.00004 0.00076
H22 0.00004 0.00034 -0.00028
H23 -0.00063 -0.00028 -0.00136
H24 0.00024 0.00240 -0.00197
H25 0.00099 0.00076 0.00079
H26 -0.00008 0.00023 -0.00039
H27 0.04013 0.08971 0.08013
H28 0.00062 -0.00068 -0.00050
H29 0.00024 -0.00182 0.00891
H30 0.00012 0.00069 0.00008
H31 0.00025 0.00140 0.00109
H32 -0.00002 -0.00027 -0.00032
H33 -0.00055 0.00061 -0.00117
H34 -0.00003 0.00146 -0.00943
H35 -0.00022 0.00068 -0.00130
H36 -0.04040 -0.09102 -0.08084
H37 0.00028 -0.00187 -0.00005
H38 0.00025 -0.00061 0.00090
H39 0.00005 0.00000 0.00015
H40 -0.01042 -0.00650 0.00197
H41 -0.00008 -0.00008 0.00010
H42 -0.00074 -0.00040 0.00112
Sc1 0.05522 0.15990 0.00332
Sc2 0.00000 0.00044 0.01068
Sc3 -0.00021 -0.00038 -0.00078
Sc4 -0.00923 -0.02517 0.00528
Sc5 -0.00930 -0.00491 -0.01145
Sc6 -0.01281 0.00716 0.00590
Sc7 0.00001 0.00011 0.00140
Sc8 0.00018 0.00003 -0.00004
Sc9 0.00905 -0.01474 0.00063
Sc10 0.00710 -0.00062 -0.00608
Sb1 -0.01032 -0.01519 0.00901
Sb2 0.00032 -0.00063 -0.00003
Sb3 0.00678 -0.01379 0.00753
Sb4 -0.00060 -0.00032 0.00002

Sc1 moved by -0.00009 0.00230 0.01482
H1 -0.00053 0.00006 -0.00032
H2 0.00016 0.00953 0.01533
H3 -0.00048 0.00048 0.00216
H4 -0.00011 0.00012 0.00090
H5 0.00023 -0.00018 0.00039
H6 0.00532 0.00724 0.00499
H7 -0.00007 -0.00937 0.01207
H8 -0.00058 0.00182 -0.00793
H9 0.00015 -0.00003 0.00011
H10 -0.00387 0.00259 -0.00074
H11 0.00059 -0.00087 0.00165
H12 0.02132 0.00529 0.02183
H13 0.00052 -0.00238 0.00770
H14 0.00891 0.00749 0.01002
H15 -0.00488 -0.00732 -0.00562
H16 0.00416 -0.00169 0.00061
H17 -0.00061 0.00027 -0.01116
H18 -0.00032 0.00128 -0.00114
H19 -0.00902 0.00877 0.01028
H20 0.00013 -0.00023 -0.00039
H21 -0.00005 0.00010 0.00081
H22 0.00014 -0.00059 0.00067
H23 -0.00015 -0.00095 0.00417
H24 -0.00076 -0.00018 0.00209
H25 0.00094 0.00062 0.00076
H26 -0.00037 -0.00027 0.00042
H27 0.04000 0.08946 0.07943
H28 0.00036 0.00030 0.00181
H29 0.00023 -0.00177 0.00871
H30 0.00019 -0.00062 -0.00052
H31 0.00046 -0.00687 -0.00083
H32 -0.00015 -0.00016 -0.00048
H33 0.00092 -0.00135 0.00273
H34 -0.00001 0.00140 -0.00936
H35 0.00008 -0.00070 0.00164
H36 -0.04018 -0.09049 -0.08049
H37 -0.00071 0.00413 -0.00512
H38 -0.00008 0.00107 0.00066
H39 0.00025 -0.00006 0.00036
H40 -0.02244 0.00551 0.02377
H41 -0.00014 -0.00003 0.00020
H42 -0.00068 -0.00031 0.00108
Sc1 0.00547 -0.02390 -0.11179
Sc2 -0.00024 -0.00996 0.00365
Sc3 -0.00036 0.00069 0.00008
Sc4 -0.00247 0.00810 -0.01038
Sc5 0.01910 0.01176 0.00963
Sc6 -0.00295 -0.00612 -0.00915
Sc7 -0.00013 -0.00075 -0.00176
Sc8 0.00022 0.00060 -0.00008
Sc9 0.00233 0.00211 -0.00797
Sc10 -0.01924 0.01312 0.01092
Sb1 -0.00762 -0.00920 0.01359
Sb2 -0.00026 -0.00001 -0.00137
Sb3 0.00739 -0.00702 0.01297
Sb4 -0.00009 -0.00054 -0.00152

Sc1 moved by 0.00009 -0.00230 -0.01482
H1 -0.00009 -0.00037 0.00025
H2 -0.00042 -0.01093 -0.01612
H3 0.00026 -0.00037 -0.00225
H4 -0.00014 0.00046 0.00095
H5 -0.00056 0.00012 -0.00001
H6 0.00531 0.00760 0.00524
H7 0.00025 0.00950 -0.01204
H8 -0.00058 0.00194 -0.00806
H9 0.00013 -0.00033 -0.00035
H10 -0.00276 0.00108 -0.00142
H11 0.00041 -0.00045 0.00127
H12 -0.02136 -0.00571 -0.02190
H13 0.00050 -0.00244 0.00793
H14 -0.00685 -0.00715 -0.01167
H15 -0.00482 -0.00771 -0.00573
H16 0.00286 -0.00145 -0.00062
H17 0.00028 -0.00045 0.00938
H18 -0.00029 0.00096 -0.00068
H19 0.00734 -0.00830 -0.01279
H20 0.00006 -0.00015 0.00015
H21 0.00003 0.00002 0.00075
H22 -0.00051 0.00066 -0.00084
H23 -0.00015 0.00076 -0.00424
H24 0.00092 0.00012 -0.00199
H25 0.00097 0.00089 0.00077
H26 0.00037 0.00012 -0.00034
H27 0.04016 0.08980 0.08021
H28 -0.00066 -0.00031 -0.00174
H29 0.00025 -0.00183 0.00898
H30 0.00022 0.00056 0.00048
H31 0.00035 0.00481 0.00047
H32 0.00005 -0.00029 -0.00030
H33 -0.00074 0.00158 -0.00278
H34 -0.00004 0.00149 -0.00943
H35 -0.00035 0.00079 -0.00202
H36 -0.04049 -0.09114 -0.08068
H37 0.00105 -0.00337 0.00302
H38 0.00002 -0.00117 -0.00063
H39 -0.00006 -0.00002 0.00011
H40 0.02344 -0.00612 -0.02442
H41 0.00006 -0.00004 0.00006
H42 -0.00077 -0.00047 0.00116
Sc1 -0.00572 0.02924 0.12150
Sc2 -0.00035 0.01033 -0.00399
Sc3 0.00005 -0.00016 -0.00036
Sc4 0.00285 -0.00779 0.01026
Sc5 -0.02007 -0.01131 -0.00999
Sc6 0.00294 0.00731 0.00809
Sc7 0.00022 0.00087 0.00201
Sc8 -0.00006 -0.00035 -0.00013
Sc9 -0.00219 -0.00263 0.00757
Sc10 0.01909 -0.01300 -0.01107
Sb1 0.00728 0.00798 -0.01284
Sb2 -0.00008 -0.00004 0.00189
Sb3 -0.00744 0.00653 -0.01258
Sb4 -0.00018 0.00031 0.00161

Sc2 moved by 0.01500 0.00001 -0.00037
H1 0.00384 -0.00043 -0.00025
H2 0.00075 0.00009 0.00035
H3 0.03899 -0.00383 -0.01857
H4 -0.00077 0.00067 0.00087
H5 0.02455 0.01069 -0.01277
H6 0.00532 0.00742 0.00512
H7 0.00933 -0.00006 -0.00031
H8 -0.00047 0.00187 -0.00798
H9 0.00016 -0.00056 -0.00091
H10 -0.00329 0.00182 -0.00108
H11 0.00049 -0.00066 0.00151
H12 0.00057 -0.00066 0.00009
H13 0.00043 -0.00240 0.00779
H14 0.00136 0.00044 -0.00070
H15 -0.00485 -0.00751 -0.00568
H16 0.00348 -0.00157 -0.00003
H17 0.00841 -0.00002 -0.00062
H18 -0.00030 0.00112 -0.00093
H19 -0.00039 -0.00017 -0.00137
H20 0.00258 -0.00041 0.00000
H21 0.00038 -0.00038 0.00037
H22 -0.00085 -0.00003 -0.00001
H23 0.00011 -0.00027 -0.00071
H24 0.01027 -0.00022 -0.00013
H25 0.00116 0.00104 0.00113
H26 0.02082 -0.00839 0.00839
H27 0.04008 0.08962 0.07983
H28 0.04237 0.00334 0.01766
H29 0.00036 -0.00179 0.00882
H30 -0.00002 0.00008 0.00064
H31 0.00040 -0.00093 -0.00016
H32 -0.00004 -0.00021 -0.00052
H33 -0.00092 0.00046 -0.00023
H34 -0.00014 0.00144 -0.00937
H35 -0.00132 0.00002 -0.00028
H36 -0.04034 -0.09080 -0.08057
H37 0.00019 0.00033 -0.00096
H38 -0.00126 -0.00008 0.00000
H39 0.00008 -0.00003 0.00036
H40 0.00039 0.00019 -0.00021
H41 -0.00238 -0.00011 -0.00006
H42 -0.00069 -0.00073 0.00095
Sc1 0.00032 0.00144 0.00313
Sc2 -0.23575 -0.00262 0.00656
Sc3 -0.00119 0.00983 -0.00387
Sc4 0.00388 0.00707 0.01266
Sc5 0.00087 0.00685 -0.00300
Sc6 0.00142 0.00080 -0.00033
Sc7 0.06052 0.00026 -0.00167
Sc8 0.00440 -0.00891 0.00387
Sc9 0.00299 -0.00618 -0.01148
Sc10 0.00170 -0.00591 0.00309
Sb1 0.00062 -0.00065 0.00032
Sb2 0.00230 -0.00038 0.00143
Sb3 -0.00075 -0.00042 0.00009
Sb4 -0.00019 0.00038 -0.00029

Sc2 moved by -0.01500 -0.00001 0.00037
H1 -0.00446 -0.00022 0.00028
H2 -0.00098 -0.00029 -0.00025
H3 -0.04210 0.00432 0.02014
H4 0.00052 -0.00010 0.00097
H5 -0.02301 -0.01001 0.01200
H6 0.00532 0.00743 0.00511
H7 -0.00914 0.00016 0.00030
H8 -0.00069 0.00188 -0.00802
H9 0.00009 0.00019 0.00077
H10 -0.00334 0.00186 -0.00109
H11 0.00051 -0.00066 0.00141
H12 0.00000 0.00030 -0.00003
H13 0.00059 -0.00243 0.00784
H14 0.00052 -0.00009 -0.00092
H15 -0.00485 -0.00753 -0.00567
H16 0.00355 -0.00157 0.00001
H17 -0.00874 0.00008 -0.00053
H18 -0.00031 0.00112 -0.00088
H19 -0.00103 0.00054 -0.00115
H20 -0.00239 0.00002 -0.00024
H21 -0.00039 0.00050 0.00120
H22 0.00049 0.00016 -0.00019
H23 -0.00042 0.00014 0.00060
H24 -0.01010 0.00015 0.00019
H25 0.00075 0.00047 0.00039
H26 -0.02256 0.00894 -0.00926
H27 0.04008 0.08963 0.07982
H28 -0.03961 -0.00305 -0.01614
H29 0.00013 -0.00180 0.00887
H30 0.00045 -0.00015 -0.00070
H31 0.00041 -0.00094 -0.00018
H32 -0.00006 -0.00024 -0.00026
H33 0.00108 -0.00015 0.00017
H34 0.00008 0.00145 -0.00941
H35 0.00104 0.00009 -0.00009
H36 -0.04033 -0.09083 -0.08061
H37 0.00017 0.00033 -0.00099
H38 0.00121 0.00001 0.00005
H39 0.00011 -0.00005 0.00010
H40 -0.00025 -0.00070 -0.00015
H41 0.00230 0.00008 0.00030
H42 -0.00075 -0.00005 0.00130
Sc1 -0.00053 0.00170 0.00318
Sc2 0.23501 0.00087 -0.00736
Sc3 0.00100 -0.00928 0.00339
Sc4 -0.00341 -0.00679 -0.01257
Sc5 -0.00155 -0.00631 0.00303
Sc6 -0.00141 0.00045 -0.00054
Sc7 -0.06052 0.00005 0.00172
Sc8 -0.00438 0.00920 -0.00421
Sc9 -0.00293 0.00568 0.01125
Sc10 -0.00214 0.00611 -0.00286
Sb1 -0.00085 -0.00037 0.00040
Sb2 -0.00283 0.00026 -0.00106
Sb3 0.00061 0.00007 0.00027
Sb4 0.00009 -0.00065 0.00027

Sc2 moved by 0.00353 0.01458 -0.00015
H1 0.00089 0.00089 0.00286
H2 -0.00073 -0.00336 0.00121
H3 0.00639 0.00575 -0.00123
H4 -0.00048 -0.00023 0.00054
H5 0.01954 0.01326 -0.01495
H6 0.00533 0.00740 0.00512
H7 0.00209 0.00904 -0.00219
H8 -0.00056 0.00176 -0.00800
H9 -0.00086 0.00008 -0.00222
H10 -0.00330 0.00184 -0.00111
H11 0.00050 -0.00066 0.00151
H12 -0.00082 -0.00056 -0.00036
H13 0.00049 -0.00230 0.00780
H14 0.00108 0.00062 -0.00082
H15 -0.00485 -0.00749 -0.00568
H16 0.00349 -0.00157 -0.00001
H17 0.00093 0.03265 -0.01241
H18 -0.00030 0.00112 -0.00093
H19 -0.00070 0.00067 -0.00153
H20 0.00074 -0.00178 0.00228
H21 0.00037 0.00009 0.00095
H22 -0.00028 0.00045 -0.00122
H23 0.00076 -0.00076 -0.00012
H24 0.00244 0.01614 0.00608
H25 0.00112 0.00062 0.00064
H26 -0.00856 0.00813 -0.00855
H27 0.04008 0.08962 0.07986
H28 0.01201 0.00756 0.00622
H29 0.00026 -0.00162 0.00885
H30 0.00108 -0.00169 -0.00063
H31 0.00040 -0.00091 -0.00016
H32 -0.00004 -0.00024 -0.00026
H33 0.00013 0.00068 0.00075
H34 -0.00004 0.00128 -0.00936
H35 -0.00027 0.00051 -0.00051
H36 -0.04034 -0.09079 -0.08061
H37 0.00020 0.00032 -0.00094
H38 -0.00003 0.00072 0.00014
H39 0.00009 -0.00006 0.00011
H40 0.00116 0.00015 0.00021
H41 -0.00060 0.00064 -0.00032
H42 -0.00090 -0.00021 0.00135
Sc1 -0.00018 0.00122 -0.00673
Sc2 -0.05728 -0.14207 0.01988
Sc3 0.01015 0.01041 -0.00813
Sc4 0.00956 0.00379 0.01128
Sc5 0.00750 0.02634 0.00234
Sc6 0.00027 0.00064 -0.00120
Sc7 0.01455 -0.00384 0.00232
Sc8 -0.00897 0.00718 -0.00352
Sc9 -0.00679 -0.00119 0.00521
Sc10 -0.00680 0.00901 0.00096
Sb1 -0.00023 -0.00115 0.00017
Sb2 0.00229 0.00138 0.00347
Sb3 -0.00007 -0.00117 0.00097
Sb4 -0.00190 0.00168 0.00066

Sc2 moved by -0.00353 -0.01458 0.00015
H1 -0.00148 -0.00036 -0.00318
H2 0.00049 0.00310 -0.00110
H3 -0.00656 -0.00565 0.00105
H4 0.00022 0.00081 0.00129
H5 -0.01921 -0.01331 0.01479
H6 0.00531 0.00744 0.00511
H7 -0.00188 -0.00888 0.00212
H8 -0.00060 0.00200 -0.00799
H9 0.00109 -0.00052 0.00213
H10 -0.00332 0.00184 -0.00106
H11 0.00050 -0.00066 0.00141
H12 0.00141 0.00019 0.00041
H13 0.00052 -0.00253 0.00784
H14 0.00079 -0.00029 -0.00080
H15 -0.00485 -0.00754 -0.00567
H16 0.00354 -0.00157 -0.00001
H17 -0.00116 -0.03542 0.01277
H18 -0.00031 0.00112 -0.00088
H19 -0.00071 -0.00031 -0.00100
H20 -0.00053 0.00137 -0.00242
H21 -0.00038 0.00003 0.00062
H22 -0.00009 -0.00032 0.00104
H23 -0.00105 0.00062 0.00000
H24 -0.00227 -0.01512 -0.00514
H25 0.00080 0.00089 0.00088
H26 0.00863 -0.00850 0.00867
H27 0.04008 0.08964 0.07979
H28 -0.01230 -0.00778 -0.00623
H29 0.00022 -0.00198 0.00884
H30 -0.00066 0.00161 0.00056
H31 0.00040 -0.00096 -0.00018
H32 -0.00006 -0.00021 -0.00052
H33 0.00005 -0.00040 -0.00083
H34 -0.00002 0.00161 -0.00942
H35 -0.00001 -0.00041 0.00014
H36 -0.04033 -0.09083 -0.08057
H37 0.00017 0.00033 -0.00101
H38 -0.00002 -0.00082 -0.00011
H39 0.00011 -0.00001 0.00035
H40 -0.00103 -0.00066 -0.00057
H41 0.00051 -0.00070 0.00056
H42 -0.00055 -0.00057 0.00091
Sc1 -0.00002 0.00184 0.01318
Sc2 0.05577 0.14434 -0.02112
Sc3 -0.01020 -0.00966 0.00747
Sc4 -0.00907 -0.00358 -0.01117
Sc5 -0.00830 -0.02570 -0.00207
Sc6 -0.00026 0.00062 0.00034
Sc7 -0.01441 0.00400 -0.00205
Sc8 0.00892 -0.00685 0.00307
Sc9 0.00689 0.00058 -0.00558
Sc10 0.00642 -0.00886 -0.00064
Sb1 0.00000 0.00014 0.00054
Sb2 -0.00292 -0.00182 -0.00326
Sb3 -0.00007 0.00082 -0.00059
Sb4 0.00177 -0.00214 -0.00069

Sc2 moved by -0.00009 0.00230 0.01482
H1 -0.00057 0.00200 0.00614
H2 -0.00099 -0.00115 0.00220
H3 -0.01703 0.00537 0.02302
H4 0.00033 -0.00018 0.00093
H5 -0.01710 -0.01081 0.01540
H6 0.00547 0.00757 0.00527
H7 0.00011 -0.00270 -0.00069
H8 -0.00057 0.00191 -0.00797
H9 0.00006 0.00255 0.00456
H10 -0.00342 0.00188 -0.00097
H11 0.00046 -0.00060 0.00137
H12 0.00120 0.00049 0.00273
H13 0.00050 -0.00246 0.00784
H14 -0.00114 0.00197 -0.00154
H15 -0.00499 -0.00766 -0.00584
H16 0.00373 -0.00162 0.00010
H17 -0.00013 -0.00639 0.00972
H18 -0.00026 0.00103 -0.00082
H19 0.00142 0.00202 -0.00211
H20 0.00011 0.00313 -0.00130
H21 -0.00034 0.00002 0.00093
H22 -0.00021 0.00120 0.00352
H23 0.00085 -0.00231 0.00238
H24 0.00019 0.00584 0.01198
H25 0.00025 0.00074 0.00102
H26 0.01525 -0.00959 0.01324
H27 0.04012 0.08976 0.07999
H28 0.01429 0.00397 0.02011
H29 0.00025 -0.00190 0.00873
H30 0.00053 0.00176 0.00566
H31 0.00036 -0.00098 -0.00021
H32 -0.00008 -0.00020 -0.00044
H33 0.00041 -0.00158 0.00303
H34 -0.00004 0.00152 -0.00945
H35 0.00006 0.00035 0.00046
H36 -0.04035 -0.09092 -0.08077
H37 0.00017 0.00030 -0.00108
H38 0.00017 -0.00103 0.00391
H39 0.00011 0.00001 0.00026
H40 -0.00064 0.00030 0.00257
H41 -0.00019 0.00029 0.00152
H42 -0.00003 -0.00011 0.00130
Sc1 -0.00019 -0.00943 0.00718
Sc2 0.00446 -0.00445 -0.13502
Sc3 -0.00568 -0.00675 -0.00015
Sc4 0.01889 0.01125 0.01279
Sc5 -0.00474 0.00316 -0.01585
Sc6 0.00002 -0.00161 -0.00363
Sc7 -0.00195 0.00114 -0.01565
Sc8 0.00456 -0.00638 0.00059
Sc9 -0.01809 0.01054 0.01402
Sc10 0.00309 -0.00248 -0.01252
Sb1 0.00003 -0.00073 0.00060
Sb2 0.00484 0.00783 0.01174
Sb3 0.00004 -0.00110 -0.00070
Sb4 -0.00364 0.00517 0.00993

Sc2 moved by 0.00009 -0.00230 -0.01482
H1 -0.00003 -0.00241 -0.00605
H2 0.00075 0.00094 -0.00211
H3 0.01610 -0.00519 -0.02275
H4 -0.00059 0.00076 0.00090
H5 0.01735 0.01100 -0.01503
H6 0.00517 0.00727 0.00495
H7 0.00012 0.00290 0.00240
H8 -0.00060 0.00185 -0.00803
H9 0.00022 -0.00287 -0.00470
H10 -0.00321 0.00181 -0.00120
H11 0.00053 -0.00072 0.00154
H12 -0.00064 -0.00088 -0.00264
H13 0.00051 -0.00236 0.00779
H14 0.00302 -0.00163 -0.00007
H15 -0.00471 -0.00737 -0.00552
H16 0.00330 -0.00152 -0.00011
H17 -0.00020 0.00639 -0.01073
H18 -0.00035 0.00121 -0.00100
H19 -0.00284 -0.00165 -0.00039
H20 0.00009 -0.00368 0.00117
H21 0.00034 0.00010 0.00064
H22 -0.00017 -0.00108 -0.00372
H23 -0.00115 0.00217 -0.00249
H24 0.00000 -0.00502 -0.01101
H25 0.00168 0.00077 0.00049
H26 -0.01563 0.00960 -0.01306
H27 0.04004 0.08949 0.07966
H28 -0.01413 -0.00394 -0.01986
H29 0.00023 -0.00170 0.00895
H30 -0.00011 -0.00185 -0.00572
H31 0.00044 -0.00088 -0.00013
H32 -0.00002 -0.00025 -0.00034
H33 -0.00024 0.00187 -0.00313
H34 -0.00001 0.00137 -0.00933
H35 -0.00034 -0.00025 -0.00082
H36 -0.04032 -0.09070 -0.08040
H37 0.00020 0.00035 -0.00086
H38 -0.00023 0.00095 -0.00388
H39 0.00008 -0.00008 0.00020
H40 0.00080 -0.00084 -0.00291
H41 0.00011 -0.00034 -0.00128
H42 -0.00143 -0.00068 0.00095
Sc1 -0.00002 0.01254 -0.00072
Sc2 -0.00506 0.00343 0.13101
Sc3 0.00553 0.00738 -0.00017
Sc4 -0.01828 -0.01088 -0.01249
Sc5 0.00406 -0.00241 0.01584
Sc6 0.00000 0.00288 0.00273
Sc7 0.00205 -0.00102 0.01611
Sc8 -0.00455 0.00679 -0.00084
Sc9 0.01799 -0.01096 -0.01403
Sc10 -0.00353 0.00288 0.01277
Sb1 -0.00021 -0.00025 0.00015
Sb2 -0.00560 -0.00826 -0.01159
Sb3 -0.00021 0.00074 0.00106
Sb4 0.00373 -0.00579 -0.01021

Sc3 moved by 0.01500 0.00001 -0.00037
H1 0.02251 0.00432 -0.01213
H2 0.00066 -0.00021 0.00011
H3 -0.00031 0.00022 0.00021
H4 0.00323 -0.00162 0.00263
H5 0.01146 0.00250 -0.00398
H6 0.00533 0.00745 0.00510
H7 0.00015 -0.00019 0.00046
H8 -0.00036 0.00157 -0.00822
H9 0.01041 0.00065 -0.00041
H10 -0.00334 0.00185 -0.00108
H11 0.00048 -0.00064 0.00147
H12 -0.00002 0.00019 0.00107
H13 0.00037 -0.00220 0.00807
H14 0.00107 0.00019 -0.00089
H15 -0.00487 -0.00755 -0.00565
H16 0.00352 -0.00159 -0.00001
H17 0.00079 -0.00079 -0.00022
H18 -0.00030 0.00110 -0.00091
H19 -0.00080 0.00020 -0.00114
H20 0.03199 0.00935 0.01064
H21 -0.00180 0.00129 0.00116
H22 0.00568 -0.00233 0.00283
H23 -0.00025 0.00004 0.00003
H24 0.00054 -0.00056 0.00129
H25 0.00148 0.00020 0.00733
H26 -0.00008 -0.00069 0.00150
H27 0.04008 0.08962 0.07986
H28 0.00067 -0.00012 -0.00011
H29 0.00045 -0.00222 0.00856
H30 0.00011 -0.00063 0.00030
H31 0.00040 -0.00092 -0.00017
H32 -0.00009 -0.00027 -0.00063
H33 0.00053 0.00068 -0.00193
H34 -0.00020 0.00182 -0.00926
H35 -0.00015 0.00028 -0.00046
H36 -0.04031 -0.09078 -0.08058
H37 0.00018 0.00031 -0.00097
H38 -0.00152 0.00072 -0.00046
H39 0.00015 0.00005 0.00038
H40 -0.00016 -0.00057 -0.00127
H41 0.01586 -0.00671 -0.00668
H42 0.00462 0.00173 -0.00554
Sc1 -0.00058 0.00169 0.00295
Sc2 -0.00151 0.01101 -0.00741
Sc3 -0.19877 -0.00209 0.00841
Sc4 -0.00143 0.00031 0.00007
Sc5 0.00241 -0.00677 -0.01204
Sc6 0.00061 0.00058 -0.00027
Sc7 0.00804 -0.01962 0.01260
Sc8 0.06443 0.00094 -0.00650
Sc9 0.00133 -0.00052 -0.00017
Sc10 0.00148 0.00760 0.01165
Sb1 0.00008 -0.00065 0.00042
Sb2 0.00763 -0.00910 0.00021
Sb3 0.00007 -0.00014 -0.00001
Sb4 0.00807 0.01104 -0.00025

Sc3 moved by -0.01500 -0.00001 0.00037
H1 -0.02513 -0.00492 0.01350
H2 -0.00089 0.00001 -0.00003
H3 0.00006 -0.00011 -0.00032
H4 -0.00346 0.00218 -0.00078
H5 -0.01180 -0.00206 0.00409
H6 0.00531 0.00739 0.00512
H7 0.00004 0.00028 -0.00048
H8 -0.00080 0.00218 -0.00777
H9 -0.01019 -0.00130 -0.00016
H10 -0.00329 0.00183 -0.00109
H11 0.00051 -0.00068 0.00144
H12 0.00058 -0.00057 -0.00097
H13 0.00065 -0.00262 0.00756
H14 0.00080 0.00017 -0.00074
H15 -0.00483 -0.00748 -0.00570
H16 0.00351 -0.00155 -0.00001
H17 -0.00112 0.00068 -0.00081
H18 -0.00031 0.00114 -0.00090
H19 -0.00060 0.00018 -0.00139
H20 -0.03412 -0.01058 -0.01183
H21 0.00176 -0.00115 0.00040
H22 -0.00504 0.00226 -0.00235
H23 -0.00005 -0.00018 -0.00013
H24 -0.00036 0.00052 -0.00122
H25 0.00054 0.00127 -0.00577
H26 0.00013 0.00050 -0.00141
H27 0.04008 0.08964 0.07979
H28 -0.00094 0.00011 0.00014
H29 0.00004 -0.00137 0.00912
H30 0.00028 0.00062 -0.00026
H31 0.00040 -0.00094 -0.00017
H32 -0.00001 -0.00018 -0.00015
H33 -0.00036 -0.00041 0.00183
H34 0.00014 0.00107 -0.00952
H35 -0.00012 -0.00018 0.00007
H36 -0.04036 -0.09084 -0.08060
H37 0.00018 0.00035 -0.00098
H38 0.00146 -0.00078 0.00048
H39 0.00004 -0.00012 0.00009
H40 0.00031 0.00004 0.00093
H41 -0.01454 0.00578 0.00676
H42 -0.00619 -0.00255 0.00777
Sc1 0.00036 0.00140 0.00343
Sc2 0.00087 -0.01076 0.00734
Sc3 0.20049 0.00428 -0.00983
Sc4 0.00182 -0.00006 -0.00011
Sc5 -0.00327 0.00747 0.01206
Sc6 -0.00059 0.00063 -0.00061
Sc7 -0.00780 0.01959 -0.01213
Sc8 -0.06435 -0.00081 0.00647
Sc9 -0.00120 0.00000 -0.00017
Sc10 -0.00174 -0.00715 -0.01130
Sb1 -0.00031 -0.00038 0.00029
Sb2 -0.00829 0.00932 0.00031
Sb3 -0.00019 -0.00022 0.00038
Sb4 -0.00812 -0.01093 0.00033

Sc3 moved by 0.00353 0.01458 -0.00015
H1 0.00742 0.01068 -0.00480
H2 0.00006 -0.00034 -0.00077
H3 -0.00048 0.00044 0.00085
H4 0.00102 0.00008 0.00175
H5 0.00208 0.05395 -0.03656
H6 0.00534 0.00747 0.00514
H7 0.00007 -0.00003 0.00055
H8 -0.00071 0.00222 -0.00798
H9 0.00268 0.01212 0.01790
H10 -0.00333 0.00185 -0.00107
H11 0.00049 -0.00065 0.00139
H12 0.00038 0.00005 0.00047
H13 0.00056 -0.00266 0.00790
H14 0.00098 0.00012 -0.00075
H15 -0.00487 -0.00757 -0.00570
H16 0.00352 -0.00160 -0.00002
H17 -0.00027 0.00064 0.00011
H18 -0.00030 0.00110 -0.00086
H19 -0.00073 0.00013 -0.00117
H20 0.02384 0.01556 0.00947
H21 -0.00077 0.00025 0.00043
H22 -0.00159 0.00737 -0.00063
H23 -0.00012 0.00003 -0.00045
H24 0.00045 0.00021 0.00011
H25 0.00134 0.00160 0.00462
H26 0.00072 0.00158 0.00072
H27 0.04009 0.08969 0.07985
H28 -0.00010 0.00020 0.00125
H29 0.00023 -0.00217 0.00892
H30 0.00018 0.00163 0.00086
H31 0.00040 -0.00092 -0.00015
H32 -0.00003 -0.00022 -0.00067
H33 0.00006 0.00050 -0.00074
H34 0.00010 0.00185 -0.00938
H35 -0.00009 0.00016 -0.00019
H36 -0.04034 -0.09086 -0.08060
H37 0.00019 0.00028 -0.00099
H38 0.00006 -0.00051 -0.00036
H39 0.00010 0.00004 0.00040
H40 -0.00011 -0.00024 -0.00021
H41 -0.00356 0.01389 0.00081
H42 0.00125 0.00287 -0.00555
Sc1 -0.00015 0.00221 0.00344
Sc2 0.00850 0.01044 -0.00976
Sc3 -0.04924 -0.19940 0.03361
Sc4 -0.00016 -0.00110 0.00014
Sc5 -0.00413 -0.00173 0.00119
Sc6 0.00007 0.00079 -0.00033
Sc7 -0.01325 0.01425 -0.01256
Sc8 0.01152 -0.00339 -0.00376
Sc9 0.00022 -0.00082 -0.00030
Sc10 0.00449 0.00219 0.00609
Sb1 -0.00003 -0.00049 0.00013
Sb2 -0.01617 0.02701 -0.00205
Sb3 -0.00007 -0.00001 0.00006
Sb4 0.02215 0.02921 0.00018

Sc3 moved by -0.00353 -0.01458 0.00015
H1 -0.00820 -0.01106 0.00494
H2 -0.00029 0.00015 0.00087
H3 0.00023 -0.00033 -0.00095
H4 -0.00126 0.00050 0.00012
H5 -0.00229 -0.05709 0.03975
H6 0.00530 0.00737 0.00509
H7 0.00012 0.00013 -0.00058
H8 -0.00045 0.00153 -0.00801
H9 -0.00240 -0.01248 -0.01762
H10 -0.00330 0.00183 -0.00110
H11 0.00050 -0.00066 0.00152
H12 0.00018 -0.00042 -0.00035
H13 0.00045 -0.00217 0.00773
H14 0.00089 0.00025 -0.00087
H15 -0.00483 -0.00746 -0.00565
H16 0.00352 -0.00155 0.00000
H17 -0.00005 -0.00074 -0.00109
H18 -0.00031 0.00114 -0.00095
H19 -0.00068 0.00026 -0.00136
H20 -0.02477 -0.01592 -0.01016
H21 0.00075 -0.00012 0.00111
H22 0.00126 -0.00712 0.00049
H23 -0.00018 -0.00019 0.00035
H24 -0.00027 -0.00026 -0.00003
H25 0.00068 -0.00003 -0.00309
H26 -0.00075 -0.00174 -0.00066
H27 0.04007 0.08956 0.07979
H28 -0.00019 -0.00021 -0.00117
H29 0.00026 -0.00143 0.00876
H30 0.00026 -0.00163 -0.00091
H31 0.00040 -0.00095 -0.00019
H32 -0.00008 -0.00024 -0.00012
H33 0.00010 -0.00023 0.00067
H34 -0.00015 0.00104 -0.00941
H35 -0.00019 -0.00007 -0.00021
H36 -0.04034 -0.09076 -0.08057
H37 0.00018 0.00037 -0.00096
H38 -0.00013 0.00046 0.00040
H39 0.00009 -0.00011 0.00006
H40 0.00027 -0.00027 -0.00009
H41 0.00382 -0.01413 -0.00045
H42 -0.00276 -0.00379 0.00768
Sc1 -0.00006 0.00088 0.00291
Sc2 -0.00914 -0.01024 0.00991
Sc3 0.04900 0.20078 -0.03727
Sc4 0.00054 0.00136 -0.00019
Sc5 0.00351 0.00229 -0.00131
Sc6 -0.00006 0.00042 -0.00057
Sc7 0.01349 -0.01413 0.01291
Sc8 -0.01123 0.00347 0.00355
Sc9 -0.00010 0.00029 -0.00005
Sc10 -0.00493 -0.00194 -0.00584
Sb1 -0.00019 -0.00053 0.00057
Sb2 0.01502 -0.02618 0.00254
Sb3 -0.00007 -0.00035 0.00030
Sb4 -0.02123 -0.02754 -0.00025

Sc3 moved by -0.00009 0.00230 0.01482
H1 -0.01530 -0.00143 0.02155
H2 -0.00002 -0.00056 -0.00148
H3 -0.00033 -0.00005 0.00046
H4 0.00081 -0.00018 0.00232
H5 -0.00203 -0.02704 0.02314
H6 0.00539 0.00760 0.00534
H7 -0.00004 0.00026 0.00084
H8 -0.00075 0.00222 -0.00849
H9 -0.00040 0.01650 0.04723
H10 -0.00332 0.00185 -0.00106
H11 0.00055 -0.00066 0.00128
H12 0.00044 -0.00034 -0.00055
H13 0.00065 -0.00278 0.00849
H14 0.00096 0.00007 -0.00103
H15 -0.00489 -0.00771 -0.00590
H16 0.00351 -0.00166 -0.00006
H17 -0.00002 -0.00022 0.00126
H18 -0.00031 0.00106 -0.00076
H19 -0.00079 0.00005 -0.00139
H20 0.01078 0.00691 0.02096
H21 -0.00091 0.00061 0.00085
H22 0.00125 -0.00003 0.01151
H23 -0.00038 0.00079 -0.00116
H24 -0.00025 0.00042 0.00104
H25 0.01162 0.00622 0.01133
H26 0.00080 0.00087 0.00166
H27 0.04024 0.08992 0.07963
H28 0.00044 -0.00124 0.00190
H29 0.00019 -0.00211 0.00935
H30 -0.00073 -0.00009 0.00285
H31 0.00036 -0.00089 -0.00011
H32 0.00002 -0.00030 -0.00101
H33 0.00064 0.00053 0.00002
H34 0.00014 0.00194 -0.00961
H35 -0.00014 0.00022 0.00006
H36 -0.04050 -0.09122 -0.08040
H37 0.00019 0.00017 -0.00110
H38 0.00014 -0.00282 0.00008
H39 0.00018 0.00025 0.00069
H40 -0.00017 -0.00058 -0.00092
H41 -0.00731 0.00192 0.01304
H42 -0.00852 -0.00517 0.00496
Sc1 -0.00010 0.00227 0.00335
Sc2 -0.00241 -0.00580 -0.00023
Sc3 0.00555 0.00153 -0.18503
Sc4 -0.00003 -0.00202 0.00010
Sc5 -0.01096 0.00657 0.01153
Sc6 0.00003 0.00080 0.00027
Sc7 0.00263 -0.00310 0.00063
Sc8 0.00174 -0.00199 -0.01262
Sc9 0.00041 -0.00133 -0.00036
Sc10 0.01093 0.00783 0.01156
Sb1 0.00026 -0.00058 -0.00028
Sb2 0.00016 0.00077 0.00639
Sb3 -0.00043 -0.00003 -0.00002
Sb4 0.00003 0.00178 0.00783

Sc3 moved by 0.00009 -0.00230 -0.01482
H1 0.01381 0.00101 -0.02105
H2 -0.00021 0.00038 0.00163
H3 0.00008 0.00016 -0.00056
H4 -0.00104 0.00076 -0.00049
H5 0.00163 0.02620 -0.02282
H6 0.00525 0.00724 0.00488
H7 0.00023 -0.00015 -0.00087
H8 -0.00041 0.00153 -0.00749
H9 0.00075 -0.01511 -0.04323
H10 -0.00331 0.00183 -0.00111
H11 0.00044 -0.00066 0.00164
H12 0.00012 -0.00004 0.00067
H13 0.00037 -0.00204 0.00713
H14 0.00091 0.00029 -0.00059
H15 -0.00481 -0.00731 -0.00545
H16 0.00352 -0.00148 0.00004
H17 -0.00030 0.00012 -0.00225
H18 -0.00030 0.00119 -0.00105
H19 -0.00061 0.00034 -0.00114
H20 -0.01105 -0.00738 -0.02134
H21 0.00088 -0.00048 0.00071
H22 -0.00122 0.00012 -0.01130
H23 0.00008 -0.00094 0.00105
H24 0.00043 -0.00045 -0.00095
H25 -0.00968 -0.00460 -0.01106
H26 -0.00079 -0.00101 -0.00160
H27 0.03991 0.08933 0.08001
H28 -0.00071 0.00122 -0.00183
H29 0.00030 -0.00148 0.00833
H30 0.00113 0.00005 -0.00290
H31 0.00045 -0.00098 -0.00023
H32 -0.00012 -0.00015 0.00022
H33 -0.00047 -0.00025 -0.00008
H34 -0.00019 0.00095 -0.00917
H35 -0.00014 -0.00012 -0.00046
H36 -0.04017 -0.09040 -0.08077
H37 0.00018 0.00049 -0.00085
H38 -0.00020 0.00276 -0.00006
H39 0.00001 -0.00032 -0.00023
H40 0.00033 0.00006 0.00061
H41 0.00734 -0.00194 -0.01269
H42 0.00700 0.00435 -0.00363
Sc1 -0.00011 0.00080 0.00300
Sc2 0.00182 0.00600 0.00007
Sc3 -0.00490 -0.00166 0.18119
Sc4 0.00042 0.00230 -0.00017
Sc5 0.01016 -0.00581 -0.01127
Sc6 -0.00002 0.00040 -0.00117
Sc7 -0.00256 0.00323 -0.00032
Sc8 -0.00160 0.00226 0.01240
Sc9 -0.00029 0.00080 0.00004
Sc10 -0.01127 -0.00738 -0.01108
Sb1 -0.00049 -0.00044 0.00101
Sb2 -0.00038 -0.00106 -0.00590
Sb3 0.00030 -0.00033 0.00040
Sb4 -0.00047 -0.00218 -0.00784

Sc4 moved by 0.01500 0.00001 -0.00037
H1 -0.00016 0.00011 -0.00119
H2 0.00763 -0.00153 -0.00017
H3 -0.00029 0.00051 0.00005
H4 -0.00012 0.00023 0.00096
H5 0.00038 -0.00004 0.00018
H6 0.00549 0.00752 0.00524
H7 0.01748 0.00935 0.00084
H8 -0.00055 0.00185 -0.00801
H9 0.00064 0.00012 -0.00003
H10 -0.00259 0.00124 -0.00118
H11 0.00042 -0.00062 0.00140
H12 -0.00024 0.00008 0.00066
H13 0.00048 -0.00240 0.00786
H14 0.01190 0.00063 -0.00095
H15 -0.00496 -0.00760 -0.00577
H16 0.00312 -0.00146 -0.00036
H17 0.00128 -0.00117 -0.00095
H18 -0.00022 0.00108 -0.00085
H19 -0.00240 0.00064 -0.00127
H20 0.00012 0.00004 -0.00036
H21 -0.00008 0.00006 0.00080
H22 0.00020 -0.00082 0.00165
H23 0.00014 0.00037 0.00054
H24 0.00603 -0.00076 0.00169
H25 0.00094 0.00073 0.00081
H26 0.00013 -0.00031 0.00038
H27 0.03993 0.08954 0.07961
H28 0.01313 -0.00095 -0.00259
H29 0.00028 -0.00180 0.00880
H30 0.00019 0.00029 0.00006
H31 0.00034 -0.00101 -0.00018
H32 -0.00005 -0.00023 -0.00041
H33 0.02302 0.00475 -0.01015
H34 -0.00005 0.00144 -0.00939
H35 0.03386 -0.01748 -0.00023
H36 -0.04015 -0.09070 -0.08039
H37 0.00043 0.00057 -0.00121
H38 -0.00005 0.00026 0.00020
H39 0.00009 -0.00003 0.00025
H40 0.00153 -0.00024 -0.00043
H41 -0.00008 -0.00004 0.00059
H42 -0.00062 -0.00037 0.00114
Sc1 -0.00087 0.01164 -0.00083
Sc2 0.00340 0.00864 0.01700
Sc3 -0.00179 0.00029 -0.00040
Sc4 -0.20223 0.00434 0.00833
Sc5 0.00113 -0.00846 0.00207
Sc6 0.00526 -0.00997 0.00251
Sc7 0.00083 -0.00443 -0.00752
Sc8 0.00148 0.00023 -0.00057
Sc9 0.05952 -0.00037 -0.00401
Sc10 0.00054 0.00895 -0.00467
Sb1 0.00675 -0.00599 -0.00779
Sb2 -0.00062 -0.00018 -0.00041
Sb3 0.00994 0.00397 0.00818
Sb4 0.00010 -0.00054 0.00050

Sc4 moved by -0.01500 -0.00001 0.00037
H1 -0.00045 -0.00039 0.00116
H2 -0.00782 0.00106 0.00026
H3 0.00000 -0.00045 -0.00023
H4 -0.00014 0.00036 0.00089
H5 -0.00072 0.00000 0.00019
H6 0.00515 0.00733 0.00498
H7 -0.01872 -0.01026 -0.00120
H8 -0.00061 0.00190 -0.00798
H9 -0.00037 -0.00044 -0.00010
H10 -0.00404 0.00245 -0.00099
H11 0.00057 -0.00070 0.00151
H12 0.00081 -0.00045 -0.00055
H13 0.00054 -0.00243 0.00777
H14 -0.01000 -0.00014 -0.00086
H15 -0.00474 -0.00743 -0.00559
H16 0.00391 -0.00167 0.00034
H17 -0.00161 0.00106 -0.00004
H18 -0.00039 0.00116 -0.00096
H19 0.00105 -0.00029 -0.00122
H20 0.00008 -0.00042 0.00014
H21 0.00006 0.00006 0.00076
H22 -0.00058 0.00091 -0.00178
H23 -0.00043 -0.00047 -0.00068
H24 -0.00679 0.00089 -0.00215
H25 0.00098 0.00078 0.00071
H26 -0.00012 0.00018 -0.00031
H27 0.04023 0.08971 0.08003
H28 -0.01342 0.00105 0.00284
H29 0.00021 -0.00180 0.00889
H30 0.00021 -0.00035 -0.00010
H31 0.00046 -0.00086 -0.00016
H32 -0.00006 -0.00022 -0.00037
H33 -0.02120 -0.00398 0.00897
H34 0.00000 0.00145 -0.00940
H35 -0.03194 0.01596 -0.00010
H36 -0.04052 -0.09092 -0.08079
H37 -0.00006 0.00008 -0.00074
H38 0.00000 -0.00033 -0.00014
H39 0.00010 -0.00004 0.00022
H40 -0.00138 -0.00030 0.00009
H41 0.00000 -0.00003 -0.00032
H42 -0.00082 -0.00041 0.00111
Sc1 0.00064 -0.00864 0.00718
Sc2 -0.00412 -0.00849 -0.01738
Sc3 0.00147 0.00024 0.00009
Sc4 0.20087 -0.00223 -0.00648
Sc5 -0.00191 0.00922 -0.00224
Sc6 -0.00517 0.01107 -0.00345
Sc7 -0.00071 0.00449 0.00772
Sc8 -0.00131 0.00004 0.00034
Sc9 -0.05917 -0.00022 0.00347
Sc10 -0.00089 -0.00852 0.00476
Sb1 -0.00729 0.00516 0.00886
Sb2 0.00027 0.00013 0.00093
Sb3 -0.00973 -0.00416 -0.00749
Sb4 -0.00037 0.00029 -0.00041

Sc4 moved by 0.00353 0.01458 -0.00015
H1 -0.00037 -0.00037 0.00057
H2 0.00171 0.01300 -0.00372
H3 -0.00110 0.00195 -0.00036
H4 -0.00011 0.00025 0.00092
H5 -0.00052 0.00056 -0.00142
H6 0.00545 0.00762 0.00525
H7 0.01267 0.01518 -0.00013
H8 -0.00059 0.00188 -0.00804
H9 0.00022 -0.00020 0.00197
H10 -0.00277 0.00176 -0.00083
H11 0.00045 -0.00051 0.00137
H12 0.00069 -0.00016 -0.00215
H13 0.00052 -0.00241 0.00788
H14 0.00404 0.00311 -0.00536
H15 -0.00494 -0.00771 -0.00578
H16 0.00256 -0.00151 -0.00102
H17 0.00068 -0.00287 0.00102
H18 -0.00025 0.00098 -0.00080
H19 -0.00059 0.00056 -0.00127
H20 0.00012 0.00015 0.00008
H21 0.00000 0.00006 0.00083
H22 0.00018 -0.00054 0.00096
H23 0.00053 0.00064 -0.00156
H24 -0.00030 0.00860 -0.00071
H25 0.00090 0.00070 0.00080
H26 0.00041 0.00060 -0.00085
H27 0.04005 0.08976 0.07997
H28 0.00332 0.01313 0.01611
H29 0.00024 -0.00179 0.00888
H30 0.00026 0.00056 0.00016
H31 0.00021 -0.00062 0.00004
H32 -0.00005 -0.00025 -0.00036
H33 0.01154 0.01193 -0.00711
H34 -0.00002 0.00143 -0.00941
H35 -0.01067 0.01677 -0.00164
H36 -0.04030 -0.09098 -0.08068
H37 0.00019 0.00001 -0.00103
H38 -0.00020 -0.00046 -0.00008
H39 0.00009 -0.00003 0.00018
H40 -0.00072 -0.00404 -0.00286
H41 -0.00002 0.00056 0.00001
H42 -0.00069 -0.00036 0.00122
Sc1 0.01114 0.02651 0.00669
Sc2 0.00751 0.00419 0.01445
Sc3 -0.00042 -0.00102 -0.00215
Sc4 -0.04435 -0.14186 -0.02327
Sc5 -0.01004 0.00450 -0.00430
Sc6 -0.01072 0.01589 0.00096
Sc7 -0.00369 -0.00217 0.00177
Sc8 0.00020 -0.00045 -0.00095
Sc9 0.01384 -0.00956 0.00117
Sc10 0.01046 0.01126 -0.00528
Sb1 -0.00703 0.00768 0.00857
Sb2 0.00012 -0.00087 0.00033
Sb3 0.01050 0.01013 0.01102
Sb4 -0.00037 -0.00120 -0.00008

Sc4 moved by -0.00353 -0.01458 0.00015
H1 -0.00025 0.00011 -0.00064
H2 -0.00192 -0.01117 0.00319
H3 0.00084 -0.00185 0.00025
H4 -0.00014 0.00034 0.00092
H5 0.00020 -0.00058 0.00178
H6 0.00518 0.00723 0.00498
H7 -0.01379 -0.01591 -0.00013
H8 -0.00058 0.00188 -0.00795
H9 0.00007 -0.00016 -0.00201
H10 -0.00386 0.00192 -0.00135
H11 0.00055 -0.00081 0.00154
H12 -0.00014 -0.00019 0.00226
H13 0.00050 -0.00241 0.00775
H14 -0.00227 -0.00397 0.00444
H15 -0.00476 -0.00732 -0.00557
H16 0.00446 -0.00162 0.00100
H17 -0.00102 0.00278 -0.00206
H18 -0.00037 0.00126 -0.00101
H19 -0.00082 -0.00019 -0.00124
H20 0.00008 -0.00054 -0.00032
H21 -0.00002 0.00006 0.00073
H22 -0.00056 0.00067 -0.00111
H23 -0.00082 -0.00073 0.00146
H24 0.00052 -0.00868 0.00092
H25 0.00102 0.00081 0.00072
H26 -0.00040 -0.00073 0.00091
H27 0.04011 0.08950 0.07968
H28 -0.00361 -0.01334 -0.01690
H29 0.00025 -0.00180 0.00880
H30 0.00016 -0.00062 -0.00020
H31 0.00059 -0.00125 -0.00037
H32 -0.00005 -0.00021 -0.00042
H33 -0.01094 -0.01146 0.00670
H34 -0.00003 0.00146 -0.00938
H35 0.01062 -0.01672 0.00130
H36 -0.04037 -0.09064 -0.08050
H37 0.00018 0.00064 -0.00092
H38 0.00015 0.00037 0.00014
H39 0.00010 -0.00004 0.00029
H40 0.00087 0.00380 0.00255
H41 -0.00007 -0.00064 0.00026
H42 -0.00076 -0.00043 0.00103
Sc1 -0.01167 -0.02355 -0.00024
Sc2 -0.00815 -0.00396 -0.01474
Sc3 0.00009 0.00152 0.00182
Sc4 0.04524 0.14165 0.02400
Sc5 0.00924 -0.00370 0.00412
Sc6 0.01095 -0.01482 -0.00172
Sc7 0.00374 0.00226 -0.00147
Sc8 -0.00002 0.00071 0.00075
Sc9 -0.01364 0.00893 -0.00159
Sc10 -0.01074 -0.01072 0.00519
Sb1 0.00676 -0.00867 -0.00784
Sb2 -0.00046 0.00081 0.00018
Sb3 -0.01034 -0.01023 -0.01016
Sb4 0.00008 0.00095 0.00016

Sc4 moved by -0.00009 0.00230 0.01482
H1 -0.00009 0.00063 0.00096
H2 -0.00037 0.00258 0.00629
H3 -0.00057 0.00064 0.00313
H4 -0.00011 0.00028 0.00087
H5 0.00001 0.00055 0.00039
H6 0.00541 0.00755 0.00512
H7 0.00131 0.00377 0.00994
H8 -0.00059 0.00184 -0.00798
H9 0.00021 0.00079 -0.00021
H10 -0.00394 0.00206 -0.00077
H11 0.00047 -0.00066 0.00136
H12 0.00008 0.00076 0.00333
H13 0.00052 -0.00238 0.00780
H14 0.00056 -0.00525 0.01036
H15 -0.00486 -0.00754 -0.00561
H16 0.00456 -0.00218 0.00077
H17 -0.00008 0.00023 0.00181
H18 -0.00028 0.00114 -0.00081
H19 -0.00075 -0.00141 0.00082
H20 0.00005 -0.00020 -0.00012
H21 -0.00002 0.00001 0.00078
H22 -0.00041 0.00097 0.00118
H23 -0.00013 0.00141 0.00436
H24 0.00157 -0.00028 0.01046
H25 0.00093 0.00076 0.00072
H26 0.00035 0.00083 -0.00035
H27 0.04004 0.08974 0.07988
H28 -0.00161 0.01888 0.03429
H29 0.00023 -0.00177 0.00882
H30 0.00027 0.00027 0.00070
H31 0.00042 -0.00092 0.00012
H32 -0.00006 -0.00018 -0.00038
H33 -0.00971 -0.00383 0.01630
H34 -0.00001 0.00140 -0.00936
H35 -0.00331 0.00253 0.00663
H36 -0.04027 -0.09087 -0.08063
H37 0.00006 -0.00021 -0.00074
H38 0.00060 -0.00013 0.00172
H39 0.00012 -0.00006 0.00022
H40 0.00063 -0.00006 0.00363
H41 -0.00010 0.00033 -0.00001
H42 -0.00069 -0.00039 0.00110
Sc1 -0.00457 0.00101 -0.00589
Sc2 0.01339 0.00872 0.01275
Sc3 -0.00004 0.00019 -0.00033
Sc4 0.00528 -0.04838 -0.16307
Sc5 0.00283 -0.00551 -0.00180
Sc6 0.00388 -0.00211 -0.00531
Sc7 -0.00734 0.00229 0.00687
Sc8 -0.00025 0.00004 -0.00025
Sc9 0.00145 -0.00010 -0.01038
Sc10 -0.00422 -0.00427 -0.00109
Sb1 -0.01707 0.01383 0.02551
Sb2 0.00027 -0.00029 0.00018
Sb3 0.01634 0.01373 0.02665
Sb4 -0.00036 -0.00078 -0.00075

Sc4 moved by 0.00009 -0.00230 -0.01482
H1 -0.00053 -0.00090 -0.00105
H2 0.00014 -0.00291 -0.00615
H3 0.00033 -0.00053 -0.00322
H4 -0.00015 0.00030 0.00098
H5 -0.00035 -0.00057 -0.00005
H6 0.00523 0.00729 0.00511
H7 -0.00116 -0.00372 -0.01002
H8 -0.00057 0.00191 -0.00801
H9 0.00007 -0.00117 0.00016
H10 -0.00268 0.00162 -0.00140
H11 0.00053 -0.00066 0.00156
H12 0.00049 -0.00113 -0.00318
H13 0.00049 -0.00244 0.00783
H14 0.00128 0.00518 -0.01186
H15 -0.00484 -0.00749 -0.00575
H16 0.00247 -0.00097 -0.00079
H17 -0.00025 -0.00035 -0.00282
H18 -0.00034 0.00110 -0.00100
H19 -0.00062 0.00178 -0.00331
H20 0.00015 -0.00018 -0.00012
H21 0.00000 0.00012 0.00078
H22 0.00004 -0.00085 -0.00136
H23 -0.00016 -0.00156 -0.00438
H24 -0.00190 0.00035 -0.01068
H25 0.00099 0.00075 0.00080
H26 -0.00032 -0.00094 0.00040
H27 0.04012 0.08951 0.07976
H28 0.00144 -0.02085 -0.03710
H29 0.00026 -0.00182 0.00886
H30 0.00014 -0.00033 -0.00073
H31 0.00038 -0.00094 -0.00045
H32 -0.00004 -0.00027 -0.00040
H33 0.01062 0.00433 -0.01678
H34 -0.00004 0.00149 -0.00942
H35 0.00290 -0.00238 -0.00691
H36 -0.04040 -0.09075 -0.08055
H37 0.00030 0.00084 -0.00120
H38 -0.00066 0.00003 -0.00164
H39 0.00008 -0.00001 0.00024
H40 -0.00048 -0.00044 -0.00392
H41 0.00001 -0.00040 0.00027
H42 -0.00076 -0.00039 0.00114
Sc1 0.00439 0.00216 0.01212
Sc2 -0.01426 -0.00872 -0.01319
Sc3 -0.00029 0.00030 0.00004
Sc4 -0.00478 0.04971 0.16543
Sc5 -0.00357 0.00617 0.00166
Sc6 -0.00388 0.00346 0.00437
Sc7 0.00747 -0.00229 -0.00674
Sc8 0.00043 0.00022 0.00002
Sc9 -0.00139 -0.00055 0.00970
Sc10 0.00384 0.00464 0.00118
Sb1 0.01617 -0.01414 -0.02394
Sb2 -0.00061 0.00023 0.00034
Sb3 -0.01582 -0.01340 -0.02547
Sb4 0.00008 0.00052 0.00081

Sc5 moved by 0.01500 0.00001 -0.00037
H1 0.00578 -0.00078 0.00057
H2 0.00495 -0.00104 0.00012
H3 0.00142 0.00050 -0.00014
H4 -0.00036 0.00046 0.00090
H5 -0.00032 0.00022 -0.00041
H6 0.00534 0.00743 0.00510
H7 0.00111 -0.00116 -0.00082
H8 -0.00063 0.00191 -0.00800
H9 0.04200 -0.01370 -0.01612
H10 -0.00357 0.00194 -0.00092
H11 0.00048 -0.00067 0.00146
H12 0.01145 -0.00131 -0.00174
H13 0.00057 -0.00246 0.00783
H14 0.00038 0.00102 -0.00132
H15 -0.00486 -0.00751 -0.00566
H16 0.00372 -0.00166 0.00028
H17 0.01275 0.00559 -0.00018
H18 -0.00029 0.00112 -0.00090
H19 0.00027 -0.00030 -0.00085
H20 0.00079 -0.00020 -0.00015
H21 0.00003 0.00039 0.00045
H22 -0.00321 0.00044 0.00021
H23 0.00876 0.00076 0.00067
H24 0.01049 0.00034 -0.00098
H25 0.00061 0.00054 0.00093
H26 0.00181 0.00019 0.00070
H27 0.04006 0.08961 0.07980
H28 -0.00144 0.00072 0.00028
H29 0.00023 -0.00184 0.00888
H30 0.04066 0.01123 0.01610
H31 0.00041 -0.00099 -0.00020
H32 -0.00005 -0.00023 -0.00040
H33 -0.00096 0.00014 0.00016
H34 -0.00001 0.00147 -0.00937
H35 -0.00026 0.00057 0.00006
H36 -0.04032 -0.09082 -0.08060
H37 0.00017 0.00038 -0.00102
H38 0.01193 -0.00307 -0.00154
H39 0.00008 -0.00003 0.00024
H40 -0.00184 -0.00018 -0.00068
H41 -0.00062 0.00020 -0.00033
H42 -0.00054 -0.00059 0.00154
Sc1 0.00353 0.00978 0.02160
Sc2 0.00088 0.00791 -0.00528
Sc3 0.00281 -0.00453 -0.01041
Sc4 0.00180 -0.01005 0.00486
Sc5 -0.24084 0.00050 -0.00014
Sc6 0.00262 -0.00687 -0.01326
Sc7 0.00067 -0.00813 0.00544
Sc8 0.00274 0.00517 0.00862
Sc9 -0.00076 0.00910 -0.00315
Sc10 0.07019 0.00025 -0.00302
Sb1 0.00108 -0.00033 -0.00074
Sb2 0.00722 -0.00181 0.00286
Sb3 -0.00065 0.00018 -0.00113
Sb4 0.00178 0.00021 -0.00021

Sc5 moved by -0.01500 -0.00001 0.00037
H1 -0.00639 0.00077 -0.00035
H2 -0.00422 0.00069 0.00050
H3 -0.00166 -0.00040 0.00001
H4 0.00011 0.00013 0.00094
H5 -0.00004 -0.00025 0.00075
H6 0.00529 0.00741 0.00513
H7 -0.00093 0.00123 0.00080
H8 -0.00053 0.00185 -0.00799
H9 -0.03900 0.01229 0.01454
H10 -0.00305 0.00175 -0.00125
H11 0.00051 -0.00065 0.00146
H12 -0.01091 0.00071 0.00141
H13 0.00045 -0.00236 0.00780
H14 0.00148 -0.00065 -0.00031
H15 -0.00483 -0.00752 -0.00570
H16 0.00332 -0.00149 -0.00030
H17 -0.01173 -0.00489 -0.00066
H18 -0.00033 0.00112 -0.00091
H19 -0.00168 0.00069 -0.00169
H20 -0.00059 -0.00017 -0.00005
H21 -0.00004 -0.00027 0.00111
H22 0.00285 -0.00038 -0.00042
H23 -0.01011 -0.00113 -0.00005
H24 -0.01031 -0.00024 0.00109
H25 0.00131 0.00098 0.00059
H26 -0.00178 -0.00033 -0.00064
H27 0.04010 0.08965 0.07985
H28 0.00115 -0.00073 -0.00024
H29 0.00026 -0.00176 0.00881
H30 -0.04301 -0.01211 -0.01777
H31 0.00040 -0.00088 -0.00014
H32 -0.00005 -0.00022 -0.00038
H33 0.00112 0.00010 -0.00023
H34 -0.00005 0.00142 -0.00941
H35 -0.00002 -0.00048 -0.00046
H36 -0.04035 -0.09081 -0.08058
H37 0.00020 0.00027 -0.00093
H38 -0.01343 0.00382 0.00158
H39 0.00011 -0.00005 0.00022
H40 0.00203 -0.00032 0.00041
H41 0.00054 -0.00028 0.00058
H42 -0.00091 -0.00019 0.00070
Sc1 -0.00357 -0.00664 -0.01504
Sc2 -0.00143 -0.00760 0.00522
Sc3 -0.00295 0.00499 0.01000
Sc4 -0.00138 0.01023 -0.00486
Sc5 0.24052 0.00068 0.00164
Sc6 -0.00271 0.00811 0.01250
Sc7 -0.00063 0.00830 -0.00512
Sc8 -0.00276 -0.00492 -0.00889
Sc9 0.00085 -0.00965 0.00283
Sc10 -0.07076 0.00003 0.00308
Sb1 -0.00131 -0.00067 0.00137
Sb2 -0.00757 0.00176 -0.00231
Sb3 0.00052 -0.00054 0.00152
Sb4 -0.00208 -0.00045 0.00025

Sc5 moved by 0.00353 0.01458 -0.00015
H1 0.00054 0.00455 -0.00058
H2 -0.00213 0.01007 -0.00155
H3 -0.00041 -0.00569 -0.00232
H4 0.00020 0.00038 0.00125
H5 0.00064 -0.00029 0.00126
H6 0.00534 0.00744 0.00511
H7 0.00083 -0.00307 0.00190
H8 -0.00058 0.00195 -0.00799
H9 -0.00366 0.00766 0.00420
H10 -0.00322 0.00171 -0.00103
H11 0.00048 -0.00066 0.00139
H12 0.00255 0.01505 0.01844
H13 0.00051 -0.00248 0.00784
H14 0.00136 -0.00147 -0.00039
H15 -0.00487 -0.00753 -0.00568
H16 0.00357 -0.00144 -0.00009
H17 0.01172 0.01584 -0.00036
H18 -0.00029 0.00112 -0.00086
H19 -0.00110 -0.00175 -0.00195
H20 0.00022 0.00051 -0.00287
H21 -0.00034 0.00030 0.00067
H22 -0.00018 0.00064 0.00139
H23 0.00537 0.01046 -0.00177
H24 0.00195 0.02551 -0.00574
H25 0.00056 0.00074 0.00110
H26 -0.00026 -0.00064 0.00185
H27 0.04003 0.08962 0.07974
H28 0.00030 -0.00141 -0.00011
H29 0.00025 -0.00193 0.00883
H30 0.02284 0.01140 0.01071
H31 0.00034 -0.00101 -0.00025
H32 -0.00005 -0.00019 -0.00043
H33 0.00022 -0.00003 -0.00029
H34 -0.00004 0.00156 -0.00936
H35 -0.00033 -0.00151 0.00020
H36 -0.04027 -0.09078 -0.08053
H37 0.00016 0.00041 -0.00101
H38 -0.00803 0.01607 -0.00041
H39 0.00009 -0.00005 0.00029
H40 -0.00051 0.00100 -0.00063
H41 -0.00047 -0.00055 0.00107
H42 -0.00034 -0.00021 0.00113
Sc1 0.00911 0.00680 0.01843
Sc2 0.00653 0.02643 -0.00233
Sc3 -0.00618 -0.00119 0.00355
Sc4 -0.00819 0.00385 -0.00560
Sc5 -0.05767 -0.16335 -0.03021
Sc6 -0.00610 0.00007 0.00410
Sc7 -0.00434 0.00729 -0.00389
Sc8 0.00796 0.00049 0.00645
Sc9 0.00874 0.00926 -0.00632
Sc10 0.01550 -0.00545 -0.00354
Sb1 -0.00005 0.00096 0.00150
Sb2 0.00124 0.00975 -0.00524
Sb3 -0.00014 0.00152 -0.00024
Sb4 0.00061 0.00227 0.00116

Sc5 moved by -0.00353 -0.01458 0.00015
H1 -0.00119 -0.00540 0.00009
H2 0.00186 -0.01021 0.00161
H3 0.00017 0.00550 0.00213
H4 -0.00045 0.00021 0.00059
H5 -0.00097 0.00023 -0.00091
H6 0.00530 0.00740 0.00512
H7 -0.00063 0.00311 -0.00187
H8 -0.00058 0.00180 -0.00800
H9 0.00368 -0.00787 -0.00423
H10 -0.00341 0.00198 -0.00114
H11 0.00052 -0.00065 0.00152
H12 -0.00198 -0.01507 -0.01735
H13 0.00051 -0.00235 0.00779
H14 0.00051 0.00183 -0.00123
H15 -0.00483 -0.00750 -0.00567
H16 0.00347 -0.00170 0.00007
H17 -0.01069 -0.01507 -0.00047
H18 -0.00033 0.00112 -0.00095
H19 -0.00030 0.00217 -0.00055
H20 -0.00002 -0.00089 0.00265
H21 0.00033 -0.00017 0.00089
H22 -0.00021 -0.00059 -0.00157
H23 -0.00584 -0.01075 0.00186
H24 -0.00177 -0.02807 0.00673
H25 0.00136 0.00077 0.00041
H26 0.00027 0.00050 -0.00177
H27 0.04013 0.08964 0.07991
H28 -0.00059 0.00141 0.00014
H29 0.00024 -0.00166 0.00886
H30 -0.02307 -0.01140 -0.01127
H31 0.00046 -0.00086 -0.00009
H32 -0.00005 -0.00026 -0.00035
H33 -0.00003 0.00026 0.00019
H34 -0.00002 0.00133 -0.00942
H35 0.00005 0.00161 -0.00059
H36 -0.04040 -0.09084 -0.08065
H37 0.00020 0.00024 -0.00094
H38 0.00752 -0.01601 0.00048
H39 0.00010 -0.00002 0.00017
H40 0.00069 -0.00153 0.00030
H41 0.00039 0.00046 -0.00083
H42 -0.00112 -0.00057 0.00111
Sc1 -0.00927 -0.00366 -0.01188
Sc2 -0.00675 -0.02613 0.00206
Sc3 0.00591 0.00170 -0.00376
Sc4 0.00860 -0.00372 0.00562
Sc5 0.05697 0.16584 0.02873
Sc6 0.00615 0.00114 -0.00499
Sc7 0.00423 -0.00696 0.00406
Sc8 -0.00792 -0.00024 -0.00669
Sc9 -0.00864 -0.00997 0.00620
Sc10 -0.01594 0.00583 0.00368
Sb1 -0.00018 -0.00197 -0.00086
Sb2 -0.00154 -0.00964 0.00555
Sb3 -0.00001 -0.00190 0.00061
Sb4 -0.00091 -0.00247 -0.00109

Sc5 moved by -0.00009 0.00230 0.01482
H1 -0.00038 -0.00158 0.00277
H2 0.00365 0.00030 0.01264
H3 0.00008 0.00060 0.00509
H4 0.00013 0.00027 0.00125
H5 0.00044 -0.00223 0.00256
H6 0.00539 0.00755 0.00521
H7 0.00034 0.00080 0.00388
H8 -0.00051 0.00186 -0.00783
H9 -0.02089 0.01151 0.02112
H10 -0.00314 0.00180 -0.00111
H11 0.00051 -0.00060 0.00138
H12 0.00001 0.02675 0.04005
H13 0.00047 -0.00243 0.00769
H14 0.00135 -0.00171 -0.00009
H15 -0.00491 -0.00762 -0.00576
H16 0.00354 -0.00148 -0.00024
H17 -0.00073 -0.00033 0.00982
H18 -0.00032 0.00105 -0.00083
H19 -0.00135 -0.00213 -0.00212
H20 0.00019 0.00001 -0.00246
H21 -0.00050 0.00017 0.00062
H22 -0.00020 -0.00082 0.00373
H23 -0.00461 0.00020 0.01281
H24 -0.00061 -0.00216 0.01030
H25 0.00062 0.00074 0.00108
H26 -0.00116 -0.00232 0.00370
H27 0.04020 0.08985 0.08007
H28 -0.00041 0.00085 0.00397
H29 0.00028 -0.00187 0.00869
H30 0.02317 0.01047 0.02208
H31 0.00037 -0.00077 -0.00020
H32 -0.00007 -0.00018 -0.00046
H33 0.00081 -0.00003 0.00289
H34 -0.00009 0.00147 -0.00926
H35 -0.00011 -0.00052 0.00106
H36 -0.04043 -0.09100 -0.08083
H37 0.00014 0.00012 -0.00100
H38 -0.00052 -0.00096 0.01158
H39 0.00012 0.00000 0.00028
H40 0.00031 -0.00001 0.00363
H41 -0.00017 -0.00099 0.00064
H42 -0.00025 -0.00024 0.00091
Sc1 0.01439 0.01065 0.01346
Sc2 -0.00268 0.00679 -0.01647
Sc3 -0.01277 0.00433 0.01137
Sc4 0.00091 -0.00366 -0.00212
Sc5 -0.00434 -0.05687 -0.18757
Sc6 -0.01124 0.00823 0.00931
Sc7 0.00323 0.00146 -0.00937
Sc8 0.01369 0.00268 0.01099
Sc9 -0.00077 -0.00408 -0.00148
Sc10 -0.00214 -0.00419 -0.01884
Sb1 -0.00060 0.00066 -0.00130
Sb2 0.00214 -0.00262 0.01698
Sb3 0.00075 0.00097 0.00189
Sb4 -0.00131 0.00128 0.00381

Sc5 moved by 0.00009 -0.00230 -0.01482
H1 -0.00025 0.00068 -0.00358
H2 -0.00333 -0.00056 -0.01218
H3 -0.00032 -0.00049 -0.00518
H4 -0.00038 0.00032 0.00059
H5 -0.00079 0.00221 -0.00222
H6 0.00524 0.00729 0.00501
H7 -0.00014 -0.00072 -0.00386
H8 -0.00065 0.00189 -0.00816
H9 0.02188 -0.01216 -0.02141
H10 -0.00349 0.00189 -0.00106
H11 0.00049 -0.00072 0.00153
H12 0.00050 -0.02495 -0.03694
H13 0.00054 -0.00239 0.00793
H14 0.00051 0.00207 -0.00154
H15 -0.00479 -0.00741 -0.00560
H16 0.00350 -0.00167 0.00023
H17 0.00037 0.00023 -0.01072
H18 -0.00030 0.00120 -0.00099
H19 -0.00005 0.00256 -0.00036
H20 0.00000 -0.00042 0.00220
H21 0.00049 -0.00005 0.00094
H22 -0.00015 0.00093 -0.00390
H23 0.00371 -0.00043 -0.01236
H24 0.00078 0.00224 -0.01032
H25 0.00130 0.00077 0.00043
H26 0.00118 0.00216 -0.00365
H27 0.03996 0.08940 0.07958
H28 0.00013 -0.00084 -0.00392
H29 0.00021 -0.00172 0.00899
H30 -0.02343 -0.01077 -0.02227
H31 0.00043 -0.00108 -0.00013
H32 -0.00003 -0.00027 -0.00032
H33 -0.00063 0.00031 -0.00297
H34 0.00003 0.00142 -0.00952
H35 -0.00016 0.00062 -0.00145
H36 -0.04024 -0.09063 -0.08035
H37 0.00023 0.00053 -0.00094
H38 0.00049 0.00088 -0.01147
H39 0.00007 -0.00007 0.00018
H40 -0.00015 -0.00052 -0.00394
H41 0.00010 0.00093 -0.00038
H42 -0.00120 -0.00054 0.00134
Sc1 -0.01436 -0.00727 -0.00689
Sc2 0.00209 -0.00665 0.01642
Sc3 0.01270 -0.00403 -0.01203
Sc4 -0.00053 0.00388 0.00202
Sc5 0.00364 0.05622 0.18581
Sc6 0.01115 -0.00681 -0.01001
Sc7 -0.00315 -0.00146 0.00976
Sc8 -0.01380 -0.00264 -0.01161
Sc9 0.00089 0.00346 0.00110
Sc10 0.00170 0.00458 0.01907
Sb1 0.00039 -0.00162 0.00183
Sb2 -0.00250 0.00305 -0.01754
Sb3 -0.00091 -0.00135 -0.00144
Sb4 0.00106 -0.00151 -0.00376

Sc6 moved by 0.01500 0.00001 -0.00037
H1 -0.00047 0.00073 0.00071
H2 -0.00028 0.00078 -0.00016
H3 0.00038 0.00004 0.00099
H4 -0.00016 0.00031 0.00092
H5 -0.00028 -0.00009 -0.00001
H6 0.00521 0.00736 0.00498
H7 -0.00064 0.00023 0.00021
H8 -0.00060 0.00188 -0.00798
H9 -0.00070 -0.00016 -0.00012
H10 -0.00003 0.00326 0.00585
H11 0.00062 -0.00072 0.00156
H12 0.03163 -0.00089 -0.02255
H13 0.00054 -0.00242 0.00778
H14 0.00986 -0.00068 -0.00405
H15 -0.00479 -0.00746 -0.00559
H16 0.00694 -0.00407 -0.00649
H17 -0.00315 0.00021 -0.00050
H18 -0.00045 0.00121 -0.00098
H19 0.00761 -0.00038 0.00140
H20 0.00005 -0.00019 -0.00002
H21 0.00001 0.00005 0.00079
H22 -0.00034 -0.00118 -0.00065
H23 0.00803 -0.00124 -0.00032
H24 0.00010 0.00026 -0.00050
H25 0.00100 0.00078 0.00075
H26 0.00020 -0.00001 0.00016
H27 0.04019 0.08972 0.07995
H28 0.00023 -0.00004 -0.00111
H29 0.00021 -0.00179 0.00889
H30 0.00096 -0.00006 -0.00006
H31 0.00028 -0.00069 -0.00026
H32 -0.00006 -0.00022 -0.00038
H33 0.00208 -0.00015 0.00059
H34 0.00000 0.00144 -0.00941
H35 0.01123 0.00003 -0.00105
H36 -0.04043 -0.09088 -0.08072
H37 0.00047 0.00004 -0.00084
H38 0.00285 -0.00006 -0.00002
H39 0.00012 -0.00004 0.00024
H40 0.03094 0.00055 0.01939
H41 -0.00005 -0.00005 0.00000
H42 -0.00075 -0.00042 0.00111
Sc1 0.06113 0.00001 0.00084
Sc2 0.00112 0.00007 0.00006
Sc3 0.00043 0.00019 -0.00013
Sc4 0.00546 -0.01219 0.00597
Sc5 0.00243 -0.00686 -0.01051
Sc6 -0.18737 0.00561 0.00546
Sc7 -0.00046 0.00044 -0.00008
Sc8 -0.00056 0.00020 -0.00007
Sc9 -0.00341 0.01210 -0.00578
Sc10 0.00209 0.00804 0.00988
Sb1 0.00596 0.00145 0.00276
Sb2 -0.00005 -0.00026 0.00033
Sb3 0.00483 -0.00388 -0.00114
Sb4 -0.00013 0.00008 -0.00008

Sc6 moved by -0.01500 -0.00001 0.00037
H1 -0.00015 -0.00101 -0.00077
H2 0.00004 -0.00102 0.00022
H3 -0.00063 0.00004 -0.00108
H4 -0.00010 0.00027 0.00093
H5 -0.00005 0.00005 0.00037
H6 0.00543 0.00748 0.00525
H7 0.00082 -0.00009 -0.00027
H8 -0.00056 0.00187 -0.00801
H9 0.00098 -0.00017 -0.00001
H10 -0.00675 0.00048 -0.00801
H11 0.00038 -0.00059 0.00135
H12 -0.02899 0.00031 0.02097
H13 0.00048 -0.00240 0.00785
H14 -0.00940 0.00187 0.00250
H15 -0.00492 -0.00758 -0.00577
H16 0.00023 0.00096 0.00650
H17 0.00282 -0.00032 -0.00054
H18 -0.00016 0.00103 -0.00083
H19 -0.00778 0.00148 -0.00391
H20 0.00015 -0.00019 -0.00021
H21 -0.00003 0.00007 0.00077
H22 -0.00002 0.00129 0.00049
H23 -0.00834 0.00120 0.00026
H24 0.00008 -0.00030 0.00055
H25 0.00092 0.00073 0.00077
H26 -0.00019 -0.00013 -0.00009
H27 0.03997 0.08954 0.07970
H28 -0.00049 0.00001 0.00117
H29 0.00027 -0.00181 0.00880
H30 -0.00055 0.00000 0.00004
H31 0.00053 -0.00117 -0.00007
H32 -0.00004 -0.00023 -0.00040
H33 -0.00192 0.00041 -0.00068
H34 -0.00005 0.00145 -0.00938
H35 -0.01149 -0.00010 0.00085
H36 -0.04024 -0.09075 -0.08047
H37 -0.00010 0.00061 -0.00111
H38 -0.00291 0.00000 0.00011
H39 0.00007 -0.00003 0.00022
H40 -0.03300 -0.00133 -0.02130
H41 -0.00003 -0.00003 0.00027
H42 -0.00069 -0.00036 0.00114
Sc1 -0.06133 0.00303 0.00515
Sc2 -0.00171 0.00016 -0.00016
Sc3 -0.00076 0.00034 -0.00018
Sc4 -0.00513 0.01258 -0.00603
Sc5 -0.00302 0.00749 0.01034
Sc6 0.18767 -0.00531 -0.00303
Sc7 0.00055 -0.00034 0.00037
Sc8 0.00073 0.00006 -0.00016
Sc9 0.00357 -0.01256 0.00540
Sc10 -0.00263 -0.00772 -0.00979
Sb1 -0.00576 -0.00262 -0.00200
Sb2 -0.00029 0.00021 0.00017
Sb3 -0.00534 0.00340 0.00157
Sb4 -0.00015 -0.00031 0.00015

Sc6 moved by 0.00353 0.01458 -0.00015
H1 -0.00038 -0.00037 0.00013
H2 0.00024 -0.00019 0.00116
H3 -0.00045 0.00108 0.00113
H4 -0.00012 0.00028 0.00093
H5 -0.00025 -0.00027 0.00048
H6 0.00523 0.00731 0.00474
H7 -0.00004 0.00003 0.00215
H8 -0.00057 0.00186 -0.00795
H9 -0.00011 -0.00075 -0.00025
H10 0.00026 0.00114 -0.00003
H11 0.00051 -0.00092 0.00151
H12 0.00743 0.00510 -0.00244
H13 0.00049 -0.00240 0.00775
H14 -0.00047 0.01180 0.00187
H15 -0.00473 -0.00727 -0.00554
H16 0.00067 0.00241 0.00377
H17 -0.00087 0.00042 -0.00045
H18 -0.00036 0.00137 -0.00103
H19 0.00345 0.00986 0.00216
H20 0.00009 -0.00031 -0.00018
H21 -0.00003 0.00008 0.00076
H22 -0.00018 -0.00102 -0.00014
H23 0.00129 0.00263 -0.00273
H24 0.00136 -0.00105 0.00155
H25 0.00094 0.00075 0.00077
H26 -0.00002 -0.00047 0.00042
H27 0.04010 0.08956 0.07962
H28 0.00043 0.00077 0.00051
H29 0.00026 -0.00179 0.00879
H30 0.00024 0.00055 -0.00172
H31 0.00026 -0.00129 -0.00064
H32 -0.00004 -0.00020 -0.00042
H33 -0.00045 -0.00203 0.00233
H34 -0.00004 0.00143 -0.00937
H35 0.00201 0.03501 -0.01493
H36 -0.04034 -0.09067 -0.08044
H37 0.00029 0.00103 -0.00087
H38 0.00069 0.00200 0.00009
H39 0.00008 -0.00004 0.00028
H40 0.00812 0.00576 0.00785
H41 -0.00005 -0.00016 0.00015
H42 -0.00069 -0.00037 0.00112
Sc1 0.01352 -0.00513 -0.00298
Sc2 0.00016 0.00008 -0.00224
Sc3 -0.00004 0.00043 0.00001
Sc4 -0.00900 0.01509 -0.00425
Sc5 -0.00677 -0.00010 0.00464
Sc6 -0.03863 -0.13100 0.01160
Sc7 -0.00009 0.00016 -0.00318
Sc8 0.00006 0.00074 0.00071
Sc9 0.00915 0.02835 -0.00779
Sc10 0.00796 0.00474 0.00831
Sb1 -0.00441 0.01053 -0.00404
Sb2 -0.00024 -0.00021 0.00031
Sb3 0.00415 0.00568 -0.00425
Sb4 -0.00007 -0.00003 0.00024

Sc6 moved by -0.00353 -0.01458 0.00015
H1 -0.00024 0.00007 -0.00021
H2 -0.00049 -0.00002 -0.00106
H3 0.00017 -0.00099 -0.00120
H4 -0.00013 0.00030 0.00092
H5 -0.00008 0.00022 -0.00010
H6 0.00541 0.00754 0.00550
H7 0.00025 0.00008 -0.00218
H8 -0.00059 0.00190 -0.00804
H9 0.00038 0.00042 0.00012
H10 -0.00694 0.00258 -0.00211
H11 0.00049 -0.00039 0.00141
H12 -0.00703 -0.00561 0.00269
H13 0.00052 -0.00242 0.00788
H14 0.00218 -0.01128 -0.00359
H15 -0.00498 -0.00776 -0.00582
H16 0.00642 -0.00558 -0.00363
H17 0.00055 -0.00053 -0.00058
H18 -0.00025 0.00087 -0.00078
H19 -0.00394 -0.00869 -0.00468
H20 0.00010 -0.00008 -0.00005
H21 0.00001 0.00004 0.00080
H22 -0.00019 0.00110 -0.00003
H23 -0.00165 -0.00353 0.00203
H24 -0.00116 0.00097 -0.00148
H25 0.00098 0.00076 0.00075
H26 0.00003 0.00032 -0.00033
H27 0.04006 0.08970 0.08003
H28 -0.00068 -0.00080 -0.00043
H29 0.00023 -0.00180 0.00890
H30 0.00017 -0.00060 0.00165
H31 0.00054 -0.00058 0.00031
H32 -0.00006 -0.00025 -0.00036
H33 0.00059 0.00229 -0.00243
H34 -0.00002 0.00146 -0.00942
H35 -0.00230 -0.03200 0.01323
H36 -0.04033 -0.09096 -0.08075
H37 0.00008 -0.00038 -0.00109
H38 -0.00075 -0.00205 -0.00006
H39 0.00011 -0.00003 0.00018
H40 -0.00804 -0.00633 -0.00831
H41 -0.00003 0.00007 0.00012
H42 -0.00076 -0.00041 0.00112
Sc1 -0.01381 0.00827 0.00921
Sc2 -0.00074 0.00017 0.00208
Sc3 -0.00028 0.00009 -0.00033
Sc4 0.00929 -0.01469 0.00404
Sc5 0.00607 0.00083 -0.00469
Sc6 0.03834 0.12983 -0.01056
Sc7 0.00018 -0.00004 0.00342
Sc8 0.00011 -0.00047 -0.00092
Sc9 -0.00880 -0.02874 0.00706
Sc10 -0.00842 -0.00432 -0.00819
Sb1 0.00453 -0.01183 0.00494
Sb2 -0.00009 0.00015 0.00019
Sb3 -0.00478 -0.00667 0.00500
Sb4 -0.00022 -0.00020 -0.00017

Sc6 moved by -0.00009 0.00230 0.01482
H1 -0.00015 -0.00100 -0.00012
H2 -0.00010 -0.00190 0.00258
H3 -0.00029 0.00063 0.00153
H4 -0.00007 0.00018 0.00097
H5 -0.00045 -0.00013 0.00050
H6 0.00524 0.00734 0.00481
H7 0.00044 -0.00053 0.00354
H8 -0.00054 0.00183 -0.00792
H9 0.00004 -0.00076 -0.00054
H10 0.00540 0.00090 0.01184
H11 0.00047 -0.00111 0.00148
H12 -0.02677 0.00638 0.02815
H13 0.00046 -0.00239 0.00768
H14 0.00039 0.00279 0.01222
H15 -0.00471 -0.00719 -0.00545
H16 -0.00499 0.00675 0.00998
H17 0.00006 0.00049 0.00053
H18 -0.00037 0.00154 -0.00121
H19 0.00007 0.00119 0.01059
H20 0.00017 -0.00038 -0.00056
H21 -0.00009 0.00018 0.00073
H22 -0.00035 -0.00049 0.00020
H23 -0.00038 -0.00495 0.00405
H24 0.00127 -0.00166 0.00214
H25 0.00094 0.00067 0.00076
H26 0.00019 -0.00037 0.00038
H27 0.04011 0.08950 0.07971
H28 -0.00008 0.00062 0.00185
H29 0.00029 -0.00180 0.00871
H30 0.00010 -0.00054 -0.00227
H31 0.00024 -0.00071 0.00022
H32 0.00001 -0.00019 -0.00037
H33 -0.00105 -0.00143 0.00311
H34 -0.00006 0.00141 -0.00932
H35 -0.00083 -0.01499 0.00963
H36 -0.04036 -0.09066 -0.08049
H37 0.00022 0.00064 -0.00034
H38 -0.00046 0.00086 -0.01191
H39 -0.00001 -0.00002 0.00023
H40 0.02753 0.00717 0.02604
H41 -0.00010 0.00009 -0.00017
H42 -0.00069 -0.00034 0.00107
Sc1 -0.00343 -0.00536 -0.00538
Sc2 -0.00025 -0.00070 -0.00344
Sc3 0.00001 0.00037 0.00057
Sc4 0.00138 0.00362 -0.00583
Sc5 -0.01385 0.00816 0.00943
Sc6 0.00299 -0.01031 -0.12615
Sc7 0.00022 -0.00520 0.00073
Sc8 -0.00001 0.00060 0.00136
Sc9 -0.00135 0.00804 -0.01016
Sc10 0.01357 0.00789 0.00699
Sb1 0.00278 -0.00174 0.00898
Sb2 0.00099 -0.00015 -0.00041
Sb3 -0.00250 -0.00256 0.00926
Sb4 -0.00125 -0.00030 -0.00054

Sc6 moved by 0.00009 -0.00230 -0.01482
H1 -0.00048 0.00072 0.00005
H2 -0.00014 0.00169 -0.00250
H3 0.00003 -0.00054 -0.00164
H4 -0.00018 0.00041 0.00087
H5 0.00013 0.00008 -0.00014
H6 0.00540 0.00750 0.00543
H7 -0.00025 0.00063 -0.00358
H8 -0.00062 0.00193 -0.00807
H9 0.00024 0.00043 0.00041
H10 -0.01214 0.00330 -0.01274
H11 0.00053 -0.00020 0.00143
H12 0.02874 -0.00691 -0.02867
H13 0.00055 -0.00244 0.00795
H14 0.00141 -0.00238 -0.01378
H15 -0.00499 -0.00785 -0.00590
H16 0.01220 -0.00952 -0.00872
H17 -0.00038 -0.00061 -0.00157
H18 -0.00024 0.00070 -0.00061
H19 -0.00143 -0.00079 -0.01307
H20 0.00003 0.00000 0.00033
H21 0.00008 -0.00006 0.00083
H22 -0.00001 0.00058 -0.00036
H23 0.00008 0.00418 -0.00496
H24 -0.00107 0.00161 -0.00209
H25 0.00098 0.00084 0.00076
H26 -0.00019 0.00023 -0.00032
H27 0.04005 0.08975 0.07993
H28 -0.00017 -0.00065 -0.00180
H29 0.00019 -0.00179 0.00897
H30 0.00031 0.00050 0.00217
H31 0.00057 -0.00115 -0.00055
H32 -0.00011 -0.00026 -0.00041
H33 0.00120 0.00171 -0.00321
H34 0.00001 0.00148 -0.00946
H35 0.00056 0.01522 -0.00984
H36 -0.04031 -0.09096 -0.08069
H37 0.00015 0.00002 -0.00160
H38 0.00042 -0.00095 0.01243
H39 0.00020 -0.00005 0.00023
H40 -0.02853 -0.00784 -0.02670
H41 0.00001 -0.00017 0.00044
H42 -0.00076 -0.00045 0.00117
Sc1 0.00319 0.00846 0.01180
Sc2 -0.00033 0.00096 0.00336
Sc3 -0.00034 0.00014 -0.00090
Sc4 -0.00091 -0.00343 0.00585
Sc5 0.01349 -0.00779 -0.00973
Sc6 -0.00321 0.01195 0.12390
Sc7 -0.00013 0.00546 -0.00049
Sc8 0.00019 -0.00033 -0.00158
Sc9 0.00139 -0.00862 0.00986
Sc10 -0.01432 -0.00784 -0.00701
Sb1 -0.00301 0.00078 -0.00822
Sb2 -0.00136 0.00010 0.00091
Sb3 0.00234 0.00215 -0.00885
Sb4 0.00100 0.00008 0.00062

Sc7 moved by 0.01500 0.00001 -0.00037
H1 -0.00173 0.00053 0.00011
H2 -0.00012 0.00027 0.00017
H3 0.01500 0.00034 0.00683
H4 0.00061 -0.00017 0.00095
H5 0.04045 -0.01719 0.01100
H6 0.00533 0.00742 0.00510
H7 -0.00212 0.00013 0.00005
H8 -0.00077 0.00190 -0.00803
H9 0.00078 -0.00114 0.00033
H10 -0.00334 0.00182 -0.00110
H11 0.00051 -0.00067 0.00139
H12 0.00087 0.00001 0.00008
H13 0.00068 -0.00245 0.00785
H14 0.00089 -0.00013 -0.00073
H15 -0.00486 -0.00753 -0.00567
H16 0.00349 -0.00154 -0.00001
H17 -0.00122 -0.00019 -0.00057
H18 -0.00032 0.00112 -0.00087
H19 -0.00069 0.00057 -0.00139
H20 -0.00160 0.00050 -0.00027
H21 -0.00058 0.00065 0.00127
H22 0.00727 -0.00052 -0.00008
H23 0.00044 -0.00042 -0.00006
H24 -0.00086 0.00029 0.00004
H25 0.00068 0.00033 0.00035
H26 0.04360 0.01899 -0.01373
H27 0.04008 0.08963 0.07982
H28 0.01342 -0.00022 -0.00753
H29 0.00007 -0.00181 0.00888
H30 0.00143 0.00108 -0.00069
H31 0.00040 -0.00094 -0.00018
H32 -0.00004 -0.00025 -0.00020
H33 0.00456 -0.00018 0.00032
H34 0.00017 0.00147 -0.00944
H35 0.00162 0.00003 -0.00015
H36 -0.04033 -0.09082 -0.08060
H37 0.00018 0.00032 -0.00099
H38 0.00918 0.00011 -0.00036
H39 0.00010 -0.00005 0.00005
H40 0.00077 -0.00059 -0.00025
H41 0.01136 -0.00018 0.00040
H42 -0.00063 0.00007 0.00141
Sc1 0.00077 0.00142 0.00305
Sc2 0.06028 0.00034 -0.00127
Sc3 0.00751 -0.01498 0.00483
Sc4 0.00094 -0.00400 -0.00703
Sc5 0.00028 -0.00414 0.00413
Sc6 -0.00049 0.00068 -0.00032
Sc7 -0.22841 0.00027 0.00647
Sc8 -0.00087 0.01322 -0.00552
Sc9 0.00004 0.00354 0.00615
Sc10 0.00093 0.00435 -0.00370
Sb1 -0.00100 -0.00012 0.00041
Sb2 0.00750 -0.00184 -0.00236
Sb3 0.00093 -0.00015 0.00047
Sb4 0.00680 0.00080 0.00116

Sc7 moved by -0.01500 -0.00001 0.00037
H1 0.00113 -0.00070 -0.00019
H2 -0.00012 -0.00048 -0.00006
H3 -0.01403 -0.00003 -0.00605
H4 -0.00086 0.00076 0.00090
H5 -0.04415 0.01862 -0.01150
H6 0.00531 0.00742 0.00512
H7 0.00231 -0.00004 -0.00004
H8 -0.00040 0.00186 -0.00796
H9 -0.00048 0.00083 -0.00045
H10 -0.00329 0.00186 -0.00107
H11 0.00048 -0.00065 0.00152
H12 -0.00031 -0.00038 0.00003
H13 0.00034 -0.00238 0.00778
H14 0.00098 0.00050 -0.00089
H15 -0.00484 -0.00750 -0.00568
H16 0.00354 -0.00160 0.00000
H17 0.00089 0.00005 -0.00044
H18 -0.00030 0.00112 -0.00094
H19 -0.00072 -0.00018 -0.00113
H20 0.00180 -0.00086 0.00005
H21 0.00057 -0.00052 0.00029
H22 -0.00761 0.00039 -0.00010
H23 -0.00075 0.00029 -0.00004
H24 0.00104 -0.00030 0.00008
H25 0.00124 0.00118 0.00117
H26 -0.04040 -0.01760 0.01272
H27 0.04008 0.08963 0.07983
H28 -0.01495 0.00037 0.00852
H29 0.00041 -0.00179 0.00880
H30 -0.00104 -0.00114 0.00064
H31 0.00041 -0.00093 -0.00016
H32 -0.00006 -0.00021 -0.00058
H33 -0.00439 0.00045 -0.00036
H34 -0.00023 0.00143 -0.00935
H35 -0.00190 0.00004 -0.00027
H36 -0.04034 -0.09080 -0.08058
H37 0.00019 0.00033 -0.00096
H38 -0.00924 0.00009 0.00026
H39 0.00010 -0.00002 0.00042
H40 -0.00062 0.00007 -0.00006
H41 -0.01144 0.00015 -0.00015
H42 -0.00083 -0.00087 0.00083
Sc1 -0.00098 0.00171 0.00326
Sc2 -0.06079 0.00000 0.00128
Sc3 -0.00796 0.01550 -0.00522
Sc4 -0.00063 0.00425 0.00700
Sc5 -0.00095 0.00467 -0.00419
Sc6 0.00050 0.00054 -0.00060
Sc7 0.22854 -0.00343 -0.00582
Sc8 0.00113 -0.01294 0.00526
Sc9 0.00016 -0.00408 -0.00652
Sc10 -0.00140 -0.00410 0.00389
Sb1 0.00079 -0.00089 0.00031
Sb2 -0.00737 0.00165 0.00271
Sb3 -0.00109 -0.00020 -0.00010
Sb4 -0.00749 -0.00114 -0.00120

Sc7 moved by 0.00353 0.01458 -0.00015
H1 -0.00040 0.00010 -0.00206
H2 0.00051 -0.00055 0.00021
H3 0.00644 0.00623 0.00453
H4 -0.00001 -0.00085 0.00100
H5 -0.00512 0.00973 -0.00356
H6 0.00533 0.00741 0.00513
H7 -0.00045 0.00056 -0.00009
H8 -0.00058 0.00149 -0.00808
H9 0.00066 -0.00239 -0.00260
H10 -0.00339 0.00194 -0.00102
H11 0.00049 -0.00064 0.00150
H12 0.00087 0.00042 -0.00003
H13 0.00053 -0.00204 0.00791
H14 0.00083 0.00019 -0.00078
H15 -0.00486 -0.00750 -0.00569
H16 0.00360 -0.00160 0.00011
H17 -0.00005 0.00029 -0.00073
H18 -0.00030 0.00111 -0.00092
H19 -0.00058 0.00035 -0.00109
H20 -0.00019 0.00123 -0.00020
H21 -0.00065 0.00065 0.00114
H22 0.00125 0.02689 -0.00342
H23 -0.00064 -0.00266 0.00092
H24 0.00017 -0.00003 0.00011
H25 0.00107 -0.00037 0.00073
H26 0.02605 0.02028 -0.01127
H27 0.04007 0.08959 0.07983
H28 0.00045 0.00661 0.00095
H29 0.00023 -0.00162 0.00878
H30 -0.00008 0.00083 -0.00272
H31 0.00040 -0.00091 -0.00018
H32 -0.00005 -0.00023 -0.00014
H33 0.00025 -0.00202 -0.00827
H34 0.00000 0.00125 -0.00932
H35 0.00032 0.00104 -0.00012
H36 -0.04032 -0.09077 -0.08060
H37 0.00018 0.00033 -0.00096
H38 0.00134 0.01252 -0.00670
H39 0.00010 -0.00008 0.00003
H40 -0.00025 -0.00051 -0.00167
H41 0.00250 -0.00128 0.00562
H42 -0.00032 0.00015 0.00125
Sc1 -0.00023 0.00155 0.00235
Sc2 0.01410 -0.00373 0.00136
Sc3 -0.01772 0.01554 -0.00530
Sc4 -0.00391 -0.00207 0.00070
Sc5 -0.00822 0.00828 0.00100
Sc6 0.00014 0.00063 -0.00566
Sc7 -0.05196 -0.15411 0.02863
Sc8 0.01809 0.02073 -0.00959
Sc9 0.00399 0.00092 0.00258
Sc10 0.00818 0.01936 0.00284
Sb1 -0.00012 -0.00070 0.00070
Sb2 -0.00799 0.01059 0.00654
Sb3 0.00020 -0.00057 -0.00066
Sb4 0.01008 0.00843 0.00699

Sc7 moved by -0.00353 -0.01458 0.00015
H1 -0.00020 -0.00030 0.00202
H2 -0.00074 0.00034 -0.00011
H3 -0.00666 -0.00621 -0.00468
H4 -0.00024 0.00145 0.00085
H5 0.00501 -0.00994 0.00399
H6 0.00531 0.00743 0.00510
H7 0.00064 -0.00045 0.00011
H8 -0.00058 0.00227 -0.00791
H9 -0.00032 0.00202 0.00247
H10 -0.00324 0.00175 -0.00115
H11 0.00050 -0.00068 0.00142
H12 -0.00032 -0.00079 0.00013
H13 0.00049 -0.00279 0.00772
H14 0.00104 0.00016 -0.00084
H15 -0.00484 -0.00753 -0.00567
H16 0.00343 -0.00155 -0.00012
H17 -0.00029 -0.00042 -0.00028
H18 -0.00031 0.00113 -0.00089
H19 -0.00083 0.00003 -0.00143
H20 0.00040 -0.00161 -0.00004
H21 0.00063 -0.00053 0.00042
H22 -0.00161 -0.02390 0.00270
H23 0.00033 0.00247 -0.00102
H24 0.00001 0.00000 -0.00002
H25 0.00084 0.00188 0.00079
H26 -0.02475 -0.01996 0.01081
H27 0.04009 0.08967 0.07981
H28 -0.00069 -0.00668 -0.00092
H29 0.00026 -0.00197 0.00891
H30 0.00046 -0.00094 0.00270
H31 0.00041 -0.00095 -0.00015
H32 -0.00005 -0.00022 -0.00064
H33 -0.00006 0.00234 0.00799
H34 -0.00005 0.00164 -0.00947
H35 -0.00060 -0.00092 -0.00028
H36 -0.04035 -0.09086 -0.08058
H37 0.00019 0.00033 -0.00099
H38 -0.00142 -0.01423 0.00783
H39 0.00010 0.00001 0.00043
H40 0.00042 -0.00002 0.00136
H41 -0.00250 0.00161 -0.00547
H42 -0.00112 -0.00093 0.00101
Sc1 0.00003 0.00157 0.00399
Sc2 -0.01470 0.00408 -0.00152
Sc3 0.01719 -0.01497 0.00466
Sc4 0.00421 0.00221 -0.00076
Sc5 0.00752 -0.00780 -0.00099
Sc6 -0.00013 0.00059 0.00476
Sc7 0.05047 0.15262 -0.02717
Sc8 -0.01757 -0.02018 0.00904
Sc9 -0.00374 -0.00152 -0.00292
Sc10 -0.00862 -0.01893 -0.00253
Sb1 -0.00009 -0.00032 0.00002
Sb2 0.00794 -0.01072 -0.00622
Sb3 -0.00035 0.00022 0.00101
Sb4 -0.01093 -0.00900 -0.00730

Sc7 moved by -0.00009 0.00230 0.01482
H1 -0.00021 -0.00004 0.00291
H2 0.00052 -0.00140 0.00150
H3 0.01698 0.00241 0.02161
H4 -0.00024 0.00099 0.00086
H5 0.00725 -0.00622 0.01025
H6 0.00543 0.00753 0.00527
H7 0.00007 0.00024 0.00119
H8 -0.00055 0.00199 -0.00758
H9 0.00001 0.00112 0.00376
H10 -0.00329 0.00181 -0.00106
H11 0.00047 -0.00060 0.00139
H12 0.00035 0.00015 0.00205
H13 0.00048 -0.00249 0.00768
H14 0.00164 0.00120 -0.00098
H15 -0.00496 -0.00762 -0.00584
H16 0.00351 -0.00165 -0.00004
H17 0.00004 0.00005 0.00147
H18 -0.00027 0.00103 -0.00084
H19 -0.00145 0.00140 -0.00146
H20 0.00022 0.00042 -0.00037
H21 0.00032 -0.00038 0.00065
H22 0.00026 0.01091 0.00617
H23 -0.00075 -0.00054 0.00180
H24 -0.00010 -0.00088 0.00203
H25 0.00096 0.00113 0.00064
H26 -0.00916 -0.00790 0.01185
H27 0.04010 0.08973 0.07996
H28 -0.01654 0.00197 0.02335
H29 0.00027 -0.00181 0.00883
H30 0.00055 0.00209 0.00414
H31 0.00037 -0.00090 -0.00015
H32 -0.00003 -0.00014 -0.00043
H33 -0.00052 -0.00683 -0.00692
H34 -0.00005 0.00141 -0.00926
H35 -0.00022 -0.00026 -0.00357
H36 -0.04034 -0.09091 -0.08072
H37 0.00019 0.00025 -0.00103
H38 -0.00031 -0.00513 0.00965
H39 0.00009 -0.00005 0.00031
H40 0.00004 0.00020 0.00221
H41 0.00014 0.00480 0.00819
H42 -0.00101 -0.00072 0.00112
Sc1 -0.00005 0.00022 0.00135
Sc2 -0.00273 0.00208 -0.01615
Sc3 0.00908 -0.01260 0.00183
Sc4 -0.00804 0.00350 0.00669
Sc5 0.00334 -0.00353 -0.00881
Sc6 -0.00014 -0.00275 -0.00018
Sc7 0.00527 0.00241 -0.10178
Sc8 -0.00928 -0.00876 0.00240
Sc9 0.00774 0.00199 0.00604
Sc10 -0.00426 -0.00080 -0.01229
Sb1 -0.00040 -0.00130 0.00054
Sb2 -0.00928 0.01367 0.01052
Sb3 0.00042 -0.00161 -0.00078
Sb4 0.00810 0.01110 0.01002

Sc7 moved by 0.00009 -0.00230 -0.01482
H1 -0.00041 -0.00018 -0.00295
H2 -0.00073 0.00118 -0.00139
H3 -0.01607 -0.00218 -0.02098
H4 0.00000 -0.00040 0.00098
H5 -0.00752 0.00613 -0.00976
H6 0.00520 0.00731 0.00496
H7 0.00012 -0.00014 -0.00113
H8 -0.00062 0.00178 -0.00842
H9 0.00031 -0.00143 -0.00387
H10 -0.00333 0.00188 -0.00111
H11 0.00053 -0.00072 0.00152
H12 0.00020 -0.00052 -0.00191
H13 0.00053 -0.00234 0.00795
H14 0.00026 -0.00083 -0.00065
H15 -0.00474 -0.00741 -0.00552
H16 0.00352 -0.00149 0.00002
H17 -0.00037 -0.00019 -0.00245
H18 -0.00035 0.00121 -0.00098
H19 0.00001 -0.00100 -0.00107
H20 -0.00003 -0.00081 0.00014
H21 -0.00034 0.00050 0.00091
H22 -0.00063 -0.01100 -0.00652
H23 0.00044 0.00035 -0.00187
H24 0.00028 0.00084 -0.00191
H25 0.00096 0.00037 0.00088
H26 0.00923 0.00778 -0.01170
H27 0.04006 0.08952 0.07968
H28 0.01501 -0.00191 -0.02243
H29 0.00022 -0.00178 0.00886
H30 -0.00016 -0.00215 -0.00415
H31 0.00043 -0.00096 -0.00019
H32 -0.00007 -0.00031 -0.00036
H33 0.00066 0.00698 0.00676
H34 0.00000 0.00149 -0.00953
H35 -0.00006 0.00030 0.00292
H36 -0.04033 -0.09072 -0.08046
H37 0.00018 0.00040 -0.00092
H38 0.00024 0.00460 -0.00947
H39 0.00010 -0.00002 0.00016
H40 0.00012 -0.00072 -0.00250
H41 -0.00023 -0.00423 -0.00887
H42 -0.00044 -0.00007 0.00113
Sc1 -0.00016 0.00289 0.00495
Sc2 0.00213 -0.00179 0.01588
Sc3 -0.00937 0.01307 -0.00220
Sc4 0.00808 -0.00318 -0.00658
Sc5 -0.00413 0.00423 0.00866
Sc6 0.00015 0.00386 -0.00076
Sc7 -0.00520 -0.00190 0.10176
Sc8 0.00942 0.00897 -0.00263
Sc9 -0.00729 -0.00245 -0.00628
Sc10 0.00391 0.00138 0.01235
Sb1 0.00019 0.00026 0.00018
Sb2 0.00947 -0.01407 -0.01024
Sb3 -0.00057 0.00123 0.00116
Sb4 -0.00881 -0.01165 -0.01012

Sc8 moved by 0.01500 0.00001 -0.00037
H1 0.02257 -0.00458 0.01038
H2 -0.00038 0.00011 0.00003
H3 0.00073 0.00001 -0.00023
H4 0.00011 0.00113 -0.00519
H5 -0.00058 0.00121 0.00056
H6 0.00532 0.00741 0.00510
H7 0.00005 0.00030 -0.00051
H8 -0.00078 0.00219 -0.00778
H9 -0.00089 0.00031 -0.00005
H10 -0.00329 0.00184 -0.00109
H11 0.00051 -0.00067 0.00144
H12 0.00001 -0.00049 -0.00092
H13 0.00066 -0.00265 0.00756
H14 0.00080 0.00018 -0.00074
H15 -0.00485 -0.00751 -0.00570
H16 0.00352 -0.00155 -0.00001
H17 -0.00151 0.00067 -0.00081
H18 -0.00031 0.00114 -0.00090
H19 -0.00058 0.00017 -0.00137
H20 0.03522 -0.01356 -0.01421
H21 0.00553 -0.00238 0.00671
H22 0.00557 0.00148 -0.00217
H23 0.00053 -0.00026 -0.00014
H24 0.00092 0.00049 -0.00148
H25 0.00438 0.00260 -0.00137
H26 0.01262 -0.00278 0.00182
H27 0.04006 0.08963 0.07981
H28 -0.00033 0.00003 0.00019
H29 0.00011 -0.00137 0.00912
H30 0.01054 -0.00073 0.00002
H31 0.00040 -0.00094 -0.00017
H32 0.00000 -0.00018 -0.00017
H33 0.00062 -0.00038 0.00201
H34 0.00018 0.00106 -0.00953
H35 -0.00008 -0.00017 0.00011
H36 -0.04034 -0.09082 -0.08061
H37 0.00018 0.00034 -0.00097
H38 0.00056 -0.00085 0.00057
H39 0.00009 -0.00012 0.00010
H40 -0.00012 -0.00002 0.00094
H41 0.01535 0.00615 0.00527
H42 -0.00285 -0.00180 0.00101
Sc1 0.00023 0.00137 0.00335
Sc2 0.00417 -0.01000 0.00613
Sc3 0.06452 -0.00363 0.00295
Sc4 0.00159 -0.00008 -0.00033
Sc5 0.00256 0.00777 0.01251
Sc6 -0.00064 0.00072 -0.00060
Sc7 -0.00117 0.01872 -0.01224
Sc8 -0.19045 0.01127 0.00352
Sc9 -0.00158 -0.00003 -0.00015
Sc10 0.00138 -0.00769 -0.01185
Sb1 -0.00011 -0.00041 0.00025
Sb2 0.00457 0.00258 -0.00244
Sb3 -0.00008 -0.00017 0.00045
Sb4 0.00474 -0.00503 0.00179

Sc8 moved by -0.01500 -0.00001 0.00037
H1 -0.02123 0.00391 -0.00922
H2 0.00015 -0.00030 0.00008
H3 -0.00098 0.00009 0.00013
H4 -0.00047 -0.00056 0.00705
H5 0.00024 -0.00133 -0.00019
H6 0.00532 0.00743 0.00512
H7 0.00015 -0.00020 0.00050
H8 -0.00038 0.00156 -0.00821
H9 0.00121 -0.00057 0.00002
H10 -0.00334 0.00185 -0.00108
H11 0.00049 -0.00064 0.00147
H12 0.00054 0.00011 0.00102
H13 0.00036 -0.00217 0.00807
H14 0.00106 0.00018 -0.00089
H15 -0.00485 -0.00752 -0.00566
H16 0.00351 -0.00159 0.00000
H17 0.00118 -0.00078 -0.00021
H18 -0.00031 0.00110 -0.00091
H19 -0.00082 0.00021 -0.00115
H20 -0.03263 0.01216 0.01292
H21 -0.00541 0.00247 -0.00519
H22 -0.00690 -0.00159 0.00270
H23 -0.00083 0.00011 0.00004
H24 -0.00076 -0.00052 0.00155
H25 -0.00250 -0.00112 0.00291
H26 -0.01262 0.00303 -0.00194
H27 0.04010 0.08962 0.07983
H28 0.00006 -0.00003 -0.00012
H29 0.00038 -0.00223 0.00856
H30 -0.01010 0.00029 -0.00052
H31 0.00040 -0.00093 -0.00016
H32 -0.00010 -0.00027 -0.00062
H33 -0.00047 0.00064 -0.00210
H34 -0.00023 0.00183 -0.00926
H35 -0.00020 0.00027 -0.00050
H36 -0.04033 -0.09081 -0.08057
H37 0.00018 0.00031 -0.00098
H38 -0.00061 0.00077 -0.00054
H39 0.00011 0.00006 0.00036
H40 0.00028 -0.00050 -0.00128
H41 -0.01677 -0.00716 -0.00505
H42 0.00145 0.00105 0.00124
Sc1 -0.00044 0.00172 0.00301
Sc2 -0.00472 0.01026 -0.00625
Sc3 -0.06474 0.00401 -0.00304
Sc4 -0.00121 0.00033 0.00027
Sc5 -0.00312 -0.00711 -0.01245
Sc6 0.00065 0.00050 -0.00029
Sc7 0.00118 -0.01879 0.01266
Sc8 0.18845 -0.00860 -0.00482
Sc9 0.00171 -0.00050 -0.00022
Sc10 -0.00196 0.00810 0.01221
Sb1 -0.00011 -0.00061 0.00046
Sb2 -0.00456 -0.00236 0.00298
Sb3 -0.00007 -0.00019 -0.00008
Sb4 -0.00540 0.00501 -0.00167

Sc8 moved by 0.00353 0.01458 -0.00015
H1 0.00135 0.00765 0.00090
H2 -0.00011 0.00026 -0.00045
H3 0.00015 0.00017 0.00118
H4 0.00019 0.00130 0.00298
H5 -0.00053 0.00154 0.00074
H6 0.00533 0.00746 0.00513
H7 0.00017 -0.00006 0.00017
H8 -0.00050 0.00241 -0.00791
H9 0.00028 0.00161 0.00156
H10 -0.00330 0.00185 -0.00110
H11 0.00050 -0.00066 0.00140
H12 0.00019 -0.00022 0.00015
H13 0.00047 -0.00283 0.00781
H14 0.00088 0.00010 -0.00078
H15 -0.00486 -0.00755 -0.00571
H16 0.00350 -0.00158 -0.00003
H17 -0.00028 -0.00046 -0.00096
H18 -0.00030 0.00111 -0.00087
H19 -0.00066 0.00006 -0.00122
H20 -0.01265 0.01173 0.00633
H21 -0.00009 0.00303 -0.00355
H22 0.00483 0.00899 -0.00301
H23 -0.00016 -0.00039 -0.00088
H24 0.00009 0.00027 -0.00017
H25 0.00140 0.00157 0.00070
H26 0.00185 0.04690 -0.03060
H27 0.04008 0.08968 0.07984
H28 0.00043 0.00041 0.00099
H29 0.00027 -0.00196 0.00903
H30 0.00347 0.01437 0.02552
H31 0.00040 -0.00092 -0.00015
H32 -0.00005 -0.00022 -0.00061
H33 0.00032 0.00032 -0.00002
H34 -0.00013 0.00169 -0.00943
H35 -0.00021 0.00015 0.00004
H36 -0.04034 -0.09086 -0.08061
H37 0.00019 0.00030 -0.00098
H38 -0.00018 0.00062 0.00133
H39 0.00007 0.00002 0.00035
H40 0.00004 -0.00018 0.00022
H41 0.01275 0.01635 0.00320
H42 -0.00091 -0.00093 0.00064
Sc1 -0.00010 0.00162 0.00367
Sc2 -0.00827 0.00692 -0.00654
Sc3 0.01588 -0.00435 -0.00091
Sc4 0.00062 -0.00053 -0.00009
Sc5 0.00521 0.00120 0.00567
Sc6 -0.00007 0.00122 -0.00014
Sc7 0.01205 0.02166 -0.01393
Sc8 -0.03364 -0.16426 0.01116
Sc9 -0.00025 -0.00122 -0.00034
Sc10 -0.00428 -0.00131 0.00161
Sb1 0.00001 -0.00045 0.00023
Sb2 0.01062 0.01298 -0.00042
Sb3 -0.00024 -0.00007 0.00030
Sb4 -0.01148 0.01346 -0.00146

Sc8 moved by -0.00353 -0.01458 0.00015
H1 -0.00207 -0.00800 -0.00094
H2 -0.00012 -0.00046 0.00054
H3 -0.00039 -0.00008 -0.00126
H4 -0.00052 -0.00066 -0.00113
H5 0.00020 -0.00163 -0.00039
H6 0.00530 0.00738 0.00509
H7 0.00002 0.00015 -0.00021
H8 -0.00067 0.00135 -0.00808
H9 0.00004 -0.00187 -0.00168
H10 -0.00332 0.00184 -0.00107
H11 0.00050 -0.00066 0.00152
H12 0.00038 -0.00015 -0.00003
H13 0.00055 -0.00199 0.00783
H14 0.00098 0.00026 -0.00084
H15 -0.00484 -0.00749 -0.00564
H16 0.00353 -0.00157 0.00002
H17 -0.00006 0.00036 -0.00007
H18 -0.00031 0.00113 -0.00094
H19 -0.00074 0.00033 -0.00130
H20 0.01295 -0.01179 -0.00653
H21 0.00007 -0.00302 0.00502
H22 -0.00539 -0.00895 0.00295
H23 -0.00013 0.00025 0.00080
H24 0.00008 -0.00031 0.00026
H25 0.00050 -0.00008 0.00085
H26 -0.00164 -0.04989 0.03316
H27 0.04008 0.08957 0.07981
H28 -0.00070 -0.00041 -0.00093
H29 0.00022 -0.00164 0.00866
H30 -0.00311 -0.01454 -0.02489
H31 0.00040 -0.00094 -0.00018
H32 -0.00005 -0.00024 -0.00017
H33 -0.00015 -0.00006 -0.00004
H34 0.00009 0.00121 -0.00936
H35 -0.00007 -0.00006 -0.00044
H36 -0.04033 -0.09076 -0.08057
H37 0.00018 0.00035 -0.00097
H38 0.00012 -0.00067 -0.00123
H39 0.00012 -0.00009 0.00011
H40 0.00010 -0.00034 -0.00052
H41 -0.01431 -0.01748 -0.00292
H42 -0.00050 0.00016 0.00161
Sc1 -0.00011 0.00147 0.00270
Sc2 0.00768 -0.00657 0.00645
Sc3 -0.01622 0.00471 0.00062
Sc4 -0.00023 0.00077 0.00005
Sc5 -0.00599 -0.00065 -0.00565
Sc6 0.00008 -0.00001 -0.00078
Sc7 -0.01228 -0.02190 0.01463
Sc8 0.03539 0.16758 -0.01524
Sc9 0.00037 0.00071 -0.00003
Sc10 0.00394 0.00156 -0.00151
Sb1 -0.00022 -0.00057 0.00046
Sb2 -0.01015 -0.01202 0.00084
Sb3 0.00009 -0.00029 0.00005
Sb4 0.01068 -0.01334 0.00155

Sc8 moved by -0.00009 0.00230 0.01482
H1 0.01305 -0.00115 0.02074
H2 0.00012 0.00076 -0.00072
H3 -0.00073 -0.00110 0.00128
H4 -0.00915 0.00702 0.01425
H5 -0.00077 0.00078 0.00200
H6 0.00564 0.00769 0.00497
H7 0.00025 0.00004 0.00055
H8 -0.00049 0.00221 -0.00853
H9 0.00150 -0.00053 0.00248
H10 -0.00334 0.00184 -0.00110
H11 0.00036 -0.00061 0.00125
H12 -0.00015 -0.00033 -0.00042
H13 0.00043 -0.00273 0.00851
H14 0.00099 0.00002 -0.00106
H15 -0.00524 -0.00788 -0.00563
H16 0.00350 -0.00166 -0.00010
H17 -0.00058 -0.00132 -0.00005
H18 -0.00019 0.00105 -0.00075
H19 -0.00076 0.00006 -0.00146
H20 -0.01271 0.00931 0.02398
H21 0.00699 -0.00530 0.00498
H22 -0.00168 0.00055 0.01308
H23 -0.00037 -0.00023 -0.00152
H24 0.00065 0.00049 0.00119
H25 -0.00014 0.00035 0.00239
H26 0.00177 -0.02365 0.01990
H27 0.04011 0.08982 0.08009
H28 0.00026 -0.00050 0.00015
H29 0.00030 -0.00212 0.00935
H30 0.00278 0.02404 0.06085
H31 0.00039 -0.00087 -0.00017
H32 -0.00016 -0.00031 -0.00101
H33 -0.00070 0.00056 -0.00019
H34 -0.00018 0.00195 -0.00953
H35 -0.00008 0.00024 0.00011
H36 -0.04031 -0.09100 -0.08084
H37 0.00017 0.00016 -0.00106
H38 0.00034 -0.00103 0.00182
H39 0.00004 0.00026 0.00073
H40 0.00048 -0.00054 -0.00117
H41 0.00677 0.00300 0.01306
H42 0.00050 -0.00019 0.00097
Sc1 -0.00012 0.00149 0.00328
Sc2 0.00226 -0.00266 0.00003
Sc3 -0.00711 -0.00249 -0.01265
Sc4 -0.00024 -0.00073 -0.00003
Sc5 0.00938 0.00484 0.01113
Sc6 0.00010 0.00152 0.00094
Sc7 -0.00319 -0.00550 0.00219
Sc8 0.00139 -0.01559 -0.20387
Sc9 0.00026 -0.00177 -0.00001
Sc10 -0.00977 0.00772 0.01484
Sb1 -0.00006 -0.00056 0.00009
Sb2 0.00081 0.00125 0.00588
Sb3 -0.00014 -0.00014 -0.00002
Sb4 -0.00325 0.00347 0.00479

Sc8 moved by 0.00009 -0.00230 -0.01482
H1 -0.01293 0.00075 -0.02036
H2 -0.00036 -0.00095 0.00081
H3 0.00048 0.00119 -0.00136
H4 0.00881 -0.00630 -0.01378
H5 0.00044 -0.00085 -0.00165
H6 0.00500 0.00714 0.00525
H7 -0.00006 0.00007 -0.00058
H8 -0.00067 0.00154 -0.00746
H9 -0.00123 0.00023 -0.00260
H10 -0.00329 0.00184 -0.00107
H11 0.00064 -0.00070 0.00166
H12 0.00071 -0.00005 0.00053
H13 0.00059 -0.00209 0.00711
H14 0.00087 0.00034 -0.00057
H15 -0.00446 -0.00715 -0.00572
H16 0.00354 -0.00148 0.00009
H17 0.00025 0.00122 -0.00098
H18 -0.00043 0.00120 -0.00106
H19 -0.00064 0.00033 -0.00107
H20 0.01363 -0.00988 -0.02447
H21 -0.00697 0.00540 -0.00436
H22 0.00072 -0.00051 -0.01265
H23 0.00007 0.00009 0.00146
H24 -0.00048 -0.00052 -0.00110
H25 0.00202 0.00116 -0.00086
H26 -0.00169 0.02280 -0.01979
H27 0.04005 0.08943 0.07956
H28 -0.00053 0.00049 -0.00009
H29 0.00018 -0.00147 0.00832
H30 -0.00220 -0.02201 -0.05639
H31 0.00041 -0.00100 -0.00017
H32 0.00006 -0.00015 0.00023
H33 0.00085 -0.00028 0.00014
H34 0.00013 0.00094 -0.00925
H35 -0.00020 -0.00014 -0.00050
H36 -0.04036 -0.09063 -0.08033
H37 0.00020 0.00049 -0.00089
H38 -0.00040 0.00097 -0.00176
H39 0.00015 -0.00033 -0.00027
H40 -0.00033 0.00003 0.00086
H41 -0.00692 -0.00299 -0.01267
H42 -0.00191 -0.00058 0.00128
Sc1 -0.00009 0.00159 0.00308
Sc2 -0.00291 0.00296 -0.00019
Sc3 0.00684 0.00304 0.01228
Sc4 0.00064 0.00097 0.00001
Sc5 -0.00999 -0.00407 -0.01086
Sc6 -0.00009 -0.00031 -0.00186
Sc7 0.00333 0.00558 -0.00189
Sc8 -0.00225 0.01456 0.19983
Sc9 -0.00014 0.00126 -0.00038
Sc10 0.00926 -0.00727 -0.01431
Sb1 -0.00016 -0.00046 0.00063
Sb2 -0.00129 -0.00135 -0.00544
Sb3 0.00000 -0.00021 0.00039
Sb4 0.00311 -0.00390 -0.00480

Sc9 moved by 0.01500 0.00001 -0.00037
H1 -0.00022 -0.00042 0.00124
H2 0.00014 0.00045 -0.00023
H3 0.01384 0.00072 0.00166
H4 -0.00014 0.00035 0.00089
H5 -0.00002 0.00023 -0.00001
H6 0.00512 0.00732 0.00484
H7 0.01524 -0.00831 -0.00197
H8 -0.00062 0.00190 -0.00798
H9 0.00000 -0.00069 0.00001
H10 -0.00368 0.00260 -0.00089
H11 0.00058 -0.00071 0.00151
H12 0.00219 -0.00040 -0.00068
H13 0.00055 -0.00243 0.00776
H14 -0.00097 0.00065 -0.00145
H15 -0.00464 -0.00735 -0.00541
H16 0.00428 -0.00159 0.00011
H17 -0.00005 0.00134 -0.00001
H18 -0.00041 0.00120 -0.00097
H19 0.01098 -0.00087 -0.00088
H20 0.00006 -0.00046 0.00016
H21 0.00007 0.00006 0.00077
H22 -0.00002 0.00094 -0.00188
H23 0.00689 0.00043 -0.00055
H24 0.00708 0.00085 -0.00227
H25 0.00099 0.00079 0.00071
H26 0.00063 -0.00009 0.00002
H27 0.04030 0.08972 0.08007
H28 -0.00075 -0.00030 -0.00013
H29 0.00020 -0.00180 0.00891
H30 0.00069 -0.00020 -0.00025
H31 0.00069 -0.00090 -0.00020
H32 -0.00006 -0.00022 -0.00037
H33 0.02170 -0.00316 0.00801
H34 0.00001 0.00145 -0.00941
H35 0.03110 0.01638 -0.00010
H36 -0.04056 -0.09094 -0.08083
H37 -0.00001 0.00012 -0.00077
H38 0.00134 -0.00042 -0.00022
H39 0.00011 -0.00005 0.00022
H40 -0.00001 -0.00038 0.00019
H41 0.00003 -0.00002 -0.00033
H42 -0.00082 -0.00042 0.00109
Sc1 0.00463 -0.00896 0.00728
Sc2 0.00257 -0.00794 -0.01750
Sc3 0.00111 0.00012 0.00022
Sc4 0.05957 -0.00021 0.00196
Sc5 -0.00112 0.00966 -0.00234
Sc6 -0.00344 0.01084 -0.00320
Sc7 -0.00001 0.00403 0.00696
Sc8 -0.00156 0.00021 0.00007
Sc9 -0.18640 -0.00636 -0.00125
Sc10 0.00180 -0.00893 0.00505
Sb1 0.00713 -0.00096 0.00212
Sb2 0.00032 -0.00007 0.00106
Sb3 0.00388 0.00264 -0.00045
Sb4 -0.00031 0.00052 -0.00041

Sc9 moved by -0.01500 -0.00001 0.00037
H1 -0.00040 0.00014 -0.00128
H2 -0.00038 -0.00059 0.00033
H3 -0.01408 -0.00054 -0.00164
H4 -0.00012 0.00023 0.00095
H5 -0.00032 -0.00026 0.00036
H6 0.00552 0.00753 0.00538
H7 -0.01377 0.00751 0.00151
H8 -0.00055 0.00185 -0.00801
H9 0.00028 0.00036 -0.00012
H10 -0.00294 0.00108 -0.00128
H11 0.00042 -0.00060 0.00141
H12 -0.00163 0.00001 0.00076
H13 0.00047 -0.00240 0.00787
H14 0.00279 -0.00032 -0.00014
H15 -0.00506 -0.00768 -0.00595
H16 0.00275 -0.00155 -0.00012
H17 -0.00028 -0.00144 -0.00099
H18 -0.00020 0.00104 -0.00084
H19 -0.01246 0.00136 -0.00183
H20 0.00013 0.00008 -0.00038
H21 -0.00008 0.00006 0.00079
H22 -0.00034 -0.00083 0.00174
H23 -0.00724 -0.00085 0.00045
H24 -0.00601 -0.00075 0.00174
H25 0.00093 0.00072 0.00081
H26 -0.00062 -0.00004 0.00005
H27 0.03986 0.08954 0.07958
H28 0.00050 0.00025 0.00011
H29 0.00029 -0.00180 0.00878
H30 -0.00028 0.00016 0.00020
H31 0.00012 -0.00097 -0.00014
H32 -0.00004 -0.00023 -0.00040
H33 -0.02322 0.00386 -0.00919
H34 -0.00006 0.00144 -0.00938
H35 -0.03355 -0.01795 -0.00024
H36 -0.04012 -0.09069 -0.08035
H37 0.00037 0.00053 -0.00118
H38 -0.00141 0.00034 0.00029
H39 0.00008 -0.00002 0.00024
H40 0.00016 -0.00013 -0.00052
H41 -0.00011 -0.00005 0.00059
H42 -0.00063 -0.00037 0.00115
Sc1 -0.00482 0.01184 -0.00098
Sc2 -0.00306 0.00811 0.01716
Sc3 -0.00143 0.00039 -0.00055
Sc4 -0.05941 0.00037 -0.00224
Sc5 0.00046 -0.00889 0.00217
Sc6 0.00340 -0.00965 0.00228
Sc7 0.00009 -0.00395 -0.00670
Sc8 0.00173 0.00005 -0.00028
Sc9 0.18857 0.00797 0.00326
Sc10 -0.00227 0.00930 -0.00497
Sb1 -0.00692 0.00009 -0.00121
Sb2 -0.00065 0.00001 -0.00055
Sb3 -0.00447 -0.00289 0.00100
Sb4 0.00002 -0.00076 0.00050

Sc9 moved by 0.00353 0.01458 -0.00015
H1 -0.00029 -0.00042 0.00088
H2 -0.00017 0.00032 -0.00132
H3 0.00337 0.01375 0.01497
H4 -0.00009 0.00029 0.00092
H5 -0.00031 0.00066 -0.00077
H6 0.00530 0.00751 0.00519
H7 -0.00463 0.01134 -0.00025
H8 -0.00059 0.00189 -0.00802
H9 0.00029 0.00035 0.00013
H10 -0.00293 0.00232 -0.00173
H11 0.00049 -0.00055 0.00143
H12 0.00055 -0.00358 -0.00298
H13 0.00052 -0.00242 0.00784
H14 0.00032 -0.00011 -0.00084
H15 -0.00482 -0.00763 -0.00571
H16 0.00312 -0.00209 0.00003
H17 -0.00054 -0.00036 -0.00057
H18 -0.00030 0.00100 -0.00088
H19 0.00148 0.00477 -0.00688
H20 0.00017 0.00001 0.00010
H21 0.00002 0.00005 0.00082
H22 -0.00021 0.00004 0.00033
H23 0.00077 0.01413 -0.00471
H24 0.00298 0.00917 -0.00219
H25 0.00095 0.00075 0.00075
H26 0.00026 0.00048 -0.00157
H27 0.04014 0.08977 0.08003
H28 0.00074 0.00167 -0.00039
H29 0.00024 -0.00180 0.00890
H30 0.00027 0.00006 0.00121
H31 0.00070 -0.00040 0.00005
H32 -0.00005 -0.00024 -0.00036
H33 0.00023 0.01063 -0.00315
H34 -0.00002 0.00144 -0.00942
H35 0.02615 0.02584 -0.00214
H36 -0.04038 -0.09102 -0.08081
H37 0.00012 -0.00016 -0.00085
H38 0.00046 -0.00187 0.00153
H39 0.00009 -0.00003 0.00018
H40 0.00068 0.00014 -0.00252
H41 -0.00021 0.00053 -0.00018
H42 -0.00078 -0.00040 0.00115
Sc1 -0.01013 0.01629 0.00379
Sc2 -0.00510 -0.00123 0.00623
Sc3 -0.00014 -0.00027 -0.00103
Sc4 0.01419 -0.00920 0.00217
Sc5 0.00851 0.01001 -0.00551
Sc6 0.01113 0.02868 0.00331
Sc7 0.00379 0.00131 0.00388
Sc8 -0.00011 -0.00088 -0.00139
Sc9 -0.05032 -0.14307 -0.00635
Sc10 -0.00963 0.00423 -0.00509
Sb1 0.00545 0.00441 0.00612
Sb2 -0.00017 -0.00072 0.00002
Sb3 -0.00140 0.00540 0.00558
Sb4 -0.00018 -0.00079 0.00001

Sc9 moved by -0.00353 -0.01458 0.00015
H1 -0.00032 0.00017 -0.00095
H2 -0.00006 -0.00046 0.00142
H3 -0.00365 -0.01389 -0.01600
H4 -0.00016 0.00030 0.00092
H5 -0.00003 -0.00069 0.00112
H6 0.00533 0.00734 0.00504
H7 0.00499 -0.01127 0.00020
H8 -0.00058 0.00187 -0.00797
H9 -0.00001 -0.00068 -0.00024
H10 -0.00370 0.00137 -0.00044
H11 0.00051 -0.00077 0.00148
H12 0.00002 0.00352 0.00309
H13 0.00050 -0.00240 0.00779
H14 0.00153 0.00044 -0.00076
H15 -0.00488 -0.00740 -0.00565
H16 0.00391 -0.00106 -0.00004
H17 0.00022 0.00024 -0.00043
H18 -0.00032 0.00124 -0.00093
H19 -0.00295 -0.00573 0.00511
H20 0.00002 -0.00040 -0.00033
H21 -0.00003 0.00007 0.00073
H22 -0.00017 0.00008 -0.00049
H23 -0.00103 -0.01237 0.00387
H24 -0.00257 -0.00904 0.00209
H25 0.00097 0.00076 0.00077
H26 -0.00026 -0.00060 0.00162
H27 0.04002 0.08949 0.07961
H28 -0.00104 -0.00170 0.00044
H29 0.00025 -0.00179 0.00879
H30 0.00015 -0.00013 -0.00122
H31 0.00010 -0.00146 -0.00039
H32 -0.00005 -0.00021 -0.00042
H33 0.00004 -0.01042 0.00321
H34 -0.00003 0.00145 -0.00937
H35 -0.02843 -0.02704 0.00192
H36 -0.04029 -0.09060 -0.08037
H37 0.00024 0.00082 -0.00110
H38 -0.00053 0.00179 -0.00148
H39 0.00010 -0.00004 0.00028
H40 -0.00054 -0.00064 0.00219
H41 0.00012 -0.00061 0.00044
H42 -0.00067 -0.00039 0.00109
Sc1 0.01011 -0.01337 0.00264
Sc2 0.00449 0.00151 -0.00641
Sc3 -0.00018 0.00079 0.00073
Sc4 -0.01379 0.00939 -0.00221
Sc5 -0.00912 -0.00917 0.00515
Sc6 -0.01145 -0.02751 -0.00403
Sc7 -0.00365 -0.00121 -0.00359
Sc8 0.00028 0.00113 0.00119
Sc9 0.05192 0.14292 0.00649
Sc10 0.00911 -0.00377 0.00511
Sb1 -0.00539 -0.00532 -0.00519
Sb2 -0.00016 0.00065 0.00049
Sb3 0.00118 -0.00572 -0.00514
Sb4 -0.00010 0.00055 0.00008

Sc9 moved by -0.00009 0.00230 0.01482
H1 -0.00077 0.00068 0.00093
H2 0.00007 0.00169 0.00297
H3 0.00185 0.01553 0.03090
H4 -0.00012 0.00027 0.00088
H5 -0.00052 0.00108 -0.00046
H6 0.00529 0.00743 0.00510
H7 -0.00214 0.00361 0.00971
H8 -0.00056 0.00184 -0.00798
H9 0.00025 0.00046 0.00064
H10 -0.00372 0.00149 -0.00027
H11 0.00049 -0.00066 0.00141
H12 0.00052 0.00003 0.00391
H13 0.00050 -0.00239 0.00779
H14 0.00084 -0.00140 0.00125
H15 -0.00479 -0.00756 -0.00574
H16 0.00358 -0.00220 0.00008
H17 -0.00040 -0.00019 0.00163
H18 -0.00029 0.00112 -0.00084
H19 0.00013 -0.00517 0.01041
H20 0.00019 -0.00029 -0.00011
H21 -0.00001 -0.00002 0.00076
H22 0.00040 0.00098 0.00122
H23 0.00006 0.00287 0.00871
H24 -0.00205 -0.00068 0.01172
H25 0.00097 0.00079 0.00073
H26 -0.00017 0.00090 -0.00007
H27 0.04009 0.08973 0.07989
H28 0.00025 0.00030 0.00267
H29 0.00026 -0.00178 0.00882
H30 0.00002 0.00030 0.00028
H31 0.00039 -0.00083 0.00013
H32 -0.00005 -0.00019 -0.00039
H33 0.01090 -0.00331 0.01636
H34 -0.00004 0.00141 -0.00935
H35 0.00347 0.00172 0.00650
H36 -0.04030 -0.09087 -0.08064
H37 0.00029 -0.00028 -0.00068
H38 -0.00049 0.00019 0.00194
H39 0.00010 -0.00005 0.00023
H40 -0.00015 0.00052 0.00295
H41 -0.00009 0.00041 -0.00004
H42 -0.00074 -0.00042 0.00109
Sc1 0.00286 0.00231 -0.00439
Sc2 -0.01199 0.00840 0.01420
Sc3 -0.00022 0.00005 -0.00050
Sc4 -0.00412 0.00088 -0.01032
Sc5 -0.00186 -0.00419 -0.00128
Sc6 -0.00381 -0.00156 -0.00891
Sc7 0.00705 0.00134 0.00638
Sc8 0.00017 -0.00021 -0.00009
Sc9 -0.00580 -0.02831 -0.14103
Sc10 0.00198 -0.00571 -0.00103
Sb1 0.00845 0.00630 0.01620
Sb2 0.00042 -0.00084 -0.00075
Sb3 -0.00601 0.00512 0.01657
Sb4 -0.00060 -0.00061 -0.00008

Sc9 moved by 0.00009 -0.00230 -0.01482
H1 0.00016 -0.00095 -0.00102
H2 -0.00030 -0.00188 -0.00281
H3 -0.00234 -0.01725 -0.03390
H4 -0.00013 0.00032 0.00096
H5 0.00017 -0.00110 0.00080
H6 0.00535 0.00741 0.00512
H7 0.00245 -0.00364 -0.00984
H8 -0.00060 0.00191 -0.00801
H9 0.00004 -0.00078 -0.00074
H10 -0.00291 0.00219 -0.00189
H11 0.00050 -0.00065 0.00150
H12 0.00006 -0.00037 -0.00377
H13 0.00052 -0.00244 0.00784
H14 0.00100 0.00173 -0.00283
H15 -0.00490 -0.00747 -0.00563
H16 0.00345 -0.00096 -0.00009
H17 0.00007 0.00005 -0.00262
H18 -0.00032 0.00111 -0.00097
H19 -0.00149 0.00517 -0.01285
H20 0.00000 -0.00009 -0.00013
H21 0.00000 0.00014 0.00080
H22 -0.00078 -0.00085 -0.00140
H23 -0.00035 -0.00313 -0.00876
H24 0.00286 0.00077 -0.01214
H25 0.00095 0.00072 0.00080
H26 0.00019 -0.00102 0.00011
H27 0.04007 0.08953 0.07976
H28 -0.00052 -0.00031 -0.00261
H29 0.00022 -0.00181 0.00887
H30 0.00039 -0.00038 -0.00027
H31 0.00042 -0.00103 -0.00046
H32 -0.00005 -0.00026 -0.00039
H33 -0.01142 0.00378 -0.01681
H34 -0.00001 0.00148 -0.00943
H35 -0.00357 -0.00158 -0.00680
H36 -0.04037 -0.09075 -0.08054
H37 0.00008 0.00092 -0.00127
H38 0.00043 -0.00029 -0.00185
H39 0.00009 -0.00003 0.00023
H40 0.00030 -0.00104 -0.00323
H41 0.00001 -0.00048 0.00030
H42 -0.00071 -0.00036 0.00116
Sc1 -0.00310 0.00091 0.01062
Sc2 0.01164 -0.00838 -0.01467
Sc3 -0.00011 0.00046 0.00017
Sc4 0.00453 -0.00072 0.01000
Sc5 0.00121 0.00488 0.00107
Sc6 0.00383 0.00294 0.00786
Sc7 -0.00696 -0.00132 -0.00622
Sc8 0.00001 0.00045 -0.00008
Sc9 0.00558 0.02944 0.14448
Sc10 -0.00246 0.00606 0.00109
Sb1 -0.00813 -0.00703 -0.01517
Sb2 -0.00077 0.00077 0.00123
Sb3 0.00540 -0.00521 -0.01577
Sb4 0.00033 0.00038 0.00016

Sc10 moved by 0.01500 0.00001 -0.00037
H1 -0.00302 0.00066 -0.00087
H2 0.00292 0.00049 0.00068
H3 -0.00103 -0.00056 -0.00002
H4 0.00023 -0.00004 0.00103
H5 0.00098 -0.00044 0.00088
H6 0.00531 0.00743 0.00513
H7 0.00021 0.00139 0.00066
H8 -0.00064 0.00185 -0.00801
H9 0.03608 0.00994 0.01099
H10 -0.00319 0.00176 -0.00129
H11 0.00051 -0.00065 0.00144
H12 -0.00166 -0.00024 0.00081
H13 0.00057 -0.00237 0.00781
H14 0.00177 -0.00080 -0.00035
H15 -0.00484 -0.00753 -0.00570
H16 0.00322 -0.00149 -0.00023
H17 0.01110 -0.00473 -0.00118
H18 -0.00031 0.00112 -0.00090
H19 -0.00149 0.00082 -0.00170
H20 -0.00090 -0.00012 -0.00006
H21 -0.00028 -0.00008 0.00120
H22 0.00679 -0.00038 -0.00013
H23 0.00869 -0.00104 -0.00104
H24 -0.00097 0.00064 0.00018
H25 0.00134 0.00107 0.00047
H26 -0.00085 -0.00013 -0.00083
H27 0.04008 0.08963 0.07983
H28 0.00153 -0.00065 -0.00031
H29 0.00024 -0.00176 0.00881
H30 0.04040 -0.01047 -0.01892
H31 0.00039 -0.00090 -0.00014
H32 -0.00003 -0.00020 -0.00032
H33 0.00976 -0.00046 0.00044
H34 0.00000 0.00143 -0.00942
H35 0.00079 -0.00058 -0.00045
H36 -0.04033 -0.09079 -0.08056
H37 0.00019 0.00030 -0.00093
H38 0.01169 0.00242 0.00111
H39 0.00009 -0.00006 0.00019
H40 0.01039 0.00063 0.00069
H41 0.00051 -0.00035 0.00067
H42 -0.00107 -0.00031 0.00067
Sc1 0.00316 -0.00709 -0.01501
Sc2 0.00165 -0.00707 0.00474
Sc3 0.00134 0.00465 0.01006
Sc4 0.00088 0.01091 -0.00572
Sc5 0.07024 -0.00050 -0.00101
Sc6 0.00249 0.00838 0.01237
Sc7 0.00120 0.00830 -0.00493
Sc8 0.00192 -0.00466 -0.00937
Sc9 0.00208 -0.01023 0.00368
Sc10 -0.22882 0.00305 0.01390
Sb1 -0.00105 -0.00077 0.00185
Sb2 0.00203 -0.00015 0.00053
Sb3 0.00084 -0.00044 0.00124
Sb4 0.00685 0.00117 -0.00266

Sc10 moved by -0.01500 -0.00001 0.00037
H1 0.00240 -0.00098 0.00075
H2 -0.00405 -0.00082 -0.00007
H3 0.00081 0.00067 -0.00010
H4 -0.00048 0.00063 0.00081
H5 -0.00130 0.00038 -0.00053
H6 0.00533 0.00742 0.00509
H7 -0.00002 -0.00131 -0.00069
H8 -0.00053 0.00190 -0.00798
H9 -0.03848 -0.01124 -0.01237
H10 -0.00344 0.00193 -0.00088
H11 0.00049 -0.00067 0.00147
H12 0.00219 -0.00012 -0.00064
H13 0.00045 -0.00246 0.00782
H14 0.00010 0.00116 -0.00129
H15 -0.00486 -0.00751 -0.00566
H16 0.00381 -0.00165 0.00022
H17 -0.01274 0.00542 0.00040
H18 -0.00030 0.00112 -0.00091
H19 0.00010 -0.00042 -0.00083
H20 0.00110 -0.00027 -0.00018
H21 0.00026 0.00020 0.00036
H22 -0.00718 0.00090 0.00025
H23 -0.00791 0.00070 0.00157
H24 0.00114 -0.00070 -0.00010
H25 0.00058 0.00044 0.00106
H26 0.00085 0.00000 0.00089
H27 0.04008 0.08962 0.07982
H28 -0.00180 0.00064 0.00034
H29 0.00025 -0.00183 0.00887
H30 -0.03737 0.00965 0.01716
H31 0.00042 -0.00097 -0.00020
H32 -0.00007 -0.00025 -0.00046
H33 -0.00961 0.00090 -0.00050
H34 -0.00005 0.00146 -0.00937
H35 -0.00107 0.00067 0.00006
H36 -0.04034 -0.09083 -0.08061
H37 0.00018 0.00036 -0.00102
H38 -0.01039 -0.00173 -0.00114
H39 0.00010 -0.00001 0.00027
H40 -0.01023 -0.00138 -0.00150
H41 -0.00060 0.00030 -0.00038
H42 -0.00038 -0.00047 0.00157
Sc1 -0.00354 0.01023 0.02156
Sc2 -0.00228 0.00741 -0.00486
Sc3 -0.00183 -0.00417 -0.01048
Sc4 -0.00050 -0.01074 0.00574
Sc5 -0.07081 0.00116 0.00080
Sc6 -0.00236 -0.00714 -0.01312
Sc7 -0.00105 -0.00822 0.00527
Sc8 -0.00156 0.00491 0.00908
Sc9 -0.00193 0.00967 -0.00396
Sc10 0.22804 -0.00248 -0.01210
Sb1 0.00082 -0.00025 -0.00111
Sb2 -0.00234 0.00010 -0.00005
Sb3 -0.00097 0.00011 -0.00094
Sb4 -0.00710 -0.00140 0.00277

Sc10 moved by 0.00353 0.01458 -0.00015
H1 -0.00116 0.00057 0.00123
H2 0.00347 0.00953 -0.00166
H3 0.00041 -0.00130 -0.00062
H4 -0.00004 0.00061 0.00123
H5 -0.00055 -0.00087 0.00191
H6 0.00526 0.00739 0.00505
H7 -0.00032 -0.00088 0.00039
H8 -0.00061 0.00201 -0.00793
H9 0.01975 0.01239 0.00860
H10 -0.00345 0.00184 -0.00117
H11 0.00051 -0.00068 0.00143
H12 0.00011 0.00103 -0.00012
H13 0.00055 -0.00250 0.00774
H14 0.00084 -0.00221 -0.00166
H15 -0.00479 -0.00746 -0.00563
H16 0.00349 -0.00153 0.00003
H17 -0.00573 0.01426 -0.00015
H18 -0.00032 0.00115 -0.00090
H19 -0.00066 -0.00177 -0.00085
H20 -0.00027 -0.00110 -0.00042
H21 -0.00006 0.00002 0.00069
H22 0.00178 0.01391 0.00703
H23 -0.00187 0.00920 -0.00252
H24 0.00005 -0.00005 0.00004
H25 0.00110 0.00119 0.00092
H26 0.00045 -0.00086 0.00081
H27 0.04011 0.08966 0.07983
H28 -0.00096 -0.00594 -0.00212
H29 0.00022 -0.00187 0.00885
H30 -0.00199 0.00606 0.00253
H31 0.00045 -0.00100 -0.00027
H32 -0.00004 -0.00016 -0.00054
H33 0.00216 0.02145 -0.00564
H34 0.00000 0.00152 -0.00935
H35 0.00023 -0.00362 0.00161
H36 -0.04036 -0.09082 -0.08060
H37 0.00019 0.00041 -0.00102
H38 0.01279 0.01620 0.00052
H39 0.00009 -0.00003 0.00040
H40 0.00350 0.01373 0.01621
H41 0.00044 -0.00160 -0.00194
H42 -0.00088 -0.00035 0.00080
Sc1 -0.00775 0.00249 0.01116
Sc2 -0.00593 0.00888 -0.00322
Sc3 0.00746 0.00163 0.00966
Sc4 0.00868 0.01149 -0.00696
Sc5 0.01630 -0.00552 -0.00364
Sc6 0.00837 0.00512 0.00994
Sc7 0.00445 0.02015 -0.00500
Sc8 -0.00692 -0.00057 0.00493
Sc9 -0.00851 0.00348 -0.00603
Sc10 -0.05190 -0.15840 -0.03178
Sb1 0.00012 0.00149 0.00030
Sb2 0.00060 0.00094 0.00156
Sb3 0.00000 0.00128 0.00182
Sb4 0.00114 0.01004 -0.00546

Sc10 moved by -0.00353 -0.01458 0.00015
H1 0.00051 -0.00090 -0.00130
H2 -0.00384 -0.00985 0.00187
H3 -0.00064 0.00144 0.00052
H4 -0.00022 -0.00002 0.00061
H5 0.00022 0.00083 -0.00155
H6 0.00538 0.00745 0.00518
H7 0.00050 0.00099 -0.00040
H8 -0.00055 0.00175 -0.00806
H9 -0.02030 -0.01286 -0.00924
H10 -0.00318 0.00185 -0.00100
H11 0.00048 -0.00063 0.00148
H12 0.00045 -0.00141 0.00022
H13 0.00047 -0.00232 0.00789
H14 0.00102 0.00261 0.00006
H15 -0.00491 -0.00757 -0.00573
H16 0.00354 -0.00162 -0.00004
H17 0.00501 -0.01425 -0.00076
H18 -0.00029 0.00109 -0.00091
H19 -0.00073 0.00216 -0.00168
H20 0.00045 0.00073 0.00017
H21 0.00005 0.00010 0.00086
H22 -0.00219 -0.01480 -0.00802
H23 0.00149 -0.00930 0.00239
H24 0.00014 -0.00001 0.00003
H25 0.00083 0.00032 0.00060
H26 -0.00044 0.00071 -0.00074
H27 0.04005 0.08959 0.07982
H28 0.00072 0.00562 0.00212
H29 0.00026 -0.00173 0.00883
H30 0.00205 -0.00599 -0.00242
H31 0.00035 -0.00086 -0.00006
H32 -0.00006 -0.00029 -0.00023
H33 -0.00200 -0.02333 0.00663
H34 -0.00005 0.00137 -0.00944
H35 -0.00051 0.00368 -0.00198
H36 -0.04031 -0.09080 -0.08058
H37 0.00018 0.00025 -0.00093
H38 -0.01138 -0.01523 -0.00054
H39 0.00010 -0.00005 0.00007
H40 -0.00324 -0.01381 -0.01554
H41 -0.00052 0.00153 0.00220
H42 -0.00057 -0.00043 0.00144
Sc1 0.00757 0.00061 -0.00480
Sc2 0.00508 -0.00838 0.00297
Sc3 -0.00790 -0.00115 -0.01002
Sc4 -0.00836 -0.01146 0.00717
Sc5 -0.01698 0.00620 0.00349
Sc6 -0.00838 -0.00389 -0.01074
Sc7 -0.00411 -0.01999 0.00504
Sc8 0.00716 0.00081 -0.00512
Sc9 0.00865 -0.00413 0.00575
Sc10 0.05179 0.16062 0.03126
Sb1 -0.00033 -0.00252 0.00041
Sb2 -0.00092 -0.00097 -0.00105
Sb3 -0.00015 -0.00163 -0.00154
Sb4 -0.00144 -0.01013 0.00534

Sc10 moved by -0.00009 0.00230 0.01482
H1 -0.00027 -0.00068 0.00360
H2 -0.00193 0.00058 0.01176
H3 0.00011 0.00142 0.00427
H4 0.00005 0.00064 0.00087
H5 -0.00091 -0.00209 0.00347
H6 0.00550 0.00764 0.00532
H7 -0.00027 0.00048 0.00367
H8 -0.00063 0.00192 -0.00784
H9 0.01645 0.00982 0.01752
H10 -0.00346 0.00199 -0.00109
H11 0.00042 -0.00053 0.00131
H12 0.00050 0.00030 0.00418
H13 0.00054 -0.00248 0.00771
H14 0.00150 -0.00190 -0.00169
H15 -0.00501 -0.00771 -0.00587
H16 0.00350 -0.00166 0.00006
H17 0.00031 0.00082 0.01000
H18 -0.00020 0.00097 -0.00077
H19 -0.00123 -0.00147 -0.00036
H20 -0.00028 -0.00136 -0.00129
H21 0.00012 0.00001 0.00057
H22 -0.00006 0.00538 0.01082
H23 0.00311 0.00052 0.01230
H24 -0.00005 0.00051 0.00352
H25 0.00087 0.00096 0.00062
H26 0.00134 -0.00251 0.00232
H27 0.04008 0.08979 0.07995
H28 -0.00004 0.00050 0.00497
H29 0.00019 -0.00184 0.00871
H30 -0.02147 0.01062 0.02262
H31 0.00040 -0.00088 -0.00019
H32 -0.00006 -0.00009 -0.00031
H33 0.00021 -0.00414 0.01001
H34 0.00004 0.00147 -0.00927
H35 0.00001 -0.00011 0.00107
H36 -0.04031 -0.09093 -0.08070
H37 0.00019 0.00020 -0.00102
H38 0.00014 -0.00157 0.01237
H39 0.00010 -0.00008 0.00024
H40 0.00159 0.02571 0.03961
H41 0.00025 -0.00103 -0.00190
H42 -0.00083 -0.00045 0.00098
Sc1 -0.01377 0.01154 0.01483
Sc2 0.00139 0.00182 -0.01341
Sc3 0.01249 0.00355 0.01168
Sc4 -0.00318 -0.00277 -0.00142
Sc5 -0.00424 -0.00357 -0.01910
Sc6 0.01116 0.00716 0.00683
Sc7 -0.00340 0.00643 -0.01332
Sc8 -0.01254 0.00463 0.01470
Sc9 0.00360 -0.00566 -0.00134
Sc10 0.00958 -0.06141 -0.19214
Sb1 -0.00064 0.00025 0.00135
Sb2 0.00110 0.00054 0.00406
Sb3 0.00003 0.00131 -0.00086
Sb4 -0.00207 -0.00253 0.01600

Sc10 moved by 0.00009 -0.00230 -0.01482
H1 -0.00035 0.00039 -0.00365
H2 0.00116 -0.00084 -0.01123
H3 -0.00035 -0.00129 -0.00436
H4 -0.00031 -0.00005 0.00097
H5 0.00057 0.00202 -0.00312
H6 0.00514 0.00720 0.00491
H7 0.00046 -0.00036 -0.00366
H8 -0.00054 0.00183 -0.00815
H9 -0.01658 -0.01040 -0.01769
H10 -0.00317 0.00170 -0.00108
H11 0.00058 -0.00078 0.00160
H12 0.00004 -0.00069 -0.00404
H13 0.00048 -0.00234 0.00791
H14 0.00037 0.00231 0.00010
H15 -0.00469 -0.00733 -0.00549
H16 0.00354 -0.00148 -0.00007
H17 -0.00068 -0.00091 -0.01089
H18 -0.00041 0.00127 -0.00104
H19 -0.00017 0.00185 -0.00216
H20 0.00048 0.00098 0.00106
H21 -0.00013 0.00012 0.00098
H22 -0.00033 -0.00637 -0.01200
H23 -0.00294 -0.00072 -0.01199
H24 0.00022 -0.00052 -0.00342
H25 0.00106 0.00055 0.00090
H26 -0.00133 0.00239 -0.00225
H27 0.04007 0.08947 0.07969
H28 -0.00024 -0.00051 -0.00489
H29 0.00030 -0.00175 0.00897
H30 0.02275 -0.01101 -0.02299
H31 0.00041 -0.00098 -0.00014
H32 -0.00004 -0.00036 -0.00046
H33 -0.00006 0.00439 -0.01018
H34 -0.00009 0.00142 -0.00952
H35 -0.00028 0.00020 -0.00144
H36 -0.04036 -0.09069 -0.08048
H37 0.00017 0.00045 -0.00093
H38 -0.00023 0.00145 -0.01226
H39 0.00009 0.00000 0.00021
H40 -0.00122 -0.02409 -0.03704
H41 -0.00034 0.00091 0.00211
H42 -0.00062 -0.00033 0.00126
Sc1 0.01331 -0.00813 -0.00823
Sc2 -0.00197 -0.00165 0.01327
Sc3 -0.01304 -0.00323 -0.01229
Sc4 0.00353 0.00293 0.00133
Sc5 0.00355 0.00425 0.01898
Sc6 -0.01103 -0.00573 -0.00757
Sc7 0.00350 -0.00639 0.01365
Sc8 0.01296 -0.00462 -0.01530
Sc9 -0.00344 0.00505 0.00093
Sc10 -0.01037 0.06117 0.19117
Sb1 0.00044 -0.00128 -0.00056
Sb2 -0.00147 -0.00060 -0.00356
Sb3 -0.00020 -0.00161 0.00105
Sb4 0.00178 0.00274 -0.01693

Sb1 moved by 0.01500 0.00001 -0.00037
H1 -0.00015 -0.00013 -0.00001
H2 0.00121 0.00024 -0.00196
H3 -0.00065 0.00088 0.00197
H4 -0.00010 0.00031 0.00092
H5 -0.00013 -0.00001 0.00000
H6 0.00544 0.00751 0.00520
H7 -0.00061 0.00160 0.00039
H8 -0.00057 0.00185 -0.00798
H9 0.00012 -0.00002 -0.00003
H10 -0.00290 0.00208 -0.00053
H11 0.00048 -0.00057 0.00134
H12 -0.00074 -0.00025 0.00130
H13 0.00049 -0.00239 0.00782
H14 0.00389 -0.00132 0.00011
H15 -0.00485 -0.00768 -0.00579
H16 0.00412 -0.00307 -0.00021
H17 -0.00019 -0.00009 -0.00033
H18 -0.00028 0.00106 -0.00082
H19 -0.00184 0.00188 -0.00079
H20 0.00007 -0.00020 -0.00022
H21 -0.00002 0.00007 0.00078
H22 -0.00041 0.00004 -0.00017
H23 0.00172 -0.00072 0.00408
H24 -0.00072 0.00021 0.00054
H25 0.00091 0.00076 0.00077
H26 -0.00009 -0.00001 0.00017
H27 0.04002 0.08966 0.07983
H28 -0.00076 -0.00044 -0.00139
H29 0.00027 -0.00180 0.00889
H30 0.00028 -0.00031 0.00059
H31 0.00030 -0.00060 -0.00006
H32 -0.00003 -0.00022 -0.00038
H33 0.00304 -0.00003 0.00069
H34 -0.00003 0.00144 -0.00940
H35 0.00179 -0.00146 0.00014
H36 -0.04015 -0.09058 -0.08021
H37 0.00056 0.00025 -0.00089
H38 0.00028 -0.00050 0.00026
H39 0.00008 -0.00003 0.00022
H40 0.00276 0.00012 0.00092
H41 0.00001 0.00000 0.00001
H42 -0.00070 -0.00039 0.00115
Sc1 0.00627 0.01053 -0.00612
Sc2 0.00044 -0.00017 0.00008
Sc3 0.00005 0.00030 0.00023
Sc4 0.00718 -0.00913 -0.01616
Sc5 0.00084 0.00008 -0.00049
Sc6 0.00576 -0.00514 0.00311
Sc7 -0.00085 0.00024 -0.00020
Sc8 0.00009 0.00025 -0.00007
Sc9 0.00707 0.00343 0.00712
Sc10 -0.00118 0.00064 -0.00059
Sb1 -0.09014 0.00173 0.01063
Sb2 -0.00120 -0.00006 0.00072
Sb3 0.05323 0.00052 -0.00553
Sb4 0.00053 -0.00040 0.00031

Sb1 moved by -0.01500 -0.00001 0.00037
H1 -0.00046 -0.00015 -0.00005
H2 -0.00147 -0.00045 0.00212
H3 0.00043 -0.00080 -0.00212
H4 -0.00015 0.00028 0.00092
H5 -0.00021 -0.00004 0.00036
H6 0.00520 0.00734 0.00503
H7 0.00080 -0.00150 -0.00038
H8 -0.00059 0.00190 -0.00801
H9 0.00016 -0.00031 -0.00008
H10 -0.00373 0.00162 -0.00163
H11 0.00051 -0.00075 0.00158
H12 0.00133 -0.00018 -0.00113
H13 0.00053 -0.00243 0.00781
H14 -0.00204 0.00169 -0.00171
H15 -0.00485 -0.00735 -0.00557
H16 0.00291 -0.00005 0.00019
H17 -0.00015 -0.00004 -0.00067
H18 -0.00033 0.00118 -0.00099
H19 0.00046 -0.00153 -0.00171
H20 0.00013 -0.00018 -0.00001
H21 0.00000 0.00005 0.00078
H22 0.00004 0.00006 0.00000
H23 -0.00201 0.00057 -0.00420
H24 0.00091 -0.00023 -0.00042
H25 0.00101 0.00075 0.00076
H26 0.00010 -0.00013 -0.00010
H27 0.04014 0.08960 0.07981
H28 0.00045 0.00043 0.00144
H29 0.00022 -0.00179 0.00880
H30 0.00013 0.00026 -0.00063
H31 0.00050 -0.00125 -0.00027
H32 -0.00008 -0.00024 -0.00040
H33 -0.00290 0.00029 -0.00074
H34 -0.00002 0.00145 -0.00939
H35 -0.00208 0.00162 -0.00054
H36 -0.04052 -0.09105 -0.08097
H37 -0.00019 0.00039 -0.00106
H38 -0.00033 0.00041 -0.00019
H39 0.00012 -0.00004 0.00025
H40 -0.00262 -0.00063 -0.00122
H41 -0.00009 -0.00008 0.00025
H42 -0.00075 -0.00040 0.00110
Sc1 -0.00623 -0.00718 0.01230
Sc2 -0.00104 0.00042 -0.00025
Sc3 -0.00036 0.00022 -0.00055
Sc4 -0.00648 0.00909 0.01576
Sc5 -0.00157 0.00060 0.00034
Sc6 -0.00604 0.00660 -0.00421
Sc7 0.00095 -0.00013 0.00048
Sc8 0.00008 0.00001 -0.00014
Sc9 -0.00726 -0.00413 -0.00779
Sc10 0.00079 -0.00028 0.00070
Sb1 0.08575 -0.00281 -0.00901
Sb2 0.00084 0.00000 -0.00021
Sb3 -0.04911 -0.00088 0.00580
Sb4 -0.00079 0.00016 -0.00023

Sb1 moved by 0.00353 0.01458 -0.00015
H1 -0.00023 -0.00041 -0.00003
H2 0.00097 -0.00136 -0.00152
H3 0.00004 0.00090 0.00085
H4 -0.00011 0.00028 0.00093
H5 -0.00016 -0.00016 0.00025
H6 0.00534 0.00746 0.00512
H7 -0.00041 0.00250 0.00119
H8 -0.00058 0.00187 -0.00800
H9 0.00008 -0.00014 -0.00025
H10 -0.00385 0.00264 -0.00143
H11 0.00052 -0.00054 0.00135
H12 -0.00040 0.00257 -0.00253
H13 0.00051 -0.00240 0.00783
H14 -0.00021 0.00363 -0.00018
H15 -0.00485 -0.00750 -0.00569
H16 0.00307 -0.00006 0.00025
H17 0.00019 0.00024 -0.00145
H18 -0.00034 0.00103 -0.00078
H19 -0.00003 0.00579 -0.00284
H20 0.00009 -0.00013 -0.00012
H21 -0.00003 0.00008 0.00079
H22 -0.00024 -0.00028 0.00010
H23 -0.00013 -0.00146 0.00027
H24 0.00012 0.00044 0.00129
H25 0.00095 0.00074 0.00077
H26 -0.00003 -0.00018 0.00010
H27 0.04000 0.08967 0.07983
H28 -0.00002 0.00073 0.00097
H29 0.00024 -0.00177 0.00889
H30 0.00022 -0.00011 -0.00002
H31 0.00043 0.00167 -0.00024
H32 -0.00003 -0.00025 -0.00039
H33 0.00078 -0.00164 0.00141
H34 -0.00002 0.00144 -0.00942
H35 -0.00061 0.00223 -0.00056
H36 -0.03993 -0.09034 -0.07974
H37 0.00066 0.00013 -0.00055
H38 -0.00006 0.00003 -0.00037
H39 0.00011 -0.00003 0.00029
H40 0.00069 -0.00148 -0.00091
H41 -0.00002 -0.00006 0.00019
H42 -0.00071 -0.00038 0.00115
Sc1 0.00491 0.01741 -0.00990
Sc2 -0.00026 -0.00056 -0.00017
Sc3 -0.00025 0.00032 -0.00014
Sc4 -0.00324 0.00747 0.00829
Sc5 0.00012 0.00171 0.00074
Sc6 0.00314 0.00996 -0.00260
Sc7 0.00019 -0.00018 -0.00067
Sc8 0.00018 0.00020 -0.00015
Sc9 0.00124 0.00561 0.00713
Sc10 -0.00068 0.00236 0.00035
Sb1 -0.01881 -0.06153 -0.00224
Sb2 -0.00040 0.00002 0.00029
Sb3 0.01194 0.00192 0.00215
Sb4 -0.00006 -0.00011 0.00011

Sb1 moved by -0.00353 -0.01458 0.00015
H1 -0.00038 0.00013 -0.00003
H2 -0.00124 0.00115 0.00163
H3 -0.00028 -0.00080 -0.00098
H4 -0.00014 0.00030 0.00091
H5 -0.00018 0.00012 0.00011
H6 0.00530 0.00738 0.00510
H7 0.00060 -0.00241 -0.00123
H8 -0.00059 0.00189 -0.00799
H9 0.00020 -0.00018 0.00014
H10 -0.00279 0.00107 -0.00072
H11 0.00048 -0.00078 0.00157
H12 0.00094 -0.00294 0.00264
H13 0.00051 -0.00243 0.00780
H14 0.00212 -0.00327 -0.00145
H15 -0.00485 -0.00753 -0.00567
H16 0.00394 -0.00305 -0.00027
H17 -0.00053 -0.00035 0.00043
H18 -0.00028 0.00121 -0.00103
H19 -0.00141 -0.00540 0.00030
H20 0.00010 -0.00025 -0.00011
H21 0.00001 0.00005 0.00077
H22 -0.00013 0.00039 -0.00026
H23 -0.00016 0.00133 -0.00040
H24 0.00007 -0.00047 -0.00120
H25 0.00098 0.00077 0.00076
H26 0.00004 0.00004 -0.00003
H27 0.04016 0.08958 0.07982
H28 -0.00026 -0.00075 -0.00091
H29 0.00024 -0.00183 0.00879
H30 0.00019 0.00006 -0.00003
H31 0.00039 -0.00358 -0.00008
H32 -0.00007 -0.00021 -0.00039
H33 -0.00063 0.00191 -0.00150
H34 -0.00003 0.00145 -0.00936
H35 0.00033 -0.00213 0.00017
H36 -0.04073 -0.09128 -0.08143
H37 -0.00028 0.00056 -0.00138
H38 0.00001 -0.00012 0.00042
H39 0.00008 -0.00005 0.00017
H40 -0.00052 0.00095 0.00057
H41 -0.00006 -0.00002 0.00007
H42 -0.00074 -0.00040 0.00110
Sc1 -0.00451 -0.01354 0.01557
Sc2 -0.00033 0.00080 0.00003
Sc3 -0.00008 0.00020 -0.00018
Sc4 0.00373 -0.00723 -0.00849
Sc5 -0.00084 -0.00102 -0.00088
Sc6 -0.00342 -0.00869 0.00153
Sc7 -0.00010 0.00029 0.00094
Sc8 -0.00001 0.00007 -0.00006
Sc9 -0.00138 -0.00616 -0.00780
Sc10 0.00028 -0.00200 -0.00020
Sb1 0.01842 0.05965 0.00421
Sb2 0.00006 -0.00008 0.00022
Sb3 -0.01203 -0.00229 -0.00168
Sb4 -0.00022 -0.00012 -0.00003

Sb1 moved by -0.00009 0.00230 0.01482
H1 -0.00040 -0.00011 0.00025
H2 -0.00432 -0.00157 0.00372
H3 0.00041 0.00003 -0.00030
H4 -0.00015 0.00029 0.00093
H5 -0.00018 -0.00006 0.00015
H6 0.00530 0.00740 0.00513
H7 0.00075 0.00042 0.00073
H8 -0.00058 0.00188 -0.00802
H9 0.00028 -0.00050 0.00045
H10 -0.00214 0.00093 -0.00166
H11 0.00047 -0.00078 0.00154
H12 0.00056 -0.00349 0.00167
H13 0.00048 -0.00240 0.00783
H14 0.00086 0.00123 -0.00226
H15 -0.00484 -0.00732 -0.00552
H16 0.00164 0.00024 -0.00048
H17 -0.00128 -0.00051 0.00013
H18 -0.00027 0.00118 -0.00098
H19 -0.00052 0.00157 -0.00286
H20 0.00011 -0.00016 0.00012
H21 -0.00002 0.00007 0.00078
H22 -0.00018 0.00005 -0.00023
H23 0.00185 -0.00076 0.00016
H24 0.00052 0.00123 0.00181
H25 0.00102 0.00074 0.00078
H26 0.00012 0.00002 -0.00011
H27 0.03976 0.08949 0.07996
H28 0.00008 0.00013 0.00047
H29 0.00028 -0.00178 0.00854
H30 -0.00001 -0.00007 0.00002
H31 0.00033 -0.00149 -0.00003
H32 -0.00003 -0.00016 -0.00039
H33 -0.00074 -0.00046 0.00005
H34 -0.00002 0.00146 -0.00929
H35 -0.00096 0.00261 -0.00154
H36 -0.03935 -0.08953 -0.07871
H37 0.00064 0.00090 -0.00084
H38 0.00024 -0.00021 0.00049
H39 0.00005 -0.00008 0.00018
H40 -0.00114 -0.00047 -0.00103
H41 -0.00004 -0.00018 0.00031
H42 -0.00072 -0.00039 0.00119
Sc1 -0.00374 -0.00370 0.01596
Sc2 -0.00036 -0.00014 0.00016
Sc3 -0.00013 0.00002 -0.00078
Sc4 -0.00799 0.01181 0.02472
Sc5 -0.00141 0.00201 -0.00170
Sc6 0.00281 -0.00281 0.00857
Sc7 0.00017 0.00034 0.00016
Sc8 -0.00001 0.00004 -0.00037
Sc9 0.00173 0.00582 0.01553
Sc10 0.00123 0.00010 0.00115
Sb1 0.00889 -0.01559 -0.05231
Sb2 -0.00012 -0.00041 0.00101
Sb3 0.00101 0.00314 -0.01568
Sb4 0.00010 0.00000 0.00044

Sb1 moved by 0.00009 -0.00230 -0.01482
H1 -0.00021 -0.00017 -0.00031
H2 0.00411 0.00138 -0.00365
H3 -0.00064 0.00004 0.00014
H4 -0.00010 0.00029 0.00091
H5 -0.00015 0.00002 0.00021
H6 0.00533 0.00745 0.00511
H7 -0.00057 -0.00034 -0.00075
H8 -0.00058 0.00187 -0.00797
H9 0.00000 0.00018 -0.00057
H10 -0.00447 0.00275 -0.00052
H11 0.00053 -0.00053 0.00138
H12 0.00001 0.00314 -0.00160
H13 0.00054 -0.00242 0.00780
H14 0.00100 -0.00091 0.00062
H15 -0.00486 -0.00771 -0.00583
H16 0.00536 -0.00335 0.00045
H17 0.00095 0.00039 -0.00115
H18 -0.00035 0.00106 -0.00084
H19 -0.00087 -0.00123 0.00035
H20 0.00009 -0.00022 -0.00035
H21 0.00001 0.00006 0.00077
H22 -0.00020 0.00006 0.00008
H23 -0.00213 0.00062 -0.00025
H24 -0.00033 -0.00130 -0.00179
H25 0.00090 0.00077 0.00074
H26 -0.00011 -0.00015 0.00018
H27 0.04041 0.08977 0.07971
H28 -0.00036 -0.00015 -0.00044
H29 0.00021 -0.00181 0.00914
H30 0.00042 0.00002 -0.00006
H31 0.00048 -0.00037 -0.00030
H32 -0.00007 -0.00029 -0.00039
H33 0.00091 0.00075 -0.00013
H34 -0.00003 0.00143 -0.00949
H35 0.00072 -0.00253 0.00114
H36 -0.04130 -0.09206 -0.08241
H37 -0.00026 -0.00024 -0.00111
H38 -0.00030 0.00013 -0.00043
H39 0.00014 0.00001 0.00028
H40 0.00129 -0.00005 0.00069
H41 -0.00004 0.00011 -0.00004
H42 -0.00073 -0.00039 0.00106
Sc1 0.00363 0.00688 -0.00949
Sc2 -0.00023 0.00041 -0.00030
Sc3 -0.00019 0.00049 0.00046
Sc4 0.00905 -0.01216 -0.02545
Sc5 0.00072 -0.00134 0.00159
Sc6 -0.00291 0.00392 -0.00929
Sc7 -0.00006 -0.00023 0.00013
Sc8 0.00018 0.00021 0.00016
Sc9 -0.00209 -0.00654 -0.01591
Sc10 -0.00168 0.00026 -0.00104
Sb1 -0.00971 0.01546 0.05364
Sb2 -0.00021 0.00036 -0.00052
Sb3 -0.00086 -0.00355 0.01599
Sb4 -0.00037 -0.00024 -0.00036

Sb2 moved by 0.01500 0.00001 -0.00037
H1 -0.00087 0.00107 -0.00122
H2 -0.00043 -0.00018 0.00049
H3 -0.00131 -0.00032 -0.00085
H4 0.00064 0.00066 0.00128
H5 0.00087 -0.00153 0.00071
H6 0.00532 0.00741 0.00513
H7 0.00012 0.00014 0.00027
H8 -0.00047 0.00185 -0.00807
H9 0.00072 -0.00189 0.00246
H10 -0.00329 0.00180 -0.00111
H11 0.00049 -0.00067 0.00148
H12 0.00025 -0.00024 -0.00038
H13 0.00065 -0.00248 0.00797
H14 0.00104 0.00012 -0.00085
H15 -0.00484 -0.00749 -0.00568
H16 0.00349 -0.00155 -0.00003
H17 0.00101 -0.00070 0.00003
H18 -0.00029 0.00113 -0.00092
H19 -0.00080 0.00013 -0.00132
H20 -0.00091 0.00069 -0.00038
H21 -0.00032 0.00065 0.00096
H22 0.00106 -0.00048 -0.00030
H23 -0.00061 0.00026 -0.00094
H24 -0.00042 0.00069 0.00011
H25 0.00126 0.00092 0.00060
H26 -0.00211 0.00232 -0.00065
H27 0.04006 0.08961 0.07979
H28 0.00149 -0.00016 -0.00075
H29 0.00052 -0.00173 0.00867
H30 0.00063 0.00124 -0.00312
H31 0.00041 -0.00096 -0.00018
H32 -0.00002 -0.00019 -0.00042
H33 -0.00018 0.00007 -0.00075
H34 -0.00016 0.00160 -0.00948
H35 -0.00018 -0.00003 -0.00030
H36 -0.04033 -0.09080 -0.08057
H37 0.00018 0.00037 -0.00098
H38 0.00212 0.00082 -0.00204
H39 0.00002 -0.00006 0.00028
H40 0.00041 -0.00019 -0.00065
H41 0.00462 -0.00159 0.00041
H42 -0.00031 -0.00109 0.00082
Sc1 -0.00027 0.00109 0.00319
Sc2 0.00242 0.00216 0.00464
Sc3 0.00800 -0.01775 0.00277
Sc4 -0.00023 0.00051 0.00034
Sc5 0.00700 0.00014 0.00192
Sc6 0.00016 0.00051 0.00076
Sc7 0.00722 -0.00999 -0.00780
Sc8 0.00455 0.00954 -0.00066
Sc9 0.00055 -0.00038 0.00045
Sc10 0.00202 0.00040 0.00121
Sb1 -0.00112 -0.00049 0.00038
Sb2 -0.09566 0.01588 0.00346
Sb3 0.00062 -0.00016 -0.00040
Sb4 0.05521 -0.00071 0.00020

Sb2 moved by -0.01500 -0.00001 0.00037
H1 0.00029 -0.00125 0.00114
H2 0.00019 -0.00001 -0.00039
H3 0.00108 0.00040 0.00077
H4 -0.00090 -0.00008 0.00056
H5 -0.00124 0.00148 -0.00036
H6 0.00532 0.00743 0.00510
H7 0.00007 -0.00005 -0.00027
H8 -0.00069 0.00191 -0.00793
H9 -0.00044 0.00157 -0.00258
H10 -0.00334 0.00188 -0.00106
H11 0.00050 -0.00065 0.00144
H12 0.00032 -0.00015 0.00050
H13 0.00037 -0.00234 0.00766
H14 0.00083 0.00024 -0.00077
H15 -0.00486 -0.00754 -0.00568
H16 0.00354 -0.00160 0.00001
H17 -0.00136 0.00059 -0.00105
H18 -0.00033 0.00111 -0.00089
H19 -0.00060 0.00025 -0.00120
H20 0.00114 -0.00103 0.00013
H21 0.00031 -0.00054 0.00060
H22 -0.00146 0.00060 0.00014
H23 0.00032 -0.00041 0.00088
H24 0.00060 -0.00071 -0.00001
H25 0.00064 0.00060 0.00093
H26 0.00217 -0.00256 0.00072
H27 0.04010 0.08964 0.07985
H28 -0.00178 0.00015 0.00081
H29 -0.00003 -0.00186 0.00901
H30 -0.00021 -0.00136 0.00317
H31 0.00040 -0.00091 -0.00016
H32 -0.00008 -0.00026 -0.00036
H33 0.00035 0.00019 0.00070
H34 0.00010 0.00129 -0.00931
H35 -0.00010 0.00013 -0.00009
H36 -0.04034 -0.09082 -0.08061
H37 0.00019 0.00029 -0.00098
H38 -0.00215 -0.00091 0.00214
H39 0.00017 -0.00002 0.00019
H40 -0.00025 -0.00034 0.00034
H41 -0.00474 0.00155 -0.00015
H42 -0.00112 0.00030 0.00143
Sc1 0.00006 0.00203 0.00315
Sc2 -0.00288 -0.00184 -0.00476
Sc3 -0.00808 0.01800 -0.00312
Sc4 0.00061 -0.00029 -0.00043
Sc5 -0.00775 0.00052 -0.00206
Sc6 -0.00014 0.00072 -0.00169
Sc7 -0.00739 0.01040 0.00840
Sc8 -0.00467 -0.00962 0.00042
Sc9 -0.00042 -0.00017 -0.00085
Sc10 -0.00240 -0.00004 -0.00115
Sb1 0.00094 -0.00052 0.00034
Sb2 0.09094 -0.01554 -0.00335
Sb3 -0.00081 -0.00020 0.00078
Sb4 -0.05099 0.00029 -0.00005

Sb2 moved by 0.00353 0.01458 -0.00015
H1 -0.00056 0.00645 -0.00360
H2 -0.00042 -0.00015 -0.00042
H3 -0.00030 0.00064 0.00037
H4 0.00033 0.00085 0.00111
H5 -0.00090 0.00128 -0.00223
H6 0.00530 0.00740 0.00510
H7 0.00020 0.00034 0.00071
H8 -0.00052 0.00193 -0.00795
H9 -0.00068 0.00129 -0.00217
H10 -0.00329 0.00182 -0.00110
H11 0.00051 -0.00067 0.00149
H12 0.00033 -0.00087 -0.00091
H13 0.00034 -0.00226 0.00755
H14 0.00103 0.00014 -0.00078
H15 -0.00483 -0.00749 -0.00566
H16 0.00350 -0.00154 -0.00002
H17 0.00081 -0.00063 0.00015
H18 -0.00031 0.00115 -0.00091
H19 -0.00077 0.00001 -0.00129
H20 0.00133 0.00334 -0.00111
H21 -0.00009 0.00047 0.00082
H22 -0.00180 0.00125 -0.00034
H23 0.00027 0.00027 -0.00040
H24 -0.00021 0.00085 -0.00028
H25 0.00006 0.00118 0.00122
H26 -0.00145 0.01117 0.00576
H27 0.04007 0.08959 0.07980
H28 0.00022 -0.00040 -0.00026
H29 0.00058 -0.00152 0.00837
H30 0.00074 0.00051 -0.00195
H31 0.00041 -0.00095 -0.00017
H32 -0.00005 -0.00022 -0.00041
H33 0.00000 0.00042 -0.00013
H34 -0.00012 0.00156 -0.00949
H35 -0.00026 0.00012 -0.00021
H36 -0.04032 -0.09079 -0.08057
H37 0.00018 0.00036 -0.00096
H38 0.00036 -0.00124 0.00009
H39 0.00009 -0.00005 0.00022
H40 0.00025 -0.00031 -0.00002
H41 -0.00167 0.00359 0.00027
H42 -0.00026 0.00046 0.00167
Sc1 0.00025 0.00194 0.00314
Sc2 0.00034 0.00248 0.00878
Sc3 -0.00701 0.02433 -0.00309
Sc4 -0.00006 -0.00059 -0.00006
Sc5 -0.00051 0.01035 -0.00393
Sc6 -0.00019 0.00046 -0.00026
Sc7 0.00022 0.00879 0.01022
Sc8 0.00326 0.01386 -0.00082
Sc9 0.00012 -0.00096 -0.00071
Sc10 0.00018 0.00120 0.00075
Sb1 -0.00040 -0.00045 -0.00003
Sb2 -0.00706 -0.09480 -0.01304
Sb3 0.00025 -0.00003 0.00012
Sb4 0.01251 0.00405 0.00757

Sb2 moved by -0.00353 -0.01458 0.00015
H1 -0.00005 -0.00687 0.00360
H2 0.00019 -0.00004 0.00050
H3 0.00003 -0.00054 -0.00048
H4 -0.00062 -0.00028 0.00073
H5 0.00060 -0.00134 0.00261
H6 0.00534 0.00744 0.00513
H7 -0.00001 -0.00025 -0.00071
H8 -0.00065 0.00183 -0.00805
H9 0.00095 -0.00157 0.00204
H10 -0.00334 0.00186 -0.00107
H11 0.00048 -0.00065 0.00143
H12 0.00023 0.00049 0.00100
H13 0.00068 -0.00257 0.00808
H14 0.00084 0.00022 -0.00085
H15 -0.00487 -0.00754 -0.00569
H16 0.00353 -0.00160 0.00000
H17 -0.00119 0.00050 -0.00120
H18 -0.00030 0.00109 -0.00090
H19 -0.00063 0.00037 -0.00124
H20 -0.00111 -0.00368 0.00088
H21 0.00008 -0.00037 0.00073
H22 0.00140 -0.00110 0.00020
H23 -0.00057 -0.00042 0.00030
H24 0.00039 -0.00087 0.00037
H25 0.00187 0.00031 0.00030
H26 0.00143 -0.01124 -0.00551
H27 0.04009 0.08966 0.07985
H28 -0.00047 0.00038 0.00030
H29 -0.00009 -0.00207 0.00930
H30 -0.00030 -0.00057 0.00193
H31 0.00040 -0.00092 -0.00017
H32 -0.00005 -0.00023 -0.00037
H33 0.00016 -0.00016 0.00005
H34 0.00007 0.00134 -0.00931
H35 -0.00001 -0.00003 -0.00018
H36 -0.04035 -0.09084 -0.08061
H37 0.00019 0.00029 -0.00099
H38 -0.00040 0.00117 -0.00006
H39 0.00010 -0.00002 0.00024
H40 -0.00009 -0.00022 -0.00031
H41 0.00158 -0.00369 0.00001
H42 -0.00118 -0.00125 0.00058
Sc1 -0.00046 0.00115 0.00325
Sc2 -0.00065 -0.00185 -0.00864
Sc3 0.00734 -0.02478 0.00282
Sc4 0.00044 0.00083 0.00002
Sc5 -0.00025 -0.00980 0.00400
Sc6 0.00020 0.00076 -0.00062
Sc7 -0.00041 -0.00858 -0.00968
Sc8 -0.00369 -0.01448 0.00060
Sc9 0.00000 0.00045 0.00036
Sc10 -0.00063 -0.00087 -0.00059
Sb1 0.00018 -0.00056 0.00074
Sb2 0.00684 0.09633 0.01272
Sb3 -0.00038 -0.00032 0.00024
Sb4 -0.01282 -0.00431 -0.00766

Sb2 moved by -0.00009 0.00230 0.01482
H1 -0.00014 -0.00223 -0.00080
H2 0.00028 -0.00045 0.00038
H3 0.00000 0.00200 0.00045
H4 0.00026 0.00138 0.00112
H5 -0.00019 0.00225 -0.00159
H6 0.00528 0.00736 0.00506
H7 0.00022 0.00013 0.00069
H8 -0.00074 0.00186 -0.00781
H9 0.00051 -0.00283 -0.00053
H10 -0.00331 0.00185 -0.00112
H11 0.00049 -0.00064 0.00119
H12 0.00032 0.00026 0.00071
H13 0.00094 -0.00276 0.00825
H14 0.00103 0.00016 -0.00076
H15 -0.00482 -0.00750 -0.00566
H16 0.00350 -0.00153 0.00001
H17 0.00376 -0.00029 0.00215
H18 -0.00030 0.00106 -0.00082
H19 -0.00080 0.00020 -0.00108
H20 -0.00027 0.00168 -0.00145
H21 0.00023 0.00084 0.00080
H22 -0.00005 0.00048 -0.00167
H23 -0.00103 0.00003 -0.00026
H24 -0.00035 -0.00077 0.00040
H25 0.00019 0.00127 0.00086
H26 -0.00111 0.00515 0.00131
H27 0.04007 0.08959 0.07976
H28 -0.00005 -0.00050 -0.00031
H29 -0.00027 -0.00216 0.00949
H30 -0.00034 -0.00126 -0.00224
H31 0.00040 -0.00093 -0.00018
H32 -0.00005 -0.00031 -0.00039
H33 0.00004 0.00049 -0.00012
H34 0.00015 0.00128 -0.00916
H35 -0.00021 0.00024 -0.00015
H36 -0.04033 -0.09079 -0.08055
H37 0.00019 0.00035 -0.00094
H38 -0.00266 -0.00049 0.00151
H39 0.00013 0.00000 0.00012
H40 0.00039 -0.00057 -0.00010
H41 0.00027 0.00056 -0.00075
H42 -0.00110 0.00097 0.00152
Sc1 0.00006 0.00188 0.00150
Sc2 0.00135 0.00371 0.01244
Sc3 -0.00153 0.00268 0.00573
Sc4 -0.00050 0.00023 -0.00017
Sc5 0.00231 -0.00436 0.01797
Sc6 0.00003 0.00062 -0.00113
Sc7 -0.00275 0.00921 0.01138
Sc8 -0.00211 0.00206 0.00547
Sc9 0.00082 -0.00081 -0.00121
Sc10 0.00014 0.00160 0.00375
Sb1 0.00036 -0.00057 0.00107
Sb2 0.00520 -0.03021 -0.04580
Sb3 -0.00058 -0.00021 0.00065
Sb4 -0.00333 0.00874 -0.00899

Sb2 moved by 0.00009 -0.00230 -0.01482
H1 -0.00049 0.00199 0.00071
H2 -0.00051 0.00025 -0.00029
H3 -0.00024 -0.00187 -0.00054
H4 -0.00052 -0.00081 0.00072
H5 -0.00015 -0.00225 0.00195
H6 0.00536 0.00748 0.00517
H7 -0.00003 -0.00004 -0.00069
H8 -0.00043 0.00191 -0.00819
H9 -0.00024 0.00253 0.00039
H10 -0.00332 0.00184 -0.00106
H11 0.00051 -0.00068 0.00173
H12 0.00024 -0.00063 -0.00060
H13 0.00008 -0.00206 0.00737
H14 0.00084 0.00020 -0.00087
H15 -0.00487 -0.00753 -0.00570
H16 0.00353 -0.00161 -0.00003
H17 -0.00407 0.00017 -0.00313
H18 -0.00031 0.00118 -0.00100
H19 -0.00061 0.00018 -0.00145
H20 0.00047 -0.00206 0.00120
H21 -0.00026 -0.00073 0.00075
H22 -0.00034 -0.00036 0.00149
H23 0.00072 -0.00016 0.00015
H24 0.00052 0.00073 -0.00032
H25 0.00176 0.00020 0.00066
H26 0.00112 -0.00527 -0.00125
H27 0.04008 0.08967 0.07988
H28 -0.00023 0.00046 0.00035
H29 0.00077 -0.00142 0.00818
H30 0.00076 0.00116 0.00221
H31 0.00040 -0.00094 -0.00016
H32 -0.00005 -0.00014 -0.00039
H33 0.00013 -0.00022 0.00006
H34 -0.00019 0.00162 -0.00964
H35 -0.00006 -0.00014 -0.00024
H36 -0.04034 -0.09083 -0.08063
H37 0.00017 0.00030 -0.00101
H38 0.00259 0.00041 -0.00147
H39 0.00006 -0.00007 0.00034
H40 -0.00023 0.00004 -0.00022
H41 -0.00036 -0.00063 0.00100
H42 -0.00034 -0.00178 0.00072
Sc1 -0.00026 0.00122 0.00486
Sc2 -0.00160 -0.00314 -0.01229
Sc3 0.00121 -0.00203 -0.00610
Sc4 0.00089 0.00002 0.00011
Sc5 -0.00303 0.00452 -0.01705
Sc6 -0.00002 0.00058 0.00025
Sc7 0.00236 -0.00870 -0.01098
Sc8 0.00228 -0.00165 -0.00563
Sc9 -0.00070 0.00028 0.00085
Sc10 -0.00054 -0.00125 -0.00360
Sb1 -0.00059 -0.00044 -0.00037
Sb2 -0.00530 0.02954 0.04500
Sb3 0.00044 -0.00015 -0.00028
Sb4 0.00295 -0.00889 0.00904

Sb3 moved by 0.01500 0.00001 -0.00037
H1 -0.00042 -0.00012 0.00003
H2 0.00115 -0.00043 0.00172
H3 -0.00089 -0.00090 -0.00188
H4 -0.00015 0.00028 0.00091
H5 -0.00035 -0.00002 0.00026
H6 0.00539 0.00732 0.00509
H7 0.00193 -0.00164 -0.00019
H8 -0.00058 0.00189 -0.00803
H9 0.00011 -0.00020 -0.00013
H10 -0.00344 0.00343 -0.00104
H11 0.00058 -0.00091 0.00179
H12 0.00274 -0.00049 -0.00125
H13 0.00053 -0.00242 0.00785
H14 -0.00006 0.00113 -0.00113
H15 -0.00460 -0.00698 -0.00510
H16 0.00472 -0.00127 0.00042
H17 -0.00007 -0.00007 -0.00071
H18 -0.00026 0.00121 -0.00102
H19 0.00165 -0.00095 -0.00204
H20 0.00013 -0.00019 0.00002
H21 0.00001 0.00004 0.00078
H22 0.00002 0.00007 -0.00014
H23 0.00131 0.00062 -0.00370
H24 0.00208 -0.00034 -0.00061
H25 0.00101 0.00076 0.00075
H26 -0.00003 -0.00011 -0.00008
H27 0.04008 0.08947 0.07958
H28 -0.00092 0.00061 0.00132
H29 0.00023 -0.00179 0.00881
H30 0.00021 0.00014 -0.00049
H31 0.00035 -0.00145 -0.00018
H32 -0.00006 -0.00024 -0.00041
H33 -0.00162 0.00036 -0.00081
H34 -0.00002 0.00146 -0.00940
H35 -0.00214 0.00139 -0.00100
H36 -0.04016 -0.09077 -0.08051
H37 0.00042 0.00022 -0.00124
H38 -0.00001 0.00042 -0.00019
H39 0.00011 -0.00004 0.00027
H40 -0.00097 -0.00007 -0.00121
H41 -0.00012 -0.00009 0.00021
H42 -0.00077 -0.00040 0.00111
Sc1 0.00458 -0.00613 0.01152
Sc2 -0.00097 0.00027 0.00005
Sc3 -0.00004 0.00023 -0.00051
Sc4 0.01004 0.00820 0.01425
Sc5 -0.00090 0.00042 0.00072
Sc6 0.00518 0.00418 -0.00373
Sc7 0.00107 0.00011 0.00064
Sc8 0.00007 -0.00004 -0.00015
Sc9 0.00427 -0.00285 -0.00607
Sc10 0.00068 -0.00001 0.00023
Sb1 0.04911 -0.00060 0.00184
Sb2 0.00054 0.00012 -0.00029
Sb3 -0.07962 -0.00289 -0.00671
Sb4 -0.00109 0.00005 -0.00022

Sb3 moved by -0.01500 -0.00001 0.00037
H1 -0.00019 -0.00017 -0.00009
H2 -0.00137 0.00022 -0.00156
H3 0.00064 0.00099 0.00174
H4 -0.00011 0.00030 0.00093
H5 0.00002 -0.00002 0.00010
H6 0.00524 0.00752 0.00514
H7 -0.00172 0.00176 0.00018
H8 -0.00058 0.00186 -0.00796
H9 0.00018 -0.00012 0.00003
H10 -0.00319 0.00028 -0.00113
H11 0.00041 -0.00041 0.00113
H12 -0.00215 0.00012 0.00137
H13 0.00049 -0.00240 0.00778
H14 0.00191 -0.00078 -0.00046
H15 -0.00510 -0.00805 -0.00626
H16 0.00233 -0.00185 -0.00043
H17 -0.00025 -0.00006 -0.00029
H18 -0.00035 0.00103 -0.00079
H19 -0.00303 0.00131 -0.00047
H20 0.00007 -0.00019 -0.00025
H21 -0.00002 0.00008 0.00078
H22 -0.00040 0.00004 -0.00001
H23 -0.00160 -0.00077 0.00358
H24 -0.00188 0.00030 0.00070
H25 0.00091 0.00075 0.00078
H26 0.00005 -0.00003 0.00015
H27 0.04009 0.08979 0.08008
H28 0.00066 -0.00063 -0.00128
H29 0.00026 -0.00180 0.00888
H30 0.00020 -0.00020 0.00045
H31 0.00046 -0.00040 -0.00016
H32 -0.00004 -0.00021 -0.00037
H33 0.00177 -0.00006 0.00078
H34 -0.00003 0.00143 -0.00939
H35 0.00184 -0.00122 0.00066
H36 -0.04051 -0.09086 -0.08068
H37 -0.00006 0.00042 -0.00071
H38 -0.00006 -0.00051 0.00027
H39 0.00009 -0.00003 0.00019
H40 0.00110 -0.00050 0.00094
H41 0.00004 0.00002 0.00006
H42 -0.00067 -0.00038 0.00113
Sc1 -0.00507 0.00944 -0.00532
Sc2 0.00038 -0.00001 -0.00020
Sc3 -0.00029 0.00029 0.00019
Sc4 -0.00994 -0.00816 -0.01458
Sc5 0.00016 0.00026 -0.00084
Sc6 -0.00488 -0.00275 0.00264
Sc7 -0.00097 -0.00002 -0.00039
Sc8 0.00010 0.00030 -0.00007
Sc9 -0.00383 0.00216 0.00544
Sc10 -0.00108 0.00035 -0.00012
Sb1 -0.05360 -0.00035 -0.00152
Sb2 -0.00089 -0.00017 0.00080
Sb3 0.08368 0.00237 0.00812
Sb4 0.00082 -0.00029 0.00031

Sb3 moved by 0.00353 0.01458 -0.00015
H1 -0.00035 -0.00039 -0.00003
H2 -0.00059 -0.00149 -0.00080
H3 -0.00077 0.00030 0.00038
H4 -0.00014 0.00029 0.00092
H5 -0.00017 -0.00020 0.00034
H6 0.00519 0.00738 0.00507
H7 0.00116 0.00187 -0.00035
H8 -0.00058 0.00189 -0.00802
H9 0.00019 -0.00021 -0.00040
H10 -0.00299 0.00447 -0.00098
H11 0.00023 -0.00031 0.00102
H12 0.00032 -0.00141 -0.00136
H13 0.00051 -0.00239 0.00786
H14 0.00216 0.00507 -0.00232
H15 -0.00430 -0.00695 -0.00492
H16 0.00449 -0.00012 -0.00004
H17 -0.00045 0.00022 -0.00151
H18 -0.00013 0.00106 -0.00070
H19 -0.00090 0.00254 -0.00088
H20 0.00010 -0.00020 -0.00009
H21 0.00000 0.00007 0.00078
H22 -0.00016 -0.00035 -0.00005
H23 0.00045 -0.00100 -0.00140
H24 0.00050 -0.00076 0.00063
H25 0.00099 0.00075 0.00076
H26 -0.00003 -0.00028 0.00021
H27 0.04008 0.08963 0.07988
H28 -0.00031 0.00114 0.00150
H29 0.00024 -0.00178 0.00885
H30 0.00017 -0.00006 -0.00035
H31 0.00020 -0.00015 -0.00010
H32 -0.00005 -0.00024 -0.00038
H33 -0.00057 0.00005 0.00136
H34 -0.00003 0.00144 -0.00940
H35 -0.00006 0.00408 0.00247
H36 -0.04039 -0.09074 -0.08051
H37 -0.00005 0.00093 -0.00040
H38 -0.00006 0.00034 -0.00058
H39 0.00007 -0.00005 0.00025
H40 0.00046 0.00240 -0.00325
H41 -0.00005 -0.00011 0.00017
H42 -0.00075 -0.00039 0.00111
Sc1 -0.00155 0.01385 -0.00393
Sc2 -0.00070 -0.00078 -0.00080
Sc3 -0.00009 0.00042 -0.00012
Sc4 0.00657 0.01117 0.01493
Sc5 -0.00011 0.00199 0.00102
Sc6 -0.00226 0.00868 -0.00487
Sc7 0.00028 -0.00034 -0.00108
Sc8 0.00010 0.00020 -0.00010
Sc9 0.00385 0.00412 0.00271
Sc10 -0.00024 0.00167 0.00129
Sb1 0.01273 0.00141 0.00391
Sb2 0.00002 0.00015 0.00007
Sb3 -0.02187 -0.05893 -0.00772
Sb4 -0.00034 0.00003 -0.00005

Sb3 moved by -0.00353 -0.01458 0.00015
H1 -0.00027 0.00011 -0.00004
H2 0.00038 0.00130 0.00092
H3 0.00053 -0.00020 -0.00049
H4 -0.00011 0.00030 0.00093
H5 -0.00016 0.00016 0.00003
H6 0.00545 0.00745 0.00515
H7 -0.00098 -0.00178 0.00034
H8 -0.00058 0.00187 -0.00797
H9 0.00009 -0.00011 0.00028
H10 -0.00362 -0.00077 -0.00117
H11 0.00077 -0.00101 0.00190
H12 0.00025 0.00102 0.00144
H13 0.00051 -0.00244 0.00777
H14 -0.00031 -0.00471 0.00067
H15 -0.00540 -0.00808 -0.00643
H16 0.00258 -0.00298 0.00004
H17 0.00012 -0.00033 0.00048
H18 -0.00048 0.00118 -0.00110
H19 -0.00049 -0.00213 -0.00164
H20 0.00010 -0.00018 -0.00014
H21 -0.00001 0.00005 0.00077
H22 -0.00021 0.00045 -0.00010
H23 -0.00075 0.00084 0.00126
H24 -0.00033 0.00072 -0.00055
H25 0.00093 0.00076 0.00077
H26 0.00004 0.00014 -0.00013
H27 0.04008 0.08962 0.07976
H28 0.00004 -0.00117 -0.00146
H29 0.00024 -0.00181 0.00884
H30 0.00024 0.00000 0.00030
H31 0.00060 -0.00171 -0.00023
H32 -0.00005 -0.00021 -0.00040
H33 0.00075 0.00022 -0.00140
H34 -0.00002 0.00145 -0.00938
H35 -0.00022 -0.00399 -0.00290
H36 -0.04028 -0.09089 -0.08067
H37 0.00042 -0.00025 -0.00154
H38 0.00000 -0.00042 0.00063
H39 0.00012 -0.00002 0.00021
H40 -0.00031 -0.00291 0.00291
H41 -0.00003 0.00003 0.00010
H42 -0.00070 -0.00039 0.00114
Sc1 0.00107 -0.01042 0.00991
Sc2 0.00013 0.00104 0.00065
Sc3 -0.00023 0.00011 -0.00020
Sc4 -0.00655 -0.01115 -0.01551
Sc5 -0.00061 -0.00131 -0.00112
Sc6 0.00262 -0.00702 0.00357
Sc7 -0.00019 0.00044 0.00133
Sc8 0.00008 0.00006 -0.00012
Sc9 -0.00364 -0.00451 -0.00312
Sc10 -0.00017 -0.00129 -0.00118
Sb1 -0.01297 -0.00242 -0.00300
Sb2 -0.00036 -0.00020 0.00044
Sb3 0.02185 0.05776 0.00928
Sb4 0.00006 -0.00026 0.00013

Sb3 moved by -0.00009 0.00230 0.01482
H1 -0.00029 -0.00021 -0.00033
H2 0.00328 -0.00116 0.00334
H3 -0.00053 -0.00002 -0.00021
H4 -0.00014 0.00030 0.00089
H5 -0.00022 0.00001 0.00035
H6 0.00495 0.00728 0.00523
H7 0.00019 0.00146 -0.00047
H8 -0.00057 0.00188 -0.00791
H9 -0.00002 -0.00033 0.00024
H10 -0.00234 0.00198 -0.00132
H11 0.00084 -0.00113 0.00195
H12 0.00126 -0.00046 -0.00099
H13 0.00052 -0.00240 0.00751
H14 0.00006 0.00145 -0.00240
H15 -0.00369 -0.00628 -0.00422
H16 0.00381 -0.00091 -0.00022
H17 0.00102 -0.00056 -0.00008
H18 -0.00049 0.00126 -0.00097
H19 -0.00040 0.00049 -0.00264
H20 0.00013 -0.00023 0.00004
H21 0.00003 0.00008 0.00081
H22 -0.00007 -0.00002 0.00020
H23 -0.00145 -0.00064 0.00002
H24 0.00062 -0.00033 0.00005
H25 0.00095 0.00075 0.00075
H26 -0.00009 -0.00017 0.00005
H27 0.04011 0.08975 0.08015
H28 -0.00044 0.00003 0.00082
H29 0.00021 -0.00179 0.00885
H30 0.00042 -0.00010 -0.00008
H31 0.00053 -0.00066 -0.00029
H32 -0.00005 -0.00019 -0.00039
H33 -0.00030 0.00208 0.00247
H34 -0.00001 0.00145 -0.00940
H35 -0.00018 0.00260 0.00104
H36 -0.04065 -0.09063 -0.08044
H37 -0.00041 0.00123 -0.00057
H38 -0.00040 -0.00023 0.00032
H39 0.00013 -0.00008 0.00017
H40 -0.00013 -0.00383 0.00104
H41 -0.00010 -0.00017 0.00037
H42 -0.00075 -0.00037 0.00115
Sc1 0.00351 -0.00433 0.01584
Sc2 -0.00045 0.00078 -0.00118
Sc3 -0.00035 0.00021 -0.00034
Sc4 0.00888 0.01024 0.02613
Sc5 -0.00154 0.00050 0.00172
Sc6 -0.00164 -0.00267 0.00882
Sc7 0.00030 -0.00092 -0.00090
Sc8 0.00034 0.00021 -0.00032
Sc9 0.00030 0.00609 0.01576
Sc10 0.00078 0.00185 -0.00092
Sb1 -0.00638 0.00301 -0.01534
Sb2 -0.00075 0.00007 0.00070
Sb3 -0.00850 -0.01594 -0.05573
Sb4 0.00018 -0.00030 0.00087

Sb3 moved by 0.00009 -0.00230 -0.01482
H1 -0.00032 -0.00007 0.00028
H2 -0.00356 0.00097 -0.00327
H3 0.00030 0.00009 0.00007
H4 -0.00011 0.00029 0.00095
H5 -0.00011 -0.00005 0.00001
H6 0.00570 0.00758 0.00504
H7 -0.00002 -0.00140 0.00044
H8 -0.00059 0.00187 -0.00808
H9 0.00031 0.00001 -0.00036
H10 -0.00428 0.00169 -0.00086
H11 0.00016 -0.00019 0.00097
H12 -0.00070 0.00007 0.00109
H13 0.00049 -0.00242 0.00812
H14 0.00181 -0.00114 0.00080
H15 -0.00599 -0.00873 -0.00711
H16 0.00322 -0.00223 0.00020
H17 -0.00136 0.00044 -0.00094
H18 -0.00012 0.00096 -0.00084
H19 -0.00101 -0.00013 0.00010
H20 0.00006 -0.00015 -0.00027
H21 -0.00004 0.00005 0.00074
H22 -0.00031 0.00013 -0.00037
H23 0.00114 0.00049 -0.00009
H24 -0.00045 0.00030 0.00002
H25 0.00097 0.00076 0.00077
H26 0.00011 0.00003 0.00002
H27 0.04004 0.08951 0.07951
H28 0.00015 -0.00005 -0.00077
H29 0.00028 -0.00180 0.00883
H30 -0.00002 0.00004 0.00005
H31 0.00027 -0.00121 -0.00005
H32 -0.00005 -0.00027 -0.00039
H33 0.00046 -0.00186 -0.00263
H34 -0.00004 0.00144 -0.00939
H35 -0.00010 -0.00250 -0.00145
H36 -0.04003 -0.09098 -0.08072
H37 0.00077 -0.00055 -0.00137
H38 0.00035 0.00015 -0.00025
H39 0.00006 0.00001 0.00029
H40 0.00027 0.00335 -0.00139
H41 0.00001 0.00010 -0.00011
H42 -0.00069 -0.00041 0.00110
Sc1 -0.00378 0.00752 -0.00940
Sc2 -0.00015 -0.00053 0.00107
Sc3 0.00003 0.00031 0.00002
Sc4 -0.00904 -0.01058 -0.02688
Sc5 0.00087 0.00019 -0.00189
Sc6 0.00176 0.00382 -0.00957
Sc7 -0.00020 0.00105 0.00119
Sc8 -0.00018 0.00005 0.00010
Sc9 0.00015 -0.00686 -0.01625
Sc10 -0.00123 -0.00152 0.00104
Sb1 0.00601 -0.00410 0.01648
Sb2 0.00040 -0.00013 -0.00019
Sb3 0.00875 0.01647 0.05638
Sb4 -0.00045 0.00007 -0.00080

Sb4 moved by 0.01500 0.00001 -0.00037
H1 0.00229 -0.00055 0.00068
H2 -0.00046 -0.00010 -0.00045
H3 0.00152 0.00005 0.00092
H4 0.00020 -0.00083 0.00003
H5 -0.00184 -0.00089 -0.00144
H6 0.00533 0.00744 0.00509
H7 0.00029 -0.00002 -0.00016
H8 -0.00047 0.00191 -0.00796
H9 0.00034 0.00146 -0.00248
H10 -0.00333 0.00187 -0.00107
H11 0.00050 -0.00063 0.00146
H12 0.00063 -0.00029 0.00045
H13 0.00061 -0.00235 0.00769
H14 0.00086 0.00026 -0.00078
H15 -0.00487 -0.00756 -0.00568
H16 0.00353 -0.00159 0.00000
H17 0.00091 0.00057 -0.00098
H18 -0.00031 0.00110 -0.00091
H19 -0.00061 0.00021 -0.00123
H20 0.00423 -0.00070 -0.00006
H21 0.00061 -0.00010 0.00121
H22 -0.00057 0.00004 0.00045
H23 -0.00046 -0.00033 0.00091
H24 -0.00024 -0.00070 0.00001
H25 0.00159 0.00132 0.00147
H26 0.00141 -0.00021 0.00178
H27 0.04009 0.08964 0.07986
H28 -0.00120 0.00056 0.00054
H29 0.00049 -0.00180 0.00892
H30 0.00107 -0.00151 0.00300
H31 0.00040 -0.00091 -0.00016
H32 -0.00003 -0.00027 -0.00047
H33 -0.00008 0.00021 0.00059
H34 -0.00010 0.00129 -0.00930
H35 -0.00024 0.00011 -0.00010
H36 -0.04033 -0.09080 -0.08062
H37 0.00019 0.00030 -0.00098
H38 0.00214 -0.00066 0.00203
H39 0.00011 -0.00001 0.00027
H40 0.00005 -0.00022 0.00027
H41 -0.00033 0.00136 0.00008
H42 -0.00050 -0.00020 0.00096
Sc1 -0.00021 0.00206 0.00318
Sc2 -0.00058 -0.00171 -0.00376
Sc3 0.00774 0.02043 -0.00321
Sc4 0.00041 -0.00018 -0.00020
Sc5 0.00152 0.00062 -0.00141
Sc6 -0.00001 0.00068 -0.00160
Sc7 0.00744 0.00912 0.00724
Sc8 0.00522 -0.01260 -0.00144
Sc9 -0.00010 -0.00028 -0.00068
Sc10 0.00679 -0.00006 -0.00223
Sb1 0.00057 -0.00059 0.00060
Sb2 0.05063 -0.00010 -0.00221
Sb3 -0.00103 -0.00015 0.00048
Sb4 -0.09181 -0.01370 0.00137

Sb4 moved by -0.01500 -0.00001 0.00037
H1 -0.00287 0.00028 -0.00074
H2 0.00023 -0.00009 0.00056
H3 -0.00175 0.00005 -0.00100
H4 -0.00046 0.00141 0.00180
H5 0.00150 0.00079 0.00178
H6 0.00531 0.00740 0.00514
H7 -0.00010 0.00011 0.00016
H8 -0.00070 0.00184 -0.00803
H9 -0.00005 -0.00177 0.00237
H10 -0.00330 0.00182 -0.00110
H11 0.00050 -0.00068 0.00145
H12 -0.00007 -0.00009 -0.00033
H13 0.00041 -0.00247 0.00794
H14 0.00101 0.00010 -0.00085
H15 -0.00483 -0.00747 -0.00568
H16 0.00350 -0.00155 -0.00002
H17 -0.00123 -0.00068 -0.00004
H18 -0.00030 0.00114 -0.00091
H19 -0.00079 0.00017 -0.00129
H20 -0.00402 0.00033 -0.00016
H21 -0.00062 0.00021 0.00034
H22 0.00017 0.00017 -0.00066
H23 0.00016 0.00018 -0.00097
H24 0.00043 0.00067 0.00008
H25 0.00032 0.00019 0.00006
H26 -0.00139 0.00003 -0.00168
H27 0.04007 0.08962 0.07978
H28 0.00093 -0.00058 -0.00047
H29 -0.00001 -0.00179 0.00876
H30 -0.00066 0.00140 -0.00295
H31 0.00041 -0.00095 -0.00018
H32 -0.00007 -0.00018 -0.00031
H33 0.00024 0.00006 -0.00065
H34 0.00005 0.00160 -0.00949
H35 -0.00004 -0.00001 -0.00028
H36 -0.04034 -0.09082 -0.08057
H37 0.00018 0.00035 -0.00098
H38 -0.00222 0.00058 -0.00194
H39 0.00008 -0.00006 0.00019
H40 0.00010 -0.00031 -0.00058
H41 0.00023 -0.00139 0.00015
H42 -0.00095 -0.00058 0.00128
Sc1 0.00000 0.00106 0.00317
Sc2 -0.00014 0.00206 0.00360
Sc3 -0.00830 -0.02028 0.00291
Sc4 -0.00003 0.00039 0.00012
Sc5 -0.00228 0.00006 0.00124
Sc6 0.00002 0.00055 0.00066
Sc7 -0.00712 -0.00875 -0.00668
Sc8 -0.00477 0.01254 0.00125
Sc9 0.00023 -0.00026 0.00025
Sc10 -0.00718 0.00042 0.00233
Sb1 -0.00075 -0.00043 0.00012
Sb2 -0.05544 -0.00006 0.00302
Sb3 0.00085 -0.00020 -0.00009
Sb4 0.09588 0.01387 -0.00190

Sb4 moved by 0.00353 0.01458 -0.00015
H1 0.00094 -0.00044 -0.00214
H2 0.00003 -0.00007 -0.00057
H3 0.00024 -0.00020 0.00059
H4 -0.00046 0.00087 0.00167
H5 0.00110 0.01038 0.00560
H6 0.00529 0.00740 0.00511
H7 0.00012 0.00033 0.00072
H8 -0.00054 0.00197 -0.00790
H9 0.00108 0.00188 -0.00377
H10 -0.00332 0.00185 -0.00109
H11 0.00051 -0.00066 0.00148
H12 0.00022 -0.00035 0.00034
H13 0.00072 -0.00220 0.00747
H14 0.00099 0.00007 -0.00080
H15 -0.00482 -0.00747 -0.00566
H16 0.00351 -0.00156 0.00001
H17 -0.00085 -0.00072 0.00026
H18 -0.00032 0.00113 -0.00093
H19 -0.00078 0.00017 -0.00119
H20 0.00064 0.00075 -0.00020
H21 -0.00064 0.00096 0.00091
H22 0.00073 0.00672 -0.00247
H23 -0.00072 -0.00001 -0.00024
H24 0.00037 0.00072 0.00019
H25 0.00179 0.00173 0.00193
H26 0.00066 0.00113 -0.00159
H27 0.04006 0.08960 0.07984
H28 -0.00040 0.00099 0.00074
H29 0.00001 -0.00158 0.00851
H30 0.00008 -0.00002 -0.00111
H31 0.00041 -0.00094 -0.00017
H32 -0.00007 -0.00013 -0.00040
H33 -0.00006 0.00053 -0.00038
H34 0.00003 0.00145 -0.00943
H35 -0.00012 0.00032 -0.00022
H36 -0.04031 -0.09076 -0.08059
H37 0.00019 0.00034 -0.00096
H38 0.00086 -0.00128 0.00124
H39 0.00011 0.00003 0.00029
H40 0.00001 -0.00093 -0.00069
H41 0.00164 0.00408 -0.00090
H42 0.00017 0.00061 0.00114
Sc1 -0.00046 0.00193 0.00274
Sc2 0.00020 0.00160 0.00420
Sc3 0.01184 0.02997 -0.00286
Sc4 -0.00017 -0.00091 -0.00055
Sc5 0.00043 0.00268 0.00065
Sc6 0.00019 0.00066 -0.00090
Sc7 0.00318 0.01087 0.01191
Sc8 -0.00342 0.01164 0.00082
Sc9 0.00064 -0.00108 -0.00064
Sc10 0.00259 0.00985 -0.00457
Sb1 -0.00023 -0.00045 0.00051
Sb2 0.01205 0.00433 0.00764
Sb3 -0.00013 -0.00007 0.00004
Sb4 -0.03580 -0.09772 -0.01364

Sb4 moved by -0.00353 -0.01458 0.00015
H1 -0.00156 0.00015 0.00212
H2 -0.00027 -0.00012 0.00066
H3 -0.00048 0.00029 -0.00071
H4 0.00024 -0.00030 0.00016
H5 -0.00142 -0.01037 -0.00508
H6 0.00535 0.00745 0.00511
H7 0.00007 -0.00025 -0.00074
H8 -0.00062 0.00179 -0.00810
H9 -0.00078 -0.00220 0.00371
H10 -0.00331 0.00183 -0.00108
H11 0.00049 -0.00066 0.00143
H12 0.00034 -0.00003 -0.00024
H13 0.00030 -0.00263 0.00816
H14 0.00087 0.00029 -0.00083
H15 -0.00488 -0.00756 -0.00570
H16 0.00352 -0.00158 -0.00002
H17 0.00057 0.00060 -0.00132
H18 -0.00029 0.00111 -0.00089
H19 -0.00063 0.00022 -0.00133
H20 -0.00053 -0.00110 -0.00003
H21 0.00063 -0.00082 0.00066
H22 -0.00112 -0.00664 0.00235
H23 0.00043 -0.00014 0.00013
H24 -0.00021 -0.00076 -0.00012
H25 0.00010 -0.00028 -0.00045
H26 -0.00066 -0.00130 0.00167
H27 0.04010 0.08965 0.07981
H28 0.00012 -0.00101 -0.00070
H29 0.00047 -0.00201 0.00918
H30 0.00033 -0.00002 0.00109
H31 0.00039 -0.00093 -0.00017
H32 -0.00003 -0.00033 -0.00039
H33 0.00023 -0.00025 0.00031
H34 -0.00008 0.00144 -0.00936
H35 -0.00016 -0.00023 -0.00018
H36 -0.04036 -0.09086 -0.08059
H37 0.00018 0.00031 -0.00099
H38 -0.00095 0.00121 -0.00120
H39 0.00008 -0.00010 0.00018
H40 0.00014 0.00041 0.00037
H41 -0.00165 -0.00411 0.00119
H42 -0.00163 -0.00142 0.00111
Sc1 0.00026 0.00115 0.00365
Sc2 -0.00094 -0.00113 -0.00420
Sc3 -0.01316 -0.03118 0.00263
Sc4 0.00056 0.00117 0.00051
Sc5 -0.00115 -0.00204 -0.00074
Sc6 -0.00018 0.00056 0.00001
Sc7 -0.00259 -0.01033 -0.01103
Sc8 0.00397 -0.01163 -0.00115
Sc9 -0.00052 0.00056 0.00029
Sc10 -0.00299 -0.00961 0.00483
Sb1 0.00000 -0.00056 0.00019
Sb2 -0.01231 -0.00425 -0.00720
Sb3 -0.00001 -0.00029 0.00032
Sb4 0.03571 0.09882 0.01268

Sb4 moved by -0.00009 0.00230 0.01482
H1 -0.00064 -0.00021 -0.00240
H2 -0.00047 -0.00034 0.00035
H3 -0.00015 -0.00034 -0.00033
H4 -0.00130 0.00186 0.00205
H5 0.00023 0.00567 0.00159
H6 0.00524 0.00737 0.00506
H7 0.00001 0.00050 0.00050
H8 -0.00047 0.00182 -0.00770
H9 -0.00072 -0.00315 -0.00075
H10 -0.00332 0.00187 -0.00110
H11 0.00050 -0.00065 0.00151
H12 0.00000 -0.00050 0.00007
H13 0.00013 -0.00263 0.00815
H14 0.00094 0.00016 -0.00065
H15 -0.00478 -0.00744 -0.00563
H16 0.00352 -0.00154 0.00001
H17 -0.00387 -0.00005 0.00230
H18 -0.00032 0.00115 -0.00097
H19 -0.00072 0.00015 -0.00120
H20 0.00024 -0.00037 -0.00121
H21 -0.00012 0.00071 0.00048
H22 -0.00019 -0.00141 -0.00049
H23 0.00061 -0.00023 -0.00047
H24 0.00055 0.00082 -0.00004
H25 0.00263 0.00292 0.00179
H26 0.00062 0.00178 -0.00148
H27 0.04007 0.08958 0.07978
H28 -0.00034 0.00186 0.00040
H29 0.00070 -0.00198 0.00918
H30 0.00065 -0.00111 -0.00270
H31 0.00042 -0.00095 -0.00018
H32 -0.00007 -0.00044 -0.00088
H33 0.00006 -0.00112 0.00053
H34 -0.00021 0.00135 -0.00915
H35 -0.00007 -0.00002 0.00003
H36 -0.04033 -0.09075 -0.08054
H37 0.00020 0.00039 -0.00093
H38 0.00250 -0.00039 0.00150
H39 0.00009 0.00039 0.00141
H40 0.00002 0.00012 0.00042
H41 -0.00011 0.00119 -0.00152
H42 -0.00073 -0.00014 0.00049
Sc1 -0.00028 0.00162 0.00154
Sc2 -0.00038 0.00138 0.01086
Sc3 0.00137 0.00461 0.00729
Sc4 0.00056 -0.00026 -0.00084
Sc5 -0.00046 0.00191 0.00372
Sc6 -0.00009 0.00085 -0.00108
Sc7 0.00176 0.00852 0.01067
Sc8 0.00114 0.00066 0.00523
Sc9 -0.00029 -0.00032 -0.00036
Sc10 -0.00230 -0.00329 0.01712
Sb1 0.00011 -0.00049 0.00077
Sb2 -0.00062 0.00836 -0.00872
Sb3 -0.00028 -0.00019 0.00098
Sb4 -0.00124 -0.02925 -0.04446

Sb4 moved by 0.00009 -0.00230 -0.01482
H1 0.00005 -0.00007 0.00233
H2 0.00023 0.00014 -0.00027
H3 -0.00009 0.00041 0.00022
H4 0.00108 -0.00131 -0.00022
H5 -0.00054 -0.00571 -0.00124
H6 0.00539 0.00747 0.00516
H7 0.00018 -0.00040 -0.00051
H8 -0.00068 0.00195 -0.00830
H9 0.00102 0.00284 0.00061
H10 -0.00331 0.00182 -0.00107
H11 0.00050 -0.00067 0.00141
H12 0.00055 0.00012 0.00003
H13 0.00089 -0.00219 0.00747
H14 0.00093 0.00019 -0.00098
H15 -0.00492 -0.00759 -0.00573
H16 0.00351 -0.00160 -0.00002
H17 0.00351 -0.00007 -0.00328
H18 -0.00030 0.00110 -0.00084
H19 -0.00068 0.00024 -0.00132
H20 -0.00003 0.00000 0.00098
H21 0.00010 -0.00060 0.00107
H22 -0.00019 0.00155 0.00031
H23 -0.00089 0.00009 0.00036
H24 -0.00037 -0.00084 0.00012
H25 -0.00076 -0.00147 -0.00028
H26 -0.00061 -0.00186 0.00156
H27 0.04009 0.08967 0.07986
H28 0.00006 -0.00184 -0.00034
H29 -0.00022 -0.00160 0.00849
H30 -0.00026 0.00103 0.00266
H31 0.00039 -0.00091 -0.00016
H32 -0.00004 -0.00001 0.00008
H33 0.00010 0.00137 -0.00060
H34 0.00015 0.00155 -0.00965
H35 -0.00020 0.00011 -0.00042
H36 -0.04034 -0.09087 -0.08064
H37 0.00017 0.00026 -0.00102
H38 -0.00255 0.00031 -0.00145
H39 0.00010 -0.00048 -0.00098
H40 0.00014 -0.00064 -0.00075
H41 0.00000 -0.00128 0.00177
H42 -0.00071 -0.00066 0.00176
Sc1 0.00006 0.00147 0.00483
Sc2 -0.00050 -0.00081 -0.01069
Sc3 -0.00169 -0.00392 -0.00769
Sc4 -0.00017 0.00051 0.00080
Sc5 -0.00027 -0.00124 -0.00381
Sc6 0.00011 0.00036 0.00020
Sc7 -0.00129 -0.00810 -0.01034
Sc8 -0.00095 -0.00026 -0.00542
Sc9 0.00042 -0.00021 0.00002
Sc10 0.00194 0.00318 -0.01600
Sb1 -0.00035 -0.00053 -0.00006
Sb2 0.00039 -0.00835 0.00914
Sb3 0.00014 -0.00017 -0.00062
Sb4 0.00074 0.02851 0.04346
```

### The stretched cell

Its vectors, as rows in Å, are:

```
 6.4629   0.0034  -0.1736
 1.6125   6.6753  -0.0905
-0.1165   2.2749  15.2285
```

It returned this stress in GPa, positive in tension:

```
0.0658  0.0041  0.0074
0.0041  0.0706  0.0107
0.0074  0.0107  0.0794
```

So its pressure is -0.0724 GPa from the relaxed cell's 0.0004, at a volume +1.20% from it. The largest force left on an atom is 127.5 meV/Å. Its displaced cells returned these forces in eV/Å, with the shifts in Å:

```
at rest
H1 -0.00032 -0.00012 -0.00003
H2 -0.00013 -0.00004 0.00005
H3 -0.00013 0.00003 -0.00004
H4 -0.00009 0.00021 0.00075
H5 -0.00018 -0.00002 0.00017
H6 0.00491 0.00668 0.00643
H7 0.00009 0.00003 0.00002
H8 -0.00040 0.00174 -0.00847
H9 0.00014 -0.00011 -0.00007
H10 -0.00348 0.00170 -0.00097
H11 0.00064 -0.00096 0.00142
H12 0.00030 -0.00016 0.00001
H13 0.00034 -0.00215 0.00826
H14 0.00092 0.00015 -0.00085
H15 -0.00444 -0.00665 -0.00686
H16 0.00365 -0.00143 0.00005
H17 -0.00017 -0.00005 -0.00044
H18 -0.00038 0.00107 -0.00098
H19 -0.00062 0.00015 -0.00114
H20 0.00010 -0.00018 -0.00011
H21 -0.00002 0.00007 0.00054
H22 -0.00021 0.00008 -0.00009
H23 -0.00016 -0.00007 -0.00003
H24 0.00009 -0.00004 0.00002
H25 0.00093 0.00055 0.00067
H26 0.00002 -0.00008 0.00003
H27 0.03898 0.06904 0.09859
H28 -0.00016 -0.00004 0.00005
H29 0.00002 -0.00202 0.00947
H30 0.00021 0.00002 -0.00005
H31 0.00030 -0.00054 -0.00032
H32 0.00004 -0.00029 -0.00055
H33 0.00010 0.00013 -0.00005
H34 0.00018 0.00170 -0.00992
H35 -0.00013 0.00002 -0.00021
H36 -0.03916 -0.06990 -0.09917
H37 0.00011 0.00010 -0.00065
H38 -0.00003 -0.00005 0.00002
H39 0.00002 0.00008 0.00038
H40 0.00008 -0.00024 -0.00020
H41 -0.00004 0.00000 0.00008
H42 -0.00082 -0.00026 0.00078
Sc1 -0.00006 0.00140 0.00327
Sc2 -0.00030 0.00014 -0.00017
Sc3 -0.00012 0.00022 -0.00003
Sc4 0.00016 0.00011 0.00000
Sc5 -0.00035 0.00025 0.00007
Sc6 -0.00001 0.00054 -0.00045
Sc7 0.00008 0.00002 0.00013
Sc8 0.00012 0.00008 0.00004
Sc9 0.00007 -0.00025 -0.00015
Sc10 -0.00018 0.00009 0.00020
Sb1 -0.00014 -0.00053 0.00026
Sb2 -0.00018 0.00005 0.00013
Sb3 -0.00008 -0.00024 0.00016
Sb4 -0.00013 -0.00006 -0.00005

H1 moved by 0.01499 0.00001 -0.00040
H1 -0.08580 -0.00091 0.00466
H2 0.00012 -0.00002 -0.00013
H3 -0.00015 -0.00019 0.00032
H4 -0.00003 0.00004 0.00082
H5 0.00548 -0.00355 -0.00107
H6 0.00490 0.00668 0.00644
H7 0.00009 0.00012 0.00008
H8 -0.00042 0.00174 -0.00847
H9 0.00808 0.00464 0.00207
H10 -0.00347 0.00170 -0.00098
H11 0.00065 -0.00096 0.00142
H12 0.00019 -0.00013 -0.00001
H13 0.00036 -0.00214 0.00825
H14 0.00095 0.00016 -0.00081
H15 -0.00443 -0.00664 -0.00687
H16 0.00364 -0.00142 0.00003
H17 0.00011 -0.00003 -0.00020
H18 -0.00038 0.00107 -0.00098
H19 -0.00062 0.00016 -0.00115
H20 -0.00067 -0.00001 -0.00026
H21 -0.00026 0.00045 0.00060
H22 0.00350 0.00041 -0.00040
H23 0.00002 -0.00005 0.00027
H24 -0.00097 -0.00001 -0.00013
H25 0.00093 0.00057 0.00068
H26 0.00609 0.00447 0.00114
H27 0.03898 0.06905 0.09859
H28 -0.00010 0.00010 -0.00015
H29 0.00001 -0.00202 0.00947
H30 0.00735 -0.00467 -0.00172
H31 0.00030 -0.00053 -0.00032
H32 0.00005 -0.00028 -0.00055
H33 -0.00011 0.00009 -0.00003
H34 0.00019 0.00170 -0.00993
H35 -0.00014 0.00000 -0.00019
H36 -0.03917 -0.06991 -0.09917
H37 0.00011 0.00009 -0.00065
H38 0.00054 -0.00029 -0.00041
H39 0.00003 0.00008 0.00037
H40 0.00034 -0.00019 -0.00009
H41 0.00223 -0.00020 0.00014
H42 -0.00092 -0.00044 0.00088
Sc1 0.00000 0.00158 0.00305
Sc2 0.00389 0.00028 -0.00064
Sc3 0.02432 0.00256 -0.01623
Sc4 0.00035 -0.00002 0.00022
Sc5 0.00573 -0.00032 0.00004
Sc6 -0.00019 0.00051 -0.00029
Sc7 -0.00139 0.00029 0.00008
Sc8 0.02098 -0.00312 0.01240
Sc9 0.00011 -0.00027 -0.00064
Sc10 -0.00290 -0.00013 0.00016
Sb1 0.00001 -0.00050 0.00014
Sb2 -0.00073 0.00000 0.00036
Sb3 -0.00019 -0.00025 0.00018
Sb4 0.00244 0.00068 -0.00042

H1 moved by -0.01499 -0.00001 0.00040
H1 0.08509 0.00004 -0.00186
H2 -0.00039 -0.00005 0.00021
H3 -0.00009 0.00025 -0.00040
H4 -0.00015 0.00039 0.00066
H5 -0.00586 0.00351 0.00141
H6 0.00492 0.00668 0.00643
H7 0.00009 -0.00005 -0.00004
H8 -0.00038 0.00174 -0.00847
H9 -0.00780 -0.00484 -0.00221
H10 -0.00349 0.00170 -0.00096
H11 0.00064 -0.00096 0.00143
H12 0.00040 -0.00021 -0.00001
H13 0.00032 -0.00215 0.00827
H14 0.00088 0.00014 -0.00088
H15 -0.00445 -0.00665 -0.00685
H16 0.00366 -0.00143 0.00006
H17 -0.00045 -0.00005 -0.00069
H18 -0.00037 0.00107 -0.00098
H19 -0.00061 0.00014 -0.00114
H20 0.00089 -0.00034 0.00029
H21 0.00024 -0.00032 0.00049
H22 -0.00391 -0.00024 0.00028
H23 -0.00033 -0.00009 -0.00034
H24 0.00115 -0.00006 0.00008
H25 0.00094 0.00053 0.00065
H26 -0.00603 -0.00463 -0.00109
H27 0.03897 0.06904 0.09859
H28 -0.00023 -0.00017 0.00026
H29 0.00004 -0.00201 0.00946
H30 -0.00692 0.00472 0.00161
H31 0.00031 -0.00054 -0.00033
H32 0.00002 -0.00029 -0.00056
H33 0.00030 0.00016 -0.00005
H34 0.00016 0.00170 -0.00992
H35 -0.00011 0.00004 -0.00023
H36 -0.03916 -0.06990 -0.09917
H37 0.00011 0.00010 -0.00066
H38 -0.00059 0.00018 0.00045
H39 0.00002 0.00008 0.00038
H40 -0.00017 -0.00029 -0.00030
H41 -0.00230 0.00017 0.00008
H42 -0.00075 -0.00010 0.00070
Sc1 -0.00012 0.00123 0.00352
Sc2 -0.00447 -0.00003 0.00022
Sc3 -0.02274 -0.00183 0.01457
Sc4 -0.00001 0.00022 -0.00021
Sc5 -0.00644 0.00084 0.00009
Sc6 0.00016 0.00057 -0.00061
Sc7 0.00153 -0.00027 0.00014
Sc8 -0.02252 0.00362 -0.01376
Sc9 0.00001 -0.00023 0.00034
Sc10 0.00255 0.00036 0.00023
Sb1 -0.00029 -0.00057 0.00036
Sb2 0.00036 0.00006 -0.00003
Sb3 0.00004 -0.00023 0.00014
Sb4 -0.00270 -0.00076 0.00036

H1 moved by 0.00352 0.01458 -0.00020
H1 -0.02099 -0.04528 -0.00037
H2 0.00021 0.00036 0.00016
H3 0.00040 -0.00029 -0.00096
H4 -0.00033 0.00041 0.00055
H5 -0.00643 0.00295 0.00085
H6 0.00491 0.00668 0.00644
H7 0.00007 0.00029 -0.00014
H8 -0.00038 0.00173 -0.00843
H9 0.00551 0.00221 0.00207
H10 -0.00351 0.00172 -0.00095
H11 0.00065 -0.00096 0.00143
H12 0.00041 0.00113 0.00327
H13 0.00033 -0.00214 0.00823
H14 0.00088 0.00054 -0.00089
H15 -0.00444 -0.00664 -0.00687
H16 0.00367 -0.00146 0.00008
H17 0.00027 0.00375 -0.00128
H18 -0.00038 0.00107 -0.00098
H19 -0.00056 0.00062 -0.00093
H20 0.00031 -0.00109 0.00465
H21 0.00013 0.00001 0.00045
H22 0.00036 0.00011 -0.00018
H23 -0.00041 -0.00019 0.00050
H24 -0.00010 0.00002 -0.00285
H25 0.00111 0.00074 0.00048
H26 0.00943 0.00550 0.00109
H27 0.03898 0.06904 0.09859
H28 -0.00094 -0.00019 -0.00095
H29 0.00004 -0.00197 0.00945
H30 -0.00258 0.00072 0.00119
H31 0.00031 -0.00053 -0.00031
H32 0.00004 -0.00028 -0.00056
H33 0.00000 -0.00025 -0.00042
H34 0.00015 0.00167 -0.00987
H35 -0.00012 0.00029 -0.00022
H36 -0.03916 -0.06990 -0.09917
H37 0.00011 0.00009 -0.00066
H38 -0.00057 0.00122 0.00022
H39 0.00003 0.00008 0.00038
H40 0.00003 -0.00019 0.00005
H41 0.00041 -0.00194 0.00056
H42 -0.00099 -0.00041 0.00076
Sc1 -0.00075 0.00114 0.00352
Sc2 0.00065 0.00035 0.00202
Sc3 0.00988 0.01047 -0.00648
Sc4 0.00048 -0.00022 0.00084
Sc5 0.00028 0.00550 -0.00159
Sc6 0.00077 0.00011 -0.00120
Sc7 0.00032 0.00011 0.00019
Sc8 0.00110 0.00808 0.00078
Sc9 -0.00019 -0.00047 0.00056
Sc10 -0.00003 0.00058 -0.00042
Sb1 -0.00009 -0.00079 0.00030
Sb2 0.00074 0.00647 -0.00293
Sb3 -0.00009 -0.00049 0.00014
Sb4 0.00008 -0.00006 -0.00018

H1 moved by -0.00352 -0.01458 0.00020
H1 0.02008 0.04562 -0.00091
H2 -0.00046 -0.00045 -0.00008
H3 -0.00067 0.00036 0.00087
H4 0.00016 0.00001 0.00094
H5 0.00604 -0.00296 -0.00048
H6 0.00491 0.00668 0.00643
H7 0.00011 -0.00021 0.00019
H8 -0.00042 0.00175 -0.00851
H9 -0.00523 -0.00247 -0.00220
H10 -0.00345 0.00168 -0.00099
H11 0.00064 -0.00096 0.00142
H12 0.00018 -0.00143 -0.00321
H13 0.00035 -0.00216 0.00829
H14 0.00095 -0.00024 -0.00080
H15 -0.00444 -0.00665 -0.00685
H16 0.00364 -0.00140 0.00001
H17 -0.00059 -0.00394 0.00044
H18 -0.00038 0.00107 -0.00098
H19 -0.00068 -0.00031 -0.00135
H20 -0.00011 0.00078 -0.00481
H21 -0.00017 0.00013 0.00064
H22 -0.00076 0.00006 -0.00002
H23 0.00008 0.00006 -0.00056
H24 0.00029 -0.00009 0.00276
H25 0.00076 0.00037 0.00086
H26 -0.00947 -0.00570 -0.00102
H27 0.03898 0.06904 0.09859
H28 0.00065 0.00011 0.00107
H29 0.00000 -0.00206 0.00948
H30 0.00307 -0.00076 -0.00130
H31 0.00030 -0.00054 -0.00033
H32 0.00003 -0.00029 -0.00055
H33 0.00020 0.00051 0.00032
H34 0.00020 0.00173 -0.00998
H35 -0.00013 -0.00025 -0.00020
H36 -0.03916 -0.06990 -0.09917
H37 0.00011 0.00011 -0.00065
H38 0.00050 -0.00131 -0.00019
H39 0.00002 0.00008 0.00037
H40 0.00014 -0.00030 -0.00046
H41 -0.00047 0.00197 -0.00040
H42 -0.00065 -0.00012 0.00081
Sc1 0.00061 0.00167 0.00302
Sc2 -0.00121 -0.00100 -0.00190
Sc3 -0.00997 -0.01013 0.00635
Sc4 -0.00015 0.00043 -0.00084
Sc5 -0.00094 -0.00442 0.00241
Sc6 -0.00078 0.00098 0.00029
Sc7 -0.00020 -0.00013 0.00014
Sc8 -0.00078 -0.00801 -0.00055
Sc9 0.00031 -0.00004 -0.00086
Sc10 -0.00033 -0.00037 0.00088
Sb1 -0.00019 -0.00028 0.00022
Sb2 -0.00111 -0.00626 0.00309
Sb3 -0.00007 0.00001 0.00019
Sb4 -0.00034 -0.00009 0.00005

H1 moved by -0.00011 0.00222 0.01483
H1 0.00164 -0.00855 -0.06557
H2 0.00070 -0.00033 0.00039
H3 -0.00055 -0.00025 -0.00112
H4 -0.00069 0.00039 0.00016
H5 -0.00071 0.00004 -0.00117
H6 0.00488 0.00663 0.00639
H7 0.00003 -0.00076 -0.00030
H8 -0.00040 0.00169 -0.00846
H9 0.00499 0.00292 -0.00047
H10 -0.00352 0.00172 -0.00095
H11 0.00065 -0.00099 0.00147
H12 0.00034 0.00109 0.00312
H13 0.00034 -0.00210 0.00822
H14 0.00090 0.00031 -0.00082
H15 -0.00441 -0.00660 -0.00682
H16 0.00366 -0.00144 0.00009
H17 0.00019 -0.00116 -0.00036
H18 -0.00039 0.00111 -0.00102
H19 -0.00056 0.00039 -0.00086
H20 0.00085 0.00033 0.01058
H21 0.00085 0.00000 0.00050
H22 -0.00016 0.00003 -0.00168
H23 -0.00087 -0.00013 0.00035
H24 0.00023 -0.00127 0.00766
H25 0.00157 0.00078 0.00002
H26 0.00027 0.00007 -0.00166
H27 0.03895 0.06899 0.09852
H28 0.00025 -0.00017 -0.00085
H29 0.00003 -0.00182 0.00950
H30 -0.00455 0.00322 -0.00071
H31 0.00031 -0.00055 -0.00031
H32 0.00004 -0.00030 -0.00047
H33 0.00003 0.00018 -0.00077
H34 0.00017 0.00158 -0.00988
H35 -0.00011 -0.00027 -0.00064
H36 -0.03914 -0.06986 -0.09911
H37 0.00012 0.00012 -0.00063
H38 -0.00042 0.00121 -0.00060
H39 0.00002 0.00005 0.00031
H40 -0.00003 -0.00030 -0.00060
H41 -0.00022 0.00223 -0.00149
H42 -0.00179 -0.00037 0.00078
Sc1 -0.00077 0.00169 0.00303
Sc2 -0.00046 0.00342 0.00583
Sc3 -0.01120 0.00008 0.02095
Sc4 -0.00095 0.00096 0.00099
Sc5 0.00002 0.00097 0.00341
Sc6 0.00084 0.00049 -0.00064
Sc7 0.00041 -0.00207 0.00341
Sc8 0.00896 0.00030 0.02009
Sc9 0.00131 0.00035 0.00087
Sc10 -0.00075 0.00170 0.00354
Sb1 -0.00010 -0.00057 0.00054
Sb2 -0.00121 -0.00243 -0.00055
Sb3 -0.00003 -0.00029 -0.00016
Sb4 0.00044 -0.00245 -0.00205

H1 moved by 0.00011 -0.00222 -0.01483
H1 -0.00245 0.00718 0.06551
H2 -0.00094 0.00025 -0.00030
H3 0.00030 0.00030 0.00100
H4 0.00053 0.00002 0.00136
H5 0.00023 -0.00002 0.00152
H6 0.00494 0.00673 0.00647
H7 0.00015 0.00082 0.00034
H8 -0.00040 0.00179 -0.00848
H9 -0.00482 -0.00320 0.00028
H10 -0.00344 0.00169 -0.00099
H11 0.00064 -0.00094 0.00138
H12 0.00025 -0.00141 -0.00307
H13 0.00034 -0.00220 0.00830
H14 0.00094 0.00000 -0.00087
H15 -0.00447 -0.00669 -0.00690
H16 0.00364 -0.00142 0.00001
H17 -0.00051 0.00107 -0.00053
H18 -0.00037 0.00104 -0.00095
H19 -0.00068 -0.00008 -0.00142
H20 -0.00066 -0.00072 -0.01095
H21 -0.00093 0.00015 0.00059
H22 -0.00025 0.00013 0.00149
H23 0.00054 -0.00001 -0.00042
H24 -0.00005 0.00118 -0.00749
H25 0.00029 0.00031 0.00134
H26 -0.00010 -0.00015 0.00172
H27 0.03900 0.06909 0.09865
H28 -0.00056 0.00009 0.00092
H29 0.00002 -0.00221 0.00944
H30 0.00508 -0.00323 0.00055
H31 0.00030 -0.00053 -0.00033
H32 0.00003 -0.00027 -0.00064
H33 0.00016 0.00009 0.00066
H34 0.00018 0.00182 -0.00997
H35 -0.00014 0.00029 0.00022
H36 -0.03918 -0.06994 -0.09923
H37 0.00010 0.00008 -0.00068
H38 0.00035 -0.00131 0.00062
H39 0.00003 0.00011 0.00044
H40 0.00020 -0.00019 0.00019
H41 0.00015 -0.00226 0.00167
H42 0.00018 -0.00015 0.00080
Sc1 0.00064 0.00113 0.00353
Sc2 -0.00013 -0.00324 -0.00604
Sc3 0.01188 0.00061 -0.02151
Sc4 0.00127 -0.00074 -0.00094
Sc5 -0.00069 0.00039 -0.00255
Sc6 -0.00086 0.00061 -0.00025
Sc7 -0.00025 0.00209 -0.00313
Sc8 -0.00949 0.00008 -0.02040
Sc9 -0.00117 -0.00084 -0.00113
Sc10 0.00039 -0.00149 -0.00308
Sb1 -0.00017 -0.00050 -0.00002
Sb2 0.00083 0.00246 0.00083
Sb3 -0.00012 -0.00019 0.00048
Sb4 -0.00071 0.00234 0.00194

H2 moved by 0.01499 0.00001 -0.00040
H1 -0.00004 0.00016 0.00075
H2 -0.04658 0.00051 0.00121
H3 0.00022 -0.00023 -0.00005
H4 -0.00009 0.00024 0.00073
H5 -0.00035 -0.00004 0.00017
H6 0.00484 0.00662 0.00636
H7 0.00003 0.00037 -0.00014
H8 -0.00042 0.00175 -0.00846
H9 -0.00013 0.00005 -0.00026
H10 -0.00354 0.00177 -0.00096
H11 0.00070 -0.00100 0.00147
H12 0.00208 -0.00336 -0.00129
H13 0.00035 -0.00215 0.00824
H14 0.00024 0.00012 -0.00048
H15 -0.00438 -0.00659 -0.00680
H16 0.00367 -0.00143 0.00005
H17 -0.00028 0.00005 -0.00050
H18 -0.00043 0.00112 -0.00102
H19 -0.00117 -0.00003 -0.00131
H20 0.00012 -0.00026 -0.00008
H21 0.00002 0.00006 0.00053
H22 0.00006 -0.00029 -0.00106
H23 0.00119 -0.00003 -0.00017
H24 0.00303 0.00318 0.00161
H25 0.00092 0.00055 0.00066
H26 0.00009 -0.00011 0.00004
H27 0.03906 0.06910 0.09868
H28 -0.00036 0.00008 -0.00011
H29 0.00000 -0.00202 0.00949
H30 0.00383 -0.00003 -0.00020
H31 0.00030 -0.00046 -0.00030
H32 0.00003 -0.00029 -0.00054
H33 0.00381 -0.00382 -0.00097
H34 0.00020 0.00170 -0.00993
H35 -0.00011 -0.00043 -0.00005
H36 -0.03923 -0.06996 -0.09925
H37 0.00010 -0.00004 -0.00062
H38 0.00142 -0.00015 -0.00005
H39 0.00003 0.00008 0.00037
H40 0.00204 0.00315 0.00103
H41 0.00001 -0.00002 -0.00004
H42 -0.00085 -0.00026 0.00078
Sc1 0.01141 0.00136 0.00313
Sc2 0.00051 -0.00071 -0.00098
Sc3 0.00065 0.00023 0.00010
Sc4 0.00788 0.00028 -0.00045
Sc5 0.00391 -0.00270 0.00349
Sc6 -0.00017 0.00094 -0.00058
Sc7 0.00009 0.00064 0.00060
Sc8 -0.00013 0.00016 0.00030
Sc9 0.00036 -0.00036 -0.00004
Sc10 0.00363 0.00321 -0.00260
Sb1 0.00115 0.00023 -0.00426
Sb2 -0.00047 -0.00018 0.00055
Sb3 0.00122 -0.00097 0.00368
Sb4 -0.00048 0.00019 -0.00045

H2 moved by -0.01499 -0.00001 0.00040
H1 -0.00060 -0.00041 -0.00082
H2 0.04638 -0.00098 0.00047
H3 -0.00047 0.00028 -0.00003
H4 -0.00008 0.00018 0.00077
H5 0.00000 -0.00001 0.00018
H6 0.00498 0.00674 0.00651
H7 0.00015 -0.00030 0.00020
H8 -0.00039 0.00174 -0.00848
H9 0.00042 -0.00031 0.00027
H10 -0.00342 0.00164 -0.00098
H11 0.00059 -0.00092 0.00137
H12 -0.00151 0.00311 0.00133
H13 0.00032 -0.00214 0.00828
H14 0.00159 0.00021 -0.00122
H15 -0.00450 -0.00670 -0.00692
H16 0.00363 -0.00143 0.00005
H17 -0.00005 -0.00029 -0.00026
H18 -0.00032 0.00103 -0.00094
H19 -0.00005 0.00035 -0.00097
H20 0.00008 -0.00010 -0.00014
H21 -0.00007 0.00008 0.00056
H22 -0.00047 0.00044 0.00087
H23 -0.00152 -0.00012 0.00016
H24 -0.00286 -0.00329 -0.00160
H25 0.00094 0.00054 0.00069
H26 -0.00006 -0.00005 0.00002
H27 0.03889 0.06898 0.09850
H28 0.00005 -0.00014 0.00024
H29 0.00004 -0.00202 0.00945
H30 -0.00341 0.00003 0.00009
H31 0.00031 -0.00062 -0.00034
H32 0.00004 -0.00029 -0.00056
H33 -0.00360 0.00403 0.00085
H34 0.00016 0.00170 -0.00992
H35 -0.00015 0.00048 -0.00036
H36 -0.03909 -0.06985 -0.09909
H37 0.00012 0.00024 -0.00069
H38 -0.00148 0.00008 0.00010
H39 0.00002 0.00008 0.00038
H40 -0.00184 -0.00357 -0.00140
H41 -0.00008 0.00001 0.00021
H42 -0.00079 -0.00027 0.00078
Sc1 -0.01154 0.00129 0.00323
Sc2 -0.00113 0.00102 0.00060
Sc3 -0.00089 0.00020 -0.00015
Sc4 -0.00758 0.00002 0.00035
Sc5 -0.00543 0.00350 -0.00412
Sc6 0.00015 0.00016 -0.00036
Sc7 0.00007 -0.00061 -0.00037
Sc8 0.00037 -0.00001 -0.00020
Sc9 -0.00021 -0.00016 -0.00030
Sc10 -0.00324 -0.00274 0.00221
Sb1 -0.00138 -0.00130 0.00478
Sb2 0.00013 0.00028 -0.00029
Sb3 -0.00141 0.00049 -0.00335
Sb4 0.00020 -0.00031 0.00035

H2 moved by 0.00352 0.01458 -0.00020
H1 -0.00024 0.00036 -0.00019
H2 -0.01037 -0.07231 0.00096
H3 -0.00037 0.00086 0.00039
H4 -0.00013 0.00024 0.00070
H5 -0.00006 -0.00003 0.00017
H6 0.00491 0.00668 0.00644
H7 0.00079 0.00295 0.00030
H8 -0.00040 0.00173 -0.00847
H9 0.00025 -0.00146 0.00355
H10 -0.00353 0.00174 -0.00100
H11 0.00066 -0.00096 0.00144
H12 -0.00115 0.00030 0.00025
H13 0.00034 -0.00214 0.00825
H14 0.00237 0.00429 -0.00309
H15 -0.00444 -0.00665 -0.00688
H16 0.00371 -0.00151 0.00018
H17 -0.00034 0.01034 -0.00848
H18 -0.00039 0.00107 -0.00101
H19 -0.00230 0.00103 -0.00143
H20 0.00018 -0.00021 -0.00011
H21 0.00002 0.00004 0.00050
H22 -0.00015 -0.00017 -0.00032
H23 0.00010 -0.00014 -0.00007
H24 0.00503 0.00429 0.00147
H25 0.00091 0.00052 0.00066
H26 -0.00021 -0.00017 0.00005
H27 0.03901 0.06907 0.09863
H28 0.00012 0.00137 0.00154
H29 0.00002 -0.00201 0.00947
H30 0.00093 -0.00100 -0.00069
H31 0.00030 -0.00045 -0.00027
H32 0.00003 -0.00029 -0.00054
H33 -0.00332 0.00256 -0.00001
H34 0.00018 0.00169 -0.00993
H35 -0.00123 0.00163 -0.00049
H36 -0.03919 -0.06993 -0.09922
H37 0.00012 -0.00003 -0.00065
H38 0.00024 0.00001 -0.00022
H39 0.00003 0.00008 0.00037
H40 0.00246 0.00183 0.00054
H41 -0.00007 0.00000 0.00001
H42 -0.00083 -0.00030 0.00082
Sc1 0.00218 0.02016 0.01143
Sc2 0.00007 -0.00338 -0.00083
Sc3 -0.00006 0.00000 -0.00043
Sc4 0.00070 0.01116 0.00092
Sc5 -0.00019 0.00981 -0.00031
Sc6 0.00077 0.00036 -0.00219
Sc7 0.00041 -0.00037 -0.00093
Sc8 0.00028 0.00042 0.00089
Sc9 0.00071 0.00000 0.00157
Sc10 0.00138 0.01035 -0.00132
Sb1 0.00047 -0.00171 -0.00210
Sb2 -0.00034 -0.00005 -0.00011
Sb3 -0.00011 -0.00169 0.00012
Sb4 -0.00023 0.00002 -0.00039

H2 moved by -0.00352 -0.01458 0.00020
H1 -0.00038 -0.00058 0.00014
H2 0.00985 0.07282 -0.00240
H3 0.00011 -0.00081 -0.00049
H4 -0.00004 0.00018 0.00080
H5 -0.00029 0.00000 0.00015
H6 0.00491 0.00668 0.00642
H7 -0.00063 -0.00288 -0.00029
H8 -0.00040 0.00175 -0.00847
H9 0.00005 0.00125 -0.00356
H10 -0.00343 0.00167 -0.00094
H11 0.00063 -0.00096 0.00141
H12 0.00176 -0.00066 -0.00026
H13 0.00034 -0.00216 0.00827
H14 -0.00054 -0.00406 0.00143
H15 -0.00444 -0.00664 -0.00684
H16 0.00359 -0.00135 -0.00009
H17 0.00000 -0.01040 0.00752
H18 -0.00036 0.00107 -0.00096
H19 0.00104 -0.00072 -0.00087
H20 0.00001 -0.00015 -0.00011
H21 -0.00006 0.00010 0.00058
H22 -0.00027 0.00035 0.00015
H23 -0.00041 0.00002 -0.00003
H24 -0.00488 -0.00440 -0.00145
H25 0.00095 0.00057 0.00069
H26 0.00024 0.00002 0.00000
H27 0.03895 0.06902 0.09854
H28 -0.00043 -0.00146 -0.00149
H29 0.00002 -0.00202 0.00946
H30 -0.00048 0.00106 0.00060
H31 0.00031 -0.00062 -0.00037
H32 0.00004 -0.00029 -0.00057
H33 0.00348 -0.00225 -0.00008
H34 0.00018 0.00171 -0.00992
H35 0.00101 -0.00160 0.00006
H36 -0.03914 -0.06988 -0.09912
H37 0.00010 0.00022 -0.00065
H38 -0.00029 -0.00012 0.00025
H39 0.00002 0.00008 0.00039
H40 -0.00229 -0.00229 -0.00095
H41 -0.00001 0.00000 0.00016
H42 -0.00081 -0.00023 0.00075
Sc1 -0.00221 -0.01605 -0.00373
Sc2 -0.00068 0.00369 0.00051
Sc3 -0.00018 0.00043 0.00034
Sc4 -0.00031 -0.01282 -0.00030
Sc5 -0.00062 -0.00941 0.00053
Sc6 -0.00080 0.00075 0.00132
Sc7 -0.00026 0.00040 0.00121
Sc8 -0.00004 -0.00027 -0.00082
Sc9 -0.00058 -0.00052 -0.00186
Sc10 -0.00148 -0.01015 0.00161
Sb1 -0.00075 0.00066 0.00253
Sb2 -0.00002 0.00013 0.00038
Sb3 -0.00003 0.00124 0.00012
Sb4 -0.00004 -0.00014 0.00029

H2 moved by -0.00011 0.00222 0.01483
H1 -0.00047 0.00010 0.00024
H2 -0.00095 -0.01068 -0.06045
H3 -0.00022 0.00008 -0.00093
H4 -0.00007 0.00019 0.00076
H5 -0.00028 0.00022 -0.00029
H6 0.00486 0.00660 0.00636
H7 -0.00001 0.00082 -0.00125
H8 -0.00040 0.00176 -0.00850
H9 0.00053 -0.00175 0.00902
H10 -0.00340 0.00163 -0.00102
H11 0.00067 -0.00102 0.00148
H12 -0.00101 0.00000 -0.00128
H13 0.00034 -0.00217 0.00827
H14 0.00210 0.00113 -0.00130
H15 -0.00441 -0.00658 -0.00680
H16 0.00356 -0.00141 -0.00001
H17 -0.00005 -0.00335 0.00125
H18 -0.00040 0.00113 -0.00103
H19 -0.00177 0.00092 -0.00160
H20 0.00014 -0.00003 0.00016
H21 0.00002 0.00008 0.00060
H22 0.00001 0.00047 0.00005
H23 -0.00016 0.00001 -0.00205
H24 0.00255 0.00163 -0.00051
H25 0.00085 0.00048 0.00075
H26 -0.00007 0.00007 -0.00044
H27 0.03896 0.06896 0.09851
H28 -0.00021 -0.00052 -0.00083
H29 0.00002 -0.00202 0.00948
H30 -0.00002 0.00128 0.00020
H31 0.00031 -0.00058 -0.00036
H32 0.00004 -0.00030 -0.00058
H33 -0.00248 0.00228 -0.00107
H34 0.00018 0.00171 -0.00993
H35 0.00009 0.00032 -0.00080
H36 -0.03915 -0.06980 -0.09904
H37 0.00011 0.00020 -0.00066
H38 0.00001 -0.00098 -0.00088
H39 0.00002 0.00008 0.00039
H40 0.00116 -0.00015 -0.00144
H41 0.00000 0.00024 0.00006
H42 -0.00079 -0.00026 0.00095
Sc1 0.00031 0.01499 0.01925
Sc2 0.00006 0.00078 0.00173
Sc3 -0.00012 -0.00068 -0.00149
Sc4 -0.00012 -0.00141 0.00681
Sc5 -0.00047 0.00041 0.01239
Sc6 -0.00001 0.00167 0.00161
Sc7 0.00028 0.00008 0.00136
Sc8 0.00011 -0.00038 -0.00051
Sc9 -0.00005 -0.00152 0.00317
Sc10 0.00066 -0.00027 0.01178
Sb1 -0.00201 -0.00179 0.00403
Sb2 0.00024 -0.00052 0.00050
Sb3 0.00156 -0.00162 0.00355
Sb4 -0.00060 -0.00057 0.00030

H2 moved by 0.00011 -0.00222 -0.01483
H1 -0.00015 -0.00034 -0.00029
H2 0.00063 0.00906 0.06059
H3 -0.00003 -0.00002 0.00084
H4 -0.00010 0.00024 0.00074
H5 -0.00007 -0.00027 0.00064
H6 0.00496 0.00676 0.00650
H7 0.00019 -0.00075 0.00127
H8 -0.00040 0.00172 -0.00844
H9 -0.00025 0.00156 -0.00930
H10 -0.00356 0.00178 -0.00091
H11 0.00062 -0.00090 0.00137
H12 0.00163 -0.00038 0.00128
H13 0.00034 -0.00213 0.00825
H14 -0.00024 -0.00080 -0.00041
H15 -0.00447 -0.00671 -0.00693
H16 0.00374 -0.00145 0.00010
H17 -0.00028 0.00317 -0.00205
H18 -0.00035 0.00101 -0.00094
H19 0.00052 -0.00061 -0.00068
H20 0.00006 -0.00033 -0.00038
H21 -0.00006 0.00006 0.00048
H22 -0.00044 -0.00031 -0.00021
H23 -0.00016 -0.00015 0.00198
H24 -0.00232 -0.00166 0.00058
H25 0.00102 0.00062 0.00060
H26 0.00010 -0.00023 0.00051
H27 0.03899 0.06912 0.09867
H28 -0.00010 0.00045 0.00094
H29 0.00002 -0.00201 0.00946
H30 0.00045 -0.00126 -0.00032
H31 0.00029 -0.00050 -0.00029
H32 0.00004 -0.00027 -0.00053
H33 0.00263 -0.00197 0.00100
H34 0.00017 0.00169 -0.00992
H35 -0.00034 -0.00029 0.00037
H36 -0.03917 -0.07001 -0.09930
H37 0.00010 0.00000 -0.00065
H38 -0.00007 0.00091 0.00093
H39 0.00003 0.00008 0.00036
H40 -0.00102 -0.00039 0.00102
H41 -0.00007 -0.00023 0.00011
H42 -0.00085 -0.00027 0.00062
Sc1 -0.00041 -0.01098 -0.01198
Sc2 -0.00067 -0.00050 -0.00210
Sc3 -0.00013 0.00112 0.00138
Sc4 0.00044 0.00170 -0.00681
Sc5 -0.00068 0.00026 -0.01256
Sc6 -0.00001 -0.00057 -0.00251
Sc7 -0.00012 -0.00007 -0.00112
Sc8 0.00013 0.00053 0.00058
Sc9 0.00019 0.00100 -0.00345
Sc10 -0.00051 0.00063 -0.01179
Sb1 0.00168 0.00070 -0.00348
Sb2 -0.00061 0.00062 -0.00024
Sb3 -0.00166 0.00112 -0.00318
Sb4 0.00035 0.00046 -0.00041

H3 moved by 0.01499 0.00001 -0.00040
H1 -0.00037 0.00048 -0.00052
H2 0.00022 -0.00038 0.00003
H3 -0.09137 0.00305 0.00751
H4 -0.00009 0.00017 0.00074
H5 0.00495 0.00181 -0.00250
H6 0.00492 0.00668 0.00645
H7 0.00446 0.00149 0.00319
H8 -0.00040 0.00173 -0.00847
H9 0.00022 -0.00014 0.00013
H10 -0.00345 0.00165 -0.00096
H11 0.00064 -0.00095 0.00142
H12 -0.00074 -0.00013 0.00032
H13 0.00033 -0.00214 0.00827
H14 0.00166 0.00012 -0.00068
H15 -0.00445 -0.00666 -0.00688
H16 0.00363 -0.00144 0.00003
H17 0.00045 -0.00147 0.00011
H18 -0.00037 0.00106 -0.00098
H19 -0.00083 0.00026 -0.00111
H20 0.00008 -0.00014 -0.00008
H21 -0.00002 0.00005 0.00057
H22 -0.00001 -0.00099 0.00016
H23 -0.00026 0.00014 0.00013
H24 0.00222 0.00116 0.00148
H25 0.00092 0.00054 0.00067
H26 -0.00029 0.00006 -0.00053
H27 0.03897 0.06904 0.09858
H28 0.00294 -0.00004 -0.00064
H29 0.00003 -0.00202 0.00947
H30 -0.00014 0.00024 0.00007
H31 0.00030 -0.00053 -0.00032
H32 0.00004 -0.00030 -0.00055
H33 0.00324 -0.00415 -0.00425
H34 0.00017 0.00170 -0.00993
H35 0.00106 -0.00207 -0.00383
H36 -0.03915 -0.06990 -0.09916
H37 0.00011 0.00010 -0.00066
H38 0.00170 0.00229 0.00047
H39 0.00002 0.00009 0.00037
H40 0.00017 -0.00029 -0.00022
H41 -0.00022 -0.00037 0.00059
H42 -0.00080 -0.00026 0.00079
Sc1 0.00039 0.00240 0.00266
Sc2 0.04136 -0.00343 -0.01738
Sc3 -0.00033 -0.00012 -0.00021
Sc4 -0.00004 -0.00086 -0.00039
Sc5 0.00119 -0.00040 0.00023
Sc6 0.00045 0.00007 -0.00057
Sc7 0.01401 0.00321 0.01495
Sc8 0.00095 0.00013 -0.00059
Sc9 0.01401 -0.00046 0.00109
Sc10 -0.00109 0.00086 0.00017
Sb1 -0.00072 -0.00025 0.00075
Sb2 -0.00136 0.00014 0.00023
Sb3 -0.00079 -0.00076 -0.00018
Sb4 0.00149 -0.00009 -0.00006

H3 moved by -0.01499 -0.00001 0.00040
H1 -0.00026 -0.00069 0.00045
H2 -0.00048 0.00031 0.00007
H3 0.08942 -0.00249 -0.00476
H4 -0.00008 0.00025 0.00076
H5 -0.00526 -0.00182 0.00283
H6 0.00490 0.00668 0.00642
H7 -0.00424 -0.00141 -0.00310
H8 -0.00041 0.00175 -0.00847
H9 0.00005 -0.00007 -0.00026
H10 -0.00351 0.00175 -0.00098
H11 0.00065 -0.00097 0.00143
H12 0.00133 -0.00016 -0.00031
H13 0.00035 -0.00216 0.00825
H14 0.00018 0.00018 -0.00101
H15 -0.00443 -0.00663 -0.00684
H16 0.00368 -0.00142 0.00007
H17 -0.00081 0.00135 -0.00096
H18 -0.00038 0.00108 -0.00099
H19 -0.00040 0.00007 -0.00118
H20 0.00011 -0.00022 -0.00013
H21 -0.00003 0.00008 0.00052
H22 -0.00040 0.00119 -0.00033
H23 -0.00007 -0.00029 -0.00018
H24 -0.00206 -0.00124 -0.00144
H25 0.00095 0.00055 0.00068
H26 0.00031 -0.00027 0.00083
H27 0.03899 0.06904 0.09859
H28 -0.00323 -0.00003 0.00076
H29 0.00002 -0.00202 0.00947
H30 0.00057 -0.00020 -0.00016
H31 0.00031 -0.00054 -0.00033
H32 0.00003 -0.00028 -0.00055
H33 -0.00303 0.00447 0.00419
H34 0.00018 0.00170 -0.00992
H35 -0.00131 0.00212 0.00349
H36 -0.03917 -0.06991 -0.09918
H37 0.00010 0.00010 -0.00065
H38 -0.00173 -0.00239 -0.00042
H39 0.00003 0.00007 0.00038
H40 0.00000 -0.00019 -0.00017
H41 0.00017 0.00039 -0.00043
H42 -0.00084 -0.00027 0.00078
Sc1 -0.00050 0.00040 0.00387
Sc2 -0.03925 0.00342 0.01530
Sc3 0.00010 0.00056 0.00014
Sc4 0.00038 0.00108 0.00039
Sc5 -0.00187 0.00087 -0.00013
Sc6 -0.00048 0.00101 -0.00033
Sc7 -0.01494 -0.00332 -0.01592
Sc8 -0.00073 0.00005 0.00070
Sc9 -0.01391 -0.00021 -0.00169
Sc10 0.00071 -0.00067 0.00017
Sb1 0.00041 -0.00082 -0.00024
Sb2 0.00100 -0.00007 0.00005
Sb3 0.00066 0.00027 0.00052
Sb4 -0.00176 -0.00005 -0.00005

H3 moved by 0.00352 0.01458 -0.00020
H1 -0.00055 -0.00025 -0.00037
H2 -0.00029 0.00078 -0.00004
H3 -0.01897 -0.03070 -0.01481
H4 -0.00007 0.00023 0.00075
H5 0.00097 -0.00153 0.00089
H6 0.00490 0.00668 0.00641
H7 -0.00066 -0.00058 -0.00071
H8 -0.00041 0.00175 -0.00847
H9 0.00001 0.00003 -0.00035
H10 -0.00348 0.00166 -0.00098
H11 0.00065 -0.00097 0.00142
H12 0.00043 0.00285 -0.00223
H13 0.00035 -0.00215 0.00826
H14 0.00102 -0.00010 -0.00081
H15 -0.00443 -0.00664 -0.00684
H16 0.00364 -0.00142 0.00006
H17 -0.00188 0.00039 -0.00085
H18 -0.00038 0.00108 -0.00098
H19 -0.00061 -0.00072 -0.00074
H20 0.00020 -0.00012 -0.00016
H21 -0.00003 0.00008 0.00056
H22 0.00004 -0.00055 -0.00015
H23 0.00003 0.00126 -0.00091
H24 0.00469 0.00189 0.00153
H25 0.00086 0.00056 0.00070
H26 -0.00014 -0.00112 -0.00418
H27 0.03897 0.06904 0.09856
H28 0.00057 -0.00077 -0.00127
H29 0.00001 -0.00203 0.00947
H30 0.00012 0.00055 -0.00046
H31 0.00031 -0.00053 -0.00033
H32 0.00004 -0.00029 -0.00055
H33 -0.00278 0.00228 0.00232
H34 0.00019 0.00171 -0.00993
H35 0.00041 -0.00210 -0.00257
H36 -0.03916 -0.06989 -0.09914
H37 0.00012 0.00011 -0.00064
H38 0.00403 0.00330 0.00018
H39 0.00002 0.00008 0.00037
H40 -0.00009 -0.00032 -0.00053
H41 -0.00042 -0.00036 0.00028
H42 -0.00076 -0.00021 0.00081
Sc1 0.00002 0.00242 0.00342
Sc2 0.00522 0.00600 0.00019
Sc3 -0.00001 0.00049 -0.00020
Sc4 0.00059 0.00168 0.00019
Sc5 0.00050 -0.00535 0.00155
Sc6 0.00009 0.00145 -0.00004
Sc7 0.00366 0.00694 0.00497
Sc8 0.00025 0.00022 -0.00125
Sc9 0.00437 0.01336 0.01408
Sc10 -0.00095 -0.00091 0.00173
Sb1 0.00053 0.00019 0.00026
Sb2 -0.00076 0.00076 0.00191
Sb3 -0.00116 0.00011 -0.00005
Sb4 0.00024 -0.00031 -0.00039

H3 moved by -0.00352 -0.01458 0.00020
H1 -0.00009 0.00001 0.00031
H2 0.00005 -0.00085 0.00013
H3 0.01899 0.03067 0.01376
H4 -0.00010 0.00020 0.00075
H5 -0.00136 0.00147 -0.00053
H6 0.00492 0.00668 0.00645
H7 0.00078 0.00063 0.00071
H8 -0.00039 0.00174 -0.00847
H9 0.00027 -0.00025 0.00021
H10 -0.00348 0.00174 -0.00096
H11 0.00064 -0.00095 0.00143
H12 0.00017 -0.00322 0.00230
H13 0.00033 -0.00215 0.00826
H14 0.00081 0.00040 -0.00088
H15 -0.00445 -0.00665 -0.00688
H16 0.00367 -0.00143 0.00004
H17 0.00161 -0.00050 -0.00003
H18 -0.00037 0.00107 -0.00099
H19 -0.00062 0.00102 -0.00154
H20 0.00000 -0.00025 -0.00006
H21 -0.00001 0.00006 0.00053
H22 -0.00046 0.00072 -0.00003
H23 -0.00036 -0.00140 0.00083
H24 -0.00441 -0.00194 -0.00145
H25 0.00101 0.00054 0.00065
H26 0.00016 0.00092 0.00430
H27 0.03898 0.06905 0.09861
H28 -0.00088 0.00069 0.00137
H29 0.00003 -0.00201 0.00947
H30 0.00030 -0.00051 0.00034
H31 0.00030 -0.00055 -0.00031
H32 0.00003 -0.00029 -0.00056
H33 0.00296 -0.00204 -0.00241
H34 0.00017 0.00169 -0.00992
H35 -0.00066 0.00211 0.00212
H36 -0.03917 -0.06991 -0.09920
H37 0.00010 0.00008 -0.00067
H38 -0.00421 -0.00344 -0.00017
H39 0.00003 0.00008 0.00038
H40 0.00027 -0.00017 0.00012
H41 0.00035 0.00036 -0.00011
H42 -0.00088 -0.00031 0.00075
Sc1 -0.00015 0.00038 0.00314
Sc2 -0.00606 -0.00576 -0.00036
Sc3 -0.00023 -0.00004 0.00015
Sc4 -0.00026 -0.00144 -0.00019
Sc5 -0.00119 0.00599 -0.00139
Sc6 -0.00012 -0.00038 -0.00084
Sc7 -0.00351 -0.00691 -0.00471
Sc8 -0.00002 -0.00005 0.00133
Sc9 -0.00417 -0.01365 -0.01367
Sc10 0.00059 0.00111 -0.00133
Sb1 -0.00081 -0.00126 0.00025
Sb2 0.00040 -0.00067 -0.00169
Sb3 0.00101 -0.00059 0.00037
Sb4 -0.00051 0.00019 0.00028

H3 moved by -0.00011 0.00222 0.01483
H1 -0.00002 -0.00119 -0.00097
H2 -0.00020 0.00054 -0.00092
H3 0.00466 -0.02223 -0.09021
H4 -0.00005 0.00016 0.00079
H5 0.00125 -0.00239 0.00119
H6 0.00486 0.00664 0.00636
H7 0.00434 0.00128 0.00085
H8 -0.00041 0.00174 -0.00848
H9 0.00003 -0.00034 -0.00131
H10 -0.00342 0.00169 -0.00103
H11 0.00065 -0.00098 0.00144
H12 0.00037 -0.00267 -0.00111
H13 0.00035 -0.00214 0.00827
H14 0.00087 -0.00023 -0.00092
H15 -0.00439 -0.00661 -0.00680
H16 0.00361 -0.00137 0.00003
H17 -0.00081 0.00072 -0.00194
H18 -0.00039 0.00111 -0.00100
H19 -0.00052 -0.00208 -0.00089
H20 -0.00016 -0.00040 -0.00021
H21 -0.00009 0.00014 0.00058
H22 -0.00044 -0.00083 -0.00111
H23 -0.00018 0.00181 -0.00177
H24 0.00132 0.00014 -0.00133
H25 0.00091 0.00053 0.00070
H26 -0.00071 -0.00363 0.00956
H27 0.03897 0.06901 0.09851
H28 0.00030 -0.00133 -0.00355
H29 0.00001 -0.00201 0.00947
H30 0.00031 -0.00036 -0.00165
H31 0.00031 -0.00055 -0.00034
H32 0.00004 -0.00029 -0.00054
H33 -0.00137 0.00173 -0.00070
H34 0.00019 0.00171 -0.00994
H35 -0.00221 0.00076 0.00172
H36 -0.03915 -0.06987 -0.09908
H37 0.00012 0.00016 -0.00063
H38 0.00160 0.00128 -0.00127
H39 0.00002 0.00006 0.00037
H40 -0.00017 -0.00030 -0.00140
H41 0.00030 -0.00089 0.00038
H42 -0.00077 -0.00020 0.00081
Sc1 -0.00065 0.00211 0.00543
Sc2 -0.01916 0.00483 0.02275
Sc3 0.00017 0.00113 0.00037
Sc4 0.00046 0.00005 0.00330
Sc5 -0.00022 -0.00276 0.00579
Sc6 0.00103 0.00166 0.00105
Sc7 0.00615 0.00416 0.02053
Sc8 -0.00005 0.00143 0.00102
Sc9 0.00265 0.01789 0.03284
Sc10 -0.00010 -0.00066 0.00487
Sb1 0.00204 -0.00001 -0.00007
Sb2 -0.00101 0.00080 0.00077
Sb3 -0.00203 0.00072 -0.00015
Sb4 0.00081 0.00034 -0.00044

H3 moved by 0.00011 -0.00222 -0.01483
H1 -0.00062 0.00094 0.00091
H2 -0.00005 -0.00062 0.00100
H3 -0.00486 0.02063 0.08860
H4 -0.00012 0.00027 0.00071
H5 -0.00168 0.00235 -0.00084
H6 0.00496 0.00672 0.00650
H7 -0.00419 -0.00122 -0.00084
H8 -0.00039 0.00174 -0.00846
H9 0.00025 0.00012 0.00118
H10 -0.00354 0.00171 -0.00090
H11 0.00064 -0.00094 0.00141
H12 0.00023 0.00234 0.00109
H13 0.00033 -0.00216 0.00825
H14 0.00096 0.00054 -0.00078
H15 -0.00448 -0.00668 -0.00692
H16 0.00369 -0.00149 0.00007
H17 0.00045 -0.00081 0.00107
H18 -0.00036 0.00104 -0.00096
H19 -0.00071 0.00234 -0.00138
H20 0.00036 0.00005 -0.00001
H21 0.00004 0.00000 0.00050
H22 0.00003 0.00099 0.00093
H23 -0.00014 -0.00190 0.00168
H24 -0.00122 -0.00025 0.00132
H25 0.00095 0.00057 0.00064
H26 0.00075 0.00352 -0.00956
H27 0.03899 0.06907 0.09867
H28 -0.00064 0.00126 0.00366
H29 0.00003 -0.00202 0.00946
H30 0.00011 0.00040 0.00156
H31 0.00030 -0.00052 -0.00031
H32 0.00003 -0.00029 -0.00057
H33 0.00162 -0.00154 0.00048
H34 0.00016 0.00169 -0.00991
H35 0.00195 -0.00073 -0.00214
H36 -0.03917 -0.06994 -0.09926
H37 0.00010 0.00004 -0.00068
H38 -0.00161 -0.00133 0.00131
H39 0.00003 0.00010 0.00039
H40 0.00034 -0.00018 0.00099
H41 -0.00037 0.00089 -0.00022
H42 -0.00087 -0.00033 0.00076
Sc1 0.00051 0.00070 0.00114
Sc2 0.01934 -0.00457 -0.02326
Sc3 -0.00042 -0.00070 -0.00043
Sc4 -0.00014 0.00015 -0.00325
Sc5 -0.00048 0.00325 -0.00563
Sc6 -0.00103 -0.00056 -0.00195
Sc7 -0.00695 -0.00420 -0.02092
Sc8 0.00028 -0.00125 -0.00098
Sc9 -0.00226 -0.01666 -0.03053
Sc10 -0.00025 0.00084 -0.00446
Sb1 -0.00228 -0.00106 0.00057
Sb2 0.00066 -0.00068 -0.00052
Sb3 0.00184 -0.00120 0.00046
Sb4 -0.00108 -0.00045 0.00035

H4 moved by 0.01499 0.00001 -0.00040
H1 -0.00027 -0.00039 -0.00061
H2 -0.00013 -0.00008 0.00006
H3 -0.00013 0.00005 -0.00002
H4 -0.25841 0.22137 0.03046
H5 -0.00027 -0.00005 -0.00006
H6 0.00498 0.00662 0.00628
H7 0.00009 0.00002 -0.00001
H8 -0.00037 0.00178 -0.00855
H9 -0.00001 -0.00026 -0.00023
H10 -0.00348 0.00170 -0.00097
H11 0.00062 -0.00098 0.00145
H12 0.00030 -0.00018 -0.00005
H13 0.00030 -0.00220 0.00831
H14 0.00091 0.00014 -0.00085
H15 -0.00457 -0.00663 -0.00681
H16 0.00365 -0.00143 0.00005
H17 -0.00005 -0.00005 -0.00048
H18 -0.00036 0.00108 -0.00099
H19 -0.00062 0.00014 -0.00115
H20 -0.00061 -0.00091 -0.00154
H21 0.25478 -0.22030 -0.01842
H22 -0.00056 0.00010 -0.00010
H23 -0.00018 -0.00006 -0.00001
H24 0.00008 -0.00010 -0.00004
H25 0.00141 0.00055 0.00045
H26 0.00009 -0.00059 0.00033
H27 0.03890 0.06903 0.09859
H28 -0.00014 -0.00001 0.00003
H29 0.00008 -0.00191 0.00933
H30 0.00023 0.00077 0.00088
H31 0.00031 -0.00054 -0.00032
H32 0.00008 -0.00028 -0.00047
H33 0.00009 0.00015 -0.00009
H34 0.00024 0.00146 -0.00986
H35 -0.00014 0.00001 -0.00021
H36 -0.03911 -0.06987 -0.09914
H37 0.00010 0.00009 -0.00066
H38 -0.00011 -0.00003 -0.00003
H39 -0.00004 0.00000 0.00025
H40 0.00007 -0.00024 -0.00020
H41 -0.00070 -0.00004 0.00014
H42 -0.00078 -0.00030 0.00060
Sc1 -0.00003 0.00141 0.00328
Sc2 -0.00092 -0.00006 0.00032
Sc3 0.00320 0.00060 0.00084
Sc4 0.00017 0.00012 0.00002
Sc5 -0.00057 0.00064 0.00026
Sc6 -0.00004 0.00056 -0.00040
Sc7 0.00080 -0.00004 0.00002
Sc8 0.00033 0.00022 -0.00961
Sc9 0.00006 -0.00021 -0.00015
Sc10 0.00018 0.00009 0.00038
Sb1 -0.00012 -0.00053 0.00023
Sb2 0.00058 0.00035 0.00048
Sb3 -0.00010 -0.00026 0.00015
Sb4 0.00018 -0.00052 -0.00119

H4 moved by -0.01499 -0.00001 0.00040
H1 -0.00036 0.00015 0.00051
H2 -0.00012 0.00000 0.00003
H3 -0.00012 0.00001 -0.00007
H4 0.26860 -0.24265 -0.02997
H5 -0.00009 0.00001 0.00039
H6 0.00484 0.00674 0.00658
H7 0.00009 0.00004 0.00004
H8 -0.00044 0.00170 -0.00839
H9 0.00029 0.00003 0.00009
H10 -0.00348 0.00171 -0.00097
H11 0.00067 -0.00094 0.00139
H12 0.00029 -0.00014 0.00006
H13 0.00038 -0.00209 0.00821
H14 0.00092 0.00016 -0.00084
H15 -0.00431 -0.00666 -0.00690
H16 0.00365 -0.00143 0.00005
H17 -0.00029 -0.00006 -0.00039
H18 -0.00039 0.00107 -0.00097
H19 -0.00062 0.00016 -0.00113
H20 0.00072 0.00057 0.00115
H21 -0.26526 0.24207 0.02106
H22 0.00014 0.00007 -0.00008
H23 -0.00015 -0.00007 -0.00006
H24 0.00011 0.00002 0.00007
H25 0.00050 0.00056 0.00089
H26 -0.00005 0.00043 -0.00027
H27 0.03905 0.06906 0.09859
H28 -0.00017 -0.00007 0.00007
H29 -0.00003 -0.00213 0.00961
H30 0.00019 -0.00073 -0.00098
H31 0.00030 -0.00054 -0.00032
H32 -0.00001 -0.00030 -0.00064
H33 0.00010 0.00011 -0.00001
H34 0.00011 0.00193 -0.01000
H35 -0.00012 0.00003 -0.00021
H36 -0.03922 -0.06993 -0.09921
H37 0.00011 0.00010 -0.00065
H38 0.00005 -0.00006 0.00007
H39 0.00008 0.00016 0.00050
H40 0.00010 -0.00024 -0.00020
H41 0.00061 0.00003 0.00003
H42 -0.00087 -0.00023 0.00096
Sc1 -0.00009 0.00139 0.00327
Sc2 0.00031 0.00032 -0.00064
Sc3 -0.00333 -0.00012 -0.00087
Sc4 0.00015 0.00009 -0.00002
Sc5 -0.00012 -0.00011 -0.00010
Sc6 0.00002 0.00053 -0.00050
Sc7 -0.00063 0.00007 0.00024
Sc8 -0.00008 -0.00003 0.00932
Sc9 0.00007 -0.00028 -0.00015
Sc10 -0.00053 0.00010 0.00003
Sb1 -0.00016 -0.00054 0.00028
Sb2 -0.00093 -0.00025 -0.00021
Sb3 -0.00006 -0.00023 0.00017
Sb4 -0.00044 0.00041 0.00108

H4 moved by 0.00352 0.01458 -0.00020
H1 -0.00047 0.00006 -0.00001
H2 -0.00010 -0.00002 0.00002
H3 -0.00017 0.00006 -0.00010
H4 0.16625 -0.14918 -0.01427
H5 -0.00011 0.00012 0.00010
H6 0.00494 0.00680 0.00654
H7 0.00009 0.00007 0.00005
H8 -0.00027 0.00194 -0.00844
H9 0.00023 -0.00017 -0.00008
H10 -0.00349 0.00171 -0.00097
H11 0.00066 -0.00092 0.00139
H12 0.00029 -0.00015 0.00006
H13 0.00039 -0.00201 0.00832
H14 0.00093 0.00017 -0.00084
H15 -0.00449 -0.00674 -0.00699
H16 0.00366 -0.00143 0.00005
H17 -0.00024 -0.00004 -0.00031
H18 -0.00039 0.00103 -0.00096
H19 -0.00062 0.00017 -0.00113
H20 0.00094 0.00114 -0.00005
H21 -0.16747 0.14496 0.01233
H22 0.00001 0.00013 -0.00056
H23 -0.00017 -0.00007 -0.00006
H24 0.00010 0.00003 0.00001
H25 0.00104 0.00026 0.00063
H26 -0.00004 0.00035 -0.00031
H27 0.03897 0.06907 0.09862
H28 -0.00011 -0.00003 0.00002
H29 0.00012 -0.00215 0.00971
H30 0.00019 -0.00077 -0.00096
H31 0.00030 -0.00053 -0.00033
H32 -0.00003 -0.00031 -0.00064
H33 0.00008 0.00016 -0.00014
H34 0.00002 0.00200 -0.01011
H35 -0.00012 0.00004 -0.00023
H36 -0.03917 -0.06992 -0.09924
H37 0.00011 0.00009 -0.00065
H38 0.00004 -0.00011 0.00019
H39 -0.00002 0.00015 0.00047
H40 0.00010 -0.00025 -0.00019
H41 0.00068 0.00113 -0.00174
H42 -0.00093 0.00010 0.00077
Sc1 -0.00008 0.00142 0.00311
Sc2 -0.00008 -0.00050 -0.00041
Sc3 -0.00119 0.00053 -0.00031
Sc4 0.00010 0.00008 0.00000
Sc5 -0.00024 0.00038 0.00009
Sc6 0.00000 0.00054 -0.00054
Sc7 -0.00018 -0.00102 0.00093
Sc8 0.00118 0.00092 0.00411
Sc9 0.00012 -0.00026 -0.00017
Sc10 -0.00041 0.00048 0.00051
Sb1 -0.00012 -0.00055 0.00025
Sb2 0.00037 0.00059 0.00119
Sb3 -0.00009 -0.00025 0.00016
Sb4 -0.00109 0.00068 0.00108

H4 moved by -0.00352 -0.01458 0.00020
H1 -0.00015 -0.00030 -0.00005
H2 -0.00016 -0.00005 0.00007
H3 -0.00008 0.00000 0.00001
H4 -0.15909 0.15352 0.01544
H5 -0.00024 -0.00016 0.00025
H6 0.00488 0.00656 0.00632
H7 0.00009 -0.00001 -0.00001
H8 -0.00054 0.00153 -0.00849
H9 0.00005 -0.00005 -0.00005
H10 -0.00347 0.00170 -0.00097
H11 0.00063 -0.00101 0.00146
H12 0.00030 -0.00017 -0.00005
H13 0.00029 -0.00229 0.00819
H14 0.00091 0.00013 -0.00085
H15 -0.00438 -0.00655 -0.00673
H16 0.00365 -0.00143 0.00004
H17 -0.00010 -0.00006 -0.00056
H18 -0.00037 0.00111 -0.00100
H19 -0.00061 0.00014 -0.00115
H20 -0.00074 -0.00153 -0.00015
H21 0.16008 -0.14861 -0.01074
H22 -0.00042 0.00003 0.00039
H23 -0.00015 -0.00006 0.00000
H24 0.00009 -0.00011 0.00003
H25 0.00081 0.00084 0.00072
H26 0.00007 -0.00052 0.00038
H27 0.03898 0.06901 0.09855
H28 -0.00020 -0.00005 0.00009
H29 -0.00008 -0.00189 0.00922
H30 0.00023 0.00082 0.00088
H31 0.00030 -0.00054 -0.00032
H32 0.00010 -0.00027 -0.00047
H33 0.00012 0.00010 0.00004
H34 0.00034 0.00139 -0.00974
H35 -0.00013 -0.00001 -0.00019
H36 -0.03916 -0.06989 -0.09910
H37 0.00011 0.00010 -0.00066
H38 -0.00009 0.00001 -0.00016
H39 0.00007 0.00002 0.00029
H40 0.00007 -0.00023 -0.00022
H41 -0.00076 -0.00114 0.00193
H42 -0.00070 -0.00063 0.00080
Sc1 -0.00005 0.00139 0.00344
Sc2 -0.00052 0.00080 0.00007
Sc3 0.00095 -0.00010 0.00025
Sc4 0.00022 0.00014 0.00000
Sc5 -0.00045 0.00012 0.00006
Sc6 -0.00002 0.00055 -0.00036
Sc7 0.00033 0.00106 -0.00069
Sc8 -0.00094 -0.00081 -0.00424
Sc9 0.00001 -0.00024 -0.00013
Sc10 0.00005 -0.00030 -0.00012
Sb1 -0.00016 -0.00052 0.00026
Sb2 -0.00073 -0.00049 -0.00095
Sb3 -0.00006 -0.00024 0.00016
Sb4 0.00082 -0.00080 -0.00119

H4 moved by -0.00011 0.00222 0.01483
H1 -0.00027 -0.00030 -0.00057
H2 -0.00015 -0.00008 0.00006
H3 -0.00014 0.00003 -0.00001
H4 0.06244 -0.05273 -0.03200
H5 -0.00017 0.00019 0.00009
H6 0.00481 0.00686 0.00652
H7 0.00009 0.00005 0.00003
H8 -0.00040 0.00181 -0.00843
H9 0.00007 -0.00024 -0.00025
H10 -0.00349 0.00170 -0.00096
H11 0.00065 -0.00095 0.00139
H12 0.00027 -0.00018 -0.00002
H13 0.00039 -0.00206 0.00828
H14 0.00091 0.00013 -0.00084
H15 -0.00432 -0.00676 -0.00646
H16 0.00366 -0.00143 0.00003
H17 -0.00020 -0.00011 -0.00042
H18 -0.00038 0.00107 -0.00096
H19 -0.00062 0.00014 -0.00113
H20 -0.00289 0.00022 -0.00189
H21 -0.05489 0.04753 0.01739
H22 -0.00038 0.00004 -0.00023
H23 -0.00015 -0.00009 -0.00003
H24 0.00012 -0.00002 -0.00002
H25 0.00111 0.00054 0.00024
H26 0.00007 -0.00038 0.00010
H27 0.03904 0.06909 0.09862
H28 -0.00013 0.00003 0.00006
H29 0.00003 -0.00202 0.00985
H30 0.00031 0.00055 0.00038
H31 0.00031 -0.00055 -0.00032
H32 0.00016 -0.00019 -0.00010
H33 0.00011 0.00010 -0.00004
H34 0.00020 0.00163 -0.01024
H35 -0.00013 0.00001 -0.00020
H36 -0.03923 -0.06997 -0.09926
H37 0.00011 0.00012 -0.00065
H38 -0.00006 -0.00017 -0.00007
H39 0.00022 -0.00034 0.00026
H40 0.00009 -0.00025 -0.00021
H41 -0.00010 -0.00018 0.00033
H42 -0.00124 -0.00033 0.00104
Sc1 -0.00007 0.00139 0.00323
Sc2 -0.00028 -0.00032 -0.00017
Sc3 0.00131 0.00069 0.00123
Sc4 0.00018 0.00010 -0.00006
Sc5 -0.00033 0.00060 0.00033
Sc6 -0.00001 0.00055 -0.00043
Sc7 0.00003 -0.00006 0.00017
Sc8 -0.00545 0.00381 0.01435
Sc9 0.00005 -0.00024 -0.00020
Sc10 -0.00012 0.00044 0.00012
Sb1 -0.00014 -0.00053 0.00027
Sb2 0.00023 0.00022 0.00046
Sb3 -0.00008 -0.00024 0.00015
Sb4 -0.00115 0.00107 0.00115

H4 moved by 0.00011 -0.00222 -0.01483
H1 -0.00035 0.00007 0.00051
H2 -0.00011 0.00000 0.00003
H3 -0.00011 0.00003 -0.00008
H4 -0.06792 0.05842 0.03563
H5 -0.00018 -0.00024 0.00025
H6 0.00500 0.00648 0.00634
H7 0.00009 0.00002 0.00001
H8 -0.00040 0.00167 -0.00851
H9 0.00021 0.00002 0.00012
H10 -0.00347 0.00171 -0.00097
H11 0.00064 -0.00098 0.00146
H12 0.00032 -0.00014 0.00004
H13 0.00028 -0.00225 0.00824
H14 0.00092 0.00017 -0.00085
H15 -0.00455 -0.00652 -0.00728
H16 0.00364 -0.00142 0.00006
H17 -0.00013 0.00000 -0.00045
H18 -0.00038 0.00108 -0.00100
H19 -0.00062 0.00017 -0.00114
H20 0.00300 -0.00054 0.00166
H21 0.06037 -0.05273 -0.01960
H22 -0.00004 0.00012 0.00006
H23 -0.00017 -0.00004 -0.00003
H24 0.00006 -0.00006 0.00006
H25 0.00075 0.00056 0.00110
H26 -0.00004 0.00020 -0.00002
H27 0.03891 0.06899 0.09855
H28 -0.00018 -0.00010 0.00005
H29 0.00002 -0.00202 0.00908
H30 0.00011 -0.00050 -0.00047
H31 0.00030 -0.00053 -0.00033
H32 -0.00009 -0.00038 -0.00101
H33 0.00008 0.00016 -0.00006
H34 0.00014 0.00177 -0.00961
H35 -0.00012 0.00003 -0.00022
H36 -0.03910 -0.06984 -0.09907
H37 0.00011 0.00008 -0.00066
H38 0.00000 0.00007 0.00011
H39 -0.00017 0.00050 0.00049
H40 0.00008 -0.00024 -0.00019
H41 0.00002 0.00017 -0.00015
H42 -0.00041 -0.00020 0.00052
Sc1 -0.00006 0.00142 0.00332
Sc2 -0.00033 0.00061 -0.00018
Sc3 -0.00153 -0.00024 -0.00128
Sc4 0.00014 0.00012 0.00006
Sc5 -0.00035 -0.00010 -0.00019
Sc6 -0.00001 0.00054 -0.00048
Sc7 0.00014 0.00010 0.00007
Sc8 0.00555 -0.00361 -0.01308
Sc9 0.00009 -0.00025 -0.00011
Sc10 -0.00023 -0.00026 0.00026
Sb1 -0.00014 -0.00054 0.00025
Sb2 -0.00059 -0.00013 -0.00020
Sb3 -0.00007 -0.00024 0.00019
Sb4 0.00088 -0.00118 -0.00127

H5 moved by 0.01499 0.00001 -0.00040
H1 0.00540 -0.00789 0.00076
H2 -0.00030 0.00012 -0.00007
H3 0.00510 -0.00001 0.00148
H4 -0.00018 0.00030 0.00074
H5 -0.09939 0.00740 0.01037
H6 0.00491 0.00668 0.00644
H7 -0.00016 0.00009 -0.00046
H8 -0.00040 0.00177 -0.00847
H9 0.00038 0.00044 0.00005
H10 -0.00348 0.00170 -0.00096
H11 0.00064 -0.00096 0.00142
H12 0.00035 -0.00037 -0.00015
H13 0.00035 -0.00219 0.00823
H14 0.00086 0.00014 -0.00086
H15 -0.00444 -0.00665 -0.00687
H16 0.00366 -0.00143 0.00005
H17 -0.00025 0.00133 -0.00108
H18 -0.00037 0.00107 -0.00098
H19 -0.00059 0.00014 -0.00119
H20 -0.00009 -0.00176 0.00005
H21 0.00011 0.00000 0.00050
H22 0.00319 0.00305 -0.00079
H23 -0.00012 -0.00026 0.00015
H24 -0.00009 -0.00094 -0.00048
H25 0.00105 0.00067 0.00060
H26 0.00407 -0.00023 0.00113
H27 0.03898 0.06905 0.09859
H28 -0.00039 -0.00016 0.00122
H29 0.00002 -0.00200 0.00949
H30 0.00106 -0.00027 -0.00006
H31 0.00030 -0.00054 -0.00032
H32 0.00004 -0.00028 -0.00055
H33 -0.00003 0.00018 0.00002
H34 0.00019 0.00168 -0.00993
H35 -0.00007 0.00008 -0.00014
H36 -0.03916 -0.06991 -0.09918
H37 0.00011 0.00010 -0.00066
H38 0.00048 -0.00193 0.00095
H39 0.00002 0.00008 0.00038
H40 -0.00004 -0.00017 0.00003
H41 0.00247 0.00260 -0.00186
H42 -0.00092 -0.00037 0.00082
Sc1 -0.00009 0.00141 0.00365
Sc2 0.02206 0.01370 -0.01929
Sc3 0.01158 0.00030 -0.00228
Sc4 0.00072 -0.00034 0.00025
Sc5 -0.00048 0.00113 0.00051
Sc6 -0.00013 0.00047 -0.00074
Sc7 0.04355 -0.01568 0.01036
Sc8 -0.00033 -0.00019 -0.00058
Sc9 0.00021 -0.00040 -0.00047
Sc10 0.00093 -0.00063 -0.00052
Sb1 -0.00009 -0.00054 0.00024
Sb2 0.00089 -0.00095 0.00029
Sb3 -0.00026 -0.00020 0.00009
Sb4 -0.00180 0.00154 0.00008

H5 moved by -0.01499 -0.00001 0.00040
H1 -0.00604 0.00771 -0.00079
H2 0.00005 -0.00020 0.00017
H3 -0.00534 0.00011 -0.00152
H4 0.00000 0.00012 0.00075
H5 0.09755 -0.00462 -0.01272
H6 0.00491 0.00668 0.00642
H7 0.00036 -0.00002 0.00051
H8 -0.00040 0.00171 -0.00847
H9 -0.00010 -0.00070 -0.00022
H10 -0.00348 0.00170 -0.00098
H11 0.00065 -0.00097 0.00143
H12 0.00024 0.00005 0.00017
H13 0.00033 -0.00211 0.00829
H14 0.00097 0.00016 -0.00083
H15 -0.00444 -0.00664 -0.00685
H16 0.00365 -0.00143 0.00005
H17 -0.00007 -0.00147 0.00021
H18 -0.00038 0.00108 -0.00098
H19 -0.00065 0.00016 -0.00109
H20 0.00034 0.00144 -0.00028
H21 -0.00015 0.00014 0.00058
H22 -0.00359 -0.00288 0.00061
H23 -0.00021 0.00013 -0.00022
H24 0.00029 0.00088 0.00053
H25 0.00081 0.00043 0.00075
H26 -0.00400 0.00011 -0.00109
H27 0.03898 0.06904 0.09858
H28 0.00006 0.00019 -0.00137
H29 0.00002 -0.00203 0.00944
H30 -0.00063 0.00029 -0.00004
H31 0.00031 -0.00054 -0.00032
H32 0.00003 -0.00029 -0.00055
H33 0.00022 0.00009 -0.00011
H34 0.00017 0.00171 -0.00992
H35 -0.00019 -0.00005 -0.00029
H36 -0.03916 -0.06990 -0.09917
H37 0.00011 0.00010 -0.00065
H38 -0.00056 0.00180 -0.00089
H39 0.00002 0.00008 0.00037
H40 0.00021 -0.00031 -0.00043
H41 -0.00255 -0.00258 0.00200
H42 -0.00072 -0.00016 0.00075
Sc1 -0.00004 0.00141 0.00289
Sc2 -0.02436 -0.01444 0.02046
Sc3 -0.01188 -0.00054 0.00266
Sc4 -0.00041 0.00058 -0.00024
Sc5 -0.00024 -0.00060 -0.00034
Sc6 0.00011 0.00061 -0.00017
Sc7 -0.04020 0.01420 -0.00913
Sc8 0.00057 0.00038 0.00064
Sc9 -0.00007 -0.00009 0.00015
Sc10 -0.00127 0.00082 0.00095
Sb1 -0.00018 -0.00053 0.00027
Sb2 -0.00123 0.00098 -0.00006
Sb3 0.00011 -0.00028 0.00023
Sb4 0.00150 -0.00154 -0.00013

H5 moved by 0.00352 0.01458 -0.00020
H1 -0.00239 0.00178 -0.00040
H2 -0.00017 -0.00001 0.00027
H3 0.00280 -0.00193 -0.00173
H4 -0.00013 0.00038 0.00094
H5 -0.01551 -0.09576 0.05803
H6 0.00492 0.00669 0.00645
H7 -0.00008 -0.00006 -0.00038
H8 -0.00041 0.00176 -0.00846
H9 0.00009 0.00139 0.00171
H10 -0.00349 0.00171 -0.00096
H11 0.00065 -0.00095 0.00141
H12 0.00030 -0.00003 0.00036
H13 0.00035 -0.00217 0.00826
H14 0.00087 0.00037 -0.00088
H15 -0.00445 -0.00666 -0.00689
H16 0.00366 -0.00144 0.00005
H17 -0.00009 0.00087 -0.00051
H18 -0.00038 0.00106 -0.00097
H19 -0.00059 0.00039 -0.00119
H20 -0.00165 -0.00138 -0.00001
H21 -0.00002 0.00009 0.00039
H22 0.00407 0.00302 -0.00027
H23 -0.00020 -0.00014 0.00021
H24 -0.00012 -0.00081 -0.00036
H25 0.00170 0.00103 0.00038
H26 0.00126 -0.00165 0.00156
H27 0.03899 0.06906 0.09862
H28 -0.00053 -0.00128 -0.00332
H29 0.00002 -0.00203 0.00946
H30 0.00046 0.00042 0.00039
H31 0.00030 -0.00053 -0.00032
H32 0.00003 -0.00028 -0.00056
H33 0.00023 -0.00019 -0.00021
H34 0.00019 0.00173 -0.00990
H35 -0.00006 -0.00004 -0.00034
H36 -0.03917 -0.06992 -0.09920
H37 0.00011 0.00008 -0.00066
H38 -0.00030 0.00098 0.00005
H39 0.00003 0.00008 0.00037
H40 0.00009 -0.00001 0.00029
H41 0.00107 -0.00005 0.00065
H42 -0.00142 -0.00086 0.00013
Sc1 -0.00005 0.00103 0.00329
Sc2 0.01433 0.01413 -0.01692
Sc3 0.00385 0.05646 -0.03656
Sc4 0.00028 0.00059 0.00052
Sc5 -0.00018 0.00010 -0.00196
Sc6 -0.00011 0.00029 -0.00059
Sc7 -0.00761 0.01058 -0.00600
Sc8 0.00127 0.00129 0.00050
Sc9 0.00037 0.00034 0.00075
Sc10 -0.00039 -0.00087 -0.00188
Sb1 -0.00011 -0.00068 0.00024
Sb2 -0.00137 0.00156 0.00214
Sb3 -0.00012 -0.00041 0.00021
Sb4 -0.00123 0.01087 0.00384

H5 moved by -0.00352 -0.01458 0.00020
H1 0.00180 -0.00210 0.00034
H2 -0.00008 -0.00006 -0.00017
H3 -0.00311 0.00199 0.00163
H4 -0.00004 0.00004 0.00056
H5 0.01620 0.09271 -0.05580
H6 0.00490 0.00667 0.00641
H7 0.00026 0.00012 0.00043
H8 -0.00040 0.00172 -0.00847
H9 0.00020 -0.00158 -0.00184
H10 -0.00347 0.00170 -0.00098
H11 0.00064 -0.00097 0.00144
H12 0.00029 -0.00029 -0.00034
H13 0.00033 -0.00213 0.00826
H14 0.00096 -0.00007 -0.00081
H15 -0.00443 -0.00663 -0.00683
H16 0.00364 -0.00141 0.00004
H17 -0.00024 -0.00099 -0.00036
H18 -0.00038 0.00108 -0.00099
H19 -0.00065 -0.00009 -0.00109
H20 0.00180 0.00098 -0.00022
H21 -0.00004 0.00005 0.00070
H22 -0.00445 -0.00280 0.00008
H23 -0.00012 0.00001 -0.00027
H24 0.00029 0.00073 0.00041
H25 0.00017 0.00006 0.00096
H26 -0.00125 0.00151 -0.00150
H27 0.03897 0.06902 0.09856
H28 0.00020 0.00129 0.00337
H29 0.00003 -0.00201 0.00948
H30 -0.00004 -0.00039 -0.00049
H31 0.00031 -0.00055 -0.00033
H32 0.00004 -0.00030 -0.00054
H33 -0.00004 0.00045 0.00011
H34 0.00016 0.00167 -0.00995
H35 -0.00019 0.00007 -0.00009
H36 -0.03916 -0.06989 -0.09914
H37 0.00011 0.00012 -0.00065
H38 0.00023 -0.00106 -0.00002
H39 0.00002 0.00008 0.00038
H40 0.00008 -0.00047 -0.00070
H41 -0.00118 0.00000 -0.00045
H42 -0.00023 0.00032 0.00143
Sc1 -0.00008 0.00178 0.00326
Sc2 -0.01565 -0.01388 0.01721
Sc3 -0.00416 -0.05317 0.03412
Sc4 0.00003 -0.00036 -0.00051
Sc5 -0.00050 0.00041 0.00213
Sc6 0.00009 0.00080 -0.00031
Sc7 0.00758 -0.01032 0.00620
Sc8 -0.00101 -0.00116 -0.00041
Sc9 -0.00023 -0.00083 -0.00106
Sc10 0.00003 0.00104 0.00231
Sb1 -0.00017 -0.00039 0.00028
Sb2 0.00098 -0.00142 -0.00186
Sb3 -0.00004 -0.00007 0.00011
Sb4 0.00100 -0.01104 -0.00403

H5 moved by -0.00011 0.00222 0.01483
H1 -0.00213 0.00144 -0.00162
H2 -0.00014 -0.00003 -0.00038
H3 -0.00252 0.00110 0.00043
H4 -0.00031 0.00021 0.00070
H5 0.01166 0.03999 -0.05867
H6 0.00489 0.00666 0.00640
H7 -0.00032 0.00023 0.00069
H8 -0.00039 0.00171 -0.00848
H9 -0.00016 0.00038 -0.00227
H10 -0.00347 0.00170 -0.00099
H11 0.00065 -0.00097 0.00144
H12 0.00029 -0.00025 -0.00037
H13 0.00031 -0.00211 0.00828
H14 0.00094 -0.00016 -0.00079
H15 -0.00442 -0.00662 -0.00684
H16 0.00363 -0.00140 0.00004
H17 -0.00026 -0.00079 -0.00055
H18 -0.00039 0.00109 -0.00100
H19 -0.00068 -0.00003 -0.00113
H20 0.00142 -0.00119 0.00036
H21 0.00014 0.00005 0.00048
H22 0.00142 0.00168 -0.00114
H23 -0.00017 0.00003 -0.00057
H24 0.00009 0.00034 -0.00041
H25 0.00094 0.00043 0.00077
H26 -0.00143 0.00082 -0.00142
H27 0.03897 0.06902 0.09856
H28 0.00100 -0.00518 0.01033
H29 0.00004 -0.00197 0.00947
H30 0.00024 -0.00020 -0.00074
H31 0.00031 -0.00055 -0.00033
H32 0.00004 -0.00030 -0.00053
H33 -0.00029 0.00040 -0.00069
H34 0.00016 0.00167 -0.00992
H35 0.00006 0.00037 0.00019
H36 -0.03916 -0.06988 -0.09915
H37 0.00011 0.00012 -0.00065
H38 0.00016 -0.00039 -0.00027
H39 0.00002 0.00007 0.00035
H40 0.00020 -0.00082 -0.00037
H41 -0.00323 -0.00151 0.00065
H42 -0.00072 -0.00032 0.00074
Sc1 0.00015 0.00180 0.00339
Sc2 -0.01105 -0.01054 0.01543
Sc3 -0.00323 -0.02850 0.02346
Sc4 0.00016 -0.00142 0.00057
Sc5 -0.00083 0.00144 0.00195
Sc6 -0.00020 0.00085 -0.00019
Sc7 0.00833 -0.00412 0.00984
Sc8 0.00074 0.00077 0.00189
Sc9 -0.00009 -0.00107 -0.00049
Sc10 0.00052 0.00158 0.00298
Sb1 -0.00032 -0.00044 0.00020
Sb2 0.00008 -0.00228 -0.00094
Sb3 0.00001 -0.00013 0.00032
Sb4 -0.00180 0.00723 0.00099

H5 moved by 0.00011 -0.00222 -0.01483
H1 0.00153 -0.00175 0.00156
H2 -0.00011 -0.00004 0.00047
H3 0.00226 -0.00104 -0.00052
H4 0.00014 0.00022 0.00080
H5 -0.01125 -0.04026 0.05890
H6 0.00493 0.00670 0.00646
H7 0.00049 -0.00016 -0.00063
H8 -0.00041 0.00177 -0.00845
H9 0.00045 -0.00055 0.00214
H10 -0.00349 0.00171 -0.00095
H11 0.00064 -0.00095 0.00140
H12 0.00030 -0.00007 0.00039
H13 0.00037 -0.00219 0.00824
H14 0.00089 0.00046 -0.00090
H15 -0.00446 -0.00667 -0.00689
H16 0.00367 -0.00145 0.00006
H17 -0.00007 0.00068 -0.00032
H18 -0.00037 0.00105 -0.00096
H19 -0.00056 0.00034 -0.00115
H20 -0.00123 0.00085 -0.00058
H21 -0.00019 0.00009 0.00061
H22 -0.00188 -0.00156 0.00097
H23 -0.00016 -0.00016 0.00050
H24 0.00009 -0.00042 0.00045
H25 0.00093 0.00067 0.00058
H26 0.00143 -0.00098 0.00149
H27 0.03899 0.06906 0.09862
H28 -0.00128 0.00497 -0.01012
H29 0.00001 -0.00206 0.00946
H30 0.00017 0.00023 0.00064
H31 0.00030 -0.00053 -0.00032
H32 0.00003 -0.00027 -0.00058
H33 0.00048 -0.00016 0.00058
H34 0.00019 0.00173 -0.00992
H35 -0.00031 -0.00034 -0.00060
H36 -0.03917 -0.06992 -0.09919
H37 0.00011 0.00008 -0.00066
H38 -0.00022 0.00031 0.00030
H39 0.00003 0.00009 0.00041
H40 -0.00002 0.00033 -0.00004
H41 0.00319 0.00154 -0.00049
H42 -0.00092 -0.00021 0.00082
Sc1 -0.00028 0.00101 0.00316
Sc2 0.00984 0.01044 -0.01571
Sc3 0.00301 0.02967 -0.02346
Sc4 0.00016 0.00164 -0.00050
Sc5 0.00016 -0.00092 -0.00179
Sc6 0.00017 0.00023 -0.00071
Sc7 -0.00835 0.00419 -0.00978
Sc8 -0.00049 -0.00063 -0.00184
Sc9 0.00023 0.00056 0.00019
Sc10 -0.00090 -0.00135 -0.00258
Sb1 0.00004 -0.00063 0.00032
Sb2 -0.00047 0.00239 0.00120
Sb3 -0.00016 -0.00036 0.00001
Sb4 0.00155 -0.00738 -0.00106

H6 moved by 0.01499 0.00001 -0.00040
H1 -0.00032 -0.00012 -0.00006
H2 -0.00019 -0.00003 0.00000
H3 -0.00012 0.00002 -0.00009
H4 -0.00001 0.00022 0.00065
H5 -0.00017 -0.00001 0.00015
H6 -0.10631 -0.15289 -0.13715
H7 0.00009 0.00000 0.00001
H8 -0.00032 0.00181 -0.00850
H9 0.00014 -0.00012 -0.00010
H10 -0.00345 0.00186 -0.00097
H11 0.00068 -0.00093 0.00135
H12 0.00029 -0.00017 -0.00001
H13 0.00031 -0.00213 0.00813
H14 0.00094 0.00014 -0.00082
H15 0.10595 0.15310 0.13739
H16 0.00365 -0.00139 0.00004
H17 -0.00018 -0.00004 -0.00047
H18 -0.00039 0.00105 -0.00094
H19 -0.00062 0.00014 -0.00112
H20 0.00006 -0.00018 -0.00016
H21 -0.00001 0.00004 0.00053
H22 -0.00021 0.00008 -0.00012
H23 -0.00012 -0.00006 -0.00008
H24 0.00009 -0.00003 0.00000
H25 0.00093 0.00056 0.00062
H26 0.00001 -0.00006 0.00001
H27 0.03942 0.06923 0.09883
H28 -0.00016 -0.00005 0.00001
H29 0.00018 -0.00203 0.00967
H30 0.00021 0.00000 -0.00009
H31 0.00028 -0.00052 -0.00032
H32 0.00026 -0.00046 -0.00059
H33 0.00009 0.00013 -0.00010
H34 0.00015 0.00163 -0.01001
H35 -0.00013 0.00000 -0.00022
H36 -0.03916 -0.07011 -0.09940
H37 0.00012 0.00008 -0.00067
H38 -0.00003 -0.00004 0.00000
H39 -0.00013 0.00012 0.00027
H40 0.00008 -0.00021 -0.00023
H41 -0.00002 0.00001 0.00004
H42 -0.00088 -0.00028 0.00086
Sc1 0.00000 0.00134 0.00329
Sc2 -0.00030 0.00015 -0.00005
Sc3 -0.00011 0.00024 0.00003
Sc4 0.00031 0.00019 0.00006
Sc5 -0.00032 0.00027 0.00013
Sc6 -0.00011 0.00049 -0.00052
Sc7 0.00009 0.00003 0.00022
Sc8 0.00013 0.00009 0.00030
Sc9 -0.00011 -0.00022 -0.00018
Sc10 -0.00018 0.00004 0.00036
Sb1 -0.00004 -0.00053 0.00027
Sb2 -0.00018 0.00003 0.00010
Sb3 -0.00002 -0.00039 -0.00020
Sb4 -0.00013 -0.00008 -0.00011

H6 moved by -0.01499 -0.00001 0.00040
H1 -0.00031 -0.00012 0.00000
H2 -0.00006 -0.00005 0.00010
H3 -0.00013 0.00004 0.00000
H4 -0.00016 0.00020 0.00085
H5 -0.00018 -0.00003 0.00019
H6 0.12281 0.16202 0.14588
H7 0.00009 0.00006 0.00003
H8 -0.00049 0.00167 -0.00844
H9 0.00014 -0.00010 -0.00003
H10 -0.00351 0.00155 -0.00097
H11 0.00061 -0.00100 0.00150
H12 0.00030 -0.00015 0.00003
H13 0.00038 -0.00217 0.00839
H14 0.00089 0.00017 -0.00087
H15 -0.12149 -0.16217 -0.14702
H16 0.00366 -0.00147 0.00006
H17 -0.00015 -0.00006 -0.00040
H18 -0.00036 0.00110 -0.00102
H19 -0.00061 0.00017 -0.00116
H20 0.00014 -0.00018 -0.00006
H21 -0.00004 0.00010 0.00055
H22 -0.00020 0.00008 -0.00005
H23 -0.00021 -0.00007 0.00002
H24 0.00009 -0.00005 0.00004
H25 0.00093 0.00054 0.00073
H26 0.00002 -0.00010 0.00005
H27 0.03853 0.06885 0.09834
H28 -0.00016 -0.00003 0.00010
H29 -0.00013 -0.00201 0.00927
H30 0.00021 0.00004 -0.00001
H31 0.00033 -0.00055 -0.00032
H32 -0.00019 -0.00011 -0.00051
H33 0.00010 0.00013 0.00001
H34 0.00020 0.00177 -0.00983
H35 -0.00012 0.00004 -0.00020
H36 -0.03917 -0.06969 -0.09893
H37 0.00010 0.00012 -0.00063
H38 -0.00003 -0.00006 0.00004
H39 0.00018 0.00004 0.00048
H40 0.00009 -0.00027 -0.00017
H41 -0.00005 -0.00001 0.00013
H42 -0.00076 -0.00025 0.00070
Sc1 -0.00012 0.00147 0.00326
Sc2 -0.00030 0.00013 -0.00030
Sc3 -0.00013 0.00021 -0.00008
Sc4 0.00001 0.00002 -0.00006
Sc5 -0.00037 0.00024 0.00002
Sc6 0.00008 0.00060 -0.00038
Sc7 0.00007 0.00000 0.00003
Sc8 0.00011 0.00006 -0.00022
Sc9 0.00025 -0.00028 -0.00012
Sc10 -0.00018 0.00015 0.00003
Sb1 -0.00024 -0.00053 0.00025
Sb2 -0.00018 0.00007 0.00016
Sb3 -0.00013 -0.00008 0.00055
Sb4 -0.00014 -0.00003 0.00001

H6 moved by 0.00352 0.01458 -0.00020
H1 -0.00032 -0.00012 -0.00009
H2 -0.00020 -0.00002 -0.00004
H3 -0.00012 0.00002 -0.00009
H4 -0.00012 0.00035 0.00089
H5 -0.00017 -0.00001 0.00014
H6 -0.18578 -0.25524 -0.23436
H7 0.00010 0.00002 0.00001
H8 -0.00034 0.00191 -0.00853
H9 0.00014 -0.00013 -0.00013
H10 -0.00346 0.00199 -0.00118
H11 0.00056 -0.00096 0.00116
H12 0.00028 -0.00017 -0.00001
H13 0.00034 -0.00222 0.00813
H14 0.00094 0.00014 -0.00079
H15 0.18617 0.25410 0.23509
H16 0.00379 -0.00127 -0.00009
H17 -0.00019 -0.00003 -0.00048
H18 -0.00024 0.00117 -0.00073
H19 -0.00062 0.00014 -0.00110
H20 0.00008 -0.00022 -0.00021
H21 0.00005 0.00002 0.00036
H22 -0.00021 0.00008 -0.00014
H23 -0.00012 -0.00007 -0.00012
H24 0.00009 -0.00004 -0.00001
H25 0.00098 0.00058 0.00070
H26 0.00001 -0.00005 0.00000
H27 0.03921 0.06907 0.09860
H28 -0.00015 -0.00004 0.00001
H29 0.00008 -0.00213 0.00937
H30 0.00021 -0.00001 -0.00011
H31 0.00020 -0.00046 -0.00042
H32 -0.00001 -0.00047 -0.00068
H33 0.00009 0.00013 -0.00010
H34 0.00001 0.00195 -0.01005
H35 -0.00013 0.00000 -0.00021
H36 -0.03933 -0.06988 -0.09918
H37 0.00016 0.00009 -0.00060
H38 -0.00003 -0.00004 -0.00001
H39 -0.00002 0.00039 0.00058
H40 0.00009 -0.00019 -0.00023
H41 -0.00003 0.00002 0.00001
H42 -0.00086 -0.00026 0.00079
Sc1 -0.00004 0.00130 0.00313
Sc2 -0.00030 0.00012 -0.00002
Sc3 -0.00009 0.00027 0.00014
Sc4 0.00027 0.00028 0.00009
Sc5 -0.00033 0.00028 0.00019
Sc6 -0.00009 0.00044 -0.00058
Sc7 0.00008 0.00001 0.00024
Sc8 0.00011 0.00012 0.00033
Sc9 -0.00006 -0.00014 -0.00016
Sc10 -0.00017 0.00005 0.00042
Sb1 -0.00002 -0.00052 0.00021
Sb2 -0.00019 0.00003 0.00008
Sb3 -0.00018 -0.00028 -0.00011
Sb4 -0.00012 -0.00009 -0.00011

H6 moved by -0.00352 -0.01458 0.00020
H1 -0.00031 -0.00011 0.00002
H2 -0.00005 -0.00005 0.00014
H3 -0.00013 0.00004 0.00000
H4 -0.00005 0.00007 0.00061
H5 -0.00018 -0.00004 0.00020
H6 0.18299 0.26126 0.22643
H7 0.00008 0.00005 0.00004
H8 -0.00047 0.00156 -0.00840
H9 0.00014 -0.00009 0.00000
H10 -0.00349 0.00141 -0.00076
H11 0.00073 -0.00097 0.00169
H12 0.00031 -0.00015 0.00003
H13 0.00033 -0.00208 0.00840
H14 0.00089 0.00017 -0.00090
H15 -0.18245 -0.26004 -0.22806
H16 0.00351 -0.00159 0.00019
H17 -0.00014 -0.00007 -0.00039
H18 -0.00051 0.00097 -0.00123
H19 -0.00061 0.00017 -0.00118
H20 0.00012 -0.00014 -0.00001
H21 -0.00009 0.00012 0.00073
H22 -0.00020 0.00009 -0.00003
H23 -0.00021 -0.00006 0.00006
H24 0.00009 -0.00005 0.00005
H25 0.00089 0.00052 0.00065
H26 0.00002 -0.00010 0.00006
H27 0.03874 0.06901 0.09857
H28 -0.00016 -0.00004 0.00010
H29 -0.00003 -0.00191 0.00956
H30 0.00021 0.00004 0.00001
H31 0.00041 -0.00062 -0.00023
H32 0.00008 -0.00011 -0.00042
H33 0.00010 0.00013 0.00000
H34 0.00034 0.00145 -0.00979
H35 -0.00012 0.00003 -0.00020
H36 -0.03900 -0.06993 -0.09916
H37 0.00006 0.00011 -0.00071
H38 -0.00003 -0.00006 0.00005
H39 0.00007 -0.00023 0.00018
H40 0.00008 -0.00029 -0.00017
H41 -0.00005 -0.00002 0.00016
H42 -0.00078 -0.00027 0.00077
Sc1 -0.00009 0.00151 0.00342
Sc2 -0.00030 0.00016 -0.00033
Sc3 -0.00015 0.00018 -0.00020
Sc4 0.00004 -0.00007 -0.00009
Sc5 -0.00036 0.00023 -0.00005
Sc6 0.00007 0.00065 -0.00033
Sc7 0.00007 0.00002 0.00001
Sc8 0.00013 0.00003 -0.00025
Sc9 0.00020 -0.00035 -0.00014
Sc10 -0.00019 0.00013 -0.00004
Sb1 -0.00026 -0.00054 0.00031
Sb2 -0.00017 0.00007 0.00018
Sb3 0.00004 -0.00019 0.00047
Sb4 -0.00015 -0.00003 0.00000

H6 moved by -0.00011 0.00222 0.01483
H1 -0.00031 -0.00011 -0.00008
H2 -0.00021 -0.00001 -0.00004
H3 -0.00011 0.00001 -0.00012
H4 -0.00024 0.00038 0.00084
H5 -0.00017 0.00000 0.00014
H6 -0.16988 -0.23575 -0.20812
H7 0.00009 -0.00002 0.00002
H8 -0.00033 0.00180 -0.00857
H9 0.00014 -0.00013 -0.00013
H10 -0.00346 0.00150 -0.00065
H11 0.00065 -0.00090 0.00152
H12 0.00027 -0.00016 0.00001
H13 0.00014 -0.00235 0.00848
H14 0.00097 0.00011 -0.00072
H15 0.17084 0.23646 0.20679
H16 0.00347 -0.00145 0.00055
H17 -0.00019 -0.00004 -0.00048
H18 -0.00038 0.00102 -0.00105
H19 -0.00064 0.00011 -0.00103
H20 0.00015 -0.00022 -0.00017
H21 0.00014 -0.00007 0.00069
H22 -0.00021 0.00008 -0.00014
H23 -0.00012 -0.00005 -0.00013
H24 0.00009 -0.00002 -0.00001
H25 0.00091 0.00057 0.00068
H26 0.00001 -0.00005 0.00000
H27 0.03912 0.06899 0.09847
H28 -0.00015 -0.00006 -0.00003
H29 0.00018 -0.00216 0.00971
H30 0.00020 0.00001 -0.00009
H31 0.00026 -0.00048 -0.00041
H32 0.00004 -0.00043 -0.00070
H33 0.00010 0.00014 -0.00012
H34 0.00013 0.00171 -0.01008
H35 -0.00012 -0.00005 -0.00021
H36 -0.03936 -0.06982 -0.09901
H37 0.00011 0.00012 -0.00059
H38 -0.00002 -0.00004 -0.00001
H39 -0.00007 0.00034 0.00056
H40 0.00009 -0.00019 -0.00021
H41 -0.00006 0.00000 0.00001
H42 -0.00080 -0.00027 0.00078
Sc1 0.00001 0.00119 0.00317
Sc2 -0.00029 0.00014 -0.00001
Sc3 -0.00012 0.00026 0.00020
Sc4 0.00029 0.00023 -0.00001
Sc5 -0.00035 0.00026 0.00017
Sc6 -0.00014 0.00025 -0.00070
Sc7 0.00008 0.00003 0.00028
Sc8 0.00011 0.00010 0.00000
Sc9 -0.00019 -0.00011 -0.00018
Sc10 -0.00016 0.00002 0.00042
Sb1 -0.00001 -0.00055 0.00023
Sb2 -0.00018 0.00003 0.00008
Sb3 -0.00016 -0.00032 0.00010
Sb4 -0.00015 -0.00007 -0.00011

H6 moved by 0.00011 -0.00222 -0.01483
H1 -0.00032 -0.00012 0.00002
H2 -0.00004 -0.00007 0.00014
H3 -0.00014 0.00005 0.00003
H4 0.00007 0.00004 0.00066
H5 -0.00018 -0.00004 0.00021
H6 0.16654 0.23309 0.21889
H7 0.00009 0.00008 0.00002
H8 -0.00047 0.00168 -0.00837
H9 0.00014 -0.00009 0.00000
H10 -0.00350 0.00191 -0.00130
H11 0.00064 -0.00103 0.00133
H12 0.00032 -0.00016 0.00001
H13 0.00054 -0.00195 0.00804
H14 0.00086 0.00019 -0.00098
H15 -0.16661 -0.23379 -0.21843
H16 0.00384 -0.00140 -0.00047
H17 -0.00014 -0.00007 -0.00039
H18 -0.00037 0.00113 -0.00091
H19 -0.00059 0.00020 -0.00125
H20 0.00005 -0.00014 -0.00004
H21 -0.00018 0.00021 0.00040
H22 -0.00020 0.00008 -0.00003
H23 -0.00021 -0.00008 0.00007
H24 0.00009 -0.00007 0.00005
H25 0.00095 0.00053 0.00066
H26 0.00002 -0.00010 0.00007
H27 0.03883 0.06909 0.09871
H28 -0.00016 -0.00002 0.00014
H29 -0.00013 -0.00188 0.00923
H30 0.00022 0.00003 -0.00001
H31 0.00035 -0.00060 -0.00023
H32 0.00003 -0.00015 -0.00041
H33 0.00009 0.00012 0.00003
H34 0.00022 0.00169 -0.00977
H35 -0.00013 0.00008 -0.00021
H36 -0.03897 -0.06999 -0.09934
H37 0.00010 0.00008 -0.00072
H38 -0.00003 -0.00006 0.00005
H39 0.00012 -0.00018 0.00019
H40 0.00008 -0.00029 -0.00020
H41 -0.00002 0.00000 0.00016
H42 -0.00084 -0.00026 0.00079
Sc1 -0.00014 0.00163 0.00338
Sc2 -0.00031 0.00014 -0.00035
Sc3 -0.00013 0.00019 -0.00026
Sc4 0.00003 -0.00002 0.00001
Sc5 -0.00034 0.00025 -0.00003
Sc6 0.00013 0.00085 -0.00020
Sc7 0.00008 0.00000 -0.00003
Sc8 0.00013 0.00005 0.00007
Sc9 0.00034 -0.00039 -0.00012
Sc10 -0.00020 0.00017 -0.00004
Sb1 -0.00027 -0.00051 0.00029
Sb2 -0.00019 0.00007 0.00019
Sb3 0.00003 -0.00014 0.00027
Sb4 -0.00012 -0.00005 0.00001

H7 moved by 0.01499 0.00001 -0.00040
H1 -0.00032 -0.00013 -0.00008
H2 -0.00020 0.00071 -0.00013
H3 0.00425 -0.00169 0.00451
H4 -0.00009 0.00021 0.00075
H5 -0.00044 -0.00013 -0.00024
H6 0.00491 0.00669 0.00643
H7 -0.06737 -0.00232 0.00114
H8 -0.00041 0.00174 -0.00847
H9 0.00008 -0.00001 -0.00008
H10 -0.00328 0.00155 -0.00083
H11 0.00064 -0.00096 0.00142
H12 0.00029 0.00057 -0.00073
H13 0.00034 -0.00215 0.00826
H14 0.00455 -0.00218 0.00221
H15 -0.00444 -0.00665 -0.00686
H16 0.00354 -0.00130 -0.00029
H17 -0.00120 0.00000 -0.00059
H18 -0.00037 0.00107 -0.00096
H19 0.00289 0.00250 -0.00453
H20 0.00007 -0.00015 -0.00010
H21 -0.00003 0.00007 0.00054
H22 -0.00029 0.00010 -0.00002
H23 0.00010 -0.00083 0.00019
H24 -0.00064 -0.00007 0.00007
H25 0.00092 0.00054 0.00067
H26 -0.00020 -0.00002 0.00053
H27 0.03898 0.06904 0.09859
H28 0.00398 0.00149 -0.00422
H29 0.00002 -0.00202 0.00947
H30 0.00014 -0.00003 -0.00004
H31 0.00024 -0.00054 -0.00032
H32 0.00004 -0.00029 -0.00055
H33 0.00179 0.00012 -0.00015
H34 0.00018 0.00170 -0.00993
H35 0.00255 0.00009 -0.00018
H36 -0.03916 -0.06990 -0.09917
H37 0.00010 0.00010 -0.00064
H38 -0.00026 -0.00014 0.00010
H39 0.00002 0.00008 0.00037
H40 0.00015 -0.00090 0.00056
H41 0.00012 0.00000 0.00009
H42 -0.00082 -0.00025 0.00079
Sc1 0.00867 0.00172 0.00276
Sc2 0.00902 0.00001 -0.00010
Sc3 -0.00008 0.00017 -0.00017
Sc4 0.01871 0.00974 -0.00029
Sc5 0.00067 0.00071 0.00015
Sc6 -0.00077 0.00052 -0.00019
Sc7 -0.00213 0.00000 0.00006
Sc8 0.00008 0.00016 0.00018
Sc9 0.01370 -0.00796 -0.00107
Sc10 -0.00007 -0.00039 -0.00019
Sb1 -0.00082 -0.00089 0.00098
Sb2 -0.00016 0.00014 0.00022
Sb3 0.00175 0.00044 0.00021
Sb4 0.00006 -0.00010 -0.00014

H7 moved by -0.01499 -0.00001 0.00040
H1 -0.00031 -0.00010 0.00002
H2 -0.00007 -0.00076 0.00022
H3 -0.00454 0.00175 -0.00465
H4 -0.00008 0.00021 0.00075
H5 0.00008 0.00008 0.00058
H6 0.00491 0.00667 0.00643
H7 0.06740 0.00004 -0.00179
H8 -0.00040 0.00174 -0.00847
H9 0.00020 -0.00021 -0.00006
H10 -0.00368 0.00186 -0.00111
H11 0.00065 -0.00097 0.00143
H12 0.00030 -0.00092 0.00076
H13 0.00034 -0.00215 0.00826
H14 -0.00274 0.00249 -0.00388
H15 -0.00444 -0.00664 -0.00687
H16 0.00376 -0.00156 0.00038
H17 0.00086 -0.00003 -0.00023
H18 -0.00038 0.00107 -0.00100
H19 -0.00410 -0.00219 0.00227
H20 0.00013 -0.00020 -0.00011
H21 -0.00001 0.00007 0.00054
H22 -0.00012 0.00007 -0.00015
H23 -0.00042 0.00071 -0.00028
H24 0.00083 -0.00020 0.00011
H25 0.00094 0.00055 0.00067
H26 0.00024 -0.00014 -0.00047
H27 0.03898 0.06904 0.09858
H28 -0.00426 -0.00156 0.00428
H29 0.00003 -0.00202 0.00947
H30 0.00028 0.00006 -0.00006
H31 0.00036 -0.00054 -0.00033
H32 0.00004 -0.00029 -0.00056
H33 -0.00160 0.00014 0.00003
H34 0.00017 0.00170 -0.00992
H35 -0.00280 -0.00011 -0.00023
H36 -0.03917 -0.06990 -0.09917
H37 0.00012 0.00010 -0.00066
H38 0.00020 0.00004 -0.00006
H39 0.00002 0.00008 0.00038
H40 0.00001 0.00038 -0.00096
H41 -0.00019 0.00001 0.00007
H42 -0.00082 -0.00028 0.00078
Sc1 -0.00880 0.00133 0.00367
Sc2 -0.00962 0.00028 -0.00027
Sc3 -0.00016 0.00028 0.00012
Sc4 -0.01705 -0.00838 0.00056
Sc5 -0.00139 -0.00019 0.00000
Sc6 0.00074 0.00056 -0.00069
Sc7 0.00229 0.00005 0.00019
Sc8 0.00015 -0.00001 -0.00009
Sc9 -0.01475 0.00855 0.00113
Sc10 -0.00027 0.00054 0.00059
Sb1 0.00057 -0.00018 -0.00047
Sb2 -0.00020 -0.00004 0.00004
Sb3 -0.00193 -0.00088 0.00014
Sb4 -0.00033 -0.00002 0.00004

H7 moved by 0.00352 0.01458 -0.00020
H1 -0.00025 0.00010 -0.00085
H2 0.00019 0.00296 0.00035
H3 0.00237 -0.00131 0.00243
H4 -0.00010 0.00025 0.00076
H5 -0.00018 -0.00015 0.00028
H6 0.00488 0.00667 0.00638
H7 -0.01698 -0.08291 0.01598
H8 -0.00040 0.00175 -0.00847
H9 0.00023 0.00004 0.00013
H10 -0.00357 0.00168 -0.00088
H11 0.00065 -0.00096 0.00140
H12 0.00132 0.00045 0.00036
H13 0.00034 -0.00215 0.00826
H14 0.00068 0.00015 -0.00158
H15 -0.00441 -0.00662 -0.00682
H16 0.00376 -0.00129 0.00007
H17 -0.00024 0.00573 0.00414
H18 -0.00038 0.00109 -0.00096
H19 0.00113 0.00116 -0.00327
H20 0.00007 -0.00015 -0.00042
H21 -0.00005 0.00004 0.00051
H22 -0.00033 0.00038 -0.00042
H23 -0.00049 0.00130 0.00005
H24 -0.00073 0.01327 -0.00914
H25 0.00094 0.00058 0.00068
H26 -0.00007 -0.00012 0.00036
H27 0.03899 0.06905 0.09855
H28 -0.00066 -0.00062 0.00069
H29 0.00003 -0.00203 0.00947
H30 0.00012 -0.00004 0.00007
H31 0.00029 -0.00060 -0.00039
H32 0.00004 -0.00028 -0.00057
H33 0.00050 0.00053 -0.00199
H34 0.00017 0.00171 -0.00992
H35 0.00043 -0.00061 -0.00001
H36 -0.03917 -0.06989 -0.09912
H37 0.00012 0.00017 -0.00068
H38 -0.00026 -0.00001 0.00006
H39 0.00002 0.00008 0.00040
H40 -0.00098 -0.00025 0.00054
H41 0.00001 -0.00020 0.00006
H42 -0.00079 -0.00029 0.00076
Sc1 0.00158 0.02423 -0.00907
Sc2 0.00166 0.00902 -0.00440
Sc3 -0.00034 0.00018 0.00015
Sc4 0.01447 0.01568 0.00167
Sc5 -0.00121 -0.00243 0.00123
Sc6 -0.00005 0.00044 -0.00096
Sc7 -0.00035 0.00048 0.00019
Sc8 0.00036 -0.00007 0.00010
Sc9 -0.00419 0.01086 0.00106
Sc10 0.00116 -0.00127 0.00069
Sb1 0.00119 0.00144 0.00042
Sb2 -0.00008 0.00034 0.00018
Sb3 -0.00125 0.00216 0.00118
Sb4 -0.00014 0.00024 0.00031

H7 moved by -0.00352 -0.01458 0.00020
H1 -0.00038 -0.00034 0.00079
H2 -0.00045 -0.00306 -0.00028
H3 -0.00255 0.00136 -0.00246
H4 -0.00008 0.00017 0.00074
H5 -0.00018 0.00010 0.00007
H6 0.00494 0.00669 0.00648
H7 0.01603 0.08412 -0.01718
H8 -0.00041 0.00173 -0.00847
H9 0.00005 -0.00026 -0.00028
H10 -0.00339 0.00173 -0.00106
H11 0.00064 -0.00096 0.00145
H12 -0.00074 -0.00079 -0.00034
H13 0.00034 -0.00215 0.00826
H14 0.00106 0.00021 -0.00018
H15 -0.00447 -0.00667 -0.00690
H16 0.00354 -0.00157 0.00003
H17 -0.00008 -0.00588 -0.00506
H18 -0.00037 0.00106 -0.00100
H19 -0.00230 -0.00081 0.00095
H20 0.00013 -0.00022 0.00020
H21 0.00000 0.00010 0.00057
H22 -0.00008 -0.00022 0.00024
H23 0.00018 -0.00144 -0.00012
H24 0.00089 -0.01328 0.00908
H25 0.00093 0.00051 0.00067
H26 0.00011 -0.00005 -0.00028
H27 0.03897 0.06903 0.09862
H28 0.00028 0.00053 -0.00052
H29 0.00002 -0.00201 0.00946
H30 0.00030 0.00007 -0.00019
H31 0.00032 -0.00048 -0.00026
H32 0.00004 -0.00029 -0.00054
H33 -0.00029 -0.00026 0.00187
H34 0.00018 0.00169 -0.00993
H35 -0.00066 0.00064 -0.00041
H36 -0.03916 -0.06992 -0.09922
H37 0.00010 0.00003 -0.00063
H38 0.00020 -0.00007 -0.00003
H39 0.00002 0.00008 0.00036
H40 0.00117 -0.00023 -0.00096
H41 -0.00009 0.00019 0.00011
H42 -0.00085 -0.00024 0.00081
Sc1 -0.00162 -0.02326 0.01679
Sc2 -0.00226 -0.00883 0.00392
Sc3 0.00011 0.00027 -0.00019
Sc4 -0.01284 -0.01476 -0.00137
Sc5 0.00052 0.00297 -0.00109
Sc6 0.00002 0.00063 0.00004
Sc7 0.00051 -0.00045 0.00006
Sc8 -0.00013 0.00022 -0.00001
Sc9 0.00404 -0.01131 -0.00123
Sc10 -0.00152 0.00144 -0.00027
Sb1 -0.00149 -0.00252 0.00008
Sb2 -0.00028 -0.00023 0.00008
Sb3 0.00114 -0.00266 -0.00085
Sb4 -0.00013 -0.00035 -0.00042

H7 moved by -0.00011 0.00222 0.01483
H1 -0.00025 -0.00026 -0.00044
H2 -0.00028 0.00073 -0.00120
H3 0.00321 -0.00158 0.00124
H4 -0.00011 0.00026 0.00076
H5 -0.00061 -0.00032 0.00091
H6 0.00490 0.00667 0.00643
H7 0.00079 0.00370 -0.04248
H8 -0.00041 0.00177 -0.00848
H9 0.00001 -0.00054 -0.00066
H10 -0.00336 0.00167 -0.00104
H11 0.00065 -0.00096 0.00143
H12 0.00020 0.00014 -0.00194
H13 0.00035 -0.00216 0.00827
H14 0.00585 -0.00270 0.00130
H15 -0.00443 -0.00664 -0.00684
H16 0.00337 -0.00146 -0.00007
H17 -0.00016 0.00440 0.00198
H18 -0.00039 0.00108 -0.00100
H19 -0.00602 -0.00289 0.00165
H20 0.00009 -0.00052 0.00005
H21 0.00000 0.00009 0.00052
H22 -0.00032 0.00004 -0.00115
H23 -0.00011 0.00050 -0.00153
H24 0.00045 -0.00603 0.00068
H25 0.00098 0.00058 0.00066
H26 0.00047 -0.00042 0.00068
H27 0.03896 0.06902 0.09853
H28 -0.00372 -0.00146 0.00177
H29 0.00002 -0.00202 0.00949
H30 0.00028 -0.00043 -0.00069
H31 0.00029 -0.00043 -0.00026
H32 0.00004 -0.00029 -0.00056
H33 0.00010 0.00080 -0.00304
H34 0.00018 0.00172 -0.00991
H35 -0.00031 -0.00018 -0.00067
H36 -0.03915 -0.06988 -0.09908
H37 0.00015 0.00003 -0.00057
H38 0.00005 -0.00006 -0.00095
H39 0.00002 0.00007 0.00039
H40 0.00012 0.00014 -0.00189
H41 0.00002 -0.00032 0.00002
H42 -0.00087 -0.00028 0.00076
Sc1 -0.00013 -0.00281 0.01457
Sc2 -0.00076 -0.00058 -0.00234
Sc3 0.00033 0.00069 0.00080
Sc4 0.00264 0.00180 0.01016
Sc5 -0.00125 0.00194 0.00376
Sc6 0.00033 0.00270 0.00266
Sc7 0.00019 -0.00004 0.00129
Sc8 -0.00033 0.00037 0.00058
Sc9 -0.00264 0.00206 0.00969
Sc10 0.00080 0.00015 0.00391
Sb1 0.00054 0.00087 0.00080
Sb2 0.00009 0.00074 0.00072
Sb3 -0.00057 -0.00020 -0.00009
Sb4 -0.00027 0.00075 0.00038

H7 moved by 0.00011 -0.00222 -0.01483
H1 -0.00038 0.00004 0.00039
H2 0.00002 -0.00078 0.00131
H3 -0.00344 0.00162 -0.00128
H4 -0.00006 0.00017 0.00074
H5 0.00029 0.00029 -0.00057
H6 0.00493 0.00669 0.00644
H7 -0.00045 -0.00342 0.04419
H8 -0.00040 0.00171 -0.00846
H9 0.00027 0.00032 0.00054
H10 -0.00360 0.00174 -0.00090
H11 0.00064 -0.00096 0.00142
H12 0.00039 -0.00045 0.00198
H13 0.00033 -0.00213 0.00825
H14 -0.00400 0.00299 -0.00301
H15 -0.00444 -0.00665 -0.00689
H16 0.00394 -0.00140 0.00016
H17 -0.00017 -0.00451 -0.00281
H18 -0.00037 0.00106 -0.00097
H19 0.00476 0.00318 -0.00393
H20 0.00011 0.00017 -0.00027
H21 -0.00004 0.00005 0.00057
H22 -0.00009 0.00014 0.00099
H23 -0.00021 -0.00063 0.00149
H24 -0.00026 0.00584 -0.00054
H25 0.00089 0.00052 0.00069
H26 -0.00047 0.00027 -0.00062
H27 0.03900 0.06906 0.09865
H28 0.00341 0.00138 -0.00163
H29 0.00003 -0.00201 0.00945
H30 0.00014 0.00048 0.00061
H31 0.00031 -0.00065 -0.00039
H32 0.00003 -0.00028 -0.00054
H33 0.00009 -0.00055 0.00295
H34 0.00017 0.00168 -0.00993
H35 0.00006 0.00022 0.00026
H36 -0.03918 -0.06993 -0.09926
H37 0.00007 0.00017 -0.00074
H38 -0.00011 -0.00004 0.00100
H39 0.00003 0.00009 0.00037
H40 0.00005 -0.00061 0.00151
H41 -0.00010 0.00033 0.00015
H42 -0.00077 -0.00025 0.00080
Sc1 0.00000 0.00540 -0.00812
Sc2 0.00013 0.00095 0.00044
Sc3 -0.00058 -0.00026 -0.00086
Sc4 -0.00232 -0.00161 -0.01027
Sc5 0.00054 -0.00142 -0.00369
Sc6 -0.00035 -0.00164 -0.00360
Sc7 -0.00003 0.00007 -0.00109
Sc8 0.00057 -0.00023 -0.00050
Sc9 0.00265 -0.00248 -0.01007
Sc10 -0.00115 0.00002 -0.00359
Sb1 -0.00080 -0.00191 -0.00027
Sb2 -0.00047 -0.00067 -0.00045
Sb3 0.00041 -0.00028 0.00041
Sb4 0.00002 -0.00089 -0.00048

H8 moved by 0.01499 0.00001 -0.00040
H1 -0.00034 -0.00009 -0.00004
H2 -0.00014 -0.00003 0.00005
H3 -0.00012 0.00001 -0.00005
H4 -0.00005 0.00035 0.00073
H5 -0.00018 -0.00003 0.00018
H6 0.00500 0.00673 0.00650
H7 0.00009 0.00004 0.00001
H8 -0.00293 0.00447 -0.02064
H9 0.00010 -0.00011 -0.00006
H10 -0.00349 0.00171 -0.00097
H11 0.00064 -0.00095 0.00127
H12 0.00029 -0.00018 -0.00001
H13 0.00145 -0.00492 0.02037
H14 0.00091 0.00015 -0.00085
H15 -0.00444 -0.00661 -0.00697
H16 0.00366 -0.00144 0.00004
H17 -0.00023 -0.00004 -0.00044
H18 -0.00028 0.00096 -0.00096
H19 -0.00061 0.00015 -0.00114
H20 -0.00003 -0.00018 -0.00012
H21 0.00005 0.00015 0.00062
H22 -0.00021 0.00007 -0.00008
H23 -0.00014 -0.00007 -0.00004
H24 0.00010 -0.00002 0.00001
H25 0.00097 0.00039 0.00066
H26 0.00005 -0.00007 0.00002
H27 0.03902 0.06882 0.09857
H28 -0.00016 -0.00003 0.00005
H29 0.00000 -0.00204 0.00955
H30 0.00024 0.00002 -0.00005
H31 0.00032 -0.00053 -0.00034
H32 0.00012 -0.00015 -0.00036
H33 0.00010 0.00011 -0.00004
H34 0.00068 0.00172 -0.01002
H35 -0.00012 0.00002 -0.00021
H36 -0.03903 -0.06985 -0.09899
H37 0.00010 0.00009 -0.00064
H38 0.00000 -0.00005 0.00002
H39 0.00012 0.00018 0.00029
H40 0.00008 -0.00023 -0.00019
H41 0.00019 0.00001 0.00011
H42 -0.00072 -0.00035 0.00072
Sc1 -0.00005 0.00140 0.00327
Sc2 -0.00019 0.00013 -0.00016
Sc3 0.00009 0.00004 -0.00015
Sc4 0.00019 0.00010 -0.00001
Sc5 -0.00039 0.00027 0.00013
Sc6 -0.00003 0.00056 -0.00042
Sc7 -0.00010 0.00005 0.00014
Sc8 -0.00007 0.00022 0.00014
Sc9 0.00004 -0.00024 -0.00014
Sc10 -0.00024 0.00007 0.00014
Sb1 -0.00013 -0.00053 0.00026
Sb2 -0.00007 0.00008 -0.00001
Sb3 -0.00007 -0.00024 0.00016
Sb4 -0.00003 -0.00008 0.00008

H8 moved by -0.01499 -0.00001 0.00040
H1 -0.00030 -0.00014 -0.00003
H2 -0.00011 -0.00004 0.00005
H3 -0.00013 0.00004 -0.00004
H4 -0.00012 0.00008 0.00077
H5 -0.00018 -0.00002 0.00016
H6 0.00482 0.00663 0.00636
H7 0.00009 0.00003 0.00003
H8 0.00141 0.00148 -0.00662
H9 0.00018 -0.00011 -0.00007
H10 -0.00347 0.00170 -0.00097
H11 0.00065 -0.00098 0.00157
H12 0.00030 -0.00015 0.00003
H13 -0.00005 -0.00188 0.00650
H14 0.00092 0.00015 -0.00084
H15 -0.00443 -0.00667 -0.00675
H16 0.00364 -0.00142 0.00006
H17 -0.00011 -0.00006 -0.00044
H18 -0.00047 0.00118 -0.00100
H19 -0.00062 0.00015 -0.00114
H20 0.00023 -0.00018 -0.00010
H21 -0.00010 -0.00001 0.00047
H22 -0.00021 0.00010 -0.00009
H23 -0.00019 -0.00006 -0.00003
H24 0.00009 -0.00006 0.00003
H25 0.00090 0.00071 0.00069
H26 -0.00002 -0.00008 0.00004
H27 0.03893 0.06927 0.09860
H28 -0.00015 -0.00004 0.00005
H29 0.00005 -0.00200 0.00938
H30 0.00018 0.00002 -0.00005
H31 0.00029 -0.00054 -0.00031
H32 -0.00005 -0.00043 -0.00075
H33 0.00010 0.00015 -0.00006
H34 -0.00032 0.00168 -0.00982
H35 -0.00013 0.00002 -0.00021
H36 -0.03929 -0.06996 -0.09935
H37 0.00012 0.00010 -0.00067
H38 -0.00006 -0.00005 0.00002
H39 -0.00008 -0.00002 0.00047
H40 0.00009 -0.00025 -0.00022
H41 -0.00026 -0.00001 0.00007
H42 -0.00092 -0.00018 0.00085
Sc1 -0.00008 0.00141 0.00328
Sc2 -0.00041 0.00015 -0.00018
Sc3 -0.00032 0.00040 0.00009
Sc4 0.00013 0.00012 0.00001
Sc5 -0.00030 0.00024 0.00002
Sc6 0.00001 0.00053 -0.00048
Sc7 0.00026 -0.00001 0.00012
Sc8 0.00030 -0.00007 -0.00006
Sc9 0.00010 -0.00025 -0.00017
Sc10 -0.00012 0.00011 0.00025
Sb1 -0.00014 -0.00054 0.00025
Sb2 -0.00030 0.00002 0.00026
Sb3 -0.00008 -0.00024 0.00016
Sb4 -0.00023 -0.00003 -0.00019

H8 moved by 0.00352 0.01458 -0.00020
H1 -0.00033 -0.00012 -0.00008
H2 -0.00012 -0.00004 0.00007
H3 -0.00013 0.00003 -0.00005
H4 -0.00003 0.00044 0.00079
H5 -0.00014 -0.00001 0.00014
H6 0.00500 0.00685 0.00648
H7 0.00009 0.00004 0.00004
H8 0.00430 -0.02690 0.10713
H9 0.00014 -0.00020 -0.00008
H10 -0.00349 0.00169 -0.00096
H11 0.00063 -0.00101 0.00159
H12 0.00029 -0.00016 0.00002
H13 -0.00475 0.02486 -0.10758
H14 0.00092 0.00015 -0.00083
H15 -0.00444 -0.00671 -0.00700
H16 0.00366 -0.00143 0.00004
H17 -0.00017 -0.00005 -0.00039
H18 -0.00048 0.00123 -0.00097
H19 -0.00062 0.00015 -0.00113
H20 0.00006 -0.00025 -0.00018
H21 0.00007 0.00013 0.00063
H22 -0.00021 0.00003 -0.00025
H23 -0.00016 -0.00007 -0.00002
H24 0.00009 -0.00004 0.00002
H25 0.00087 0.00068 0.00071
H26 -0.00002 -0.00006 0.00000
H27 0.03888 0.06921 0.09859
H28 -0.00015 -0.00004 0.00005
H29 0.00000 -0.00195 0.00948
H30 0.00020 -0.00004 -0.00008
H31 0.00030 -0.00055 -0.00030
H32 0.00018 -0.00003 -0.00024
H33 0.00010 0.00013 -0.00006
H34 0.00029 0.00167 -0.00994
H35 -0.00012 0.00002 -0.00021
H36 -0.03916 -0.07004 -0.09927
H37 0.00011 0.00011 -0.00067
H38 -0.00003 -0.00005 0.00004
H39 0.00024 0.00024 0.00026
H40 0.00009 -0.00024 -0.00019
H41 0.00001 0.00004 -0.00035
H42 -0.00087 -0.00019 0.00081
Sc1 -0.00007 0.00138 0.00322
Sc2 -0.00027 0.00003 -0.00012
Sc3 -0.00035 0.00059 0.00023
Sc4 0.00015 0.00011 -0.00003
Sc5 -0.00033 0.00032 0.00007
Sc6 -0.00001 0.00052 -0.00049
Sc7 0.00005 -0.00037 0.00030
Sc8 0.00039 0.00057 0.00031
Sc9 0.00008 -0.00024 -0.00018
Sc10 -0.00022 0.00022 0.00021
Sb1 -0.00016 -0.00054 0.00026
Sb2 -0.00020 0.00012 0.00003
Sb3 -0.00006 -0.00024 0.00018
Sb4 -0.00009 0.00001 -0.00007

H8 moved by -0.00352 -0.01458 0.00020
H1 -0.00031 -0.00012 0.00001
H2 -0.00013 -0.00003 0.00003
H3 -0.00012 0.00002 -0.00004
H4 -0.00013 -0.00001 0.00071
H5 -0.00021 -0.00003 0.00020
H6 0.00482 0.00651 0.00638
H7 0.00009 0.00002 0.00000
H8 -0.00420 0.03662 -0.13014
H9 0.00014 -0.00002 -0.00005
H10 -0.00347 0.00171 -0.00097
H11 0.00067 -0.00092 0.00125
H12 0.00030 -0.00016 0.00000
H13 0.00452 -0.03542 0.13019
H14 0.00091 0.00015 -0.00086
H15 -0.00444 -0.00658 -0.00672
H16 0.00365 -0.00142 0.00005
H17 -0.00016 -0.00005 -0.00049
H18 -0.00027 0.00092 -0.00099
H19 -0.00061 0.00016 -0.00115
H20 0.00013 -0.00011 -0.00004
H21 -0.00011 0.00002 0.00045
H22 -0.00020 0.00014 0.00007
H23 -0.00016 -0.00006 -0.00005
H24 0.00009 -0.00005 0.00002
H25 0.00100 0.00042 0.00063
H26 0.00005 -0.00010 0.00007
H27 0.03907 0.06888 0.09858
H28 -0.00016 -0.00004 0.00006
H29 0.00005 -0.00209 0.00945
H30 0.00022 0.00008 -0.00002
H31 0.00030 -0.00053 -0.00035
H32 -0.00012 -0.00055 -0.00088
H33 0.00010 0.00013 -0.00004
H34 0.00007 0.00173 -0.00991
H35 -0.00013 0.00001 -0.00021
H36 -0.03917 -0.06976 -0.09907
H37 0.00011 0.00009 -0.00064
H38 -0.00003 -0.00005 -0.00001
H39 -0.00019 -0.00009 0.00049
H40 0.00008 -0.00024 -0.00021
H41 -0.00008 -0.00003 0.00051
H42 -0.00077 -0.00033 0.00076
Sc1 -0.00006 0.00143 0.00333
Sc2 -0.00033 0.00026 -0.00023
Sc3 0.00011 -0.00015 -0.00029
Sc4 0.00018 0.00010 0.00004
Sc5 -0.00036 0.00019 0.00008
Sc6 -0.00001 0.00056 -0.00041
Sc7 0.00011 0.00040 -0.00004
Sc8 -0.00015 -0.00041 -0.00022
Sc9 0.00006 -0.00025 -0.00013
Sc10 -0.00014 -0.00003 0.00018
Sb1 -0.00012 -0.00053 0.00025
Sb2 -0.00017 -0.00002 0.00022
Sb3 -0.00009 -0.00024 0.00015
Sb4 -0.00017 -0.00012 -0.00005

H8 moved by -0.00011 0.00222 0.01483
H1 -0.00031 -0.00008 -0.00004
H2 -0.00012 -0.00004 0.00002
H3 -0.00013 0.00003 -0.00005
H4 -0.00016 0.00029 0.00079
H5 -0.00017 -0.00002 0.00015
H6 0.00489 0.00664 0.00635
H7 0.00009 0.00004 0.00002
H8 -0.01877 0.10777 -0.46698
H9 0.00016 -0.00009 -0.00011
H10 -0.00347 0.00170 -0.00096
H11 0.00061 -0.00094 0.00167
H12 0.00029 -0.00017 0.00000
H13 0.01864 -0.10904 0.46568
H14 0.00092 0.00015 -0.00086
H15 -0.00443 -0.00663 -0.00676
H16 0.00364 -0.00143 0.00005
H17 -0.00017 -0.00007 -0.00044
H18 -0.00043 0.00116 -0.00114
H19 -0.00062 0.00015 -0.00115
H20 0.00009 -0.00021 0.00010
H21 0.00011 0.00023 0.00065
H22 -0.00022 0.00006 -0.00020
H23 -0.00017 -0.00006 -0.00006
H24 0.00009 -0.00003 0.00001
H25 0.00096 0.00070 0.00076
H26 0.00001 -0.00009 0.00001
H27 0.03887 0.06898 0.09837
H28 -0.00015 -0.00003 0.00004
H29 0.00011 -0.00201 0.00955
H30 0.00019 0.00002 -0.00009
H31 0.00030 -0.00054 -0.00031
H32 0.00023 0.00001 -0.00047
H33 0.00010 0.00014 -0.00008
H34 0.00019 0.00171 -0.01003
H35 -0.00013 0.00002 -0.00021
H36 -0.03900 -0.06991 -0.09892
H37 0.00011 0.00009 -0.00066
H38 -0.00003 -0.00005 -0.00001
H39 -0.00008 -0.00012 0.00030
H40 0.00008 -0.00025 -0.00022
H41 -0.00005 -0.00010 0.00054
H42 -0.00094 -0.00020 0.00090
Sc1 -0.00007 0.00143 0.00331
Sc2 -0.00028 0.00011 -0.00013
Sc3 -0.00044 0.00036 -0.00049
Sc4 0.00015 0.00007 0.00002
Sc5 -0.00033 0.00027 0.00024
Sc6 0.00000 0.00057 -0.00040
Sc7 0.00007 -0.00014 0.00059
Sc8 0.00040 0.00019 -0.00048
Sc9 0.00008 -0.00027 -0.00014
Sc10 -0.00019 0.00019 0.00035
Sb1 -0.00013 -0.00054 0.00024
Sb2 -0.00025 0.00012 0.00033
Sb3 -0.00010 -0.00025 0.00020
Sb4 -0.00007 0.00009 0.00017

H8 moved by 0.00011 -0.00222 -0.01483
H1 -0.00032 -0.00016 -0.00003
H2 -0.00013 -0.00003 0.00007
H3 -0.00012 0.00002 -0.00004
H4 -0.00002 0.00014 0.00071
H5 -0.00018 -0.00003 0.00019
H6 0.00493 0.00672 0.00652
H7 0.00009 0.00003 0.00002
H8 0.02053 -0.12147 0.48924
H9 0.00012 -0.00013 -0.00003
H10 -0.00349 0.00171 -0.00098
H11 0.00068 -0.00098 0.00118
H12 0.00030 -0.00016 0.00002
H13 -0.02053 0.12190 -0.48837
H14 0.00092 0.00015 -0.00083
H15 -0.00445 -0.00666 -0.00697
H16 0.00366 -0.00143 0.00005
H17 -0.00016 -0.00004 -0.00044
H18 -0.00033 0.00098 -0.00082
H19 -0.00061 0.00015 -0.00113
H20 0.00011 -0.00015 -0.00031
H21 -0.00015 -0.00009 0.00043
H22 -0.00019 0.00010 0.00002
H23 -0.00016 -0.00007 -0.00001
H24 0.00009 -0.00005 0.00002
H25 0.00090 0.00040 0.00059
H26 0.00002 -0.00007 0.00005
H27 0.03909 0.06911 0.09880
H28 -0.00016 -0.00005 0.00006
H29 -0.00007 -0.00202 0.00938
H30 0.00023 0.00001 -0.00002
H31 0.00031 -0.00054 -0.00033
H32 -0.00016 -0.00058 -0.00064
H33 0.00010 0.00012 -0.00002
H34 0.00016 0.00169 -0.00982
H35 -0.00013 0.00001 -0.00021
H36 -0.03932 -0.06989 -0.09942
H37 0.00011 0.00010 -0.00064
H38 -0.00003 -0.00004 0.00005
H39 0.00013 0.00028 0.00045
H40 0.00008 -0.00023 -0.00019
H41 -0.00003 0.00010 -0.00036
H42 -0.00070 -0.00033 0.00067
Sc1 -0.00006 0.00138 0.00324
Sc2 -0.00031 0.00017 -0.00021
Sc3 0.00018 0.00009 0.00043
Sc4 0.00017 0.00014 -0.00001
Sc5 -0.00036 0.00024 -0.00008
Sc6 -0.00002 0.00051 -0.00050
Sc7 0.00009 0.00017 -0.00031
Sc8 -0.00015 -0.00003 0.00055
Sc9 0.00006 -0.00022 -0.00016
Sc10 -0.00017 0.00000 0.00005
Sb1 -0.00015 -0.00053 0.00027
Sb2 -0.00012 -0.00002 -0.00007
Sb3 -0.00005 -0.00023 0.00012
Sb4 -0.00020 -0.00020 -0.00028

H9 moved by 0.01499 0.00001 -0.00040
H1 0.00767 0.00346 0.00446
H2 -0.00039 0.00000 0.00011
H3 -0.00004 -0.00012 -0.00010
H4 -0.00023 0.00034 0.00066
H5 0.00005 -0.00016 -0.00006
H6 0.00491 0.00668 0.00643
H7 0.00002 0.00013 -0.00011
H8 -0.00044 0.00175 -0.00845
H9 -0.11644 0.00182 0.00373
H10 -0.00347 0.00170 -0.00096
H11 0.00064 -0.00096 0.00142
H12 0.00033 -0.00089 -0.00141
H13 0.00038 -0.00216 0.00824
H14 0.00089 0.00028 -0.00070
H15 -0.00444 -0.00664 -0.00686
H16 0.00366 -0.00142 0.00004
H17 -0.00117 0.00013 -0.00040
H18 -0.00037 0.00107 -0.00098
H19 -0.00060 0.00006 -0.00126
H20 0.00018 -0.00017 0.00078
H21 0.00016 0.00002 0.00048
H22 0.00851 -0.00366 -0.00368
H23 0.00256 -0.00006 0.00010
H24 0.00023 0.00070 -0.00011
H25 0.00087 0.00047 0.00064
H26 0.00119 0.00000 -0.00005
H27 0.03897 0.06904 0.09859
H28 -0.00062 0.00023 0.00006
H29 -0.00001 -0.00200 0.00948
H30 0.00516 0.00011 -0.00017
H31 0.00030 -0.00054 -0.00032
H32 0.00004 -0.00027 -0.00051
H33 -0.00025 -0.00083 0.00017
H34 0.00021 0.00168 -0.00993
H35 -0.00015 -0.00008 -0.00019
H36 -0.03916 -0.06990 -0.09917
H37 0.00011 0.00010 -0.00065
H38 0.00392 -0.00014 0.00006
H39 0.00002 0.00006 0.00036
H40 0.00034 0.00046 0.00121
H41 0.00031 -0.00031 -0.00083
H42 -0.00085 -0.00031 0.00102
Sc1 0.00088 0.00144 0.00328
Sc2 -0.00025 -0.00086 -0.00018
Sc3 0.01019 -0.00001 -0.00145
Sc4 0.00067 0.00000 0.00009
Sc5 0.03836 -0.01285 -0.01861
Sc6 -0.00085 0.00049 -0.00054
Sc7 0.00069 0.00041 -0.00018
Sc8 -0.00091 0.00042 0.00127
Sc9 -0.00008 -0.00005 -0.00009
Sc10 0.03811 0.01201 0.01534
Sb1 -0.00016 -0.00058 0.00039
Sb2 0.00038 -0.00088 0.00067
Sb3 -0.00012 -0.00017 -0.00003
Sb4 0.00010 0.00094 -0.00110

H9 moved by -0.01499 -0.00001 0.00040
H1 -0.00834 -0.00373 -0.00453
H2 0.00013 -0.00014 -0.00016
H3 -0.00020 0.00017 0.00000
H4 0.00006 0.00008 0.00084
H5 -0.00041 0.00017 0.00039
H6 0.00491 0.00668 0.00643
H7 0.00016 -0.00007 0.00014
H8 -0.00037 0.00173 -0.00849
H9 0.11668 -0.00423 -0.00709
H10 -0.00349 0.00171 -0.00097
H11 0.00065 -0.00096 0.00143
H12 0.00029 0.00057 0.00144
H13 0.00030 -0.00214 0.00828
H14 0.00094 0.00002 -0.00099
H15 -0.00444 -0.00665 -0.00686
H16 0.00365 -0.00144 0.00005
H17 0.00084 -0.00031 -0.00056
H18 -0.00038 0.00107 -0.00098
H19 -0.00062 0.00024 -0.00101
H20 0.00004 -0.00019 -0.00099
H21 -0.00021 0.00012 0.00061
H22 -0.00889 0.00380 0.00351
H23 -0.00288 -0.00011 -0.00013
H24 -0.00003 -0.00081 0.00013
H25 0.00098 0.00061 0.00073
H26 -0.00116 -0.00016 0.00011
H27 0.03898 0.06904 0.09859
H28 0.00031 -0.00030 0.00003
H29 0.00005 -0.00204 0.00946
H30 -0.00474 -0.00010 0.00000
H31 0.00031 -0.00054 -0.00033
H32 0.00003 -0.00031 -0.00059
H33 0.00042 0.00107 -0.00026
H34 0.00015 0.00171 -0.00992
H35 -0.00010 0.00011 -0.00023
H36 -0.03917 -0.06990 -0.09917
H37 0.00011 0.00010 -0.00066
H38 -0.00397 0.00011 -0.00007
H39 0.00003 0.00010 0.00040
H40 -0.00019 -0.00094 -0.00161
H41 -0.00040 0.00032 0.00101
H42 -0.00077 -0.00021 0.00056
Sc1 -0.00101 0.00138 0.00327
Sc2 -0.00038 0.00107 -0.00011
Sc3 -0.01044 0.00068 0.00176
Sc4 -0.00035 0.00020 -0.00009
Sc5 -0.04157 0.01457 0.02043
Sc6 0.00083 0.00058 -0.00037
Sc7 -0.00050 -0.00044 0.00048
Sc8 0.00114 -0.00026 -0.00123
Sc9 0.00021 -0.00042 -0.00021
Sc10 -0.03593 -0.01072 -0.01350
Sb1 -0.00012 -0.00049 0.00012
Sb2 -0.00071 0.00095 -0.00042
Sb3 -0.00004 -0.00031 0.00035
Sb4 -0.00040 -0.00107 0.00099

H9 moved by 0.00352 0.01458 -0.00020
H1 0.00622 0.00198 0.00386
H2 -0.00005 -0.00146 -0.00144
H3 -0.00015 0.00014 -0.00029
H4 -0.00026 0.00022 0.00061
H5 0.00043 0.00126 0.00036
H6 0.00490 0.00666 0.00642
H7 0.00016 0.00018 -0.00045
H8 -0.00041 0.00166 -0.00843
H9 -0.02583 -0.04250 -0.03777
H10 -0.00350 0.00171 -0.00095
H11 0.00064 -0.00096 0.00144
H12 0.00005 -0.00004 0.00014
H13 0.00035 -0.00208 0.00822
H14 0.00084 0.00032 -0.00076
H15 -0.00443 -0.00663 -0.00685
H16 0.00367 -0.00143 0.00006
H17 -0.00031 0.00355 0.00252
H18 -0.00038 0.00108 -0.00099
H19 -0.00051 0.00021 -0.00110
H20 0.00070 0.00027 0.00085
H21 0.00016 0.00008 0.00058
H22 -0.00471 0.00051 0.00195
H23 0.00062 -0.00143 0.00215
H24 0.00155 -0.00049 -0.00084
H25 0.00019 -0.00020 0.00139
H26 0.00055 0.00056 -0.00030
H27 0.03897 0.06903 0.09858
H28 -0.00020 0.00059 -0.00040
H29 0.00001 -0.00193 0.00942
H30 0.00127 -0.00086 -0.00136
H31 0.00031 -0.00053 -0.00032
H32 0.00004 -0.00026 -0.00045
H33 -0.00053 -0.00058 0.00027
H34 0.00018 0.00163 -0.00991
H35 -0.00018 -0.00007 -0.00034
H36 -0.03915 -0.06989 -0.09917
H37 0.00011 0.00011 -0.00064
H38 0.00090 0.00022 -0.00057
H39 0.00001 0.00003 0.00032
H40 0.00033 0.00019 0.00065
H41 -0.00064 0.00101 0.00038
H42 -0.00026 -0.00024 0.00196
Sc1 0.00021 0.00223 0.00339
Sc2 -0.00057 0.00033 0.00241
Sc3 0.00358 0.01224 0.01296
Sc4 0.00058 0.00003 0.00097
Sc5 -0.00291 0.00773 0.00513
Sc6 -0.00022 -0.00005 -0.00096
Sc7 -0.00071 -0.00184 0.00161
Sc8 0.00028 0.00180 -0.00031
Sc9 -0.00047 0.00045 0.00035
Sc10 0.01911 0.01283 0.01200
Sb1 -0.00001 -0.00056 -0.00005
Sb2 -0.00185 0.00168 -0.00270
Sb3 -0.00013 -0.00027 -0.00005
Sb4 0.00145 0.00185 -0.00354

H9 moved by -0.00352 -0.01458 0.00020
H1 -0.00689 -0.00218 -0.00397
H2 -0.00020 0.00137 0.00145
H3 -0.00010 -0.00009 0.00020
H4 0.00009 0.00021 0.00090
H5 -0.00080 -0.00134 -0.00010
H6 0.00492 0.00670 0.00644
H7 0.00002 -0.00011 0.00049
H8 -0.00040 0.00183 -0.00851
H9 0.02516 0.04233 0.03778
H10 -0.00346 0.00170 -0.00098
H11 0.00065 -0.00096 0.00141
H12 0.00054 -0.00028 -0.00013
H13 0.00033 -0.00221 0.00830
H14 0.00099 -0.00001 -0.00094
H15 -0.00445 -0.00666 -0.00687
H16 0.00364 -0.00142 0.00003
H17 -0.00002 -0.00359 -0.00331
H18 -0.00037 0.00107 -0.00097
H19 -0.00072 0.00009 -0.00118
H20 -0.00051 -0.00064 -0.00108
H21 -0.00021 0.00006 0.00051
H22 0.00425 -0.00027 -0.00211
H23 -0.00091 0.00129 -0.00219
H24 -0.00142 0.00042 0.00090
H25 0.00169 0.00131 -0.00005
H26 -0.00052 -0.00071 0.00036
H27 0.03899 0.06906 0.09859
H28 -0.00011 -0.00068 0.00050
H29 0.00003 -0.00211 0.00951
H30 -0.00084 0.00090 0.00124
H31 0.00030 -0.00055 -0.00032
H32 0.00003 -0.00031 -0.00066
H33 0.00075 0.00083 -0.00035
H34 0.00017 0.00177 -0.00994
H35 -0.00007 0.00011 -0.00008
H36 -0.03917 -0.06992 -0.09917
H37 0.00011 0.00009 -0.00067
H38 -0.00096 -0.00032 0.00061
H39 0.00003 0.00013 0.00043
H40 -0.00016 -0.00066 -0.00104
H41 0.00058 -0.00102 -0.00021
H42 -0.00139 -0.00029 -0.00042
Sc1 -0.00033 0.00060 0.00318
Sc2 -0.00001 0.00002 -0.00273
Sc3 -0.00380 -0.01175 -0.01330
Sc4 -0.00025 0.00018 -0.00099
Sc5 0.00250 -0.00745 -0.00509
Sc6 0.00019 0.00113 0.00005
Sc7 0.00086 0.00188 -0.00134
Sc8 -0.00004 -0.00165 0.00038
Sc9 0.00060 -0.00094 -0.00067
Sc10 -0.01879 -0.01268 -0.01122
Sb1 -0.00027 -0.00051 0.00055
Sb2 0.00147 -0.00158 0.00296
Sb3 -0.00002 -0.00021 0.00037
Sb4 -0.00169 -0.00195 0.00342

H9 moved by -0.00011 0.00222 0.01483
H1 0.00249 0.00172 -0.00019
H2 -0.00014 0.00351 0.00852
H3 0.00003 -0.00029 -0.00127
H4 -0.00027 0.00023 0.00054
H5 -0.00002 0.00192 -0.00222
H6 0.00487 0.00662 0.00637
H7 0.00008 0.00026 -0.00068
H8 -0.00040 0.00171 -0.00850
H9 0.00443 -0.04652 -0.09582
H10 -0.00349 0.00171 -0.00097
H11 0.00066 -0.00099 0.00147
H12 -0.00049 0.00028 0.00077
H13 0.00033 -0.00212 0.00826
H14 0.00096 0.00067 -0.00082
H15 -0.00441 -0.00659 -0.00681
H16 0.00366 -0.00142 0.00007
H17 -0.00009 0.00265 0.00058
H18 -0.00039 0.00111 -0.00102
H19 -0.00066 0.00066 -0.00114
H20 0.00204 0.00022 0.00030
H21 0.00018 0.00003 0.00055
H22 -0.00398 0.00241 -0.00033
H23 -0.00021 -0.00110 0.00080
H24 -0.00060 -0.00041 -0.00030
H25 -0.00024 -0.00056 0.00164
H26 0.00005 0.00067 -0.00084
H27 0.03895 0.06898 0.09853
H28 -0.00029 -0.00051 -0.00159
H29 0.00003 -0.00197 0.00950
H30 -0.00011 -0.00118 -0.00211
H31 0.00031 -0.00055 -0.00031
H32 0.00003 -0.00033 -0.00053
H33 0.00053 -0.00006 -0.00026
H34 0.00017 0.00165 -0.00993
H35 -0.00009 0.00020 -0.00038
H36 -0.03914 -0.06984 -0.09911
H37 0.00012 0.00014 -0.00063
H38 -0.00045 0.00465 -0.00257
H39 0.00002 0.00008 0.00032
H40 0.00088 0.00029 0.00056
H41 -0.00140 0.00130 -0.00022
H42 0.00011 -0.00012 0.00226
Sc1 -0.00005 0.00039 0.00394
Sc2 -0.00102 -0.00175 0.00516
Sc3 0.00089 0.01950 0.04256
Sc4 0.00022 0.00208 -0.00031
Sc5 -0.01732 0.01014 0.02157
Sc6 -0.00006 0.00028 -0.00096
Sc7 0.00043 -0.00292 0.00459
Sc8 0.00021 0.00200 0.00221
Sc9 0.00008 0.00003 0.00060
Sc10 0.01305 0.00790 0.01785
Sb1 -0.00006 -0.00072 0.00075
Sb2 0.00203 -0.00243 -0.00031
Sb3 -0.00016 -0.00057 0.00049
Sb4 -0.00230 -0.00304 -0.00066

H9 moved by 0.00011 -0.00222 -0.01483
H1 -0.00301 -0.00191 0.00022
H2 -0.00012 -0.00354 -0.00826
H3 -0.00028 0.00035 0.00119
H4 0.00010 0.00019 0.00096
H5 -0.00033 -0.00200 0.00264
H6 0.00495 0.00674 0.00649
H7 0.00010 -0.00019 0.00072
H8 -0.00041 0.00177 -0.00844
H9 -0.00374 0.04751 0.09896
H10 -0.00347 0.00170 -0.00097
H11 0.00063 -0.00093 0.00138
H12 0.00107 -0.00060 -0.00075
H13 0.00035 -0.00218 0.00826
H14 0.00087 -0.00036 -0.00087
H15 -0.00447 -0.00670 -0.00692
H16 0.00365 -0.00144 0.00002
H17 -0.00024 -0.00277 -0.00149
H18 -0.00036 0.00103 -0.00094
H19 -0.00058 -0.00034 -0.00114
H20 -0.00192 -0.00057 -0.00050
H21 -0.00023 0.00011 0.00054
H22 0.00343 -0.00220 0.00022
H23 -0.00012 0.00099 -0.00090
H24 0.00079 0.00034 0.00035
H25 0.00213 0.00167 -0.00031
H26 -0.00002 -0.00082 0.00091
H27 0.03900 0.06911 0.09864
H28 -0.00002 0.00043 0.00171
H29 0.00001 -0.00207 0.00944
H30 0.00052 0.00121 0.00202
H31 0.00030 -0.00053 -0.00033
H32 0.00004 -0.00025 -0.00058
H33 -0.00034 0.00033 0.00016
H34 0.00018 0.00175 -0.00992
H35 -0.00017 -0.00016 -0.00004
H36 -0.03918 -0.06997 -0.09923
H37 0.00010 0.00006 -0.00068
H38 0.00038 -0.00475 0.00261
H39 0.00002 0.00008 0.00043
H40 -0.00071 -0.00077 -0.00096
H41 0.00136 -0.00131 0.00041
H42 -0.00177 -0.00041 -0.00073
Sc1 -0.00007 0.00243 0.00269
Sc2 0.00045 0.00206 -0.00556
Sc3 -0.00122 -0.02084 -0.04643
Sc4 0.00011 -0.00187 0.00032
Sc5 0.01584 -0.00940 -0.02133
Sc6 0.00004 0.00082 0.00006
Sc7 -0.00032 0.00299 -0.00436
Sc8 0.00004 -0.00188 -0.00219
Sc9 0.00006 -0.00054 -0.00090
Sc10 -0.01288 -0.00757 -0.01747
Sb1 -0.00022 -0.00035 -0.00023
Sb2 -0.00239 0.00253 0.00062
Sb3 0.00002 0.00008 -0.00016
Sb4 0.00203 0.00294 0.00059

H10 moved by 0.01499 0.00001 -0.00040
H1 -0.00031 -0.00015 -0.00007
H2 -0.00018 -0.00008 0.00013
H3 -0.00009 0.00002 0.00002
H4 -0.00009 0.00021 0.00075
H5 -0.00017 -0.00003 0.00019
H6 0.00494 0.00670 0.00644
H7 0.00029 -0.00011 0.00016
H8 -0.00041 0.00174 -0.00846
H9 0.00015 -0.00013 -0.00007
H10 -0.36684 0.17023 -0.05909
H11 0.00077 -0.00088 0.00159
H12 0.00085 -0.00031 -0.00012
H13 0.00035 -0.00215 0.00825
H14 0.00253 -0.00004 0.00159
H15 -0.00452 -0.00673 -0.00673
H16 0.35931 -0.17372 0.04868
H17 -0.00014 -0.00003 -0.00039
H18 -0.00038 0.00115 -0.00092
H19 0.00154 0.00035 -0.00323
H20 0.00011 -0.00018 -0.00012
H21 -0.00002 0.00007 0.00055
H22 -0.00020 0.00010 -0.00005
H23 -0.00026 -0.00075 -0.00038
H24 0.00014 -0.00009 0.00008
H25 0.00092 0.00054 0.00068
H26 0.00001 -0.00009 0.00005
H27 0.03893 0.06898 0.09851
H28 -0.00014 0.00000 0.00011
H29 0.00001 -0.00201 0.00946
H30 0.00021 0.00002 -0.00015
H31 0.00029 -0.00079 -0.00020
H32 0.00001 -0.00027 -0.00055
H33 0.00009 0.00007 -0.00003
H34 0.00019 0.00169 -0.00992
H35 -0.00012 0.00071 -0.00033
H36 -0.03917 -0.06980 -0.09915
H37 -0.00015 0.00045 -0.00064
H38 -0.00008 -0.00005 -0.00007
H39 0.00007 0.00006 0.00035
H40 -0.00051 -0.00005 0.00013
H41 -0.00004 0.00000 0.00010
H42 -0.00081 -0.00026 0.00078
Sc1 -0.00007 0.00159 0.00268
Sc2 -0.00027 0.00014 -0.00029
Sc3 -0.00014 0.00021 -0.00003
Sc4 0.00087 0.00045 -0.00069
Sc5 -0.00060 0.00040 0.00022
Sc6 0.00344 0.00359 0.00786
Sc7 0.00005 -0.00005 0.00016
Sc8 0.00014 0.00008 0.00003
Sc9 -0.00033 0.00031 -0.00067
Sc10 -0.00005 -0.00007 0.00009
Sb1 0.00035 -0.00119 0.00155
Sb2 -0.00015 0.00006 0.00013
Sb3 -0.00014 0.00011 0.00110
Sb4 -0.00015 -0.00006 -0.00006

H10 moved by -0.01499 -0.00001 0.00040
H1 -0.00032 -0.00009 0.00001
H2 -0.00007 0.00000 -0.00004
H3 -0.00016 0.00003 -0.00010
H4 -0.00008 0.00022 0.00076
H5 -0.00018 -0.00001 0.00016
H6 0.00488 0.00667 0.00643
H7 -0.00011 0.00017 -0.00012
H8 -0.00039 0.00174 -0.00848
H9 0.00013 -0.00009 -0.00006
H10 0.38728 -0.18865 0.06351
H11 0.00052 -0.00103 0.00126
H12 -0.00025 -0.00001 0.00016
H13 0.00033 -0.00215 0.00828
H14 -0.00072 0.00036 -0.00332
H15 -0.00436 -0.00656 -0.00700
H16 -0.37954 0.19249 -0.05529
H17 -0.00019 -0.00007 -0.00048
H18 -0.00038 0.00099 -0.00104
H19 -0.00275 -0.00003 0.00095
H20 0.00009 -0.00018 -0.00010
H21 -0.00002 0.00007 0.00054
H22 -0.00021 0.00007 -0.00012
H23 -0.00007 0.00061 0.00032
H24 0.00004 0.00000 -0.00004
H25 0.00094 0.00056 0.00067
H26 0.00002 -0.00007 0.00001
H27 0.03903 0.06910 0.09867
H28 -0.00017 -0.00008 -0.00001
H29 0.00004 -0.00202 0.00948
H30 0.00021 0.00002 0.00005
H31 0.00032 -0.00028 -0.00044
H32 0.00006 -0.00031 -0.00056
H33 0.00010 0.00019 -0.00007
H34 0.00017 0.00171 -0.00993
H35 -0.00012 -0.00067 -0.00009
H36 -0.03915 -0.07000 -0.09919
H37 0.00036 -0.00025 -0.00067
H38 0.00002 -0.00005 0.00011
H39 -0.00002 0.00010 0.00040
H40 0.00066 -0.00044 -0.00053
H41 -0.00004 0.00000 0.00007
H42 -0.00083 -0.00027 0.00079
Sc1 -0.00003 0.00124 0.00387
Sc2 -0.00033 0.00014 -0.00007
Sc3 -0.00010 0.00023 -0.00003
Sc4 -0.00053 -0.00025 0.00068
Sc5 -0.00009 0.00011 -0.00008
Sc6 -0.00335 -0.00239 -0.00847
Sc7 0.00010 0.00009 0.00009
Sc8 0.00010 0.00007 0.00005
Sc9 0.00045 -0.00079 0.00034
Sc10 -0.00031 0.00026 0.00029
Sb1 -0.00063 0.00014 -0.00095
Sb2 -0.00021 0.00003 0.00013
Sb3 0.00000 -0.00060 -0.00075
Sb4 -0.00012 -0.00006 -0.00005

H10 moved by 0.00352 0.01458 -0.00020
H1 -0.00031 -0.00011 -0.00003
H2 -0.00008 -0.00003 -0.00001
H3 -0.00017 0.00000 -0.00004
H4 -0.00009 0.00021 0.00074
H5 -0.00018 -0.00002 0.00017
H6 0.00506 0.00693 0.00620
H7 -0.00002 0.00001 0.00002
H8 -0.00040 0.00173 -0.00847
H9 0.00014 -0.00011 -0.00006
H10 0.08096 -0.04275 0.00575
H11 0.00071 -0.00100 0.00138
H12 -0.00019 -0.00004 0.00025
H13 0.00034 -0.00214 0.00826
H14 0.00002 0.00001 -0.00159
H15 -0.00447 -0.00660 -0.00692
H16 -0.08493 0.03947 -0.00713
H17 -0.00020 -0.00007 -0.00044
H18 -0.00035 0.00133 -0.00078
H19 -0.00036 -0.00019 -0.00128
H20 0.00010 -0.00019 -0.00011
H21 -0.00002 0.00007 0.00055
H22 -0.00021 0.00008 -0.00011
H23 -0.00014 0.00011 0.00001
H24 0.00009 -0.00009 0.00001
H25 0.00093 0.00055 0.00067
H26 0.00001 -0.00008 0.00003
H27 0.03894 0.06907 0.09857
H28 -0.00017 -0.00005 0.00002
H29 0.00002 -0.00200 0.00946
H30 0.00022 0.00003 -0.00002
H31 0.00015 -0.00061 -0.00027
H32 0.00002 -0.00028 -0.00056
H33 0.00009 0.00012 -0.00006
H34 0.00018 0.00168 -0.00992
H35 0.00002 -0.00011 0.00022
H36 -0.03912 -0.06992 -0.09916
H37 0.00017 0.00029 -0.00068
H38 -0.00005 -0.00004 0.00010
H39 0.00004 0.00007 0.00039
H40 0.00034 -0.00031 -0.00021
H41 -0.00003 -0.00001 0.00008
H42 -0.00082 -0.00027 0.00078
Sc1 0.00077 0.00150 0.00382
Sc2 -0.00031 0.00015 -0.00017
Sc3 -0.00011 0.00023 -0.00002
Sc4 -0.00024 0.00023 0.00003
Sc5 -0.00032 0.00014 0.00008
Sc6 0.00213 0.00044 0.00066
Sc7 0.00005 0.00009 0.00008
Sc8 0.00012 0.00008 0.00004
Sc9 0.00070 0.00016 -0.00069
Sc10 -0.00022 0.00009 0.00030
Sb1 0.00008 0.00005 -0.00037
Sb2 -0.00021 0.00004 0.00014
Sb3 0.00145 0.00206 0.00030
Sb4 -0.00012 -0.00005 -0.00003

H10 moved by -0.00352 -0.01458 0.00020
H1 -0.00032 -0.00013 -0.00004
H2 -0.00017 -0.00005 0.00011
H3 -0.00008 0.00006 -0.00005
H4 -0.00008 0.00021 0.00076
H5 -0.00018 -0.00003 0.00017
H6 0.00476 0.00642 0.00668
H7 0.00020 0.00006 0.00002
H8 -0.00040 0.00175 -0.00847
H9 0.00014 -0.00011 -0.00007
H10 -0.09206 0.05235 -0.00862
H11 0.00058 -0.00093 0.00146
H12 0.00079 -0.00028 -0.00023
H13 0.00034 -0.00216 0.00826
H14 0.00182 0.00029 -0.00009
H15 -0.00440 -0.00669 -0.00680
H16 0.09637 -0.04863 0.00804
H17 -0.00013 -0.00004 -0.00044
H18 -0.00041 0.00083 -0.00118
H19 -0.00086 0.00052 -0.00101
H20 0.00010 -0.00017 -0.00011
H21 -0.00003 0.00007 0.00053
H22 -0.00020 0.00009 -0.00006
H23 -0.00018 -0.00025 -0.00008
H24 0.00009 0.00001 0.00003
H25 0.00093 0.00055 0.00068
H26 0.00002 -0.00008 0.00003
H27 0.03901 0.06901 0.09861
H28 -0.00014 -0.00002 0.00009
H29 0.00002 -0.00204 0.00947
H30 0.00020 0.00001 -0.00008
H31 0.00045 -0.00046 -0.00037
H32 0.00005 -0.00030 -0.00055
H33 0.00011 0.00013 -0.00003
H34 0.00018 0.00171 -0.00993
H35 -0.00027 0.00016 -0.00065
H36 -0.03920 -0.06989 -0.09918
H37 0.00005 -0.00009 -0.00063
H38 -0.00001 -0.00006 -0.00007
H39 0.00001 0.00009 0.00036
H40 -0.00019 -0.00017 -0.00021
H41 -0.00004 0.00001 0.00009
H42 -0.00082 -0.00026 0.00078
Sc1 -0.00089 0.00130 0.00270
Sc2 -0.00029 0.00013 -0.00017
Sc3 -0.00013 0.00022 -0.00003
Sc4 0.00056 -0.00002 -0.00004
Sc5 -0.00037 0.00037 0.00006
Sc6 -0.00211 0.00075 -0.00144
Sc7 0.00010 -0.00006 0.00017
Sc8 0.00012 0.00007 0.00004
Sc9 -0.00057 -0.00066 0.00038
Sc10 -0.00014 0.00010 0.00009
Sb1 -0.00038 -0.00112 0.00091
Sb2 -0.00015 0.00005 0.00012
Sb3 -0.00163 -0.00255 0.00004
Sb4 -0.00015 -0.00007 -0.00007

H10 moved by -0.00011 0.00222 0.01483
H1 -0.00033 -0.00009 -0.00002
H2 -0.00011 -0.00007 -0.00001
H3 -0.00013 0.00001 -0.00011
H4 -0.00008 0.00021 0.00075
H5 -0.00017 -0.00001 0.00015
H6 0.00494 0.00651 0.00675
H7 0.00020 0.00009 -0.00007
H8 -0.00040 0.00174 -0.00846
H9 0.00015 -0.00010 -0.00007
H10 -0.03939 0.01048 -0.03399
H11 0.00080 -0.00084 0.00161
H12 -0.00003 -0.00025 0.00004
H13 0.00034 -0.00216 0.00825
H14 0.00230 0.00001 0.00059
H15 -0.00455 -0.00697 -0.00646
H16 0.03100 -0.00932 0.01862
H17 -0.00018 -0.00007 -0.00048
H18 -0.00035 0.00116 -0.00087
H19 -0.00096 0.00049 -0.00087
H20 0.00010 -0.00018 -0.00011
H21 -0.00003 0.00007 0.00053
H22 -0.00019 0.00010 -0.00010
H23 -0.00022 0.00069 0.00025
H24 0.00008 0.00001 -0.00001
H25 0.00093 0.00055 0.00068
H26 0.00001 -0.00006 0.00001
H27 0.03896 0.06897 0.09851
H28 -0.00016 -0.00003 -0.00001
H29 0.00002 -0.00203 0.00946
H30 0.00020 0.00003 0.00007
H31 0.00029 -0.00049 -0.00036
H32 0.00002 -0.00030 -0.00051
H33 0.00010 0.00016 -0.00014
H34 0.00017 0.00171 -0.00992
H35 -0.00023 -0.00054 -0.00017
H36 -0.03920 -0.06981 -0.09912
H37 -0.00001 0.00003 -0.00065
H38 -0.00004 -0.00001 0.00017
H39 0.00007 0.00008 0.00029
H40 0.00019 -0.00024 -0.00029
H41 -0.00004 0.00001 0.00007
H42 -0.00082 -0.00026 0.00077
Sc1 -0.00028 0.00132 0.00373
Sc2 -0.00030 0.00012 -0.00005
Sc3 -0.00012 0.00024 0.00000
Sc4 -0.00002 0.00040 0.00027
Sc5 -0.00018 0.00025 0.00005
Sc6 0.00720 -0.00016 0.01061
Sc7 0.00006 0.00010 0.00013
Sc8 0.00011 0.00006 0.00003
Sc9 0.00040 -0.00091 0.00069
Sc10 -0.00038 0.00006 0.00021
Sb1 0.00038 -0.00088 -0.00038
Sb2 -0.00021 0.00004 0.00011
Sb3 0.00020 0.00015 -0.00009
Sb4 -0.00012 -0.00006 -0.00006

H10 moved by 0.00011 -0.00222 -0.01483
H1 -0.00031 -0.00014 -0.00005
H2 -0.00015 -0.00001 0.00011
H3 -0.00012 0.00004 0.00002
H4 -0.00009 0.00021 0.00075
H5 -0.00018 -0.00003 0.00019
H6 0.00488 0.00684 0.00611
H7 -0.00002 -0.00003 0.00011
H8 -0.00040 0.00174 -0.00847
H9 0.00013 -0.00013 -0.00007
H10 0.02473 -0.00293 0.03109
H11 0.00050 -0.00108 0.00125
H12 0.00064 -0.00007 -0.00002
H13 0.00034 -0.00214 0.00827
H14 -0.00045 0.00029 -0.00227
H15 -0.00432 -0.00633 -0.00724
H16 -0.01566 0.00260 -0.01646
H17 -0.00015 -0.00003 -0.00039
H18 -0.00040 0.00099 -0.00110
H19 -0.00029 -0.00020 -0.00140
H20 0.00010 -0.00018 -0.00011
H21 -0.00002 0.00007 0.00055
H22 -0.00022 0.00007 -0.00008
H23 -0.00011 -0.00084 -0.00032
H24 0.00011 -0.00010 0.00005
H25 0.00094 0.00055 0.00067
H26 0.00002 -0.00009 0.00005
H27 0.03900 0.06912 0.09866
H28 -0.00015 -0.00005 0.00011
H29 0.00002 -0.00201 0.00947
H30 0.00022 0.00000 -0.00017
H31 0.00032 -0.00059 -0.00028
H32 0.00005 -0.00028 -0.00060
H33 0.00009 0.00011 0.00004
H34 0.00018 0.00169 -0.00993
H35 -0.00002 0.00059 -0.00025
H36 -0.03913 -0.06999 -0.09922
H37 0.00023 0.00017 -0.00066
H38 -0.00002 -0.00008 -0.00014
H39 -0.00002 0.00008 0.00046
H40 -0.00003 -0.00024 -0.00010
H41 -0.00004 -0.00001 0.00010
H42 -0.00083 -0.00027 0.00079
Sc1 0.00013 0.00148 0.00282
Sc2 -0.00030 0.00016 -0.00029
Sc3 -0.00013 0.00021 -0.00004
Sc4 0.00035 -0.00019 -0.00028
Sc5 -0.00052 0.00026 0.00011
Sc6 -0.00755 0.00098 -0.01267
Sc7 0.00010 -0.00007 0.00013
Sc8 0.00012 0.00009 0.00007
Sc9 -0.00027 0.00043 -0.00101
Sc10 0.00003 0.00013 0.00018
Sb1 -0.00066 -0.00018 0.00090
Sb2 -0.00016 0.00006 0.00015
Sb3 -0.00035 -0.00063 0.00044
Sb4 -0.00015 -0.00005 -0.00005

H11 moved by 0.01499 0.00001 -0.00040
H1 -0.00031 -0.00012 -0.00003
H2 -0.00007 -0.00003 0.00007
H3 -0.00013 0.00003 -0.00004
H4 -0.00011 0.00024 0.00075
H5 -0.00018 -0.00002 0.00018
H6 0.00494 0.00659 0.00645
H7 0.00009 0.00004 0.00003
H8 -0.00040 0.00171 -0.00851
H9 0.00014 -0.00011 -0.00006
H10 -0.00336 0.00174 -0.00083
H11 -0.04839 0.07819 -0.11822
H12 0.00030 -0.00014 0.00000
H13 0.00042 -0.00218 0.00822
H14 0.00093 0.00015 -0.00085
H15 -0.00438 -0.00648 -0.00686
H16 0.00357 -0.00145 0.00000
H17 -0.00014 -0.00006 -0.00043
H18 0.04789 -0.07785 0.11830
H19 -0.00064 0.00014 -0.00116
H20 0.00013 -0.00018 -0.00010
H21 0.00002 0.00006 0.00056
H22 -0.00020 0.00009 -0.00007
H23 -0.00019 -0.00006 -0.00002
H24 0.00009 -0.00004 0.00003
H25 0.00089 0.00055 0.00064
H26 0.00001 -0.00009 0.00004
H27 0.03891 0.06907 0.09853
H28 -0.00016 -0.00004 0.00006
H29 0.00006 -0.00189 0.00952
H30 0.00021 0.00002 -0.00004
H31 0.00053 -0.00060 -0.00048
H32 0.00000 -0.00017 -0.00048
H33 0.00010 0.00014 -0.00003
H34 0.00028 0.00174 -0.00979
H35 -0.00013 0.00002 -0.00020
H36 -0.03911 -0.06991 -0.09911
H37 0.00015 0.00000 -0.00068
H38 -0.00004 -0.00005 0.00002
H39 0.00005 -0.00001 0.00025
H40 0.00009 -0.00028 -0.00017
H41 -0.00005 0.00000 0.00010
H42 -0.00079 -0.00027 0.00079
Sc1 -0.00014 0.00146 0.00333
Sc2 -0.00031 0.00014 -0.00021
Sc3 -0.00013 0.00022 0.00000
Sc4 0.00008 0.00007 -0.00003
Sc5 -0.00036 0.00024 0.00009
Sc6 0.00011 0.00053 -0.00044
Sc7 0.00009 0.00001 0.00009
Sc8 0.00012 0.00007 -0.00006
Sc9 0.00015 -0.00028 -0.00015
Sc10 -0.00017 0.00011 0.00011
Sb1 -0.00016 -0.00051 0.00021
Sb2 -0.00019 0.00006 0.00014
Sb3 0.00001 -0.00055 0.00061
Sb4 -0.00013 -0.00005 -0.00005

H11 moved by -0.01499 -0.00001 0.00040
H1 -0.00032 -0.00012 -0.00004
H2 -0.00018 -0.00004 0.00003
H3 -0.00012 0.00003 -0.00005
H4 -0.00006 0.00019 0.00075
H5 -0.00017 -0.00002 0.00017
H6 0.00487 0.00677 0.00641
H7 0.00009 0.00003 0.00001
H8 -0.00040 0.00177 -0.00843
H9 0.00014 -0.00011 -0.00008
H10 -0.00360 0.00166 -0.00111
H11 0.04240 -0.07785 0.11780
H12 0.00029 -0.00018 0.00002
H13 0.00026 -0.00211 0.00830
H14 0.00090 0.00016 -0.00084
H15 -0.00449 -0.00681 -0.00686
H16 0.00373 -0.00141 0.00009
H17 -0.00019 -0.00005 -0.00045
H18 -0.04138 0.07773 -0.11699
H19 -0.00060 0.00016 -0.00112
H20 0.00007 -0.00018 -0.00012
H21 -0.00007 0.00007 0.00053
H22 -0.00021 0.00008 -0.00010
H23 -0.00014 -0.00007 -0.00004
H24 0.00010 -0.00004 0.00001
H25 0.00098 0.00055 0.00070
H26 0.00002 -0.00007 0.00002
H27 0.03905 0.06902 0.09865
H28 -0.00016 -0.00004 0.00004
H29 -0.00002 -0.00214 0.00942
H30 0.00021 0.00001 -0.00006
H31 0.00008 -0.00048 -0.00017
H32 0.00007 -0.00040 -0.00062
H33 0.00009 0.00012 -0.00007
H34 0.00007 0.00166 -0.01005
H35 -0.00013 0.00002 -0.00022
H36 -0.03922 -0.06990 -0.09923
H37 0.00007 0.00020 -0.00063
H38 -0.00002 -0.00004 0.00001
H39 0.00000 0.00016 0.00050
H40 0.00008 -0.00021 -0.00023
H41 -0.00003 0.00000 0.00007
H42 -0.00085 -0.00026 0.00078
Sc1 0.00001 0.00135 0.00321
Sc2 -0.00029 0.00014 -0.00014
Sc3 -0.00011 0.00023 -0.00005
Sc4 0.00024 0.00014 0.00003
Sc5 -0.00033 0.00027 0.00006
Sc6 -0.00013 0.00055 -0.00045
Sc7 0.00007 0.00003 0.00016
Sc8 0.00012 0.00008 0.00014
Sc9 -0.00002 -0.00022 -0.00015
Sc10 -0.00019 0.00008 0.00028
Sb1 -0.00012 -0.00056 0.00031
Sb2 -0.00017 0.00004 0.00013
Sb3 -0.00016 0.00006 -0.00028
Sb4 -0.00014 -0.00007 -0.00005

H11 moved by 0.00352 0.01458 -0.00020
H1 -0.00031 -0.00012 -0.00006
H2 -0.00016 -0.00003 -0.00001
H3 -0.00012 0.00002 -0.00006
H4 -0.00011 0.00027 0.00076
H5 -0.00017 -0.00001 0.00016
H6 0.00495 0.00665 0.00649
H7 0.00009 0.00003 0.00002
H8 -0.00039 0.00169 -0.00845
H9 0.00014 -0.00011 -0.00010
H10 -0.00338 0.00166 -0.00081
H11 0.07477 -0.12632 0.19578
H12 0.00028 -0.00015 0.00001
H13 0.00032 -0.00206 0.00825
H14 0.00096 0.00014 -0.00075
H15 -0.00439 -0.00657 -0.00688
H16 0.00364 -0.00125 0.00028
H17 -0.00018 -0.00004 -0.00046
H18 -0.07443 0.12568 -0.19499
H19 -0.00064 0.00015 -0.00107
H20 0.00010 -0.00021 -0.00014
H21 0.00000 0.00002 0.00058
H22 -0.00021 0.00008 -0.00011
H23 -0.00015 -0.00005 -0.00006
H24 0.00009 -0.00004 0.00001
H25 0.00096 0.00059 0.00067
H26 0.00001 -0.00007 0.00002
H27 0.03905 0.06904 0.09866
H28 -0.00016 -0.00003 0.00003
H29 0.00014 -0.00176 0.00952
H30 0.00021 0.00001 -0.00007
H31 0.00017 -0.00053 -0.00020
H32 0.00007 -0.00027 -0.00059
H33 0.00010 0.00013 -0.00007
H34 0.00017 0.00158 -0.00987
H35 -0.00012 -0.00001 -0.00020
H36 -0.03923 -0.06996 -0.09924
H37 0.00006 0.00020 -0.00066
H38 -0.00003 -0.00004 -0.00001
H39 -0.00002 0.00011 0.00042
H40 0.00010 -0.00020 -0.00021
H41 -0.00004 0.00000 0.00006
H42 -0.00084 -0.00031 0.00082
Sc1 -0.00003 0.00124 0.00313
Sc2 -0.00030 0.00013 -0.00011
Sc3 -0.00011 0.00024 0.00001
Sc4 0.00018 0.00024 -0.00004
Sc5 -0.00036 0.00026 0.00014
Sc6 -0.00007 0.00030 -0.00084
Sc7 0.00008 0.00002 0.00018
Sc8 0.00011 0.00009 0.00008
Sc9 0.00003 -0.00013 -0.00018
Sc10 -0.00016 0.00007 0.00031
Sb1 -0.00006 -0.00044 0.00012
Sb2 -0.00020 0.00004 0.00015
Sb3 -0.00033 0.00009 -0.00032
Sb4 -0.00011 -0.00007 -0.00006

H11 moved by -0.00352 -0.01458 0.00020
H1 -0.00032 -0.00012 -0.00001
H2 -0.00010 -0.00005 0.00010
H3 -0.00013 0.00004 -0.00003
H4 -0.00006 0.00016 0.00074
H5 -0.00018 -0.00003 0.00018
H6 0.00486 0.00670 0.00636
H7 0.00009 0.00004 0.00002
H8 -0.00042 0.00180 -0.00849
H9 0.00014 -0.00011 -0.00004
H10 -0.00358 0.00174 -0.00113
H11 -0.06930 0.13050 -0.18801
H12 0.00031 -0.00017 0.00001
H13 0.00035 -0.00223 0.00827
H14 0.00087 0.00016 -0.00094
H15 -0.00449 -0.00672 -0.00684
H16 0.00366 -0.00161 -0.00019
H17 -0.00015 -0.00007 -0.00041
H18 0.06948 -0.12963 0.18810
H19 -0.00060 0.00016 -0.00121
H20 0.00010 -0.00015 -0.00008
H21 -0.00005 0.00012 0.00050
H22 -0.00020 0.00009 -0.00006
H23 -0.00017 -0.00008 0.00000
H24 0.00010 -0.00004 0.00003
H25 0.00091 0.00050 0.00068
H26 0.00002 -0.00009 0.00004
H27 0.03890 0.06904 0.09851
H28 -0.00016 -0.00004 0.00007
H29 -0.00008 -0.00227 0.00942
H30 0.00021 0.00002 -0.00003
H31 0.00044 -0.00055 -0.00044
H32 0.00000 -0.00030 -0.00052
H33 0.00009 0.00013 -0.00002
H34 0.00018 0.00181 -0.00997
H35 -0.00013 0.00004 -0.00022
H36 -0.03910 -0.06984 -0.09909
H37 0.00016 -0.00001 -0.00065
H38 -0.00003 -0.00006 0.00005
H39 0.00007 0.00005 0.00034
H40 0.00007 -0.00028 -0.00019
H41 -0.00004 0.00000 0.00011
H42 -0.00081 -0.00022 0.00075
Sc1 -0.00010 0.00157 0.00342
Sc2 -0.00029 0.00015 -0.00023
Sc3 -0.00014 0.00021 -0.00007
Sc4 0.00014 -0.00002 0.00004
Sc5 -0.00033 0.00025 0.00001
Sc6 0.00005 0.00079 -0.00006
Sc7 0.00008 0.00001 0.00007
Sc8 0.00013 0.00006 0.00001
Sc9 0.00011 -0.00036 -0.00012
Sc10 -0.00020 0.00011 0.00008
Sb1 -0.00022 -0.00063 0.00040
Sb2 -0.00017 0.00006 0.00011
Sb3 0.00018 -0.00059 0.00066
Sb4 -0.00016 -0.00005 -0.00004

H11 moved by -0.00011 0.00222 0.01483
H1 -0.00032 -0.00011 0.00001
H2 -0.00008 -0.00003 0.00009
H3 -0.00013 0.00002 -0.00003
H4 -0.00006 0.00018 0.00072
H5 -0.00018 -0.00003 0.00019
H6 0.00485 0.00643 0.00657
H7 0.00008 0.00001 0.00003
H8 -0.00054 0.00195 -0.00825
H9 0.00014 -0.00009 -0.00003
H10 -0.00330 0.00161 -0.00076
H11 -0.10794 0.18850 -0.29449
H12 0.00031 -0.00014 0.00002
H13 0.00037 -0.00216 0.00831
H14 0.00094 0.00015 -0.00086
H15 -0.00435 -0.00643 -0.00697
H16 0.00352 -0.00137 0.00009
H17 -0.00017 -0.00006 -0.00042
H18 0.10779 -0.18810 0.29354
H19 -0.00064 0.00015 -0.00116
H20 0.00010 -0.00015 -0.00003
H21 -0.00005 0.00011 0.00052
H22 -0.00020 0.00009 -0.00005
H23 -0.00017 -0.00006 0.00000
H24 0.00010 -0.00004 0.00004
H25 0.00090 0.00052 0.00065
H26 0.00002 -0.00009 0.00005
H27 0.03898 0.06898 0.09868
H28 -0.00016 -0.00004 0.00007
H29 0.00004 -0.00194 0.00951
H30 0.00022 0.00003 -0.00001
H31 0.00024 -0.00057 -0.00030
H32 0.00008 -0.00021 -0.00045
H33 0.00010 0.00013 -0.00003
H34 0.00035 0.00188 -0.00966
H35 -0.00012 0.00000 -0.00020
H36 -0.03917 -0.06988 -0.09926
H37 0.00010 0.00014 -0.00061
H38 -0.00002 -0.00005 0.00004
H39 -0.00001 0.00004 0.00034
H40 0.00008 -0.00027 -0.00015
H41 -0.00004 -0.00001 0.00016
H42 -0.00079 -0.00024 0.00076
Sc1 -0.00010 0.00148 0.00343
Sc2 -0.00026 0.00017 -0.00026
Sc3 -0.00012 0.00016 -0.00019
Sc4 0.00010 0.00004 -0.00009
Sc5 -0.00035 0.00020 0.00001
Sc6 0.00010 0.00056 -0.00043
Sc7 0.00003 0.00006 0.00006
Sc8 0.00010 0.00003 -0.00013
Sc9 0.00012 -0.00028 -0.00019
Sc10 -0.00020 0.00008 0.00006
Sb1 -0.00025 -0.00060 0.00033
Sb2 -0.00017 0.00007 -0.00006
Sb3 0.00028 -0.00077 0.00077
Sb4 -0.00014 -0.00003 0.00000

H11 moved by 0.00011 -0.00222 -0.01483
H1 -0.00031 -0.00012 -0.00007
H2 -0.00017 -0.00004 0.00001
H3 -0.00012 0.00003 -0.00006
H4 -0.00011 0.00025 0.00078
H5 -0.00017 -0.00001 0.00015
H6 0.00497 0.00693 0.00629
H7 0.00010 0.00005 0.00001
H8 -0.00026 0.00154 -0.00869
H9 0.00014 -0.00013 -0.00011
H10 -0.00366 0.00179 -0.00118
H11 0.11859 -0.20895 0.30685
H12 0.00028 -0.00018 0.00000
H13 0.00031 -0.00213 0.00821
H14 0.00090 0.00016 -0.00083
H15 -0.00452 -0.00685 -0.00675
H16 0.00378 -0.00149 0.00000
H17 -0.00017 -0.00005 -0.00045
H18 -0.11792 0.20877 -0.30503
H19 -0.00060 0.00016 -0.00112
H20 0.00010 -0.00021 -0.00018
H21 0.00000 0.00003 0.00056
H22 -0.00021 0.00008 -0.00013
H23 -0.00015 -0.00007 -0.00007
H24 0.00009 -0.00004 0.00000
H25 0.00097 0.00058 0.00070
H26 0.00001 -0.00007 0.00001
H27 0.03897 0.06910 0.09849
H28 -0.00015 -0.00003 0.00004
H29 0.00000 -0.00209 0.00943
H30 0.00020 0.00000 -0.00009
H31 0.00036 -0.00051 -0.00034
H32 0.00000 -0.00036 -0.00066
H33 0.00010 0.00013 -0.00006
H34 0.00001 0.00152 -0.01018
H35 -0.00013 0.00003 -0.00022
H36 -0.03916 -0.06993 -0.09908
H37 0.00012 0.00006 -0.00070
H38 -0.00004 -0.00005 0.00000
H39 0.00006 0.00012 0.00042
H40 0.00009 -0.00022 -0.00025
H41 -0.00004 0.00001 0.00001
H42 -0.00085 -0.00029 0.00080
Sc1 -0.00003 0.00133 0.00311
Sc2 -0.00033 0.00011 -0.00009
Sc3 -0.00013 0.00028 0.00013
Sc4 0.00022 0.00017 0.00009
Sc5 -0.00034 0.00031 0.00013
Sc6 -0.00011 0.00053 -0.00047
Sc7 0.00013 -0.00003 0.00019
Sc8 0.00013 0.00012 0.00021
Sc9 0.00002 -0.00021 -0.00011
Sc10 -0.00016 0.00011 0.00033
Sb1 -0.00003 -0.00046 0.00018
Sb2 -0.00020 0.00003 0.00031
Sb3 -0.00043 0.00028 -0.00043
Sb4 -0.00013 -0.00008 -0.00010

H12 moved by 0.01499 0.00001 -0.00040
H1 -0.00042 -0.00005 -0.00006
H2 0.00167 -0.00199 -0.00095
H3 -0.00117 0.00044 -0.00001
H4 -0.00008 0.00020 0.00073
H5 -0.00012 -0.00004 0.00018
H6 0.00491 0.00666 0.00641
H7 0.00010 0.00109 -0.00019
H8 -0.00040 0.00174 -0.00847
H9 0.00017 -0.00038 -0.00083
H10 -0.00294 0.00106 -0.00120
H11 0.00065 -0.00098 0.00144
H12 -0.10942 -0.00278 0.00284
H13 0.00034 -0.00214 0.00826
H14 0.00511 0.00112 -0.00020
H15 -0.00443 -0.00662 -0.00686
H16 0.00295 -0.00118 -0.00038
H17 0.00509 -0.00069 -0.00447
H18 -0.00038 0.00108 -0.00099
H19 -0.00137 0.00038 -0.00119
H20 0.00012 -0.00014 -0.00011
H21 -0.00001 0.00003 0.00056
H22 0.00009 0.00004 0.00002
H23 0.00304 0.00451 0.00065
H24 -0.00024 0.00015 0.00005
H25 0.00093 0.00054 0.00069
H26 -0.00017 -0.00002 -0.00010
H27 0.03898 0.06903 0.09860
H28 -0.00002 0.00019 0.00012
H29 0.00002 -0.00202 0.00947
H30 0.00026 0.00035 0.00066
H31 0.00028 -0.00052 -0.00031
H32 0.00004 -0.00029 -0.00055
H33 0.00074 0.00017 0.00017
H34 0.00018 0.00170 -0.00992
H35 0.00010 -0.00148 -0.00016
H36 -0.03916 -0.06990 -0.09918
H37 0.00012 0.00009 -0.00065
H38 0.00273 0.00049 0.00508
H39 0.00002 0.00008 0.00037
H40 0.00512 0.00002 0.00083
H41 -0.00005 0.00001 0.00015
H42 -0.00079 -0.00023 0.00078
Sc1 0.04746 0.00149 0.02514
Sc2 0.00001 -0.00109 0.00092
Sc3 -0.00044 0.00040 0.00011
Sc4 -0.00041 0.00069 -0.00036
Sc5 0.01079 -0.00051 -0.00081
Sc6 0.02840 0.00039 -0.02796
Sc7 0.00066 0.00049 0.00009
Sc8 -0.00014 0.00004 -0.00038
Sc9 0.00200 -0.00034 0.00001
Sc10 -0.00214 0.00041 0.00031
Sb1 -0.00121 -0.00088 0.00054
Sb2 -0.00020 0.00013 0.00014
Sb3 0.00243 -0.00076 0.00130
Sb4 0.00021 -0.00021 -0.00031

H12 moved by -0.01499 -0.00001 0.00040
H1 -0.00021 -0.00015 0.00003
H2 -0.00193 0.00192 0.00104
H3 0.00092 -0.00045 -0.00006
H4 -0.00009 0.00022 0.00077
H5 -0.00024 0.00000 0.00016
H6 0.00491 0.00670 0.00645
H7 0.00008 -0.00101 0.00020
H8 -0.00040 0.00174 -0.00847
H9 0.00010 0.00016 0.00070
H10 -0.00403 0.00235 -0.00072
H11 0.00064 -0.00094 0.00141
H12 0.10880 0.00189 -0.00666
H13 0.00034 -0.00215 0.00826
H14 -0.00327 -0.00075 -0.00152
H15 -0.00445 -0.00667 -0.00686
H16 0.00438 -0.00168 0.00048
H17 -0.00540 0.00060 0.00355
H18 -0.00037 0.00106 -0.00097
H19 0.00010 -0.00022 -0.00127
H20 0.00008 -0.00022 -0.00011
H21 -0.00003 0.00011 0.00052
H22 -0.00050 0.00012 -0.00020
H23 -0.00337 -0.00468 -0.00072
H24 0.00042 -0.00021 -0.00004
H25 0.00094 0.00055 0.00066
H26 0.00020 -0.00013 0.00017
H27 0.03898 0.06905 0.09858
H28 -0.00028 -0.00027 -0.00003
H29 0.00002 -0.00202 0.00947
H30 0.00017 -0.00031 -0.00076
H31 0.00032 -0.00056 -0.00034
H32 0.00003 -0.00029 -0.00056
H33 -0.00054 0.00009 -0.00028
H34 0.00018 0.00170 -0.00993
H35 -0.00035 0.00153 -0.00028
H36 -0.03916 -0.06990 -0.09917
H37 0.00010 0.00011 -0.00066
H38 -0.00279 -0.00057 -0.00512
H39 0.00002 0.00008 0.00038
H40 -0.00495 -0.00053 -0.00128
H41 -0.00003 -0.00002 0.00002
H42 -0.00085 -0.00030 0.00079
Sc1 -0.04454 0.00154 -0.01672
Sc2 -0.00058 0.00137 -0.00124
Sc3 0.00021 0.00005 -0.00017
Sc4 0.00076 -0.00050 0.00041
Sc5 -0.01147 0.00123 0.00136
Sc6 -0.03031 0.00091 0.02907
Sc7 -0.00052 -0.00045 0.00017
Sc8 0.00036 0.00011 0.00046
Sc9 -0.00189 -0.00013 -0.00028
Sc10 0.00178 -0.00022 0.00011
Sb1 0.00092 -0.00013 -0.00014
Sb2 -0.00016 -0.00005 0.00013
Sb3 -0.00257 0.00021 -0.00099
Sb4 -0.00048 0.00010 0.00020

H12 moved by 0.00352 0.01458 -0.00020
H1 -0.00028 0.00115 0.00099
H2 -0.00284 0.00073 -0.00021
H3 -0.00044 0.00319 -0.00298
H4 -0.00011 0.00023 0.00072
H5 -0.00037 0.00015 0.00006
H6 0.00490 0.00667 0.00643
H7 0.00086 0.00072 0.00024
H8 -0.00042 0.00174 -0.00847
H9 -0.00053 0.00012 0.00013
H10 -0.00350 0.00171 -0.00114
H11 0.00067 -0.00096 0.00145
H12 -0.02860 -0.04164 -0.03141
H13 0.00035 -0.00216 0.00826
H14 0.00165 -0.00013 -0.00082
H15 -0.00444 -0.00664 -0.00686
H16 0.00349 -0.00152 0.00004
H17 0.00301 -0.00098 -0.00285
H18 -0.00040 0.00107 -0.00101
H19 0.00042 0.00517 0.00613
H20 0.00008 -0.00016 0.00015
H21 0.00001 0.00005 0.00056
H22 -0.00016 0.00012 -0.00020
H23 0.00428 0.00386 0.00040
H24 0.00031 0.00113 -0.00082
H25 0.00096 0.00055 0.00064
H26 0.00008 0.00021 -0.00063
H27 0.03900 0.06907 0.09863
H28 -0.00006 -0.00001 -0.00012
H29 0.00001 -0.00201 0.00948
H30 0.00083 0.00020 0.00048
H31 0.00036 -0.00038 -0.00029
H32 0.00004 -0.00029 -0.00054
H33 -0.00006 0.00062 -0.00013
H34 0.00019 0.00170 -0.00993
H35 -0.00092 0.00001 0.00050
H36 -0.03919 -0.06993 -0.09921
H37 0.00012 0.00003 -0.00061
H38 -0.00037 -0.00058 -0.00056
H39 0.00003 0.00008 0.00036
H40 0.00100 -0.00048 -0.00041
H41 -0.00001 0.00006 0.00006
H42 -0.00086 -0.00027 0.00080
Sc1 0.01336 0.00802 0.01240
Sc2 -0.00069 -0.00041 0.00080
Sc3 0.00017 0.00041 -0.00015
Sc4 0.00033 0.00019 0.00084
Sc5 0.00188 0.01539 0.02203
Sc6 0.00678 0.00607 -0.00175
Sc7 0.00042 0.00069 0.00036
Sc8 -0.00024 0.00010 -0.00020
Sc9 0.00033 -0.00384 0.00060
Sc10 -0.00069 0.00139 0.00054
Sb1 -0.00056 0.00212 -0.00340
Sb2 -0.00021 -0.00059 0.00068
Sb3 0.00022 -0.00150 0.00036
Sb4 -0.00016 -0.00023 -0.00040

H12 moved by -0.00352 -0.01458 0.00020
H1 -0.00035 -0.00138 -0.00103
H2 0.00260 -0.00082 0.00029
H3 0.00018 -0.00307 0.00282
H4 -0.00007 0.00020 0.00078
H5 0.00001 -0.00019 0.00028
H6 0.00492 0.00669 0.00643
H7 -0.00062 -0.00065 -0.00016
H8 -0.00039 0.00174 -0.00846
H9 0.00082 -0.00034 -0.00027
H10 -0.00346 0.00170 -0.00080
H11 0.00062 -0.00096 0.00140
H12 0.02897 0.04170 0.03251
H13 0.00033 -0.00214 0.00826
H14 0.00017 0.00039 -0.00087
H15 -0.00444 -0.00665 -0.00686
H16 0.00381 -0.00134 0.00006
H17 -0.00336 0.00086 0.00201
H18 -0.00035 0.00108 -0.00095
H19 -0.00164 -0.00485 -0.00829
H20 0.00012 -0.00020 -0.00037
H21 -0.00006 0.00009 0.00053
H22 -0.00025 0.00005 0.00003
H23 -0.00468 -0.00405 -0.00050
H24 -0.00012 -0.00121 0.00088
H25 0.00091 0.00054 0.00071
H26 -0.00005 -0.00036 0.00068
H27 0.03895 0.06901 0.09854
H28 -0.00025 -0.00006 0.00022
H29 0.00004 -0.00202 0.00945
H30 -0.00042 -0.00017 -0.00059
H31 0.00025 -0.00069 -0.00035
H32 0.00003 -0.00028 -0.00057
H33 0.00025 -0.00036 0.00004
H34 0.00016 0.00170 -0.00991
H35 0.00064 0.00002 -0.00089
H36 -0.03914 -0.06987 -0.09913
H37 0.00009 0.00017 -0.00069
H38 0.00034 0.00049 0.00064
H39 0.00002 0.00008 0.00039
H40 -0.00082 -0.00001 0.00001
H41 -0.00006 -0.00006 0.00011
H42 -0.00078 -0.00026 0.00077
Sc1 -0.01351 -0.00531 -0.00586
Sc2 0.00008 0.00069 -0.00116
Sc3 -0.00041 0.00003 0.00010
Sc4 -0.00001 0.00002 -0.00085
Sc5 -0.00250 -0.01508 -0.02285
Sc6 -0.00656 -0.00489 0.00061
Sc7 -0.00025 -0.00065 -0.00011
Sc8 0.00048 0.00005 0.00028
Sc9 -0.00020 0.00321 -0.00094
Sc10 0.00032 -0.00121 -0.00015
Sb1 0.00028 -0.00319 0.00395
Sb2 -0.00014 0.00070 -0.00042
Sb3 -0.00036 0.00101 -0.00004
Sb4 -0.00011 0.00011 0.00029

H12 moved by -0.00011 0.00222 0.01483
H1 -0.00023 0.00336 0.00270
H2 -0.00199 0.00074 -0.00131
H3 0.00017 -0.00189 -0.00121
H4 -0.00014 0.00028 0.00070
H5 -0.00037 0.00039 -0.00028
H6 0.00489 0.00666 0.00643
H7 -0.00061 0.00060 -0.00198
H8 -0.00042 0.00176 -0.00849
H9 -0.00134 0.00042 0.00068
H10 -0.00365 0.00201 -0.00100
H11 0.00064 -0.00096 0.00144
H12 0.00303 -0.03989 -0.10418
H13 0.00036 -0.00217 0.00828
H14 -0.00035 0.00320 -0.00204
H15 -0.00443 -0.00665 -0.00685
H16 0.00353 -0.00183 0.00019
H17 -0.00483 0.00076 0.00179
H18 -0.00038 0.00106 -0.00100
H19 0.00114 0.00795 0.00468
H20 0.00004 -0.00014 0.00043
H21 0.00006 0.00002 0.00056
H22 -0.00038 0.00035 -0.00071
H23 0.00131 0.00158 -0.00132
H24 -0.00001 0.00178 -0.00151
H25 0.00101 0.00062 0.00061
H26 0.00033 0.00053 -0.00041
H27 0.03896 0.06899 0.09856
H28 -0.00033 -0.00036 -0.00111
H29 0.00000 -0.00202 0.00949
H30 0.00146 0.00047 0.00097
H31 0.00037 -0.00045 -0.00022
H32 0.00004 -0.00030 -0.00053
H33 0.00001 0.00081 -0.00131
H34 0.00020 0.00171 -0.00994
H35 0.00056 0.00149 -0.00141
H36 -0.03916 -0.06989 -0.09913
H37 0.00017 0.00005 -0.00058
H38 0.00250 0.00004 0.00181
H39 0.00002 0.00007 0.00036
H40 -0.00144 -0.00074 -0.00301
H41 0.00002 0.00014 -0.00002
H42 -0.00092 -0.00034 0.00080
Sc1 0.02253 0.00585 0.02504
Sc2 -0.00023 -0.00026 0.00265
Sc3 0.00091 0.00041 -0.00065
Sc4 0.00087 -0.00223 0.00373
Sc5 -0.00119 0.02026 0.03714
Sc6 -0.02143 0.00427 0.02891
Sc7 0.00018 0.00002 0.00213
Sc8 -0.00088 0.00041 -0.00047
Sc9 -0.00055 -0.00366 0.00422
Sc10 0.00071 -0.00004 0.00439
Sb1 0.00115 -0.00301 0.00182
Sb2 -0.00062 -0.00091 0.00099
Sb3 -0.00153 -0.00150 -0.00074
Sb4 0.00025 0.00012 -0.00009

H12 moved by 0.00011 -0.00222 -0.01483
H1 -0.00040 -0.00365 -0.00282
H2 0.00166 -0.00078 0.00143
H3 -0.00042 0.00197 0.00116
H4 -0.00003 0.00014 0.00080
H5 0.00003 -0.00044 0.00063
H6 0.00493 0.00670 0.00643
H7 0.00076 -0.00055 0.00203
H8 -0.00038 0.00172 -0.00845
H9 0.00165 -0.00064 -0.00081
H10 -0.00332 0.00140 -0.00094
H11 0.00065 -0.00097 0.00141
H12 -0.00173 0.04141 0.10631
H13 0.00032 -0.00213 0.00824
H14 0.00215 -0.00288 0.00034
H15 -0.00445 -0.00664 -0.00687
H16 0.00377 -0.00103 -0.00009
H17 0.00450 -0.00088 -0.00265
H18 -0.00038 0.00108 -0.00096
H19 -0.00235 -0.00753 -0.00692
H20 0.00016 -0.00022 -0.00065
H21 -0.00011 0.00012 0.00053
H22 -0.00004 -0.00018 0.00055
H23 -0.00153 -0.00162 0.00130
H24 0.00019 -0.00190 0.00157
H25 0.00086 0.00047 0.00073
H26 -0.00030 -0.00069 0.00048
H27 0.03899 0.06909 0.09862
H28 0.00002 0.00029 0.00123
H29 0.00004 -0.00202 0.00945
H30 -0.00107 -0.00043 -0.00107
H31 0.00023 -0.00063 -0.00042
H32 0.00003 -0.00027 -0.00057
H33 0.00019 -0.00056 0.00123
H34 0.00016 0.00169 -0.00991
H35 -0.00078 -0.00146 0.00098
H36 -0.03917 -0.06992 -0.09921
H37 0.00005 0.00015 -0.00073
H38 -0.00256 -0.00015 -0.00174
H39 0.00003 0.00009 0.00039
H40 0.00159 0.00025 0.00261
H41 -0.00009 -0.00014 0.00019
H42 -0.00072 -0.00018 0.00076
Sc1 -0.02204 -0.00300 -0.01854
Sc2 -0.00037 0.00056 -0.00303
Sc3 -0.00117 0.00003 0.00061
Sc4 -0.00057 0.00245 -0.00375
Sc5 0.00054 -0.02191 -0.03976
Sc6 0.02005 -0.00313 -0.02918
Sc7 -0.00002 0.00001 -0.00191
Sc8 0.00114 -0.00026 0.00056
Sc9 0.00071 0.00323 -0.00455
Sc10 -0.00107 0.00021 -0.00409
Sb1 -0.00142 0.00196 -0.00129
Sb2 0.00025 0.00102 -0.00074
Sb3 0.00137 0.00103 0.00109
Sb4 -0.00052 -0.00023 -0.00001

H13 moved by 0.01499 0.00001 -0.00040
H1 -0.00030 -0.00013 -0.00003
H2 -0.00011 -0.00004 0.00005
H3 -0.00013 0.00004 -0.00003
H4 -0.00012 0.00027 0.00080
H5 -0.00017 -0.00002 0.00014
H6 0.00487 0.00669 0.00622
H7 0.00009 0.00003 0.00003
H8 -0.00001 0.00145 -0.00667
H9 0.00018 -0.00011 -0.00008
H10 -0.00347 0.00170 -0.00097
H11 0.00073 -0.00100 0.00146
H12 0.00030 -0.00015 0.00003
H13 -0.00149 -0.00180 0.00649
H14 0.00092 0.00015 -0.00084
H15 -0.00436 -0.00665 -0.00672
H16 0.00364 -0.00142 0.00006
H17 -0.00011 -0.00006 -0.00044
H18 -0.00037 0.00108 -0.00111
H19 -0.00062 0.00015 -0.00113
H20 0.00016 -0.00019 -0.00011
H21 0.00009 0.00012 0.00056
H22 -0.00020 0.00010 -0.00008
H23 -0.00019 -0.00006 -0.00003
H24 0.00009 -0.00005 0.00003
H25 0.00089 0.00047 0.00063
H26 0.00000 -0.00009 0.00006
H27 0.03908 0.06910 0.09875
H28 -0.00016 -0.00004 0.00005
H29 0.00049 -0.00202 0.00951
H30 0.00019 0.00002 -0.00006
H31 0.00028 -0.00055 -0.00030
H32 0.00013 -0.00014 -0.00058
H33 0.00009 0.00014 -0.00006
H34 0.00011 0.00171 -0.01000
H35 -0.00013 0.00002 -0.00021
H36 -0.03909 -0.07015 -0.09918
H37 0.00012 0.00011 -0.00067
H38 -0.00005 -0.00005 0.00002
H39 0.00009 0.00013 0.00040
H40 0.00009 -0.00025 -0.00022
H41 -0.00019 -0.00001 0.00009
H42 -0.00069 -0.00033 0.00074
Sc1 -0.00008 0.00140 0.00328
Sc2 -0.00038 0.00014 -0.00018
Sc3 -0.00026 0.00031 0.00009
Sc4 0.00013 0.00012 0.00001
Sc5 -0.00029 0.00024 0.00004
Sc6 0.00001 0.00052 -0.00049
Sc7 0.00025 -0.00001 0.00012
Sc8 0.00026 0.00000 -0.00006
Sc9 0.00010 -0.00025 -0.00016
Sc10 -0.00012 0.00012 0.00023
Sb1 -0.00015 -0.00054 0.00024
Sb2 -0.00006 -0.00014 0.00058
Sb3 -0.00007 -0.00024 0.00018
Sb4 -0.00004 0.00013 -0.00047

H13 moved by -0.01499 -0.00001 0.00040
H1 -0.00033 -0.00010 -0.00003
H2 -0.00014 -0.00003 0.00005
H3 -0.00012 0.00002 -0.00006
H4 -0.00005 0.00016 0.00070
H5 -0.00019 -0.00003 0.00020
H6 0.00494 0.00666 0.00664
H7 0.00009 0.00004 0.00001
H8 -0.00151 0.00453 -0.02061
H9 0.00010 -0.00011 -0.00006
H10 -0.00349 0.00171 -0.00097
H11 0.00056 -0.00093 0.00139
H12 0.00029 -0.00018 -0.00001
H13 0.00288 -0.00502 0.02039
H14 0.00091 0.00015 -0.00085
H15 -0.00451 -0.00663 -0.00700
H16 0.00366 -0.00144 0.00004
H17 -0.00022 -0.00005 -0.00044
H18 -0.00038 0.00107 -0.00085
H19 -0.00061 0.00015 -0.00115
H20 0.00004 -0.00017 -0.00011
H21 -0.00013 0.00002 0.00052
H22 -0.00021 0.00007 -0.00009
H23 -0.00014 -0.00007 -0.00003
H24 0.00010 -0.00003 0.00001
H25 0.00097 0.00064 0.00072
H26 0.00003 -0.00007 0.00000
H27 0.03886 0.06898 0.09842
H28 -0.00015 -0.00004 0.00006
H29 -0.00044 -0.00201 0.00941
H30 0.00023 0.00002 -0.00005
H31 0.00032 -0.00053 -0.00034
H32 -0.00006 -0.00045 -0.00053
H33 0.00010 0.00012 -0.00004
H34 0.00025 0.00168 -0.00985
H35 -0.00012 0.00002 -0.00021
H36 -0.03924 -0.06966 -0.09916
H37 0.00009 0.00009 -0.00064
H38 -0.00001 -0.00005 0.00002
H39 -0.00004 0.00003 0.00035
H40 0.00008 -0.00023 -0.00019
H41 0.00012 0.00001 0.00008
H42 -0.00095 -0.00019 0.00082
Sc1 -0.00005 0.00140 0.00327
Sc2 -0.00022 0.00014 -0.00017
Sc3 0.00002 0.00013 -0.00015
Sc4 0.00019 0.00009 -0.00001
Sc5 -0.00040 0.00027 0.00010
Sc6 -0.00003 0.00056 -0.00042
Sc7 -0.00009 0.00004 0.00014
Sc8 -0.00003 0.00015 0.00014
Sc9 0.00003 -0.00025 -0.00014
Sc10 -0.00024 0.00007 0.00016
Sb1 -0.00012 -0.00053 0.00028
Sb2 -0.00031 0.00024 -0.00032
Sb3 -0.00008 -0.00024 0.00015
Sb4 -0.00023 -0.00025 0.00036

H13 moved by 0.00352 0.01458 -0.00020
H1 -0.00030 -0.00011 0.00002
H2 -0.00013 -0.00003 0.00003
H3 -0.00012 0.00003 -0.00003
H4 -0.00014 0.00038 0.00083
H5 -0.00021 -0.00004 0.00020
H6 0.00491 0.00661 0.00620
H7 0.00009 0.00003 0.00001
H8 -0.00457 0.03500 -0.13074
H9 0.00014 -0.00004 -0.00005
H10 -0.00347 0.00171 -0.00098
H11 0.00063 -0.00088 0.00140
H12 0.00030 -0.00016 0.00000
H13 0.00426 -0.03690 0.13064
H14 0.00091 0.00015 -0.00085
H15 -0.00440 -0.00652 -0.00672
H16 0.00365 -0.00142 0.00006
H17 -0.00017 -0.00005 -0.00047
H18 -0.00039 0.00103 -0.00089
H19 -0.00061 0.00016 -0.00115
H20 0.00012 -0.00015 -0.00004
H21 0.00016 0.00009 0.00065
H22 -0.00020 0.00015 0.00007
H23 -0.00016 -0.00006 -0.00004
H24 0.00010 -0.00004 0.00002
H25 0.00095 0.00073 0.00075
H26 0.00005 -0.00008 0.00008
H27 0.03900 0.06898 0.09847
H28 -0.00016 -0.00003 0.00007
H29 0.00015 -0.00205 0.00948
H30 0.00022 0.00005 -0.00001
H31 0.00030 -0.00053 -0.00035
H32 0.00016 -0.00004 -0.00053
H33 0.00010 0.00013 -0.00004
H34 0.00018 0.00179 -0.00997
H35 -0.00013 0.00002 -0.00021
H36 -0.03936 -0.06962 -0.09921
H37 0.00011 0.00009 -0.00063
H38 -0.00002 -0.00004 0.00001
H39 0.00013 0.00010 0.00039
H40 0.00008 -0.00024 -0.00021
H41 -0.00008 0.00012 0.00079
H42 -0.00096 -0.00023 0.00089
Sc1 -0.00006 0.00142 0.00331
Sc2 -0.00030 0.00025 -0.00024
Sc3 0.00003 -0.00005 -0.00034
Sc4 0.00017 0.00010 0.00003
Sc5 -0.00038 0.00020 0.00005
Sc6 -0.00001 0.00055 -0.00043
Sc7 0.00008 0.00038 0.00000
Sc8 -0.00007 -0.00029 -0.00025
Sc9 0.00006 -0.00025 -0.00013
Sc10 -0.00013 0.00000 0.00015
Sb1 -0.00013 -0.00052 0.00026
Sb2 -0.00022 0.00017 -0.00014
Sb3 -0.00008 -0.00023 0.00017
Sb4 -0.00007 0.00018 -0.00038

H13 moved by -0.00352 -0.01458 0.00020
H1 -0.00033 -0.00012 -0.00008
H2 -0.00013 -0.00005 0.00007
H3 -0.00013 0.00003 -0.00006
H4 -0.00002 0.00005 0.00067
H5 -0.00014 -0.00001 0.00014
H6 0.00490 0.00675 0.00666
H7 0.00009 0.00004 0.00003
H8 0.00468 -0.02526 0.10772
H9 0.00014 -0.00018 -0.00008
H10 -0.00349 0.00169 -0.00096
H11 0.00066 -0.00105 0.00144
H12 0.00029 -0.00016 0.00002
H13 -0.00449 0.02631 -0.10803
H14 0.00092 0.00015 -0.00084
H15 -0.00447 -0.00676 -0.00700
H16 0.00366 -0.00144 0.00004
H17 -0.00017 -0.00006 -0.00041
H18 -0.00037 0.00112 -0.00107
H19 -0.00062 0.00015 -0.00113
H20 0.00008 -0.00021 -0.00018
H21 -0.00020 0.00006 0.00044
H22 -0.00021 0.00002 -0.00024
H23 -0.00016 -0.00007 -0.00002
H24 0.00009 -0.00004 0.00001
H25 0.00092 0.00037 0.00060
H26 -0.00002 -0.00008 -0.00002
H27 0.03895 0.06911 0.09870
H28 -0.00015 -0.00004 0.00003
H29 -0.00011 -0.00198 0.00945
H30 0.00020 -0.00002 -0.00009
H31 0.00031 -0.00055 -0.00029
H32 -0.00010 -0.00054 -0.00058
H33 0.00010 0.00013 -0.00005
H34 0.00017 0.00161 -0.00988
H35 -0.00012 0.00002 -0.00021
H36 -0.03897 -0.07018 -0.09913
H37 0.00011 0.00011 -0.00068
H38 -0.00004 -0.00005 0.00003
H39 -0.00009 0.00005 0.00036
H40 0.00009 -0.00024 -0.00019
H41 0.00000 -0.00012 -0.00062
H42 -0.00069 -0.00029 0.00068
Sc1 -0.00007 0.00138 0.00324
Sc2 -0.00029 0.00003 -0.00010
Sc3 -0.00027 0.00049 0.00028
Sc4 0.00015 0.00011 -0.00003
Sc5 -0.00031 0.00031 0.00010
Sc6 -0.00001 0.00053 -0.00048
Sc7 0.00008 -0.00035 0.00026
Sc8 0.00031 0.00045 0.00034
Sc9 0.00007 -0.00024 -0.00018
Sc10 -0.00023 0.00018 0.00024
Sb1 -0.00015 -0.00054 0.00026
Sb2 -0.00014 -0.00007 0.00040
Sb3 -0.00007 -0.00026 0.00016
Sb4 -0.00019 -0.00030 0.00026

H13 moved by -0.00011 0.00222 0.01483
H1 -0.00032 -0.00014 -0.00006
H2 -0.00014 -0.00004 0.00006
H3 -0.00011 0.00003 -0.00003
H4 -0.00005 0.00029 0.00077
H5 -0.00021 -0.00002 0.00019
H6 0.00479 0.00657 0.00664
H7 0.00009 0.00003 0.00003
H8 0.02043 -0.12196 0.48808
H9 0.00012 -0.00013 -0.00006
H10 -0.00350 0.00171 -0.00098
H11 0.00060 -0.00095 0.00147
H12 0.00030 -0.00016 0.00003
H13 -0.02056 0.12176 -0.49125
H14 0.00092 0.00015 -0.00082
H15 -0.00446 -0.00668 -0.00687
H16 0.00367 -0.00142 0.00005
H17 -0.00017 -0.00004 -0.00043
H18 -0.00057 0.00125 -0.00067
H19 -0.00061 0.00015 -0.00112
H20 0.00010 -0.00021 -0.00036
H21 -0.00005 -0.00006 0.00051
H22 -0.00019 0.00013 0.00001
H23 -0.00015 -0.00007 -0.00002
H24 0.00009 -0.00005 0.00002
H25 0.00094 0.00059 0.00067
H26 0.00004 -0.00007 0.00006
H27 0.03926 0.06879 0.09890
H28 -0.00017 -0.00004 0.00006
H29 -0.00009 -0.00202 0.00941
H30 0.00023 0.00000 -0.00004
H31 0.00031 -0.00053 -0.00033
H32 -0.00002 -0.00034 -0.00044
H33 0.00010 0.00012 -0.00004
H34 0.00012 0.00170 -0.00980
H35 -0.00013 0.00001 -0.00020
H36 -0.03912 -0.06998 -0.09912
H37 0.00011 0.00010 -0.00064
H38 -0.00003 -0.00004 0.00003
H39 0.00027 0.00044 0.00038
H40 0.00009 -0.00022 -0.00018
H41 -0.00002 0.00029 0.00065
H42 -0.00084 -0.00028 0.00078
Sc1 -0.00005 0.00136 0.00321
Sc2 -0.00032 0.00015 -0.00015
Sc3 0.00018 0.00020 0.00058
Sc4 0.00019 0.00014 -0.00001
Sc5 -0.00034 0.00026 -0.00004
Sc6 -0.00004 0.00050 -0.00053
Sc7 0.00010 0.00016 -0.00004
Sc8 -0.00015 0.00007 0.00070
Sc9 0.00003 -0.00022 -0.00017
Sc10 -0.00018 0.00001 0.00009
Sb1 -0.00013 -0.00052 0.00027
Sb2 -0.00004 -0.00022 0.00053
Sb3 -0.00005 -0.00021 -0.00003
Sb4 -0.00023 -0.00034 0.00028

H13 moved by 0.00011 -0.00222 -0.01483
H1 -0.00031 -0.00009 0.00000
H2 -0.00011 -0.00004 0.00004
H3 -0.00014 0.00003 -0.00006
H4 -0.00012 0.00013 0.00073
H5 -0.00014 -0.00002 0.00015
H6 0.00503 0.00680 0.00622
H7 0.00009 0.00004 0.00001
H8 -0.01867 0.10827 -0.46587
H9 0.00016 -0.00009 -0.00008
H10 -0.00347 0.00170 -0.00096
H11 0.00069 -0.00098 0.00138
H12 0.00030 -0.00016 -0.00001
H13 0.01868 -0.10890 0.46868
H14 0.00092 0.00015 -0.00087
H15 -0.00441 -0.00660 -0.00686
H16 0.00364 -0.00143 0.00004
H17 -0.00016 -0.00006 -0.00044
H18 -0.00018 0.00088 -0.00130
H19 -0.00062 0.00016 -0.00116
H20 0.00010 -0.00015 0.00014
H21 0.00000 0.00020 0.00058
H22 -0.00022 0.00004 -0.00019
H23 -0.00017 -0.00006 -0.00004
H24 0.00009 -0.00004 0.00001
H25 0.00093 0.00050 0.00068
H26 -0.00001 -0.00008 0.00000
H27 0.03868 0.06931 0.09827
H28 -0.00014 -0.00004 0.00004
H29 0.00014 -0.00202 0.00952
H30 0.00019 0.00004 -0.00006
H31 0.00030 -0.00054 -0.00031
H32 0.00009 -0.00024 -0.00067
H33 0.00010 0.00014 -0.00006
H34 0.00024 0.00170 -0.01005
H35 -0.00013 0.00002 -0.00022
H36 -0.03921 -0.06983 -0.09923
H37 0.00011 0.00010 -0.00067
H38 -0.00003 -0.00005 0.00001
H39 -0.00023 -0.00029 0.00038
H40 0.00008 -0.00026 -0.00022
H41 -0.00006 -0.00028 -0.00048
H42 -0.00080 -0.00025 0.00078
Sc1 -0.00008 0.00145 0.00334
Sc2 -0.00028 0.00013 -0.00019
Sc3 -0.00042 0.00024 -0.00064
Sc4 0.00013 0.00007 0.00002
Sc5 -0.00035 0.00025 0.00019
Sc6 0.00002 0.00058 -0.00037
Sc7 0.00006 -0.00013 0.00029
Sc8 0.00039 0.00008 -0.00061
Sc9 0.00011 -0.00027 -0.00013
Sc10 -0.00018 0.00018 0.00030
Sb1 -0.00014 -0.00055 0.00025
Sb2 -0.00033 0.00032 -0.00028
Sb3 -0.00010 -0.00027 0.00036
Sb4 -0.00003 0.00023 -0.00040

H14 moved by 0.01499 0.00001 -0.00040
H1 -0.00029 -0.00016 -0.00005
H2 -0.00077 0.00165 0.00097
H3 0.00061 -0.00004 -0.00007
H4 -0.00009 0.00022 0.00074
H5 -0.00023 -0.00005 0.00020
H6 0.00494 0.00670 0.00648
H7 0.00379 -0.00097 0.00509
H8 -0.00041 0.00174 -0.00847
H9 0.00012 -0.00018 -0.00001
H10 -0.00186 0.00041 0.00060
H11 0.00066 -0.00092 0.00144
H12 0.00444 -0.00041 -0.00116
H13 0.00035 -0.00215 0.00826
H14 -0.05546 -0.00449 -0.00113
H15 -0.00447 -0.00669 -0.00686
H16 0.00420 -0.00182 -0.00151
H17 -0.00003 0.00031 0.00028
H18 -0.00037 0.00104 -0.00097
H19 0.00271 0.00033 -0.00131
H20 0.00011 -0.00023 -0.00010
H21 -0.00001 0.00007 0.00054
H22 -0.00022 0.00011 -0.00026
H23 0.00002 -0.00048 -0.00069
H24 0.00034 -0.00059 0.00020
H25 0.00093 0.00055 0.00067
H26 0.00005 -0.00011 0.00009
H27 0.03897 0.06904 0.09855
H28 -0.00039 -0.00007 0.00000
H29 0.00002 -0.00202 0.00947
H30 0.00023 -0.00006 -0.00021
H31 0.00062 -0.00108 -0.00112
H32 0.00002 -0.00028 -0.00057
H33 -0.00031 0.00070 -0.00050
H34 0.00018 0.00170 -0.00992
H35 0.00619 0.00312 -0.00566
H36 -0.03914 -0.06988 -0.09915
H37 0.00026 0.00067 -0.00133
H38 0.00002 -0.00033 -0.00040
H39 0.00005 0.00008 0.00040
H40 -0.00068 -0.00079 -0.00103
H41 -0.00003 0.00000 0.00003
H42 -0.00083 -0.00026 0.00079
Sc1 0.01537 0.00860 0.00977
Sc2 0.00006 0.00018 -0.00223
Sc3 0.00002 0.00024 -0.00001
Sc4 0.01101 0.00072 -0.00068
Sc5 -0.00089 0.00081 0.00037
Sc6 0.00988 -0.00329 -0.00083
Sc7 0.00005 -0.00007 0.00082
Sc8 -0.00001 0.00006 0.00012
Sc9 -0.00178 -0.00042 -0.00029
Sc10 0.00065 -0.00015 0.00083
Sb1 0.00281 -0.00253 0.00057
Sb2 -0.00008 0.00012 0.00021
Sb3 -0.00111 0.00135 -0.00092
Sb4 -0.00021 0.00002 -0.00006

H14 moved by -0.01499 -0.00001 0.00040
H1 -0.00035 -0.00007 -0.00002
H2 0.00055 -0.00181 -0.00089
H3 -0.00086 0.00010 -0.00003
H4 -0.00008 0.00020 0.00076
H5 -0.00012 0.00001 0.00015
H6 0.00488 0.00666 0.00639
H7 -0.00360 0.00102 -0.00510
H8 -0.00040 0.00174 -0.00847
H9 0.00017 -0.00004 -0.00012
H10 -0.00506 0.00296 -0.00251
H11 0.00063 -0.00100 0.00141
H12 -0.00384 0.00010 0.00117
H13 0.00033 -0.00215 0.00826
H14 0.05712 0.00658 0.00008
H15 -0.00441 -0.00660 -0.00686
H16 0.00310 -0.00104 0.00159
H17 -0.00030 -0.00042 -0.00116
H18 -0.00039 0.00110 -0.00099
H19 -0.00395 0.00000 -0.00097
H20 0.00009 -0.00013 -0.00012
H21 -0.00003 0.00007 0.00055
H22 -0.00019 0.00007 0.00009
H23 -0.00036 0.00035 0.00062
H24 -0.00016 0.00051 -0.00016
H25 0.00094 0.00055 0.00068
H26 -0.00002 -0.00004 -0.00003
H27 0.03898 0.06904 0.09862
H28 0.00008 0.00000 0.00012
H29 0.00003 -0.00202 0.00947
H30 0.00019 0.00010 0.00011
H31 -0.00001 0.00001 0.00048
H32 0.00005 -0.00029 -0.00053
H33 0.00049 -0.00044 0.00041
H34 0.00017 0.00170 -0.00993
H35 -0.00643 -0.00308 0.00518
H36 -0.03918 -0.06993 -0.09919
H37 -0.00004 -0.00048 0.00003
H38 -0.00008 0.00023 0.00043
H39 0.00000 0.00008 0.00035
H40 0.00084 0.00052 0.00080
H41 -0.00005 0.00000 0.00014
H42 -0.00082 -0.00027 0.00078
Sc1 -0.01669 -0.00674 -0.00368
Sc2 -0.00067 0.00010 0.00188
Sc3 -0.00026 0.00021 -0.00005
Sc4 -0.01071 -0.00050 0.00071
Sc5 0.00020 -0.00029 -0.00023
Sc6 -0.00863 0.00346 -0.00033
Sc7 0.00012 0.00010 -0.00056
Sc8 0.00025 0.00009 -0.00003
Sc9 0.00195 -0.00009 -0.00001
Sc10 -0.00101 0.00030 -0.00049
Sb1 -0.00307 0.00143 -0.00006
Sb2 -0.00029 -0.00003 0.00005
Sb3 0.00094 -0.00182 0.00125
Sb4 -0.00006 -0.00014 -0.00004

H14 moved by 0.00352 0.01458 -0.00020
H1 -0.00029 0.00026 0.00006
H2 -0.00032 0.00458 0.00059
H3 0.00001 -0.00024 -0.00039
H4 -0.00010 0.00024 0.00073
H5 -0.00021 0.00019 -0.00017
H6 0.00490 0.00667 0.00640
H7 -0.00136 0.00029 -0.00163
H8 -0.00040 0.00174 -0.00847
H9 0.00027 0.00001 0.00043
H10 -0.00334 0.00133 -0.00075
H11 0.00064 -0.00096 0.00142
H12 0.00222 -0.00067 0.00280
H13 0.00034 -0.00215 0.00826
H14 -0.01727 -0.04992 -0.00246
H15 -0.00443 -0.00662 -0.00685
H16 0.00400 -0.00095 0.00018
H17 -0.00007 0.00043 0.00018
H18 -0.00037 0.00107 -0.00096
H19 -0.00026 -0.00090 -0.00123
H20 0.00009 -0.00015 -0.00008
H21 0.00000 0.00004 0.00054
H22 -0.00022 0.00070 -0.00010
H23 -0.00035 0.00111 0.00067
H24 -0.00058 0.00038 -0.00072
H25 0.00094 0.00057 0.00066
H26 0.00002 0.00018 -0.00016
H27 0.03896 0.06904 0.09853
H28 -0.00026 -0.00081 -0.00156
H29 0.00002 -0.00201 0.00946
H30 0.00020 0.00004 0.00049
H31 0.00033 -0.00077 -0.00053
H32 0.00003 -0.00028 -0.00056
H33 0.00116 0.00091 -0.00093
H34 0.00018 0.00170 -0.00992
H35 0.00472 0.00194 -0.00448
H36 -0.03914 -0.06987 -0.09913
H37 0.00022 0.00039 -0.00102
H38 -0.00003 -0.00022 0.00043
H39 0.00003 0.00008 0.00039
H40 -0.00009 0.00457 0.00625
H41 -0.00003 0.00009 0.00006
H42 -0.00084 -0.00029 0.00078
Sc1 0.00783 0.01912 0.00956
Sc2 0.00009 0.00055 0.00102
Sc3 -0.00008 0.00015 -0.00011
Sc4 0.00293 0.00369 -0.00584
Sc5 0.00030 -0.00142 -0.00138
Sc6 0.00130 0.01121 0.00005
Sc7 -0.00021 0.00010 0.00125
Sc8 0.00009 -0.00001 -0.00008
Sc9 0.00007 -0.00069 -0.00166
Sc10 -0.00100 -0.00211 -0.00135
Sb1 -0.00092 0.00282 0.00076
Sb2 -0.00021 0.00004 0.00013
Sb3 0.00057 0.00496 0.00049
Sb4 -0.00008 -0.00017 -0.00005

H14 moved by -0.00352 -0.01458 0.00020
H1 -0.00034 -0.00050 -0.00012
H2 0.00007 -0.00463 -0.00049
H3 -0.00026 0.00029 0.00030
H4 -0.00008 0.00019 0.00077
H5 -0.00015 -0.00024 0.00051
H6 0.00492 0.00669 0.00646
H7 0.00164 -0.00026 0.00178
H8 -0.00040 0.00174 -0.00847
H9 0.00001 -0.00023 -0.00057
H10 -0.00366 0.00209 -0.00120
H11 0.00065 -0.00097 0.00142
H12 -0.00170 0.00036 -0.00281
H13 0.00034 -0.00215 0.00826
H14 0.02001 0.05006 0.00211
H15 -0.00445 -0.00667 -0.00687
H16 0.00331 -0.00190 -0.00006
H17 -0.00027 -0.00053 -0.00105
H18 -0.00038 0.00107 -0.00100
H19 -0.00101 0.00121 -0.00104
H20 0.00011 -0.00021 -0.00014
H21 -0.00004 0.00010 0.00055
H22 -0.00019 -0.00053 -0.00007
H23 0.00002 -0.00124 -0.00073
H24 0.00074 -0.00048 0.00076
H25 0.00092 0.00053 0.00069
H26 0.00001 -0.00033 0.00022
H27 0.03899 0.06904 0.09864
H28 -0.00005 0.00071 0.00163
H29 0.00002 -0.00202 0.00947
H30 0.00021 -0.00001 -0.00059
H31 0.00029 -0.00032 -0.00012
H32 0.00004 -0.00029 -0.00055
H33 -0.00094 -0.00066 0.00083
H34 0.00018 0.00170 -0.00993
H35 -0.00506 -0.00196 0.00408
H36 -0.03919 -0.06993 -0.09921
H37 0.00000 -0.00018 -0.00030
H38 -0.00003 0.00012 -0.00039
H39 0.00002 0.00008 0.00036
H40 0.00025 -0.00497 -0.00665
H41 -0.00004 -0.00009 0.00011
H42 -0.00080 -0.00024 0.00078
Sc1 -0.00909 -0.01717 -0.00349
Sc2 -0.00067 -0.00027 -0.00140
Sc3 -0.00016 0.00029 0.00006
Sc4 -0.00256 -0.00238 0.00495
Sc5 -0.00098 0.00195 0.00154
Sc6 -0.00104 -0.01025 -0.00101
Sc7 0.00035 -0.00006 -0.00099
Sc8 0.00015 0.00016 0.00017
Sc9 0.00008 0.00023 0.00134
Sc10 0.00064 0.00228 0.00172
Sb1 0.00061 -0.00387 -0.00024
Sb2 -0.00015 0.00005 0.00013
Sb3 -0.00069 -0.00545 -0.00014
Sb4 -0.00019 0.00005 -0.00006

H14 moved by -0.00011 0.00222 0.01483
H1 -0.00028 -0.00011 0.00002
H2 0.00023 -0.00179 0.00000
H3 0.00002 -0.00001 -0.00016
H4 -0.00009 0.00022 0.00075
H5 -0.00019 -0.00002 0.00018
H6 0.00494 0.00673 0.00655
H7 0.00277 -0.00130 0.00194
H8 -0.00040 0.00175 -0.00849
H9 0.00030 -0.00003 0.00003
H10 -0.00099 0.00033 0.00067
H11 0.00064 -0.00086 0.00139
H12 0.00104 -0.00037 -0.00067
H13 0.00034 -0.00216 0.00828
H14 -0.00117 -0.00974 -0.04361
H15 -0.00447 -0.00674 -0.00691
H16 0.00351 -0.00176 -0.00102
H17 -0.00012 -0.00011 -0.00008
H18 -0.00038 0.00099 -0.00089
H19 -0.00060 -0.00002 -0.00204
H20 0.00011 -0.00018 0.00005
H21 -0.00001 0.00006 0.00055
H22 -0.00023 0.00041 0.00007
H23 -0.00039 0.00000 -0.00034
H24 0.00020 -0.00023 0.00008
H25 0.00093 0.00055 0.00068
H26 0.00002 -0.00007 0.00001
H27 0.03899 0.06907 0.09870
H28 -0.00020 0.00024 -0.00006
H29 0.00002 -0.00202 0.00949
H30 0.00010 0.00007 0.00012
H31 -0.00045 0.00032 0.00077
H32 0.00004 -0.00030 -0.00052
H33 0.00004 0.00024 -0.00031
H34 0.00018 0.00171 -0.00994
H35 -0.00343 -0.00173 0.00065
H36 -0.03919 -0.06998 -0.09924
H37 -0.00031 -0.00087 0.00054
H38 -0.00014 -0.00007 0.00018
H39 0.00001 0.00008 0.00033
H40 -0.00003 0.00836 0.00562
H41 -0.00002 0.00001 0.00018
H42 -0.00082 -0.00027 0.00080
Sc1 0.00333 0.00848 0.01437
Sc2 -0.00017 0.00016 -0.00064
Sc3 -0.00020 0.00029 -0.00026
Sc4 0.00042 -0.00368 0.01081
Sc5 -0.00071 0.00051 0.00048
Sc6 -0.00302 0.00582 0.01212
Sc7 0.00012 0.00004 0.00011
Sc8 0.00019 0.00007 -0.00022
Sc9 -0.00047 -0.00018 0.00167
Sc10 0.00009 -0.00127 -0.00081
Sb1 0.00050 0.00052 -0.00115
Sb2 -0.00023 0.00009 0.00018
Sb3 -0.00030 -0.00119 -0.00116
Sb4 -0.00008 -0.00007 0.00011

H14 moved by 0.00011 -0.00222 -0.01483
H1 -0.00035 -0.00012 -0.00008
H2 -0.00050 0.00174 0.00009
H3 -0.00028 0.00007 0.00008
H4 -0.00008 0.00020 0.00075
H5 -0.00016 -0.00003 0.00016
H6 0.00488 0.00663 0.00632
H7 -0.00261 0.00138 -0.00189
H8 -0.00040 0.00173 -0.00845
H9 -0.00002 -0.00019 -0.00016
H10 -0.00585 0.00302 -0.00257
H11 0.00065 -0.00106 0.00145
H12 -0.00044 0.00005 0.00070
H13 0.00034 -0.00214 0.00824
H14 0.00309 0.00996 0.04170
H15 -0.00441 -0.00656 -0.00682
H16 0.00374 -0.00108 0.00108
H17 -0.00020 0.00001 -0.00079
H18 -0.00038 0.00116 -0.00108
H19 -0.00063 0.00033 -0.00024
H20 0.00009 -0.00017 -0.00027
H21 -0.00003 0.00007 0.00053
H22 -0.00018 -0.00024 -0.00024
H23 0.00007 -0.00012 0.00028
H24 -0.00002 0.00015 -0.00005
H25 0.00094 0.00054 0.00067
H26 0.00001 -0.00009 0.00005
H27 0.03896 0.06901 0.09848
H28 -0.00011 -0.00032 0.00017
H29 0.00003 -0.00202 0.00944
H30 0.00032 -0.00003 -0.00022
H31 0.00103 -0.00139 -0.00137
H32 0.00003 -0.00027 -0.00058
H33 0.00015 0.00001 0.00022
H34 0.00018 0.00169 -0.00991
H35 0.00317 0.00178 -0.00104
H36 -0.03914 -0.06983 -0.09910
H37 0.00050 0.00105 -0.00181
H38 0.00008 -0.00002 -0.00014
H39 0.00004 0.00008 0.00042
H40 0.00021 -0.00898 -0.00606
H41 -0.00006 -0.00001 -0.00001
H42 -0.00082 -0.00026 0.00077
Sc1 -0.00361 -0.00575 -0.00775
Sc2 -0.00044 0.00012 0.00027
Sc3 -0.00004 0.00015 0.00020
Sc4 -0.00009 0.00420 -0.01087
Sc5 0.00002 -0.00001 -0.00034
Sc6 0.00306 -0.00475 -0.01290
Sc7 0.00004 -0.00001 0.00014
Sc8 0.00005 0.00008 0.00030
Sc9 0.00062 -0.00030 -0.00199
Sc10 -0.00046 0.00143 0.00117
Sb1 -0.00078 -0.00159 0.00167
Sb2 -0.00013 0.00001 0.00008
Sb3 0.00016 0.00073 0.00149
Sb4 -0.00019 -0.00004 -0.00021

H15 moved by 0.01499 0.00001 -0.00040
H1 -0.00031 -0.00012 0.00000
H2 -0.00007 -0.00005 0.00008
H3 -0.00014 0.00004 0.00000
H4 -0.00022 0.00019 0.00085
H5 -0.00018 -0.00003 0.00019
H6 0.12196 0.16212 0.14642
H7 0.00009 0.00006 0.00002
H8 -0.00040 0.00174 -0.00846
H9 0.00014 -0.00010 -0.00004
H10 -0.00357 0.00169 -0.00109
H11 0.00070 -0.00093 0.00151
H12 0.00030 -0.00016 0.00002
H13 0.00041 -0.00214 0.00823
H14 0.00088 0.00017 -0.00088
H15 -0.12256 -0.16240 -0.14760
H16 0.00374 -0.00141 -0.00016
H17 -0.00015 -0.00006 -0.00041
H18 -0.00035 0.00110 -0.00105
H19 -0.00060 0.00018 -0.00117
H20 0.00015 -0.00018 -0.00006
H21 -0.00001 0.00008 0.00057
H22 -0.00021 0.00008 -0.00005
H23 -0.00019 -0.00008 0.00001
H24 0.00009 -0.00006 0.00003
H25 0.00090 0.00052 0.00072
H26 0.00002 -0.00010 0.00005
H27 0.03905 0.06887 0.09839
H28 -0.00016 -0.00003 0.00009
H29 -0.00001 -0.00211 0.00949
H30 0.00021 0.00004 -0.00001
H31 0.00028 -0.00052 -0.00037
H32 -0.00013 -0.00024 -0.00057
H33 0.00010 0.00013 0.00000
H34 0.00033 0.00163 -0.00979
H35 -0.00013 0.00004 -0.00020
H36 -0.03876 -0.06976 -0.09896
H37 0.00009 0.00012 -0.00063
H38 -0.00003 -0.00005 0.00004
H39 0.00037 -0.00011 0.00037
H40 0.00008 -0.00026 -0.00019
H41 -0.00006 -0.00002 0.00013
H42 -0.00077 -0.00023 0.00071
Sc1 -0.00011 0.00147 0.00324
Sc2 -0.00030 0.00014 -0.00029
Sc3 -0.00014 0.00021 -0.00005
Sc4 0.00007 0.00005 0.00000
Sc5 -0.00036 0.00024 0.00003
Sc6 0.00005 0.00063 -0.00034
Sc7 0.00007 0.00001 0.00004
Sc8 0.00011 0.00006 -0.00028
Sc9 0.00025 -0.00026 -0.00010
Sc10 -0.00018 0.00014 0.00005
Sb1 -0.00015 -0.00053 0.00028
Sb2 -0.00018 0.00007 0.00015
Sb3 0.00013 0.00015 0.00104
Sb4 -0.00015 -0.00003 0.00000

H15 moved by -0.01499 -0.00001 0.00040
H1 -0.00032 -0.00011 -0.00006
H2 -0.00019 -0.00002 0.00001
H3 -0.00011 0.00002 -0.00008
H4 0.00004 0.00023 0.00064
H5 -0.00018 -0.00001 0.00015
H6 -0.10547 -0.15299 -0.13766
H7 0.00009 0.00000 0.00002
H8 -0.00040 0.00174 -0.00848
H9 0.00014 -0.00012 -0.00009
H10 -0.00339 0.00172 -0.00085
H11 0.00059 -0.00100 0.00134
H12 0.00029 -0.00016 0.00000
H13 0.00027 -0.00216 0.00829
H14 0.00095 0.00014 -0.00082
H15 0.10701 0.15332 0.13795
H16 0.00357 -0.00145 0.00025
H17 -0.00018 -0.00005 -0.00047
H18 -0.00040 0.00105 -0.00091
H19 -0.00064 0.00013 -0.00111
H20 0.00005 -0.00018 -0.00016
H21 -0.00003 0.00006 0.00052
H22 -0.00021 0.00009 -0.00012
H23 -0.00014 -0.00006 -0.00007
H24 0.00009 -0.00003 0.00000
H25 0.00097 0.00057 0.00063
H26 0.00001 -0.00006 0.00001
H27 0.03892 0.06921 0.09878
H28 -0.00015 -0.00005 0.00001
H29 0.00005 -0.00193 0.00945
H30 0.00021 0.00000 -0.00009
H31 0.00033 -0.00056 -0.00028
H32 0.00020 -0.00034 -0.00054
H33 0.00010 0.00013 -0.00009
H34 0.00003 0.00177 -0.01006
H35 -0.00013 -0.00001 -0.00022
H36 -0.03957 -0.07004 -0.09938
H37 0.00012 0.00008 -0.00068
H38 -0.00003 -0.00004 0.00000
H39 -0.00032 0.00028 0.00038
H40 0.00009 -0.00022 -0.00022
H41 -0.00002 0.00002 0.00004
H42 -0.00087 -0.00030 0.00086
Sc1 -0.00002 0.00134 0.00331
Sc2 -0.00030 0.00014 -0.00006
Sc3 -0.00011 0.00024 0.00000
Sc4 0.00025 0.00016 0.00000
Sc5 -0.00033 0.00027 0.00012
Sc6 -0.00007 0.00046 -0.00056
Sc7 0.00009 0.00003 0.00021
Sc8 0.00012 0.00009 0.00035
Sc9 -0.00011 -0.00023 -0.00020
Sc10 -0.00018 0.00004 0.00034
Sb1 -0.00012 -0.00054 0.00024
Sb2 -0.00019 0.00003 0.00012
Sb3 -0.00027 -0.00062 -0.00069
Sb4 -0.00012 -0.00008 -0.00011

H15 moved by 0.00352 0.01458 -0.00020
H1 -0.00031 -0.00012 0.00002
H2 -0.00006 -0.00006 0.00012
H3 -0.00014 0.00004 0.00000
H4 -0.00010 0.00011 0.00067
H5 -0.00018 -0.00004 0.00020
H6 0.18300 0.26006 0.22745
H7 0.00008 0.00007 0.00002
H8 -0.00037 0.00167 -0.00844
H9 0.00014 -0.00009 -0.00001
H10 -0.00359 0.00176 -0.00133
H11 0.00083 -0.00092 0.00165
H12 0.00032 -0.00016 0.00001
H13 0.00034 -0.00202 0.00819
H14 0.00086 0.00019 -0.00095
H15 -0.18302 -0.26107 -0.22882
H16 0.00380 -0.00145 -0.00036
H17 -0.00015 -0.00007 -0.00040
H18 -0.00053 0.00108 -0.00121
H19 -0.00058 0.00019 -0.00122
H20 0.00013 -0.00015 -0.00001
H21 -0.00009 0.00010 0.00084
H22 -0.00020 0.00008 -0.00003
H23 -0.00020 -0.00007 0.00004
H24 0.00010 -0.00005 0.00004
H25 0.00086 0.00052 0.00064
H26 0.00002 -0.00010 0.00006
H27 0.03892 0.06906 0.09860
H28 -0.00016 -0.00003 0.00010
H29 -0.00008 -0.00173 0.00937
H30 0.00021 0.00004 0.00001
H31 0.00040 -0.00062 -0.00021
H32 -0.00008 0.00001 -0.00039
H33 0.00009 0.00013 0.00001
H34 0.00021 0.00153 -0.00987
H35 -0.00013 0.00006 -0.00021
H36 -0.03889 -0.06990 -0.09918
H37 0.00007 0.00014 -0.00071
H38 -0.00003 -0.00006 0.00005
H39 -0.00003 0.00000 0.00036
H40 0.00007 -0.00029 -0.00019
H41 -0.00005 -0.00003 0.00016
H42 -0.00077 -0.00026 0.00076
Sc1 -0.00009 0.00156 0.00341
Sc2 -0.00029 0.00016 -0.00032
Sc3 -0.00016 0.00018 -0.00020
Sc4 0.00006 -0.00006 0.00000
Sc5 -0.00035 0.00024 -0.00002
Sc6 0.00006 0.00076 -0.00016
Sc7 0.00007 0.00003 0.00001
Sc8 0.00012 0.00004 -0.00032
Sc9 0.00024 -0.00038 -0.00015
Sc10 -0.00019 0.00015 -0.00001
Sb1 -0.00027 -0.00049 0.00041
Sb2 -0.00016 0.00007 0.00014
Sb3 0.00040 0.00020 0.00131
Sb4 -0.00017 -0.00001 0.00002

H15 moved by -0.00352 -0.01458 0.00020
H1 -0.00032 -0.00012 -0.00009
H2 -0.00020 -0.00002 -0.00003
H3 -0.00011 0.00002 -0.00009
H4 -0.00007 0.00031 0.00083
H5 -0.00017 -0.00001 0.00014
H6 -0.18577 -0.25404 -0.23536
H7 0.00009 0.00000 0.00002
H8 -0.00043 0.00181 -0.00850
H9 0.00014 -0.00013 -0.00012
H10 -0.00337 0.00165 -0.00061
H11 0.00047 -0.00101 0.00120
H12 0.00027 -0.00016 0.00001
H13 0.00033 -0.00228 0.00832
H14 0.00097 0.00011 -0.00074
H15 0.18672 0.25509 0.23585
H16 0.00351 -0.00140 0.00044
H17 -0.00018 -0.00004 -0.00047
H18 -0.00023 0.00107 -0.00076
H19 -0.00065 0.00012 -0.00106
H20 0.00007 -0.00021 -0.00021
H21 0.00004 0.00004 0.00025
H22 -0.00021 0.00009 -0.00014
H23 -0.00013 -0.00006 -0.00011
H24 0.00009 -0.00003 0.00000
H25 0.00100 0.00058 0.00071
H26 0.00001 -0.00005 0.00000
H27 0.03904 0.06903 0.09858
H28 -0.00015 -0.00005 0.00000
H29 0.00013 -0.00231 0.00957
H30 0.00021 -0.00001 -0.00011
H31 0.00021 -0.00046 -0.00043
H32 0.00014 -0.00057 -0.00071
H33 0.00011 0.00013 -0.00010
H34 0.00013 0.00187 -0.00998
H35 -0.00012 -0.00003 -0.00021
H36 -0.03944 -0.06991 -0.09917
H37 0.00015 0.00006 -0.00060
H38 -0.00003 -0.00004 -0.00001
H39 0.00008 0.00016 0.00040
H40 0.00010 -0.00020 -0.00021
H41 -0.00002 0.00003 0.00002
H42 -0.00087 -0.00027 0.00080
Sc1 -0.00004 0.00125 0.00314
Sc2 -0.00030 0.00012 -0.00003
Sc3 -0.00009 0.00027 0.00014
Sc4 0.00025 0.00027 0.00000
Sc5 -0.00034 0.00027 0.00017
Sc6 -0.00008 0.00033 -0.00074
Sc7 0.00009 0.00001 0.00024
Sc8 0.00011 0.00011 0.00039
Sc9 -0.00010 -0.00012 -0.00016
Sc10 -0.00017 0.00003 0.00040
Sb1 -0.00001 -0.00058 0.00011
Sb2 -0.00021 0.00003 0.00012
Sb3 -0.00054 -0.00066 -0.00095
Sb4 -0.00010 -0.00010 -0.00012

H15 moved by -0.00011 0.00222 0.01483
H1 -0.00032 -0.00012 0.00002
H2 -0.00006 -0.00007 0.00013
H3 -0.00015 0.00006 0.00002
H4 -0.00002 0.00006 0.00118
H5 -0.00018 -0.00005 0.00020
H6 0.16727 0.23398 0.21802
H7 0.00009 0.00008 0.00004
H8 -0.00050 0.00161 -0.00834
H9 0.00014 -0.00010 -0.00001
H10 -0.00335 0.00163 -0.00062
H11 0.00066 -0.00098 0.00135
H12 0.00030 -0.00016 0.00002
H13 0.00047 -0.00202 0.00823
H14 0.00091 0.00017 -0.00090
H15 -0.16749 -0.23477 -0.22187
H16 0.00353 -0.00141 0.00008
H17 -0.00015 -0.00006 -0.00039
H18 -0.00036 0.00118 -0.00086
H19 -0.00062 0.00018 -0.00121
H20 0.00004 -0.00013 -0.00006
H21 -0.00021 0.00027 0.00082
H22 -0.00019 0.00008 -0.00002
H23 -0.00018 -0.00009 0.00002
H24 0.00010 -0.00006 0.00005
H25 0.00092 0.00050 0.00065
H26 0.00002 -0.00011 0.00006
H27 0.03883 0.06910 0.09875
H28 -0.00016 -0.00001 0.00013
H29 -0.00002 -0.00200 0.00951
H30 0.00022 0.00003 -0.00002
H31 0.00032 -0.00055 -0.00024
H32 -0.00007 -0.00005 -0.00038
H33 0.00009 0.00013 0.00004
H34 0.00032 0.00155 -0.00975
H35 -0.00014 0.00007 -0.00020
H36 -0.03897 -0.06998 -0.09929
H37 0.00010 0.00008 -0.00070
H38 -0.00003 -0.00006 0.00007
H39 0.00007 -0.00004 0.00035
H40 0.00008 -0.00027 -0.00018
H41 -0.00002 0.00000 0.00017
H42 -0.00079 -0.00024 0.00074
Sc1 -0.00015 0.00159 0.00332
Sc2 -0.00030 0.00014 -0.00034
Sc3 -0.00012 0.00018 -0.00026
Sc4 0.00006 0.00000 0.00008
Sc5 -0.00033 0.00024 -0.00002
Sc6 0.00009 0.00069 -0.00027
Sc7 0.00008 0.00001 -0.00004
Sc8 0.00012 0.00004 0.00003
Sc9 0.00033 -0.00036 -0.00019
Sc10 -0.00021 0.00016 -0.00002
Sb1 -0.00026 -0.00052 0.00041
Sb2 -0.00017 0.00006 0.00015
Sb3 0.00051 0.00036 0.00154
Sb4 -0.00014 -0.00003 0.00000

H15 moved by 0.00011 -0.00222 -0.01483
H1 -0.00031 -0.00011 -0.00008
H2 -0.00020 0.00000 -0.00003
H3 -0.00011 0.00000 -0.00011
H4 -0.00015 0.00036 0.00034
H5 -0.00017 0.00000 0.00014
H6 -0.17053 -0.23654 -0.20717
H7 0.00009 -0.00001 0.00000
H8 -0.00030 0.00186 -0.00859
H9 0.00014 -0.00013 -0.00013
H10 -0.00361 0.00178 -0.00133
H11 0.00063 -0.00095 0.00150
H12 0.00029 -0.00016 0.00000
H13 0.00021 -0.00227 0.00829
H14 0.00092 0.00013 -0.00079
H15 0.17168 0.23736 0.21010
H16 0.00377 -0.00145 0.00001
H17 -0.00019 -0.00004 -0.00049
H18 -0.00040 0.00097 -0.00110
H19 -0.00061 0.00013 -0.00107
H20 0.00015 -0.00023 -0.00016
H21 0.00016 -0.00012 0.00028
H22 -0.00022 0.00008 -0.00015
H23 -0.00014 -0.00004 -0.00008
H24 0.00008 -0.00002 -0.00002
H25 0.00095 0.00060 0.00070
H26 0.00001 -0.00005 0.00000
H27 0.03912 0.06899 0.09843
H28 -0.00015 -0.00007 -0.00003
H29 0.00007 -0.00203 0.00942
H30 0.00020 0.00000 -0.00008
H31 0.00029 -0.00052 -0.00040
H32 0.00014 -0.00052 -0.00072
H33 0.00011 0.00013 -0.00014
H34 0.00003 0.00185 -0.01010
H35 -0.00012 -0.00004 -0.00022
H36 -0.03936 -0.06983 -0.09905
H37 0.00011 0.00012 -0.00061
H38 -0.00002 -0.00004 -0.00003
H39 -0.00001 0.00020 0.00040
H40 0.00009 -0.00022 -0.00022
H41 -0.00005 0.00000 0.00000
H42 -0.00085 -0.00029 0.00082
Sc1 0.00002 0.00122 0.00322
Sc2 -0.00029 0.00014 0.00000
Sc3 -0.00012 0.00026 0.00020
Sc4 0.00026 0.00021 -0.00008
Sc5 -0.00036 0.00027 0.00016
Sc6 -0.00011 0.00040 -0.00064
Sc7 0.00008 0.00003 0.00028
Sc8 0.00012 0.00011 0.00005
Sc9 -0.00019 -0.00014 -0.00012
Sc10 -0.00015 0.00003 0.00041
Sb1 -0.00002 -0.00055 0.00011
Sb2 -0.00019 0.00003 0.00012
Sb3 -0.00065 -0.00083 -0.00119
Sb4 -0.00013 -0.00008 -0.00010

H16 moved by 0.01499 0.00001 -0.00040
H1 -0.00032 -0.00010 -0.00002
H2 -0.00011 0.00001 -0.00005
H3 -0.00015 0.00002 -0.00008
H4 -0.00009 0.00022 0.00076
H5 -0.00017 -0.00001 0.00015
H6 0.00490 0.00683 0.00622
H7 -0.00002 0.00017 -0.00028
H8 -0.00039 0.00174 -0.00848
H9 0.00015 -0.00009 -0.00006
H10 0.37974 -0.19111 0.05555
H11 0.00057 -0.00096 0.00129
H12 -0.00041 -0.00016 -0.00012
H13 0.00033 -0.00215 0.00827
H14 0.00152 0.00035 -0.00092
H15 -0.00435 -0.00651 -0.00700
H16 -0.38675 0.19528 -0.04657
H17 -0.00021 -0.00009 -0.00051
H18 -0.00033 0.00114 -0.00081
H19 -0.00021 0.00016 -0.00261
H20 0.00009 -0.00017 -0.00010
H21 -0.00002 0.00007 0.00054
H22 -0.00019 0.00009 -0.00009
H23 -0.00018 0.00062 0.00032
H24 0.00004 0.00004 -0.00001
H25 0.00094 0.00055 0.00068
H26 0.00001 -0.00007 0.00001
H27 0.03901 0.06903 0.09864
H28 -0.00017 -0.00005 -0.00001
H29 0.00003 -0.00202 0.00948
H30 0.00021 0.00002 0.00005
H31 0.00034 -0.00015 -0.00048
H32 0.00004 -0.00033 -0.00053
H33 0.00015 0.00016 -0.00011
H34 0.00017 0.00170 -0.00993
H35 0.00006 -0.00053 -0.00001
H36 -0.03918 -0.06993 -0.09919
H37 0.00019 -0.00033 -0.00064
H38 -0.00008 -0.00003 0.00016
H39 -0.00001 0.00012 0.00039
H40 0.00045 -0.00046 -0.00037
H41 -0.00004 0.00001 0.00008
H42 -0.00083 -0.00026 0.00078
Sc1 0.00113 0.00177 0.00385
Sc2 -0.00033 0.00012 0.00003
Sc3 -0.00012 0.00022 -0.00004
Sc4 -0.00018 -0.00069 0.00113
Sc5 -0.00016 0.00026 0.00009
Sc6 0.00324 -0.00332 -0.00866
Sc7 0.00006 0.00010 0.00010
Sc8 0.00012 0.00006 0.00001
Sc9 0.00083 -0.00085 0.00000
Sc10 -0.00046 0.00014 0.00015
Sb1 0.00037 -0.00111 -0.00147
Sb2 -0.00021 0.00004 0.00012
Sb3 0.00110 0.00049 0.00036
Sb4 -0.00012 -0.00007 -0.00004

H16 moved by -0.01499 -0.00001 0.00040
H1 -0.00031 -0.00013 -0.00004
H2 -0.00015 -0.00009 0.00015
H3 -0.00010 0.00004 -0.00001
H4 -0.00009 0.00021 0.00074
H5 -0.00018 -0.00003 0.00019
H6 0.00492 0.00653 0.00665
H7 0.00020 -0.00011 0.00033
H8 -0.00041 0.00174 -0.00846
H9 0.00014 -0.00013 -0.00007
H10 -0.35917 0.17281 -0.05087
H11 0.00072 -0.00096 0.00156
H12 0.00101 -0.00017 0.00014
H13 0.00035 -0.00215 0.00825
H14 0.00034 -0.00006 -0.00070
H15 -0.00453 -0.00679 -0.00672
H16 0.36668 -0.17659 0.03965
H17 -0.00013 -0.00001 -0.00036
H18 -0.00042 0.00100 -0.00115
H19 -0.00102 0.00017 0.00032
H20 0.00011 -0.00019 -0.00011
H21 -0.00002 0.00007 0.00055
H22 -0.00022 0.00008 -0.00008
H23 -0.00014 -0.00075 -0.00038
H24 0.00014 -0.00012 0.00005
H25 0.00093 0.00054 0.00067
H26 0.00002 -0.00009 0.00005
H27 0.03894 0.06905 0.09854
H28 -0.00014 -0.00002 0.00012
H29 0.00001 -0.00201 0.00946
H30 0.00021 0.00001 -0.00015
H31 0.00026 -0.00093 -0.00016
H32 0.00003 -0.00025 -0.00057
H33 0.00005 0.00010 0.00001
H34 0.00019 0.00169 -0.00992
H35 -0.00033 0.00057 -0.00041
H36 -0.03915 -0.06987 -0.09915
H37 0.00001 0.00053 -0.00066
H38 0.00002 -0.00007 -0.00012
H39 0.00006 0.00004 0.00037
H40 -0.00029 -0.00001 -0.00001
H41 -0.00004 -0.00001 0.00009
H42 -0.00082 -0.00026 0.00078
Sc1 -0.00130 0.00103 0.00270
Sc2 -0.00027 0.00016 -0.00039
Sc3 -0.00013 0.00023 -0.00002
Sc4 0.00050 0.00094 -0.00117
Sc5 -0.00053 0.00025 0.00005
Sc6 -0.00336 0.00451 0.00806
Sc7 0.00010 -0.00007 0.00015
Sc8 0.00011 0.00009 0.00006
Sc9 -0.00070 0.00036 -0.00031
Sc10 0.00011 0.00004 0.00023
Sb1 -0.00066 0.00004 0.00201
Sb2 -0.00016 0.00005 0.00014
Sb3 -0.00127 -0.00097 -0.00002
Sb4 -0.00015 -0.00005 -0.00006

H16 moved by 0.00352 0.01458 -0.00020
H1 -0.00031 -0.00015 -0.00004
H2 -0.00012 -0.00010 0.00006
H3 -0.00014 0.00004 0.00001
H4 -0.00009 0.00021 0.00075
H5 -0.00017 -0.00003 0.00019
H6 0.00494 0.00686 0.00634
H7 0.00019 0.00017 -0.00010
H8 -0.00041 0.00174 -0.00847
H9 0.00015 -0.00011 -0.00005
H10 -0.09731 0.04925 -0.00924
H11 0.00061 -0.00077 0.00143
H12 0.00037 -0.00031 -0.00039
H13 0.00035 -0.00214 0.00827
H14 0.00066 0.00077 -0.00131
H15 -0.00440 -0.00664 -0.00687
H16 0.09833 -0.05656 0.00547
H17 -0.00012 -0.00007 -0.00045
H18 -0.00017 0.00115 -0.00067
H19 0.00095 0.00041 -0.00325
H20 0.00010 -0.00017 -0.00008
H21 -0.00002 0.00007 0.00055
H22 -0.00020 0.00007 -0.00005
H23 -0.00022 -0.00020 -0.00009
H24 0.00011 -0.00002 0.00007
H25 0.00093 0.00055 0.00068
H26 0.00001 -0.00010 0.00005
H27 0.03898 0.06908 0.09866
H28 -0.00011 0.00000 0.00013
H29 0.00001 -0.00201 0.00948
H30 0.00021 0.00002 -0.00006
H31 0.00052 -0.00039 -0.00043
H32 0.00004 -0.00027 -0.00055
H33 0.00007 0.00006 0.00004
H34 0.00018 0.00170 -0.00993
H35 -0.00015 0.00016 -0.00013
H36 -0.03916 -0.06994 -0.09923
H37 -0.00015 -0.00001 -0.00065
H38 -0.00004 -0.00005 0.00001
H39 0.00004 0.00005 0.00034
H40 0.00014 -0.00016 -0.00026
H41 -0.00004 0.00000 0.00012
H42 -0.00082 -0.00026 0.00079
Sc1 -0.00069 0.00159 0.00329
Sc2 -0.00031 0.00013 -0.00017
Sc3 -0.00014 0.00020 -0.00011
Sc4 0.00018 -0.00005 -0.00030
Sc5 -0.00038 0.00041 0.00015
Sc6 -0.00142 0.00401 0.00445
Sc7 0.00010 0.00000 0.00005
Sc8 0.00013 0.00006 -0.00004
Sc9 0.00020 -0.00090 -0.00061
Sc10 -0.00017 0.00013 0.00010
Sb1 -0.00142 0.00118 0.00130
Sb2 -0.00016 0.00007 0.00016
Sb3 0.00051 0.00132 0.00061
Sb4 -0.00015 -0.00005 -0.00003

H16 moved by -0.00352 -0.01458 0.00020
H1 -0.00032 -0.00009 -0.00003
H2 -0.00013 0.00003 0.00004
H3 -0.00011 0.00002 -0.00009
H4 -0.00008 0.00021 0.00075
H5 -0.00018 -0.00001 0.00015
H6 0.00488 0.00649 0.00653
H7 -0.00002 -0.00011 0.00013
H8 -0.00040 0.00174 -0.00846
H9 0.00013 -0.00011 -0.00008
H10 0.08621 -0.03939 0.00653
H11 0.00068 -0.00115 0.00142
H12 0.00023 -0.00001 0.00040
H13 0.00033 -0.00215 0.00825
H14 0.00114 -0.00046 -0.00042
H15 -0.00448 -0.00665 -0.00685
H16 -0.08690 0.04711 -0.00460
H17 -0.00021 -0.00003 -0.00042
H18 -0.00058 0.00100 -0.00129
H19 -0.00217 -0.00010 0.00095
H20 0.00009 -0.00019 -0.00014
H21 -0.00002 0.00007 0.00054
H22 -0.00021 0.00009 -0.00013
H23 -0.00011 0.00005 0.00002
H24 0.00008 -0.00007 -0.00004
H25 0.00093 0.00055 0.00067
H26 0.00002 -0.00006 0.00001
H27 0.03898 0.06900 0.09852
H28 -0.00020 -0.00008 -0.00003
H29 0.00003 -0.00202 0.00946
H30 0.00021 0.00001 -0.00004
H31 0.00009 -0.00068 -0.00021
H32 0.00003 -0.00031 -0.00056
H33 0.00013 0.00020 -0.00013
H34 0.00017 0.00170 -0.00992
H35 -0.00010 -0.00012 -0.00030
H36 -0.03916 -0.06986 -0.09912
H37 0.00037 0.00020 -0.00066
H38 -0.00002 -0.00005 0.00002
H39 0.00001 0.00011 0.00041
H40 0.00001 -0.00033 -0.00015
H41 -0.00004 0.00000 0.00005
H42 -0.00082 -0.00026 0.00078
Sc1 0.00056 0.00124 0.00326
Sc2 -0.00029 0.00015 -0.00017
Sc3 -0.00010 0.00024 0.00005
Sc4 0.00013 0.00024 0.00029
Sc5 -0.00031 0.00010 -0.00001
Sc6 0.00144 -0.00277 -0.00530
Sc7 0.00006 0.00003 0.00020
Sc8 0.00010 0.00009 0.00013
Sc9 -0.00004 0.00041 0.00028
Sc10 -0.00019 0.00006 0.00029
Sb1 0.00115 -0.00225 -0.00077
Sb2 -0.00020 0.00003 0.00010
Sb3 -0.00067 -0.00182 -0.00024
Sb4 -0.00012 -0.00007 -0.00008

H16 moved by -0.00011 0.00222 0.01483
H1 -0.00033 -0.00008 0.00000
H2 -0.00013 0.00008 -0.00002
H3 -0.00014 0.00005 -0.00006
H4 -0.00009 0.00021 0.00074
H5 -0.00018 -0.00002 0.00016
H6 0.00492 0.00656 0.00696
H7 -0.00022 0.00015 -0.00011
H8 -0.00041 0.00173 -0.00847
H9 0.00014 -0.00010 -0.00004
H10 0.01445 -0.00180 0.01541
H11 0.00059 -0.00069 0.00144
H12 -0.00007 -0.00009 0.00008
H13 0.00035 -0.00214 0.00826
H14 -0.00067 0.00071 -0.00202
H15 -0.00464 -0.00701 -0.00676
H16 -0.00549 -0.00379 -0.02767
H17 -0.00019 -0.00008 -0.00048
H18 -0.00011 0.00115 -0.00058
H19 -0.00205 -0.00017 0.00049
H20 0.00010 -0.00017 -0.00008
H21 -0.00001 0.00006 0.00056
H22 -0.00020 0.00007 -0.00009
H23 -0.00008 0.00059 0.00034
H24 0.00004 -0.00001 -0.00005
H25 0.00093 0.00055 0.00067
H26 0.00002 -0.00007 0.00002
H27 0.03895 0.06910 0.09860
H28 -0.00016 -0.00007 -0.00001
H29 0.00001 -0.00201 0.00947
H30 0.00022 0.00004 0.00007
H31 0.00025 -0.00064 -0.00022
H32 0.00007 -0.00024 -0.00059
H33 0.00015 0.00012 -0.00010
H34 0.00019 0.00169 -0.00992
H35 0.00006 -0.00050 -0.00022
H36 -0.03915 -0.06994 -0.09919
H37 0.00012 0.00020 -0.00064
H38 -0.00001 -0.00004 0.00017
H39 0.00001 0.00003 0.00039
H40 0.00036 -0.00063 -0.00035
H41 -0.00004 0.00000 0.00010
H42 -0.00083 -0.00027 0.00079
Sc1 0.00103 0.00187 0.00377
Sc2 -0.00032 0.00015 -0.00007
Sc3 -0.00012 0.00021 -0.00008
Sc4 -0.00013 -0.00079 0.00081
Sc5 -0.00009 0.00013 -0.00011
Sc6 -0.00651 0.00600 0.00839
Sc7 0.00008 0.00012 0.00008
Sc8 0.00011 0.00005 -0.00004
Sc9 0.00017 -0.00030 -0.00014
Sc10 -0.00038 0.00019 0.00023
Sb1 -0.00058 0.00005 -0.00001
Sb2 -0.00020 0.00005 0.00015
Sb3 0.00034 -0.00020 0.00003
Sb4 -0.00013 -0.00005 -0.00004

H16 moved by 0.00011 -0.00222 -0.01483
H1 -0.00030 -0.00015 -0.00007
H2 -0.00013 -0.00016 0.00012
H3 -0.00011 0.00001 -0.00003
H4 -0.00008 0.00021 0.00076
H5 -0.00017 -0.00002 0.00018
H6 0.00490 0.00679 0.00590
H7 0.00041 -0.00009 0.00016
H8 -0.00039 0.00175 -0.00847
H9 0.00014 -0.00013 -0.00010
H10 -0.02943 0.00895 -0.01948
H11 0.00070 -0.00124 0.00141
H12 0.00068 -0.00023 -0.00006
H13 0.00033 -0.00216 0.00826
H14 0.00259 -0.00043 0.00038
H15 -0.00424 -0.00629 -0.00695
H16 0.02052 -0.00230 0.03090
H17 -0.00014 -0.00002 -0.00039
H18 -0.00064 0.00100 -0.00138
H19 0.00083 0.00049 -0.00278
H20 0.00010 -0.00019 -0.00014
H21 -0.00003 0.00008 0.00053
H22 -0.00021 0.00009 -0.00008
H23 -0.00025 -0.00075 -0.00042
H24 0.00014 -0.00007 0.00008
H25 0.00093 0.00054 0.00068
H26 0.00001 -0.00008 0.00004
H27 0.03900 0.06899 0.09857
H28 -0.00015 -0.00001 0.00011
H29 0.00004 -0.00203 0.00947
H30 0.00020 -0.00001 -0.00018
H31 0.00035 -0.00044 -0.00042
H32 0.00001 -0.00033 -0.00052
H33 0.00005 0.00014 0.00001
H34 0.00016 0.00170 -0.00993
H35 -0.00031 0.00056 -0.00020
H36 -0.03918 -0.06987 -0.09915
H37 0.00010 0.00000 -0.00067
H38 -0.00005 -0.00006 -0.00013
H39 0.00004 0.00013 0.00036
H40 -0.00021 0.00015 -0.00005
H41 -0.00004 0.00000 0.00007
H42 -0.00082 -0.00026 0.00077
Sc1 -0.00117 0.00093 0.00277
Sc2 -0.00028 0.00014 -0.00028
Sc3 -0.00012 0.00023 0.00003
Sc4 0.00047 0.00102 -0.00082
Sc5 -0.00061 0.00038 0.00026
Sc6 0.00671 -0.00544 -0.01037
Sc7 0.00008 -0.00009 0.00018
Sc8 0.00012 0.00010 0.00013
Sc9 -0.00004 -0.00019 -0.00016
Sc10 0.00003 0.00000 0.00016
Sb1 0.00029 -0.00110 0.00056
Sb2 -0.00017 0.00005 0.00011
Sb3 -0.00050 -0.00027 0.00030
Sb4 -0.00014 -0.00007 -0.00007

H17 moved by 0.01499 0.00001 -0.00040
H1 -0.00003 0.00027 0.00027
H2 -0.00024 0.00011 0.00007
H3 0.00048 -0.00188 -0.00034
H4 0.00003 0.00011 0.00073
H5 -0.00026 0.00007 0.00006
H6 0.00489 0.00666 0.00641
H7 -0.00094 0.00003 -0.00008
H8 -0.00046 0.00175 -0.00847
H9 -0.00086 -0.00005 -0.00002
H10 -0.00346 0.00166 -0.00098
H11 0.00067 -0.00098 0.00143
H12 0.00551 0.00185 -0.00501
H13 0.00039 -0.00216 0.00826
H14 0.00103 0.00021 -0.00082
H15 -0.00443 -0.00663 -0.00684
H16 0.00361 -0.00137 0.00001
H17 -0.05537 0.00118 0.00080
H18 -0.00040 0.00109 -0.00099
H19 -0.00043 0.00004 -0.00125
H20 0.00003 -0.00006 0.00003
H21 -0.00017 0.00023 0.00064
H22 0.00014 -0.00050 -0.00051
H23 0.00092 -0.00008 -0.00010
H24 -0.00077 0.00060 -0.00039
H25 0.00088 0.00045 0.00064
H26 0.00018 -0.00012 0.00010
H27 0.03900 0.06906 0.09861
H28 0.00050 0.00252 0.00023
H29 -0.00002 -0.00203 0.00949
H30 0.00352 -0.00006 0.00001
H31 0.00029 -0.00051 -0.00032
H32 0.00004 -0.00030 -0.00050
H33 0.00010 -0.00054 0.00061
H34 0.00023 0.00171 -0.00993
H35 -0.00017 -0.00005 -0.00010
H36 -0.03918 -0.06992 -0.09920
H37 0.00009 0.00007 -0.00065
H38 0.00246 -0.00003 -0.00002
H39 0.00002 0.00008 0.00031
H40 0.00542 -0.00232 0.00437
H41 0.00001 -0.00010 0.00002
H42 -0.00073 -0.00015 0.00083
Sc1 0.00767 0.00121 0.00319
Sc2 0.00815 -0.00067 -0.00018
Sc3 0.00084 -0.00012 0.00014
Sc4 0.00160 0.00057 -0.00003
Sc5 0.01071 0.00785 -0.00215
Sc6 -0.00302 0.00052 -0.00025
Sc7 -0.00096 0.00038 0.00023
Sc8 -0.00122 0.00029 -0.00043
Sc9 0.00016 -0.00063 -0.00039
Sc10 0.01179 -0.00836 0.00182
Sb1 -0.00020 -0.00015 -0.00098
Sb2 0.00109 0.00081 0.00387
Sb3 0.00005 -0.00051 0.00142
Sb4 0.00084 -0.00110 -0.00366

H17 moved by -0.01499 -0.00001 0.00040
H1 -0.00060 -0.00054 -0.00031
H2 -0.00002 -0.00004 -0.00004
H3 -0.00073 0.00199 0.00026
H4 -0.00021 0.00032 0.00077
H5 -0.00010 -0.00013 0.00028
H6 0.00493 0.00670 0.00645
H7 0.00112 -0.00005 0.00007
H8 -0.00034 0.00173 -0.00847
H9 0.00115 -0.00008 -0.00009
H10 -0.00350 0.00174 -0.00096
H11 0.00062 -0.00094 0.00142
H12 -0.00492 -0.00219 0.00506
H13 0.00029 -0.00214 0.00826
H14 0.00079 0.00009 -0.00088
H15 -0.00445 -0.00666 -0.00688
H16 0.00369 -0.00148 0.00008
H17 0.05508 0.00101 -0.00161
H18 -0.00035 0.00106 -0.00098
H19 -0.00079 0.00026 -0.00104
H20 0.00017 -0.00030 -0.00025
H21 0.00012 -0.00010 0.00044
H22 -0.00056 0.00067 0.00032
H23 -0.00124 -0.00005 0.00006
H24 0.00097 -0.00072 0.00044
H25 0.00098 0.00065 0.00070
H26 -0.00015 -0.00005 -0.00004
H27 0.03896 0.06903 0.09856
H28 -0.00081 -0.00253 -0.00012
H29 0.00007 -0.00201 0.00945
H30 -0.00310 0.00011 -0.00014
H31 0.00032 -0.00056 -0.00033
H32 0.00003 -0.00028 -0.00061
H33 0.00009 0.00078 -0.00067
H34 0.00012 0.00169 -0.00992
H35 -0.00008 0.00008 -0.00032
H36 -0.03915 -0.06989 -0.09915
H37 0.00013 0.00013 -0.00066
H38 -0.00251 -0.00003 0.00006
H39 0.00003 0.00008 0.00045
H40 -0.00525 0.00182 -0.00475
H41 -0.00009 0.00010 0.00015
H42 -0.00091 -0.00038 0.00073
Sc1 -0.00780 0.00155 0.00349
Sc2 -0.00873 0.00062 -0.00005
Sc3 -0.00107 0.00058 -0.00018
Sc4 -0.00125 -0.00037 0.00003
Sc5 -0.01260 -0.00840 0.00219
Sc6 0.00300 0.00054 -0.00063
Sc7 0.00112 -0.00036 0.00004
Sc8 0.00144 -0.00014 0.00050
Sc9 -0.00005 0.00017 0.00007
Sc10 -0.01100 0.00749 -0.00159
Sb1 -0.00007 -0.00091 0.00149
Sb2 -0.00144 -0.00072 -0.00363
Sb3 -0.00021 0.00004 -0.00110
Sb4 -0.00113 0.00099 0.00354

H17 moved by 0.00352 0.01458 -0.00020
H1 -0.00028 0.00385 -0.00165
H2 -0.00012 0.01031 -0.00467
H3 -0.00135 0.00035 0.00052
H4 -0.00005 0.00019 0.00069
H5 0.00116 0.00060 -0.00066
H6 0.00491 0.00669 0.00644
H7 -0.00005 0.00585 0.00352
H8 -0.00041 0.00174 -0.00849
H9 0.00017 0.00339 0.00207
H10 -0.00346 0.00168 -0.00099
H11 0.00065 -0.00095 0.00142
H12 0.00098 -0.00042 -0.00030
H13 0.00035 -0.00215 0.00827
H14 0.00129 0.00055 -0.00096
H15 -0.00444 -0.00666 -0.00687
H16 0.00360 -0.00143 0.00001
H17 -0.01211 -0.09413 0.01382
H18 -0.00038 0.00106 -0.00098
H19 -0.00095 0.00016 -0.00100
H20 0.00013 -0.00022 0.00003
H21 -0.00006 0.00002 0.00059
H22 -0.00023 0.00088 0.00017
H23 -0.00004 0.00002 -0.00105
H24 0.00032 0.00232 0.00033
H25 0.00091 0.00052 0.00061
H26 -0.00119 0.00078 -0.00076
H27 0.03898 0.06906 0.09860
H28 0.00141 0.00153 0.00053
H29 0.00002 -0.00202 0.00947
H30 0.00098 -0.00014 0.00400
H31 0.00030 -0.00049 -0.00029
H32 0.00003 -0.00030 -0.00053
H33 -0.00031 0.00069 -0.00018
H34 0.00018 0.00169 -0.00994
H35 -0.00035 0.00023 -0.00025
H36 -0.03917 -0.06992 -0.09920
H37 0.00011 0.00004 -0.00063
H38 0.00047 -0.00129 0.00038
H39 0.00002 0.00008 0.00036
H40 0.00173 -0.00152 0.00140
H41 -0.00008 0.00006 0.00022
H42 -0.00080 -0.00031 0.00082
Sc1 0.00145 0.00718 0.00283
Sc2 0.00121 0.03436 -0.01218
Sc3 -0.00063 0.00095 -0.00032
Sc4 -0.00057 -0.00239 0.00069
Sc5 0.00650 0.01566 -0.00304
Sc6 -0.00045 0.00095 0.00005
Sc7 -0.00027 0.00051 0.00019
Sc8 0.00048 -0.00046 -0.00120
Sc9 0.00146 -0.00096 -0.00025
Sc10 -0.00195 0.01327 -0.00116
Sb1 -0.00021 -0.00015 -0.00055
Sb2 -0.00049 -0.00018 0.00088
Sb3 -0.00005 -0.00002 -0.00009
Sb4 0.00069 -0.00112 -0.00074

H17 moved by -0.00352 -0.01458 0.00020
H1 -0.00034 -0.00402 0.00156
H2 -0.00013 -0.01043 0.00483
H3 0.00108 -0.00031 -0.00060
H4 -0.00012 0.00023 0.00081
H5 -0.00149 -0.00064 0.00099
H6 0.00491 0.00667 0.00642
H7 0.00022 -0.00576 -0.00344
H8 -0.00039 0.00174 -0.00845
H9 0.00011 -0.00364 -0.00221
H10 -0.00350 0.00173 -0.00095
H11 0.00064 -0.00097 0.00143
H12 -0.00032 0.00013 0.00026
H13 0.00033 -0.00215 0.00825
H14 0.00054 -0.00026 -0.00073
H15 -0.00443 -0.00663 -0.00686
H16 0.00370 -0.00143 0.00008
H17 0.01288 0.09259 -0.01334
H18 -0.00038 0.00108 -0.00098
H19 -0.00028 0.00014 -0.00128
H20 0.00007 -0.00015 -0.00025
H21 0.00002 0.00012 0.00050
H22 -0.00018 -0.00071 -0.00034
H23 -0.00029 -0.00014 0.00101
H24 -0.00014 -0.00238 -0.00026
H25 0.00095 0.00058 0.00074
H26 0.00119 -0.00093 0.00082
H27 0.03897 0.06902 0.09857
H28 -0.00170 -0.00159 -0.00043
H29 0.00003 -0.00202 0.00947
H30 -0.00060 0.00018 -0.00415
H31 0.00031 -0.00059 -0.00036
H32 0.00004 -0.00028 -0.00058
H33 0.00051 -0.00043 0.00008
H34 0.00017 0.00170 -0.00991
H35 0.00010 -0.00020 -0.00016
H36 -0.03916 -0.06988 -0.09915
H37 0.00011 0.00016 -0.00068
H38 -0.00055 0.00118 -0.00033
H39 0.00002 0.00008 0.00040
H40 -0.00163 0.00104 -0.00185
H41 0.00001 -0.00006 -0.00005
H42 -0.00084 -0.00021 0.00075
Sc1 -0.00158 -0.00435 0.00385
Sc2 -0.00196 -0.03176 0.01056
Sc3 0.00037 -0.00054 0.00023
Sc4 0.00089 0.00260 -0.00069
Sc5 -0.00835 -0.01602 0.00307
Sc6 0.00043 0.00013 -0.00096
Sc7 0.00043 -0.00047 0.00005
Sc8 -0.00024 0.00061 0.00129
Sc9 -0.00131 0.00047 -0.00008
Sc10 0.00188 -0.01318 0.00143
Sb1 -0.00007 -0.00090 0.00105
Sb2 0.00014 0.00029 -0.00056
Sb3 -0.00009 -0.00044 0.00042
Sb4 -0.00096 0.00099 0.00068

H17 moved by -0.00011 0.00222 0.01483
H1 -0.00007 -0.00048 -0.00006
H2 -0.00016 -0.00654 0.00216
H3 0.00016 -0.00041 -0.00137
H4 -0.00013 0.00035 0.00074
H5 -0.00062 0.00014 -0.00008
H6 0.00487 0.00664 0.00639
H7 -0.00002 0.00566 0.00224
H8 -0.00040 0.00179 -0.00848
H9 0.00028 0.00337 0.00086
H10 -0.00344 0.00169 -0.00101
H11 0.00066 -0.00099 0.00145
H12 -0.00374 -0.00179 0.00259
H13 0.00034 -0.00218 0.00827
H14 0.00170 0.00068 -0.00058
H15 -0.00441 -0.00662 -0.00682
H16 0.00357 -0.00143 0.00000
H17 0.00042 -0.00107 -0.03845
H18 -0.00040 0.00110 -0.00100
H19 -0.00143 0.00088 -0.00088
H20 0.00016 -0.00023 -0.00015
H21 0.00003 0.00000 0.00045
H22 -0.00057 0.00052 -0.00084
H23 -0.00021 -0.00004 -0.00160
H24 -0.00006 0.00085 -0.00143
H25 0.00096 0.00077 0.00059
H26 0.00050 0.00013 -0.00023
H27 0.03897 0.06901 0.09855
H28 -0.00048 -0.00049 -0.00143
H29 0.00002 -0.00204 0.00949
H30 0.00005 -0.00038 -0.00076
H31 0.00031 -0.00048 -0.00025
H32 0.00004 -0.00029 -0.00058
H33 0.00031 0.00086 -0.00145
H34 0.00018 0.00173 -0.00991
H35 -0.00006 0.00023 -0.00082
H36 -0.03917 -0.06987 -0.09909
H37 0.00013 0.00005 -0.00054
H38 -0.00015 0.00002 -0.00065
H39 0.00001 0.00007 0.00042
H40 0.00381 -0.00177 0.00193
H41 -0.00006 -0.00008 -0.00010
H42 -0.00087 -0.00038 0.00073
Sc1 -0.00054 0.00240 -0.00513
Sc2 -0.00014 -0.00724 0.01043
Sc3 0.00010 0.00087 0.00158
Sc4 -0.00037 0.00140 0.00221
Sc5 0.00074 0.00237 0.01011
Sc6 0.00011 0.00074 0.00071
Sc7 0.00007 -0.00012 0.00215
Sc8 -0.00005 -0.00040 0.00042
Sc9 0.00078 -0.00053 0.00209
Sc10 -0.00140 0.00298 0.01040
Sb1 0.00001 -0.00155 0.00097
Sb2 0.00028 0.00056 0.00262
Sb3 -0.00023 -0.00123 0.00060
Sb4 -0.00041 0.00077 0.00261

H17 moved by 0.00011 -0.00222 -0.01483
H1 -0.00056 0.00023 0.00000
H2 -0.00010 0.00652 -0.00211
H3 -0.00041 0.00044 0.00127
H4 -0.00004 0.00007 0.00076
H5 0.00026 -0.00019 0.00042
H6 0.00495 0.00672 0.00647
H7 0.00020 -0.00558 -0.00221
H8 -0.00040 0.00169 -0.00846
H9 0.00000 -0.00361 -0.00098
H10 -0.00352 0.00172 -0.00092
H11 0.00063 -0.00093 0.00140
H12 0.00432 0.00147 -0.00259
H13 0.00034 -0.00212 0.00825
H14 0.00016 -0.00036 -0.00112
H15 -0.00447 -0.00667 -0.00690
H16 0.00373 -0.00143 0.00009
H17 -0.00080 0.00081 0.03648
H18 -0.00036 0.00104 -0.00096
H19 0.00018 -0.00056 -0.00141
H20 0.00004 -0.00013 -0.00007
H21 -0.00008 0.00014 0.00063
H22 0.00015 -0.00035 0.00066
H23 -0.00011 -0.00008 0.00152
H24 0.00024 -0.00094 0.00145
H25 0.00090 0.00033 0.00076
H26 -0.00047 -0.00028 0.00029
H27 0.03898 0.06908 0.09863
H28 0.00016 0.00039 0.00152
H29 0.00002 -0.00199 0.00944
H30 0.00037 0.00041 0.00067
H31 0.00030 -0.00060 -0.00039
H32 0.00003 -0.00029 -0.00053
H33 -0.00011 -0.00060 0.00134
H34 0.00018 0.00167 -0.00994
H35 -0.00019 -0.00019 0.00039
H36 -0.03916 -0.06993 -0.09926
H37 0.00008 0.00014 -0.00076
H38 0.00009 -0.00012 0.00068
H39 0.00003 0.00009 0.00033
H40 -0.00365 0.00129 -0.00235
H41 -0.00001 0.00008 0.00027
H42 -0.00077 -0.00014 0.00084
Sc1 0.00043 0.00038 0.01262
Sc2 -0.00046 0.00765 -0.01062
Sc3 -0.00034 -0.00046 -0.00168
Sc4 0.00070 -0.00119 -0.00216
Sc5 -0.00143 -0.00180 -0.00985
Sc6 -0.00013 0.00036 -0.00157
Sc7 0.00009 0.00016 -0.00188
Sc8 0.00029 0.00055 -0.00035
Sc9 -0.00066 0.00004 -0.00235
Sc10 0.00109 -0.00277 -0.00990
Sb1 -0.00030 0.00046 -0.00046
Sb2 -0.00067 -0.00047 -0.00239
Sb3 0.00009 0.00072 -0.00029
Sb4 0.00016 -0.00089 -0.00276

H18 moved by 0.01499 0.00001 -0.00040
H1 -0.00032 -0.00012 -0.00004
H2 -0.00018 -0.00004 0.00002
H3 -0.00012 0.00002 -0.00006
H4 -0.00007 0.00020 0.00075
H5 -0.00017 -0.00002 0.00016
H6 0.00489 0.00681 0.00641
H7 0.00009 0.00003 0.00001
H8 -0.00031 0.00161 -0.00849
H9 0.00014 -0.00011 -0.00008
H10 -0.00348 0.00173 -0.00095
H11 0.04165 -0.07759 0.11738
H12 0.00029 -0.00018 0.00001
H13 0.00034 -0.00216 0.00806
H14 0.00092 0.00015 -0.00085
H15 -0.00441 -0.00680 -0.00682
H16 0.00370 -0.00123 0.00027
H17 -0.00019 -0.00005 -0.00045
H18 -0.04199 0.07756 -0.11676
H19 -0.00060 0.00017 -0.00111
H20 0.00008 -0.00017 -0.00012
H21 -0.00005 0.00006 0.00055
H22 -0.00021 0.00008 -0.00010
H23 -0.00014 -0.00006 -0.00004
H24 0.00010 -0.00004 0.00001
H25 0.00095 0.00054 0.00068
H26 0.00001 -0.00007 0.00002
H27 0.03902 0.06903 0.09862
H28 -0.00016 -0.00004 0.00004
H29 0.00010 -0.00205 0.00969
H30 0.00021 0.00001 -0.00007
H31 0.00030 -0.00045 -0.00043
H32 0.00012 -0.00035 -0.00059
H33 0.00009 0.00012 -0.00007
H34 0.00021 0.00183 -0.00998
H35 -0.00012 0.00002 -0.00022
H36 -0.03921 -0.06986 -0.09921
H37 0.00036 -0.00016 -0.00077
H38 -0.00002 -0.00004 0.00001
H39 0.00002 0.00013 0.00041
H40 0.00008 -0.00021 -0.00024
H41 -0.00003 0.00000 0.00006
H42 -0.00084 -0.00025 0.00077
Sc1 0.00005 0.00136 0.00328
Sc2 -0.00029 0.00014 -0.00012
Sc3 -0.00012 0.00023 -0.00002
Sc4 0.00025 0.00015 0.00003
Sc5 -0.00033 0.00027 0.00007
Sc6 -0.00016 0.00053 -0.00053
Sc7 0.00007 0.00002 0.00017
Sc8 0.00012 0.00008 0.00014
Sc9 -0.00004 -0.00021 -0.00014
Sc10 -0.00018 0.00008 0.00030
Sb1 -0.00011 -0.00057 0.00031
Sb2 -0.00016 0.00004 0.00013
Sb3 -0.00003 -0.00011 -0.00003
Sb4 -0.00014 -0.00007 -0.00007

H18 moved by -0.01499 -0.00001 0.00040
H1 -0.00031 -0.00012 -0.00002
H2 -0.00007 -0.00003 0.00007
H3 -0.00013 0.00003 -0.00003
H4 -0.00010 0.00023 0.00075
H5 -0.00018 -0.00002 0.00018
H6 0.00493 0.00654 0.00645
H7 0.00009 0.00004 0.00003
H8 -0.00050 0.00187 -0.00844
H9 0.00014 -0.00011 -0.00005
H10 -0.00348 0.00168 -0.00099
H11 -0.04762 0.07794 -0.11780
H12 0.00030 -0.00014 0.00001
H13 0.00034 -0.00213 0.00847
H14 0.00091 0.00015 -0.00084
H15 -0.00447 -0.00649 -0.00690
H16 0.00361 -0.00163 -0.00019
H17 -0.00014 -0.00006 -0.00042
H18 0.04850 -0.07767 0.11805
H19 -0.00063 0.00014 -0.00117
H20 0.00012 -0.00019 -0.00010
H21 0.00000 0.00008 0.00054
H22 -0.00020 0.00009 -0.00007
H23 -0.00019 -0.00007 -0.00002
H24 0.00009 -0.00004 0.00003
H25 0.00092 0.00056 0.00066
H26 0.00002 -0.00009 0.00004
H27 0.03893 0.06905 0.09856
H28 -0.00016 -0.00004 0.00007
H29 -0.00006 -0.00198 0.00925
H30 0.00021 0.00003 -0.00003
H31 0.00031 -0.00062 -0.00021
H32 -0.00005 -0.00023 -0.00052
H33 0.00010 0.00014 -0.00002
H34 0.00015 0.00157 -0.00987
H35 -0.00013 0.00001 -0.00020
H36 -0.03912 -0.06994 -0.09913
H37 -0.00014 0.00035 -0.00055
H38 -0.00004 -0.00005 0.00003
H39 0.00002 0.00002 0.00035
H40 0.00009 -0.00028 -0.00016
H41 -0.00004 0.00000 0.00011
H42 -0.00081 -0.00028 0.00079
Sc1 -0.00018 0.00144 0.00326
Sc2 -0.00031 0.00014 -0.00022
Sc3 -0.00012 0.00022 -0.00004
Sc4 0.00007 0.00007 -0.00002
Sc5 -0.00037 0.00024 0.00008
Sc6 0.00013 0.00056 -0.00037
Sc7 0.00009 0.00001 0.00008
Sc8 0.00011 0.00007 -0.00006
Sc9 0.00017 -0.00028 -0.00017
Sc10 -0.00017 0.00011 0.00008
Sb1 -0.00017 -0.00051 0.00021
Sb2 -0.00020 0.00006 0.00014
Sb3 -0.00012 -0.00038 0.00037
Sb4 -0.00013 -0.00005 -0.00004

H18 moved by 0.00352 0.01458 -0.00020
H1 -0.00032 -0.00012 0.00000
H2 -0.00010 -0.00005 0.00010
H3 -0.00013 0.00004 -0.00001
H4 -0.00008 0.00017 0.00075
H5 -0.00018 -0.00003 0.00019
H6 0.00487 0.00681 0.00636
H7 0.00009 0.00005 0.00002
H8 -0.00049 0.00189 -0.00841
H9 0.00014 -0.00011 -0.00003
H10 -0.00340 0.00194 -0.00092
H11 -0.06924 0.12975 -0.18769
H12 0.00030 -0.00017 0.00000
H13 0.00035 -0.00220 0.00840
H14 0.00089 0.00016 -0.00093
H15 -0.00440 -0.00668 -0.00675
H16 0.00373 -0.00133 0.00016
H17 -0.00016 -0.00006 -0.00041
H18 0.06916 -0.13040 0.18692
H19 -0.00060 0.00016 -0.00124
H20 0.00010 -0.00014 -0.00006
H21 -0.00003 0.00009 0.00053
H22 -0.00020 0.00009 -0.00005
H23 -0.00017 -0.00008 0.00000
H24 0.00010 -0.00004 0.00004
H25 0.00093 0.00051 0.00068
H26 0.00002 -0.00009 0.00005
H27 0.03892 0.06899 0.09853
H28 -0.00016 -0.00004 0.00009
H29 0.00002 -0.00212 0.00970
H30 0.00021 0.00003 -0.00003
H31 0.00036 -0.00057 -0.00039
H32 0.00003 -0.00026 -0.00052
H33 0.00009 0.00013 -0.00001
H34 0.00034 0.00198 -0.00984
H35 -0.00013 0.00005 -0.00022
H36 -0.03912 -0.06986 -0.09911
H37 0.00002 0.00010 -0.00058
H38 -0.00003 -0.00006 0.00004
H39 0.00005 0.00008 0.00034
H40 0.00008 -0.00027 -0.00019
H41 -0.00004 0.00000 0.00012
H42 -0.00082 -0.00024 0.00077
Sc1 -0.00010 0.00157 0.00337
Sc2 -0.00030 0.00014 -0.00026
Sc3 -0.00014 0.00020 -0.00010
Sc4 0.00014 0.00000 0.00005
Sc5 -0.00035 0.00026 -0.00001
Sc6 0.00006 0.00075 -0.00014
Sc7 0.00008 0.00001 0.00005
Sc8 0.00013 0.00006 -0.00002
Sc9 0.00013 -0.00037 -0.00012
Sc10 -0.00019 0.00012 0.00006
Sb1 -0.00018 -0.00061 0.00033
Sb2 -0.00017 0.00007 0.00011
Sb3 0.00003 -0.00025 0.00026
Sb4 -0.00015 -0.00005 -0.00002

H18 moved by -0.00352 -0.01458 0.00020
H1 -0.00031 -0.00012 -0.00006
H2 -0.00016 -0.00003 -0.00001
H3 -0.00012 0.00002 -0.00007
H4 -0.00010 0.00026 0.00075
H5 -0.00017 -0.00001 0.00015
H6 0.00494 0.00655 0.00650
H7 0.00009 0.00002 0.00002
H8 -0.00032 0.00159 -0.00852
H9 0.00014 -0.00011 -0.00010
H10 -0.00356 0.00146 -0.00102
H11 0.07472 -0.12557 0.19546
H12 0.00029 -0.00015 0.00002
H13 0.00033 -0.00210 0.00812
H14 0.00095 0.00014 -0.00076
H15 -0.00447 -0.00661 -0.00697
H16 0.00357 -0.00153 -0.00007
H17 -0.00018 -0.00004 -0.00046
H18 -0.07411 0.12644 -0.19383
H19 -0.00064 0.00015 -0.00104
H20 0.00010 -0.00022 -0.00016
H21 -0.00001 0.00005 0.00055
H22 -0.00021 0.00008 -0.00012
H23 -0.00015 -0.00005 -0.00007
H24 0.00009 -0.00004 0.00000
H25 0.00094 0.00059 0.00067
H26 0.00001 -0.00006 0.00001
H27 0.03903 0.06909 0.09864
H28 -0.00016 -0.00004 0.00002
H29 0.00003 -0.00192 0.00924
H30 0.00021 0.00001 -0.00007
H31 0.00025 -0.00051 -0.00026
H32 0.00004 -0.00032 -0.00058
H33 0.00010 0.00013 -0.00009
H34 0.00001 0.00142 -0.01000
H35 -0.00012 -0.00001 -0.00020
H36 -0.03921 -0.06995 -0.09924
H37 0.00020 0.00010 -0.00073
H38 -0.00003 -0.00004 -0.00001
H39 0.00000 0.00008 0.00042
H40 0.00009 -0.00021 -0.00021
H41 -0.00004 0.00000 0.00005
H42 -0.00082 -0.00029 0.00079
Sc1 -0.00003 0.00124 0.00317
Sc2 -0.00030 0.00014 -0.00008
Sc3 -0.00010 0.00025 0.00004
Sc4 0.00018 0.00022 -0.00005
Sc5 -0.00035 0.00025 0.00015
Sc6 -0.00008 0.00033 -0.00077
Sc7 0.00008 0.00002 0.00020
Sc8 0.00010 0.00010 0.00010
Sc9 0.00001 -0.00012 -0.00018
Sc10 -0.00017 0.00006 0.00033
Sb1 -0.00010 -0.00046 0.00019
Sb2 -0.00019 0.00003 0.00015
Sb3 -0.00017 -0.00024 0.00008
Sb4 -0.00012 -0.00007 -0.00008

H18 moved by -0.00011 0.00222 0.01483
H1 -0.00032 -0.00012 -0.00006
H2 -0.00016 -0.00005 0.00001
H3 -0.00012 0.00003 -0.00006
H4 -0.00009 0.00023 0.00077
H5 -0.00017 -0.00001 0.00015
H6 0.00495 0.00693 0.00631
H7 0.00011 0.00005 0.00000
H8 -0.00040 0.00177 -0.00862
H9 0.00014 -0.00012 -0.00010
H10 -0.00341 0.00192 -0.00088
H11 0.11824 -0.20865 0.30548
H12 0.00029 -0.00019 0.00000
H13 0.00022 -0.00203 0.00858
H14 0.00092 0.00017 -0.00077
H15 -0.00450 -0.00685 -0.00670
H16 0.00384 -0.00115 0.00041
H17 -0.00017 -0.00005 -0.00046
H18 -0.11778 0.20742 -0.30582
H19 -0.00058 0.00011 -0.00118
H20 0.00010 -0.00019 -0.00016
H21 -0.00001 0.00006 0.00055
H22 -0.00021 0.00008 -0.00012
H23 -0.00015 -0.00006 -0.00006
H24 0.00009 -0.00004 0.00000
H25 0.00094 0.00056 0.00068
H26 0.00001 -0.00007 0.00002
H27 0.03899 0.06907 0.09852
H28 -0.00015 -0.00003 0.00003
H29 0.00013 -0.00196 0.00978
H30 0.00021 0.00001 -0.00008
H31 0.00013 -0.00054 -0.00014
H32 0.00003 -0.00032 -0.00062
H33 0.00009 0.00013 -0.00007
H34 0.00018 0.00177 -0.01010
H35 -0.00014 0.00003 -0.00022
H36 -0.03917 -0.06994 -0.09910
H37 -0.00011 0.00033 -0.00060
H38 -0.00003 -0.00004 0.00000
H39 0.00005 0.00011 0.00046
H40 0.00009 -0.00021 -0.00023
H41 -0.00004 0.00001 0.00004
H42 -0.00084 -0.00027 0.00079
Sc1 -0.00004 0.00133 0.00310
Sc2 -0.00031 0.00013 -0.00010
Sc3 -0.00012 0.00026 0.00010
Sc4 0.00022 0.00019 0.00008
Sc5 -0.00034 0.00029 0.00013
Sc6 -0.00009 0.00046 -0.00072
Sc7 0.00010 0.00000 0.00018
Sc8 0.00013 0.00010 0.00017
Sc9 0.00001 -0.00020 -0.00010
Sc10 -0.00017 0.00009 0.00032
Sb1 -0.00007 -0.00044 0.00019
Sb2 -0.00019 0.00005 0.00017
Sb3 -0.00016 -0.00007 0.00013
Sb4 -0.00013 -0.00008 -0.00010

H18 moved by 0.00011 -0.00222 -0.01483
H1 -0.00032 -0.00011 0.00000
H2 -0.00009 -0.00002 0.00008
H3 -0.00013 0.00002 -0.00003
H4 -0.00008 0.00020 0.00074
H5 -0.00018 -0.00003 0.00019
H6 0.00487 0.00642 0.00655
H7 0.00007 0.00001 0.00004
H8 -0.00040 0.00170 -0.00832
H9 0.00014 -0.00010 -0.00003
H10 -0.00356 0.00147 -0.00107
H11 -0.10757 0.18818 -0.29308
H12 0.00030 -0.00013 0.00002
H13 0.00046 -0.00227 0.00794
H14 0.00091 0.00013 -0.00093
H15 -0.00438 -0.00644 -0.00703
H16 0.00346 -0.00172 -0.00032
H17 -0.00016 -0.00005 -0.00042
H18 0.10764 -0.18668 0.29432
H19 -0.00065 0.00020 -0.00110
H20 0.00010 -0.00017 -0.00006
H21 -0.00004 0.00008 0.00054
H22 -0.00020 0.00009 -0.00005
H23 -0.00017 -0.00007 0.00000
H24 0.00009 -0.00004 0.00004
H25 0.00092 0.00054 0.00067
H26 0.00002 -0.00009 0.00005
H27 0.03896 0.06901 0.09865
H28 -0.00016 -0.00004 0.00007
H29 -0.00009 -0.00207 0.00916
H30 0.00021 0.00003 -0.00002
H31 0.00049 -0.00054 -0.00051
H32 0.00004 -0.00025 -0.00048
H33 0.00010 0.00013 -0.00002
H34 0.00017 0.00163 -0.00975
H35 -0.00012 0.00001 -0.00020
H36 -0.03916 -0.06987 -0.09925
H37 0.00033 -0.00014 -0.00071
H38 -0.00003 -0.00005 0.00004
H39 0.00000 0.00005 0.00029
H40 0.00008 -0.00027 -0.00017
H41 -0.00003 -0.00001 0.00013
H42 -0.00081 -0.00026 0.00077
Sc1 -0.00009 0.00147 0.00345
Sc2 -0.00029 0.00015 -0.00025
Sc3 -0.00012 0.00019 -0.00015
Sc4 0.00010 0.00002 -0.00008
Sc5 -0.00035 0.00022 0.00001
Sc6 0.00008 0.00063 -0.00018
Sc7 0.00005 0.00003 0.00007
Sc8 0.00011 0.00005 -0.00009
Sc9 0.00013 -0.00029 -0.00022
Sc10 -0.00019 0.00009 0.00007
Sb1 -0.00021 -0.00063 0.00033
Sb2 -0.00017 0.00005 0.00010
Sb3 0.00002 -0.00043 0.00022
Sb4 -0.00014 -0.00004 0.00000

H19 moved by 0.01499 0.00001 -0.00040
H1 -0.00032 -0.00005 0.00002
H2 -0.00072 -0.00164 -0.00088
H3 -0.00034 0.00008 0.00004
H4 -0.00009 0.00020 0.00075
H5 -0.00015 0.00000 0.00010
H6 0.00490 0.00668 0.00641
H7 0.00352 0.00094 -0.00563
H8 -0.00040 0.00174 -0.00847
H9 0.00015 0.00000 -0.00012
H10 -0.00130 0.00142 -0.00125
H11 0.00062 -0.00098 0.00141
H12 -0.00040 0.00099 0.00154
H13 0.00033 -0.00215 0.00826
H14 0.00425 -0.00026 -0.00072
H15 -0.00442 -0.00661 -0.00687
H16 0.00404 0.00011 -0.00167
H17 -0.00001 -0.00045 -0.00120
H18 -0.00036 0.00109 -0.00095
H19 -0.05460 0.00828 0.00419
H20 0.00011 -0.00012 -0.00011
H21 -0.00003 0.00007 0.00055
H22 -0.00016 0.00007 0.00010
H23 -0.00011 0.00000 0.00060
H24 -0.00003 0.00055 -0.00021
H25 0.00094 0.00054 0.00068
H26 -0.00004 -0.00003 0.00000
H27 0.03898 0.06904 0.09862
H28 0.00057 0.00002 0.00002
H29 0.00003 -0.00202 0.00946
H30 0.00024 0.00009 0.00012
H31 0.00060 -0.00004 0.00025
H32 0.00005 -0.00029 -0.00054
H33 -0.00005 -0.00051 0.00044
H34 0.00017 0.00170 -0.00993
H35 0.00653 -0.00313 0.00512
H36 -0.03917 -0.06993 -0.09917
H37 0.00043 -0.00040 -0.00022
H38 0.00003 0.00027 0.00050
H39 0.00000 0.00008 0.00036
H40 0.00429 -0.00009 0.00058
H41 -0.00003 0.00000 0.00015
H42 -0.00082 -0.00026 0.00078
Sc1 0.01535 -0.00658 -0.00441
Sc2 0.00010 0.00008 0.00198
Sc3 -0.00022 0.00022 -0.00011
Sc4 -0.00162 0.00066 -0.00020
Sc5 0.00061 -0.00041 -0.00050
Sc6 0.00687 0.00175 -0.00030
Sc7 0.00007 0.00013 -0.00060
Sc8 0.00023 0.00009 -0.00002
Sc9 0.01174 -0.00059 0.00048
Sc10 -0.00100 0.00031 -0.00039
Sb1 -0.00133 0.00046 0.00032
Sb2 -0.00028 0.00000 0.00004
Sb3 0.00230 -0.00095 0.00063
Sb4 -0.00004 -0.00016 -0.00006

H19 moved by -0.01499 -0.00001 0.00040
H1 -0.00031 -0.00017 -0.00007
H2 0.00044 0.00153 0.00095
H3 0.00009 -0.00001 -0.00011
H4 -0.00009 0.00022 0.00075
H5 -0.00021 -0.00004 0.00023
H6 0.00492 0.00668 0.00645
H7 -0.00335 -0.00089 0.00563
H8 -0.00041 0.00174 -0.00847
H9 0.00013 -0.00021 -0.00001
H10 -0.00568 0.00196 -0.00067
H11 0.00067 -0.00094 0.00144
H12 0.00100 -0.00111 -0.00135
H13 0.00035 -0.00215 0.00826
H14 -0.00242 0.00058 -0.00098
H15 -0.00446 -0.00668 -0.00685
H16 0.00325 -0.00298 0.00179
H17 -0.00033 0.00035 0.00032
H18 -0.00039 0.00105 -0.00101
H19 0.05352 -0.00629 -0.00588
H20 0.00009 -0.00023 -0.00011
H21 -0.00002 0.00007 0.00054
H22 -0.00025 0.00010 -0.00027
H23 -0.00021 -0.00019 -0.00066
H24 0.00021 -0.00063 0.00025
H25 0.00093 0.00055 0.00067
H26 0.00007 -0.00012 0.00006
H27 0.03897 0.06904 0.09856
H28 -0.00088 -0.00009 0.00008
H29 0.00002 -0.00202 0.00947
H30 0.00019 -0.00006 -0.00022
H31 0.00001 -0.00103 -0.00088
H32 0.00002 -0.00028 -0.00057
H33 0.00026 0.00076 -0.00053
H34 0.00018 0.00170 -0.00992
H35 -0.00680 0.00318 -0.00560
H36 -0.03915 -0.06987 -0.09917
H37 -0.00021 0.00060 -0.00108
H38 -0.00009 -0.00037 -0.00046
H39 0.00005 0.00007 0.00040
H40 -0.00414 -0.00039 -0.00099
H41 -0.00004 0.00000 0.00001
H42 -0.00083 -0.00026 0.00078
Sc1 -0.01437 0.00844 0.01043
Sc2 -0.00068 0.00020 -0.00232
Sc3 -0.00002 0.00023 0.00005
Sc4 0.00192 -0.00045 0.00020
Sc5 -0.00128 0.00088 0.00059
Sc6 -0.00805 -0.00147 -0.00077
Sc7 0.00008 -0.00009 0.00085
Sc8 0.00000 0.00007 0.00010
Sc9 -0.01160 0.00009 -0.00075
Sc10 0.00063 -0.00012 0.00078
Sb1 0.00104 -0.00151 0.00020
Sb2 -0.00009 0.00009 0.00022
Sb3 -0.00244 0.00044 -0.00030
Sb4 -0.00023 0.00004 -0.00005

H19 moved by 0.00352 0.01458 -0.00020
H1 -0.00030 0.00036 0.00014
H2 -0.00043 0.00052 0.00045
H3 -0.00014 -0.00088 -0.00208
H4 -0.00010 0.00023 0.00073
H5 -0.00019 0.00023 -0.00006
H6 0.00489 0.00667 0.00638
H7 0.00308 0.00065 -0.00433
H8 -0.00040 0.00174 -0.00847
H9 0.00007 0.00000 0.00040
H10 -0.00275 0.00124 -0.00065
H11 0.00063 -0.00097 0.00142
H12 0.00061 0.00506 0.00717
H13 0.00034 -0.00215 0.00826
H14 0.00186 -0.00104 -0.00082
H15 -0.00441 -0.00661 -0.00684
H16 0.00375 -0.00079 -0.00074
H17 -0.00022 -0.00011 0.00009
H18 -0.00036 0.00108 -0.00102
H19 -0.00593 -0.04674 -0.00027
H20 0.00010 -0.00011 -0.00006
H21 -0.00001 0.00004 0.00054
H22 -0.00021 0.00065 -0.00007
H23 0.00032 0.00485 0.00058
H24 0.00073 0.00072 -0.00090
H25 0.00094 0.00057 0.00066
H26 0.00005 0.00023 -0.00038
H27 0.03898 0.06904 0.09857
H28 -0.00004 -0.00023 -0.00020
H29 0.00002 -0.00201 0.00946
H30 0.00026 0.00010 0.00062
H31 0.00044 -0.00050 -0.00027
H32 0.00004 -0.00029 -0.00055
H33 -0.00133 0.00041 -0.00089
H34 0.00018 0.00170 -0.00992
H35 -0.00184 0.00025 -0.00150
H36 -0.03917 -0.06988 -0.09915
H37 0.00006 0.00014 -0.00071
H38 0.00007 0.00020 0.00048
H39 0.00002 0.00008 0.00038
H40 -0.00018 -0.00068 0.00318
H41 -0.00003 0.00009 0.00010
H42 -0.00083 -0.00029 0.00078
Sc1 -0.00043 0.01672 0.00737
Sc2 -0.00050 0.00071 0.00201
Sc3 -0.00014 0.00015 -0.00017
Sc4 0.00021 0.00050 -0.00167
Sc5 -0.00063 -0.00170 -0.00203
Sc6 0.00029 0.00990 -0.00107
Sc7 0.00047 0.00013 0.00109
Sc8 0.00012 -0.00005 -0.00008
Sc9 0.00152 0.00500 -0.00583
Sc10 0.00019 -0.00191 -0.00120
Sb1 0.00130 0.00509 0.00088
Sb2 -0.00026 -0.00013 0.00014
Sb3 -0.00060 0.00219 0.00014
Sb4 -0.00010 -0.00012 -0.00009

H19 moved by -0.00352 -0.01458 0.00020
H1 -0.00033 -0.00059 -0.00020
H2 0.00018 -0.00058 -0.00035
H3 -0.00011 0.00092 0.00196
H4 -0.00008 0.00020 0.00077
H5 -0.00017 -0.00027 0.00040
H6 0.00493 0.00669 0.00648
H7 -0.00297 -0.00062 0.00441
H8 -0.00040 0.00174 -0.00847
H9 0.00021 -0.00022 -0.00053
H10 -0.00419 0.00217 -0.00130
H11 0.00066 -0.00096 0.00143
H12 -0.00001 -0.00531 -0.00717
H13 0.00034 -0.00215 0.00826
H14 -0.00003 0.00134 -0.00088
H15 -0.00447 -0.00668 -0.00688
H16 0.00357 -0.00204 0.00082
H17 -0.00012 0.00000 -0.00095
H18 -0.00039 0.00107 -0.00095
H19 0.00537 0.04670 -0.00090
H20 0.00010 -0.00025 -0.00016
H21 -0.00004 0.00010 0.00054
H22 -0.00020 -0.00049 -0.00010
H23 -0.00064 -0.00497 -0.00065
H24 -0.00052 -0.00082 0.00094
H25 0.00092 0.00053 0.00069
H26 -0.00002 -0.00038 0.00044
H27 0.03897 0.06904 0.09861
H28 -0.00027 0.00015 0.00031
H29 0.00002 -0.00202 0.00947
H30 0.00016 -0.00006 -0.00073
H31 0.00016 -0.00058 -0.00038
H32 0.00003 -0.00029 -0.00056
H33 0.00148 -0.00017 0.00080
H34 0.00018 0.00170 -0.00993
H35 0.00175 -0.00030 0.00118
H36 -0.03916 -0.06992 -0.09919
H37 0.00015 0.00007 -0.00061
H38 -0.00012 -0.00029 -0.00044
H39 0.00003 0.00008 0.00037
H40 0.00031 0.00018 -0.00364
H41 -0.00004 -0.00009 0.00007
H42 -0.00081 -0.00024 0.00078
Sc1 0.00062 -0.01407 -0.00094
Sc2 -0.00011 -0.00043 -0.00237
Sc3 -0.00010 0.00029 0.00012
Sc4 0.00010 -0.00025 0.00169
Sc5 -0.00007 0.00221 0.00216
Sc6 -0.00125 -0.00950 0.00004
Sc7 -0.00030 -0.00009 -0.00084
Sc8 0.00012 0.00020 0.00017
Sc9 -0.00145 -0.00429 0.00461
Sc10 -0.00055 0.00212 0.00161
Sb1 -0.00154 -0.00617 -0.00036
Sb2 -0.00010 0.00022 0.00012
Sb3 0.00040 -0.00265 0.00019
Sb4 -0.00018 0.00000 -0.00001

H19 moved by -0.00011 0.00222 0.01483
H1 -0.00031 0.00017 0.00024
H2 -0.00033 -0.00013 -0.00027
H3 -0.00008 0.00029 -0.00016
H4 -0.00010 0.00023 0.00075
H5 -0.00022 -0.00003 0.00015
H6 0.00493 0.00671 0.00653
H7 -0.00288 -0.00122 0.00256
H8 -0.00041 0.00175 -0.00848
H9 0.00001 -0.00003 -0.00001
H10 -0.00554 0.00200 -0.00071
H11 0.00063 -0.00089 0.00139
H12 0.00053 0.00789 0.00572
H13 0.00035 -0.00216 0.00828
H14 0.00072 -0.00007 -0.00174
H15 -0.00447 -0.00671 -0.00691
H16 0.00221 -0.00319 0.00191
H17 -0.00029 0.00013 -0.00008
H18 -0.00034 0.00096 -0.00101
H19 0.00460 -0.00847 -0.04476
H20 0.00008 -0.00018 0.00007
H21 -0.00001 0.00007 0.00055
H22 -0.00022 0.00004 -0.00016
H23 -0.00007 -0.00163 -0.00016
H24 0.00002 -0.00012 0.00008
H25 0.00095 0.00056 0.00067
H26 0.00008 -0.00004 0.00002
H27 0.03898 0.06907 0.09867
H28 -0.00037 -0.00008 -0.00014
H29 0.00002 -0.00202 0.00949
H30 0.00033 0.00003 0.00009
H31 0.00091 0.00007 0.00030
H32 0.00004 -0.00030 -0.00053
H33 0.00014 0.00015 -0.00024
H34 0.00018 0.00171 -0.00994
H35 0.00285 -0.00167 0.00032
H36 -0.03918 -0.06996 -0.09922
H37 0.00050 -0.00058 -0.00009
H38 0.00014 -0.00015 0.00023
H39 0.00001 0.00008 0.00034
H40 -0.00084 -0.00052 -0.00081
H41 -0.00003 -0.00001 0.00014
H42 -0.00084 -0.00028 0.00079
Sc1 -0.00420 0.00931 0.01521
Sc2 -0.00048 -0.00002 -0.00077
Sc3 0.00000 0.00028 -0.00017
Sc4 0.00026 0.00016 0.00185
Sc5 -0.00003 -0.00087 -0.00097
Sc6 0.00265 0.00474 0.01098
Sc7 0.00000 0.00022 0.00009
Sc8 0.00000 0.00013 -0.00017
Sc9 0.00056 -0.00487 0.01129
Sc10 -0.00050 0.00028 0.00083
Sb1 0.00054 -0.00158 -0.00108
Sb2 -0.00025 0.00001 0.00032
Sb3 -0.00112 0.00072 -0.00129
Sb4 -0.00009 0.00000 -0.00001

H19 moved by 0.00011 -0.00222 -0.01483
H1 -0.00032 -0.00040 -0.00031
H2 0.00008 0.00006 0.00037
H3 -0.00017 -0.00024 0.00009
H4 -0.00007 0.00019 0.00075
H5 -0.00013 -0.00002 0.00019
H6 0.00489 0.00665 0.00634
H7 0.00308 0.00130 -0.00252
H8 -0.00040 0.00173 -0.00846
H9 0.00028 -0.00019 -0.00013
H10 -0.00144 0.00139 -0.00122
H11 0.00066 -0.00103 0.00146
H12 0.00006 -0.00834 -0.00574
H13 0.00033 -0.00214 0.00824
H14 0.00111 0.00038 0.00005
H15 -0.00441 -0.00658 -0.00681
H16 0.00501 0.00030 -0.00178
H17 -0.00006 -0.00023 -0.00078
H18 -0.00041 0.00118 -0.00095
H19 -0.00601 0.00876 0.04230
H20 0.00012 -0.00018 -0.00029
H21 -0.00004 0.00007 0.00053
H22 -0.00019 0.00013 -0.00001
H23 -0.00025 0.00151 0.00010
H24 0.00017 0.00004 -0.00004
H25 0.00091 0.00053 0.00068
H26 -0.00005 -0.00011 0.00004
H27 0.03897 0.06902 0.09851
H28 0.00006 0.00001 0.00025
H29 0.00003 -0.00202 0.00945
H30 0.00009 0.00001 -0.00019
H31 -0.00028 -0.00114 -0.00093
H32 0.00003 -0.00027 -0.00058
H33 0.00005 0.00012 0.00015
H34 0.00017 0.00169 -0.00991
H35 -0.00308 0.00171 -0.00071
H36 -0.03915 -0.06984 -0.09912
H37 -0.00027 0.00076 -0.00120
H38 -0.00019 0.00006 -0.00018
H39 0.00004 0.00008 0.00041
H40 0.00100 0.00003 0.00042
H41 -0.00005 0.00001 0.00003
H42 -0.00080 -0.00025 0.00077
Sc1 0.00430 -0.00665 -0.00862
Sc2 -0.00011 0.00030 0.00040
Sc3 -0.00024 0.00016 0.00011
Sc4 0.00006 0.00007 -0.00186
Sc5 -0.00067 0.00135 0.00110
Sc6 -0.00269 -0.00364 -0.01178
Sc7 0.00016 -0.00019 0.00016
Sc8 0.00024 0.00003 0.00025
Sc9 -0.00043 0.00467 -0.01163
Sc10 0.00014 -0.00011 -0.00045
Sb1 -0.00081 0.00051 0.00160
Sb2 -0.00011 0.00008 -0.00006
Sb3 0.00096 -0.00120 0.00162
Sb4 -0.00018 -0.00012 -0.00010

H20 moved by 0.01499 0.00001 -0.00040
H1 -0.00107 0.00011 0.00027
H2 -0.00011 0.00005 0.00007
H3 -0.00014 0.00013 -0.00031
H4 -0.00081 0.00119 -0.00231
H5 -0.00036 -0.00174 0.00176
H6 0.00488 0.00667 0.00648
H7 0.00006 0.00002 0.00001
H8 -0.00053 0.00174 -0.00848
H9 0.00022 0.00048 0.00184
H10 -0.00347 0.00170 -0.00097
H11 0.00067 -0.00097 0.00143
H12 0.00031 -0.00019 -0.00006
H13 0.00040 -0.00214 0.00826
H14 0.00092 0.00014 -0.00084
H15 -0.00439 -0.00663 -0.00692
H16 0.00365 -0.00142 0.00004
H17 -0.00024 -0.00001 -0.00038
H18 -0.00040 0.00107 -0.00098
H19 -0.00061 0.00015 -0.00117
H20 -0.08624 0.00134 0.00259
H21 0.00379 -0.00293 0.00171
H22 0.00447 0.00015 -0.00017
H23 -0.00007 -0.00014 -0.00008
H24 -0.00008 -0.00003 0.00000
H25 0.00062 -0.00037 0.00386
H26 -0.00001 0.00204 -0.00181
H27 0.03900 0.06904 0.09852
H28 -0.00021 -0.00019 0.00020
H29 -0.00024 -0.00198 0.00949
H30 0.00003 -0.00054 -0.00240
H31 0.00030 -0.00054 -0.00031
H32 0.00009 -0.00027 -0.00054
H33 0.00013 0.00009 0.00003
H34 0.00044 0.00167 -0.00993
H35 -0.00008 -0.00001 -0.00021
H36 -0.03919 -0.06990 -0.09907
H37 0.00011 0.00010 -0.00066
H38 0.00017 -0.00023 -0.00011
H39 0.00010 0.00007 0.00037
H40 0.00017 -0.00022 -0.00018
H41 0.00462 0.00020 0.00004
H42 0.00366 0.00298 -0.00109
Sc1 0.00001 0.00138 0.00332
Sc2 0.00218 0.00013 -0.00012
Sc3 0.03387 0.01749 0.00864
Sc4 0.00019 0.00011 -0.00005
Sc5 0.00036 0.00030 0.00024
Sc6 -0.00006 0.00055 -0.00037
Sc7 -0.00161 0.00013 0.00021
Sc8 0.03317 -0.02094 -0.00987
Sc9 0.00003 -0.00017 -0.00007
Sc10 -0.00120 -0.00003 -0.00014
Sb1 -0.00016 -0.00053 0.00026
Sb2 -0.00123 0.00154 -0.00047
Sb3 -0.00005 -0.00025 0.00020
Sb4 0.00400 -0.00041 0.00018

H20 moved by -0.01499 -0.00001 0.00040
H1 0.00045 -0.00045 -0.00058
H2 -0.00015 -0.00012 0.00003
H3 -0.00011 -0.00008 0.00024
H4 0.00062 -0.00079 0.00384
H5 0.00000 0.00167 -0.00140
H6 0.00494 0.00669 0.00638
H7 0.00012 0.00005 0.00003
H8 -0.00027 0.00174 -0.00845
H9 0.00002 -0.00072 -0.00196
H10 -0.00349 0.00171 -0.00097
H11 0.00062 -0.00095 0.00142
H12 0.00028 -0.00013 0.00007
H13 0.00028 -0.00215 0.00826
H14 0.00091 0.00016 -0.00085
H15 -0.00449 -0.00666 -0.00680
H16 0.00366 -0.00143 0.00005
H17 -0.00010 -0.00010 -0.00049
H18 -0.00036 0.00107 -0.00098
H19 -0.00062 0.00015 -0.00112
H20 0.08639 -0.00398 -0.00506
H21 -0.00389 0.00314 -0.00065
H22 -0.00487 0.00001 -0.00001
H23 -0.00025 0.00001 0.00001
H24 0.00026 -0.00005 0.00003
H25 0.00126 0.00145 -0.00248
H26 0.00005 -0.00223 0.00188
H27 0.03896 0.06904 0.09865
H28 -0.00010 0.00012 -0.00009
H29 0.00029 -0.00204 0.00945
H30 0.00045 0.00056 0.00232
H31 0.00031 -0.00053 -0.00033
H32 -0.00001 -0.00031 -0.00056
H33 0.00007 0.00018 -0.00012
H34 -0.00009 0.00173 -0.00992
H35 -0.00017 0.00005 -0.00021
H36 -0.03914 -0.06990 -0.09927
H37 0.00010 0.00010 -0.00065
H38 -0.00022 0.00012 0.00015
H39 -0.00005 0.00009 0.00038
H40 0.00000 -0.00027 -0.00023
H41 -0.00469 -0.00023 0.00013
H42 -0.00522 -0.00343 0.00262
Sc1 -0.00013 0.00142 0.00322
Sc2 -0.00278 0.00012 -0.00022
Sc3 -0.03192 -0.01595 -0.00755
Sc4 0.00014 0.00010 0.00005
Sc5 -0.00105 0.00026 -0.00004
Sc6 0.00004 0.00053 -0.00054
Sc7 0.00176 -0.00009 0.00000
Sc8 -0.03512 0.02237 0.01122
Sc9 0.00011 -0.00033 -0.00025
Sc10 0.00085 0.00022 0.00054
Sb1 -0.00011 -0.00054 0.00025
Sb2 0.00087 -0.00147 0.00070
Sb3 -0.00010 -0.00023 0.00013
Sb4 -0.00426 0.00032 -0.00028

H20 moved by 0.00352 0.01458 -0.00020
H1 -0.00031 -0.00108 0.00062
H2 -0.00019 -0.00003 0.00020
H3 -0.00010 0.00011 -0.00033
H4 -0.00096 0.00194 0.00017
H5 -0.00179 -0.00124 -0.00034
H6 0.00490 0.00664 0.00641
H7 0.00010 0.00006 -0.00032
H8 -0.00043 0.00167 -0.00849
H9 0.00017 0.00048 0.00069
H10 -0.00348 0.00170 -0.00097
H11 0.00065 -0.00100 0.00146
H12 0.00034 -0.00016 0.00003
H13 0.00035 -0.00212 0.00823
H14 0.00087 0.00019 -0.00086
H15 -0.00442 -0.00661 -0.00683
H16 0.00366 -0.00142 0.00006
H17 -0.00007 -0.00011 -0.00047
H18 -0.00037 0.00111 -0.00100
H19 -0.00056 0.00021 -0.00116
H20 -0.01852 -0.03100 -0.01666
H21 -0.00034 -0.00094 0.00010
H22 0.00091 -0.00145 0.00274
H23 -0.00009 -0.00005 0.00015
H24 0.00003 0.00000 -0.00012
H25 0.00184 0.00189 0.00130
H26 0.00150 -0.00050 -0.00129
H27 0.03896 0.06900 0.09852
H28 -0.00023 -0.00006 -0.00021
H29 0.00001 -0.00127 0.01004
H30 -0.00010 0.00036 -0.00018
H31 0.00030 -0.00055 -0.00032
H32 0.00008 -0.00034 -0.00056
H33 0.00011 0.00000 0.00052
H34 0.00020 0.00147 -0.00959
H35 -0.00012 -0.00008 -0.00024
H36 -0.03916 -0.06987 -0.09907
H37 0.00011 0.00012 -0.00066
H38 -0.00009 -0.00011 -0.00001
H39 0.00001 0.00016 0.00036
H40 0.00009 -0.00020 0.00000
H41 0.00087 -0.00010 0.00010
H42 0.00107 -0.00022 -0.00052
Sc1 -0.00004 0.00139 0.00326
Sc2 0.00016 -0.00136 0.00337
Sc3 0.01768 0.01759 0.00695
Sc4 0.00039 0.00039 -0.00006
Sc5 -0.00019 0.00098 0.00022
Sc6 -0.00003 0.00043 -0.00060
Sc7 0.00037 0.00130 0.00057
Sc8 -0.00410 0.00969 0.00455
Sc9 -0.00021 0.00004 -0.00027
Sc10 -0.00038 -0.00088 -0.00087
Sb1 -0.00015 -0.00047 0.00027
Sb2 0.00044 0.00374 0.00134
Sb3 -0.00007 -0.00025 0.00013
Sb4 0.00033 0.00084 -0.00036

H20 moved by -0.00352 -0.01458 0.00020
H1 -0.00032 0.00080 -0.00077
H2 -0.00006 -0.00005 -0.00011
H3 -0.00015 -0.00005 0.00025
H4 0.00078 -0.00153 0.00130
H5 0.00146 0.00119 0.00070
H6 0.00492 0.00672 0.00645
H7 0.00008 0.00001 0.00037
H8 -0.00037 0.00181 -0.00845
H9 0.00011 -0.00070 -0.00083
H10 -0.00348 0.00171 -0.00097
H11 0.00064 -0.00093 0.00139
H12 0.00025 -0.00017 -0.00001
H13 0.00033 -0.00218 0.00829
H14 0.00096 0.00011 -0.00084
H15 -0.00445 -0.00668 -0.00689
H16 0.00365 -0.00144 0.00004
H17 -0.00026 0.00000 -0.00041
H18 -0.00038 0.00103 -0.00096
H19 -0.00067 0.00010 -0.00112
H20 0.01780 0.03097 0.01623
H21 0.00032 0.00107 0.00100
H22 -0.00129 0.00162 -0.00289
H23 -0.00024 -0.00008 -0.00021
H24 0.00015 -0.00008 0.00015
H25 0.00004 -0.00079 0.00003
H26 -0.00151 0.00035 0.00137
H27 0.03899 0.06908 0.09865
H28 -0.00008 -0.00002 0.00031
H29 0.00003 -0.00277 0.00887
H30 0.00052 -0.00033 0.00007
H31 0.00030 -0.00053 -0.00032
H32 0.00000 -0.00023 -0.00054
H33 0.00009 0.00026 -0.00062
H34 0.00015 0.00193 -0.01026
H35 -0.00013 0.00012 -0.00018
H36 -0.03917 -0.06993 -0.09927
H37 0.00011 0.00008 -0.00065
H38 0.00003 0.00001 0.00005
H39 0.00004 0.00000 0.00040
H40 0.00008 -0.00028 -0.00040
H41 -0.00093 0.00011 0.00007
H42 -0.00270 -0.00032 0.00208
Sc1 -0.00009 0.00142 0.00329
Sc2 -0.00076 0.00166 -0.00378
Sc3 -0.01720 -0.01711 -0.00662
Sc4 -0.00007 -0.00018 0.00006
Sc5 -0.00050 -0.00046 -0.00006
Sc6 0.00001 0.00065 -0.00030
Sc7 -0.00020 -0.00125 -0.00028
Sc8 0.00445 -0.00985 -0.00454
Sc9 0.00035 -0.00053 -0.00004
Sc10 0.00002 0.00105 0.00125
Sb1 -0.00012 -0.00060 0.00024
Sb2 -0.00081 -0.00361 -0.00104
Sb3 -0.00008 -0.00023 0.00019
Sb4 -0.00060 -0.00099 0.00025

H20 moved by -0.00011 0.00222 0.01483
H1 -0.00029 0.00474 0.01018
H2 -0.00010 -0.00005 0.00034
H3 -0.00010 -0.00002 -0.00018
H4 -0.00152 0.00076 -0.00103
H5 -0.00025 -0.00005 0.00048
H6 0.00486 0.00658 0.00638
H7 0.00010 -0.00028 0.00018
H8 -0.00041 0.00166 -0.00826
H9 0.00103 0.00073 0.00026
H10 -0.00349 0.00171 -0.00097
H11 0.00066 -0.00100 0.00151
H12 0.00032 0.00011 0.00052
H13 0.00033 -0.00207 0.00799
H14 0.00092 0.00019 -0.00070
H15 -0.00439 -0.00655 -0.00682
H16 0.00366 -0.00140 0.00008
H17 -0.00001 0.00004 -0.00050
H18 -0.00039 0.00113 -0.00105
H19 -0.00060 0.00021 -0.00097
H20 0.00362 -0.02330 -0.05271
H21 0.00469 -0.00266 0.00167
H22 -0.00012 -0.00090 0.00083
H23 -0.00018 -0.00007 0.00030
H24 0.00007 -0.00021 0.00080
H25 0.00225 0.00114 -0.00128
H26 0.00016 -0.00032 0.00040
H27 0.03893 0.06896 0.09850
H28 -0.00021 -0.00001 0.00000
H29 0.00007 -0.00084 0.00998
H30 -0.00071 0.00074 0.00034
H31 0.00031 -0.00056 -0.00033
H32 0.00008 -0.00029 -0.00023
H33 0.00011 -0.00004 0.00015
H34 0.00017 0.00142 -0.00892
H35 -0.00013 -0.00013 -0.00027
H36 -0.03914 -0.06985 -0.09912
H37 0.00011 0.00016 -0.00062
H38 -0.00025 0.00032 -0.00008
H39 -0.00002 -0.00005 0.00017
H40 0.00008 -0.00017 -0.00003
H41 -0.00023 0.00025 -0.00076
H42 -0.00619 -0.00302 0.00263
Sc1 -0.00016 0.00152 0.00303
Sc2 -0.00025 0.00227 -0.00118
Sc3 0.01291 0.00959 0.02060
Sc4 -0.00006 0.00041 -0.00004
Sc5 -0.00045 -0.00246 -0.00175
Sc6 0.00007 0.00044 -0.00088
Sc7 0.00001 0.00015 -0.00003
Sc8 -0.01531 0.01264 0.02389
Sc9 0.00030 -0.00005 -0.00017
Sc10 -0.00014 -0.00035 -0.00105
Sb1 -0.00024 -0.00050 0.00048
Sb2 -0.00032 -0.00045 -0.00089
Sb3 0.00006 -0.00025 0.00030
Sb4 -0.00022 0.00001 -0.00119

H20 moved by 0.00011 -0.00222 -0.01483
H1 -0.00034 -0.00487 -0.01006
H2 -0.00015 -0.00003 -0.00025
H3 -0.00015 0.00008 0.00007
H4 0.00144 -0.00040 0.00255
H5 -0.00012 0.00003 -0.00015
H6 0.00496 0.00678 0.00649
H7 0.00008 0.00034 -0.00014
H8 -0.00040 0.00182 -0.00868
H9 -0.00074 -0.00094 -0.00040
H10 -0.00347 0.00170 -0.00097
H11 0.00063 -0.00092 0.00134
H12 0.00027 -0.00043 -0.00050
H13 0.00035 -0.00223 0.00853
H14 0.00091 0.00012 -0.00100
H15 -0.00449 -0.00674 -0.00690
H16 0.00365 -0.00146 0.00002
H17 -0.00032 -0.00015 -0.00038
H18 -0.00037 0.00101 -0.00092
H19 -0.00063 0.00010 -0.00131
H20 -0.00324 0.02238 0.05231
H21 -0.00487 0.00288 -0.00057
H22 -0.00029 0.00107 -0.00102
H23 -0.00015 -0.00006 -0.00037
H24 0.00011 0.00013 -0.00076
H25 -0.00050 -0.00011 0.00266
H26 -0.00011 0.00018 -0.00036
H27 0.03902 0.06912 0.09867
H28 -0.00010 -0.00007 0.00009
H29 -0.00003 -0.00323 0.00892
H30 0.00112 -0.00070 -0.00045
H31 0.00029 -0.00051 -0.00032
H32 -0.00001 -0.00029 -0.00088
H33 0.00009 0.00030 -0.00025
H34 0.00018 0.00197 -0.01096
H35 -0.00012 0.00016 -0.00015
H36 -0.03919 -0.06995 -0.09922
H37 0.00010 0.00004 -0.00069
H38 0.00019 -0.00041 0.00011
H39 0.00006 0.00021 0.00059
H40 0.00009 -0.00031 -0.00037
H41 0.00016 -0.00026 0.00093
H42 0.00472 0.00259 -0.00106
Sc1 0.00003 0.00129 0.00352
Sc2 -0.00034 -0.00200 0.00087
Sc3 -0.01265 -0.00897 -0.02069
Sc4 0.00038 -0.00019 0.00005
Sc5 -0.00024 0.00294 0.00191
Sc6 -0.00009 0.00065 -0.00001
Sc7 0.00013 -0.00014 0.00030
Sc8 0.01485 -0.01220 -0.02374
Sc9 -0.00015 -0.00044 -0.00013
Sc10 -0.00022 0.00055 0.00144
Sb1 -0.00004 -0.00057 0.00003
Sb2 -0.00005 0.00051 0.00112
Sb3 -0.00021 -0.00023 0.00003
Sb4 -0.00006 -0.00013 0.00108

H21 moved by 0.01499 0.00001 -0.00040
H1 -0.00054 0.00011 0.00083
H2 -0.00008 0.00000 0.00008
H3 -0.00013 0.00002 -0.00011
H4 0.26503 -0.24265 -0.02219
H5 -0.00004 -0.00004 0.00034
H6 0.00493 0.00675 0.00658
H7 0.00008 0.00001 0.00004
H8 -0.00033 0.00181 -0.00836
H9 0.00033 0.00003 0.00012
H10 -0.00348 0.00171 -0.00097
H11 0.00069 -0.00095 0.00140
H12 0.00031 -0.00013 0.00009
H13 0.00045 -0.00199 0.00821
H14 0.00093 0.00017 -0.00084
H15 -0.00444 -0.00672 -0.00704
H16 0.00365 -0.00143 0.00005
H17 -0.00031 -0.00006 -0.00038
H18 -0.00040 0.00107 -0.00097
H19 -0.00062 0.00017 -0.00113
H20 0.00403 -0.00139 0.00490
H21 -0.27600 0.24545 0.01359
H22 0.00029 0.00009 -0.00044
H23 -0.00018 -0.00006 -0.00003
H24 0.00007 -0.00006 0.00014
H25 0.00088 0.00051 0.00105
H26 0.00004 0.00029 -0.00036
H27 0.03898 0.06905 0.09859
H28 -0.00016 -0.00008 0.00007
H29 -0.00004 -0.00196 0.00953
H30 0.00011 -0.00052 -0.00072
H31 0.00030 -0.00053 -0.00032
H32 0.00021 -0.00064 -0.00054
H33 0.00007 0.00017 -0.00011
H34 0.00022 0.00175 -0.00983
H35 -0.00012 0.00004 -0.00023
H36 -0.03919 -0.06992 -0.09920
H37 0.00011 0.00009 -0.00066
H38 0.00014 0.00003 0.00008
H39 0.00016 0.00018 0.00056
H40 0.00010 -0.00024 -0.00022
H41 0.00122 0.00096 -0.00174
H42 0.00038 -0.00001 0.00066
Sc1 -0.00009 0.00140 0.00324
Sc2 0.00007 0.00042 -0.00055
Sc3 -0.00189 -0.00012 -0.00089
Sc4 0.00009 0.00013 -0.00001
Sc5 -0.00031 -0.00010 -0.00035
Sc6 0.00001 0.00052 -0.00052
Sc7 -0.00048 -0.00049 0.00054
Sc8 0.00550 -0.00109 0.00705
Sc9 0.00014 -0.00024 -0.00016
Sc10 -0.00045 0.00011 0.00033
Sb1 -0.00015 -0.00055 0.00025
Sb2 -0.00049 0.00004 0.00037
Sb3 -0.00006 -0.00024 0.00019
Sb4 0.00047 -0.00084 -0.00005

H21 moved by -0.01499 -0.00001 0.00040
H1 -0.00008 -0.00034 -0.00090
H2 -0.00017 -0.00007 0.00001
H3 -0.00013 0.00004 0.00002
H4 -0.25488 0.22153 0.02218
H5 -0.00031 -0.00001 -0.00001
H6 0.00489 0.00661 0.00628
H7 0.00010 0.00006 0.00000
H8 -0.00048 0.00167 -0.00859
H9 -0.00006 -0.00025 -0.00026
H10 -0.00348 0.00170 -0.00096
H11 0.00060 -0.00097 0.00145
H12 0.00028 -0.00019 -0.00007
H13 0.00023 -0.00231 0.00831
H14 0.00091 0.00013 -0.00085
H15 -0.00444 -0.00657 -0.00668
H16 0.00365 -0.00143 0.00004
H17 -0.00002 -0.00005 -0.00050
H18 -0.00035 0.00108 -0.00099
H19 -0.00061 0.00014 -0.00115
H20 -0.00385 0.00102 -0.00512
H21 0.26587 -0.22373 -0.01073
H22 -0.00071 0.00008 0.00026
H23 -0.00015 -0.00007 -0.00004
H24 0.00011 -0.00002 -0.00011
H25 0.00094 0.00058 0.00029
H26 -0.00001 -0.00045 0.00042
H27 0.03897 0.06904 0.09859
H28 -0.00015 0.00001 0.00003
H29 0.00008 -0.00208 0.00941
H30 0.00032 0.00056 0.00062
H31 0.00031 -0.00055 -0.00032
H32 -0.00014 0.00007 -0.00058
H33 0.00012 0.00009 0.00001
H34 0.00013 0.00165 -0.01003
H35 -0.00013 0.00000 -0.00019
H36 -0.03914 -0.06989 -0.09914
H37 0.00011 0.00011 -0.00065
H38 -0.00021 -0.00013 -0.00005
H39 -0.00012 -0.00001 0.00019
H40 0.00007 -0.00024 -0.00019
H41 -0.00131 -0.00098 0.00194
H42 -0.00205 -0.00053 0.00090
Sc1 -0.00004 0.00141 0.00331
Sc2 -0.00068 -0.00014 0.00022
Sc3 0.00168 0.00056 0.00083
Sc4 0.00023 0.00008 0.00002
Sc5 -0.00038 0.00061 0.00051
Sc6 -0.00003 0.00057 -0.00037
Sc7 0.00065 0.00054 -0.00029
Sc8 -0.00542 0.00126 -0.00720
Sc9 -0.00001 -0.00025 -0.00015
Sc10 0.00009 0.00008 0.00007
Sb1 -0.00013 -0.00052 0.00026
Sb2 0.00013 0.00006 -0.00011
Sb3 -0.00009 -0.00025 0.00013
Sb4 -0.00074 0.00073 -0.00009

H21 moved by 0.00352 0.01458 -0.00020
H1 0.00001 -0.00022 0.00012
H2 -0.00013 -0.00005 0.00007
H3 -0.00014 0.00004 0.00001
H4 -0.15928 0.14868 0.01269
H5 -0.00021 0.00001 0.00019
H6 0.00488 0.00665 0.00633
H7 0.00009 0.00000 0.00005
H8 -0.00031 0.00179 -0.00829
H9 0.00014 -0.00006 -0.00006
H10 -0.00348 0.00170 -0.00097
H11 0.00065 -0.00101 0.00146
H12 0.00026 -0.00016 -0.00002
H13 0.00041 -0.00211 0.00812
H14 0.00092 0.00013 -0.00085
H15 -0.00443 -0.00663 -0.00671
H16 0.00365 -0.00143 0.00004
H17 -0.00004 -0.00014 -0.00048
H18 -0.00040 0.00110 -0.00099
H19 -0.00062 0.00013 -0.00114
H20 -0.00201 -0.00077 -0.00165
H21 0.16016 -0.15173 -0.00654
H22 -0.00034 0.00004 0.00001
H23 -0.00019 -0.00007 -0.00005
H24 0.00008 -0.00010 0.00009
H25 0.00099 0.00095 0.00069
H26 0.00006 -0.00050 0.00013
H27 0.03897 0.06906 0.09857
H28 -0.00013 -0.00004 0.00008
H29 0.00001 -0.00199 0.00936
H30 0.00030 -0.00003 -0.00001
H31 0.00031 -0.00055 -0.00031
H32 -0.00029 0.00014 -0.00072
H33 0.00010 0.00014 -0.00001
H34 0.00015 0.00167 -0.00987
H35 -0.00013 0.00000 -0.00020
H36 -0.03916 -0.06992 -0.09913
H37 0.00011 0.00011 -0.00066
H38 -0.00010 -0.00018 -0.00018
H39 0.00009 0.00002 0.00032
H40 0.00012 -0.00025 -0.00024
H41 0.00029 -0.00026 -0.00019
H42 -0.00046 -0.00074 0.00076
Sc1 -0.00006 0.00143 0.00330
Sc2 -0.00063 0.00034 -0.00033
Sc3 0.00065 0.00005 0.00031
Sc4 0.00014 0.00012 -0.00005
Sc5 -0.00002 0.00032 0.00005
Sc6 -0.00001 0.00056 -0.00035
Sc7 0.00049 0.00034 -0.00027
Sc8 -0.00111 0.00337 -0.00421
Sc9 0.00009 -0.00026 -0.00023
Sc10 -0.00038 0.00009 0.00017
Sb1 -0.00013 -0.00053 0.00026
Sb2 0.00033 0.00033 0.00092
Sb3 -0.00009 -0.00023 0.00018
Sb4 -0.00013 0.00068 0.00043

H21 moved by -0.00352 -0.01458 0.00020
H1 -0.00063 -0.00002 -0.00018
H2 -0.00013 -0.00002 0.00003
H3 -0.00011 0.00001 -0.00009
H4 0.16651 -0.14449 -0.01173
H5 -0.00014 -0.00006 0.00015
H6 0.00494 0.00671 0.00652
H7 0.00009 0.00006 -0.00001
H8 -0.00050 0.00169 -0.00865
H9 0.00014 -0.00016 -0.00007
H10 -0.00348 0.00171 -0.00097
H11 0.00064 -0.00091 0.00139
H12 0.00033 -0.00016 0.00004
H13 0.00027 -0.00219 0.00839
H14 0.00092 0.00018 -0.00085
H15 -0.00445 -0.00666 -0.00700
H16 0.00365 -0.00143 0.00005
H17 -0.00029 0.00004 -0.00040
H18 -0.00036 0.00105 -0.00097
H19 -0.00061 0.00018 -0.00114
H20 0.00220 0.00042 0.00141
H21 -0.16759 0.14798 0.00839
H22 -0.00007 0.00013 -0.00018
H23 -0.00014 -0.00006 -0.00001
H24 0.00010 0.00002 -0.00005
H25 0.00088 0.00015 0.00066
H26 -0.00003 0.00033 -0.00006
H27 0.03899 0.06903 0.09861
H28 -0.00018 -0.00004 0.00002
H29 0.00004 -0.00205 0.00958
H30 0.00012 0.00007 -0.00008
H31 0.00030 -0.00052 -0.00034
H32 0.00035 -0.00071 -0.00040
H33 0.00009 0.00012 -0.00008
H34 0.00020 0.00173 -0.00998
H35 -0.00012 0.00003 -0.00022
H36 -0.03917 -0.06988 -0.09921
H37 0.00011 0.00008 -0.00065
H38 0.00004 0.00009 0.00021
H39 -0.00004 0.00015 0.00043
H40 0.00005 -0.00023 -0.00016
H41 -0.00036 0.00026 0.00034
H42 -0.00117 0.00022 0.00081
Sc1 -0.00007 0.00138 0.00325
Sc2 0.00003 -0.00004 -0.00002
Sc3 -0.00089 0.00040 -0.00035
Sc4 0.00018 0.00010 0.00006
Sc5 -0.00067 0.00018 0.00009
Sc6 -0.00001 0.00053 -0.00054
Sc7 -0.00033 -0.00030 0.00052
Sc8 0.00131 -0.00312 0.00409
Sc9 0.00005 -0.00023 -0.00008
Sc10 0.00002 0.00009 0.00022
Sb1 -0.00015 -0.00054 0.00026
Sb2 -0.00069 -0.00023 -0.00065
Sb3 -0.00006 -0.00026 0.00014
Sb4 -0.00013 -0.00079 -0.00055

H21 moved by -0.00011 0.00222 0.01483
H1 -0.00020 -0.00026 -0.00008
H2 -0.00014 -0.00008 0.00012
H3 -0.00010 0.00004 0.00000
H4 -0.05784 0.05170 0.02115
H5 -0.00023 -0.00017 0.00012
H6 0.00490 0.00649 0.00658
H7 0.00009 0.00000 0.00001
H8 -0.00031 0.00182 -0.00835
H9 0.00007 -0.00006 -0.00008
H10 -0.00347 0.00171 -0.00098
H11 0.00066 -0.00093 0.00141
H12 0.00031 -0.00015 0.00002
H13 0.00036 -0.00205 0.00819
H14 0.00091 0.00014 -0.00084
H15 -0.00440 -0.00635 -0.00661
H16 0.00365 -0.00142 0.00006
H17 -0.00004 -0.00005 -0.00054
H18 -0.00037 0.00107 -0.00098
H19 -0.00061 0.00015 -0.00113
H20 0.00077 -0.00095 0.00065
H21 0.05048 -0.04598 -0.02782
H22 -0.00049 -0.00009 0.00027
H23 -0.00016 -0.00005 0.00006
H24 0.00007 -0.00013 0.00003
H25 0.00117 0.00065 0.00087
H26 -0.00002 -0.00070 0.00031
H27 0.03894 0.06902 0.09858
H28 -0.00017 -0.00001 0.00007
H29 0.00002 -0.00198 0.00929
H30 0.00008 0.00125 0.00126
H31 0.00030 -0.00052 -0.00033
H32 0.00013 -0.00057 -0.00075
H33 0.00012 0.00010 0.00003
H34 0.00012 0.00175 -0.00977
H35 -0.00013 -0.00001 -0.00021
H36 -0.03913 -0.06988 -0.09917
H37 0.00011 0.00008 -0.00066
H38 -0.00012 0.00006 -0.00011
H39 0.00004 0.00025 0.00069
H40 0.00007 -0.00023 -0.00017
H41 -0.00049 -0.00028 0.00076
H42 -0.00080 -0.00032 0.00046
Sc1 -0.00006 0.00142 0.00331
Sc2 -0.00078 0.00044 -0.00007
Sc3 0.00044 -0.00023 0.00022
Sc4 0.00018 0.00015 -0.00001
Sc5 -0.00063 0.00024 -0.00007
Sc6 -0.00001 0.00053 -0.00047
Sc7 0.00065 0.00035 -0.00012
Sc8 0.00571 -0.00513 0.00456
Sc9 0.00006 -0.00020 -0.00019
Sc10 0.00022 -0.00010 0.00001
Sb1 -0.00013 -0.00052 0.00026
Sb2 0.00008 0.00009 0.00026
Sb3 -0.00008 -0.00024 0.00019
Sb4 0.00027 0.00010 -0.00029

H21 moved by 0.00011 -0.00222 -0.01483
H1 -0.00042 0.00002 0.00000
H2 -0.00011 0.00000 -0.00002
H3 -0.00015 0.00002 -0.00009
H4 0.05230 -0.04604 -0.01626
H5 -0.00013 0.00012 0.00022
H6 0.00492 0.00687 0.00627
H7 0.00009 0.00007 0.00004
H8 -0.00049 0.00166 -0.00859
H9 0.00021 -0.00017 -0.00006
H10 -0.00349 0.00170 -0.00096
H11 0.00063 -0.00099 0.00145
H12 0.00028 -0.00017 0.00000
H13 0.00032 -0.00225 0.00833
H14 0.00092 0.00016 -0.00085
H15 -0.00446 -0.00694 -0.00712
H16 0.00366 -0.00144 0.00003
H17 -0.00029 -0.00006 -0.00034
H18 -0.00038 0.00108 -0.00099
H19 -0.00062 0.00016 -0.00115
H20 -0.00065 0.00059 -0.00093
H21 -0.04542 0.04117 0.02474
H22 0.00007 0.00026 -0.00044
H23 -0.00016 -0.00009 -0.00013
H24 0.00011 0.00005 0.00001
H25 0.00070 0.00046 0.00048
H26 0.00005 0.00052 -0.00023
H27 0.03902 0.06907 0.09859
H28 -0.00014 -0.00007 0.00003
H29 0.00003 -0.00206 0.00964
H30 0.00034 -0.00119 -0.00133
H31 0.00031 -0.00055 -0.00031
H32 -0.00005 -0.00001 -0.00034
H33 0.00008 0.00016 -0.00012
H34 0.00024 0.00164 -0.01008
H35 -0.00012 0.00004 -0.00021
H36 -0.03920 -0.06993 -0.09917
H37 0.00011 0.00011 -0.00065
H38 0.00006 -0.00016 0.00014
H39 0.00001 -0.00009 0.00005
H40 0.00010 -0.00025 -0.00023
H41 0.00041 0.00027 -0.00057
H42 -0.00083 -0.00022 0.00110
Sc1 -0.00007 0.00138 0.00324
Sc2 0.00016 -0.00015 -0.00027
Sc3 -0.00063 0.00067 -0.00027
Sc4 0.00014 0.00006 0.00001
Sc5 -0.00006 0.00027 0.00021
Sc6 -0.00001 0.00056 -0.00043
Sc7 -0.00047 -0.00030 0.00036
Sc8 -0.00523 0.00503 -0.00363
Sc9 0.00008 -0.00029 -0.00012
Sc10 -0.00057 0.00028 0.00037
Sb1 -0.00014 -0.00055 0.00026
Sb2 -0.00044 0.00000 0.00000
Sb3 -0.00007 -0.00024 0.00014
Sb4 -0.00050 -0.00023 0.00016

H22 moved by 0.01499 0.00001 -0.00040
H1 0.00340 -0.00044 0.00017
H2 0.00018 -0.00004 0.00027
H3 0.00005 0.00024 -0.00029
H4 -0.00045 0.00053 0.00054
H5 0.00325 0.00352 0.00136
H6 0.00491 0.00668 0.00643
H7 0.00000 -0.00006 -0.00005
H8 -0.00040 0.00174 -0.00849
H9 0.00886 -0.00689 -0.00272
H10 -0.00348 0.00170 -0.00095
H11 0.00065 -0.00097 0.00143
H12 0.00058 -0.00018 -0.00013
H13 0.00035 -0.00215 0.00827
H14 0.00090 0.00014 -0.00087
H15 -0.00444 -0.00664 -0.00685
H16 0.00367 -0.00143 0.00005
H17 0.00019 -0.00018 -0.00076
H18 -0.00038 0.00108 -0.00098
H19 -0.00058 0.00014 -0.00115
H20 0.00478 -0.00027 0.00001
H21 0.00048 -0.00020 0.00029
H22 -0.05566 0.00006 0.00281
H23 -0.00002 -0.00006 -0.00046
H24 -0.00029 -0.00003 0.00011
H25 0.00069 0.00025 0.00092
H26 0.00377 -0.00464 -0.00184
H27 0.03897 0.06904 0.09858
H28 0.00010 -0.00026 0.00012
H29 0.00001 -0.00201 0.00946
H30 0.00808 0.00680 0.00079
H31 0.00031 -0.00055 -0.00033
H32 0.00003 -0.00029 -0.00055
H33 -0.00080 0.00015 0.00002
H34 0.00018 0.00170 -0.00992
H35 -0.00017 0.00004 -0.00021
H36 -0.03916 -0.06990 -0.09917
H37 0.00011 0.00011 -0.00066
H38 0.00026 0.00043 0.00049
H39 0.00002 0.00008 0.00037
H40 -0.00006 -0.00033 -0.00026
H41 -0.00070 0.00017 0.00060
H42 -0.00036 -0.00010 0.00090
Sc1 -0.00007 0.00116 0.00361
Sc2 -0.00096 0.00024 -0.00031
Sc3 0.00462 -0.00239 0.00087
Sc4 0.00048 0.00037 -0.00028
Sc5 -0.00340 0.00099 -0.00016
Sc6 -0.00016 0.00057 -0.00062
Sc7 0.00760 -0.00012 0.00048
Sc8 0.00662 0.00395 -0.00243
Sc9 0.00031 -0.00033 0.00043
Sc10 0.00679 0.00028 0.00003
Sb1 -0.00036 -0.00055 0.00027
Sb2 0.00110 -0.00188 0.00064
Sb3 0.00014 -0.00026 0.00028
Sb4 -0.00052 0.00103 -0.00020

H22 moved by -0.01499 -0.00001 0.00040
H1 -0.00404 0.00020 -0.00015
H2 -0.00042 -0.00004 -0.00019
H3 -0.00032 -0.00018 0.00020
H4 0.00027 -0.00011 0.00097
H5 -0.00364 -0.00362 -0.00102
H6 0.00491 0.00668 0.00644
H7 0.00018 0.00013 0.00010
H8 -0.00040 0.00174 -0.00846
H9 -0.00859 0.00671 0.00259
H10 -0.00348 0.00171 -0.00098
H11 0.00064 -0.00095 0.00142
H12 0.00001 -0.00014 0.00016
H13 0.00033 -0.00215 0.00825
H14 0.00093 0.00016 -0.00082
H15 -0.00444 -0.00665 -0.00687
H16 0.00364 -0.00143 0.00004
H17 -0.00052 0.00006 -0.00011
H18 -0.00038 0.00107 -0.00098
H19 -0.00066 0.00016 -0.00113
H20 -0.00458 -0.00013 -0.00021
H21 -0.00053 0.00033 0.00079
H22 0.05538 -0.00054 -0.00112
H23 -0.00032 -0.00007 0.00039
H24 0.00047 -0.00005 -0.00005
H25 0.00118 0.00084 0.00043
H26 -0.00370 0.00443 0.00190
H27 0.03898 0.06905 0.09859
H28 -0.00039 0.00019 -0.00001
H29 0.00003 -0.00202 0.00947
H30 -0.00765 -0.00671 -0.00089
H31 0.00030 -0.00053 -0.00032
H32 0.00004 -0.00029 -0.00056
H33 0.00099 0.00011 -0.00020
H34 0.00017 0.00170 -0.00993
H35 -0.00008 0.00000 -0.00021
H36 -0.03917 -0.06991 -0.09917
H37 0.00011 0.00009 -0.00065
H38 -0.00033 -0.00053 -0.00046
H39 0.00002 0.00008 0.00038
H40 0.00023 -0.00017 -0.00020
H41 0.00062 -0.00003 -0.00023
H42 -0.00128 -0.00043 0.00066
Sc1 -0.00008 0.00165 0.00294
Sc2 0.00036 0.00003 -0.00009
Sc3 -0.00588 0.00301 -0.00190
Sc4 -0.00019 -0.00016 0.00030
Sc5 0.00270 -0.00043 0.00029
Sc6 0.00015 0.00051 -0.00027
Sc7 -0.00745 0.00038 -0.00026
Sc8 -0.00547 -0.00356 0.00148
Sc9 -0.00014 -0.00017 -0.00072
Sc10 -0.00715 -0.00011 0.00030
Sb1 0.00008 -0.00053 0.00024
Sb2 -0.00148 0.00201 -0.00034
Sb3 -0.00029 -0.00022 0.00004
Sb4 0.00028 -0.00118 0.00015

H22 moved by 0.00352 0.01458 -0.00020
H1 0.00088 -0.00024 -0.00003
H2 -0.00039 -0.00021 0.00051
H3 -0.00115 -0.00030 -0.00093
H4 -0.00016 0.00033 0.00065
H5 0.00353 0.00303 0.00173
H6 0.00491 0.00668 0.00643
H7 0.00008 0.00031 -0.00008
H8 -0.00042 0.00169 -0.00848
H9 -0.00130 -0.00050 0.00135
H10 -0.00346 0.00169 -0.00094
H11 0.00065 -0.00097 0.00143
H12 0.00033 -0.00012 0.00023
H13 0.00035 -0.00209 0.00829
H14 0.00094 0.00077 -0.00062
H15 -0.00444 -0.00665 -0.00686
H16 0.00366 -0.00144 0.00004
H17 -0.00065 0.00085 -0.00023
H18 -0.00038 0.00107 -0.00099
H19 -0.00063 0.00073 -0.00127
H20 0.00126 -0.00176 -0.00082
H21 0.00010 -0.00005 0.00032
H22 -0.01355 -0.07670 -0.01664
H23 0.00035 -0.00002 0.00044
H24 -0.00009 -0.00054 -0.00027
H25 0.00083 0.00042 0.00076
H26 -0.00201 0.00094 0.00100
H27 0.03898 0.06903 0.09859
H28 0.00115 -0.00059 -0.00095
H29 0.00000 -0.00204 0.00943
H30 0.00668 0.00350 0.00180
H31 0.00030 -0.00053 -0.00031
H32 0.00003 -0.00028 -0.00054
H33 -0.00028 -0.00023 -0.00457
H34 0.00021 0.00173 -0.00989
H35 -0.00015 0.00077 -0.00052
H36 -0.03916 -0.06990 -0.09917
H37 0.00011 0.00009 -0.00065
H38 0.00083 0.00434 -0.00215
H39 0.00003 0.00007 0.00037
H40 0.00037 0.00148 0.00427
H41 0.00000 0.00213 0.00808
H42 -0.00065 -0.00024 0.00066
Sc1 0.00091 0.00084 0.00288
Sc2 -0.00052 0.00057 0.00085
Sc3 -0.00116 0.00740 -0.00102
Sc4 -0.00058 -0.00024 0.00088
Sc5 -0.00069 0.00095 -0.00092
Sc6 -0.00125 -0.00021 -0.00095
Sc7 0.00158 0.02416 0.00706
Sc8 0.00309 0.00962 -0.00135
Sc9 0.00101 -0.00048 0.00091
Sc10 0.00092 0.01485 0.00391
Sb1 -0.00019 -0.00086 0.00031
Sb2 -0.00041 0.00089 0.00044
Sb3 -0.00002 -0.00065 0.00017
Sb4 -0.00038 0.00689 -0.00263

H22 moved by -0.00352 -0.01458 0.00020
H1 -0.00151 0.00002 -0.00005
H2 0.00014 0.00014 -0.00042
H3 0.00093 0.00037 0.00086
H4 -0.00001 0.00009 0.00084
H5 -0.00393 -0.00310 -0.00141
H6 0.00491 0.00668 0.00643
H7 0.00010 -0.00024 0.00012
H8 -0.00039 0.00179 -0.00846
H9 0.00169 0.00018 -0.00151
H10 -0.00350 0.00171 -0.00099
H11 0.00064 -0.00096 0.00142
H12 0.00026 -0.00020 -0.00022
H13 0.00033 -0.00221 0.00823
H14 0.00089 -0.00046 -0.00106
H15 -0.00444 -0.00664 -0.00686
H16 0.00365 -0.00142 0.00005
H17 0.00030 -0.00095 -0.00065
H18 -0.00037 0.00107 -0.00097
H19 -0.00061 -0.00041 -0.00101
H20 -0.00103 0.00143 0.00061
H21 -0.00015 0.00018 0.00077
H22 0.01275 0.07860 0.01519
H23 -0.00066 -0.00011 -0.00051
H24 0.00027 0.00047 0.00031
H25 0.00103 0.00067 0.00059
H26 0.00200 -0.00102 -0.00091
H27 0.03898 0.06905 0.09859
H28 -0.00149 0.00052 0.00107
H29 0.00005 -0.00200 0.00951
H30 -0.00624 -0.00350 -0.00188
H31 0.00031 -0.00054 -0.00034
H32 0.00004 -0.00030 -0.00056
H33 0.00048 0.00050 0.00436
H34 0.00015 0.00167 -0.00996
H35 -0.00010 -0.00072 0.00009
H36 -0.03917 -0.06991 -0.09917
H37 0.00011 0.00010 -0.00065
H38 -0.00088 -0.00451 0.00226
H39 0.00002 0.00009 0.00038
H40 -0.00019 -0.00193 -0.00461
H41 -0.00006 -0.00199 -0.00784
H42 -0.00099 -0.00029 0.00091
Sc1 -0.00102 0.00197 0.00367
Sc2 -0.00009 -0.00030 -0.00116
Sc3 0.00093 -0.00702 0.00103
Sc4 0.00088 0.00043 -0.00088
Sc5 -0.00001 -0.00041 0.00113
Sc6 0.00121 0.00129 0.00001
Sc7 -0.00139 -0.02689 -0.00657
Sc8 -0.00263 -0.00946 0.00129
Sc9 -0.00086 -0.00002 -0.00123
Sc10 -0.00129 -0.01371 -0.00247
Sb1 -0.00008 -0.00021 0.00021
Sb2 0.00008 -0.00082 -0.00019
Sb3 -0.00014 0.00017 0.00015
Sb4 0.00008 -0.00694 0.00245

H22 moved by -0.00011 0.00222 0.01483
H1 -0.00067 -0.00014 -0.00163
H2 -0.00114 -0.00008 0.00023
H3 -0.00008 -0.00017 -0.00118
H4 -0.00009 -0.00027 0.00068
H5 -0.00045 0.00029 -0.00070
H6 0.00487 0.00663 0.00638
H7 0.00013 -0.00028 -0.00101
H8 -0.00041 0.00157 -0.00855
H9 -0.00399 0.00302 -0.00051
H10 -0.00344 0.00167 -0.00097
H11 0.00066 -0.00099 0.00147
H12 0.00038 -0.00030 -0.00056
H13 0.00035 -0.00198 0.00834
H14 0.00075 0.00028 -0.00066
H15 -0.00440 -0.00660 -0.00680
H16 0.00365 -0.00139 0.00003
H17 -0.00070 0.00045 -0.00120
H18 -0.00040 0.00111 -0.00102
H19 -0.00044 0.00021 -0.00123
H20 0.00001 0.00246 0.00026
H21 -0.00036 0.00025 0.00084
H22 0.00035 -0.02962 -0.06666
H23 0.00077 -0.00013 0.00012
H24 0.00019 -0.00013 -0.00099
H25 0.00102 0.00014 0.00063
H26 -0.00009 0.00067 -0.00082
H27 0.03896 0.06899 0.09853
H28 -0.00031 -0.00022 -0.00099
H29 0.00002 -0.00193 0.00945
H30 0.00301 0.00246 -0.00116
H31 0.00031 -0.00056 -0.00032
H32 0.00003 -0.00030 -0.00046
H33 0.00049 -0.00030 0.00796
H34 0.00018 0.00161 -0.00995
H35 -0.00016 -0.00052 -0.00009
H36 -0.03916 -0.06986 -0.09912
H37 0.00011 0.00014 -0.00064
H38 0.00039 0.00107 -0.00091
H39 0.00002 0.00006 0.00031
H40 0.00026 0.00086 0.00273
H41 -0.00026 0.00935 0.01370
H42 -0.00055 -0.00016 0.00099
Sc1 0.00049 0.00146 0.00398
Sc2 -0.00012 -0.00094 0.00381
Sc3 0.00200 0.00043 0.01122
Sc4 0.00177 0.00068 0.00133
Sc5 0.00015 0.00178 0.00353
Sc6 -0.00075 0.00052 -0.00023
Sc7 0.00015 0.00087 0.00810
Sc8 -0.00124 -0.00085 0.01281
Sc9 -0.00157 0.00058 0.00117
Sc10 -0.00022 0.01038 0.01111
Sb1 -0.00022 -0.00038 0.00006
Sb2 -0.00054 0.00001 -0.00139
Sb3 -0.00014 -0.00026 0.00044
Sb4 0.00041 -0.00166 -0.00043

H22 moved by 0.00011 -0.00222 -0.01483
H1 0.00005 -0.00010 0.00155
H2 0.00087 -0.00001 -0.00014
H3 -0.00018 0.00021 0.00107
H4 -0.00008 0.00069 0.00083
H5 0.00016 -0.00029 0.00104
H6 0.00495 0.00673 0.00648
H7 0.00005 0.00034 0.00104
H8 -0.00040 0.00191 -0.00838
H9 0.00438 -0.00331 0.00031
H10 -0.00352 0.00174 -0.00097
H11 0.00063 -0.00093 0.00138
H12 0.00021 -0.00002 0.00057
H13 0.00033 -0.00232 0.00818
H14 0.00108 0.00003 -0.00103
H15 -0.00447 -0.00669 -0.00692
H16 0.00366 -0.00147 0.00006
H17 0.00035 -0.00055 0.00032
H18 -0.00036 0.00103 -0.00094
H19 -0.00079 0.00009 -0.00105
H20 0.00020 -0.00285 -0.00050
H21 0.00032 -0.00011 0.00024
H22 -0.00092 0.02828 0.06643
H23 -0.00108 -0.00001 -0.00020
H24 0.00000 0.00005 0.00101
H25 0.00084 0.00096 0.00073
H26 0.00006 -0.00077 0.00090
H27 0.03899 0.06910 0.09865
H28 0.00001 0.00013 0.00107
H29 0.00003 -0.00211 0.00949
H30 -0.00272 -0.00252 0.00100
H31 0.00030 -0.00051 -0.00032
H32 0.00004 -0.00027 -0.00064
H33 -0.00029 0.00056 -0.00793
H34 0.00017 0.00179 -0.00990
H35 -0.00009 0.00055 -0.00033
H36 -0.03917 -0.06995 -0.09923
H37 0.00011 0.00005 -0.00066
H38 -0.00044 -0.00112 0.00090
H39 0.00002 0.00010 0.00044
H40 -0.00008 -0.00135 -0.00311
H41 0.00018 -0.00951 -0.01366
H42 -0.00109 -0.00037 0.00057
Sc1 -0.00062 0.00135 0.00259
Sc2 -0.00048 0.00121 -0.00411
Sc3 -0.00289 0.00019 -0.01162
Sc4 -0.00144 -0.00047 -0.00129
Sc5 -0.00083 -0.00126 -0.00333
Sc6 0.00072 0.00057 -0.00064
Sc7 0.00001 -0.00073 -0.00766
Sc8 0.00224 0.00124 -0.01328
Sc9 0.00170 -0.00107 -0.00142
Sc10 -0.00012 -0.00895 -0.00990
Sb1 -0.00006 -0.00069 0.00045
Sb2 0.00017 0.00009 0.00166
Sb3 -0.00002 -0.00022 -0.00010
Sb4 -0.00067 0.00154 0.00033

H23 moved by 0.01499 0.00001 -0.00040
H1 -0.00017 -0.00043 -0.00071
H2 0.00124 -0.00011 0.00013
H3 -0.00023 0.00029 -0.00004
H4 -0.00010 0.00021 0.00076
H5 -0.00014 -0.00008 0.00019
H6 0.00496 0.00672 0.00647
H7 0.00035 -0.00037 0.00019
H8 -0.00038 0.00174 -0.00847
H9 0.00286 -0.00005 -0.00012
H10 -0.00357 0.00174 -0.00104
H11 0.00062 -0.00094 0.00141
H12 0.00351 0.00370 0.00094
H13 0.00032 -0.00214 0.00827
H14 0.00112 -0.00011 -0.00103
H15 -0.00447 -0.00668 -0.00688
H16 0.00363 -0.00148 0.00013
H17 0.00092 -0.00015 -0.00041
H18 -0.00035 0.00105 -0.00097
H19 -0.00059 0.00063 -0.00112
H20 0.00019 -0.00013 -0.00014
H21 -0.00004 0.00005 0.00054
H22 -0.00002 0.00055 0.00077
H23 -0.05726 -0.00114 0.00301
H24 0.00321 -0.00323 -0.00167
H25 0.00092 0.00054 0.00070
H26 -0.00024 -0.00003 0.00002
H27 0.03894 0.06901 0.09853
H28 0.00016 -0.00018 0.00028
H29 0.00004 -0.00202 0.00945
H30 -0.00018 -0.00015 0.00025
H31 0.00028 -0.00057 -0.00034
H32 0.00004 -0.00029 -0.00057
H33 0.00384 0.00392 0.00058
H34 0.00015 0.00170 -0.00992
H35 -0.00011 0.00053 -0.00032
H36 -0.03913 -0.06987 -0.09913
H37 0.00011 0.00018 -0.00067
H38 -0.00021 0.00006 0.00007
H39 0.00002 0.00008 0.00039
H40 0.00366 -0.00425 -0.00136
H41 -0.00007 0.00005 0.00017
H42 -0.00079 -0.00026 0.00079
Sc1 0.00059 0.00172 0.00312
Sc2 0.00000 0.00102 0.00063
Sc3 -0.00023 0.00028 -0.00024
Sc4 0.00044 0.00076 -0.00022
Sc5 0.00954 0.00393 -0.00552
Sc6 0.00800 0.00014 -0.00071
Sc7 0.00064 -0.00064 -0.00042
Sc8 0.00079 -0.00009 -0.00011
Sc9 0.00719 -0.00087 -0.00008
Sc10 0.00793 -0.00347 0.00326
Sb1 0.00170 -0.00090 0.00233
Sb2 -0.00065 0.00059 -0.00086
Sb3 0.00147 0.00001 -0.00113
Sb4 -0.00045 -0.00055 0.00080

H23 moved by -0.01499 -0.00001 0.00040
H1 -0.00046 0.00019 0.00064
H2 -0.00149 0.00002 -0.00002
H3 -0.00003 -0.00022 -0.00002
H4 -0.00007 0.00022 0.00074
H5 -0.00022 0.00003 0.00015
H6 0.00487 0.00664 0.00639
H7 -0.00017 0.00045 -0.00013
H8 -0.00043 0.00174 -0.00847
H9 -0.00258 -0.00019 -0.00001
H10 -0.00339 0.00166 -0.00090
H11 0.00067 -0.00098 0.00144
H12 -0.00291 -0.00397 -0.00092
H13 0.00036 -0.00215 0.00825
H14 0.00072 0.00041 -0.00066
H15 -0.00441 -0.00662 -0.00684
H16 0.00368 -0.00138 -0.00004
H17 -0.00125 0.00006 -0.00044
H18 -0.00040 0.00109 -0.00099
H19 -0.00065 -0.00030 -0.00117
H20 0.00001 -0.00023 -0.00008
H21 -0.00001 0.00009 0.00054
H22 -0.00039 -0.00040 -0.00095
H23 0.05698 0.00042 -0.00146
H24 -0.00302 0.00313 0.00168
H25 0.00095 0.00056 0.00065
H26 0.00027 -0.00013 0.00004
H27 0.03902 0.06908 0.09864
H28 -0.00047 0.00010 -0.00016
H29 0.00000 -0.00202 0.00948
H30 0.00060 0.00014 -0.00025
H31 0.00032 -0.00050 -0.00030
H32 0.00003 -0.00028 -0.00054
H33 -0.00366 -0.00369 -0.00070
H34 0.00020 0.00170 -0.00993
H35 -0.00014 -0.00050 -0.00010
H36 -0.03920 -0.06994 -0.09922
H37 0.00011 0.00002 -0.00064
H38 0.00015 -0.00020 0.00007
H39 0.00003 0.00008 0.00036
H40 -0.00350 0.00382 0.00096
H41 0.00000 -0.00005 0.00000
H42 -0.00086 -0.00027 0.00077
Sc1 -0.00071 0.00111 0.00341
Sc2 -0.00059 -0.00073 -0.00100
Sc3 -0.00002 0.00016 0.00019
Sc4 -0.00014 -0.00057 0.00020
Sc5 -0.00937 -0.00314 0.00480
Sc6 -0.00803 0.00094 -0.00027
Sc7 -0.00049 0.00069 0.00064
Sc8 -0.00056 0.00023 0.00021
Sc9 -0.00704 0.00048 -0.00031
Sc10 -0.00918 0.00392 -0.00367
Sb1 -0.00200 -0.00017 -0.00178
Sb2 0.00028 -0.00049 0.00110
Sb3 -0.00159 -0.00049 0.00149
Sb4 0.00018 0.00044 -0.00092

H23 moved by 0.00352 0.01458 -0.00020
H1 -0.00026 -0.00032 -0.00022
H2 0.00024 -0.00014 0.00016
H3 0.00010 0.00138 0.00157
H4 -0.00009 0.00021 0.00073
H5 -0.00036 -0.00006 0.00027
H6 0.00493 0.00668 0.00645
H7 -0.00059 0.00149 0.00038
H8 -0.00040 0.00173 -0.00846
H9 0.00080 -0.00147 -0.00090
H10 -0.00415 0.00206 -0.00028
H11 0.00064 -0.00094 0.00142
H12 0.00557 0.00363 0.00141
H13 0.00034 -0.00215 0.00826
H14 0.00055 0.00136 -0.00103
H15 -0.00446 -0.00665 -0.00689
H16 0.00433 -0.00172 0.00078
H17 0.00007 0.00000 -0.00042
H18 -0.00037 0.00105 -0.00097
H19 -0.00058 0.00509 -0.00338
H20 0.00005 -0.00014 -0.00013
H21 -0.00002 0.00006 0.00056
H22 -0.00016 0.00024 0.00005
H23 -0.01424 -0.05812 0.00834
H24 -0.00386 0.00262 0.00093
H25 0.00097 0.00057 0.00064
H26 0.00021 -0.00009 0.00020
H27 0.03897 0.06904 0.09859
H28 -0.00014 0.00084 0.00033
H29 0.00002 -0.00201 0.00946
H30 0.00024 -0.00114 0.00240
H31 0.00029 -0.00055 -0.00031
H32 0.00003 -0.00029 -0.00055
H33 0.00553 0.00449 0.00019
H34 0.00017 0.00170 -0.00992
H35 0.00101 0.00270 -0.00047
H36 -0.03915 -0.06990 -0.09919
H37 0.00009 0.00008 -0.00067
H38 -0.00008 0.00523 -0.00617
H39 0.00003 0.00008 0.00037
H40 -0.00361 0.00163 0.00117
H41 0.00001 0.00009 -0.00003
H42 -0.00084 -0.00028 0.00075
Sc1 0.00105 0.00145 0.00245
Sc2 -0.00049 -0.00034 -0.00210
Sc3 -0.00002 0.00033 0.00078
Sc4 0.00066 0.00085 0.00130
Sc5 0.00290 0.01153 -0.00262
Sc6 0.00057 0.00338 -0.00586
Sc7 -0.00013 -0.00259 -0.00006
Sc8 0.00009 -0.00024 -0.00011
Sc9 0.00240 0.01159 0.00104
Sc10 0.00093 0.00869 0.00010
Sb1 -0.00038 -0.00186 0.00025
Sb2 0.00004 0.00044 -0.00004
Sb3 0.00098 -0.00126 -0.00051
Sb4 -0.00047 -0.00005 -0.00003

H23 moved by -0.00352 -0.01458 0.00020
H1 -0.00037 0.00010 0.00017
H2 -0.00049 0.00007 -0.00009
H3 -0.00035 -0.00134 -0.00171
H4 -0.00008 0.00022 0.00077
H5 0.00001 0.00003 0.00006
H6 0.00489 0.00668 0.00641
H7 0.00078 -0.00143 -0.00036
H8 -0.00040 0.00175 -0.00848
H9 -0.00049 0.00127 0.00077
H10 -0.00282 0.00135 -0.00164
H11 0.00065 -0.00098 0.00142
H12 -0.00492 -0.00393 -0.00140
H13 0.00034 -0.00215 0.00826
H14 0.00127 -0.00105 -0.00068
H15 -0.00442 -0.00664 -0.00683
H16 0.00299 -0.00114 -0.00066
H17 -0.00041 -0.00013 -0.00046
H18 -0.00039 0.00109 -0.00099
H19 -0.00064 -0.00486 0.00114
H20 0.00015 -0.00022 -0.00009
H21 -0.00003 0.00008 0.00052
H22 -0.00025 -0.00006 -0.00022
H23 0.01363 0.05929 -0.00948
H24 0.00401 -0.00267 -0.00088
H25 0.00090 0.00053 0.00071
H26 -0.00018 -0.00005 -0.00015
H27 0.03899 0.06905 0.09858
H28 -0.00017 -0.00092 -0.00024
H29 0.00002 -0.00202 0.00947
H30 0.00019 0.00117 -0.00241
H31 0.00031 -0.00052 -0.00033
H32 0.00004 -0.00029 -0.00056
H33 -0.00536 -0.00425 -0.00030
H34 0.00018 0.00170 -0.00993
H35 -0.00129 -0.00266 0.00004
H36 -0.03917 -0.06990 -0.09915
H37 0.00012 0.00011 -0.00064
H38 0.00002 -0.00530 0.00612
H39 0.00002 0.00008 0.00038
H40 0.00379 -0.00215 -0.00159
H41 -0.00008 -0.00009 0.00020
H42 -0.00080 -0.00025 0.00082
Sc1 -0.00118 0.00138 0.00415
Sc2 -0.00012 0.00061 0.00180
Sc3 -0.00023 0.00011 -0.00084
Sc4 -0.00035 -0.00066 -0.00127
Sc5 -0.00334 -0.01100 0.00265
Sc6 -0.00053 -0.00168 0.00550
Sc7 0.00030 0.00264 0.00034
Sc8 0.00014 0.00038 0.00017
Sc9 -0.00226 -0.01391 -0.00070
Sc10 -0.00133 -0.00859 0.00038
Sb1 0.00008 0.00081 0.00021
Sb2 -0.00041 -0.00035 0.00030
Sb3 -0.00112 0.00079 0.00080
Sb4 0.00020 -0.00008 -0.00008

H23 moved by -0.00011 0.00222 0.01483
H1 -0.00001 0.00033 0.00029
H2 -0.00035 -0.00005 -0.00195
H3 0.00002 -0.00071 -0.00138
H4 -0.00006 0.00018 0.00075
H5 -0.00004 0.00017 -0.00038
H6 0.00486 0.00660 0.00634
H7 0.00017 0.00030 -0.00144
H8 -0.00041 0.00175 -0.00849
H9 0.00025 0.00186 0.00032
H10 -0.00392 0.00188 -0.00060
H11 0.00066 -0.00099 0.00146
H12 0.00155 0.00049 -0.00118
H13 0.00034 -0.00216 0.00827
H14 0.00018 0.00121 -0.00132
H15 -0.00440 -0.00658 -0.00683
H16 0.00412 -0.00161 0.00056
H17 -0.00029 -0.00107 -0.00183
H18 -0.00039 0.00111 -0.00101
H19 0.00002 0.00138 -0.00170
H20 0.00005 0.00002 0.00019
H21 -0.00001 0.00005 0.00064
H22 -0.00062 0.00067 -0.00003
H23 0.00113 -0.00127 -0.04388
H24 -0.00356 0.00247 -0.00043
H25 0.00090 0.00053 0.00069
H26 0.00012 0.00031 -0.00047
H27 0.03898 0.06899 0.09851
H28 -0.00014 0.00006 -0.00116
H29 0.00002 -0.00201 0.00948
H30 0.00048 -0.00207 0.00733
H31 0.00029 -0.00058 -0.00035
H32 0.00004 -0.00030 -0.00056
H33 0.00312 0.00287 -0.00185
H34 0.00018 0.00171 -0.00994
H35 -0.00041 0.00130 -0.00114
H36 -0.03917 -0.06984 -0.09908
H37 0.00011 0.00018 -0.00066
H38 -0.00004 -0.00186 0.00128
H39 0.00002 0.00008 0.00038
H40 -0.00155 0.00095 -0.00120
H41 -0.00004 0.00025 0.00008
H42 -0.00083 -0.00026 0.00088
Sc1 0.00019 0.00279 0.00716
Sc2 -0.00093 0.00011 0.00192
Sc3 -0.00005 -0.00019 -0.00093
Sc4 0.00095 -0.00146 0.00485
Sc5 0.00061 0.00000 0.01262
Sc6 -0.00042 -0.00169 0.00332
Sc7 0.00005 0.00062 0.00179
Sc8 -0.00004 -0.00080 -0.00134
Sc9 -0.00015 -0.00248 0.00941
Sc10 -0.00155 -0.00050 0.01238
Sb1 0.00392 -0.00131 0.00045
Sb2 -0.00105 -0.00007 -0.00003
Sb3 -0.00368 -0.00088 0.00021
Sb4 0.00078 -0.00046 -0.00043

H23 moved by 0.00011 -0.00222 -0.01483
H1 -0.00063 -0.00057 -0.00034
H2 0.00010 -0.00003 0.00205
H3 -0.00027 0.00077 0.00130
H4 -0.00011 0.00025 0.00075
H5 -0.00031 -0.00022 0.00072
H6 0.00496 0.00676 0.00652
H7 0.00001 -0.00022 0.00148
H8 -0.00040 0.00173 -0.00844
H9 0.00004 -0.00209 -0.00047
H10 -0.00305 0.00152 -0.00133
H11 0.00063 -0.00093 0.00138
H12 -0.00105 -0.00089 0.00117
H13 0.00034 -0.00214 0.00825
H14 0.00163 -0.00091 -0.00039
H15 -0.00448 -0.00671 -0.00690
H16 0.00319 -0.00125 -0.00046
H17 -0.00004 0.00099 0.00098
H18 -0.00036 0.00103 -0.00095
H19 -0.00123 -0.00104 -0.00062
H20 0.00015 -0.00038 -0.00041
H21 -0.00003 0.00009 0.00044
H22 0.00022 -0.00051 -0.00013
H23 -0.00157 0.00008 0.04420
H24 0.00370 -0.00250 0.00051
H25 0.00097 0.00056 0.00066
H26 -0.00009 -0.00047 0.00054
H27 0.03898 0.06910 0.09867
H28 -0.00017 -0.00014 0.00127
H29 0.00003 -0.00202 0.00945
H30 -0.00006 0.00214 -0.00754
H31 0.00031 -0.00049 -0.00029
H32 0.00003 -0.00027 -0.00055
H33 -0.00286 -0.00254 0.00177
H34 0.00017 0.00169 -0.00991
H35 0.00016 -0.00123 0.00070
H36 -0.03915 -0.06996 -0.09926
H37 0.00011 0.00001 -0.00065
H38 -0.00002 0.00173 -0.00120
H39 0.00003 0.00008 0.00038
H40 0.00180 -0.00150 0.00076
H41 -0.00004 -0.00025 0.00009
H42 -0.00081 -0.00027 0.00069
Sc1 -0.00032 0.00002 -0.00060
Sc2 0.00033 0.00014 -0.00231
Sc3 -0.00019 0.00064 0.00087
Sc4 -0.00063 0.00166 -0.00482
Sc5 -0.00073 0.00073 -0.01301
Sc6 0.00041 0.00344 -0.00357
Sc7 0.00011 -0.00059 -0.00157
Sc8 0.00028 0.00096 0.00138
Sc9 0.00029 0.00198 -0.00966
Sc10 0.00071 0.00085 -0.01239
Sb1 -0.00416 0.00023 0.00004
Sb2 0.00068 0.00016 0.00031
Sb3 0.00349 0.00039 0.00010
Sb4 -0.00104 0.00034 0.00034

H24 moved by 0.01499 0.00001 -0.00040
H1 -0.00138 0.00001 -0.00008
H2 0.00282 0.00435 0.00190
H3 0.00198 0.00413 0.00066
H4 -0.00010 0.00022 0.00078
H5 -0.00035 -0.00018 0.00020
H6 0.00491 0.00668 0.00643
H7 -0.00063 -0.00025 0.00036
H8 -0.00040 0.00174 -0.00847
H9 0.00025 0.00142 -0.00100
H10 -0.00343 0.00169 -0.00098
H11 0.00064 -0.00096 0.00143
H12 -0.00004 0.00015 -0.00011
H13 0.00034 -0.00214 0.00826
H14 0.00116 -0.00057 -0.00063
H15 -0.00444 -0.00664 -0.00685
H16 0.00361 -0.00140 0.00000
H17 -0.00104 0.00039 -0.00062
H18 -0.00037 0.00107 -0.00098
H19 -0.00073 0.00084 -0.00133
H20 -0.00007 -0.00020 -0.00014
H21 -0.00005 0.00006 0.00053
H22 -0.00059 0.00000 0.00004
H23 0.00293 -0.00491 -0.00293
H24 -0.04490 -0.00041 0.00127
H25 0.00096 0.00057 0.00066
H26 -0.00022 -0.00004 0.00008
H27 0.03897 0.06904 0.09858
H28 0.00172 -0.00339 -0.00052
H29 0.00003 -0.00202 0.00946
H30 -0.00003 -0.00085 0.00056
H31 0.00029 -0.00054 -0.00032
H32 0.00003 -0.00028 -0.00056
H33 0.00199 0.00008 0.00006
H34 0.00017 0.00170 -0.00993
H35 0.00200 -0.00021 -0.00028
H36 -0.03916 -0.06990 -0.09917
H37 0.00010 0.00010 -0.00065
H38 -0.00016 -0.00043 0.00032
H39 0.00002 0.00008 0.00038
H40 0.00064 -0.00061 -0.00007
H41 0.00001 0.00003 0.00012
H42 -0.00089 -0.00030 0.00076
Sc1 0.00150 0.00080 0.00249
Sc2 0.00988 0.00002 -0.00021
Sc3 0.00028 0.00048 -0.00043
Sc4 0.00680 -0.00195 0.00201
Sc5 0.01006 -0.00024 -0.00073
Sc6 0.00004 0.00183 0.00050
Sc7 -0.00088 0.00031 -0.00015
Sc8 0.00100 -0.00012 0.00062
Sc9 0.00611 0.00090 -0.00265
Sc10 -0.00123 0.00029 -0.00006
Sb1 -0.00095 -0.00033 0.00060
Sb2 -0.00070 -0.00013 -0.00028
Sb3 0.00193 -0.00029 0.00073
Sb4 -0.00046 0.00032 0.00035

H24 moved by -0.01499 -0.00001 0.00040
H1 0.00075 -0.00026 0.00010
H2 -0.00309 -0.00440 -0.00179
H3 -0.00225 -0.00414 -0.00078
H4 -0.00007 0.00020 0.00072
H5 -0.00001 0.00013 0.00013
H6 0.00491 0.00668 0.00643
H7 0.00081 0.00054 -0.00042
H8 -0.00041 0.00174 -0.00847
H9 0.00003 -0.00161 0.00083
H10 -0.00353 0.00172 -0.00096
H11 0.00065 -0.00096 0.00142
H12 0.00063 -0.00049 0.00011
H13 0.00034 -0.00215 0.00826
H14 0.00066 0.00086 -0.00107
H15 -0.00444 -0.00665 -0.00687
H16 0.00370 -0.00145 0.00010
H17 0.00069 -0.00048 -0.00025
H18 -0.00038 0.00107 -0.00098
H19 -0.00049 -0.00055 -0.00096
H20 0.00027 -0.00017 -0.00006
H21 0.00001 0.00008 0.00056
H22 0.00017 0.00017 -0.00023
H23 -0.00324 0.00480 0.00289
H24 0.04498 0.00086 -0.00292
H25 0.00091 0.00053 0.00069
H26 0.00026 -0.00012 -0.00003
H27 0.03898 0.06904 0.09859
H28 -0.00202 0.00326 0.00059
H29 0.00002 -0.00202 0.00947
H30 0.00046 0.00091 -0.00068
H31 0.00031 -0.00054 -0.00032
H32 0.00004 -0.00029 -0.00055
H33 -0.00180 0.00021 -0.00019
H34 0.00018 0.00170 -0.00992
H35 -0.00225 0.00022 -0.00015
H36 -0.03917 -0.06990 -0.09917
H37 0.00011 0.00010 -0.00066
H38 0.00011 0.00033 -0.00029
H39 0.00002 0.00008 0.00037
H40 -0.00048 0.00013 -0.00034
H41 -0.00008 -0.00002 0.00004
H42 -0.00076 -0.00023 0.00080
Sc1 -0.00162 0.00199 0.00410
Sc2 -0.01047 0.00037 -0.00002
Sc3 -0.00050 -0.00004 0.00039
Sc4 -0.00559 0.00181 -0.00125
Sc5 -0.01076 0.00058 0.00099
Sc6 -0.00007 -0.00073 -0.00138
Sc7 0.00103 -0.00030 0.00044
Sc8 -0.00079 0.00027 -0.00052
Sc9 -0.00677 -0.00170 0.00317
Sc10 0.00088 -0.00010 0.00048
Sb1 0.00067 -0.00073 -0.00013
Sb2 0.00034 0.00023 0.00056
Sb3 -0.00208 -0.00015 -0.00040
Sb4 0.00019 -0.00044 -0.00046

H24 moved by 0.00352 0.01458 -0.00020
H1 -0.00058 -0.00004 -0.00126
H2 0.00374 0.00458 0.00160
H3 0.00152 0.00262 0.00011
H4 -0.00015 0.00030 0.00076
H5 -0.00108 -0.00061 0.00063
H6 0.00492 0.00668 0.00645
H7 -0.00022 0.01318 -0.00766
H8 -0.00038 0.00174 -0.00846
H9 0.00090 -0.00040 -0.00055
H10 -0.00351 0.00167 -0.00091
H11 0.00064 -0.00096 0.00142
H12 0.00044 0.00107 0.00166
H13 0.00033 -0.00214 0.00825
H14 0.00043 0.00056 -0.00107
H15 -0.00445 -0.00665 -0.00688
H16 0.00372 -0.00142 0.00006
H17 0.00030 0.00224 0.00010
H18 -0.00037 0.00107 -0.00098
H19 -0.00007 0.00096 -0.00135
H20 0.00007 -0.00015 -0.00030
H21 -0.00005 0.00001 0.00046
H22 -0.00029 -0.00044 -0.00006
H23 -0.00245 0.00217 0.00119
H24 -0.01061 -0.08466 0.01250
H25 0.00100 0.00062 0.00068
H26 0.00072 -0.00046 0.00043
H27 0.03896 0.06904 0.09857
H28 -0.00077 0.00021 -0.00006
H29 0.00004 -0.00201 0.00946
H30 -0.00074 -0.00063 -0.00047
H31 0.00028 -0.00056 -0.00032
H32 0.00003 -0.00028 -0.00057
H33 0.00049 -0.00017 0.00019
H34 0.00016 0.00170 -0.00992
H35 0.00031 0.00019 -0.00020
H36 -0.03915 -0.06989 -0.09915
H37 0.00012 0.00011 -0.00067
H38 -0.00104 0.00080 0.00028
H39 0.00003 0.00008 0.00040
H40 -0.00006 0.00000 0.00028
H41 -0.00003 -0.00025 0.00004
H42 -0.00080 -0.00031 0.00072
Sc1 0.00015 -0.00109 0.00332
Sc2 0.00194 0.01513 0.00199
Sc3 -0.00056 0.00066 0.00026
Sc4 0.00081 0.00848 -0.00136
Sc5 0.00219 0.02779 -0.00695
Sc6 0.00025 -0.00026 -0.00170
Sc7 0.00012 -0.00001 -0.00081
Sc8 0.00084 0.00021 0.00066
Sc9 0.00218 0.00893 -0.00293
Sc10 0.00024 -0.00002 0.00062
Sb1 -0.00008 -0.00007 0.00151
Sb2 0.00036 0.00070 -0.00083
Sb3 0.00008 -0.00093 0.00010
Sb4 -0.00085 0.00093 0.00070

H24 moved by -0.00352 -0.01458 0.00020
H1 -0.00006 -0.00022 0.00131
H2 -0.00397 -0.00464 -0.00149
H3 -0.00179 -0.00257 -0.00017
H4 -0.00002 0.00012 0.00074
H5 0.00074 0.00057 -0.00029
H6 0.00490 0.00668 0.00641
H7 0.00042 -0.01317 0.00780
H8 -0.00042 0.00174 -0.00848
H9 -0.00060 0.00016 0.00041
H10 -0.00345 0.00174 -0.00102
H11 0.00065 -0.00096 0.00142
H12 0.00015 -0.00137 -0.00159
H13 0.00035 -0.00215 0.00826
H14 0.00140 -0.00024 -0.00063
H15 -0.00442 -0.00664 -0.00684
H16 0.00359 -0.00144 0.00003
H17 -0.00061 -0.00235 -0.00095
H18 -0.00038 0.00107 -0.00098
H19 -0.00116 -0.00064 -0.00093
H20 0.00013 -0.00021 0.00008
H21 0.00001 0.00012 0.00063
H22 -0.00013 0.00061 -0.00011
H23 0.00216 -0.00235 -0.00127
H24 0.01107 0.08343 -0.01097
H25 0.00087 0.00047 0.00067
H26 -0.00071 0.00031 -0.00036
H27 0.03899 0.06905 0.09860
H28 0.00044 -0.00025 0.00019
H29 0.00001 -0.00202 0.00948
H30 0.00113 0.00064 0.00036
H31 0.00032 -0.00051 -0.00032
H32 0.00004 -0.00030 -0.00054
H33 -0.00031 0.00042 -0.00027
H34 0.00019 0.00170 -0.00993
H35 -0.00056 -0.00012 -0.00021
H36 -0.03918 -0.06991 -0.09919
H37 0.00009 0.00008 -0.00064
H38 0.00095 -0.00089 -0.00023
H39 0.00002 0.00008 0.00036
H40 0.00024 -0.00048 -0.00067
H41 -0.00005 0.00025 0.00013
H42 -0.00084 -0.00022 0.00085
Sc1 -0.00028 0.00387 0.00323
Sc2 -0.00256 -0.01584 -0.00328
Sc3 0.00032 -0.00021 -0.00029
Sc4 -0.00047 -0.00819 0.00130
Sc5 -0.00292 -0.02503 0.00617
Sc6 -0.00026 0.00135 0.00077
Sc7 0.00004 0.00004 0.00102
Sc8 -0.00061 -0.00005 -0.00055
Sc9 -0.00230 -0.00946 0.00277
Sc10 -0.00059 0.00022 -0.00027
Sb1 -0.00020 -0.00102 -0.00101
Sb2 -0.00072 -0.00062 0.00107
Sb3 -0.00023 0.00043 0.00023
Sb4 0.00059 -0.00106 -0.00081

H24 moved by -0.00011 0.00222 0.01483
H1 -0.00020 -0.00288 0.00774
H2 0.00189 0.00154 -0.00051
H3 0.00145 0.00143 -0.00154
H4 -0.00015 0.00023 0.00071
H5 -0.00082 -0.00038 -0.00016
H6 0.00489 0.00666 0.00641
H7 0.00011 -0.00716 0.00076
H8 -0.00041 0.00174 -0.00847
H9 0.00012 -0.00106 -0.00030
H10 -0.00343 0.00167 -0.00098
H11 0.00065 -0.00098 0.00144
H12 0.00034 -0.00088 -0.00115
H13 0.00035 -0.00215 0.00826
H14 0.00101 -0.00056 -0.00070
H15 -0.00443 -0.00663 -0.00683
H16 0.00364 -0.00137 -0.00002
H17 -0.00051 0.00066 -0.00185
H18 -0.00039 0.00109 -0.00100
H19 -0.00074 -0.00065 -0.00097
H20 0.00011 -0.00030 0.00066
H21 0.00010 0.00010 0.00053
H22 -0.00015 -0.00031 -0.00104
H23 -0.00231 0.00178 -0.00042
H24 0.00109 -0.00108 -0.05234
H25 0.00104 0.00056 0.00061
H26 0.00062 -0.00054 -0.00044
H27 0.03895 0.06901 0.09851
H28 -0.00179 0.00146 -0.00104
H29 0.00002 -0.00199 0.00948
H30 0.00021 -0.00031 -0.00069
H31 0.00029 -0.00053 -0.00033
H32 0.00004 -0.00029 -0.00054
H33 -0.00018 0.00064 -0.00134
H34 0.00018 0.00169 -0.00993
H35 -0.00023 -0.00259 -0.00145
H36 -0.03914 -0.06987 -0.09908
H37 0.00012 0.00012 -0.00063
H38 0.00044 0.00011 -0.00093
H39 0.00002 0.00006 0.00037
H40 -0.00008 -0.00026 -0.00120
H41 -0.00002 0.00030 -0.00031
H42 -0.00098 -0.00027 0.00078
Sc1 0.00034 0.00300 0.00504
Sc2 -0.00032 0.00763 0.01043
Sc3 0.00109 0.00007 0.00105
Sc4 0.00222 0.00021 0.01049
Sc5 -0.00116 -0.00178 0.01044
Sc6 -0.00045 0.00206 0.00118
Sc7 0.00017 0.00008 0.00196
Sc8 -0.00130 0.00027 0.00121
Sc9 -0.00177 -0.00063 0.01190
Sc10 0.00015 0.00006 0.00377
Sb1 0.00045 0.00072 0.00208
Sb2 -0.00003 -0.00020 0.00042
Sb3 -0.00083 0.00041 0.00002
Sb4 -0.00025 0.00022 -0.00007

H24 moved by 0.00011 -0.00222 -0.01483
H1 -0.00044 0.00266 -0.00787
H2 -0.00217 -0.00167 0.00057
H3 -0.00168 -0.00132 0.00146
H4 -0.00002 0.00019 0.00079
H5 0.00047 0.00034 0.00049
H6 0.00493 0.00670 0.00645
H7 0.00007 0.00732 -0.00084
H8 -0.00039 0.00174 -0.00846
H9 0.00015 0.00086 0.00017
H10 -0.00353 0.00173 -0.00095
H11 0.00064 -0.00095 0.00141
H12 0.00025 0.00055 0.00116
H13 0.00033 -0.00215 0.00826
H14 0.00082 0.00085 -0.00099
H15 -0.00445 -0.00667 -0.00689
H16 0.00367 -0.00149 0.00012
H17 0.00018 -0.00078 0.00099
H18 -0.00037 0.00105 -0.00096
H19 -0.00048 0.00094 -0.00131
H20 0.00009 -0.00005 -0.00088
H21 -0.00014 0.00004 0.00055
H22 -0.00027 0.00048 0.00088
H23 0.00201 -0.00196 0.00032
H24 -0.00073 0.00229 0.05265
H25 0.00083 0.00054 0.00074
H26 -0.00059 0.00039 0.00049
H27 0.03900 0.06907 0.09866
H28 0.00147 -0.00149 0.00115
H29 0.00003 -0.00205 0.00946
H30 0.00023 0.00035 0.00060
H31 0.00032 -0.00055 -0.00032
H32 0.00003 -0.00029 -0.00057
H33 0.00037 -0.00038 0.00125
H34 0.00017 0.00171 -0.00992
H35 -0.00003 0.00257 0.00103
H36 -0.03918 -0.06994 -0.09926
H37 0.00010 0.00008 -0.00068
H38 -0.00049 -0.00022 0.00097
H39 0.00003 0.00010 0.00038
H40 0.00025 -0.00023 0.00080
H41 -0.00006 -0.00030 0.00048
H42 -0.00066 -0.00026 0.00079
Sc1 -0.00046 -0.00019 0.00153
Sc2 -0.00030 -0.00838 -0.01144
Sc3 -0.00131 0.00038 -0.00116
Sc4 -0.00151 -0.00012 -0.01029
Sc5 0.00046 0.00223 -0.01024
Sc6 0.00042 -0.00093 -0.00206
Sc7 0.00000 -0.00003 -0.00171
Sc8 0.00152 -0.00011 -0.00118
Sc9 0.00138 -0.00004 -0.01181
Sc10 -0.00051 0.00012 -0.00340
Sb1 -0.00071 -0.00176 -0.00153
Sb2 -0.00035 0.00029 -0.00015
Sb3 0.00066 -0.00090 0.00031
Sb4 -0.00001 -0.00035 -0.00003

H25 moved by 0.01499 0.00001 -0.00040
H1 -0.00030 0.00007 0.00058
H2 -0.00014 -0.00005 -0.00004
H3 -0.00014 -0.00004 -0.00006
H4 0.00036 0.00023 0.00095
H5 -0.00006 0.00074 0.00006
H6 0.00491 0.00673 0.00640
H7 0.00008 0.00004 0.00006
H8 -0.00037 0.00166 -0.00843
H9 0.00006 -0.00090 -0.00117
H10 -0.00349 0.00170 -0.00097
H11 0.00060 -0.00093 0.00138
H12 0.00029 -0.00014 0.00008
H13 0.00030 -0.00213 0.00826
H14 0.00091 0.00016 -0.00085
H15 -0.00447 -0.00671 -0.00687
H16 0.00366 -0.00143 0.00005
H17 -0.00022 -0.00006 -0.00040
H18 -0.00036 0.00106 -0.00097
H19 -0.00061 0.00016 -0.00112
H20 -0.00022 0.00084 0.00107
H21 -0.00005 0.00013 0.00076
H22 -0.00045 0.00004 0.00001
H23 -0.00018 -0.00003 -0.00008
H24 0.00012 0.00002 0.00012
H25 -0.33948 -0.22912 -0.00892
H26 0.00001 -0.00028 0.00018
H27 0.03903 0.06913 0.09888
H28 -0.00014 -0.00006 0.00001
H29 0.00005 -0.00216 0.00962
H30 0.00008 0.00014 0.00013
H31 0.00031 -0.00053 -0.00034
H32 0.00001 -0.00031 -0.00062
H33 0.00009 0.00013 -0.00002
H34 0.00031 0.00198 -0.01003
H35 -0.00013 0.00003 -0.00022
H36 -0.03923 -0.06991 -0.09947
H37 0.00011 0.00010 -0.00064
H38 0.00001 -0.00004 0.00005
H39 -0.00001 0.00012 0.00049
H40 0.00007 -0.00024 -0.00022
H41 -0.00045 -0.00008 0.00026
H42 0.33550 0.22857 -0.00048
Sc1 -0.00012 0.00139 0.00327
Sc2 -0.00014 0.00025 -0.00088
Sc3 0.00048 0.00054 0.01029
Sc4 0.00014 0.00005 -0.00001
Sc5 -0.00070 -0.00007 -0.00020
Sc6 0.00003 0.00051 -0.00047
Sc7 -0.00017 0.00020 0.00010
Sc8 0.00343 -0.00030 -0.00101
Sc9 0.00010 -0.00026 -0.00013
Sc10 0.00020 0.00013 0.00012
Sb1 -0.00019 -0.00054 0.00031
Sb2 0.00011 -0.00092 -0.00047
Sb3 -0.00003 -0.00022 0.00015
Sb4 0.00047 0.00057 0.00143

H25 moved by -0.01499 -0.00001 0.00040
H1 -0.00033 -0.00031 -0.00069
H2 -0.00011 -0.00002 0.00013
H3 -0.00011 0.00010 -0.00003
H4 -0.00058 0.00021 0.00055
H5 -0.00030 -0.00079 0.00027
H6 0.00491 0.00663 0.00646
H7 0.00010 0.00002 -0.00003
H8 -0.00044 0.00182 -0.00851
H9 0.00022 0.00068 0.00104
H10 -0.00347 0.00170 -0.00097
H11 0.00069 -0.00100 0.00147
H12 0.00030 -0.00019 -0.00007
H13 0.00038 -0.00217 0.00826
H14 0.00092 0.00014 -0.00084
H15 -0.00440 -0.00658 -0.00686
H16 0.00365 -0.00143 0.00005
H17 -0.00012 -0.00005 -0.00047
H18 -0.00039 0.00108 -0.00099
H19 -0.00062 0.00014 -0.00116
H20 0.00052 -0.00119 -0.00150
H21 0.00001 -0.00001 0.00032
H22 0.00005 0.00013 -0.00019
H23 -0.00015 -0.00011 0.00001
H24 0.00007 -0.00010 -0.00009
H25 0.32120 0.20630 0.01049
H26 0.00002 0.00013 -0.00012
H27 0.03892 0.06896 0.09829
H28 -0.00017 -0.00001 0.00009
H29 -0.00001 -0.00188 0.00932
H30 0.00034 -0.00011 -0.00024
H31 0.00029 -0.00054 -0.00031
H32 0.00006 -0.00027 -0.00050
H33 0.00011 0.00013 -0.00007
H34 0.00004 0.00141 -0.00983
H35 -0.00012 0.00000 -0.00020
H36 -0.03910 -0.06989 -0.09886
H37 0.00011 0.00010 -0.00067
H38 -0.00007 -0.00006 -0.00001
H39 0.00006 0.00005 0.00027
H40 0.00010 -0.00024 -0.00018
H41 0.00038 0.00006 -0.00007
H42 -0.31691 -0.20524 0.00242
Sc1 -0.00001 0.00142 0.00328
Sc2 -0.00046 0.00001 0.00057
Sc3 -0.00075 -0.00007 -0.01072
Sc4 0.00018 0.00016 0.00002
Sc5 0.00002 0.00060 0.00037
Sc6 -0.00005 0.00058 -0.00043
Sc7 0.00033 -0.00017 0.00016
Sc8 -0.00332 0.00049 0.00112
Sc9 0.00003 -0.00023 -0.00017
Sc10 -0.00057 0.00006 0.00029
Sb1 -0.00009 -0.00053 0.00020
Sb2 -0.00046 0.00104 0.00073
Sb3 -0.00013 -0.00026 0.00017
Sb4 -0.00076 -0.00070 -0.00155

H25 moved by 0.00352 0.01458 -0.00020
H1 -0.00029 0.00011 0.00032
H2 -0.00013 -0.00007 -0.00004
H3 -0.00014 0.00002 -0.00007
H4 0.00003 -0.00007 0.00083
H5 -0.00004 0.00061 -0.00004
H6 0.00492 0.00672 0.00644
H7 0.00008 0.00007 0.00005
H8 -0.00054 0.00189 -0.00834
H9 0.00003 -0.00104 -0.00131
H10 -0.00349 0.00171 -0.00097
H11 0.00063 -0.00091 0.00138
H12 0.00029 -0.00015 0.00010
H13 0.00025 -0.00195 0.00827
H14 0.00092 0.00017 -0.00084
H15 -0.00447 -0.00669 -0.00691
H16 0.00366 -0.00143 0.00005
H17 -0.00027 -0.00006 -0.00022
H18 -0.00038 0.00103 -0.00096
H19 -0.00062 0.00017 -0.00112
H20 -0.00084 0.00158 0.00054
H21 -0.00007 0.00049 0.00063
H22 -0.00056 0.00002 -0.00045
H23 -0.00018 -0.00004 -0.00006
H24 0.00011 0.00004 0.00004
H25 -0.29949 -0.19858 -0.00489
H26 -0.00004 -0.00022 -0.00002
H27 0.03903 0.06922 0.09885
H28 -0.00014 0.00000 0.00003
H29 -0.00007 -0.00221 0.00977
H30 0.00012 0.00006 0.00004
H31 0.00031 -0.00053 -0.00033
H32 0.00007 -0.00030 -0.00071
H33 0.00010 0.00016 -0.00010
H34 0.00041 0.00210 -0.01018
H35 -0.00012 0.00005 -0.00023
H36 -0.03920 -0.07002 -0.09936
H37 0.00011 0.00009 -0.00065
H38 0.00008 0.00000 0.00014
H39 0.00009 0.00021 0.00049
H40 0.00006 -0.00025 -0.00019
H41 -0.00128 0.00101 -0.00182
H42 0.29901 0.19354 -0.00115
Sc1 -0.00011 0.00140 0.00315
Sc2 0.00001 -0.00002 -0.00032
Sc3 -0.00036 0.00127 0.00742
Sc4 0.00013 0.00005 0.00001
Sc5 -0.00064 0.00021 0.00000
Sc6 0.00002 0.00053 -0.00053
Sc7 -0.00037 -0.00092 0.00065
Sc8 0.00262 0.00036 -0.00063
Sc9 0.00011 -0.00026 -0.00011
Sc10 0.00021 0.00045 0.00032
Sb1 -0.00014 -0.00055 0.00026
Sb2 0.00005 0.00021 0.00042
Sb3 -0.00006 -0.00024 0.00016
Sb4 0.00057 0.00092 0.00222

H25 moved by -0.00352 -0.01458 0.00020
H1 -0.00034 -0.00035 -0.00040
H2 -0.00013 -0.00001 0.00013
H3 -0.00011 0.00004 -0.00002
H4 -0.00020 0.00050 0.00067
H5 -0.00032 -0.00066 0.00038
H6 0.00490 0.00664 0.00642
H7 0.00010 -0.00001 -0.00001
H8 -0.00026 0.00158 -0.00860
H9 0.00025 0.00083 0.00119
H10 -0.00347 0.00170 -0.00097
H11 0.00066 -0.00102 0.00147
H12 0.00030 -0.00018 -0.00008
H13 0.00043 -0.00236 0.00825
H14 0.00092 0.00013 -0.00085
H15 -0.00440 -0.00660 -0.00681
H16 0.00365 -0.00143 0.00004
H17 -0.00006 -0.00005 -0.00066
H18 -0.00038 0.00111 -0.00100
H19 -0.00061 0.00013 -0.00116
H20 0.00113 -0.00201 -0.00085
H21 0.00002 -0.00037 0.00046
H22 0.00015 0.00015 0.00029
H23 -0.00015 -0.00010 -0.00001
H24 0.00007 -0.00012 -0.00001
H25 0.27854 0.19596 0.00645
H26 0.00007 0.00007 0.00008
H27 0.03892 0.06886 0.09832
H28 -0.00017 -0.00007 0.00008
H29 0.00012 -0.00182 0.00915
H30 0.00030 -0.00003 -0.00014
H31 0.00030 -0.00055 -0.00031
H32 0.00001 -0.00027 -0.00041
H33 0.00009 0.00010 0.00000
H34 -0.00007 0.00128 -0.00967
H35 -0.00013 -0.00001 -0.00019
H36 -0.03913 -0.06978 -0.09897
H37 0.00011 0.00010 -0.00066
H38 -0.00014 -0.00010 -0.00010
H39 -0.00004 -0.00004 0.00027
H40 0.00011 -0.00023 -0.00021
H41 0.00122 -0.00102 0.00201
H42 -0.27788 -0.19023 0.00286
Sc1 -0.00001 0.00140 0.00340
Sc2 -0.00061 0.00030 -0.00001
Sc3 0.00012 -0.00087 -0.00773
Sc4 0.00019 0.00016 -0.00001
Sc5 -0.00005 0.00030 0.00016
Sc6 -0.00004 0.00056 -0.00037
Sc7 0.00053 0.00097 -0.00039
Sc8 -0.00247 -0.00021 0.00072
Sc9 0.00003 -0.00023 -0.00019
Sc10 -0.00057 -0.00027 0.00008
Sb1 -0.00013 -0.00052 0.00025
Sb2 -0.00042 -0.00011 -0.00017
Sb3 -0.00009 -0.00024 0.00017
Sb4 -0.00084 -0.00103 -0.00234

H25 moved by -0.00011 0.00222 0.01483
H1 -0.00032 -0.00029 -0.00064
H2 -0.00014 -0.00005 0.00011
H3 -0.00013 0.00006 -0.00002
H4 -0.00031 0.00017 0.00032
H5 -0.00023 -0.00024 0.00028
H6 0.00486 0.00672 0.00644
H7 0.00009 0.00005 0.00001
H8 -0.00044 0.00181 -0.00837
H9 0.00010 0.00054 0.00066
H10 -0.00348 0.00170 -0.00096
H11 0.00061 -0.00095 0.00139
H12 0.00031 -0.00019 -0.00003
H13 0.00029 -0.00203 0.00824
H14 0.00092 0.00014 -0.00083
H15 -0.00440 -0.00669 -0.00688
H16 0.00366 -0.00143 0.00004
H17 -0.00021 -0.00012 -0.00048
H18 -0.00037 0.00107 -0.00097
H19 -0.00061 0.00014 -0.00114
H20 0.00312 -0.00006 -0.00200
H21 0.00035 0.00005 0.00076
H22 0.00000 0.00010 -0.00020
H23 -0.00014 -0.00010 -0.00001
H24 0.00008 -0.00003 -0.00005
H25 -0.03539 -0.02113 -0.02552
H26 0.00006 0.00007 -0.00011
H27 0.03915 0.06921 0.09871
H28 -0.00017 0.00002 0.00010
H29 0.00001 -0.00200 0.00985
H30 0.00029 -0.00012 -0.00026
H31 0.00030 -0.00055 -0.00031
H32 -0.00010 -0.00020 -0.00010
H33 0.00009 0.00008 -0.00002
H34 0.00016 0.00161 -0.01024
H35 -0.00012 0.00001 -0.00018
H36 -0.03942 -0.06994 -0.09865
H37 0.00011 0.00012 -0.00065
H38 0.00003 -0.00013 0.00005
H39 -0.00011 -0.00033 0.00025
H40 0.00009 -0.00024 -0.00019
H41 0.00032 -0.00033 0.00067
H42 0.02695 0.01664 0.01362
Sc1 -0.00006 0.00138 0.00324
Sc2 0.00011 -0.00011 0.00013
Sc3 0.00659 0.00271 0.01094
Sc4 0.00020 0.00013 -0.00005
Sc5 -0.00019 0.00058 0.00034
Sc6 -0.00002 0.00055 -0.00048
Sc7 -0.00038 -0.00006 0.00005
Sc8 -0.00178 0.00058 0.00154
Sc9 0.00002 -0.00024 -0.00019
Sc10 -0.00044 0.00038 0.00002
Sb1 -0.00013 -0.00053 0.00028
Sb2 -0.00031 0.00062 0.00022
Sb3 -0.00009 -0.00024 0.00016
Sb4 0.00065 0.00111 0.00109

H25 moved by 0.00011 -0.00222 -0.01483
H1 -0.00032 0.00005 0.00057
H2 -0.00011 -0.00002 -0.00002
H3 -0.00012 0.00000 -0.00007
H4 0.00015 0.00026 0.00118
H5 -0.00012 0.00018 0.00007
H6 0.00496 0.00664 0.00642
H7 0.00009 0.00002 0.00004
H8 -0.00037 0.00167 -0.00856
H9 0.00017 -0.00074 -0.00078
H10 -0.00348 0.00170 -0.00097
H11 0.00068 -0.00097 0.00146
H12 0.00028 -0.00013 0.00005
H13 0.00040 -0.00227 0.00827
H14 0.00092 0.00017 -0.00086
H15 -0.00448 -0.00660 -0.00684
H16 0.00365 -0.00143 0.00006
H17 -0.00012 0.00001 -0.00039
H18 -0.00039 0.00108 -0.00099
H19 -0.00062 0.00017 -0.00114
H20 -0.00279 -0.00027 0.00175
H21 -0.00040 0.00008 0.00033
H22 -0.00040 0.00007 0.00003
H23 -0.00018 -0.00003 -0.00005
H24 0.00010 -0.00006 0.00009
H25 0.04434 0.02732 0.02711
H26 -0.00003 -0.00022 0.00017
H27 0.03880 0.06886 0.09846
H28 -0.00014 -0.00009 0.00001
H29 0.00003 -0.00204 0.00908
H30 0.00014 0.00016 0.00016
H31 0.00031 -0.00052 -0.00033
H32 0.00017 -0.00037 -0.00101
H33 0.00011 0.00018 -0.00007
H34 0.00020 0.00179 -0.00961
H35 -0.00013 0.00003 -0.00023
H36 -0.03889 -0.06986 -0.09971
H37 0.00010 0.00008 -0.00066
H38 -0.00008 0.00003 -0.00001
H39 0.00016 0.00049 0.00050
H40 0.00008 -0.00024 -0.00021
H41 -0.00039 0.00033 -0.00050
H42 -0.03601 -0.02233 -0.01333
Sc1 -0.00007 0.00143 0.00330
Sc2 -0.00071 0.00039 -0.00047
Sc3 -0.00659 -0.00224 -0.00992
Sc4 0.00012 0.00008 0.00005
Sc5 -0.00050 -0.00007 -0.00019
Sc6 0.00000 0.00053 -0.00043
Sc7 0.00054 0.00009 0.00019
Sc8 0.00197 -0.00042 -0.00145
Sc9 0.00012 -0.00025 -0.00012
Sc10 0.00008 -0.00019 0.00036
Sb1 -0.00014 -0.00054 0.00023
Sb2 -0.00005 -0.00051 0.00005
Sb3 -0.00006 -0.00024 0.00017
Sb4 -0.00092 -0.00123 -0.00121

H26 moved by 0.01499 0.00001 -0.00040
H1 0.00569 0.00814 -0.00096
H2 -0.00005 -0.00029 0.00001
H3 -0.00043 0.00010 -0.00117
H4 -0.00002 0.00015 0.00081
H5 0.00377 0.00026 -0.00125
H6 0.00491 0.00668 0.00643
H7 -0.00014 -0.00001 0.00049
H8 -0.00037 0.00170 -0.00847
H9 0.00132 0.00016 -0.00004
H10 -0.00349 0.00170 -0.00097
H11 0.00064 -0.00096 0.00143
H12 0.00013 -0.00003 0.00032
H13 0.00033 -0.00211 0.00828
H14 0.00095 0.00015 -0.00084
H15 -0.00444 -0.00664 -0.00686
H16 0.00365 -0.00143 0.00005
H17 0.00001 -0.00131 0.00026
H18 -0.00038 0.00107 -0.00099
H19 -0.00067 0.00021 -0.00108
H20 0.00010 0.00142 -0.00023
H21 0.00000 0.00011 0.00050
H22 0.00359 -0.00291 0.00034
H23 -0.00042 0.00019 0.00005
H24 -0.00014 0.00076 0.00053
H25 0.00093 0.00050 0.00073
H26 -0.09803 -0.00695 -0.00567
H27 0.03897 0.06904 0.09858
H28 0.00505 -0.00006 -0.00187
H29 0.00005 -0.00203 0.00944
H30 0.00055 -0.00053 -0.00006
H31 0.00030 -0.00054 -0.00032
H32 0.00004 -0.00029 -0.00057
H33 -0.00001 0.00013 -0.00023
H34 0.00016 0.00171 -0.00991
H35 -0.00006 -0.00003 -0.00030
H36 -0.03916 -0.06990 -0.09916
H37 0.00011 0.00010 -0.00065
H38 -0.00006 0.00161 -0.00095
H39 0.00003 0.00008 0.00039
H40 0.00014 -0.00022 -0.00050
H41 0.00242 -0.00249 0.00180
H42 -0.00076 -0.00024 0.00073
Sc1 -0.00035 0.00155 0.00287
Sc2 0.02210 -0.01377 0.01789
Sc3 -0.00028 0.00102 0.00060
Sc4 0.00028 0.00051 0.00028
Sc5 0.00142 -0.00052 -0.00105
Sc6 0.00019 0.00046 -0.00026
Sc7 0.04039 0.01514 -0.01125
Sc8 0.01282 -0.00063 0.00157
Sc9 0.00070 -0.00008 -0.00035
Sc10 -0.00099 0.00076 0.00141
Sb1 -0.00023 -0.00055 0.00038
Sb2 -0.00235 -0.00100 -0.00084
Sb3 -0.00011 -0.00028 0.00007
Sb4 0.00126 0.00034 0.00054

H26 moved by -0.01499 -0.00001 0.00040
H1 -0.00632 -0.00832 0.00093
H2 -0.00020 0.00021 0.00008
H3 0.00019 0.00005 0.00084
H4 -0.00014 0.00027 0.00069
H5 -0.00416 -0.00028 0.00157
H6 0.00491 0.00668 0.00643
H7 0.00030 0.00008 -0.00044
H8 -0.00043 0.00178 -0.00847
H9 -0.00104 -0.00039 -0.00010
H10 -0.00347 0.00170 -0.00097
H11 0.00065 -0.00096 0.00142
H12 0.00047 -0.00029 -0.00030
H13 0.00035 -0.00219 0.00824
H14 0.00088 0.00015 -0.00085
H15 -0.00444 -0.00665 -0.00686
H16 0.00366 -0.00143 0.00004
H17 -0.00035 0.00117 -0.00112
H18 -0.00038 0.00107 -0.00098
H19 -0.00056 0.00010 -0.00120
H20 0.00006 -0.00174 -0.00001
H21 -0.00006 0.00004 0.00060
H22 -0.00401 0.00308 -0.00051
H23 0.00009 -0.00032 -0.00011
H24 0.00031 -0.00081 -0.00048
H25 0.00094 0.00060 0.00062
H26 0.09945 0.00952 0.00312
H27 0.03898 0.06905 0.09859
H28 -0.00537 0.00002 0.00201
H29 0.00000 -0.00201 0.00950
H30 -0.00012 0.00052 -0.00008
H31 0.00030 -0.00054 -0.00033
H32 0.00004 -0.00029 -0.00054
H33 0.00021 0.00014 0.00014
H34 0.00020 0.00169 -0.00994
H35 -0.00019 0.00006 -0.00012
H36 -0.03917 -0.06991 -0.09918
H37 0.00011 0.00010 -0.00066
H38 0.00002 -0.00175 0.00100
H39 0.00002 0.00008 0.00036
H40 0.00003 -0.00026 0.00009
H41 -0.00250 0.00250 -0.00166
H42 -0.00089 -0.00029 0.00083
Sc1 0.00022 0.00126 0.00366
Sc2 -0.02110 0.01308 -0.01690
Sc3 0.00005 -0.00052 -0.00069
Sc4 0.00004 -0.00030 -0.00029
Sc5 -0.00208 0.00104 0.00123
Sc6 -0.00021 0.00062 -0.00065
Sc7 -0.04319 -0.01667 0.01265
Sc8 -0.01253 0.00018 -0.00115
Sc9 -0.00055 -0.00039 0.00004
Sc10 0.00061 -0.00055 -0.00099
Sb1 -0.00005 -0.00052 0.00014
Sb2 0.00196 0.00123 0.00115
Sb3 -0.00003 -0.00020 0.00026
Sb4 -0.00150 -0.00052 -0.00067

H26 moved by 0.00352 0.01458 -0.00020
H1 0.00551 0.00635 -0.00079
H2 -0.00013 -0.00018 0.00020
H3 -0.00012 -0.00099 -0.00372
H4 -0.00059 0.00076 0.00039
H5 0.00061 -0.00149 0.00096
H6 0.00493 0.00670 0.00645
H7 0.00008 -0.00003 -0.00021
H8 -0.00039 0.00175 -0.00848
H9 0.00051 0.00058 0.00058
H10 -0.00349 0.00170 -0.00095
H11 0.00064 -0.00095 0.00141
H12 0.00033 0.00015 0.00064
H13 0.00033 -0.00214 0.00827
H14 0.00089 0.00042 -0.00087
H15 -0.00446 -0.00667 -0.00689
H16 0.00366 -0.00145 0.00006
H17 -0.00016 0.00053 -0.00021
H18 -0.00037 0.00106 -0.00097
H19 -0.00059 0.00046 -0.00114
H20 0.00220 -0.00076 -0.00023
H21 0.00034 -0.00045 0.00000
H22 -0.00367 0.00141 0.00039
H23 -0.00016 -0.00003 0.00038
H24 0.00007 -0.00026 -0.00026
H25 0.00073 0.00044 0.00085
H26 -0.02892 -0.09449 0.04948
H27 0.03898 0.06906 0.09861
H28 -0.00076 -0.00208 -0.00243
H29 0.00003 -0.00205 0.00947
H30 0.00029 0.00088 0.00232
H31 0.00030 -0.00053 -0.00032
H32 0.00003 -0.00028 -0.00060
H33 -0.00002 -0.00039 -0.00016
H34 0.00016 0.00173 -0.00990
H35 -0.00011 -0.00010 -0.00039
H36 -0.03917 -0.06992 -0.09920
H37 0.00011 0.00008 -0.00066
H38 0.00035 0.00167 -0.00035
H39 0.00002 0.00010 0.00042
H40 0.00006 -0.00005 0.00019
H41 -0.00023 -0.00143 0.00192
H42 -0.00064 -0.00014 0.00077
Sc1 -0.00020 0.00114 0.00304
Sc2 -0.00378 0.00729 -0.00722
Sc3 -0.00069 0.00220 0.00075
Sc4 -0.00002 0.00093 0.00081
Sc5 0.00025 -0.00059 -0.00229
Sc6 0.00009 0.00011 -0.00065
Sc7 0.02662 0.01932 -0.01261
Sc8 -0.00081 0.05016 -0.03121
Sc9 0.00021 0.00036 0.00066
Sc10 -0.00047 -0.00055 -0.00181
Sb1 -0.00011 -0.00066 0.00039
Sb2 0.00177 0.01040 0.00331
Sb3 -0.00012 -0.00045 0.00008
Sb4 0.00009 0.00134 0.00170

H26 moved by -0.00352 -0.01458 0.00020
H1 -0.00611 -0.00656 0.00070
H2 -0.00012 0.00011 -0.00011
H3 -0.00013 0.00111 0.00359
H4 0.00040 -0.00032 0.00110
H5 -0.00098 0.00147 -0.00062
H6 0.00489 0.00666 0.00641
H7 0.00010 0.00009 0.00024
H8 -0.00041 0.00173 -0.00846
H9 -0.00023 -0.00079 -0.00072
H10 -0.00347 0.00170 -0.00098
H11 0.00065 -0.00098 0.00143
H12 0.00027 -0.00047 -0.00063
H13 0.00035 -0.00216 0.00825
H14 0.00094 -0.00011 -0.00082
H15 -0.00442 -0.00662 -0.00684
H16 0.00364 -0.00141 0.00004
H17 -0.00018 -0.00063 -0.00068
H18 -0.00039 0.00109 -0.00099
H19 -0.00065 -0.00016 -0.00115
H20 -0.00198 0.00034 0.00002
H21 -0.00037 0.00056 0.00107
H22 0.00331 -0.00126 -0.00057
H23 -0.00016 -0.00010 -0.00044
H24 0.00012 0.00017 0.00029
H25 0.00113 0.00066 0.00051
H26 0.03063 0.09186 -0.04766
H27 0.03897 0.06903 0.09856
H28 0.00042 0.00201 0.00257
H29 0.00001 -0.00199 0.00947
H30 0.00014 -0.00082 -0.00241
H31 0.00031 -0.00055 -0.00033
H32 0.00004 -0.00030 -0.00050
H33 0.00022 0.00065 0.00008
H34 0.00019 0.00167 -0.00995
H35 -0.00014 0.00013 -0.00003
H36 -0.03916 -0.06989 -0.09914
H37 0.00011 0.00011 -0.00065
H38 -0.00041 -0.00179 0.00040
H39 0.00003 0.00006 0.00034
H40 0.00011 -0.00043 -0.00059
H41 0.00020 0.00137 -0.00171
H42 -0.00100 -0.00038 0.00080
Sc1 0.00007 0.00167 0.00351
Sc2 0.00312 -0.00682 0.00677
Sc3 0.00050 -0.00177 -0.00080
Sc4 0.00035 -0.00072 -0.00082
Sc5 -0.00096 0.00110 0.00248
Sc6 -0.00011 0.00098 -0.00026
Sc7 -0.02781 -0.01956 0.01336
Sc8 0.00065 -0.04740 0.02920
Sc9 -0.00008 -0.00084 -0.00096
Sc10 0.00013 0.00073 0.00221
Sb1 -0.00017 -0.00041 0.00011
Sb2 -0.00214 -0.01037 -0.00312
Sb3 -0.00003 -0.00003 0.00025
Sb4 -0.00038 -0.00142 -0.00180

H26 moved by -0.00011 0.00222 0.01483
H1 0.00134 0.00126 -0.00191
H2 -0.00013 -0.00003 -0.00041
H3 -0.00052 -0.00427 0.00968
H4 0.00013 -0.00012 0.00082
H5 0.00084 0.00102 -0.00129
H6 0.00489 0.00666 0.00640
H7 0.00061 0.00024 0.00060
H8 -0.00041 0.00171 -0.00848
H9 0.00005 -0.00034 -0.00080
H10 -0.00346 0.00170 -0.00099
H11 0.00065 -0.00097 0.00144
H12 0.00016 -0.00076 -0.00026
H13 0.00036 -0.00211 0.00828
H14 0.00097 -0.00002 -0.00083
H15 -0.00442 -0.00662 -0.00684
H16 0.00363 -0.00140 0.00003
H17 -0.00011 -0.00073 -0.00057
H18 -0.00039 0.00109 -0.00100
H19 -0.00064 -0.00021 -0.00109
H20 -0.00139 -0.00123 0.00037
H21 -0.00035 0.00019 0.00070
H22 -0.00275 0.00180 -0.00112
H23 -0.00018 0.00010 -0.00050
H24 0.00014 0.00027 -0.00057
H25 0.00105 0.00045 0.00058
H26 -0.00648 0.03608 -0.05359
H27 0.03897 0.06902 0.09855
H28 0.00203 0.00100 0.00049
H29 0.00001 -0.00198 0.00949
H30 0.00026 -0.00023 -0.00265
H31 0.00031 -0.00055 -0.00032
H32 0.00004 -0.00030 -0.00051
H33 0.00041 0.00040 -0.00068
H34 0.00019 0.00167 -0.00994
H35 -0.00038 0.00034 0.00020
H36 -0.03916 -0.06988 -0.09914
H37 0.00011 0.00012 -0.00065
H38 -0.00023 -0.00071 -0.00034
H39 0.00002 0.00007 0.00034
H40 0.00007 -0.00033 -0.00055
H41 0.00360 -0.00143 0.00069
H42 -0.00090 -0.00020 0.00085
Sc1 -0.00019 0.00183 0.00356
Sc2 0.00742 -0.00902 0.01299
Sc3 0.00126 0.00085 0.00164
Sc4 0.00046 -0.00077 -0.00010
Sc5 0.00041 0.00185 0.00319
Sc6 0.00013 0.00084 -0.00019
Sc7 -0.01038 -0.00572 0.01168
Sc8 0.00200 -0.02470 0.02034
Sc9 0.00006 -0.00179 0.00017
Sc10 -0.00098 0.00097 0.00199
Sb1 0.00001 -0.00052 0.00011
Sb2 -0.00049 0.00746 0.00098
Sb3 -0.00020 -0.00007 0.00013
Sb4 0.00153 -0.00196 -0.00101

H26 moved by 0.00011 -0.00222 -0.01483
H1 -0.00202 -0.00159 0.00185
H2 -0.00012 -0.00004 0.00050
H3 0.00025 0.00422 -0.00965
H4 -0.00031 0.00055 0.00068
H5 -0.00117 -0.00107 0.00163
H6 0.00493 0.00670 0.00646
H7 -0.00043 -0.00017 -0.00054
H8 -0.00039 0.00177 -0.00845
H9 0.00024 0.00011 0.00066
H10 -0.00350 0.00171 -0.00095
H11 0.00064 -0.00095 0.00141
H12 0.00043 0.00043 0.00028
H13 0.00032 -0.00219 0.00824
H14 0.00086 0.00032 -0.00086
H15 -0.00446 -0.00667 -0.00689
H16 0.00367 -0.00145 0.00006
H17 -0.00023 0.00062 -0.00030
H18 -0.00037 0.00105 -0.00096
H19 -0.00060 0.00051 -0.00119
H20 0.00160 0.00090 -0.00060
H21 0.00031 -0.00004 0.00038
H22 0.00240 -0.00169 0.00095
H23 -0.00015 -0.00023 0.00043
H24 0.00004 -0.00036 0.00060
H25 0.00082 0.00065 0.00077
H26 0.00609 -0.03645 0.05367
H27 0.03899 0.06906 0.09862
H28 -0.00233 -0.00107 -0.00040
H29 0.00003 -0.00206 0.00944
H30 0.00016 0.00032 0.00255
H31 0.00030 -0.00053 -0.00032
H32 0.00003 -0.00028 -0.00060
H33 -0.00022 -0.00015 0.00056
H34 0.00017 0.00173 -0.00991
H35 0.00013 -0.00030 -0.00061
H36 -0.03917 -0.06992 -0.09920
H37 0.00011 0.00008 -0.00066
H38 0.00017 0.00063 0.00037
H39 0.00002 0.00009 0.00041
H40 0.00010 -0.00015 0.00014
H41 -0.00371 0.00147 -0.00053
H42 -0.00074 -0.00032 0.00071
Sc1 0.00006 0.00098 0.00299
Sc2 -0.00759 0.00903 -0.01335
Sc3 -0.00151 -0.00042 -0.00172
Sc4 -0.00015 0.00097 0.00011
Sc5 -0.00110 -0.00132 -0.00304
Sc6 -0.00014 0.00025 -0.00071
Sc7 0.01056 0.00572 -0.01160
Sc8 -0.00180 0.02552 -0.02027
Sc9 0.00009 0.00129 -0.00041
Sc10 0.00062 -0.00076 -0.00158
Sb1 -0.00029 -0.00055 0.00040
Sb2 0.00013 -0.00739 -0.00068
Sb3 0.00005 -0.00041 0.00019
Sb4 -0.00179 0.00184 0.00090

H27 moved by 0.01499 0.00001 -0.00040
H1 -0.00031 -0.00012 -0.00006
H2 -0.00005 -0.00003 0.00003
H3 -0.00014 0.00003 -0.00005
H4 -0.00016 0.00023 0.00081
H5 -0.00018 -0.00001 0.00016
H6 0.00536 0.00682 0.00656
H7 0.00009 0.00005 0.00000
H8 -0.00036 0.00163 -0.00856
H9 0.00014 -0.00012 -0.00009
H10 -0.00353 0.00168 -0.00098
H11 0.00058 -0.00087 0.00141
H12 0.00029 -0.00014 -0.00001
H13 0.00045 -0.00214 0.00855
H14 0.00091 0.00014 -0.00083
H15 -0.00437 -0.00672 -0.00700
H16 0.00368 -0.00144 0.00002
H17 -0.00015 -0.00005 -0.00044
H18 -0.00034 0.00101 -0.00096
H19 -0.00061 0.00016 -0.00114
H20 0.00012 -0.00020 -0.00015
H21 -0.00002 0.00006 0.00050
H22 -0.00021 0.00008 -0.00010
H23 -0.00020 -0.00007 -0.00003
H24 0.00008 -0.00005 0.00000
H25 0.00098 0.00059 0.00084
H26 0.00001 -0.00007 0.00002
H27 -0.00738 -0.01348 -0.01405
H28 -0.00016 -0.00004 0.00003
H29 0.00011 -0.00192 0.00899
H30 0.00022 0.00001 -0.00006
H31 0.00036 -0.00017 -0.00049
H32 0.00006 -0.00025 -0.00063
H33 0.00011 0.00015 -0.00003
H34 0.00038 0.00191 -0.00994
H35 -0.00012 0.00000 -0.00018
H36 0.00627 0.01216 0.01419
H37 0.00004 0.00001 -0.00064
H38 -0.00003 -0.00005 0.00001
H39 0.00005 0.00006 0.00049
H40 0.00009 -0.00026 -0.00020
H41 -0.00005 0.00001 0.00008
H42 -0.00084 -0.00030 0.00053
Sc1 -0.00015 0.00138 0.00320
Sc2 -0.00030 0.00014 -0.00014
Sc3 -0.00010 0.00023 0.00014
Sc4 0.00000 0.00011 -0.00004
Sc5 -0.00036 0.00021 0.00020
Sc6 0.00010 0.00054 -0.00041
Sc7 0.00008 0.00000 0.00014
Sc8 0.00009 0.00008 0.00006
Sc9 0.00028 -0.00024 -0.00015
Sc10 -0.00018 0.00013 0.00018
Sb1 -0.00021 -0.00062 -0.00008
Sb2 -0.00020 0.00004 0.00012
Sb3 -0.00010 -0.00022 0.00022
Sb4 -0.00012 -0.00008 -0.00006

H27 moved by -0.01499 -0.00001 0.00040
H1 -0.00032 -0.00011 -0.00001
H2 -0.00021 -0.00005 0.00006
H3 -0.00012 0.00003 -0.00003
H4 -0.00001 0.00020 0.00069
H5 -0.00018 -0.00003 0.00018
H6 0.00447 0.00654 0.00629
H7 0.00009 0.00002 0.00004
H8 -0.00044 0.00184 -0.00838
H9 0.00014 -0.00010 -0.00005
H10 -0.00343 0.00173 -0.00095
H11 0.00071 -0.00105 0.00144
H12 0.00030 -0.00018 0.00003
H13 0.00023 -0.00216 0.00797
H14 0.00092 0.00016 -0.00086
H15 -0.00451 -0.00656 -0.00672
H16 0.00362 -0.00142 0.00007
H17 -0.00019 -0.00005 -0.00043
H18 -0.00042 0.00114 -0.00101
H19 -0.00062 0.00015 -0.00114
H20 0.00008 -0.00016 -0.00007
H21 -0.00003 0.00008 0.00058
H22 -0.00020 0.00009 -0.00007
H23 -0.00012 -0.00006 -0.00003
H24 0.00010 -0.00003 0.00004
H25 0.00088 0.00051 0.00051
H26 0.00002 -0.00008 0.00004
H27 0.09246 0.15359 0.21382
H28 -0.00015 -0.00003 0.00007
H29 -0.00006 -0.00212 0.00996
H30 0.00020 0.00002 -0.00004
H31 0.00024 -0.00091 -0.00015
H32 0.00001 -0.00032 -0.00048
H33 0.00008 0.00011 -0.00006
H34 -0.00003 0.00148 -0.00990
H35 -0.00013 0.00003 -0.00024
H36 -0.09171 -0.15400 -0.21517
H37 0.00018 0.00019 -0.00067
H38 -0.00003 -0.00005 0.00003
H39 0.00000 0.00010 0.00027
H40 0.00008 -0.00022 -0.00020
H41 -0.00003 -0.00001 0.00009
H42 -0.00080 -0.00022 0.00103
Sc1 0.00002 0.00143 0.00335
Sc2 -0.00030 0.00014 -0.00021
Sc3 -0.00014 0.00021 -0.00020
Sc4 0.00031 0.00011 0.00005
Sc5 -0.00033 0.00030 -0.00005
Sc6 -0.00012 0.00054 -0.00049
Sc7 0.00008 0.00003 0.00011
Sc8 0.00014 0.00007 0.00002
Sc9 -0.00014 -0.00025 -0.00016
Sc10 -0.00018 0.00006 0.00020
Sb1 -0.00007 -0.00044 0.00061
Sb2 -0.00016 0.00005 0.00014
Sb3 -0.00006 -0.00026 0.00011
Sb4 -0.00015 -0.00004 -0.00005

H27 moved by 0.00352 0.01458 -0.00020
H1 -0.00031 -0.00012 -0.00009
H2 -0.00005 -0.00002 -0.00003
H3 -0.00013 0.00002 -0.00008
H4 -0.00012 0.00025 0.00081
H5 -0.00017 0.00000 0.00014
H6 0.00520 0.00670 0.00642
H7 0.00009 0.00005 0.00000
H8 -0.00061 0.00193 -0.00859
H9 0.00014 -0.00013 -0.00013
H10 -0.00355 0.00174 -0.00105
H11 0.00065 -0.00095 0.00137
H12 0.00029 -0.00013 -0.00004
H13 0.00042 -0.00222 0.00808
H14 0.00092 0.00015 -0.00081
H15 -0.00458 -0.00661 -0.00685
H16 0.00365 -0.00139 0.00009
H17 -0.00015 -0.00004 -0.00047
H18 -0.00038 0.00101 -0.00094
H19 -0.00061 0.00015 -0.00112
H20 0.00010 -0.00022 -0.00019
H21 -0.00002 0.00008 0.00051
H22 -0.00021 0.00007 -0.00014
H23 -0.00021 -0.00006 -0.00009
H24 0.00009 -0.00005 -0.00002
H25 0.00103 0.00072 0.00086
H26 0.00001 -0.00006 0.00000
H27 -0.06037 -0.10903 -0.14810
H28 -0.00016 -0.00004 0.00001
H29 0.00015 -0.00199 0.00889
H30 0.00021 0.00000 -0.00010
H31 0.00061 0.00045 -0.00092
H32 0.00015 -0.00045 -0.00073
H33 0.00011 0.00014 -0.00005
H34 0.00046 0.00201 -0.01000
H35 -0.00012 0.00001 -0.00020
H36 0.05955 0.10650 0.14928
H37 0.00009 -0.00010 -0.00071
H38 -0.00003 -0.00004 -0.00002
H39 -0.00002 0.00028 0.00065
H40 0.00009 -0.00025 -0.00023
H41 -0.00004 0.00001 0.00000
H42 -0.00093 -0.00033 0.00058
Sc1 -0.00013 0.00132 0.00311
Sc2 -0.00030 0.00013 -0.00005
Sc3 -0.00011 0.00028 0.00018
Sc4 0.00007 0.00023 0.00006
Sc5 -0.00036 0.00024 0.00029
Sc6 0.00008 0.00046 -0.00054
Sc7 0.00008 -0.00002 0.00023
Sc8 0.00012 0.00012 0.00019
Sc9 0.00018 -0.00014 -0.00010
Sc10 -0.00017 0.00013 0.00032
Sb1 -0.00013 -0.00052 0.00006
Sb2 -0.00020 0.00003 0.00009
Sb3 -0.00020 -0.00021 0.00026
Sb4 -0.00012 -0.00008 -0.00009

H27 moved by -0.00352 -0.01458 0.00020
H1 -0.00032 -0.00011 0.00002
H2 -0.00020 -0.00005 0.00013
H3 -0.00012 0.00003 -0.00001
H4 -0.00006 0.00018 0.00069
H5 -0.00018 -0.00004 0.00020
H6 0.00462 0.00666 0.00645
H7 0.00009 0.00002 0.00005
H8 -0.00019 0.00154 -0.00835
H9 0.00014 -0.00009 0.00000
H10 -0.00341 0.00166 -0.00089
H11 0.00064 -0.00098 0.00148
H12 0.00031 -0.00020 0.00007
H13 0.00026 -0.00207 0.00844
H14 0.00091 0.00016 -0.00088
H15 -0.00429 -0.00668 -0.00687
H16 0.00366 -0.00147 0.00001
H17 -0.00018 -0.00007 -0.00040
H18 -0.00038 0.00114 -0.00102
H19 -0.00062 0.00015 -0.00116
H20 0.00009 -0.00013 -0.00003
H21 -0.00003 0.00006 0.00058
H22 -0.00020 0.00009 -0.00003
H23 -0.00012 -0.00007 0.00002
H24 0.00010 -0.00003 0.00006
H25 0.00084 0.00038 0.00049
H26 0.00002 -0.00009 0.00006
H27 0.13529 0.24855 0.33018
H28 -0.00015 -0.00004 0.00009
H29 -0.00011 -0.00204 0.01006
H30 0.00021 0.00004 0.00000
H31 0.00000 -0.00152 0.00026
H32 -0.00008 -0.00012 -0.00037
H33 0.00009 0.00012 -0.00004
H34 -0.00012 0.00138 -0.00984
H35 -0.00013 0.00002 -0.00022
H36 -0.13485 -0.24774 -0.33257
H37 0.00012 0.00030 -0.00060
H38 -0.00002 -0.00006 0.00006
H39 0.00007 -0.00012 0.00010
H40 0.00007 -0.00023 -0.00017
H41 -0.00003 -0.00001 0.00017
H42 -0.00071 -0.00020 0.00098
Sc1 0.00001 0.00148 0.00343
Sc2 -0.00030 0.00015 -0.00030
Sc3 -0.00013 0.00016 -0.00025
Sc4 0.00026 -0.00002 -0.00006
Sc5 -0.00033 0.00027 -0.00015
Sc6 -0.00010 0.00062 -0.00036
Sc7 0.00008 0.00005 0.00002
Sc8 0.00012 0.00003 -0.00011
Sc9 -0.00005 -0.00035 -0.00021
Sc10 -0.00019 0.00005 0.00007
Sb1 -0.00014 -0.00055 0.00049
Sb2 -0.00016 0.00007 0.00017
Sb3 0.00005 -0.00028 0.00006
Sb4 -0.00015 -0.00004 -0.00002

H27 moved by -0.00011 0.00222 0.01483
H1 -0.00031 -0.00012 -0.00010
H2 -0.00003 -0.00001 -0.00004
H3 -0.00013 0.00000 -0.00012
H4 -0.00009 0.00025 0.00079
H5 -0.00017 0.00001 0.00013
H6 0.00517 0.00663 0.00631
H7 0.00009 0.00000 -0.00004
H8 -0.00046 0.00178 -0.00870
H9 0.00014 -0.00012 -0.00013
H10 -0.00357 0.00171 -0.00106
H11 0.00059 -0.00087 0.00150
H12 0.00030 -0.00011 -0.00003
H13 0.00052 -0.00231 0.00855
H14 0.00088 0.00010 -0.00073
H15 -0.00465 -0.00658 -0.00671
H16 0.00370 -0.00137 0.00006
H17 -0.00014 -0.00004 -0.00048
H18 -0.00035 0.00100 -0.00103
H19 -0.00059 0.00013 -0.00105
H20 0.00003 -0.00024 -0.00019
H21 -0.00002 0.00005 0.00054
H22 -0.00021 0.00008 -0.00015
H23 -0.00022 -0.00005 -0.00012
H24 0.00008 -0.00006 -0.00006
H25 0.00124 0.00077 0.00080
H26 0.00001 -0.00005 -0.00001
H27 -0.10244 -0.18524 -0.24945
H28 -0.00016 -0.00006 -0.00003
H29 -0.00030 -0.00231 0.00985
H30 0.00021 -0.00001 -0.00012
H31 0.00021 -0.00107 -0.00035
H32 0.00000 -0.00054 -0.00071
H33 0.00011 0.00018 -0.00008
H34 0.00027 0.00176 -0.01017
H35 -0.00012 -0.00007 -0.00017
H36 0.10270 0.18541 0.24776
H37 -0.00006 -0.00009 -0.00006
H38 -0.00004 -0.00004 -0.00003
H39 0.00016 0.00044 0.00060
H40 0.00008 -0.00024 -0.00022
H41 -0.00001 0.00000 0.00002
H42 -0.00109 -0.00044 0.00095
Sc1 -0.00020 0.00118 0.00302
Sc2 -0.00030 0.00017 0.00001
Sc3 -0.00010 0.00025 -0.00005
Sc4 -0.00003 0.00029 0.00005
Sc5 -0.00037 0.00019 0.00036
Sc6 0.00012 0.00032 -0.00055
Sc7 0.00008 0.00002 0.00028
Sc8 0.00012 0.00011 0.00033
Sc9 0.00030 -0.00010 -0.00009
Sc10 -0.00017 0.00010 0.00034
Sb1 -0.00015 -0.00060 0.00021
Sb2 -0.00021 0.00002 0.00007
Sb3 -0.00030 -0.00016 0.00041
Sb4 -0.00010 -0.00007 -0.00011

H27 moved by 0.00011 -0.00222 -0.01483
H1 -0.00032 -0.00012 0.00004
H2 -0.00023 -0.00006 0.00015
H3 -0.00012 0.00006 0.00004
H4 -0.00009 0.00017 0.00071
H5 -0.00018 -0.00005 0.00021
H6 0.00465 0.00673 0.00656
H7 0.00009 0.00007 0.00008
H8 -0.00034 0.00170 -0.00824
H9 0.00014 -0.00010 0.00000
H10 -0.00339 0.00170 -0.00088
H11 0.00070 -0.00105 0.00135
H12 0.00029 -0.00021 0.00006
H13 0.00016 -0.00198 0.00796
H14 0.00095 0.00020 -0.00097
H15 -0.00422 -0.00671 -0.00702
H16 0.00361 -0.00149 0.00003
H17 -0.00019 -0.00006 -0.00039
H18 -0.00040 0.00115 -0.00093
H19 -0.00065 0.00018 -0.00123
H20 0.00017 -0.00012 -0.00002
H21 -0.00002 0.00009 0.00055
H22 -0.00020 0.00009 -0.00002
H23 -0.00010 -0.00008 0.00006
H24 0.00010 -0.00002 0.00010
H25 0.00063 0.00033 0.00056
H26 0.00002 -0.00011 0.00007
H27 0.16558 0.29943 0.42735
H28 -0.00015 -0.00001 0.00014
H29 0.00034 -0.00172 0.00908
H30 0.00021 0.00005 0.00002
H31 0.00039 -0.00001 -0.00029
H32 0.00008 -0.00003 -0.00039
H33 0.00009 0.00008 -0.00001
H34 0.00009 0.00164 -0.00967
H35 -0.00013 0.00010 -0.00025
H36 -0.16626 -0.30137 -0.42687
H37 0.00029 0.00030 -0.00126
H38 -0.00002 -0.00006 0.00007
H39 -0.00011 -0.00028 0.00016
H40 0.00009 -0.00024 -0.00018
H41 -0.00006 0.00000 0.00016
H42 -0.00056 -0.00009 0.00062
Sc1 0.00007 0.00163 0.00353
Sc2 -0.00030 0.00011 -0.00037
Sc3 -0.00015 0.00019 -0.00002
Sc4 0.00037 -0.00008 -0.00005
Sc5 -0.00032 0.00032 -0.00023
Sc6 -0.00015 0.00077 -0.00036
Sc7 0.00008 0.00002 -0.00003
Sc8 0.00012 0.00004 -0.00026
Sc9 -0.00018 -0.00041 -0.00022
Sc10 -0.00019 0.00008 0.00004
Sb1 -0.00011 -0.00044 0.00036
Sb2 -0.00015 0.00008 0.00020
Sb3 0.00017 -0.00032 -0.00010
Sb4 -0.00017 -0.00004 0.00001

H28 moved by 0.01499 0.00001 -0.00040
H1 -0.00023 -0.00091 0.00052
H2 -0.00033 0.00025 -0.00002
H3 0.00299 0.00006 0.00056
H4 -0.00007 0.00025 0.00076
H5 -0.00039 -0.00027 0.00121
H6 0.00491 0.00668 0.00644
H7 0.00421 -0.00151 -0.00335
H8 -0.00040 0.00175 -0.00847
H9 -0.00033 -0.00003 -0.00017
H10 -0.00347 0.00168 -0.00097
H11 0.00064 -0.00096 0.00142
H12 0.00042 -0.00009 -0.00015
H13 0.00034 -0.00216 0.00825
H14 0.00068 0.00015 -0.00089
H15 -0.00444 -0.00665 -0.00687
H16 0.00364 -0.00138 0.00004
H17 0.00049 0.00137 -0.00092
H18 -0.00038 0.00107 -0.00098
H19 0.00011 0.00010 -0.00134
H20 0.00005 -0.00024 -0.00016
H21 -0.00003 0.00009 0.00053
H22 0.00003 0.00142 -0.00042
H23 0.00014 -0.00013 0.00003
H24 0.00195 -0.00112 -0.00142
H25 0.00094 0.00056 0.00066
H26 0.00532 -0.00185 0.00252
H27 0.03897 0.06904 0.09858
H28 -0.08814 -0.00126 0.00150
H29 0.00002 -0.00202 0.00946
H30 0.00036 -0.00023 -0.00022
H31 0.00030 -0.00054 -0.00032
H32 0.00004 -0.00028 -0.00055
H33 0.00314 0.00385 0.00361
H34 0.00017 0.00170 -0.00992
H35 0.00108 0.00212 0.00317
H36 -0.03916 -0.06990 -0.09917
H37 0.00011 0.00010 -0.00066
H38 0.00222 -0.00268 -0.00064
H39 0.00002 0.00008 0.00038
H40 -0.00091 -0.00017 -0.00031
H41 -0.00017 0.00041 -0.00050
H42 -0.00087 -0.00027 0.00076
Sc1 0.00037 0.00046 0.00391
Sc2 0.03892 0.00275 0.01242
Sc3 0.00071 0.00006 0.00055
Sc4 0.01346 -0.00009 -0.00253
Sc5 -0.00165 0.00103 -0.00046
Sc6 0.00037 0.00100 -0.00054
Sc7 0.01439 -0.00308 -0.01633
Sc8 -0.00008 0.00069 0.00035
Sc9 -0.00059 0.00085 0.00000
Sc10 0.00149 -0.00112 0.00036
Sb1 -0.00070 -0.00029 0.00041
Sb2 0.00149 -0.00001 0.00024
Sb3 -0.00092 -0.00027 -0.00014
Sb4 -0.00123 -0.00010 -0.00026

H28 moved by -0.01499 -0.00001 0.00040
H1 -0.00040 0.00070 -0.00058
H2 0.00008 -0.00034 0.00013
H3 -0.00325 0.00000 -0.00062
H4 -0.00010 0.00017 0.00073
H5 0.00007 0.00016 -0.00060
H6 0.00491 0.00668 0.00642
H7 -0.00407 0.00158 0.00343
H8 -0.00040 0.00173 -0.00847
H9 0.00061 -0.00019 0.00005
H10 -0.00349 0.00172 -0.00097
H11 0.00065 -0.00096 0.00143
H12 0.00017 -0.00023 0.00017
H13 0.00034 -0.00214 0.00827
H14 0.00115 0.00017 -0.00081
H15 -0.00443 -0.00664 -0.00686
H16 0.00366 -0.00148 0.00006
H17 -0.00079 -0.00148 0.00006
H18 -0.00038 0.00107 -0.00098
H19 -0.00134 0.00020 -0.00094
H20 0.00016 -0.00013 -0.00006
H21 -0.00002 0.00004 0.00056
H22 -0.00044 -0.00122 0.00025
H23 -0.00047 0.00000 -0.00009
H24 -0.00175 0.00105 0.00147
H25 0.00092 0.00054 0.00069
H26 -0.00533 0.00174 -0.00248
H27 0.03898 0.06904 0.09859
H28 0.08967 0.00163 0.00141
H29 0.00002 -0.00202 0.00947
H30 0.00006 0.00027 0.00013
H31 0.00030 -0.00053 -0.00032
H32 0.00004 -0.00029 -0.00056
H33 -0.00294 -0.00354 -0.00368
H34 0.00018 0.00170 -0.00993
H35 -0.00133 -0.00207 -0.00352
H36 -0.03916 -0.06990 -0.09917
H37 0.00011 0.00009 -0.00065
H38 -0.00232 0.00258 0.00069
H39 0.00002 0.00008 0.00038
H40 0.00109 -0.00028 -0.00010
H41 0.00007 -0.00040 0.00066
H42 -0.00077 -0.00026 0.00080
Sc1 -0.00052 0.00234 0.00262
Sc2 -0.04244 -0.00266 -0.01432
Sc3 -0.00094 0.00041 -0.00058
Sc4 -0.01311 0.00011 0.00218
Sc5 0.00095 -0.00054 0.00056
Sc6 -0.00038 0.00008 -0.00037
Sc7 -0.01312 0.00300 0.01526
Sc8 0.00031 -0.00054 -0.00027
Sc9 0.00073 -0.00134 -0.00031
Sc10 -0.00184 0.00126 -0.00001
Sb1 0.00044 -0.00079 0.00010
Sb2 -0.00184 0.00008 0.00002
Sb3 0.00075 -0.00022 0.00047
Sb4 0.00095 -0.00004 0.00017

H28 moved by 0.00352 0.01458 -0.00020
H1 -0.00017 -0.00049 0.00000
H2 -0.00009 0.00140 -0.00065
H3 0.00058 -0.00069 -0.00105
H4 -0.00005 0.00023 0.00081
H5 -0.00054 -0.00135 -0.00445
H6 0.00490 0.00669 0.00641
H7 0.00256 -0.00129 -0.00205
H8 -0.00040 0.00174 -0.00846
H9 0.00028 0.00048 -0.00064
H10 -0.00344 0.00167 -0.00096
H11 0.00064 -0.00096 0.00142
H12 0.00054 -0.00018 -0.00034
H13 0.00034 -0.00215 0.00826
H14 0.00084 -0.00059 -0.00047
H15 -0.00443 -0.00664 -0.00684
H16 0.00364 -0.00138 0.00001
H17 0.00237 0.00123 -0.00110
H18 -0.00038 0.00107 -0.00098
H19 -0.00039 -0.00006 -0.00120
H20 -0.00007 -0.00017 -0.00010
H21 -0.00007 0.00009 0.00057
H22 -0.00037 -0.00010 -0.00026
H23 -0.00023 0.00083 -0.00005
H24 -0.00268 0.00073 0.00097
H25 0.00091 0.00059 0.00072
H26 0.00126 -0.00251 0.00192
H27 0.03897 0.06904 0.09856
H28 -0.02280 -0.03246 -0.01678
H29 0.00002 -0.00202 0.00946
H30 0.00010 0.00036 -0.00041
H31 0.00030 -0.00053 -0.00032
H32 0.00004 -0.00028 -0.00058
H33 0.00407 0.00386 0.00368
H34 0.00017 0.00171 -0.00993
H35 -0.00018 -0.00091 -0.00074
H36 -0.03916 -0.06990 -0.09915
H37 0.00011 0.00009 -0.00063
H38 -0.00373 0.00225 0.00028
H39 0.00002 0.00008 0.00040
H40 -0.00062 0.00264 -0.00220
H41 0.00033 -0.00011 -0.00004
H42 -0.00077 -0.00026 0.00079
Sc1 0.00013 0.00182 0.00362
Sc2 0.01241 0.00778 0.00579
Sc3 -0.00007 0.00042 -0.00113
Sc4 0.00272 0.01347 0.01684
Sc5 0.00008 -0.00111 0.00103
Sc6 0.00009 0.00144 0.00005
Sc7 0.00299 0.00594 -0.00269
Sc8 0.00008 0.00061 -0.00040
Sc9 -0.00036 0.00177 -0.00012
Sc10 -0.00037 -0.00555 0.00161
Sb1 -0.00066 0.00037 0.00028
Sb2 0.00005 -0.00031 -0.00027
Sb3 0.00030 0.00076 -0.00004
Sb4 0.00020 0.00081 0.00153

H28 moved by -0.00352 -0.01458 0.00020
H1 -0.00046 0.00024 -0.00007
H2 -0.00017 -0.00149 0.00074
H3 -0.00083 0.00075 0.00095
H4 -0.00012 0.00020 0.00068
H5 0.00019 0.00125 0.00487
H6 0.00492 0.00667 0.00645
H7 -0.00234 0.00134 0.00205
H8 -0.00041 0.00174 -0.00848
H9 0.00000 -0.00069 0.00048
H10 -0.00352 0.00173 -0.00098
H11 0.00065 -0.00097 0.00143
H12 0.00005 -0.00015 0.00036
H13 0.00034 -0.00215 0.00826
H14 0.00099 0.00089 -0.00122
H15 -0.00445 -0.00665 -0.00689
H16 0.00367 -0.00148 0.00009
H17 -0.00281 -0.00136 0.00022
H18 -0.00038 0.00107 -0.00099
H19 -0.00084 0.00037 -0.00108
H20 0.00026 -0.00019 -0.00012
H21 0.00002 0.00005 0.00052
H22 -0.00003 0.00026 0.00009
H23 -0.00010 -0.00096 -0.00001
H24 0.00284 -0.00080 -0.00091
H25 0.00095 0.00050 0.00063
H26 -0.00126 0.00235 -0.00188
H27 0.03898 0.06904 0.09861
H28 0.02259 0.03216 0.01591
H29 0.00002 -0.00202 0.00947
H30 0.00033 -0.00034 0.00031
H31 0.00031 -0.00055 -0.00033
H32 0.00003 -0.00030 -0.00053
H33 -0.00381 -0.00357 -0.00370
H34 0.00018 0.00169 -0.00992
H35 -0.00009 0.00091 0.00028
H36 -0.03917 -0.06991 -0.09919
H37 0.00011 0.00011 -0.00068
H38 0.00373 -0.00235 -0.00025
H39 0.00003 0.00008 0.00035
H40 0.00080 -0.00317 0.00185
H41 -0.00040 0.00011 0.00021
H42 -0.00087 -0.00026 0.00078
Sc1 -0.00026 0.00098 0.00294
Sc2 -0.01299 -0.00738 -0.00610
Sc3 -0.00017 0.00004 0.00108
Sc4 -0.00245 -0.01309 -0.01610
Sc5 -0.00075 0.00164 -0.00087
Sc6 -0.00010 -0.00037 -0.00094
Sc7 -0.00292 -0.00600 0.00308
Sc8 0.00015 -0.00046 0.00049
Sc9 0.00050 -0.00224 -0.00018
Sc10 0.00001 0.00589 -0.00121
Sb1 0.00038 -0.00144 0.00023
Sb2 -0.00041 0.00042 0.00053
Sb3 -0.00046 -0.00124 0.00036
Sb4 -0.00047 -0.00094 -0.00168

H28 moved by -0.00011 0.00222 0.01483
H1 -0.00051 -0.00113 -0.00079
H2 -0.00032 0.00177 -0.00118
H3 -0.00092 -0.00128 -0.00365
H4 -0.00010 0.00018 0.00077
H5 0.00134 -0.00382 0.01019
H6 0.00486 0.00664 0.00635
H7 -0.00388 0.00154 0.00128
H8 -0.00040 0.00173 -0.00847
H9 0.00015 -0.00051 -0.00172
H10 -0.00342 0.00165 -0.00102
H11 0.00065 -0.00098 0.00144
H12 0.00037 -0.00037 -0.00118
H13 0.00033 -0.00213 0.00827
H14 0.00086 -0.00159 -0.00066
H15 -0.00439 -0.00660 -0.00678
H16 0.00358 -0.00132 -0.00003
H17 0.00035 0.00053 -0.00206
H18 -0.00039 0.00111 -0.00101
H19 -0.00065 -0.00013 -0.00130
H20 0.00022 -0.00047 -0.00011
H21 -0.00001 0.00010 0.00056
H22 -0.00020 -0.00105 -0.00098
H23 0.00000 0.00030 -0.00130
H24 -0.00095 0.00011 -0.00090
H25 0.00089 0.00054 0.00073
H26 -0.00188 -0.00244 0.00096
H27 0.03895 0.06901 0.09850
H28 -0.00241 -0.02314 -0.09396
H29 0.00002 -0.00200 0.00947
H30 0.00008 -0.00009 -0.00131
H31 0.00030 -0.00056 -0.00034
H32 0.00004 -0.00029 -0.00057
H33 0.00088 0.00114 -0.00084
H34 0.00017 0.00170 -0.00994
H35 0.00156 0.00082 0.00118
H36 -0.03914 -0.06987 -0.09910
H37 0.00010 0.00014 -0.00063
H38 -0.00181 0.00123 -0.00105
H39 0.00002 0.00007 0.00039
H40 0.00011 -0.00283 -0.00091
H41 -0.00021 -0.00090 0.00034
H42 -0.00076 -0.00021 0.00082
Sc1 0.00081 0.00188 0.00501
Sc2 0.01656 0.00362 0.01983
Sc3 -0.00022 0.00158 0.00147
Sc4 -0.00195 0.02040 0.03668
Sc5 0.00014 -0.00016 0.00423
Sc6 -0.00108 0.00144 0.00134
Sc7 -0.00673 0.00408 0.02236
Sc8 0.00028 0.00107 -0.00002
Sc9 -0.00002 -0.00039 0.00255
Sc10 -0.00047 -0.00274 0.00567
Sb1 -0.00158 0.00091 0.00048
Sb2 -0.00102 -0.00009 -0.00025
Sb3 0.00132 0.00113 0.00074
Sb4 0.00047 0.00070 0.00044

H28 moved by 0.00011 -0.00222 -0.01483
H1 -0.00011 0.00088 0.00073
H2 0.00006 -0.00181 0.00126
H3 0.00071 0.00134 0.00357
H4 -0.00007 0.00024 0.00073
H5 -0.00171 0.00384 -0.00990
H6 0.00496 0.00672 0.00651
H7 0.00407 -0.00147 -0.00125
H8 -0.00041 0.00175 -0.00846
H9 0.00012 0.00028 0.00159
H10 -0.00354 0.00175 -0.00092
H11 0.00064 -0.00094 0.00141
H12 0.00022 0.00004 0.00119
H13 0.00035 -0.00217 0.00825
H14 0.00097 0.00186 -0.00103
H15 -0.00448 -0.00669 -0.00694
H16 0.00372 -0.00153 0.00013
H17 -0.00065 -0.00062 0.00118
H18 -0.00036 0.00103 -0.00095
H19 -0.00058 0.00044 -0.00099
H20 -0.00002 0.00012 -0.00011
H21 -0.00003 0.00004 0.00052
H22 -0.00021 0.00122 0.00080
H23 -0.00032 -0.00043 0.00121
H24 0.00120 -0.00021 0.00089
H25 0.00097 0.00056 0.00062
H26 0.00200 0.00229 -0.00089
H27 0.03900 0.06908 0.09867
H28 0.00153 0.02118 0.09245
H29 0.00002 -0.00203 0.00946
H30 0.00034 0.00012 0.00121
H31 0.00030 -0.00052 -0.00031
H32 0.00003 -0.00028 -0.00054
H33 -0.00075 -0.00094 0.00065
H34 0.00018 0.00169 -0.00991
H35 -0.00181 -0.00078 -0.00161
H36 -0.03918 -0.06993 -0.09924
H37 0.00011 0.00006 -0.00067
H38 0.00170 -0.00128 0.00110
H39 0.00003 0.00009 0.00036
H40 0.00005 0.00233 0.00048
H41 0.00014 0.00091 -0.00018
H42 -0.00088 -0.00032 0.00074
Sc1 -0.00091 0.00093 0.00155
Sc2 -0.01762 -0.00334 -0.02016
Sc3 -0.00001 -0.00110 -0.00157
Sc4 0.00216 -0.01834 -0.03405
Sc5 -0.00083 0.00067 -0.00407
Sc6 0.00104 -0.00033 -0.00223
Sc7 0.00795 -0.00410 -0.02291
Sc8 -0.00004 -0.00092 0.00010
Sc9 0.00015 -0.00012 -0.00282
Sc10 0.00010 0.00291 -0.00528
Sb1 0.00128 -0.00196 0.00004
Sb2 0.00066 0.00020 0.00052
Sb3 -0.00144 -0.00160 -0.00041
Sb4 -0.00075 -0.00080 -0.00056

H29 moved by 0.01499 0.00001 -0.00040
H1 -0.00033 -0.00009 -0.00003
H2 -0.00015 -0.00003 0.00005
H3 -0.00012 0.00002 -0.00005
H4 -0.00003 0.00029 0.00074
H5 -0.00018 -0.00003 0.00018
H6 0.00506 0.00671 0.00657
H7 0.00009 0.00004 0.00002
H8 -0.00043 0.00172 -0.00838
H9 0.00011 -0.00011 -0.00006
H10 -0.00349 0.00171 -0.00097
H11 0.00068 -0.00086 0.00143
H12 0.00030 -0.00018 -0.00001
H13 0.00079 -0.00213 0.00814
H14 0.00091 0.00015 -0.00085
H15 -0.00447 -0.00675 -0.00689
H16 0.00366 -0.00144 0.00003
H17 -0.00021 -0.00005 -0.00044
H18 -0.00030 0.00104 -0.00087
H19 -0.00061 0.00015 -0.00115
H20 -0.00017 -0.00014 -0.00008
H21 -0.00009 0.00007 0.00054
H22 -0.00022 0.00006 -0.00009
H23 -0.00014 -0.00007 -0.00004
H24 0.00010 -0.00003 0.00001
H25 0.00096 0.00043 0.00067
H26 0.00004 -0.00007 0.00002
H27 0.03907 0.06917 0.09823
H28 -0.00016 -0.00004 0.00005
H29 -0.00248 -0.00608 0.03317
H30 0.00023 0.00002 -0.00005
H31 0.00033 -0.00053 -0.00034
H32 0.00011 -0.00049 -0.00053
H33 0.00010 0.00012 -0.00004
H34 0.00136 0.00573 -0.03345
H35 -0.00012 0.00002 -0.00021
H36 -0.03900 -0.06978 -0.09915
H37 0.00009 0.00009 -0.00064
H38 0.00001 -0.00005 0.00002
H39 0.00015 0.00001 0.00035
H40 0.00008 -0.00023 -0.00019
H41 0.00000 0.00000 0.00008
H42 -0.00086 -0.00023 0.00080
Sc1 -0.00005 0.00140 0.00327
Sc2 -0.00019 0.00014 -0.00017
Sc3 0.00007 0.00016 -0.00009
Sc4 0.00019 0.00009 -0.00001
Sc5 -0.00036 0.00026 0.00011
Sc6 -0.00003 0.00056 -0.00041
Sc7 -0.00008 0.00004 0.00015
Sc8 0.00001 0.00013 0.00009
Sc9 0.00003 -0.00025 -0.00014
Sc10 -0.00019 0.00008 0.00015
Sb1 -0.00012 -0.00054 0.00029
Sb2 0.00006 0.00031 -0.00039
Sb3 -0.00008 -0.00024 0.00014
Sb4 0.00009 -0.00031 0.00038

H29 moved by -0.01499 -0.00001 0.00040
H1 -0.00030 -0.00014 -0.00003
H2 -0.00010 -0.00004 0.00005
H3 -0.00013 0.00004 -0.00004
H4 -0.00014 0.00013 0.00076
H5 -0.00018 -0.00002 0.00016
H6 0.00475 0.00665 0.00628
H7 0.00009 0.00003 0.00003
H8 -0.00038 0.00176 -0.00856
H9 0.00017 -0.00011 -0.00008
H10 -0.00347 0.00170 -0.00097
H11 0.00061 -0.00107 0.00142
H12 0.00030 -0.00014 0.00003
H13 -0.00012 -0.00217 0.00837
H14 0.00092 0.00015 -0.00084
H15 -0.00441 -0.00654 -0.00683
H16 0.00364 -0.00142 0.00006
H17 -0.00012 -0.00006 -0.00044
H18 -0.00045 0.00110 -0.00109
H19 -0.00062 0.00015 -0.00113
H20 0.00037 -0.00022 -0.00014
H21 0.00004 0.00007 0.00055
H22 -0.00020 0.00011 -0.00009
H23 -0.00018 -0.00006 -0.00003
H24 0.00009 -0.00006 0.00002
H25 0.00090 0.00066 0.00067
H26 -0.00001 -0.00008 0.00004
H27 0.03889 0.06892 0.09893
H28 -0.00015 -0.00004 0.00005
H29 0.00169 0.00018 -0.00378
H30 0.00019 0.00002 -0.00006
H31 0.00028 -0.00054 -0.00031
H32 -0.00004 -0.00010 -0.00057
H33 0.00009 0.00014 -0.00006
H34 -0.00017 -0.00048 0.00318
H35 -0.00013 0.00002 -0.00021
H36 -0.03932 -0.07001 -0.09920
H37 0.00013 0.00010 -0.00067
H38 -0.00007 -0.00005 0.00002
H39 -0.00009 0.00015 0.00040
H40 0.00009 -0.00025 -0.00021
H41 -0.00007 0.00000 0.00009
H42 -0.00077 -0.00029 0.00077
Sc1 -0.00008 0.00140 0.00328
Sc2 -0.00041 0.00014 -0.00018
Sc3 -0.00031 0.00029 0.00004
Sc4 0.00013 0.00012 0.00001
Sc5 -0.00033 0.00025 0.00004
Sc6 0.00001 0.00052 -0.00050
Sc7 0.00023 -0.00001 0.00011
Sc8 0.00023 0.00002 -0.00001
Sc9 0.00011 -0.00025 -0.00017
Sc10 -0.00017 0.00011 0.00024
Sb1 -0.00016 -0.00053 0.00022
Sb2 -0.00042 -0.00021 0.00065
Sb3 -0.00007 -0.00024 0.00018
Sb4 -0.00036 0.00019 -0.00049

H29 moved by 0.00352 0.01458 -0.00020
H1 -0.00032 -0.00006 0.00015
H2 -0.00013 -0.00003 0.00004
H3 -0.00012 0.00002 -0.00004
H4 0.00004 0.00007 0.00077
H5 -0.00016 -0.00004 0.00022
H6 0.00493 0.00658 0.00634
H7 0.00009 0.00002 0.00002
H8 -0.00043 0.00181 -0.00846
H9 0.00015 -0.00003 -0.00003
H10 -0.00348 0.00172 -0.00098
H11 0.00077 -0.00072 0.00146
H12 0.00030 -0.00016 0.00001
H13 0.00044 -0.00218 0.00824
H14 0.00092 0.00016 -0.00085
H15 -0.00454 -0.00635 -0.00690
H16 0.00365 -0.00143 0.00005
H17 -0.00019 -0.00005 -0.00046
H18 -0.00039 0.00097 -0.00089
H19 -0.00062 0.00016 -0.00114
H20 0.00009 0.00058 0.00096
H21 0.00002 0.00008 0.00059
H22 -0.00020 0.00006 0.00001
H23 -0.00015 -0.00006 -0.00003
H24 0.00010 -0.00003 0.00004
H25 0.00080 0.00036 0.00071
H26 0.00001 -0.00011 0.00007
H27 0.03909 0.06908 0.09821
H28 -0.00015 -0.00004 0.00006
H29 -0.00164 -0.02491 0.11000
H30 0.00020 0.00007 0.00001
H31 0.00032 -0.00053 -0.00037
H32 -0.00007 -0.00005 -0.00054
H33 0.00010 0.00012 -0.00003
H34 0.00149 0.02286 -0.11056
H35 -0.00013 0.00002 -0.00022
H36 -0.03899 -0.06965 -0.09918
H37 0.00010 0.00009 -0.00061
H38 -0.00001 -0.00004 0.00001
H39 -0.00007 0.00015 0.00041
H40 0.00008 -0.00024 -0.00020
H41 -0.00004 -0.00003 0.00016
H42 -0.00084 -0.00024 0.00083
Sc1 -0.00007 0.00142 0.00330
Sc2 -0.00027 0.00031 -0.00030
Sc3 -0.00046 -0.00005 -0.00030
Sc4 0.00017 0.00010 0.00002
Sc5 -0.00039 0.00014 0.00003
Sc6 -0.00001 0.00055 -0.00044
Sc7 0.00003 0.00020 0.00009
Sc8 0.00047 -0.00016 -0.00023
Sc9 0.00006 -0.00025 -0.00014
Sc10 -0.00015 0.00001 0.00015
Sb1 -0.00014 -0.00051 0.00027
Sb2 -0.00008 0.00036 -0.00037
Sb3 -0.00007 -0.00023 0.00016
Sb4 -0.00009 0.00009 -0.00014

H29 moved by -0.00352 -0.01458 0.00020
H1 -0.00031 -0.00017 -0.00022
H2 -0.00012 -0.00004 0.00005
H3 -0.00013 0.00004 -0.00005
H4 -0.00021 0.00035 0.00073
H5 -0.00019 -0.00001 0.00012
H6 0.00489 0.00678 0.00652
H7 0.00009 0.00004 0.00003
H8 -0.00038 0.00167 -0.00848
H9 0.00013 -0.00019 -0.00010
H10 -0.00348 0.00169 -0.00096
H11 0.00051 -0.00122 0.00138
H12 0.00029 -0.00016 0.00001
H13 0.00024 -0.00212 0.00828
H14 0.00092 0.00015 -0.00084
H15 -0.00434 -0.00693 -0.00682
H16 0.00366 -0.00143 0.00004
H17 -0.00015 -0.00006 -0.00041
H18 -0.00036 0.00117 -0.00107
H19 -0.00062 0.00015 -0.00114
H20 0.00010 -0.00093 -0.00117
H21 -0.00006 0.00006 0.00050
H22 -0.00021 0.00011 -0.00018
H23 -0.00017 -0.00007 -0.00003
H24 0.00009 -0.00005 -0.00001
H25 0.00107 0.00074 0.00064
H26 0.00002 -0.00005 -0.00001
H27 0.03886 0.06901 0.09896
H28 -0.00016 -0.00004 0.00004
H29 0.00068 0.01563 -0.08332
H30 0.00022 -0.00004 -0.00011
H31 0.00029 -0.00055 -0.00027
H32 0.00015 -0.00052 -0.00056
H33 0.00010 0.00013 -0.00006
H34 -0.00014 -0.01424 0.08298
H35 -0.00013 0.00002 -0.00020
H36 -0.03932 -0.07014 -0.09917
H37 0.00012 0.00011 -0.00070
H38 -0.00004 -0.00006 0.00002
H39 0.00012 0.00001 0.00034
H40 0.00009 -0.00025 -0.00020
H41 -0.00004 0.00003 0.00001
H42 -0.00080 -0.00028 0.00073
Sc1 -0.00006 0.00138 0.00325
Sc2 -0.00033 -0.00003 -0.00005
Sc3 0.00022 0.00050 0.00025
Sc4 0.00015 0.00011 -0.00002
Sc5 -0.00030 0.00037 0.00012
Sc6 -0.00001 0.00053 -0.00046
Sc7 0.00013 -0.00016 0.00016
Sc8 -0.00024 0.00031 0.00031
Sc9 0.00008 -0.00024 -0.00017
Sc10 -0.00021 0.00017 0.00024
Sb1 -0.00014 -0.00055 0.00024
Sb2 -0.00029 -0.00026 0.00062
Sb3 -0.00008 -0.00025 0.00017
Sb4 -0.00018 -0.00020 0.00003

H29 moved by -0.00011 0.00222 0.01483
H1 -0.00031 -0.00012 0.00003
H2 -0.00010 -0.00004 0.00006
H3 -0.00013 0.00003 -0.00004
H4 -0.00020 0.00048 0.00110
H5 -0.00015 -0.00004 0.00018
H6 0.00511 0.00652 0.00667
H7 0.00009 0.00004 0.00004
H8 -0.00031 0.00175 -0.00838
H9 0.00015 -0.00015 -0.00003
H10 -0.00349 0.00170 -0.00097
H11 0.00071 -0.00089 0.00146
H12 0.00030 -0.00014 0.00003
H13 0.00039 -0.00215 0.00821
H14 0.00092 0.00015 -0.00082
H15 -0.00443 -0.00670 -0.00681
H16 0.00366 -0.00142 0.00005
H17 -0.00015 -0.00005 -0.00042
H18 -0.00016 0.00124 -0.00069
H19 -0.00062 0.00015 -0.00112
H20 0.00014 0.00052 0.00049
H21 0.00004 -0.00006 0.00039
H22 -0.00021 0.00004 -0.00008
H23 -0.00017 -0.00007 -0.00002
H24 0.00009 -0.00005 0.00003
H25 0.00107 0.00081 0.00103
H26 -0.00001 -0.00007 0.00006
H27 0.03853 0.06857 0.09900
H28 -0.00016 -0.00004 0.00006
H29 0.00467 0.09301 -0.51043
H30 0.00019 0.00001 -0.00003
H31 0.00031 -0.00052 -0.00036
H32 0.00009 -0.00031 -0.00043
H33 0.00010 0.00013 -0.00004
H34 -0.00440 -0.09355 0.50634
H35 -0.00013 0.00001 -0.00020
H36 -0.03926 -0.07000 -0.09894
H37 0.00011 0.00008 -0.00063
H38 -0.00004 -0.00004 0.00003
H39 -0.00026 0.00048 0.00038
H40 0.00009 -0.00024 -0.00018
H41 -0.00005 0.00003 -0.00006
H42 -0.00090 -0.00041 0.00065
Sc1 -0.00009 0.00137 0.00319
Sc2 -0.00033 0.00019 -0.00029
Sc3 -0.00047 0.00031 0.00042
Sc4 0.00013 0.00014 -0.00001
Sc5 -0.00032 0.00021 -0.00007
Sc6 0.00002 0.00050 -0.00054
Sc7 0.00012 -0.00003 0.00012
Sc8 0.00049 0.00014 0.00047
Sc9 0.00011 -0.00022 -0.00017
Sc10 -0.00021 0.00009 0.00008
Sb1 -0.00011 -0.00050 0.00005
Sb2 -0.00030 -0.00030 0.00071
Sb3 -0.00010 -0.00023 0.00017
Sb4 -0.00007 -0.00035 0.00025

H29 moved by 0.00011 -0.00222 -0.01483
H1 -0.00032 -0.00011 -0.00010
H2 -0.00015 -0.00004 0.00004
H3 -0.00012 0.00003 -0.00005
H4 0.00003 -0.00005 0.00041
H5 -0.00020 0.00000 0.00016
H6 0.00470 0.00685 0.00619
H7 0.00009 0.00003 0.00000
H8 -0.00049 0.00173 -0.00856
H9 0.00013 -0.00007 -0.00011
H10 -0.00347 0.00170 -0.00096
H11 0.00058 -0.00103 0.00138
H12 0.00030 -0.00018 -0.00001
H13 0.00030 -0.00215 0.00831
H14 0.00091 0.00016 -0.00087
H15 -0.00445 -0.00659 -0.00692
H16 0.00364 -0.00144 0.00005
H17 -0.00018 -0.00005 -0.00046
H18 -0.00060 0.00090 -0.00128
H19 -0.00061 0.00016 -0.00116
H20 0.00006 -0.00089 -0.00072
H21 -0.00009 0.00020 0.00069
H22 -0.00020 0.00013 -0.00009
H23 -0.00015 -0.00007 -0.00005
H24 0.00010 -0.00003 0.00000
H25 0.00080 0.00029 0.00032
H26 0.00004 -0.00008 0.00000
H27 0.03944 0.06953 0.09817
H28 -0.00015 -0.00004 0.00005
H29 -0.00422 -0.08282 0.48653
H30 0.00023 0.00003 -0.00007
H31 0.00030 -0.00055 -0.00029
H32 -0.00002 -0.00026 -0.00068
H33 0.00009 0.00013 -0.00006
H34 0.00435 0.08270 -0.48329
H35 -0.00013 0.00002 -0.00022
H36 -0.03906 -0.06980 -0.09942
H37 0.00011 0.00012 -0.00068
H38 -0.00002 -0.00006 0.00001
H39 0.00031 -0.00033 0.00037
H40 0.00008 -0.00024 -0.00022
H41 -0.00003 -0.00003 0.00023
H42 -0.00074 -0.00011 0.00091
Sc1 -0.00004 0.00144 0.00336
Sc2 -0.00027 0.00009 -0.00005
Sc3 0.00023 0.00013 -0.00048
Sc4 0.00019 0.00007 0.00002
Sc5 -0.00037 0.00030 0.00022
Sc6 -0.00004 0.00059 -0.00036
Sc7 0.00004 0.00006 0.00013
Sc8 -0.00026 0.00001 -0.00039
Sc9 0.00002 -0.00027 -0.00014
Sc10 -0.00015 0.00009 0.00031
Sb1 -0.00017 -0.00057 0.00046
Sb2 -0.00006 0.00040 -0.00046
Sb3 -0.00006 -0.00025 0.00015
Sb4 -0.00021 0.00023 -0.00037

H30 moved by 0.01499 0.00001 -0.00040
H1 0.00676 -0.00484 -0.00412
H2 0.00349 -0.00020 -0.00013
H3 -0.00048 0.00004 0.00009
H4 -0.00008 0.00020 0.00084
H5 0.00067 0.00002 0.00022
H6 0.00491 0.00668 0.00643
H7 0.00002 -0.00005 0.00012
H8 -0.00037 0.00173 -0.00848
H9 0.00508 -0.00021 -0.00032
H10 -0.00348 0.00171 -0.00098
H11 0.00065 -0.00096 0.00143
H12 0.00033 0.00048 0.00117
H13 0.00032 -0.00214 0.00828
H14 0.00094 0.00012 -0.00095
H15 -0.00444 -0.00664 -0.00686
H16 0.00365 -0.00143 0.00005
H17 0.00314 -0.00014 -0.00055
H18 -0.00038 0.00107 -0.00098
H19 -0.00059 0.00018 -0.00103
H20 -0.00008 -0.00046 -0.00100
H21 -0.00012 0.00019 0.00037
H22 0.00769 0.00479 0.00220
H23 -0.00056 -0.00003 -0.00003
H24 -0.00018 -0.00094 0.00015
H25 0.00080 0.00048 0.00076
H26 0.00035 -0.00012 0.00015
H27 0.03898 0.06904 0.09859
H28 -0.00001 -0.00019 -0.00003
H29 0.00005 -0.00204 0.00945
H30 -0.11988 -0.00330 -0.00010
H31 0.00031 -0.00053 -0.00032
H32 0.00003 -0.00030 -0.00059
H33 -0.00044 0.00113 -0.00043
H34 0.00015 0.00171 -0.00992
H35 -0.00018 0.00012 -0.00023
H36 -0.03917 -0.06991 -0.09918
H37 0.00011 0.00009 -0.00065
H38 -0.00085 -0.00020 -0.00015
H39 0.00002 0.00010 0.00039
H40 0.00024 -0.00081 -0.00130
H41 0.00020 0.00045 0.00095
H42 -0.00072 -0.00024 0.00079
Sc1 -0.00024 0.00153 0.00323
Sc2 -0.00053 0.00109 -0.00012
Sc3 -0.00025 0.00017 -0.00104
Sc4 0.00014 0.00016 0.00005
Sc5 0.04280 0.01432 0.02203
Sc6 0.00073 0.00045 -0.00048
Sc7 0.00133 -0.00054 0.00050
Sc8 0.01049 0.00051 0.00135
Sc9 0.00056 -0.00034 -0.00034
Sc10 0.03727 -0.01135 -0.01978
Sb1 -0.00009 -0.00054 0.00003
Sb2 0.00028 0.00051 -0.00046
Sb3 -0.00005 -0.00027 0.00040
Sb4 0.00069 -0.00035 0.00053

H30 moved by -0.01499 -0.00001 0.00040
H1 -0.00737 0.00456 0.00406
H2 -0.00375 0.00008 0.00026
H3 0.00023 0.00002 -0.00019
H4 -0.00008 0.00020 0.00067
H5 -0.00102 -0.00006 0.00011
H6 0.00491 0.00668 0.00643
H7 0.00016 0.00011 -0.00009
H8 -0.00043 0.00175 -0.00845
H9 -0.00480 -0.00006 0.00011
H10 -0.00348 0.00170 -0.00096
H11 0.00064 -0.00096 0.00142
H12 0.00022 -0.00079 -0.00114
H13 0.00036 -0.00216 0.00824
H14 0.00089 0.00018 -0.00074
H15 -0.00444 -0.00665 -0.00687
H16 0.00365 -0.00143 0.00004
H17 -0.00347 0.00007 -0.00034
H18 -0.00037 0.00107 -0.00098
H19 -0.00064 0.00012 -0.00125
H20 0.00026 0.00011 0.00079
H21 0.00006 -0.00004 0.00074
H22 -0.00812 -0.00465 -0.00236
H23 0.00023 -0.00015 -0.00015
H24 0.00034 0.00083 -0.00013
H25 0.00107 0.00061 0.00058
H26 -0.00032 0.00002 -0.00011
H27 0.03897 0.06904 0.09858
H28 -0.00030 0.00011 0.00012
H29 0.00000 -0.00200 0.00948
H30 0.12017 0.00145 -0.00397
H31 0.00030 -0.00054 -0.00032
H32 0.00004 -0.00027 -0.00051
H33 0.00065 -0.00090 0.00033
H34 0.00020 0.00168 -0.00993
H35 -0.00007 -0.00009 -0.00019
H36 -0.03916 -0.06990 -0.09916
H37 0.00011 0.00011 -0.00066
H38 0.00079 -0.00006 0.00008
H39 0.00003 0.00006 0.00036
H40 -0.00003 0.00034 0.00090
H41 -0.00025 -0.00043 -0.00077
H42 -0.00093 -0.00029 0.00077
Sc1 0.00011 0.00125 0.00329
Sc2 -0.00004 -0.00085 -0.00016
Sc3 0.00001 0.00027 0.00095
Sc4 0.00018 0.00007 -0.00004
Sc5 -0.04094 -0.01277 -0.02007
Sc6 -0.00074 0.00066 -0.00040
Sc7 -0.00120 0.00049 -0.00021
Sc8 -0.01023 -0.00003 -0.00075
Sc9 -0.00042 -0.00015 0.00003
Sc10 -0.04007 0.01249 0.02206
Sb1 -0.00019 -0.00053 0.00048
Sb2 -0.00067 -0.00041 0.00070
Sb3 -0.00010 -0.00021 -0.00007
Sb4 -0.00093 0.00023 -0.00065

H30 moved by 0.00352 0.01458 -0.00020
H1 -0.00315 0.00065 0.00188
H2 0.00075 -0.00108 0.00140
H3 0.00000 0.00051 -0.00044
H4 0.00065 -0.00074 0.00142
H5 -0.00026 0.00045 -0.00009
H6 0.00489 0.00666 0.00642
H7 0.00002 -0.00003 -0.00039
H8 -0.00040 0.00168 -0.00846
H9 0.00138 -0.00103 -0.00114
H10 -0.00348 0.00172 -0.00096
H11 0.00065 -0.00097 0.00144
H12 0.00064 0.00010 0.00070
H13 0.00033 -0.00211 0.00824
H14 0.00085 0.00019 -0.00083
H15 -0.00442 -0.00662 -0.00685
H16 0.00366 -0.00142 0.00007
H17 0.00051 -0.00026 -0.00082
H18 -0.00039 0.00108 -0.00100
H19 -0.00054 0.00022 -0.00111
H20 -0.00044 0.00023 0.00030
H21 -0.00053 0.00018 0.00166
H22 0.00823 0.00312 0.00265
H23 -0.00046 -0.00121 -0.00199
H24 -0.00082 -0.00068 -0.00020
H25 0.00102 0.00055 0.00056
H26 -0.00043 0.00085 -0.00037
H27 0.03897 0.06903 0.09857
H28 -0.00037 0.00034 -0.00013
H29 0.00003 -0.00197 0.00945
H30 -0.03202 -0.04447 -0.04859
H31 0.00031 -0.00054 -0.00032
H32 0.00004 -0.00029 -0.00050
H33 0.00023 0.00008 0.00031
H34 0.00017 0.00165 -0.00992
H35 -0.00010 0.00001 -0.00023
H36 -0.03916 -0.06989 -0.09915
H37 0.00011 0.00011 -0.00065
H38 -0.00005 0.00748 0.00481
H39 0.00003 0.00006 0.00035
H40 -0.00010 -0.00026 -0.00008
H41 0.00063 0.00109 0.00069
H42 -0.00095 -0.00029 0.00083
Sc1 -0.00016 0.00071 0.00282
Sc2 -0.00020 -0.00126 0.00187
Sc3 -0.00076 0.00198 -0.00063
Sc4 0.00047 0.00064 0.00023
Sc5 0.02130 0.01210 0.01429
Sc6 0.00012 0.00110 -0.00104
Sc7 0.00150 0.00055 0.00219
Sc8 0.00264 0.01472 0.02016
Sc9 0.00003 -0.00012 0.00011
Sc10 -0.00044 0.00569 0.00441
Sb1 -0.00041 -0.00056 0.00016
Sb2 0.00117 0.00038 -0.00124
Sb3 0.00010 -0.00032 0.00015
Sb4 -0.00139 0.00021 -0.00102

H30 moved by -0.00352 -0.01458 0.00020
H1 0.00248 -0.00084 -0.00193
H2 -0.00097 0.00100 -0.00130
H3 -0.00025 -0.00045 0.00035
H4 -0.00084 0.00118 0.00006
H5 -0.00010 -0.00050 0.00043
H6 0.00493 0.00670 0.00644
H7 0.00016 0.00010 0.00043
H8 -0.00041 0.00180 -0.00848
H9 -0.00109 0.00081 0.00101
H10 -0.00348 0.00169 -0.00098
H11 0.00064 -0.00095 0.00141
H12 -0.00005 -0.00042 -0.00068
H13 0.00035 -0.00218 0.00828
H14 0.00099 0.00012 -0.00086
H15 -0.00446 -0.00667 -0.00688
H16 0.00365 -0.00143 0.00003
H17 -0.00085 0.00014 -0.00006
H18 -0.00037 0.00106 -0.00097
H19 -0.00069 0.00009 -0.00117
H20 0.00064 -0.00059 -0.00053
H21 0.00049 -0.00004 -0.00060
H22 -0.00872 -0.00293 -0.00286
H23 0.00012 0.00107 0.00188
H24 0.00103 0.00059 0.00026
H25 0.00084 0.00055 0.00079
H26 0.00046 -0.00103 0.00037
H27 0.03898 0.06906 0.09861
H28 0.00006 -0.00041 0.00022
H29 0.00002 -0.00207 0.00949
H30 0.03158 0.04465 0.04886
H31 0.00030 -0.00053 -0.00032
H32 0.00003 -0.00029 -0.00061
H33 -0.00005 0.00019 -0.00041
H34 0.00018 0.00175 -0.00993
H35 -0.00016 0.00002 -0.00019
H36 -0.03916 -0.06992 -0.09919
H37 0.00011 0.00009 -0.00066
H38 0.00000 -0.00750 -0.00465
H39 0.00002 0.00010 0.00041
H40 0.00027 -0.00023 -0.00033
H41 -0.00072 -0.00111 -0.00052
H42 -0.00069 -0.00024 0.00073
Sc1 0.00003 0.00209 0.00372
Sc2 -0.00041 0.00154 -0.00221
Sc3 0.00051 -0.00155 0.00056
Sc4 -0.00016 -0.00042 -0.00023
Sc5 -0.02144 -0.01176 -0.01376
Sc6 -0.00014 -0.00001 0.00013
Sc7 -0.00136 -0.00049 -0.00195
Sc8 -0.00230 -0.01448 -0.02055
Sc9 0.00012 -0.00038 -0.00042
Sc10 0.00038 -0.00568 -0.00419
Sb1 0.00013 -0.00051 0.00035
Sb2 -0.00152 -0.00028 0.00150
Sb3 -0.00024 -0.00016 0.00017
Sb4 0.00113 -0.00033 0.00092

H30 moved by -0.00011 0.00222 0.01483
H1 -0.00278 0.00189 -0.00041
H2 -0.00029 -0.00080 0.00060
H3 -0.00002 -0.00035 -0.00164
H4 0.00095 -0.00108 0.00146
H5 -0.00026 0.00049 -0.00063
H6 0.00486 0.00662 0.00640
H7 0.00007 0.00016 -0.00072
H8 -0.00041 0.00170 -0.00850
H9 -0.00002 -0.00157 -0.00209
H10 -0.00357 0.00176 -0.00085
H11 0.00066 -0.00098 0.00147
H12 0.00107 0.00023 0.00103
H13 0.00034 -0.00211 0.00826
H14 0.00075 0.00075 -0.00076
H15 -0.00439 -0.00659 -0.00683
H16 0.00375 -0.00146 0.00018
H17 -0.00017 0.00406 -0.00182
H18 -0.00040 0.00110 -0.00102
H19 -0.00044 0.00082 -0.00110
H20 -0.00226 0.00033 0.00032
H21 -0.00072 0.00029 0.00197
H22 0.00162 0.00204 -0.00106
H23 0.00025 0.00222 0.00683
H24 0.00056 -0.00067 -0.00058
H25 0.00113 0.00060 0.00044
H26 -0.00014 0.00242 -0.00295
H27 0.03896 0.06899 0.09852
H28 -0.00040 -0.00031 -0.00118
H29 0.00003 -0.00195 0.00948
H30 -0.00006 -0.05664 -0.10786
H31 0.00031 -0.00054 -0.00031
H32 0.00005 -0.00031 -0.00051
H33 -0.00016 -0.00046 -0.00033
H34 0.00018 0.00163 -0.00995
H35 -0.00013 0.00038 -0.00037
H36 -0.03916 -0.06986 -0.09911
H37 0.00012 0.00013 -0.00063
H38 0.00015 0.00553 0.00097
H39 0.00002 0.00006 0.00031
H40 -0.00065 0.00028 0.00107
H41 0.00146 0.00154 -0.00076
H42 -0.00108 -0.00032 0.00082
Sc1 -0.00002 0.00121 0.00275
Sc2 0.00053 -0.00085 0.00594
Sc3 0.00014 0.00136 0.00268
Sc4 0.00031 0.00035 0.00073
Sc5 0.01864 0.00885 0.02237
Sc6 -0.00012 -0.00111 -0.00251
Sc7 -0.00028 -0.00245 0.00494
Sc8 0.00165 0.02704 0.05563
Sc9 -0.00019 0.00105 -0.00002
Sc10 -0.01971 0.00868 0.02357
Sb1 0.00044 -0.00066 0.00030
Sb2 -0.00320 -0.00116 -0.00208
Sb3 -0.00053 -0.00047 0.00010
Sb4 0.00257 -0.00186 -0.00259

H30 moved by 0.00011 -0.00222 -0.01483
H1 0.00204 -0.00206 0.00044
H2 0.00003 0.00074 -0.00053
H3 -0.00023 0.00040 0.00156
H4 -0.00115 0.00152 0.00004
H5 -0.00010 -0.00053 0.00097
H6 0.00496 0.00674 0.00646
H7 0.00011 -0.00008 0.00076
H8 -0.00040 0.00178 -0.00844
H9 0.00030 0.00134 0.00196
H10 -0.00339 0.00165 -0.00108
H11 0.00063 -0.00094 0.00138
H12 -0.00048 -0.00055 -0.00101
H13 0.00034 -0.00219 0.00826
H14 0.00108 -0.00044 -0.00094
H15 -0.00448 -0.00670 -0.00689
H16 0.00355 -0.00140 -0.00009
H17 -0.00017 -0.00414 0.00095
H18 -0.00036 0.00104 -0.00094
H19 -0.00079 -0.00050 -0.00118
H20 0.00255 -0.00069 -0.00051
H21 0.00069 -0.00015 -0.00091
H22 -0.00186 -0.00179 0.00095
H23 -0.00057 -0.00231 -0.00675
H24 -0.00038 0.00060 0.00062
H25 0.00073 0.00050 0.00091
H26 0.00016 -0.00264 0.00309
H27 0.03899 0.06909 0.09865
H28 0.00010 0.00023 0.00129
H29 0.00002 -0.00209 0.00946
H30 0.00082 0.05837 0.11135
H31 0.00030 -0.00053 -0.00033
H32 0.00002 -0.00026 -0.00060
H33 0.00035 0.00073 0.00024
H34 0.00017 0.00177 -0.00990
H35 -0.00012 -0.00034 -0.00005
H36 -0.03917 -0.06995 -0.09924
H37 0.00010 0.00006 -0.00068
H38 -0.00021 -0.00567 -0.00100
H39 0.00003 0.00010 0.00045
H40 0.00083 -0.00075 -0.00147
H41 -0.00159 -0.00155 0.00097
H42 -0.00055 -0.00021 0.00075
Sc1 -0.00011 0.00161 0.00380
Sc2 -0.00117 0.00114 -0.00632
Sc3 -0.00040 -0.00093 -0.00279
Sc4 0.00001 -0.00015 -0.00072
Sc5 -0.01853 -0.00818 -0.02215
Sc6 0.00010 0.00218 0.00164
Sc7 0.00049 0.00252 -0.00472
Sc8 -0.00160 -0.02919 -0.05984
Sc9 0.00033 -0.00155 -0.00028
Sc10 0.01832 -0.00824 -0.02289
Sb1 -0.00071 -0.00041 0.00021
Sb2 0.00280 0.00126 0.00237
Sb3 0.00037 -0.00001 0.00022
Sb4 -0.00280 0.00174 0.00250

H31 moved by 0.01499 0.00001 -0.00040
H1 -0.00032 -0.00011 -0.00003
H2 -0.00013 -0.00004 0.00006
H3 -0.00013 0.00003 -0.00004
H4 -0.00008 0.00021 0.00075
H5 -0.00018 -0.00002 0.00017
H6 0.00488 0.00658 0.00640
H7 0.00003 0.00003 0.00001
H8 -0.00039 0.00174 -0.00847
H9 0.00014 -0.00011 -0.00007
H10 -0.00350 0.00155 -0.00096
H11 0.00087 -0.00116 0.00140
H12 0.00028 -0.00010 0.00007
H13 0.00032 -0.00215 0.00826
H14 0.00124 0.00009 -0.00161
H15 -0.00446 -0.00654 -0.00686
H16 0.00370 -0.00121 -0.00004
H17 -0.00018 -0.00005 -0.00043
H18 -0.00039 0.00113 -0.00118
H19 -0.00033 0.00023 -0.00057
H20 0.00009 -0.00018 -0.00010
H21 -0.00003 0.00007 0.00054
H22 -0.00020 0.00008 -0.00008
H23 -0.00018 -0.00007 -0.00004
H24 0.00008 -0.00006 0.00001
H25 0.00094 0.00055 0.00067
H26 0.00002 -0.00008 0.00004
H27 0.03904 0.06935 0.09845
H28 -0.00016 -0.00005 0.00005
H29 0.00005 -0.00201 0.00947
H30 0.00022 0.00002 -0.00005
H31 -0.00683 0.04241 -0.01135
H32 0.00008 -0.00033 -0.00048
H33 0.00010 0.00015 -0.00003
H34 0.00016 0.00169 -0.00993
H35 -0.00001 0.00002 -0.00020
H36 -0.03919 -0.06994 -0.09922
H37 0.00597 -0.04293 0.01092
H38 -0.00002 -0.00005 0.00002
H39 0.00001 0.00018 0.00051
H40 0.00007 -0.00031 -0.00028
H41 -0.00004 0.00000 0.00009
H42 -0.00083 -0.00027 0.00079
Sc1 0.00042 0.00142 0.00335
Sc2 -0.00031 0.00014 -0.00020
Sc3 -0.00012 0.00022 -0.00007
Sc4 0.00011 -0.00002 0.00005
Sc5 -0.00034 0.00021 0.00007
Sc6 -0.00009 0.00045 -0.00061
Sc7 0.00008 0.00001 0.00011
Sc8 0.00012 0.00007 0.00004
Sc9 0.00029 -0.00009 -0.00019
Sc10 -0.00019 0.00014 0.00018
Sb1 -0.00022 -0.00056 0.00018
Sb2 -0.00018 0.00005 0.00013
Sb3 -0.00011 -0.00036 0.00032
Sb4 -0.00014 -0.00005 -0.00004

H31 moved by -0.01499 -0.00001 0.00040
H1 -0.00031 -0.00012 -0.00004
H2 -0.00012 -0.00003 0.00004
H3 -0.00012 0.00002 -0.00005
H4 -0.00009 0.00021 0.00075
H5 -0.00017 -0.00002 0.00017
H6 0.00493 0.00678 0.00646
H7 0.00015 0.00003 0.00003
H8 -0.00042 0.00174 -0.00847
H9 0.00014 -0.00012 -0.00007
H10 -0.00346 0.00185 -0.00098
H11 0.00041 -0.00077 0.00146
H12 0.00031 -0.00022 -0.00005
H13 0.00036 -0.00215 0.00826
H14 0.00061 0.00022 -0.00009
H15 -0.00441 -0.00675 -0.00686
H16 0.00362 -0.00164 0.00013
H17 -0.00015 -0.00005 -0.00044
H18 -0.00037 0.00102 -0.00078
H19 -0.00091 0.00008 -0.00172
H20 0.00011 -0.00018 -0.00012
H21 -0.00002 0.00007 0.00055
H22 -0.00021 0.00009 -0.00009
H23 -0.00014 -0.00006 -0.00002
H24 0.00010 -0.00002 0.00003
H25 0.00092 0.00055 0.00068
H26 0.00001 -0.00007 0.00003
H27 0.03892 0.06873 0.09873
H28 -0.00016 -0.00003 0.00005
H29 0.00000 -0.00203 0.00947
H30 0.00020 0.00002 -0.00005
H31 0.00498 -0.03386 0.00828
H32 0.00000 -0.00024 -0.00062
H33 0.00009 0.00011 -0.00006
H34 0.00019 0.00171 -0.00992
H35 -0.00024 0.00002 -0.00022
H36 -0.03914 -0.06987 -0.09912
H37 -0.00331 0.03351 -0.00983
H38 -0.00003 -0.00005 0.00002
H39 0.00003 -0.00003 0.00024
H40 0.00010 -0.00018 -0.00013
H41 -0.00004 0.00000 0.00008
H42 -0.00081 -0.00026 0.00077
Sc1 -0.00054 0.00141 0.00326
Sc2 -0.00029 0.00014 -0.00015
Sc3 -0.00012 0.00023 0.00001
Sc4 0.00022 0.00024 -0.00005
Sc5 -0.00035 0.00030 0.00007
Sc6 0.00007 0.00063 -0.00032
Sc7 0.00008 0.00002 0.00014
Sc8 0.00012 0.00008 0.00005
Sc9 -0.00016 -0.00041 -0.00012
Sc10 -0.00017 0.00005 0.00021
Sb1 -0.00005 -0.00053 0.00035
Sb2 -0.00019 0.00005 0.00013
Sb3 -0.00003 -0.00013 0.00001
Sb4 -0.00013 -0.00007 -0.00006

H31 moved by 0.00352 0.01458 -0.00020
H1 -0.00031 -0.00011 -0.00004
H2 -0.00005 0.00002 0.00000
H3 -0.00012 0.00004 -0.00006
H4 -0.00009 0.00022 0.00074
H5 -0.00018 -0.00001 0.00016
H6 0.00492 0.00673 0.00647
H7 0.00008 -0.00003 0.00014
H8 -0.00039 0.00173 -0.00847
H9 0.00014 -0.00010 -0.00008
H10 -0.00373 0.00165 -0.00092
H11 0.00064 -0.00098 0.00139
H12 0.00031 0.00000 0.00009
H13 0.00033 -0.00214 0.00826
H14 0.00049 0.00005 -0.00018
H15 -0.00443 -0.00671 -0.00686
H16 0.00403 -0.00133 -0.00008
H17 -0.00014 -0.00001 -0.00038
H18 -0.00030 0.00104 -0.00102
H19 -0.00006 0.00010 -0.00041
H20 0.00009 -0.00019 -0.00013
H21 -0.00001 0.00005 0.00056
H22 -0.00021 0.00009 -0.00011
H23 -0.00020 -0.00008 -0.00007
H24 0.00009 -0.00007 0.00003
H25 0.00094 0.00055 0.00066
H26 0.00002 -0.00007 0.00002
H27 0.03933 0.07000 0.09792
H28 -0.00016 -0.00003 0.00003
H29 0.00003 -0.00201 0.00948
H30 0.00022 0.00001 -0.00005
H31 0.04464 -0.48611 0.12609
H32 0.00000 -0.00036 -0.00082
H33 0.00011 0.00012 -0.00007
H34 0.00017 0.00169 -0.00993
H35 -0.00011 -0.00003 -0.00011
H36 -0.03913 -0.06958 -0.09953
H37 -0.04468 0.48292 -0.12358
H38 -0.00004 -0.00003 0.00000
H39 0.00014 0.00019 0.00080
H40 0.00008 -0.00017 -0.00008
H41 -0.00003 0.00000 0.00007
H42 -0.00083 -0.00028 0.00081
Sc1 -0.00044 -0.00021 -0.00038
Sc2 -0.00030 0.00015 -0.00020
Sc3 -0.00011 0.00024 0.00003
Sc4 0.00007 0.00042 -0.00004
Sc5 -0.00037 0.00020 0.00022
Sc6 0.00017 0.00013 -0.00041
Sc7 0.00008 0.00003 0.00015
Sc8 0.00011 0.00009 0.00012
Sc9 0.00016 0.00023 -0.00018
Sc10 -0.00017 0.00005 0.00025
Sb1 0.00002 0.00155 -0.00063
Sb2 -0.00021 0.00004 0.00013
Sb3 -0.00049 0.00039 0.00032
Sb4 -0.00012 -0.00007 -0.00008

H31 moved by -0.00352 -0.01458 0.00020
H1 -0.00032 -0.00012 -0.00002
H2 -0.00020 -0.00010 0.00009
H3 -0.00013 0.00002 -0.00003
H4 -0.00009 0.00021 0.00076
H5 -0.00017 -0.00003 0.00018
H6 0.00490 0.00663 0.00639
H7 0.00010 0.00009 -0.00010
H8 -0.00041 0.00175 -0.00847
H9 0.00014 -0.00012 -0.00006
H10 -0.00323 0.00176 -0.00102
H11 0.00065 -0.00094 0.00146
H12 0.00028 -0.00033 -0.00007
H13 0.00035 -0.00216 0.00826
H14 0.00134 0.00026 -0.00150
H15 -0.00445 -0.00659 -0.00686
H16 0.00327 -0.00154 0.00018
H17 -0.00019 -0.00010 -0.00049
H18 -0.00046 0.00111 -0.00094
H19 -0.00118 0.00021 -0.00188
H20 0.00010 -0.00017 -0.00009
H21 -0.00003 0.00008 0.00053
H22 -0.00020 0.00008 -0.00006
H23 -0.00012 -0.00006 0.00001
H24 0.00009 -0.00001 0.00001
H25 0.00093 0.00054 0.00069
H26 0.00001 -0.00009 0.00004
H27 0.03861 0.06806 0.09929
H28 -0.00015 -0.00005 0.00007
H29 0.00001 -0.00203 0.00945
H30 0.00020 0.00002 -0.00005
H31 -0.03452 0.44667 -0.11266
H32 0.00008 -0.00022 -0.00028
H33 0.00009 0.00014 -0.00002
H34 0.00019 0.00171 -0.00992
H35 -0.00015 0.00007 -0.00031
H36 -0.03920 -0.07024 -0.09879
H37 0.03540 -0.44428 0.10806
H38 -0.00002 -0.00006 0.00004
H39 -0.00010 -0.00003 -0.00005
H40 0.00009 -0.00031 -0.00033
H41 -0.00004 0.00000 0.00010
H42 -0.00081 -0.00025 0.00076
Sc1 0.00032 0.00304 0.00700
Sc2 -0.00030 0.00013 -0.00015
Sc3 -0.00013 0.00020 -0.00008
Sc4 0.00025 -0.00020 0.00004
Sc5 -0.00032 0.00031 -0.00008
Sc6 -0.00019 0.00096 -0.00049
Sc7 0.00008 0.00001 0.00010
Sc8 0.00012 0.00006 -0.00004
Sc9 -0.00002 -0.00073 -0.00013
Sc10 -0.00019 0.00014 0.00014
Sb1 -0.00031 -0.00266 0.00116
Sb2 -0.00016 0.00006 0.00014
Sb3 0.00035 -0.00087 0.00001
Sb4 -0.00015 -0.00005 -0.00002

H31 moved by -0.00011 0.00222 0.01483
H1 -0.00031 -0.00010 -0.00002
H2 -0.00010 0.00002 0.00000
H3 -0.00012 0.00002 -0.00006
H4 -0.00009 0.00021 0.00075
H5 -0.00018 -0.00002 0.00016
H6 0.00491 0.00660 0.00636
H7 0.00010 -0.00004 0.00011
H8 -0.00042 0.00177 -0.00847
H9 0.00014 -0.00011 -0.00006
H10 -0.00340 0.00172 -0.00101
H11 0.00048 -0.00080 0.00142
H12 0.00032 -0.00011 0.00012
H13 0.00036 -0.00218 0.00825
H14 0.00008 0.00013 0.00034
H15 -0.00448 -0.00654 -0.00680
H16 0.00355 -0.00149 0.00014
H17 -0.00016 -0.00001 -0.00036
H18 -0.00047 0.00103 -0.00079
H19 0.00003 0.00007 -0.00043
H20 0.00011 -0.00018 -0.00012
H21 -0.00002 0.00008 0.00054
H22 -0.00021 0.00010 -0.00009
H23 -0.00019 -0.00005 -0.00007
H24 0.00009 -0.00005 0.00002
H25 0.00092 0.00054 0.00068
H26 0.00002 -0.00007 0.00002
H27 0.03886 0.06861 0.09854
H28 -0.00016 -0.00003 0.00003
H29 0.00001 -0.00206 0.00944
H30 0.00021 0.00002 -0.00004
H31 -0.00462 0.05481 -0.02030
H32 0.00007 -0.00044 -0.00036
H33 0.00010 0.00014 -0.00008
H34 0.00019 0.00173 -0.00991
H35 -0.00013 -0.00007 -0.00015
H36 -0.03918 -0.07007 -0.09862
H37 0.00564 -0.05406 0.01600
H38 -0.00003 -0.00004 0.00002
H39 0.00011 0.00036 0.00066
H40 0.00006 -0.00012 -0.00005
H41 -0.00004 0.00001 0.00007
H42 -0.00081 -0.00025 0.00077
Sc1 -0.00014 0.00026 0.00242
Sc2 -0.00029 0.00015 -0.00021
Sc3 -0.00012 0.00024 0.00003
Sc4 0.00018 0.00033 0.00015
Sc5 -0.00037 0.00019 0.00007
Sc6 -0.00008 0.00014 -0.00004
Sc7 0.00007 0.00001 0.00015
Sc8 0.00011 0.00009 0.00006
Sc9 0.00001 -0.00001 0.00002
Sc10 -0.00016 -0.00001 0.00020
Sb1 -0.00001 -0.00040 0.00035
Sb2 -0.00019 0.00004 0.00012
Sb3 -0.00014 -0.00003 0.00009
Sb4 -0.00013 -0.00006 -0.00006

H31 moved by 0.00011 -0.00222 -0.01483
H1 -0.00032 -0.00013 -0.00004
H2 -0.00016 -0.00009 0.00010
H3 -0.00013 0.00004 -0.00003
H4 -0.00009 0.00022 0.00075
H5 -0.00018 -0.00003 0.00018
H6 0.00491 0.00676 0.00650
H7 0.00008 0.00011 -0.00007
H8 -0.00039 0.00171 -0.00847
H9 0.00014 -0.00011 -0.00007
H10 -0.00356 0.00168 -0.00093
H11 0.00081 -0.00112 0.00144
H12 0.00027 -0.00021 -0.00010
H13 0.00032 -0.00212 0.00827
H14 0.00176 0.00018 -0.00206
H15 -0.00440 -0.00675 -0.00692
H16 0.00375 -0.00137 -0.00004
H17 -0.00018 -0.00009 -0.00051
H18 -0.00029 0.00112 -0.00117
H19 -0.00127 0.00024 -0.00186
H20 0.00009 -0.00018 -0.00010
H21 -0.00002 0.00006 0.00055
H22 -0.00020 0.00007 -0.00008
H23 -0.00014 -0.00008 0.00001
H24 0.00009 -0.00004 0.00002
H25 0.00095 0.00055 0.00067
H26 0.00001 -0.00008 0.00004
H27 0.03909 0.06947 0.09863
H28 -0.00015 -0.00005 0.00007
H29 0.00004 -0.00197 0.00949
H30 0.00021 0.00002 -0.00006
H31 0.00445 -0.04688 0.01527
H32 0.00000 -0.00013 -0.00074
H33 0.00009 0.00012 -0.00001
H34 0.00016 0.00166 -0.00993
H35 -0.00012 0.00011 -0.00027
H36 -0.03915 -0.06975 -0.09970
H37 -0.00464 0.04527 -0.01291
H38 -0.00003 -0.00006 0.00002
H39 -0.00006 -0.00020 0.00010
H40 0.00010 -0.00037 -0.00035
H41 -0.00004 -0.00001 0.00010
H42 -0.00083 -0.00028 0.00080
Sc1 0.00001 0.00256 0.00412
Sc2 -0.00031 0.00013 -0.00013
Sc3 -0.00013 0.00021 -0.00008
Sc4 0.00014 -0.00012 -0.00016
Sc5 -0.00033 0.00032 0.00008
Sc6 0.00007 0.00095 -0.00086
Sc7 0.00009 0.00002 0.00010
Sc8 0.00012 0.00006 0.00003
Sc9 0.00013 -0.00049 -0.00033
Sc10 -0.00019 0.00020 0.00019
Sb1 -0.00027 -0.00068 0.00018
Sb2 -0.00017 0.00005 0.00014
Sb3 -0.00001 -0.00045 0.00024
Sb4 -0.00014 -0.00006 -0.00004

H32 moved by 0.01499 0.00001 -0.00040
H1 -0.00030 -0.00012 -0.00003
H2 -0.00013 -0.00004 0.00005
H3 -0.00012 0.00003 -0.00004
H4 -0.00004 0.00014 0.00088
H5 -0.00018 -0.00002 0.00017
H6 0.00514 0.00658 0.00645
H7 0.00009 0.00003 0.00003
H8 -0.00032 0.00187 -0.00829
H9 0.00014 -0.00011 -0.00008
H10 -0.00351 0.00169 -0.00098
H11 0.00061 -0.00092 0.00146
H12 0.00030 -0.00016 0.00002
H13 0.00044 -0.00203 0.00818
H14 0.00090 0.00015 -0.00084
H15 -0.00460 -0.00672 -0.00696
H16 0.00366 -0.00143 0.00008
H17 -0.00016 -0.00006 -0.00043
H18 -0.00029 0.00105 -0.00098
H19 -0.00060 0.00015 -0.00113
H20 0.00015 -0.00015 -0.00008
H21 0.00015 -0.00030 0.00070
H22 -0.00021 0.00008 -0.00009
H23 -0.00016 -0.00007 -0.00003
H24 0.00009 -0.00004 0.00002
H25 0.00090 0.00059 0.00053
H26 0.00002 -0.00008 0.00003
H27 0.03900 0.06916 0.09853
H28 -0.00016 -0.00004 0.00006
H29 0.00010 -0.00215 0.00954
H30 0.00021 0.00002 -0.00004
H31 0.00034 -0.00058 -0.00028
H32 -0.00167 0.00297 0.00327
H33 0.00010 0.00013 -0.00005
H34 0.00030 0.00153 -0.01010
H35 -0.00012 0.00002 -0.00021
H36 -0.03912 -0.06998 -0.09907
H37 0.00010 0.00018 -0.00059
H38 -0.00002 -0.00005 0.00002
H39 0.00066 -0.00295 -0.00359
H40 0.00008 -0.00024 -0.00020
H41 -0.00005 -0.00001 0.00005
H42 -0.00067 0.00004 0.00067
Sc1 -0.00006 0.00138 0.00322
Sc2 -0.00029 0.00015 -0.00020
Sc3 -0.00015 0.00026 0.00006
Sc4 0.00016 0.00010 -0.00001
Sc5 -0.00035 0.00026 0.00005
Sc6 -0.00002 0.00055 -0.00041
Sc7 0.00008 0.00001 0.00015
Sc8 0.00016 0.00007 -0.00005
Sc9 0.00006 -0.00024 -0.00016
Sc10 -0.00016 0.00010 0.00018
Sb1 -0.00012 -0.00053 0.00028
Sb2 -0.00015 0.00004 0.00013
Sb3 -0.00008 -0.00024 0.00016
Sb4 -0.00011 -0.00009 -0.00006

H32 moved by -0.01499 -0.00001 0.00040
H1 -0.00033 -0.00012 -0.00004
H2 -0.00012 -0.00004 0.00005
H3 -0.00013 0.00002 -0.00005
H4 -0.00013 0.00028 0.00062
H5 -0.00018 -0.00002 0.00017
H6 0.00469 0.00678 0.00641
H7 0.00009 0.00003 0.00001
H8 -0.00049 0.00161 -0.00864
H9 0.00014 -0.00011 -0.00006
H10 -0.00345 0.00171 -0.00096
H11 0.00068 -0.00101 0.00139
H12 0.00029 -0.00016 0.00000
H13 0.00025 -0.00226 0.00833
H14 0.00093 0.00015 -0.00085
H15 -0.00428 -0.00657 -0.00676
H16 0.00365 -0.00143 0.00002
H17 -0.00017 -0.00005 -0.00044
H18 -0.00046 0.00110 -0.00098
H19 -0.00063 0.00015 -0.00115
H20 0.00005 -0.00021 -0.00014
H21 -0.00021 0.00044 0.00039
H22 -0.00020 0.00009 -0.00008
H23 -0.00016 -0.00006 -0.00004
H24 0.00009 -0.00004 0.00002
H25 0.00096 0.00051 0.00083
H26 0.00001 -0.00007 0.00003
H27 0.03895 0.06892 0.09864
H28 -0.00016 -0.00004 0.00005
H29 -0.00006 -0.00188 0.00939
H30 0.00021 0.00001 -0.00007
H31 0.00026 -0.00050 -0.00036
H32 0.00214 -0.01020 -0.01279
H33 0.00010 0.00013 -0.00005
H34 0.00005 0.00187 -0.00974
H35 -0.00013 0.00001 -0.00021
H36 -0.03921 -0.06983 -0.09927
H37 0.00011 0.00002 -0.00072
H38 -0.00003 -0.00005 0.00002
H39 -0.00101 0.00977 0.01275
H40 0.00009 -0.00024 -0.00020
H41 -0.00003 0.00001 0.00011
H42 -0.00096 -0.00057 0.00090
Sc1 -0.00007 0.00142 0.00333
Sc2 -0.00031 0.00013 -0.00015
Sc3 -0.00009 0.00018 -0.00011
Sc4 0.00016 0.00011 0.00001
Sc5 -0.00034 0.00025 0.00009
Sc6 0.00000 0.00053 -0.00049
Sc7 0.00007 0.00002 0.00011
Sc8 0.00007 0.00008 0.00013
Sc9 0.00008 -0.00025 -0.00015
Sc10 -0.00020 0.00009 0.00021
Sb1 -0.00016 -0.00054 0.00024
Sb2 -0.00021 0.00005 0.00012
Sb3 -0.00007 -0.00024 0.00017
Sb4 -0.00016 -0.00003 -0.00004

H32 moved by 0.00352 0.01458 -0.00020
H1 -0.00031 -0.00011 -0.00005
H2 -0.00013 -0.00004 0.00003
H3 -0.00014 0.00003 -0.00005
H4 -0.00007 0.00017 0.00087
H5 -0.00017 -0.00001 0.00016
H6 0.00479 0.00652 0.00632
H7 0.00009 0.00004 0.00002
H8 -0.00024 0.00200 -0.00817
H9 0.00016 -0.00009 -0.00011
H10 -0.00347 0.00170 -0.00098
H11 0.00075 -0.00096 0.00151
H12 0.00029 -0.00017 0.00000
H13 0.00052 -0.00190 0.00816
H14 0.00092 0.00015 -0.00086
H15 -0.00442 -0.00639 -0.00669
H16 0.00362 -0.00140 0.00009
H17 -0.00017 -0.00006 -0.00044
H18 -0.00042 0.00111 -0.00102
H19 -0.00062 0.00016 -0.00116
H20 0.00013 -0.00023 -0.00010
H21 -0.00034 0.00050 0.00023
H22 -0.00021 0.00009 -0.00010
H23 -0.00016 -0.00006 -0.00005
H24 0.00010 -0.00003 0.00002
H25 0.00090 0.00055 0.00072
H26 0.00002 -0.00007 0.00002
H27 0.03901 0.06889 0.09835
H28 -0.00015 -0.00003 0.00005
H29 -0.00015 -0.00176 0.00941
H30 0.00019 0.00002 -0.00007
H31 0.00027 -0.00061 -0.00046
H32 -0.00206 -0.20052 -0.24049
H33 0.00010 0.00013 -0.00006
H34 0.00003 0.00197 -0.00968
H35 -0.00013 0.00003 -0.00022
H36 -0.03912 -0.06971 -0.09885
H37 0.00011 0.00011 -0.00060
H38 -0.00002 -0.00006 0.00002
H39 0.00208 0.19796 0.24051
H40 0.00008 -0.00025 -0.00022
H41 -0.00005 -0.00002 0.00006
H42 -0.00051 0.00032 0.00044
Sc1 -0.00007 0.00144 0.00331
Sc2 -0.00028 0.00012 -0.00016
Sc3 -0.00017 0.00025 -0.00008
Sc4 0.00016 0.00009 0.00003
Sc5 -0.00035 0.00029 0.00010
Sc6 -0.00001 0.00057 -0.00041
Sc7 0.00006 0.00001 0.00021
Sc8 0.00017 0.00008 -0.00006
Sc9 0.00007 -0.00027 -0.00013
Sc10 -0.00015 0.00015 0.00031
Sb1 -0.00012 -0.00055 0.00032
Sb2 -0.00014 0.00004 0.00004
Sb3 -0.00008 -0.00025 0.00019
Sb4 -0.00018 0.00004 -0.00028

H32 moved by -0.00352 -0.01458 0.00020
H1 -0.00032 -0.00012 -0.00002
H2 -0.00013 -0.00004 0.00006
H3 -0.00012 0.00003 -0.00004
H4 -0.00011 0.00025 0.00063
H5 -0.00018 -0.00003 0.00018
H6 0.00503 0.00684 0.00654
H7 0.00009 0.00003 0.00002
H8 -0.00056 0.00148 -0.00876
H9 0.00012 -0.00013 -0.00003
H10 -0.00349 0.00170 -0.00095
H11 0.00054 -0.00096 0.00134
H12 0.00030 -0.00015 0.00002
H13 0.00017 -0.00238 0.00836
H14 0.00092 0.00015 -0.00083
H15 -0.00446 -0.00690 -0.00703
H16 0.00369 -0.00146 0.00000
H17 -0.00016 -0.00005 -0.00044
H18 -0.00034 0.00103 -0.00094
H19 -0.00061 0.00015 -0.00113
H20 0.00007 -0.00013 -0.00013
H21 0.00030 -0.00035 0.00086
H22 -0.00021 0.00008 -0.00007
H23 -0.00016 -0.00007 -0.00002
H24 0.00009 -0.00005 0.00002
H25 0.00096 0.00055 0.00062
H26 0.00002 -0.00009 0.00004
H27 0.03894 0.06919 0.09882
H28 -0.00016 -0.00005 0.00005
H29 0.00019 -0.00226 0.00952
H30 0.00023 0.00001 -0.00003
H31 0.00034 -0.00047 -0.00018
H32 -0.00084 0.19911 0.25415
H33 0.00010 0.00013 -0.00004
H34 0.00032 0.00143 -0.01016
H35 -0.00012 0.00001 -0.00020
H36 -0.03921 -0.07010 -0.09949
H37 0.00011 0.00009 -0.00071
H38 -0.00004 -0.00004 0.00002
H39 0.00094 -0.19700 -0.25455
H40 0.00009 -0.00023 -0.00018
H41 -0.00003 0.00002 0.00011
H42 -0.00114 -0.00086 0.00113
Sc1 -0.00006 0.00137 0.00324
Sc2 -0.00032 0.00015 -0.00019
Sc3 -0.00007 0.00019 0.00004
Sc4 0.00016 0.00013 -0.00003
Sc5 -0.00034 0.00022 0.00005
Sc6 -0.00001 0.00051 -0.00049
Sc7 0.00009 0.00002 0.00004
Sc8 0.00007 0.00008 0.00015
Sc9 0.00007 -0.00023 -0.00018
Sc10 -0.00021 0.00004 0.00009
Sb1 -0.00015 -0.00052 0.00020
Sb2 -0.00022 0.00006 0.00021
Sb3 -0.00007 -0.00023 0.00014
Sb4 -0.00009 -0.00016 0.00017

H32 moved by -0.00011 0.00222 0.01483
H1 -0.00030 -0.00012 0.00005
H2 -0.00012 -0.00002 0.00002
H3 -0.00013 0.00003 -0.00003
H4 0.00001 0.00010 0.00124
H5 -0.00017 -0.00003 0.00020
H6 0.00484 0.00654 0.00629
H7 0.00009 0.00001 0.00001
H8 -0.00018 0.00206 -0.00839
H9 0.00018 -0.00001 -0.00007
H10 -0.00347 0.00170 -0.00093
H11 0.00074 -0.00101 0.00155
H12 0.00030 -0.00015 0.00002
H13 0.00034 -0.00208 0.00836
H14 0.00090 0.00015 -0.00082
H15 -0.00444 -0.00643 -0.00669
H16 0.00367 -0.00142 0.00002
H17 -0.00011 -0.00004 -0.00046
H18 -0.00042 0.00112 -0.00106
H19 -0.00060 0.00015 -0.00112
H20 0.00012 -0.00020 0.00022
H21 -0.00006 -0.00002 0.00030
H22 -0.00020 0.00010 0.00000
H23 -0.00018 -0.00005 -0.00004
H24 0.00009 -0.00005 0.00004
H25 0.00089 0.00041 0.00117
H26 0.00000 -0.00012 0.00008
H27 0.03890 0.06885 0.09842
H28 -0.00015 -0.00006 0.00004
H29 0.00002 -0.00196 0.00958
H30 0.00017 0.00008 -0.00002
H31 0.00037 -0.00084 -0.00011
H32 -0.00049 -0.27275 -0.35164
H33 0.00010 0.00015 -0.00006
H34 -0.00008 0.00211 -0.00982
H35 -0.00013 0.00001 -0.00021
H36 -0.03901 -0.06961 -0.09892
H37 0.00014 0.00044 -0.00057
H38 -0.00006 -0.00003 0.00001
H39 0.00043 0.27220 0.35121
H40 0.00008 -0.00025 -0.00022
H41 -0.00005 -0.00010 0.00029
H42 -0.00080 -0.00031 0.00059
Sc1 -0.00008 0.00136 0.00323
Sc2 -0.00043 0.00030 -0.00025
Sc3 -0.00039 -0.00001 -0.00065
Sc4 0.00015 0.00013 0.00001
Sc5 -0.00035 0.00022 0.00000
Sc6 0.00000 0.00052 -0.00042
Sc7 0.00027 0.00023 0.00006
Sc8 0.00033 -0.00021 -0.00056
Sc9 0.00008 -0.00023 -0.00015
Sc10 -0.00011 -0.00008 0.00031
Sb1 -0.00013 -0.00054 0.00026
Sb2 -0.00021 0.00003 0.00012
Sb3 -0.00009 -0.00023 0.00016
Sb4 -0.00024 -0.00005 -0.00062

H32 moved by 0.00011 -0.00222 -0.01483
H1 -0.00033 -0.00011 -0.00011
H2 -0.00014 -0.00005 0.00007
H3 -0.00012 0.00002 -0.00006
H4 -0.00018 0.00031 0.00027
H5 -0.00018 -0.00001 0.00015
H6 0.00498 0.00682 0.00658
H7 0.00008 0.00005 0.00003
H8 -0.00062 0.00143 -0.00856
H9 0.00010 -0.00021 -0.00007
H10 -0.00349 0.00171 -0.00101
H11 0.00055 -0.00091 0.00130
H12 0.00029 -0.00018 -0.00001
H13 0.00034 -0.00221 0.00817
H14 0.00093 0.00015 -0.00087
H15 -0.00444 -0.00686 -0.00704
H16 0.00364 -0.00143 0.00007
H17 -0.00022 -0.00006 -0.00041
H18 -0.00033 0.00103 -0.00090
H19 -0.00063 0.00015 -0.00116
H20 0.00008 -0.00016 -0.00043
H21 0.00002 0.00016 0.00077
H22 -0.00021 0.00007 -0.00017
H23 -0.00015 -0.00008 -0.00002
H24 0.00009 -0.00003 0.00000
H25 0.00098 0.00068 0.00019
H26 0.00003 -0.00003 -0.00002
H27 0.03905 0.06923 0.09876
H28 -0.00016 -0.00002 0.00006
H29 0.00003 -0.00207 0.00936
H30 0.00025 -0.00005 -0.00009
H31 0.00024 -0.00024 -0.00053
H32 0.00078 0.30172 0.37290
H33 0.00010 0.00011 -0.00004
H34 0.00043 0.00130 -0.01003
H35 -0.00012 0.00002 -0.00021
H36 -0.03931 -0.07019 -0.09943
H37 0.00007 -0.00024 -0.00074
H38 0.00000 -0.00006 0.00003
H39 -0.00060 -0.30159 -0.37277
H40 0.00009 -0.00024 -0.00019
H41 -0.00003 0.00010 -0.00012
H42 -0.00084 -0.00021 0.00097
Sc1 -0.00005 0.00145 0.00333
Sc2 -0.00018 -0.00001 -0.00009
Sc3 0.00013 0.00045 0.00058
Sc4 0.00018 0.00008 -0.00001
Sc5 -0.00034 0.00029 0.00015
Sc6 -0.00002 0.00057 -0.00047
Sc7 -0.00010 -0.00019 0.00019
Sc8 -0.00009 0.00035 0.00063
Sc9 0.00005 -0.00026 -0.00015
Sc10 -0.00025 0.00026 0.00009
Sb1 -0.00015 -0.00053 0.00025
Sb2 -0.00016 0.00006 0.00015
Sb3 -0.00006 -0.00025 0.00016
Sb4 -0.00004 -0.00008 0.00046

H33 moved by 0.01499 0.00001 -0.00040
H1 -0.00052 -0.00016 -0.00008
H2 0.00356 -0.00444 -0.00181
H3 0.00309 -0.00378 -0.00095
H4 -0.00009 0.00019 0.00077
H5 -0.00032 0.00015 -0.00023
H6 0.00491 0.00668 0.00644
H7 0.00179 0.00008 0.00011
H8 -0.00040 0.00174 -0.00847
H9 -0.00018 -0.00068 0.00046
H10 -0.00348 0.00169 -0.00096
H11 0.00065 -0.00095 0.00142
H12 0.00093 -0.00047 0.00000
H13 0.00034 -0.00215 0.00826
H14 0.00053 0.00134 -0.00108
H15 -0.00444 -0.00666 -0.00687
H16 0.00370 -0.00147 0.00011
H17 -0.00017 -0.00047 -0.00013
H18 -0.00038 0.00107 -0.00098
H19 -0.00079 -0.00124 -0.00088
H20 0.00013 -0.00019 -0.00010
H21 -0.00005 0.00008 0.00056
H22 -0.00109 0.00002 0.00013
H23 0.00363 0.00466 0.00238
H24 0.00198 -0.00009 -0.00021
H25 0.00092 0.00056 0.00066
H26 -0.00008 -0.00017 0.00037
H27 0.03899 0.06905 0.09860
H28 0.00280 0.00320 0.00042
H29 0.00003 -0.00202 0.00947
H30 -0.00034 0.00029 -0.00035
H31 0.00031 -0.00053 -0.00032
H32 0.00004 -0.00029 -0.00056
H33 -0.07374 0.00124 0.00005
H34 0.00018 0.00170 -0.00993
H35 -0.00074 0.00047 -0.00059
H36 -0.03917 -0.06990 -0.09916
H37 0.00012 0.00009 -0.00065
H38 -0.00085 0.00018 -0.00032
H39 0.00002 0.00008 0.00038
H40 -0.00019 0.00012 -0.00025
H41 -0.00013 0.00001 0.00009
H42 -0.00083 -0.00027 0.00078
Sc1 -0.00029 0.00207 0.00393
Sc2 -0.00130 0.00041 0.00005
Sc3 0.00036 0.00012 0.00054
Sc4 0.02159 0.00614 -0.01098
Sc5 -0.00137 0.00065 0.00067
Sc6 0.00193 -0.00056 -0.00149
Sc7 0.00442 -0.00076 -0.00019
Sc8 0.00060 0.00019 -0.00075
Sc9 0.02360 -0.00571 0.01231
Sc10 0.00950 -0.00005 0.00018
Sb1 0.00280 -0.00055 -0.00058
Sb2 -0.00042 0.00002 0.00008
Sb3 -0.00177 -0.00056 -0.00029
Sb4 -0.00030 -0.00016 -0.00006

H33 moved by -0.01499 -0.00001 0.00040
H1 -0.00011 -0.00007 0.00001
H2 -0.00381 0.00438 0.00193
H3 -0.00336 0.00382 0.00085
H4 -0.00009 0.00023 0.00073
H5 -0.00004 -0.00020 0.00056
H6 0.00491 0.00668 0.00643
H7 -0.00161 -0.00002 -0.00008
H8 -0.00040 0.00174 -0.00847
H9 0.00047 0.00049 -0.00061
H10 -0.00347 0.00171 -0.00098
H11 0.00064 -0.00097 0.00143
H12 -0.00034 0.00015 0.00001
H13 0.00034 -0.00215 0.00826
H14 0.00133 -0.00106 -0.00062
H15 -0.00444 -0.00664 -0.00685
H16 0.00360 -0.00138 -0.00001
H17 -0.00016 0.00036 -0.00075
H18 -0.00037 0.00108 -0.00098
H19 -0.00047 0.00152 -0.00140
H20 0.00007 -0.00017 -0.00011
H21 0.00000 0.00006 0.00053
H22 0.00069 0.00011 -0.00022
H23 -0.00396 -0.00477 -0.00242
H24 -0.00180 0.00002 0.00023
H25 0.00094 0.00054 0.00069
H26 0.00011 0.00001 -0.00032
H27 0.03896 0.06904 0.09858
H28 -0.00311 -0.00329 -0.00033
H29 0.00002 -0.00202 0.00946
H30 0.00074 -0.00023 0.00024
H31 0.00030 -0.00055 -0.00033
H32 0.00003 -0.00029 -0.00055
H33 0.07396 0.00031 -0.00258
H34 0.00018 0.00170 -0.00992
H35 0.00048 -0.00027 0.00004
H36 -0.03915 -0.06990 -0.09918
H37 0.00010 0.00011 -0.00066
H38 0.00078 -0.00028 0.00035
H39 0.00003 0.00008 0.00038
H40 0.00036 -0.00062 -0.00018
H41 0.00005 -0.00001 0.00009
H42 -0.00081 -0.00026 0.00078
Sc1 0.00015 0.00074 0.00264
Sc2 0.00070 -0.00013 -0.00036
Sc3 -0.00062 0.00033 -0.00060
Sc4 -0.02281 -0.00654 0.01225
Sc5 0.00068 -0.00013 -0.00051
Sc6 -0.00194 0.00163 0.00061
Sc7 -0.00427 0.00071 0.00042
Sc8 -0.00034 -0.00004 0.00082
Sc9 -0.02193 0.00467 -0.01140
Sc10 -0.00985 0.00004 0.00031
Sb1 -0.00308 -0.00048 0.00109
Sb2 0.00005 0.00007 0.00017
Sb3 0.00163 0.00008 0.00055
Sb4 0.00003 0.00003 -0.00003

H33 moved by 0.00352 0.01458 -0.00020
H1 -0.00040 -0.00050 0.00006
H2 -0.00301 0.00225 0.00116
H3 -0.00350 0.00230 0.00086
H4 -0.00007 0.00023 0.00072
H5 -0.00016 -0.00031 0.00041
H6 0.00491 0.00668 0.00645
H7 0.00050 0.00047 0.00068
H8 -0.00042 0.00174 -0.00846
H9 -0.00088 -0.00074 -0.00007
H10 -0.00354 0.00171 -0.00094
H11 0.00065 -0.00096 0.00143
H12 0.00050 0.00026 0.00063
H13 0.00035 -0.00215 0.00825
H14 0.00138 0.00109 -0.00088
H15 -0.00444 -0.00665 -0.00687
H16 0.00370 -0.00151 0.00006
H17 -0.00081 0.00058 0.00026
H18 -0.00038 0.00107 -0.00098
H19 -0.00128 0.00028 -0.00114
H20 0.00006 -0.00031 -0.00026
H21 0.00001 0.00007 0.00052
H22 -0.00041 -0.00028 -0.00043
H23 0.00450 0.00455 0.00272
H24 0.00048 -0.00033 0.00053
H25 0.00093 0.00058 0.00061
H26 0.00000 -0.00062 0.00047
H27 0.03900 0.06905 0.09864
H28 0.00410 0.00354 0.00078
H29 0.00001 -0.00202 0.00947
H30 0.00107 -0.00022 -0.00066
H31 0.00032 -0.00055 -0.00031
H32 0.00003 -0.00028 -0.00053
H33 -0.01577 -0.06210 0.02606
H34 0.00019 0.00170 -0.00992
H35 -0.00057 0.00764 -0.00609
H36 -0.03919 -0.06991 -0.09922
H37 0.00010 0.00008 -0.00068
H38 0.00072 0.00097 0.00011
H39 0.00003 0.00008 0.00036
H40 0.00024 0.00090 0.00171
H41 -0.00004 -0.00007 -0.00015
H42 -0.00088 -0.00027 0.00074
Sc1 -0.00011 0.00107 0.00206
Sc2 -0.00029 0.00064 -0.00196
Sc3 0.00055 0.00045 0.00048
Sc4 0.00930 0.01220 -0.00841
Sc5 -0.00057 0.00022 0.00000
Sc6 0.00014 -0.00185 -0.00195
Sc7 0.00061 -0.00233 -0.00641
Sc8 -0.00027 0.00042 0.00024
Sc9 0.00173 0.00992 -0.00288
Sc10 0.00114 0.02334 -0.00808
Sb1 0.00038 -0.00230 -0.00025
Sb2 -0.00026 0.00035 0.00043
Sb3 -0.00020 -0.00044 0.00204
Sb4 -0.00016 0.00028 -0.00137

H33 moved by -0.00352 -0.01458 0.00020
H1 -0.00024 0.00026 -0.00013
H2 0.00280 -0.00236 -0.00109
H3 0.00325 -0.00222 -0.00094
H4 -0.00010 0.00019 0.00078
H5 -0.00020 0.00026 -0.00006
H6 0.00491 0.00668 0.00642
H7 -0.00032 -0.00038 -0.00061
H8 -0.00039 0.00174 -0.00848
H9 0.00113 0.00050 -0.00007
H10 -0.00342 0.00170 -0.00099
H11 0.00064 -0.00096 0.00142
H12 0.00010 -0.00057 -0.00059
H13 0.00033 -0.00215 0.00827
H14 0.00045 -0.00078 -0.00081
H15 -0.00444 -0.00664 -0.00686
H16 0.00361 -0.00134 0.00003
H17 0.00045 -0.00068 -0.00111
H18 -0.00037 0.00107 -0.00098
H19 0.00004 0.00005 -0.00115
H20 0.00014 -0.00005 0.00003
H21 -0.00006 0.00007 0.00057
H22 0.00000 0.00042 0.00035
H23 -0.00479 -0.00465 -0.00276
H24 -0.00031 0.00025 -0.00048
H25 0.00094 0.00052 0.00073
H26 0.00004 0.00046 -0.00041
H27 0.03895 0.06904 0.09854
H28 -0.00446 -0.00364 -0.00066
H29 0.00003 -0.00202 0.00947
H30 -0.00062 0.00025 0.00054
H31 0.00028 -0.00052 -0.00033
H32 0.00004 -0.00029 -0.00058
H33 0.01659 0.06053 -0.02543
H34 0.00016 0.00170 -0.00993
H35 0.00033 -0.00764 0.00577
H36 -0.03914 -0.06989 -0.09912
H37 0.00012 0.00011 -0.00063
H38 -0.00076 -0.00105 -0.00005
H39 0.00002 0.00008 0.00039
H40 -0.00006 -0.00138 -0.00207
H41 -0.00003 0.00007 0.00033
H42 -0.00076 -0.00026 0.00082
Sc1 -0.00001 0.00175 0.00446
Sc2 -0.00032 -0.00038 0.00157
Sc3 -0.00079 0.00000 -0.00050
Sc4 -0.00943 -0.01205 0.00867
Sc5 -0.00011 0.00031 0.00011
Sc6 -0.00016 0.00291 0.00105
Sc7 -0.00048 0.00227 0.00659
Sc8 0.00052 -0.00026 -0.00013
Sc9 -0.00170 -0.01032 0.00243
Sc10 -0.00158 -0.02122 0.00749
Sb1 -0.00067 0.00123 0.00077
Sb2 -0.00010 -0.00025 -0.00016
Sb3 0.00006 -0.00006 -0.00173
Sb4 -0.00012 -0.00040 0.00123

H33 moved by -0.00011 0.00222 0.01483
H1 -0.00032 -0.00055 -0.00067
H2 -0.00163 0.00072 -0.00079
H3 -0.00502 0.00396 -0.00100
H4 -0.00012 0.00013 0.00077
H5 -0.00012 -0.00026 -0.00038
H6 0.00485 0.00664 0.00637
H7 -0.00008 -0.00189 -0.00260
H8 -0.00039 0.00173 -0.00850
H9 0.00021 0.00009 -0.00034
H10 -0.00347 0.00168 -0.00105
H11 0.00067 -0.00099 0.00145
H12 0.00048 -0.00023 -0.00114
H13 0.00033 -0.00214 0.00827
H14 0.00055 -0.00055 -0.00099
H15 -0.00439 -0.00660 -0.00678
H16 0.00359 -0.00134 -0.00002
H17 0.00033 -0.00024 -0.00169
H18 -0.00041 0.00112 -0.00101
H19 -0.00023 -0.00075 -0.00120
H20 0.00017 0.00036 -0.00001
H21 -0.00007 0.00012 0.00060
H22 0.00014 -0.00445 0.00842
H23 0.00094 0.00049 -0.00155
H24 0.00016 0.00011 -0.00122
H25 0.00096 0.00050 0.00070
H26 -0.00018 -0.00024 -0.00053
H27 0.03899 0.06903 0.09856
H28 0.00397 0.00326 -0.00100
H29 0.00003 -0.00200 0.00948
H30 -0.00003 0.00043 -0.00048
H31 0.00032 -0.00057 -0.00035
H32 0.00004 -0.00030 -0.00056
H33 0.00083 0.01653 -0.04522
H34 0.00017 0.00169 -0.00995
H35 -0.00004 -0.00435 0.00132
H36 -0.03919 -0.06989 -0.09912
H37 0.00012 0.00016 -0.00064
H38 -0.00078 0.00028 -0.00089
H39 0.00002 0.00007 0.00038
H40 -0.00015 -0.00123 -0.00171
H41 -0.00011 0.00062 0.00066
H42 -0.00077 -0.00023 0.00083
Sc1 -0.00054 0.00267 0.00561
Sc2 -0.00037 0.00107 0.00250
Sc3 -0.00191 0.00001 0.00006
Sc4 -0.00875 -0.00318 0.01664
Sc5 -0.00007 -0.00004 0.00300
Sc6 0.00062 0.00256 0.00221
Sc7 0.00015 -0.00862 -0.00633
Sc8 0.00207 -0.00035 -0.00001
Sc9 0.00864 -0.00389 0.01653
Sc10 0.00040 -0.00275 0.01001
Sb1 0.00055 0.00051 0.00009
Sb2 -0.00089 0.00016 0.00006
Sb3 -0.00078 0.00141 0.00283
Sb4 0.00049 -0.00050 0.00040

H33 moved by 0.00011 -0.00222 -0.01483
H1 -0.00031 0.00032 0.00062
H2 0.00143 -0.00086 0.00086
H3 0.00471 -0.00388 0.00091
H4 -0.00005 0.00029 0.00073
H5 -0.00024 0.00021 0.00073
H6 0.00497 0.00672 0.00650
H7 0.00026 0.00192 0.00262
H8 -0.00041 0.00175 -0.00844
H9 0.00008 -0.00030 0.00020
H10 -0.00349 0.00172 -0.00088
H11 0.00062 -0.00093 0.00140
H12 0.00010 -0.00009 0.00116
H13 0.00035 -0.00216 0.00825
H14 0.00128 0.00085 -0.00070
H15 -0.00449 -0.00669 -0.00695
H16 0.00371 -0.00152 0.00012
H17 -0.00067 0.00013 0.00082
H18 -0.00035 0.00103 -0.00095
H19 -0.00101 0.00105 -0.00108
H20 0.00003 -0.00073 -0.00020
H21 0.00003 0.00002 0.00048
H22 -0.00056 0.00468 -0.00870
H23 -0.00131 -0.00068 0.00147
H24 0.00002 -0.00020 0.00126
H25 0.00091 0.00060 0.00065
H26 0.00021 0.00008 0.00059
H27 0.03896 0.06905 0.09862
H28 -0.00423 -0.00331 0.00111
H29 0.00002 -0.00203 0.00946
H30 0.00044 -0.00039 0.00038
H31 0.00028 -0.00051 -0.00029
H32 0.00004 -0.00028 -0.00055
H33 -0.00058 -0.01589 0.04499
H34 0.00019 0.00171 -0.00990
H35 -0.00022 0.00438 -0.00176
H36 -0.03914 -0.06992 -0.09922
H37 0.00010 0.00004 -0.00067
H38 0.00073 -0.00040 0.00094
H39 0.00002 0.00009 0.00038
H40 0.00032 0.00075 0.00130
H41 0.00004 -0.00062 -0.00049
H42 -0.00088 -0.00030 0.00073
Sc1 0.00041 0.00019 0.00095
Sc2 -0.00022 -0.00080 -0.00286
Sc3 0.00166 0.00044 -0.00016
Sc4 0.00848 0.00314 -0.01639
Sc5 -0.00063 0.00054 -0.00289
Sc6 -0.00063 -0.00145 -0.00310
Sc7 0.00000 0.00868 0.00655
Sc8 -0.00183 0.00051 0.00004
Sc9 -0.00794 0.00316 -0.01661
Sc10 -0.00076 0.00303 -0.00968
Sb1 -0.00081 -0.00159 0.00042
Sb2 0.00054 -0.00007 0.00020
Sb3 0.00061 -0.00187 -0.00246
Sb4 -0.00077 0.00039 -0.00050

H34 moved by 0.01499 0.00001 -0.00040
H1 -0.00030 -0.00015 -0.00003
H2 -0.00011 -0.00004 0.00005
H3 -0.00013 0.00004 -0.00003
H4 -0.00002 0.00004 0.00082
H5 -0.00017 -0.00001 0.00015
H6 0.00489 0.00652 0.00641
H7 0.00009 0.00003 0.00003
H8 0.00010 0.00173 -0.00844
H9 0.00017 -0.00011 -0.00007
H10 -0.00347 0.00170 -0.00097
H11 0.00075 -0.00100 0.00159
H12 0.00030 -0.00014 0.00003
H13 0.00027 -0.00212 0.00819
H14 0.00092 0.00015 -0.00084
H15 -0.00429 -0.00664 -0.00672
H16 0.00364 -0.00142 0.00006
H17 -0.00011 -0.00006 -0.00044
H18 -0.00035 0.00123 -0.00099
H19 -0.00062 0.00015 -0.00114
H20 0.00036 -0.00022 -0.00013
H21 0.00002 0.00003 0.00048
H22 -0.00020 0.00011 -0.00009
H23 -0.00019 -0.00006 -0.00003
H24 0.00009 -0.00006 0.00003
H25 0.00107 0.00077 0.00063
H26 -0.00001 -0.00009 0.00004
H27 0.03918 0.06929 0.09865
H28 -0.00016 -0.00004 0.00005
H29 0.00037 0.00015 -0.00362
H30 0.00018 0.00002 -0.00005
H31 0.00029 -0.00054 -0.00031
H32 0.00016 -0.00048 -0.00079
H33 0.00010 0.00014 -0.00006
H34 -0.00171 -0.00040 0.00331
H35 -0.00013 0.00002 -0.00021
H36 -0.03913 -0.06988 -0.09948
H37 0.00012 0.00011 -0.00067
H38 -0.00007 -0.00005 0.00002
H39 0.00009 -0.00003 0.00048
H40 0.00008 -0.00026 -0.00021
H41 -0.00014 0.00000 0.00010
H42 -0.00079 -0.00024 0.00081
Sc1 -0.00008 0.00141 0.00328
Sc2 -0.00040 0.00015 -0.00018
Sc3 -0.00027 0.00039 0.00011
Sc4 0.00014 0.00012 0.00001
Sc5 -0.00033 0.00024 0.00001
Sc6 0.00001 0.00053 -0.00048
Sc7 0.00027 -0.00001 0.00010
Sc8 0.00031 -0.00008 -0.00007
Sc9 0.00010 -0.00025 -0.00017
Sc10 -0.00016 0.00011 0.00025
Sb1 -0.00014 -0.00053 0.00025
Sb2 -0.00031 -0.00005 0.00036
Sb3 -0.00007 -0.00024 0.00018
Sb4 -0.00021 0.00002 -0.00026

H34 moved by -0.01499 -0.00001 0.00040
H1 -0.00033 -0.00008 -0.00003
H2 -0.00015 -0.00003 0.00004
H3 -0.00012 0.00002 -0.00006
H4 -0.00015 0.00039 0.00068
H5 -0.00018 -0.00004 0.00019
H6 0.00493 0.00684 0.00645
H7 0.00009 0.00004 0.00001
H8 -0.00091 0.00175 -0.00849
H9 0.00011 -0.00011 -0.00006
H10 -0.00349 0.00171 -0.00097
H11 0.00054 -0.00093 0.00126
H12 0.00030 -0.00018 -0.00001
H13 0.00041 -0.00217 0.00832
H14 0.00091 0.00015 -0.00085
H15 -0.00459 -0.00665 -0.00700
H16 0.00366 -0.00144 0.00004
H17 -0.00022 -0.00005 -0.00044
H18 -0.00041 0.00091 -0.00097
H19 -0.00061 0.00015 -0.00115
H20 -0.00016 -0.00013 -0.00007
H21 -0.00007 0.00011 0.00060
H22 -0.00021 0.00005 -0.00009
H23 -0.00014 -0.00007 -0.00004
H24 0.00009 -0.00003 0.00001
H25 0.00079 0.00033 0.00072
H26 0.00004 -0.00007 0.00002
H27 0.03877 0.06879 0.09852
H28 -0.00015 -0.00003 0.00005
H29 -0.00116 -0.00604 0.03300
H30 0.00024 0.00001 -0.00005
H31 0.00032 -0.00053 -0.00034
H32 -0.00009 -0.00010 -0.00032
H33 0.00010 0.00012 -0.00004
H34 0.00291 0.00562 -0.03358
H35 -0.00012 0.00002 -0.00021
H36 -0.03919 -0.06992 -0.09886
H37 0.00009 0.00009 -0.00064
H38 0.00001 -0.00005 0.00002
H39 -0.00004 0.00019 0.00027
H40 0.00008 -0.00023 -0.00019
H41 0.00006 0.00000 0.00006
H42 -0.00085 -0.00028 0.00076
Sc1 -0.00005 0.00140 0.00327
Sc2 -0.00020 0.00013 -0.00017
Sc3 0.00001 0.00006 -0.00016
Sc4 0.00018 0.00010 0.00000
Sc5 -0.00036 0.00027 0.00014
Sc6 -0.00003 0.00056 -0.00042
Sc7 -0.00011 0.00004 0.00016
Sc8 -0.00006 0.00024 0.00016
Sc9 0.00004 -0.00024 -0.00014
Sc10 -0.00020 0.00008 0.00014
Sb1 -0.00013 -0.00054 0.00026
Sb2 -0.00004 0.00015 -0.00010
Sb3 -0.00008 -0.00024 0.00015
Sb4 -0.00007 -0.00013 0.00014

H34 moved by 0.00352 0.01458 -0.00020
H1 -0.00031 -0.00016 -0.00015
H2 -0.00012 -0.00004 0.00006
H3 -0.00013 0.00004 -0.00003
H4 -0.00031 0.00054 0.00064
H5 -0.00019 0.00001 0.00013
H6 0.00484 0.00691 0.00640
H7 0.00009 0.00004 0.00004
H8 -0.00026 0.00170 -0.00845
H9 0.00013 -0.00018 -0.00011
H10 -0.00348 0.00169 -0.00096
H11 0.00071 -0.00109 0.00166
H12 0.00029 -0.00016 0.00003
H13 0.00034 -0.00205 0.00823
H14 0.00092 0.00015 -0.00084
H15 -0.00448 -0.00680 -0.00695
H16 0.00366 -0.00143 0.00004
H17 -0.00015 -0.00006 -0.00041
H18 -0.00024 0.00136 -0.00095
H19 -0.00062 0.00015 -0.00113
H20 0.00013 -0.00042 -0.00037
H21 0.00004 0.00002 0.00059
H22 -0.00021 0.00012 -0.00018
H23 -0.00017 -0.00007 -0.00003
H24 0.00009 -0.00005 0.00001
H25 0.00125 0.00095 0.00053
H26 0.00002 -0.00005 0.00000
H27 0.03923 0.06936 0.09863
H28 -0.00015 -0.00003 0.00005
H29 0.00035 0.01393 -0.08322
H30 0.00022 -0.00003 -0.00011
H31 0.00029 -0.00055 -0.00028
H32 -0.00009 -0.00002 -0.00026
H33 0.00010 0.00013 -0.00006
H34 -0.00044 -0.01601 0.08278
H35 -0.00013 0.00002 -0.00020
H36 -0.03914 -0.07000 -0.09952
H37 0.00012 0.00011 -0.00069
H38 -0.00004 -0.00007 0.00004
H39 -0.00017 0.00024 0.00026
H40 0.00009 -0.00024 -0.00019
H41 -0.00005 0.00004 0.00000
H42 -0.00089 -0.00032 0.00085
Sc1 -0.00007 0.00138 0.00323
Sc2 -0.00033 -0.00002 -0.00007
Sc3 0.00022 0.00058 0.00042
Sc4 0.00015 0.00010 -0.00003
Sc5 -0.00032 0.00036 0.00007
Sc6 -0.00001 0.00053 -0.00049
Sc7 0.00015 -0.00019 0.00011
Sc8 -0.00020 0.00037 0.00046
Sc9 0.00008 -0.00025 -0.00019
Sc10 -0.00019 0.00017 0.00023
Sb1 -0.00015 -0.00054 0.00027
Sb2 -0.00010 0.00007 0.00009
Sb3 -0.00006 -0.00025 0.00018
Sb4 -0.00028 -0.00002 -0.00017

H34 moved by -0.00352 -0.01458 0.00020
H1 -0.00032 -0.00008 0.00008
H2 -0.00013 -0.00003 0.00004
H3 -0.00012 0.00001 -0.00006
H4 0.00013 -0.00011 0.00086
H5 -0.00016 -0.00006 0.00021
H6 0.00498 0.00645 0.00646
H7 0.00009 0.00003 0.00000
H8 -0.00054 0.00178 -0.00849
H9 0.00015 -0.00004 -0.00003
H10 -0.00348 0.00172 -0.00098
H11 0.00058 -0.00083 0.00119
H12 0.00030 -0.00017 -0.00001
H13 0.00034 -0.00224 0.00829
H14 0.00091 0.00015 -0.00086
H15 -0.00440 -0.00649 -0.00677
H16 0.00365 -0.00143 0.00005
H17 -0.00019 -0.00004 -0.00047
H18 -0.00051 0.00078 -0.00102
H19 -0.00062 0.00016 -0.00115
H20 0.00008 0.00006 0.00014
H21 -0.00008 0.00012 0.00050
H22 -0.00020 0.00005 0.00000
H23 -0.00015 -0.00006 -0.00004
H24 0.00009 -0.00003 0.00003
H25 0.00063 0.00016 0.00082
H26 0.00001 -0.00010 0.00006
H27 0.03872 0.06872 0.09854
H28 -0.00016 -0.00004 0.00005
H29 -0.00130 -0.02318 0.10988
H30 0.00020 0.00007 0.00000
H31 0.00031 -0.00053 -0.00036
H32 0.00017 -0.00055 -0.00085
H33 0.00010 0.00013 -0.00004
H34 0.00177 0.02460 -0.11033
H35 -0.00012 0.00001 -0.00022
H36 -0.03918 -0.06980 -0.09883
H37 0.00010 0.00009 -0.00062
H38 -0.00001 -0.00003 0.00000
H39 0.00022 -0.00009 0.00049
H40 0.00008 -0.00024 -0.00021
H41 -0.00003 -0.00004 0.00017
H42 -0.00074 -0.00020 0.00071
Sc1 -0.00006 0.00142 0.00332
Sc2 -0.00026 0.00030 -0.00028
Sc3 -0.00046 -0.00013 -0.00047
Sc4 0.00017 0.00011 0.00004
Sc5 -0.00037 0.00015 0.00008
Sc6 -0.00001 0.00056 -0.00041
Sc7 0.00000 0.00022 0.00014
Sc8 0.00043 -0.00022 -0.00037
Sc9 0.00006 -0.00024 -0.00011
Sc10 -0.00017 0.00001 0.00017
Sb1 -0.00013 -0.00053 0.00025
Sb2 -0.00026 0.00003 0.00016
Sb3 -0.00009 -0.00024 0.00015
Sb4 0.00002 -0.00010 0.00007

H34 moved by -0.00011 0.00222 0.01483
H1 -0.00032 -0.00007 -0.00001
H2 -0.00014 -0.00004 0.00004
H3 -0.00013 0.00003 -0.00006
H4 -0.00006 0.00006 0.00044
H5 -0.00018 0.00001 0.00016
H6 0.00481 0.00661 0.00629
H7 0.00009 0.00004 0.00003
H8 -0.00050 0.00174 -0.00858
H9 0.00013 -0.00011 -0.00008
H10 -0.00347 0.00170 -0.00096
H11 0.00078 -0.00096 0.00171
H12 0.00029 -0.00017 0.00000
H13 0.00027 -0.00216 0.00839
H14 0.00092 0.00015 -0.00086
H15 -0.00431 -0.00664 -0.00671
H16 0.00364 -0.00143 0.00005
H17 -0.00017 -0.00007 -0.00041
H18 -0.00042 0.00120 -0.00116
H19 -0.00062 0.00016 -0.00115
H20 0.00011 0.00013 0.00082
H21 0.00009 0.00010 0.00070
H22 -0.00020 0.00012 -0.00013
H23 -0.00016 -0.00006 -0.00005
H24 0.00009 -0.00003 0.00001
H25 0.00087 0.00036 0.00037
H26 0.00003 -0.00005 0.00001
H27 0.03898 0.06900 0.09835
H28 -0.00015 -0.00004 0.00003
H29 -0.00415 -0.08325 0.48283
H30 0.00021 0.00002 -0.00008
H31 0.00030 -0.00054 -0.00031
H32 -0.00017 0.00005 -0.00043
H33 0.00009 0.00013 -0.00007
H34 0.00447 0.08240 -0.48447
H35 -0.00012 0.00002 -0.00021
H36 -0.03919 -0.06990 -0.09898
H37 0.00011 0.00010 -0.00067
H38 -0.00002 -0.00006 0.00002
H39 0.00014 -0.00013 0.00026
H40 0.00008 -0.00025 -0.00022
H41 -0.00001 -0.00004 0.00017
H42 -0.00091 -0.00018 0.00096
Sc1 -0.00006 0.00142 0.00329
Sc2 -0.00027 0.00013 -0.00021
Sc3 0.00010 0.00026 -0.00019
Sc4 0.00016 0.00009 0.00002
Sc5 -0.00032 0.00030 0.00020
Sc6 -0.00002 0.00056 -0.00040
Sc7 0.00003 0.00007 0.00023
Sc8 -0.00011 0.00014 -0.00004
Sc9 0.00006 -0.00026 -0.00012
Sc10 -0.00020 0.00015 0.00030
Sb1 -0.00014 -0.00056 0.00032
Sb2 -0.00019 0.00008 0.00023
Sb3 -0.00008 -0.00025 0.00016
Sb4 -0.00007 -0.00009 0.00016

H34 moved by 0.00011 -0.00222 -0.01483
H1 -0.00031 -0.00016 -0.00006
H2 -0.00012 -0.00003 0.00005
H3 -0.00012 0.00003 -0.00003
H4 -0.00012 0.00036 0.00105
H5 -0.00017 -0.00005 0.00018
H6 0.00501 0.00675 0.00657
H7 0.00009 0.00003 0.00001
H8 -0.00030 0.00174 -0.00836
H9 0.00014 -0.00011 -0.00006
H10 -0.00349 0.00171 -0.00097
H11 0.00051 -0.00097 0.00114
H12 0.00030 -0.00015 0.00002
H13 0.00041 -0.00214 0.00813
H14 0.00092 0.00015 -0.00083
H15 -0.00456 -0.00665 -0.00701
H16 0.00366 -0.00143 0.00005
H17 -0.00016 -0.00004 -0.00046
H18 -0.00034 0.00094 -0.00080
H19 -0.00061 0.00015 -0.00113
H20 0.00008 -0.00050 -0.00103
H21 -0.00013 0.00004 0.00039
H22 -0.00021 0.00005 -0.00004
H23 -0.00017 -0.00007 -0.00002
H24 0.00009 -0.00005 0.00002
H25 0.00100 0.00073 0.00097
H26 0.00000 -0.00010 0.00005
H27 0.03897 0.06908 0.09882
H28 -0.00016 -0.00003 0.00007
H29 0.00460 0.09345 -0.50687
H30 0.00021 0.00002 -0.00002
H31 0.00031 -0.00053 -0.00034
H32 0.00024 -0.00063 -0.00067
H33 0.00010 0.00013 -0.00002
H34 -0.00452 -0.09325 0.50760
H35 -0.00013 0.00001 -0.00021
H36 -0.03914 -0.06991 -0.09936
H37 0.00011 0.00010 -0.00064
H38 -0.00004 -0.00004 0.00002
H39 -0.00009 0.00029 0.00049
H40 0.00009 -0.00024 -0.00019
H41 -0.00006 0.00004 0.00000
H42 -0.00073 -0.00035 0.00061
Sc1 -0.00007 0.00139 0.00326
Sc2 -0.00032 0.00014 -0.00013
Sc3 -0.00033 0.00019 0.00014
Sc4 0.00016 0.00012 -0.00002
Sc5 -0.00037 0.00021 -0.00004
Sc6 0.00000 0.00052 -0.00050
Sc7 0.00012 -0.00004 0.00002
Sc8 0.00033 0.00002 0.00013
Sc9 0.00007 -0.00023 -0.00018
Sc10 -0.00016 0.00003 0.00010
Sb1 -0.00014 -0.00051 0.00019
Sb2 -0.00017 0.00003 0.00002
Sb3 -0.00007 -0.00023 0.00016
Sb4 -0.00019 -0.00003 -0.00026

H35 moved by 0.01499 0.00001 -0.00040
H1 -0.00034 -0.00010 -0.00001
H2 -0.00009 -0.00117 0.00045
H3 0.00110 0.00031 -0.00224
H4 -0.00010 0.00022 0.00075
H5 -0.00012 0.00004 0.00033
H6 0.00491 0.00668 0.00643
H7 0.00276 -0.00008 -0.00012
H8 -0.00040 0.00174 -0.00847
H9 0.00012 -0.00016 -0.00002
H10 -0.00347 0.00183 -0.00110
H11 0.00064 -0.00096 0.00143
H12 0.00053 -0.00105 0.00086
H13 0.00034 -0.00215 0.00826
H14 0.00726 0.00371 -0.00466
H15 -0.00444 -0.00665 -0.00687
H16 0.00384 -0.00150 0.00024
H17 -0.00021 -0.00027 -0.00032
H18 -0.00037 0.00107 -0.00099
H19 0.00601 -0.00321 0.00242
H20 0.00014 -0.00019 -0.00011
H21 -0.00002 0.00006 0.00054
H22 -0.00025 0.00008 -0.00012
H23 -0.00017 0.00113 -0.00047
H24 0.00222 -0.00011 -0.00003
H25 0.00093 0.00055 0.00068
H26 0.00008 -0.00007 -0.00024
H27 0.03898 0.06904 0.09859
H28 0.00101 -0.00033 0.00176
H29 0.00003 -0.00202 0.00947
H30 0.00016 0.00006 -0.00006
H31 0.00041 -0.00055 -0.00033
H32 0.00004 -0.00029 -0.00056
H33 -0.00051 -0.00010 0.00007
H34 0.00017 0.00170 -0.00992
H35 -0.09769 -0.00255 0.00176
H36 -0.03917 -0.06990 -0.09917
H37 0.00013 0.00011 -0.00069
H38 -0.00025 0.00016 0.00008
H39 0.00002 0.00008 0.00038
H40 0.00017 0.00050 -0.00101
H41 -0.00008 0.00000 0.00008
H42 -0.00082 -0.00026 0.00078
Sc1 0.00013 0.00141 0.00342
Sc2 -0.00146 0.00031 -0.00001
Sc3 -0.00013 0.00028 -0.00004
Sc4 0.03187 -0.01779 -0.00012
Sc5 -0.00046 0.00008 0.00010
Sc6 0.01140 0.00054 -0.00141
Sc7 0.00181 0.00007 0.00012
Sc8 0.00018 -0.00001 0.00011
Sc9 0.03321 0.02084 0.00003
Sc10 0.00073 0.00021 0.00028
Sb1 0.00173 -0.00150 -0.00040
Sb2 -0.00022 -0.00007 0.00007
Sb3 -0.00206 0.00025 0.00001
Sb4 -0.00023 -0.00002 0.00000

H35 moved by -0.01499 -0.00001 0.00040
H1 -0.00030 -0.00013 -0.00005
H2 -0.00015 0.00111 -0.00036
H3 -0.00135 -0.00026 0.00214
H4 -0.00008 0.00021 0.00075
H5 -0.00023 -0.00008 0.00000
H6 0.00491 0.00668 0.00643
H7 -0.00258 0.00010 0.00016
H8 -0.00041 0.00174 -0.00847
H9 0.00016 -0.00006 -0.00012
H10 -0.00348 0.00156 -0.00085
H11 0.00064 -0.00097 0.00142
H12 0.00004 0.00070 -0.00082
H13 0.00034 -0.00215 0.00826
H14 -0.00544 -0.00341 0.00302
H15 -0.00444 -0.00664 -0.00685
H16 0.00345 -0.00135 -0.00015
H17 -0.00012 0.00017 -0.00055
H18 -0.00038 0.00108 -0.00097
H19 -0.00723 0.00351 -0.00465
H20 0.00006 -0.00017 -0.00011
H21 -0.00003 0.00008 0.00055
H22 -0.00016 0.00008 -0.00004
H23 -0.00018 -0.00123 0.00041
H24 -0.00204 0.00002 0.00004
H25 0.00094 0.00055 0.00067
H26 -0.00005 -0.00008 0.00029
H27 0.03897 0.06904 0.09858
H28 -0.00131 0.00025 -0.00167
H29 0.00002 -0.00202 0.00947
H30 0.00026 -0.00002 -0.00004
H31 0.00019 -0.00053 -0.00031
H32 0.00003 -0.00029 -0.00055
H33 0.00070 0.00020 -0.00006
H34 0.00018 0.00170 -0.00993
H35 0.09750 -0.00098 -0.00200
H36 -0.03916 -0.06990 -0.09917
H37 0.00008 0.00008 -0.00062
H38 0.00019 -0.00023 -0.00001
H39 0.00003 0.00008 0.00037
H40 0.00001 -0.00100 0.00063
H41 0.00000 0.00000 0.00009
H42 -0.00082 -0.00026 0.00078
Sc1 -0.00026 0.00137 0.00311
Sc2 0.00086 -0.00002 -0.00031
Sc3 -0.00011 0.00017 -0.00001
Sc4 -0.03359 0.01973 0.00004
Sc5 -0.00022 0.00041 0.00003
Sc6 -0.01142 0.00087 0.00030
Sc7 -0.00165 -0.00003 0.00013
Sc8 0.00006 0.00016 -0.00003
Sc9 -0.03110 -0.01957 -0.00041
Sc10 -0.00111 -0.00001 0.00010
Sb1 -0.00203 0.00046 0.00094
Sb2 -0.00014 0.00017 0.00019
Sb3 0.00195 -0.00079 0.00031
Sb4 -0.00003 -0.00011 -0.00010

H35 moved by 0.00352 0.01458 -0.00020
H1 -0.00035 0.00016 -0.00034
H2 -0.00056 0.00141 0.00019
H3 -0.00187 -0.00151 0.00041
H4 -0.00010 0.00024 0.00074
H5 -0.00009 -0.00008 0.00057
H6 0.00489 0.00667 0.00637
H7 0.00083 -0.00064 -0.00011
H8 -0.00040 0.00174 -0.00846
H9 0.00005 -0.00019 0.00013
H10 -0.00283 0.00144 -0.00149
H11 0.00064 -0.00098 0.00141
H12 -0.00106 -0.00001 0.00159
H13 0.00034 -0.00215 0.00826
H14 0.00546 0.00226 -0.00365
H15 -0.00441 -0.00660 -0.00682
H16 0.00316 -0.00119 -0.00046
H17 -0.00024 0.00013 -0.00023
H18 -0.00037 0.00110 -0.00098
H19 -0.00230 0.00043 -0.00219
H20 0.00008 -0.00028 -0.00024
H21 0.00000 0.00004 0.00052
H22 -0.00022 0.00082 -0.00073
H23 0.00036 0.00277 0.00073
H24 0.00033 0.00013 -0.00256
H25 0.00095 0.00058 0.00066
H26 0.00000 -0.00018 0.00030
H27 0.03896 0.06904 0.09851
H28 0.00219 -0.00149 0.00147
H29 0.00002 -0.00202 0.00946
H30 0.00031 0.00000 0.00030
H31 0.00033 -0.00059 -0.00041
H32 0.00004 -0.00028 -0.00056
H33 0.00016 0.00766 -0.00549
H34 0.00018 0.00170 -0.00992
H35 -0.02398 -0.09192 0.02458
H36 -0.03914 -0.06986 -0.09907
H37 0.00010 0.00023 -0.00061
H38 0.00011 0.00112 0.00168
H39 0.00002 0.00007 0.00039
H40 0.00171 0.00050 0.00099
H41 -0.00003 -0.00014 -0.00008
H42 -0.00084 -0.00028 0.00076
Sc1 0.00000 0.00073 0.00269
Sc2 -0.00060 0.00065 0.00006
Sc3 0.00010 0.00030 0.00014
Sc4 -0.00844 0.01626 -0.00105
Sc5 0.00010 -0.00145 -0.00023
Sc6 0.00219 0.03266 -0.02001
Sc7 0.00047 0.00096 -0.00030
Sc8 -0.00007 0.00021 0.00022
Sc9 0.02507 0.02735 -0.00213
Sc10 -0.00054 -0.00335 0.00061
Sb1 -0.00111 0.00182 0.00222
Sb2 -0.00026 0.00011 0.00029
Sb3 0.00077 0.00366 0.00205
Sb4 -0.00011 0.00021 -0.00015

H35 moved by -0.00352 -0.01458 0.00020
H1 -0.00028 -0.00039 0.00027
H2 0.00031 -0.00149 -0.00009
H3 0.00153 0.00154 -0.00045
H4 -0.00008 0.00018 0.00077
H5 -0.00026 0.00003 -0.00022
H6 0.00493 0.00669 0.00649
H7 -0.00062 0.00071 0.00015
H8 -0.00040 0.00174 -0.00848
H9 0.00023 -0.00004 -0.00027
H10 -0.00415 0.00198 -0.00043
H11 0.00065 -0.00094 0.00144
H12 0.00168 -0.00031 -0.00160
H13 0.00034 -0.00215 0.00826
H14 -0.00352 -0.00188 0.00194
H15 -0.00446 -0.00669 -0.00691
H16 0.00416 -0.00168 0.00057
H17 -0.00009 -0.00023 -0.00064
H18 -0.00038 0.00104 -0.00098
H19 0.00089 -0.00003 -0.00016
H20 0.00012 -0.00008 0.00002
H21 -0.00004 0.00009 0.00057
H22 -0.00020 -0.00065 0.00056
H23 -0.00069 -0.00292 -0.00082
H24 -0.00012 -0.00022 0.00257
H25 0.00092 0.00052 0.00069
H26 0.00003 0.00002 -0.00022
H27 0.03899 0.06905 0.09867
H28 -0.00243 0.00141 -0.00134
H29 0.00002 -0.00202 0.00947
H30 0.00011 0.00003 -0.00041
H31 0.00028 -0.00049 -0.00024
H32 0.00003 -0.00030 -0.00054
H33 0.00002 -0.00737 0.00533
H34 0.00018 0.00170 -0.00993
H35 0.02200 0.09351 -0.02615
H36 -0.03919 -0.06995 -0.09927
H37 0.00012 -0.00003 -0.00069
H38 -0.00017 -0.00122 -0.00166
H39 0.00003 0.00009 0.00036
H40 -0.00157 -0.00100 -0.00140
H41 -0.00005 0.00013 0.00025
H42 -0.00080 -0.00025 0.00080
Sc1 -0.00016 0.00202 0.00383
Sc2 0.00000 -0.00037 -0.00043
Sc3 -0.00035 0.00016 -0.00019
Sc4 0.00849 -0.01603 0.00107
Sc5 -0.00081 0.00196 0.00041
Sc6 -0.00213 -0.03434 0.02056
Sc7 -0.00031 -0.00095 0.00049
Sc8 0.00031 -0.00005 -0.00013
Sc9 -0.02297 -0.02670 0.00174
Sc10 0.00018 0.00355 -0.00022
Sb1 0.00091 -0.00291 -0.00172
Sb2 -0.00010 -0.00002 -0.00002
Sb3 -0.00097 -0.00416 -0.00174
Sb4 -0.00016 -0.00032 0.00004

H35 moved by -0.00011 0.00222 0.01483
H1 -0.00031 -0.00010 -0.00050
H2 -0.00005 -0.00009 -0.00048
H3 -0.00396 -0.00170 0.00222
H4 -0.00009 0.00019 0.00076
H5 -0.00008 -0.00017 0.00063
H6 0.00489 0.00668 0.00642
H7 0.00009 0.00013 -0.00049
H8 -0.00040 0.00174 -0.00847
H9 0.00014 -0.00026 -0.00019
H10 -0.00350 0.00213 -0.00108
H11 0.00065 -0.00096 0.00143
H12 0.00011 0.00059 -0.00108
H13 0.00034 -0.00215 0.00827
H14 -0.00401 -0.00276 0.00014
H15 -0.00443 -0.00664 -0.00685
H16 0.00376 -0.00135 -0.00005
H17 -0.00008 -0.00009 -0.00100
H18 -0.00038 0.00107 -0.00099
H19 0.00419 -0.00232 -0.00051
H20 0.00010 -0.00022 -0.00018
H21 -0.00004 0.00008 0.00054
H22 -0.00020 -0.00011 -0.00002
H23 -0.00022 0.00008 -0.00078
H24 -0.00007 0.00000 -0.00161
H25 0.00093 0.00053 0.00070
H26 -0.00007 -0.00025 0.00051
H27 0.03900 0.06905 0.09862
H28 0.00346 -0.00155 0.00179
H29 0.00002 -0.00202 0.00947
H30 0.00020 0.00000 -0.00016
H31 0.00032 -0.00045 -0.00029
H32 0.00004 -0.00029 -0.00055
H33 -0.00011 -0.00465 0.00157
H34 0.00018 0.00171 -0.00993
H35 0.00162 0.01131 -0.02747
H36 -0.03920 -0.06991 -0.09918
H37 0.00007 0.00005 -0.00057
H38 -0.00010 0.00138 0.00139
H39 0.00002 0.00008 0.00037
H40 0.00013 0.00032 -0.00152
H41 -0.00003 -0.00023 0.00032
H42 -0.00079 -0.00025 0.00078
Sc1 0.00046 0.00231 0.00485
Sc2 -0.00036 -0.00008 0.00053
Sc3 -0.00034 0.00031 0.00024
Sc4 -0.00222 0.00174 0.00684
Sc5 0.00001 0.00034 0.00120
Sc6 -0.00080 -0.00848 0.00849
Sc7 0.00003 0.00018 -0.00302
Sc8 0.00039 0.00027 0.00034
Sc9 0.00226 0.00068 0.00651
Sc10 -0.00049 0.00146 0.00117
Sb1 -0.00006 -0.00063 -0.00071
Sb2 -0.00030 0.00007 0.00020
Sb3 -0.00068 0.00329 0.00121
Sb4 -0.00003 -0.00006 0.00016

H35 moved by 0.00011 -0.00222 -0.01483
H1 -0.00032 -0.00014 0.00044
H2 -0.00020 0.00001 0.00058
H3 0.00379 0.00178 -0.00235
H4 -0.00008 0.00023 0.00074
H5 -0.00027 0.00013 -0.00030
H6 0.00493 0.00668 0.00644
H7 0.00009 -0.00006 0.00053
H8 -0.00040 0.00174 -0.00847
H9 0.00014 0.00004 0.00005
H10 -0.00346 0.00128 -0.00086
H11 0.00064 -0.00097 0.00142
H12 0.00049 -0.00090 0.00110
H13 0.00034 -0.00215 0.00825
H14 0.00583 0.00304 -0.00186
H15 -0.00445 -0.00665 -0.00688
H16 0.00354 -0.00151 0.00015
H17 -0.00025 -0.00002 0.00013
H18 -0.00037 0.00108 -0.00097
H19 -0.00542 0.00261 -0.00179
H20 0.00010 -0.00013 -0.00004
H21 0.00000 0.00006 0.00055
H22 -0.00021 0.00028 -0.00015
H23 -0.00011 -0.00021 0.00071
H24 0.00025 -0.00008 0.00166
H25 0.00094 0.00057 0.00065
H26 0.00010 0.00010 -0.00046
H27 0.03895 0.06904 0.09856
H28 -0.00385 0.00149 -0.00172
H29 0.00002 -0.00201 0.00946
H30 0.00022 0.00004 0.00005
H31 0.00029 -0.00063 -0.00036
H32 0.00003 -0.00028 -0.00055
H33 0.00031 0.00495 -0.00164
H34 0.00018 0.00169 -0.00992
H35 -0.00186 -0.01087 0.02745
H36 -0.03913 -0.06989 -0.09916
H37 0.00015 0.00014 -0.00073
H38 0.00004 -0.00152 -0.00138
H39 0.00003 0.00008 0.00038
H40 0.00003 -0.00080 0.00111
H41 -0.00005 0.00023 -0.00016
H42 -0.00085 -0.00028 0.00079
Sc1 -0.00058 0.00048 0.00169
Sc2 -0.00023 0.00038 -0.00089
Sc3 0.00010 0.00013 -0.00030
Sc4 0.00278 -0.00172 -0.00692
Sc5 -0.00070 0.00015 -0.00106
Sc6 0.00077 0.00953 -0.00957
Sc7 0.00013 -0.00016 0.00337
Sc8 -0.00016 -0.00012 -0.00026
Sc9 -0.00237 -0.00139 -0.00688
Sc10 0.00013 -0.00128 -0.00080
Sb1 -0.00022 -0.00045 0.00122
Sb2 -0.00006 0.00002 0.00006
Sb3 0.00053 -0.00372 -0.00085
Sb4 -0.00024 -0.00006 -0.00026

H36 moved by 0.01499 0.00001 -0.00040
H1 -0.00032 -0.00011 -0.00002
H2 -0.00020 -0.00004 0.00006
H3 -0.00012 0.00003 -0.00004
H4 -0.00004 0.00019 0.00069
H5 -0.00018 -0.00003 0.00018
H6 0.00492 0.00651 0.00625
H7 0.00009 0.00002 0.00003
H8 -0.00027 0.00171 -0.00831
H9 0.00014 -0.00010 -0.00005
H10 -0.00349 0.00175 -0.00101
H11 0.00070 -0.00104 0.00143
H12 0.00030 -0.00018 0.00001
H13 0.00042 -0.00237 0.00834
H14 0.00094 0.00017 -0.00087
H15 -0.00404 -0.00646 -0.00668
H16 0.00364 -0.00142 0.00006
H17 -0.00018 -0.00005 -0.00044
H18 -0.00043 0.00113 -0.00099
H19 -0.00063 0.00015 -0.00115
H20 0.00007 -0.00017 -0.00009
H21 -0.00005 0.00008 0.00058
H22 -0.00020 0.00009 -0.00008
H23 -0.00013 -0.00007 -0.00004
H24 0.00010 -0.00003 0.00004
H25 0.00088 0.00053 0.00040
H26 0.00002 -0.00008 0.00004
H27 0.09152 0.15312 0.21440
H28 -0.00016 -0.00003 0.00007
H29 0.00017 -0.00189 0.00934
H30 0.00021 0.00002 -0.00005
H31 0.00028 -0.00048 -0.00036
H32 0.00009 -0.00026 -0.00041
H33 0.00009 0.00010 -0.00007
H34 0.00021 0.00172 -0.00996
H35 -0.00013 0.00004 -0.00025
H36 -0.09287 -0.15467 -0.21533
H37 0.00016 0.00023 -0.00084
H38 -0.00003 -0.00005 0.00002
H39 0.00012 0.00028 0.00022
H40 0.00009 -0.00023 -0.00022
H41 -0.00002 -0.00001 0.00010
H42 -0.00086 -0.00021 0.00111
Sc1 0.00000 0.00144 0.00339
Sc2 -0.00030 0.00013 -0.00019
Sc3 -0.00011 0.00022 -0.00020
Sc4 0.00033 0.00010 0.00006
Sc5 -0.00033 0.00030 -0.00003
Sc6 -0.00010 0.00055 -0.00048
Sc7 0.00008 0.00003 0.00012
Sc8 0.00013 0.00007 0.00008
Sc9 -0.00012 -0.00024 -0.00013
Sc10 -0.00018 0.00007 0.00023
Sb1 0.00003 -0.00026 0.00105
Sb2 -0.00017 0.00006 0.00014
Sb3 0.00008 -0.00032 -0.00010
Sb4 -0.00013 -0.00004 -0.00005

H36 moved by -0.01499 -0.00001 0.00040
H1 -0.00031 -0.00012 -0.00005
H2 -0.00006 -0.00003 0.00004
H3 -0.00013 0.00003 -0.00005
H4 -0.00014 0.00023 0.00081
H5 -0.00018 -0.00002 0.00016
H6 0.00491 0.00685 0.00661
H7 0.00009 0.00004 0.00001
H8 -0.00053 0.00176 -0.00863
H9 0.00014 -0.00012 -0.00008
H10 -0.00347 0.00166 -0.00093
H11 0.00059 -0.00088 0.00142
H12 0.00030 -0.00014 0.00001
H13 0.00026 -0.00193 0.00818
H14 0.00090 0.00014 -0.00082
H15 -0.00484 -0.00683 -0.00704
H16 0.00367 -0.00144 0.00003
H17 -0.00015 -0.00005 -0.00043
H18 -0.00033 0.00102 -0.00097
H19 -0.00061 0.00016 -0.00113
H20 0.00012 -0.00019 -0.00013
H21 0.00000 0.00006 0.00050
H22 -0.00021 0.00008 -0.00009
H23 -0.00020 -0.00007 -0.00002
H24 0.00008 -0.00005 0.00000
H25 0.00100 0.00057 0.00095
H26 0.00001 -0.00008 0.00003
H27 -0.00645 -0.01301 -0.01460
H28 -0.00016 -0.00004 0.00004
H29 -0.00013 -0.00215 0.00959
H30 0.00021 0.00002 -0.00005
H31 0.00032 -0.00059 -0.00028
H32 -0.00001 -0.00031 -0.00069
H33 0.00011 0.00015 -0.00003
H34 0.00014 0.00168 -0.00989
H35 -0.00012 -0.00001 -0.00017
H36 0.00742 0.01283 0.01433
H37 0.00006 -0.00002 -0.00048
H38 -0.00003 -0.00005 0.00002
H39 -0.00008 -0.00012 0.00053
H40 0.00008 -0.00026 -0.00019
H41 -0.00005 0.00001 0.00008
H42 -0.00079 -0.00032 0.00046
Sc1 -0.00013 0.00137 0.00316
Sc2 -0.00030 0.00015 -0.00016
Sc3 -0.00013 0.00023 0.00013
Sc4 0.00000 0.00011 -0.00006
Sc5 -0.00036 0.00021 0.00017
Sc6 0.00008 0.00054 -0.00042
Sc7 0.00008 0.00000 0.00013
Sc8 0.00011 0.00008 0.00001
Sc9 0.00026 -0.00025 -0.00018
Sc10 -0.00018 0.00012 0.00016
Sb1 -0.00031 -0.00080 -0.00051
Sb2 -0.00019 0.00004 0.00012
Sb3 -0.00023 -0.00016 0.00043
Sb4 -0.00014 -0.00008 -0.00005

H36 moved by 0.00352 0.01458 -0.00020
H1 -0.00032 -0.00011 0.00001
H2 -0.00020 -0.00005 0.00016
H3 -0.00012 0.00004 -0.00001
H4 -0.00005 0.00018 0.00067
H5 -0.00018 -0.00004 0.00019
H6 0.00471 0.00671 0.00646
H7 0.00009 0.00005 0.00004
H8 -0.00032 0.00158 -0.00842
H9 0.00014 -0.00009 0.00000
H10 -0.00338 0.00167 -0.00088
H11 0.00065 -0.00104 0.00146
H12 0.00030 -0.00020 0.00003
H13 0.00012 -0.00186 0.00815
H14 0.00095 0.00018 -0.00093
H15 -0.00421 -0.00663 -0.00689
H16 0.00362 -0.00146 0.00002
H17 -0.00018 -0.00007 -0.00041
H18 -0.00035 0.00112 -0.00102
H19 -0.00065 0.00018 -0.00121
H20 0.00009 -0.00015 -0.00006
H21 -0.00004 0.00005 0.00058
H22 -0.00020 0.00009 -0.00004
H23 -0.00012 -0.00007 0.00002
H24 0.00009 -0.00003 0.00006
H25 0.00091 0.00043 0.00058
H26 0.00002 -0.00009 0.00005
H27 0.13466 0.24687 0.33160
H28 -0.00016 -0.00003 0.00009
H29 0.00016 -0.00177 0.00931
H30 0.00021 0.00003 -0.00001
H31 0.00026 -0.00018 -0.00055
H32 -0.00002 -0.00006 -0.00026
H33 0.00010 0.00011 -0.00003
H34 0.00021 0.00160 -0.00991
H35 -0.00013 0.00007 -0.00023
H36 -0.13581 -0.24921 -0.33296
H37 0.00036 0.00036 -0.00117
H38 -0.00002 -0.00006 0.00005
H39 0.00030 0.00018 0.00009
H40 0.00008 -0.00025 -0.00020
H41 -0.00002 -0.00001 0.00016
H42 -0.00075 -0.00021 0.00129
Sc1 0.00000 0.00157 0.00352
Sc2 -0.00029 0.00015 -0.00026
Sc3 -0.00011 0.00017 -0.00028
Sc4 0.00027 -0.00006 -0.00001
Sc5 -0.00035 0.00029 -0.00011
Sc6 -0.00008 0.00068 -0.00034
Sc7 0.00007 0.00005 0.00004
Sc8 0.00011 0.00003 -0.00008
Sc9 -0.00006 -0.00040 -0.00016
Sc10 -0.00016 0.00007 0.00011
Sb1 0.00008 -0.00022 0.00133
Sb2 -0.00017 0.00006 0.00015
Sb3 0.00000 -0.00021 0.00024
Sb4 -0.00013 -0.00003 -0.00002

H36 moved by -0.00352 -0.01458 0.00020
H1 -0.00031 -0.00012 -0.00008
H2 -0.00006 -0.00002 -0.00006
H3 -0.00013 0.00002 -0.00008
H4 -0.00013 0.00024 0.00083
H5 -0.00017 -0.00001 0.00015
H6 0.00511 0.00665 0.00641
H7 0.00009 0.00002 0.00000
H8 -0.00049 0.00190 -0.00852
H9 0.00014 -0.00013 -0.00013
H10 -0.00358 0.00173 -0.00105
H11 0.00064 -0.00089 0.00139
H12 0.00029 -0.00012 -0.00001
H13 0.00057 -0.00243 0.00837
H14 0.00089 0.00013 -0.00077
H15 -0.00466 -0.00666 -0.00683
H16 0.00369 -0.00140 0.00007
H17 -0.00015 -0.00004 -0.00047
H18 -0.00040 0.00103 -0.00094
H19 -0.00058 0.00013 -0.00107
H20 0.00010 -0.00021 -0.00016
H21 -0.00001 0.00008 0.00051
H22 -0.00021 0.00008 -0.00013
H23 -0.00020 -0.00006 -0.00009
H24 0.00009 -0.00005 -0.00002
H25 0.00096 0.00067 0.00076
H26 0.00001 -0.00006 0.00001
H27 -0.05974 -0.10736 -0.14950
H28 -0.00016 -0.00004 0.00002
H29 -0.00013 -0.00227 0.00963
H30 0.00021 0.00000 -0.00009
H31 0.00035 -0.00089 -0.00011
H32 0.00009 -0.00050 -0.00083
H33 0.00010 0.00015 -0.00006
H34 0.00014 0.00179 -0.00993
H35 -0.00012 -0.00003 -0.00019
H36 0.06048 0.10793 0.14967
H37 -0.00014 -0.00015 -0.00016
H38 -0.00003 -0.00004 -0.00001
H39 -0.00024 -0.00002 0.00066
H40 0.00009 -0.00024 -0.00020
H41 -0.00005 0.00001 0.00001
H42 -0.00090 -0.00033 0.00029
Sc1 -0.00013 0.00124 0.00303
Sc2 -0.00030 0.00013 -0.00008
Sc3 -0.00014 0.00027 0.00021
Sc4 0.00005 0.00027 0.00001
Sc5 -0.00034 0.00022 0.00025
Sc6 0.00006 0.00041 -0.00056
Sc7 0.00008 -0.00002 0.00021
Sc8 0.00013 0.00012 0.00016
Sc9 0.00020 -0.00010 -0.00014
Sc10 -0.00020 0.00012 0.00028
Sb1 -0.00035 -0.00084 -0.00079
Sb2 -0.00019 0.00003 0.00011
Sb3 -0.00015 -0.00027 0.00009
Sb4 -0.00014 -0.00009 -0.00009

H36 moved by -0.00011 0.00222 0.01483
H1 -0.00031 -0.00012 0.00003
H2 -0.00021 -0.00007 0.00020
H3 -0.00011 0.00006 0.00005
H4 -0.00005 0.00013 0.00066
H5 -0.00018 -0.00005 0.00020
H6 0.00465 0.00674 0.00660
H7 0.00010 0.00008 0.00011
H8 -0.00021 0.00157 -0.00819
H9 0.00014 -0.00011 0.00000
H10 -0.00345 0.00170 -0.00091
H11 0.00070 -0.00106 0.00135
H12 0.00029 -0.00020 0.00006
H13 0.00029 -0.00213 0.00830
H14 0.00094 0.00019 -0.00093
H15 -0.00422 -0.00671 -0.00698
H16 0.00363 -0.00148 0.00003
H17 -0.00019 -0.00007 -0.00034
H18 -0.00041 0.00115 -0.00092
H19 -0.00062 0.00018 -0.00121
H20 0.00021 -0.00010 -0.00006
H21 -0.00005 0.00012 0.00054
H22 -0.00020 0.00009 -0.00002
H23 -0.00011 -0.00009 0.00007
H24 0.00009 -0.00002 0.00011
H25 0.00064 0.00041 0.00124
H26 0.00002 -0.00011 0.00007
H27 0.16626 0.30088 0.42628
H28 -0.00015 -0.00001 0.00013
H29 0.00007 -0.00200 0.00969
H30 0.00021 0.00004 0.00002
H31 0.00027 -0.00085 0.00023
H32 0.00013 0.00006 -0.00031
H33 0.00011 0.00007 0.00002
H34 -0.00013 0.00140 -0.00969
H35 -0.00013 0.00012 -0.00024
H36 -0.16682 -0.30234 -0.43147
H37 0.00008 0.00027 -0.00089
H38 -0.00002 -0.00007 0.00007
H39 -0.00008 -0.00020 0.00019
H40 0.00009 -0.00024 -0.00018
H41 -0.00007 0.00001 0.00015
H42 -0.00048 0.00008 0.00138
Sc1 0.00003 0.00163 0.00331
Sc2 -0.00029 0.00011 -0.00038
Sc3 -0.00012 0.00019 0.00008
Sc4 0.00035 -0.00007 -0.00004
Sc5 -0.00036 0.00032 -0.00021
Sc6 -0.00013 0.00074 -0.00036
Sc7 0.00006 0.00001 -0.00002
Sc8 0.00010 0.00005 -0.00025
Sc9 -0.00016 -0.00044 -0.00019
Sc10 -0.00015 0.00008 0.00006
Sb1 0.00026 0.00017 0.00203
Sb2 -0.00015 0.00007 0.00018
Sb3 0.00002 -0.00016 0.00035
Sb4 -0.00016 -0.00004 0.00001

H36 moved by 0.00011 -0.00222 -0.01483
H1 -0.00032 -0.00011 -0.00010
H2 -0.00004 -0.00001 -0.00010
H3 -0.00014 0.00000 -0.00013
H4 -0.00012 0.00029 0.00084
H5 -0.00017 0.00001 0.00014
H6 0.00517 0.00662 0.00626
H7 0.00008 -0.00002 -0.00006
H8 -0.00059 0.00190 -0.00874
H9 0.00014 -0.00011 -0.00014
H10 -0.00352 0.00170 -0.00103
H11 0.00059 -0.00086 0.00149
H12 0.00030 -0.00012 -0.00004
H13 0.00039 -0.00216 0.00822
H14 0.00090 0.00011 -0.00076
H15 -0.00466 -0.00658 -0.00674
H16 0.00368 -0.00137 0.00007
H17 -0.00014 -0.00003 -0.00053
H18 -0.00035 0.00099 -0.00104
H19 -0.00061 0.00013 -0.00107
H20 0.00000 -0.00026 -0.00016
H21 0.00001 0.00002 0.00054
H22 -0.00021 0.00008 -0.00015
H23 -0.00021 -0.00004 -0.00013
H24 0.00009 -0.00006 -0.00008
H25 0.00121 0.00068 0.00014
H26 0.00001 -0.00005 -0.00001
H27 -0.10306 -0.18658 -0.24825
H28 -0.00016 -0.00006 -0.00002
H29 -0.00002 -0.00204 0.00925
H30 0.00021 -0.00001 -0.00012
H31 0.00034 -0.00022 -0.00089
H32 -0.00005 -0.00062 -0.00080
H33 0.00009 0.00018 -0.00011
H34 0.00047 0.00199 -0.01016
H35 -0.00012 -0.00009 -0.00018
H36 0.10322 0.18630 0.25215
H37 0.00013 -0.00007 -0.00041
H38 -0.00004 -0.00003 -0.00003
H39 0.00012 0.00035 0.00057
H40 0.00007 -0.00025 -0.00022
H41 -0.00001 -0.00001 0.00002
H42 -0.00114 -0.00059 0.00022
Sc1 -0.00016 0.00118 0.00324
Sc2 -0.00031 0.00017 0.00003
Sc3 -0.00012 0.00026 -0.00013
Sc4 -0.00002 0.00028 0.00004
Sc5 -0.00033 0.00019 0.00035
Sc6 0.00011 0.00035 -0.00055
Sc7 0.00009 0.00002 0.00027
Sc8 0.00013 0.00010 0.00033
Sc9 0.00029 -0.00006 -0.00011
Sc10 -0.00020 0.00011 0.00033
Sb1 -0.00054 -0.00123 -0.00149
Sb2 -0.00021 0.00003 0.00009
Sb3 -0.00016 -0.00032 -0.00002
Sb4 -0.00011 -0.00007 -0.00012

H37 moved by 0.01499 0.00001 -0.00040
H1 -0.00031 -0.00012 -0.00003
H2 -0.00014 -0.00003 0.00005
H3 -0.00012 0.00003 -0.00004
H4 -0.00009 0.00021 0.00075
H5 -0.00018 -0.00002 0.00017
H6 0.00492 0.00673 0.00643
H7 0.00008 0.00004 0.00006
H8 -0.00041 0.00174 -0.00847
H9 0.00014 -0.00011 -0.00006
H10 -0.00374 0.00182 -0.00111
H11 0.00068 -0.00102 0.00143
H12 0.00030 -0.00015 0.00007
H13 0.00036 -0.00215 0.00826
H14 0.00108 0.00023 -0.00131
H15 -0.00445 -0.00668 -0.00686
H16 0.00375 -0.00172 0.00010
H17 -0.00018 -0.00005 -0.00042
H18 -0.00013 0.00092 -0.00118
H19 -0.00031 0.00004 -0.00075
H20 0.00010 -0.00018 -0.00011
H21 -0.00002 0.00007 0.00054
H22 -0.00021 0.00008 -0.00008
H23 -0.00016 -0.00008 -0.00003
H24 0.00009 -0.00002 0.00002
H25 0.00093 0.00055 0.00068
H26 0.00002 -0.00008 0.00003
H27 0.03890 0.06904 0.09839
H28 -0.00016 -0.00004 0.00005
H29 0.00000 -0.00203 0.00947
H30 0.00021 0.00002 -0.00004
H31 0.00373 -0.03411 0.00902
H32 0.00003 -0.00029 -0.00052
H33 0.00011 0.00012 -0.00003
H34 0.00019 0.00171 -0.00993
H35 -0.00010 0.00000 -0.00025
H36 -0.03911 -0.06965 -0.09922
H37 -0.00498 0.03394 -0.00888
H38 -0.00002 -0.00006 0.00002
H39 0.00008 0.00006 0.00045
H40 0.00008 -0.00024 -0.00021
H41 -0.00004 0.00000 0.00008
H42 -0.00082 -0.00026 0.00077
Sc1 0.00029 0.00123 0.00271
Sc2 -0.00029 0.00015 -0.00018
Sc3 -0.00012 0.00023 -0.00002
Sc4 0.00035 0.00007 -0.00009
Sc5 -0.00035 0.00025 0.00004
Sc6 0.00018 0.00057 -0.00044
Sc7 0.00007 0.00001 0.00013
Sc8 0.00012 0.00008 0.00003
Sc9 -0.00009 -0.00027 -0.00010
Sc10 -0.00017 0.00009 0.00020
Sb1 0.00016 -0.00024 0.00055
Sb2 -0.00019 0.00005 0.00014
Sb3 0.00009 -0.00045 -0.00026
Sb4 -0.00013 -0.00006 -0.00004

H37 moved by -0.01499 -0.00001 0.00040
H1 -0.00032 -0.00012 -0.00004
H2 -0.00011 -0.00005 0.00004
H3 -0.00013 0.00002 -0.00005
H4 -0.00008 0.00021 0.00075
H5 -0.00018 -0.00002 0.00017
H6 0.00490 0.00663 0.00643
H7 0.00010 0.00002 -0.00002
H8 -0.00039 0.00174 -0.00847
H9 0.00014 -0.00011 -0.00007
H10 -0.00322 0.00158 -0.00082
H11 0.00060 -0.00090 0.00143
H12 0.00029 -0.00017 -0.00005
H13 0.00032 -0.00215 0.00826
H14 0.00076 0.00008 -0.00040
H15 -0.00442 -0.00661 -0.00686
H16 0.00357 -0.00115 -0.00001
H17 -0.00015 -0.00005 -0.00046
H18 -0.00063 0.00123 -0.00078
H19 -0.00094 0.00028 -0.00154
H20 0.00009 -0.00018 -0.00011
H21 -0.00003 0.00007 0.00054
H22 -0.00020 0.00008 -0.00009
H23 -0.00016 -0.00005 -0.00004
H24 0.00010 -0.00006 0.00001
H25 0.00094 0.00055 0.00067
H26 0.00001 -0.00008 0.00003
H27 0.03905 0.06904 0.09878
H28 -0.00015 -0.00004 0.00006
H29 0.00004 -0.00201 0.00946
H30 0.00021 0.00002 -0.00006
H31 -0.00556 0.04268 -0.01207
H32 0.00004 -0.00028 -0.00058
H33 0.00008 0.00014 -0.00006
H34 0.00016 0.00169 -0.00992
H35 -0.00015 0.00004 -0.00017
H36 -0.03922 -0.07016 -0.09911
H37 0.00764 -0.04340 0.00995
H38 -0.00003 -0.00004 0.00002
H39 -0.00003 0.00010 0.00031
H40 0.00009 -0.00024 -0.00020
H41 -0.00004 0.00000 0.00008
H42 -0.00082 -0.00027 0.00079
Sc1 -0.00042 0.00160 0.00389
Sc2 -0.00031 0.00013 -0.00016
Sc3 -0.00012 0.00022 -0.00003
Sc4 -0.00003 0.00015 0.00009
Sc5 -0.00034 0.00026 0.00011
Sc6 -0.00020 0.00051 -0.00049
Sc7 0.00008 0.00002 0.00012
Sc8 0.00012 0.00007 0.00006
Sc9 0.00023 -0.00023 -0.00021
Sc10 -0.00019 0.00010 0.00019
Sb1 -0.00045 -0.00083 -0.00004
Sb2 -0.00017 0.00005 0.00012
Sb3 -0.00024 -0.00003 0.00060
Sb4 -0.00014 -0.00006 -0.00007

H37 moved by 0.00352 0.01458 -0.00020
H1 -0.00032 -0.00012 -0.00001
H2 -0.00027 -0.00012 0.00016
H3 -0.00013 0.00005 0.00001
H4 -0.00009 0.00021 0.00077
H5 -0.00018 -0.00004 0.00019
H6 0.00490 0.00668 0.00645
H7 0.00008 0.00011 -0.00005
H8 -0.00041 0.00176 -0.00848
H9 0.00014 -0.00010 -0.00003
H10 -0.00320 0.00184 -0.00108
H11 0.00055 -0.00085 0.00144
H12 0.00029 -0.00023 -0.00001
H13 0.00035 -0.00216 0.00826
H14 0.00149 0.00031 -0.00192
H15 -0.00443 -0.00662 -0.00689
H16 0.00326 -0.00150 0.00015
H17 -0.00020 -0.00011 -0.00047
H18 -0.00056 0.00109 -0.00081
H19 -0.00105 0.00027 -0.00173
H20 0.00010 -0.00016 -0.00005
H21 -0.00003 0.00009 0.00053
H22 -0.00020 0.00008 -0.00004
H23 -0.00008 -0.00011 0.00006
H24 0.00009 -0.00002 0.00003
H25 0.00093 0.00054 0.00070
H26 0.00002 -0.00009 0.00005
H27 0.03887 0.06886 0.09837
H28 -0.00015 -0.00005 0.00009
H29 0.00001 -0.00203 0.00945
H30 0.00020 0.00003 -0.00002
H31 -0.03486 0.44377 -0.11085
H32 0.00012 -0.00029 -0.00021
H33 0.00009 0.00011 0.00002
H34 0.00019 0.00171 -0.00992
H35 -0.00011 0.00013 -0.00028
H36 -0.03903 -0.06961 -0.09905
H37 0.03527 -0.44648 0.10848
H38 -0.00002 -0.00008 0.00007
H39 -0.00006 0.00010 0.00019
H40 0.00009 -0.00030 -0.00031
H41 -0.00004 -0.00001 0.00014
H42 -0.00081 -0.00025 0.00076
Sc1 0.00039 0.00293 0.00564
Sc2 -0.00030 0.00014 -0.00020
Sc3 -0.00014 0.00018 -0.00018
Sc4 0.00037 -0.00026 -0.00033
Sc5 -0.00031 0.00031 -0.00015
Sc6 -0.00021 0.00123 -0.00016
Sc7 0.00007 0.00002 0.00006
Sc8 0.00013 0.00005 -0.00012
Sc9 -0.00012 -0.00065 -0.00050
Sc10 -0.00020 0.00016 0.00007
Sb1 -0.00014 -0.00076 0.00081
Sb2 -0.00015 0.00007 0.00016
Sb3 -0.00008 0.00019 0.00071
Sb4 -0.00015 -0.00004 0.00001

H37 moved by -0.00352 -0.01458 0.00020
H1 -0.00031 -0.00011 -0.00005
H2 0.00000 0.00005 -0.00006
H3 -0.00013 0.00001 -0.00010
H4 -0.00008 0.00022 0.00073
H5 -0.00017 0.00000 0.00015
H6 0.00492 0.00668 0.00641
H7 0.00010 -0.00004 0.00009
H8 -0.00039 0.00173 -0.00846
H9 0.00014 -0.00012 -0.00011
H10 -0.00376 0.00156 -0.00086
H11 0.00073 -0.00107 0.00141
H12 0.00030 -0.00010 0.00004
H13 0.00033 -0.00214 0.00826
H14 0.00034 -0.00002 0.00022
H15 -0.00445 -0.00668 -0.00684
H16 0.00404 -0.00136 -0.00005
H17 -0.00013 0.00000 -0.00040
H18 -0.00020 0.00105 -0.00115
H19 -0.00018 0.00003 -0.00055
H20 0.00009 -0.00020 -0.00017
H21 -0.00001 0.00005 0.00056
H22 -0.00021 0.00009 -0.00013
H23 -0.00024 -0.00003 -0.00012
H24 0.00009 -0.00006 0.00000
H25 0.00093 0.00055 0.00065
H26 0.00001 -0.00006 0.00001
H27 0.03909 0.06923 0.09881
H28 -0.00016 -0.00002 0.00001
H29 0.00003 -0.00200 0.00948
H30 0.00022 0.00000 -0.00008
H31 0.04498 -0.48332 0.12436
H32 -0.00005 -0.00028 -0.00089
H33 0.00010 0.00015 -0.00011
H34 0.00017 0.00169 -0.00992
H35 -0.00015 -0.00010 -0.00014
H36 -0.03930 -0.07020 -0.09929
H37 -0.04456 0.48521 -0.12401
H38 -0.00003 -0.00002 -0.00003
H39 0.00011 0.00006 0.00056
H40 0.00008 -0.00019 -0.00009
H41 -0.00003 0.00001 0.00004
H42 -0.00083 -0.00028 0.00080
Sc1 -0.00050 -0.00011 0.00092
Sc2 -0.00030 0.00014 -0.00014
Sc3 -0.00010 0.00026 0.00012
Sc4 -0.00005 0.00046 0.00032
Sc5 -0.00038 0.00020 0.00028
Sc6 0.00017 -0.00012 -0.00073
Sc7 0.00009 0.00001 0.00019
Sc8 0.00011 0.00011 0.00020
Sc9 0.00025 0.00015 0.00018
Sc10 -0.00016 0.00003 0.00032
Sb1 -0.00013 -0.00039 -0.00025
Sb2 -0.00022 0.00002 0.00011
Sb3 -0.00007 -0.00065 -0.00038
Sb4 -0.00012 -0.00008 -0.00011

H37 moved by -0.00011 0.00222 0.01483
H1 -0.00031 -0.00012 -0.00001
H2 -0.00012 -0.00006 0.00006
H3 -0.00013 0.00005 -0.00002
H4 -0.00009 0.00022 0.00076
H5 -0.00018 -0.00003 0.00018
H6 0.00489 0.00674 0.00649
H7 0.00010 0.00002 0.00009
H8 -0.00039 0.00172 -0.00848
H9 0.00014 -0.00010 -0.00004
H10 -0.00341 0.00169 -0.00097
H11 0.00060 -0.00094 0.00147
H12 0.00030 -0.00013 0.00007
H13 0.00033 -0.00212 0.00827
H14 0.00036 -0.00002 0.00020
H15 -0.00441 -0.00670 -0.00690
H16 0.00360 -0.00142 0.00007
H17 -0.00016 -0.00004 -0.00034
H18 -0.00052 0.00119 -0.00091
H19 -0.00026 0.00003 -0.00067
H20 0.00009 -0.00018 -0.00006
H21 -0.00003 0.00007 0.00054
H22 -0.00021 0.00008 -0.00007
H23 -0.00016 -0.00009 -0.00002
H24 0.00010 -0.00006 0.00005
H25 0.00095 0.00055 0.00068
H26 0.00002 -0.00009 0.00004
H27 0.03899 0.06896 0.09917
H28 -0.00016 -0.00001 0.00007
H29 0.00003 -0.00198 0.00948
H30 0.00021 0.00002 -0.00002
H31 0.00489 -0.04384 0.01166
H32 0.00011 -0.00024 -0.00042
H33 0.00010 0.00010 -0.00002
H34 0.00017 0.00167 -0.00993
H35 -0.00016 0.00008 -0.00015
H36 -0.03933 -0.07034 -0.09932
H37 -0.00350 0.04325 -0.01451
H38 -0.00003 -0.00005 0.00003
H39 -0.00001 0.00000 0.00054
H40 0.00008 -0.00019 -0.00011
H41 -0.00003 -0.00001 0.00012
H42 -0.00083 -0.00027 0.00079
Sc1 -0.00045 0.00111 0.00104
Sc2 -0.00029 0.00015 -0.00027
Sc3 -0.00013 0.00021 -0.00014
Sc4 -0.00002 0.00010 0.00013
Sc5 -0.00036 0.00026 0.00003
Sc6 0.00010 0.00071 0.00000
Sc7 0.00006 0.00003 0.00006
Sc8 0.00012 0.00007 -0.00005
Sc9 0.00023 -0.00025 0.00000
Sc10 -0.00016 0.00008 0.00015
Sb1 -0.00011 -0.00026 0.00042
Sb2 -0.00018 0.00006 0.00016
Sb3 -0.00030 0.00037 0.00059
Sb4 -0.00014 -0.00004 -0.00001

H37 moved by 0.00011 -0.00222 -0.01483
H1 -0.00032 -0.00011 -0.00006
H2 -0.00014 -0.00001 0.00004
H3 -0.00012 0.00001 -0.00007
H4 -0.00008 0.00021 0.00074
H5 -0.00017 -0.00001 0.00016
H6 0.00493 0.00662 0.00637
H7 0.00008 0.00005 -0.00005
H8 -0.00041 0.00176 -0.00846
H9 0.00014 -0.00013 -0.00010
H10 -0.00355 0.00172 -0.00097
H11 0.00068 -0.00098 0.00138
H12 0.00029 -0.00019 -0.00005
H13 0.00035 -0.00217 0.00825
H14 0.00148 0.00033 -0.00191
H15 -0.00446 -0.00659 -0.00682
H16 0.00370 -0.00143 0.00002
H17 -0.00017 -0.00006 -0.00054
H18 -0.00023 0.00096 -0.00105
H19 -0.00098 0.00028 -0.00162
H20 0.00010 -0.00018 -0.00016
H21 -0.00002 0.00007 0.00055
H22 -0.00020 0.00008 -0.00010
H23 -0.00016 -0.00005 -0.00004
H24 0.00009 -0.00002 -0.00001
H25 0.00092 0.00054 0.00067
H26 0.00001 -0.00007 0.00002
H27 0.03896 0.06912 0.09801
H28 -0.00016 -0.00006 0.00003
H29 0.00001 -0.00206 0.00945
H30 0.00021 0.00001 -0.00008
H31 -0.00508 0.05178 -0.01670
H32 -0.00004 -0.00033 -0.00068
H33 0.00009 0.00016 -0.00007
H34 0.00019 0.00173 -0.00991
H35 -0.00010 -0.00005 -0.00027
H36 -0.03900 -0.06947 -0.09902
H37 0.00452 -0.05204 0.01758
H38 -0.00003 -0.00004 0.00001
H39 0.00006 0.00016 0.00022
H40 0.00009 -0.00030 -0.00029
H41 -0.00004 0.00001 0.00005
H42 -0.00081 -0.00026 0.00078
Sc1 0.00033 0.00170 0.00554
Sc2 -0.00031 0.00013 -0.00007
Sc3 -0.00012 0.00024 0.00009
Sc4 0.00034 0.00012 -0.00014
Sc5 -0.00033 0.00025 0.00012
Sc6 -0.00011 0.00036 -0.00091
Sc7 0.00009 0.00000 0.00019
Sc8 0.00012 0.00009 0.00013
Sc9 -0.00009 -0.00024 -0.00031
Sc10 -0.00020 0.00011 0.00024
Sb1 -0.00017 -0.00082 0.00009
Sb2 -0.00019 0.00003 0.00010
Sb3 0.00015 -0.00085 -0.00026
Sb4 -0.00013 -0.00008 -0.00010

H38 moved by 0.01499 0.00001 -0.00040
H1 0.00025 -0.00081 -0.00030
H2 0.00132 -0.00010 0.00014
H3 0.00160 0.00389 0.00106
H4 -0.00016 0.00029 0.00071
H5 0.00033 -0.00042 0.00044
H6 0.00491 0.00668 0.00644
H7 -0.00014 -0.00015 0.00015
H8 -0.00037 0.00173 -0.00847
H9 0.00408 -0.00009 -0.00040
H10 -0.00353 0.00169 -0.00098
H11 0.00064 -0.00096 0.00143
H12 0.00297 -0.00113 0.00269
H13 0.00032 -0.00214 0.00826
H14 0.00097 0.00013 -0.00096
H15 -0.00444 -0.00665 -0.00687
H16 0.00360 -0.00143 0.00006
H17 0.00232 -0.00013 -0.00051
H18 -0.00037 0.00107 -0.00098
H19 -0.00057 0.00023 -0.00099
H20 0.00029 -0.00029 -0.00031
H21 0.00015 -0.00004 0.00048
H22 0.00009 0.00094 0.00023
H23 -0.00035 0.00016 -0.00012
H24 -0.00004 -0.00105 0.00067
H25 0.00097 0.00065 0.00071
H26 -0.00001 0.00032 -0.00022
H27 0.03897 0.06904 0.09858
H28 0.00211 -0.00441 -0.00101
H29 0.00006 -0.00201 0.00946
H30 -0.00061 0.00015 0.00012
H31 0.00031 -0.00055 -0.00032
H32 0.00004 -0.00028 -0.00058
H33 -0.00072 0.00107 -0.00092
H34 0.00014 0.00169 -0.00992
H35 -0.00035 0.00015 -0.00035
H36 -0.03916 -0.06990 -0.09916
H37 0.00011 0.00010 -0.00066
H38 -0.05432 0.00242 0.00130
H39 0.00002 0.00008 0.00043
H40 0.00249 0.00078 -0.00283
H41 -0.00006 0.00016 0.00017
H42 -0.00092 -0.00038 0.00072
Sc1 -0.00149 0.00149 0.00319
Sc2 -0.00148 0.00043 -0.00010
Sc3 -0.00163 0.00070 0.00006
Sc4 0.00012 -0.00002 0.00060
Sc5 0.01292 -0.01116 0.00104
Sc6 0.00281 0.00056 -0.00054
Sc7 0.00924 -0.00066 -0.00021
Sc8 0.00070 -0.00023 0.00041
Sc9 0.00143 -0.00013 -0.00067
Sc10 0.01022 0.00918 -0.00133
Sb1 0.00016 -0.00063 0.00053
Sb2 0.00199 -0.00012 -0.00258
Sb3 -0.00005 -0.00026 -0.00022
Sb4 0.00211 0.00035 0.00241

H38 moved by -0.01499 -0.00001 0.00040
H1 -0.00089 0.00058 0.00023
H2 -0.00158 0.00004 -0.00003
H3 -0.00186 -0.00378 -0.00114
H4 -0.00001 0.00013 0.00079
H5 -0.00068 0.00036 -0.00008
H6 0.00491 0.00668 0.00643
H7 0.00032 0.00021 -0.00012
H8 -0.00043 0.00175 -0.00847
H9 -0.00379 -0.00013 0.00024
H10 -0.00343 0.00172 -0.00095
H11 0.00065 -0.00097 0.00142
H12 -0.00242 0.00081 -0.00267
H13 0.00036 -0.00216 0.00826
H14 0.00086 0.00017 -0.00074
H15 -0.00444 -0.00664 -0.00685
H16 0.00370 -0.00143 0.00003
H17 -0.00265 0.00004 -0.00036
H18 -0.00038 0.00108 -0.00098
H19 -0.00067 0.00008 -0.00129
H20 -0.00010 -0.00007 0.00009
H21 -0.00019 0.00018 0.00061
H22 -0.00049 -0.00081 -0.00041
H23 0.00002 -0.00018 0.00002
H24 0.00020 0.00094 -0.00061
H25 0.00089 0.00045 0.00063
H26 0.00003 -0.00049 0.00029
H27 0.03898 0.06905 0.09859
H28 -0.00241 0.00439 0.00113
H29 -0.00002 -0.00202 0.00948
H30 0.00102 0.00006 -0.00017
H31 0.00030 -0.00053 -0.00033
H32 0.00003 -0.00030 -0.00052
H33 0.00093 -0.00083 0.00085
H34 0.00022 0.00170 -0.00993
H35 0.00010 -0.00015 -0.00010
H36 -0.03917 -0.06991 -0.09918
H37 0.00010 0.00010 -0.00065
H38 0.05418 -0.00042 -0.00159
H39 0.00003 0.00008 0.00032
H40 -0.00228 -0.00126 0.00242
H41 -0.00001 -0.00018 0.00001
H42 -0.00072 -0.00015 0.00084
Sc1 0.00137 0.00131 0.00338
Sc2 0.00088 -0.00016 -0.00021
Sc3 0.00138 -0.00023 -0.00012
Sc4 0.00020 0.00027 -0.00061
Sc5 -0.01233 0.01051 -0.00088
Sc6 -0.00282 0.00049 -0.00025
Sc7 -0.00908 0.00055 0.00056
Sc8 -0.00045 0.00042 -0.00034
Sc9 -0.00128 -0.00036 0.00038
Sc10 -0.01179 -0.01008 0.00182
Sb1 -0.00045 -0.00043 -0.00002
Sb2 -0.00237 0.00021 0.00279
Sb3 -0.00009 -0.00022 0.00055
Sb4 -0.00237 -0.00047 -0.00257

H38 moved by 0.00352 0.01458 -0.00020
H1 -0.00039 0.00105 0.00095
H2 0.00007 0.00004 -0.00086
H3 0.00259 0.00378 0.00110
H4 -0.00009 0.00017 0.00063
H5 -0.00191 0.00135 -0.00034
H6 0.00492 0.00669 0.00644
H7 -0.00006 0.00004 0.00004
H8 -0.00040 0.00174 -0.00847
H9 0.00104 0.00023 0.00442
H10 -0.00349 0.00171 -0.00094
H11 0.00064 -0.00095 0.00142
H12 0.00138 -0.00102 0.00079
H13 0.00034 -0.00214 0.00826
H14 0.00066 0.00003 -0.00088
H15 -0.00444 -0.00665 -0.00687
H16 0.00366 -0.00143 0.00006
H17 0.00041 -0.00131 -0.00020
H18 -0.00037 0.00106 -0.00098
H19 -0.00030 0.00033 -0.00123
H20 -0.00001 -0.00022 0.00021
H21 0.00010 -0.00011 0.00066
H22 0.00034 0.00464 0.00043
H23 -0.00015 0.00521 -0.00260
H24 -0.00030 0.00066 0.00019
H25 0.00095 0.00062 0.00060
H26 0.00165 0.00136 -0.00088
H27 0.03898 0.06905 0.09860
H28 -0.00216 0.00184 0.00058
H29 0.00003 -0.00201 0.00948
H30 0.00007 0.00751 0.00435
H31 0.00031 -0.00053 -0.00031
H32 0.00004 -0.00029 -0.00054
H33 0.00013 0.00130 -0.00005
H34 0.00017 0.00168 -0.00993
H35 0.00005 0.00117 0.00103
H36 -0.03916 -0.06992 -0.09919
H37 0.00010 0.00007 -0.00065
H38 -0.01062 -0.07414 0.01099
H39 0.00002 0.00008 0.00038
H40 0.00044 -0.00049 -0.00079
H41 0.00000 0.00225 -0.00137
H42 -0.00089 -0.00041 0.00084
Sc1 -0.00036 0.00199 0.00429
Sc2 -0.00065 0.00099 -0.00130
Sc3 0.00020 -0.00037 -0.00265
Sc4 0.00043 -0.00044 0.00012
Sc5 -0.00044 0.01435 -0.00336
Sc6 0.00062 0.00252 0.00016
Sc7 0.00201 0.01394 -0.00737
Sc8 -0.00059 0.00080 -0.00103
Sc9 0.00006 -0.00197 0.00021
Sc10 0.00359 0.01702 -0.00406
Sb1 -0.00053 -0.00038 0.00012
Sb2 0.00116 -0.00143 -0.00070
Sb3 0.00038 0.00002 -0.00015
Sb4 -0.00021 -0.00109 0.00038

H38 moved by -0.00352 -0.01458 0.00020
H1 -0.00025 -0.00128 -0.00101
H2 -0.00034 -0.00010 0.00097
H3 -0.00280 -0.00367 -0.00119
H4 -0.00008 0.00026 0.00087
H5 0.00152 -0.00138 0.00068
H6 0.00490 0.00667 0.00642
H7 0.00023 0.00002 0.00000
H8 -0.00041 0.00174 -0.00847
H9 -0.00081 -0.00045 -0.00460
H10 -0.00347 0.00169 -0.00100
H11 0.00065 -0.00097 0.00143
H12 -0.00087 0.00072 -0.00083
H13 0.00034 -0.00216 0.00826
H14 0.00117 0.00026 -0.00081
H15 -0.00443 -0.00664 -0.00685
H16 0.00365 -0.00143 0.00004
H17 -0.00077 0.00120 -0.00067
H18 -0.00039 0.00108 -0.00099
H19 -0.00093 -0.00004 -0.00105
H20 0.00021 -0.00014 -0.00043
H21 -0.00014 0.00025 0.00043
H22 -0.00074 -0.00445 -0.00060
H23 -0.00017 -0.00538 0.00256
H24 0.00050 -0.00074 -0.00016
H25 0.00092 0.00048 0.00075
H26 -0.00157 -0.00150 0.00093
H27 0.03898 0.06903 0.09858
H28 0.00184 -0.00194 -0.00049
H29 0.00001 -0.00203 0.00946
H30 0.00035 -0.00752 -0.00447
H31 0.00030 -0.00055 -0.00033
H32 0.00003 -0.00028 -0.00056
H33 0.00006 -0.00105 -0.00003
H34 0.00019 0.00172 -0.00992
H35 -0.00030 -0.00114 -0.00141
H36 -0.03917 -0.06989 -0.09915
H37 0.00011 0.00012 -0.00065
H38 0.01152 0.07373 -0.01005
H39 0.00003 0.00008 0.00038
H40 -0.00019 0.00004 0.00033
H41 -0.00008 -0.00220 0.00149
H42 -0.00075 -0.00012 0.00073
Sc1 0.00024 0.00082 0.00226
Sc2 0.00004 -0.00067 0.00094
Sc3 -0.00043 0.00077 0.00259
Sc4 -0.00010 0.00066 -0.00013
Sc5 0.00009 -0.01402 0.00351
Sc6 -0.00065 -0.00142 -0.00092
Sc7 -0.00192 -0.01243 0.00661
Sc8 0.00080 -0.00071 0.00109
Sc9 0.00008 0.00149 -0.00052
Sc10 -0.00514 -0.01788 0.00458
Sb1 0.00025 -0.00068 0.00039
Sb2 -0.00154 0.00152 0.00099
Sb3 -0.00053 -0.00049 0.00047
Sb4 -0.00003 0.00098 -0.00044

H38 moved by -0.00011 0.00222 0.01483
H1 -0.00079 0.00040 -0.00053
H2 -0.00026 -0.00025 -0.00097
H3 0.00061 0.00047 -0.00122
H4 -0.00014 0.00039 0.00062
H5 0.00044 0.00002 -0.00017
H6 0.00489 0.00665 0.00641
H7 0.00013 0.00006 -0.00097
H8 -0.00041 0.00177 -0.00850
H9 0.00010 -0.00070 -0.00186
H10 -0.00357 0.00182 -0.00082
H11 0.00065 -0.00099 0.00145
H12 0.00549 -0.00208 0.00212
H13 0.00034 -0.00216 0.00827
H14 0.00046 0.00066 -0.00077
H15 -0.00442 -0.00662 -0.00682
H16 0.00380 -0.00147 0.00021
H17 -0.00024 0.00013 -0.00112
H18 -0.00039 0.00110 -0.00100
H19 -0.00009 0.00054 -0.00101
H20 -0.00006 -0.00018 -0.00015
H21 0.00005 -0.00017 0.00047
H22 0.00032 -0.00161 -0.00058
H23 -0.00009 -0.00553 0.00175
H24 0.00031 0.00029 -0.00097
H25 0.00096 0.00067 0.00067
H26 -0.00071 -0.00003 -0.00043
H27 0.03896 0.06900 0.09854
H28 -0.00124 0.00084 -0.00098
H29 0.00002 -0.00202 0.00948
H30 0.00011 0.00599 0.00090
H31 0.00031 -0.00056 -0.00032
H32 0.00004 -0.00029 -0.00056
H33 -0.00022 0.00042 -0.00096
H34 0.00018 0.00171 -0.00993
H35 -0.00001 0.00191 0.00113
H36 -0.03916 -0.06988 -0.09912
H37 0.00011 0.00014 -0.00065
H38 0.00117 -0.00144 -0.03188
H39 0.00003 0.00007 0.00040
H40 -0.00508 -0.00236 0.00227
H41 0.00002 -0.00036 0.00019
H42 -0.00083 -0.00029 0.00074
Sc1 -0.00011 0.00060 0.00424
Sc2 -0.00023 0.00041 0.00353
Sc3 -0.00047 -0.00015 -0.00029
Sc4 0.00040 -0.00011 0.00168
Sc5 -0.00224 0.00291 0.01104
Sc6 -0.00042 0.00088 -0.01230
Sc7 -0.00004 -0.00506 0.00977
Sc8 0.00058 0.00138 0.00149
Sc9 -0.00019 0.00108 0.00155
Sc10 0.00147 0.00268 0.01190
Sb1 0.00004 -0.00096 0.00076
Sb2 -0.00214 0.00043 0.00151
Sb3 -0.00024 -0.00076 0.00051
Sb4 0.00179 0.00054 0.00126

H38 moved by 0.00011 -0.00222 -0.01483
H1 0.00016 -0.00063 0.00047
H2 0.00000 0.00018 0.00106
H3 -0.00087 -0.00045 0.00112
H4 -0.00003 0.00003 0.00089
H5 -0.00080 -0.00006 0.00051
H6 0.00493 0.00671 0.00646
H7 0.00005 0.00001 0.00100
H8 -0.00040 0.00171 -0.00844
H9 0.00018 0.00047 0.00175
H10 -0.00340 0.00159 -0.00110
H11 0.00064 -0.00093 0.00140
H12 -0.00483 0.00174 -0.00207
H13 0.00034 -0.00214 0.00825
H14 0.00136 -0.00035 -0.00093
H15 -0.00446 -0.00667 -0.00690
H16 0.00351 -0.00139 -0.00011
H17 -0.00009 -0.00024 0.00024
H18 -0.00037 0.00105 -0.00096
H19 -0.00113 -0.00022 -0.00128
H20 0.00025 -0.00018 -0.00007
H21 -0.00009 0.00031 0.00061
H22 -0.00073 0.00181 0.00040
H23 -0.00024 0.00536 -0.00181
H24 -0.00013 -0.00037 0.00099
H25 0.00090 0.00042 0.00068
H26 0.00074 -0.00012 0.00050
H27 0.03899 0.06908 0.09863
H28 0.00094 -0.00095 0.00106
H29 0.00003 -0.00202 0.00946
H30 0.00031 -0.00599 -0.00095
H31 0.00030 -0.00052 -0.00033
H32 0.00003 -0.00029 -0.00055
H33 0.00041 -0.00017 0.00085
H34 0.00017 0.00169 -0.00992
H35 -0.00023 -0.00183 -0.00151
H36 -0.03917 -0.06993 -0.09922
H37 0.00011 0.00006 -0.00066
H38 -0.00121 0.00092 0.03194
H39 0.00002 0.00009 0.00035
H40 0.00516 0.00184 -0.00263
H41 -0.00009 0.00036 -0.00001
H42 -0.00082 -0.00024 0.00082
Sc1 -0.00002 0.00220 0.00233
Sc2 -0.00037 -0.00013 -0.00389
Sc3 0.00023 0.00060 0.00026
Sc4 -0.00008 0.00031 -0.00165
Sc5 0.00152 -0.00231 -0.01081
Sc6 0.00039 0.00019 0.01114
Sc7 0.00019 0.00544 -0.00959
Sc8 -0.00035 -0.00127 -0.00144
Sc9 0.00033 -0.00157 -0.00183
Sc10 -0.00179 -0.00239 -0.01144
Sb1 -0.00031 -0.00012 -0.00024
Sb2 0.00180 -0.00032 -0.00127
Sb3 0.00008 0.00027 -0.00018
Sb4 -0.00208 -0.00065 -0.00139

H39 moved by 0.01499 0.00001 -0.00040
H1 -0.00031 -0.00012 -0.00004
H2 -0.00012 -0.00004 0.00005
H3 -0.00013 0.00003 -0.00005
H4 -0.00013 0.00018 0.00096
H5 -0.00018 -0.00001 0.00017
H6 0.00475 0.00667 0.00633
H7 0.00009 0.00003 0.00001
H8 -0.00030 0.00194 -0.00860
H9 0.00014 -0.00012 -0.00007
H10 -0.00343 0.00171 -0.00092
H11 0.00067 -0.00102 0.00140
H12 0.00030 -0.00016 0.00000
H13 0.00041 -0.00205 0.00850
H14 0.00094 0.00015 -0.00086
H15 -0.00409 -0.00679 -0.00680
H16 0.00362 -0.00141 0.00003
H17 -0.00017 -0.00005 -0.00045
H18 -0.00038 0.00110 -0.00097
H19 -0.00064 0.00015 -0.00115
H20 0.00017 -0.00021 -0.00014
H21 0.00011 0.00010 0.00055
H22 -0.00021 0.00009 -0.00008
H23 -0.00016 -0.00006 -0.00003
H24 0.00009 -0.00004 0.00001
H25 0.00089 0.00062 0.00054
H26 0.00002 -0.00008 0.00003
H27 0.03900 0.06898 0.09873
H28 -0.00016 -0.00004 0.00005
H29 0.00014 -0.00214 0.00920
H30 0.00021 0.00002 -0.00006
H31 0.00029 -0.00042 -0.00026
H32 0.00107 -0.00999 -0.01294
H33 0.00010 0.00013 -0.00005
H34 0.00024 0.00149 -0.00977
H35 -0.00013 0.00002 -0.00021
H36 -0.03906 -0.06965 -0.09931
H37 0.00016 0.00001 -0.00068
H38 -0.00003 -0.00005 0.00003
H39 -0.00194 0.00972 0.01273
H40 0.00009 -0.00025 -0.00020
H41 -0.00006 0.00001 0.00011
H42 -0.00067 -0.00028 0.00072
Sc1 -0.00007 0.00144 0.00337
Sc2 -0.00032 0.00014 -0.00016
Sc3 -0.00007 0.00021 0.00006
Sc4 0.00015 0.00011 0.00002
Sc5 -0.00036 0.00025 0.00009
Sc6 0.00001 0.00052 -0.00053
Sc7 0.00008 0.00002 0.00012
Sc8 0.00011 0.00005 -0.00003
Sc9 0.00009 -0.00025 -0.00015
Sc10 -0.00019 0.00009 0.00020
Sb1 -0.00016 -0.00053 0.00022
Sb2 -0.00026 0.00006 0.00017
Sb3 -0.00007 -0.00026 0.00020
Sb4 -0.00012 -0.00005 -0.00008

H39 moved by -0.01499 -0.00001 0.00040
H1 -0.00032 -0.00012 -0.00003
H2 -0.00014 -0.00004 0.00005
H3 -0.00012 0.00003 -0.00004
H4 -0.00003 0.00024 0.00055
H5 -0.00018 -0.00003 0.00018
H6 0.00507 0.00669 0.00653
H7 0.00009 0.00003 0.00003
H8 -0.00050 0.00154 -0.00833
H9 0.00014 -0.00010 -0.00007
H10 -0.00353 0.00170 -0.00101
H11 0.00062 -0.00091 0.00145
H12 0.00030 -0.00016 0.00002
H13 0.00027 -0.00225 0.00802
H14 0.00089 0.00015 -0.00083
H15 -0.00478 -0.00651 -0.00693
H16 0.00369 -0.00145 0.00007
H17 -0.00016 -0.00005 -0.00043
H18 -0.00038 0.00105 -0.00100
H19 -0.00059 0.00015 -0.00113
H20 0.00003 -0.00015 -0.00008
H21 -0.00016 0.00004 0.00054
H22 -0.00021 0.00008 -0.00009
H23 -0.00016 -0.00007 -0.00003
H24 0.00009 -0.00004 0.00002
H25 0.00097 0.00047 0.00082
H26 0.00001 -0.00007 0.00003
H27 0.03895 0.06910 0.09844
H28 -0.00016 -0.00004 0.00006
H29 -0.00009 -0.00189 0.00973
H30 0.00021 0.00001 -0.00005
H31 0.00032 -0.00065 -0.00038
H32 -0.00060 0.00276 0.00344
H33 0.00010 0.00013 -0.00005
H34 0.00011 0.00191 -0.01008
H35 -0.00012 0.00002 -0.00021
H36 -0.03926 -0.07016 -0.09903
H37 0.00006 0.00019 -0.00063
H38 -0.00002 -0.00005 0.00001
H39 0.00159 -0.00289 -0.00358
H40 0.00008 -0.00024 -0.00020
H41 -0.00002 -0.00001 0.00006
H42 -0.00097 -0.00024 0.00084
Sc1 -0.00005 0.00137 0.00319
Sc2 -0.00028 0.00015 -0.00019
Sc3 -0.00017 0.00023 -0.00011
Sc4 0.00017 0.00011 -0.00001
Sc5 -0.00033 0.00025 0.00005
Sc6 -0.00003 0.00056 -0.00038
Sc7 0.00008 0.00001 0.00013
Sc8 0.00013 0.00010 0.00011
Sc9 0.00005 -0.00024 -0.00016
Sc10 -0.00017 0.00010 0.00019
Sb1 -0.00012 -0.00054 0.00030
Sb2 -0.00010 0.00003 0.00009
Sb3 -0.00008 -0.00023 0.00013
Sb4 -0.00015 -0.00007 -0.00004

H39 moved by 0.00352 0.01458 -0.00020
H1 -0.00032 -0.00012 -0.00006
H2 -0.00013 -0.00004 0.00005
H3 -0.00012 0.00002 -0.00006
H4 -0.00018 0.00028 0.00038
H5 -0.00018 -0.00002 0.00016
H6 0.00492 0.00697 0.00661
H7 0.00009 0.00003 0.00001
H8 -0.00029 0.00193 -0.00872
H9 0.00012 -0.00016 -0.00006
H10 -0.00349 0.00170 -0.00095
H11 0.00057 -0.00092 0.00137
H12 0.00030 -0.00016 0.00000
H13 0.00041 -0.00211 0.00868
H14 0.00092 0.00015 -0.00084
H15 -0.00455 -0.00671 -0.00696
H16 0.00368 -0.00146 0.00000
H17 -0.00017 -0.00005 -0.00045
H18 -0.00032 0.00107 -0.00094
H19 -0.00062 0.00015 -0.00114
H20 0.00011 -0.00011 -0.00025
H21 0.00010 -0.00001 0.00072
H22 -0.00021 0.00008 -0.00011
H23 -0.00016 -0.00007 -0.00003
H24 0.00009 -0.00004 0.00000
H25 0.00094 0.00068 0.00023
H26 0.00002 -0.00006 0.00002
H27 0.03897 0.06922 0.09893
H28 -0.00016 -0.00004 0.00004
H29 -0.00001 -0.00195 0.00979
H30 0.00023 -0.00001 -0.00007
H31 0.00041 -0.00042 -0.00005
H32 -0.00087 0.19679 0.25417
H33 0.00010 0.00013 -0.00005
H34 0.00008 0.00184 -0.01012
H35 -0.00012 0.00001 -0.00021
H36 -0.03895 -0.06979 -0.09948
H37 0.00010 0.00010 -0.00075
H38 -0.00003 -0.00005 0.00001
H39 0.00065 -0.19821 -0.25507
H40 0.00008 -0.00024 -0.00020
H41 -0.00004 0.00006 0.00005
H42 -0.00082 -0.00039 0.00092
Sc1 -0.00006 0.00138 0.00328
Sc2 -0.00029 0.00011 -0.00012
Sc3 -0.00002 0.00028 0.00028
Sc4 0.00016 0.00012 -0.00001
Sc5 -0.00034 0.00024 0.00012
Sc6 -0.00001 0.00053 -0.00046
Sc7 0.00006 -0.00003 0.00012
Sc8 0.00004 0.00015 0.00031
Sc9 0.00006 -0.00023 -0.00016
Sc10 -0.00021 0.00011 0.00016
Sb1 -0.00014 -0.00053 0.00021
Sb2 -0.00022 0.00004 0.00018
Sb3 -0.00008 -0.00025 0.00014
Sb4 -0.00009 0.00001 0.00036

H39 moved by -0.00352 -0.01458 0.00020
H1 -0.00031 -0.00011 0.00000
H2 -0.00013 -0.00004 0.00005
H3 -0.00013 0.00003 -0.00003
H4 0.00002 0.00014 0.00113
H5 -0.00017 -0.00003 0.00018
H6 0.00490 0.00638 0.00625
H7 0.00009 0.00004 0.00003
H8 -0.00051 0.00155 -0.00822
H9 0.00016 -0.00006 -0.00007
H10 -0.00347 0.00170 -0.00098
H11 0.00073 -0.00100 0.00148
H12 0.00029 -0.00016 0.00002
H13 0.00027 -0.00218 0.00784
H14 0.00091 0.00015 -0.00085
H15 -0.00432 -0.00658 -0.00676
H16 0.00362 -0.00140 0.00009
H17 -0.00016 -0.00005 -0.00043
H18 -0.00043 0.00108 -0.00102
H19 -0.00062 0.00016 -0.00114
H20 0.00009 -0.00025 0.00003
H21 -0.00015 0.00015 0.00036
H22 -0.00020 0.00009 -0.00007
H23 -0.00017 -0.00006 -0.00003
H24 0.00009 -0.00004 0.00004
H25 0.00092 0.00041 0.00113
H26 0.00001 -0.00010 0.00004
H27 0.03898 0.06885 0.09823
H28 -0.00015 -0.00004 0.00006
H29 0.00005 -0.00208 0.00915
H30 0.00019 0.00005 -0.00003
H31 0.00020 -0.00065 -0.00060
H32 -0.00203 -0.19816 -0.24046
H33 0.00010 0.00013 -0.00004
H34 0.00028 0.00156 -0.00973
H35 -0.00013 0.00003 -0.00021
H36 -0.03938 -0.07002 -0.09886
H37 0.00012 0.00010 -0.00057
H38 -0.00003 -0.00004 0.00003
H39 0.00238 0.19919 0.24103
H40 0.00008 -0.00025 -0.00021
H41 -0.00004 -0.00006 0.00012
H42 -0.00082 -0.00014 0.00065
Sc1 -0.00007 0.00143 0.00327
Sc2 -0.00031 0.00017 -0.00023
Sc3 -0.00023 0.00017 -0.00034
Sc4 0.00016 0.00010 0.00002
Sc5 -0.00035 0.00027 0.00003
Sc6 -0.00001 0.00056 -0.00044
Sc7 0.00010 0.00006 0.00013
Sc8 0.00020 0.00000 -0.00023
Sc9 0.00008 -0.00026 -0.00015
Sc10 -0.00015 0.00007 0.00023
Sb1 -0.00014 -0.00054 0.00031
Sb2 -0.00015 0.00006 0.00009
Sb3 -0.00007 -0.00023 0.00018
Sb4 -0.00018 -0.00013 -0.00048

H39 moved by -0.00011 0.00222 0.01483
H1 -0.00032 -0.00011 -0.00011
H2 -0.00013 -0.00005 0.00006
H3 -0.00013 0.00002 -0.00006
H4 -0.00023 0.00034 0.00055
H5 -0.00017 -0.00003 0.00014
H6 0.00482 0.00695 0.00661
H7 0.00008 0.00005 0.00003
H8 -0.00048 0.00166 -0.00856
H9 0.00012 -0.00017 -0.00011
H10 -0.00351 0.00172 -0.00106
H11 0.00051 -0.00088 0.00136
H12 0.00029 -0.00018 0.00000
H13 0.00037 -0.00214 0.00831
H14 0.00094 0.00016 -0.00089
H15 -0.00448 -0.00667 -0.00690
H16 0.00367 -0.00147 0.00006
H17 -0.00023 -0.00006 -0.00040
H18 -0.00034 0.00102 -0.00089
H19 -0.00064 0.00016 -0.00118
H20 0.00009 -0.00019 -0.00034
H21 0.00019 -0.00005 0.00090
H22 -0.00021 0.00008 -0.00015
H23 -0.00015 -0.00007 -0.00003
H24 0.00010 -0.00002 0.00001
H25 0.00104 0.00065 0.00047
H26 0.00003 -0.00004 -0.00001
H27 0.03908 0.06932 0.09882
H28 -0.00015 -0.00001 0.00006
H29 -0.00002 -0.00196 0.00953
H30 0.00022 -0.00002 -0.00012
H31 0.00045 -0.00014 -0.00007
H32 0.00067 0.30157 0.37253
H33 0.00010 0.00011 -0.00005
H34 0.00026 0.00159 -0.01005
H35 -0.00012 0.00003 -0.00022
H36 -0.03929 -0.07015 -0.09937
H37 0.00018 -0.00010 -0.00048
H38 0.00003 -0.00006 0.00004
H39 -0.00069 -0.30249 -0.37511
H40 0.00009 -0.00025 -0.00020
H41 -0.00003 0.00007 -0.00006
H42 -0.00100 -0.00037 0.00113
Sc1 -0.00005 0.00146 0.00336
Sc2 -0.00016 -0.00001 -0.00010
Sc3 0.00005 0.00038 0.00048
Sc4 0.00017 0.00006 0.00000
Sc5 -0.00034 0.00031 0.00013
Sc6 -0.00001 0.00058 -0.00046
Sc7 -0.00010 -0.00015 0.00023
Sc8 -0.00001 0.00025 0.00057
Sc9 0.00006 -0.00028 -0.00015
Sc10 -0.00022 0.00027 0.00019
Sb1 -0.00015 -0.00049 0.00020
Sb2 -0.00014 0.00002 0.00003
Sb3 -0.00005 -0.00024 0.00012
Sb4 -0.00005 0.00000 0.00117

H39 moved by 0.00011 -0.00222 -0.01483
H1 -0.00031 -0.00012 0.00004
H2 -0.00012 -0.00003 0.00003
H3 -0.00012 0.00004 -0.00003
H4 0.00006 0.00008 0.00095
H5 -0.00018 -0.00002 0.00020
H6 0.00500 0.00640 0.00625
H7 0.00010 0.00001 0.00002
H8 -0.00032 0.00182 -0.00838
H9 0.00016 -0.00005 -0.00002
H10 -0.00345 0.00168 -0.00088
H11 0.00079 -0.00104 0.00148
H12 0.00030 -0.00014 0.00002
H13 0.00031 -0.00216 0.00821
H14 0.00089 0.00014 -0.00080
H15 -0.00440 -0.00662 -0.00682
H16 0.00364 -0.00139 0.00003
H17 -0.00010 -0.00005 -0.00048
H18 -0.00042 0.00112 -0.00108
H19 -0.00060 0.00015 -0.00110
H20 0.00011 -0.00017 0.00012
H21 -0.00023 0.00018 0.00019
H22 -0.00020 0.00009 -0.00002
H23 -0.00018 -0.00006 -0.00003
H24 0.00008 -0.00006 0.00003
H25 0.00082 0.00045 0.00087
H26 0.00000 -0.00012 0.00007
H27 0.03886 0.06875 0.09836
H28 -0.00016 -0.00006 0.00004
H29 0.00006 -0.00207 0.00941
H30 0.00020 0.00006 0.00001
H31 0.00015 -0.00096 -0.00059
H32 -0.00039 -0.27264 -0.35138
H33 0.00010 0.00015 -0.00005
H34 0.00009 0.00181 -0.00980
H35 -0.00013 0.00000 -0.00020
H36 -0.03903 -0.06965 -0.09898
H37 0.00003 0.00030 -0.00084
H38 -0.00008 -0.00003 -0.00001
H39 0.00053 0.27318 0.35366
H40 0.00008 -0.00023 -0.00021
H41 -0.00005 -0.00007 0.00023
H42 -0.00065 -0.00016 0.00044
Sc1 -0.00007 0.00134 0.00319
Sc2 -0.00044 0.00030 -0.00025
Sc3 -0.00029 0.00007 -0.00053
Sc4 0.00015 0.00016 0.00000
Sc5 -0.00036 0.00020 0.00002
Sc6 -0.00001 0.00051 -0.00045
Sc7 0.00026 0.00018 0.00002
Sc8 0.00024 -0.00009 -0.00049
Sc9 0.00008 -0.00021 -0.00016
Sc10 -0.00014 -0.00008 0.00021
Sb1 -0.00013 -0.00058 0.00031
Sb2 -0.00023 0.00008 0.00024
Sb3 -0.00010 -0.00024 0.00021
Sb4 -0.00022 -0.00012 -0.00129

H40 moved by 0.01499 0.00001 -0.00040
H1 -0.00007 -0.00024 -0.00012
H2 0.00181 0.00193 0.00090
H3 -0.00004 -0.00017 -0.00025
H4 -0.00010 0.00023 0.00075
H5 -0.00030 0.00000 0.00028
H6 0.00491 0.00669 0.00644
H7 0.00015 -0.00110 0.00025
H8 -0.00040 0.00174 -0.00847
H9 0.00039 0.00007 0.00069
H10 -0.00408 0.00213 -0.00092
H11 0.00065 -0.00094 0.00141
H12 0.00526 -0.00045 -0.00139
H13 0.00034 -0.00216 0.00826
H14 0.00018 -0.00010 -0.00120
H15 -0.00444 -0.00666 -0.00686
H16 0.00404 -0.00145 0.00036
H17 0.00513 0.00040 0.00322
H18 -0.00038 0.00107 -0.00097
H19 0.00355 -0.00117 -0.00184
H20 0.00018 -0.00020 -0.00012
H21 -0.00001 0.00010 0.00052
H22 -0.00035 0.00031 -0.00001
H23 0.00343 -0.00481 -0.00096
H24 0.00065 -0.00034 -0.00008
H25 0.00092 0.00052 0.00068
H26 0.00008 -0.00013 0.00004
H27 0.03898 0.06905 0.09858
H28 -0.00114 -0.00050 0.00017
H29 0.00002 -0.00202 0.00947
H30 0.00035 -0.00022 -0.00079
H31 0.00029 -0.00054 -0.00035
H32 0.00003 -0.00029 -0.00056
H33 -0.00018 0.00031 -0.00028
H34 0.00018 0.00170 -0.00993
H35 -0.00003 0.00166 -0.00037
H36 -0.03916 -0.06990 -0.09916
H37 0.00010 0.00011 -0.00066
H38 0.00228 -0.00033 -0.00520
H39 0.00003 0.00008 0.00038
H40 -0.10940 0.00181 -0.00148
H41 0.00000 -0.00001 0.00007
H42 -0.00080 -0.00027 0.00080
Sc1 0.04339 0.00142 -0.01898
Sc2 -0.00003 0.00120 -0.00113
Sc3 -0.00034 0.00008 -0.00023
Sc4 0.00163 -0.00098 0.00069
Sc5 -0.00229 0.00011 0.00023
Sc6 0.03251 0.00141 0.02817
Sc7 0.00078 -0.00046 0.00010
Sc8 -0.00009 0.00009 0.00047
Sc9 -0.00005 0.00045 -0.00056
Sc10 0.01009 0.00083 0.00087
Sb1 0.00248 -0.00059 -0.00098
Sb2 0.00018 0.00014 0.00043
Sb3 -0.00111 0.00051 -0.00028
Sb4 -0.00018 -0.00011 -0.00011

H40 moved by -0.01499 -0.00001 0.00040
H1 -0.00056 0.00000 0.00005
H2 -0.00206 -0.00201 -0.00081
H3 -0.00021 0.00022 0.00014
H4 -0.00007 0.00019 0.00075
H5 -0.00005 -0.00004 0.00006
H6 0.00492 0.00667 0.00642
H7 0.00004 0.00117 -0.00024
H8 -0.00040 0.00174 -0.00847
H9 -0.00011 -0.00028 -0.00082
H10 -0.00291 0.00129 -0.00102
H11 0.00064 -0.00098 0.00144
H12 -0.00468 0.00011 0.00136
H13 0.00034 -0.00214 0.00826
H14 0.00166 0.00025 -0.00069
H15 -0.00444 -0.00663 -0.00686
H16 0.00328 -0.00141 -0.00024
H17 -0.00549 -0.00050 -0.00414
H18 -0.00038 0.00108 -0.00099
H19 -0.00480 0.00156 -0.00048
H20 0.00002 -0.00016 -0.00010
H21 -0.00004 0.00004 0.00056
H22 -0.00006 -0.00009 -0.00013
H23 -0.00375 0.00463 0.00090
H24 -0.00046 0.00026 0.00010
H25 0.00095 0.00057 0.00067
H26 -0.00005 -0.00002 0.00002
H27 0.03897 0.06903 0.09859
H28 0.00084 0.00037 -0.00004
H29 0.00002 -0.00202 0.00947
H30 0.00007 0.00026 0.00070
H31 0.00031 -0.00054 -0.00030
H32 0.00004 -0.00029 -0.00055
H33 0.00037 -0.00002 0.00016
H34 0.00018 0.00170 -0.00992
H35 -0.00023 -0.00159 -0.00007
H36 -0.03917 -0.06990 -0.09918
H37 0.00012 0.00009 -0.00065
H38 -0.00235 0.00025 0.00516
H39 0.00002 0.00008 0.00038
H40 0.11055 -0.00295 -0.00282
H41 -0.00008 0.00001 0.00011
H42 -0.00084 -0.00026 0.00077
Sc1 -0.04650 0.00166 0.02755
Sc2 -0.00060 -0.00091 0.00082
Sc3 0.00008 0.00037 0.00017
Sc4 -0.00131 0.00122 -0.00065
Sc5 0.00160 0.00040 -0.00005
Sc6 -0.03049 -0.00007 -0.02715
Sc7 -0.00061 0.00049 0.00016
Sc8 0.00034 0.00006 -0.00040
Sc9 0.00019 -0.00097 0.00029
Sc10 -0.01043 -0.00046 -0.00009
Sb1 -0.00275 -0.00054 0.00149
Sb2 -0.00054 -0.00004 -0.00018
Sb3 0.00096 -0.00095 0.00049
Sb4 -0.00010 -0.00002 0.00001

H40 moved by 0.00352 0.01458 -0.00020
H1 -0.00021 -0.00011 -0.00011
H2 0.00355 0.00168 0.00020
H3 -0.00015 -0.00008 -0.00013
H4 -0.00009 0.00021 0.00075
H5 -0.00015 0.00019 -0.00040
H6 0.00494 0.00672 0.00647
H7 -0.00053 -0.00009 0.00044
H8 -0.00039 0.00174 -0.00848
H9 0.00087 0.00019 0.00059
H10 -0.00342 0.00168 -0.00094
H11 0.00061 -0.00091 0.00139
H12 0.00172 -0.00053 -0.00073
H13 0.00033 -0.00215 0.00828
H14 0.00031 0.00504 0.00689
H15 -0.00446 -0.00669 -0.00688
H16 0.00351 -0.00129 -0.00029
H17 -0.00097 -0.00075 -0.00097
H18 -0.00034 0.00103 -0.00094
H19 0.00049 -0.00067 -0.00149
H20 0.00014 -0.00015 -0.00005
H21 -0.00002 0.00007 0.00055
H22 -0.00029 0.00183 0.00075
H23 -0.00322 0.00167 0.00050
H24 -0.00015 0.00022 -0.00006
H25 0.00093 0.00054 0.00068
H26 0.00005 0.00009 -0.00008
H27 0.03896 0.06904 0.09859
H28 -0.00042 0.00277 -0.00292
H29 0.00003 -0.00202 0.00947
H30 -0.00029 0.00008 0.00025
H31 0.00024 -0.00045 -0.00022
H32 0.00004 -0.00030 -0.00055
H33 0.00036 0.00120 -0.00121
H34 0.00016 0.00170 -0.00993
H35 0.00067 0.00096 0.00025
H36 -0.03915 -0.06991 -0.09916
H37 0.00011 0.00005 -0.00059
H38 0.00147 -0.00064 -0.00318
H39 0.00002 0.00009 0.00037
H40 -0.02442 -0.03911 -0.03264
H41 -0.00005 0.00018 0.00024
H42 -0.00081 -0.00028 0.00080
Sc1 0.00774 0.00843 0.00213
Sc2 0.00023 0.00070 0.00011
Sc3 -0.00049 0.00027 -0.00039
Sc4 0.00056 -0.00420 0.00092
Sc5 -0.00075 0.00145 0.00018
Sc6 0.00824 0.00656 0.01233
Sc7 -0.00007 -0.00025 0.00059
Sc8 0.00030 0.00010 -0.00014
Sc9 -0.00007 0.00033 0.00045
Sc10 0.00383 0.01384 0.02188
Sb1 0.00085 -0.00184 -0.00001
Sb2 -0.00002 0.00001 -0.00009
Sb3 -0.00021 0.00251 -0.00392
Sb4 -0.00009 -0.00073 0.00041

H40 moved by -0.00352 -0.01458 0.00020
H1 -0.00042 -0.00013 0.00004
H2 -0.00387 -0.00178 -0.00012
H3 -0.00010 0.00014 0.00005
H4 -0.00008 0.00022 0.00075
H5 -0.00020 -0.00023 0.00074
H6 0.00488 0.00664 0.00639
H7 0.00068 0.00016 -0.00038
H8 -0.00041 0.00174 -0.00846
H9 -0.00060 -0.00041 -0.00073
H10 -0.00353 0.00172 -0.00100
H11 0.00068 -0.00101 0.00146
H12 -0.00112 0.00021 0.00075
H13 0.00035 -0.00215 0.00824
H14 0.00151 -0.00474 -0.00847
H15 -0.00442 -0.00660 -0.00684
H16 0.00379 -0.00156 0.00038
H17 0.00069 0.00065 0.00014
H18 -0.00041 0.00111 -0.00102
H19 -0.00174 0.00095 -0.00079
H20 0.00006 -0.00021 -0.00017
H21 -0.00002 0.00007 0.00053
H22 -0.00012 -0.00166 -0.00090
H23 0.00289 -0.00178 -0.00058
H24 0.00032 -0.00030 0.00010
H25 0.00093 0.00056 0.00067
H26 -0.00002 -0.00025 0.00014
H27 0.03899 0.06905 0.09859
H28 0.00010 -0.00279 0.00296
H29 0.00001 -0.00202 0.00947
H30 0.00072 -0.00005 -0.00035
H31 0.00037 -0.00062 -0.00043
H32 0.00003 -0.00028 -0.00055
H33 -0.00016 -0.00094 0.00112
H34 0.00019 0.00170 -0.00992
H35 -0.00087 -0.00094 -0.00063
H36 -0.03918 -0.06990 -0.09918
H37 0.00011 0.00015 -0.00071
H38 -0.00153 0.00054 0.00324
H39 0.00003 0.00007 0.00038
H40 0.02434 0.03896 0.03327
H41 -0.00002 -0.00017 -0.00007
H42 -0.00083 -0.00025 0.00077
Sc1 -0.00758 -0.00553 0.00420
Sc2 -0.00081 -0.00042 -0.00048
Sc3 0.00024 0.00017 0.00034
Sc4 -0.00025 0.00428 -0.00095
Sc5 0.00004 -0.00095 -0.00004
Sc6 -0.00825 -0.00554 -0.01319
Sc7 0.00022 0.00029 -0.00035
Sc8 -0.00006 0.00005 0.00022
Sc9 0.00021 -0.00084 -0.00076
Sc10 -0.00420 -0.01387 -0.02249
Sb1 -0.00111 0.00076 0.00051
Sb2 -0.00034 0.00009 0.00035
Sb3 0.00006 -0.00299 0.00428
Sb4 -0.00018 0.00063 -0.00052

H40 moved by -0.00011 0.00222 0.01483
H1 -0.00021 0.00012 -0.00046
H2 0.00156 0.00061 -0.00125
H3 -0.00019 -0.00031 -0.00119
H4 -0.00009 0.00023 0.00074
H5 0.00005 0.00045 -0.00015
H6 0.00489 0.00666 0.00644
H7 0.00071 0.00063 -0.00171
H8 -0.00039 0.00175 -0.00849
H9 0.00164 0.00046 0.00069
H10 -0.00311 0.00160 -0.00105
H11 0.00067 -0.00097 0.00147
H12 0.00127 -0.00069 -0.00278
H13 0.00033 -0.00215 0.00828
H14 0.00007 0.00778 0.00517
H15 -0.00443 -0.00665 -0.00684
H16 0.00344 -0.00142 -0.00017
H17 0.00405 0.00040 0.00143
H18 -0.00041 0.00108 -0.00101
H19 0.00013 0.00337 -0.00226
H20 0.00013 0.00002 0.00004
H21 -0.00004 0.00003 0.00058
H22 -0.00019 0.00484 0.00225
H23 -0.00201 0.00211 -0.00112
H24 0.00014 0.00045 -0.00105
H25 0.00092 0.00056 0.00068
H26 -0.00029 0.00041 -0.00040
H27 0.03898 0.06901 0.09858
H28 -0.00026 -0.00163 -0.00077
H29 0.00004 -0.00202 0.00948
H30 -0.00092 0.00044 0.00123
H31 0.00022 -0.00038 -0.00017
H32 0.00004 -0.00031 -0.00057
H33 0.00007 0.00219 -0.00200
H34 0.00016 0.00171 -0.00994
H35 -0.00088 0.00149 -0.00167
H36 -0.03918 -0.06990 -0.09915
H37 0.00011 -0.00002 -0.00053
H38 -0.00243 -0.00006 0.00219
H39 0.00002 0.00009 0.00038
H40 -0.00091 -0.03985 -0.10433
H41 -0.00004 0.00032 0.00057
H42 -0.00078 -0.00029 0.00082
Sc1 -0.02474 0.00646 0.02747
Sc2 -0.00019 0.00059 0.00257
Sc3 -0.00126 0.00043 -0.00084
Sc4 0.00002 -0.00313 0.00428
Sc5 -0.00079 0.00013 0.00391
Sc6 0.02093 0.00499 0.02641
Sc7 0.00001 -0.00148 0.00277
Sc8 0.00122 0.00019 -0.00100
Sc9 0.00050 -0.00262 0.00340
Sc10 0.00189 0.01724 0.03741
Sb1 0.00100 -0.00171 -0.00046
Sb2 -0.00068 0.00030 0.00011
Sb3 -0.00110 -0.00273 0.00128
Sb4 0.00032 -0.00080 0.00069

H40 moved by 0.00011 -0.00222 -0.01483
H1 -0.00042 -0.00036 0.00041
H2 -0.00174 -0.00066 0.00136
H3 -0.00006 0.00037 0.00112
H4 -0.00008 0.00020 0.00076
H5 -0.00041 -0.00051 0.00050
H6 0.00493 0.00670 0.00643
H7 -0.00051 -0.00057 0.00175
H8 -0.00042 0.00173 -0.00845
H9 -0.00139 -0.00068 -0.00082
H10 -0.00383 0.00180 -0.00089
H11 0.00062 -0.00095 0.00138
H12 -0.00067 0.00037 0.00279
H13 0.00036 -0.00215 0.00824
H14 0.00175 -0.00737 -0.00683
H15 -0.00445 -0.00665 -0.00688
H16 0.00387 -0.00143 0.00026
H17 -0.00437 -0.00051 -0.00227
H18 -0.00034 0.00106 -0.00095
H19 -0.00134 -0.00305 -0.00002
H20 0.00007 -0.00038 -0.00026
H21 -0.00001 0.00011 0.00051
H22 -0.00023 -0.00476 -0.00248
H23 0.00159 -0.00216 0.00111
H24 0.00004 -0.00054 0.00110
H25 0.00095 0.00054 0.00067
H26 0.00032 -0.00057 0.00047
H27 0.03898 0.06907 0.09860
H28 -0.00005 0.00157 0.00091
H29 0.00001 -0.00202 0.00945
H30 0.00137 -0.00040 -0.00133
H31 0.00038 -0.00069 -0.00047
H32 0.00003 -0.00026 -0.00054
H33 0.00013 -0.00197 0.00193
H34 0.00019 0.00169 -0.00991
H35 0.00060 -0.00147 0.00124
H36 -0.03915 -0.06991 -0.09919
H37 0.00011 0.00022 -0.00077
H38 0.00238 -0.00005 -0.00213
H39 0.00003 0.00007 0.00037
H40 0.00101 0.04112 0.10614
H41 -0.00004 -0.00032 -0.00041
H42 -0.00086 -0.00024 0.00074
Sc1 0.02375 -0.00358 -0.02083
Sc2 -0.00041 -0.00031 -0.00296
Sc3 0.00104 0.00001 0.00079
Sc4 0.00030 0.00342 -0.00431
Sc5 0.00009 0.00037 -0.00385
Sc6 -0.01983 -0.00385 -0.02695
Sc7 0.00016 0.00154 -0.00256
Sc8 -0.00100 -0.00004 0.00109
Sc9 -0.00036 0.00212 -0.00373
Sc10 -0.00247 -0.01912 -0.03974
Sb1 -0.00127 0.00066 0.00099
Sb2 0.00031 -0.00020 0.00016
Sb3 0.00094 0.00226 -0.00094
Sb4 -0.00059 0.00069 -0.00082

H41 moved by 0.01499 0.00001 -0.00040
H1 0.00195 -0.00023 -0.00013
H2 -0.00008 -0.00008 0.00009
H3 -0.00033 -0.00032 0.00034
H4 -0.00075 0.00116 0.00054
H5 0.00229 0.00047 -0.00312
H6 0.00492 0.00669 0.00641
H7 0.00025 0.00005 0.00009
H8 -0.00018 0.00174 -0.00849
H9 0.00050 -0.00085 -0.00133
H10 -0.00348 0.00171 -0.00097
H11 0.00063 -0.00096 0.00142
H12 0.00028 -0.00013 0.00006
H13 0.00019 -0.00217 0.00827
H14 0.00093 0.00015 -0.00083
H15 -0.00446 -0.00666 -0.00685
H16 0.00365 -0.00143 0.00005
H17 -0.00011 -0.00012 -0.00044
H18 -0.00037 0.00107 -0.00098
H19 -0.00061 0.00016 -0.00113
H20 0.00475 -0.00039 -0.00023
H21 0.00128 0.00009 0.00008
H22 -0.00090 -0.00002 -0.00084
H23 -0.00020 -0.00001 -0.00004
H24 0.00014 -0.00004 0.00005
H25 0.00053 -0.00058 0.00119
H26 0.00254 -0.00091 0.00388
H27 0.03897 0.06904 0.09861
H28 -0.00026 0.00036 -0.00019
H29 0.00006 -0.00203 0.00946
H30 0.00043 0.00065 0.00143
H31 0.00031 -0.00053 -0.00032
H32 0.00002 -0.00030 -0.00057
H33 0.00000 0.00015 -0.00015
H34 0.00008 0.00172 -0.00990
H35 -0.00017 0.00005 -0.00021
H36 -0.03915 -0.06990 -0.09920
H37 0.00011 0.00009 -0.00065
H38 -0.00006 0.00005 0.00006
H39 0.00000 0.00009 0.00039
H40 0.00013 -0.00027 -0.00021
H41 -0.05769 -0.00140 0.00065
H42 0.00063 -0.00029 0.00103
Sc1 -0.00009 0.00145 0.00316
Sc2 -0.00267 0.00015 -0.00038
Sc3 0.01423 -0.00667 -0.00625
Sc4 0.00010 0.00015 -0.00006
Sc5 -0.00092 -0.00008 -0.00003
Sc6 -0.00002 0.00053 -0.00050
Sc7 0.01145 -0.00036 0.00019
Sc8 0.01681 0.01056 0.00529
Sc9 0.00015 -0.00043 -0.00017
Sc10 0.00038 0.00054 0.00051
Sb1 -0.00008 -0.00053 0.00025
Sb2 0.00448 -0.00269 0.00093
Sb3 -0.00015 -0.00024 0.00010
Sb4 -0.00043 0.00173 -0.00035

H41 moved by -0.01499 -0.00001 0.00040
H1 -0.00258 0.00000 0.00008
H2 -0.00018 0.00000 0.00000
H3 0.00006 0.00037 -0.00042
H4 0.00058 -0.00074 0.00097
H5 -0.00266 -0.00052 0.00351
H6 0.00490 0.00667 0.00645
H7 -0.00007 0.00002 -0.00004
H8 -0.00062 0.00174 -0.00845
H9 -0.00019 0.00062 0.00121
H10 -0.00348 0.00170 -0.00097
H11 0.00066 -0.00097 0.00143
H12 0.00031 -0.00019 -0.00004
H13 0.00049 -0.00213 0.00825
H14 0.00091 0.00015 -0.00086
H15 -0.00442 -0.00663 -0.00688
H16 0.00365 -0.00143 0.00005
H17 -0.00022 0.00001 -0.00042
H18 -0.00038 0.00108 -0.00098
H19 -0.00062 0.00015 -0.00115
H20 -0.00455 0.00001 -0.00001
H21 -0.00133 0.00006 0.00100
H22 0.00047 0.00004 0.00033
H23 -0.00013 -0.00012 -0.00002
H24 0.00004 -0.00004 -0.00001
H25 0.00134 0.00167 0.00017
H26 -0.00249 0.00075 -0.00376
H27 0.03899 0.06904 0.09856
H28 -0.00004 -0.00044 0.00030
H29 -0.00001 -0.00201 0.00947
H30 -0.00005 -0.00062 -0.00151
H31 0.00030 -0.00054 -0.00032
H32 0.00005 -0.00028 -0.00054
H33 0.00019 0.00011 0.00004
H34 0.00028 0.00168 -0.00994
H35 -0.00008 -0.00001 -0.00021
H36 -0.03918 -0.06991 -0.09914
H37 0.00011 0.00010 -0.00066
H38 -0.00001 -0.00013 -0.00002
H39 0.00005 0.00007 0.00037
H40 0.00004 -0.00022 -0.00020
H41 0.05768 -0.00057 -0.00110
H42 -0.00226 -0.00022 0.00053
Sc1 -0.00005 0.00136 0.00339
Sc2 0.00207 0.00014 0.00002
Sc3 -0.01583 0.00815 0.00664
Sc4 0.00021 0.00007 0.00006
Sc5 0.00023 0.00058 0.00017
Sc6 0.00000 0.00055 -0.00040
Sc7 -0.01129 0.00030 0.00005
Sc8 -0.01528 -0.00933 -0.00488
Sc9 -0.00001 -0.00007 -0.00014
Sc10 -0.00074 -0.00029 -0.00007
Sb1 -0.00020 -0.00054 0.00027
Sb2 -0.00485 0.00284 -0.00066
Sb3 0.00001 -0.00024 0.00023
Sb4 0.00018 -0.00182 0.00025

H41 moved by 0.00352 0.01458 -0.00020
H1 0.00012 -0.00205 0.00247
H2 -0.00012 -0.00004 0.00029
H3 -0.00056 -0.00032 -0.00079
H4 -0.00028 0.00159 0.00035
H5 0.00291 -0.00056 -0.00200
H6 0.00493 0.00670 0.00642
H7 0.00011 -0.00016 -0.00026
H8 -0.00034 0.00177 -0.00858
H9 -0.00004 0.00081 0.00075
H10 -0.00348 0.00170 -0.00096
H11 0.00064 -0.00096 0.00141
H12 0.00031 -0.00010 0.00015
H13 0.00030 -0.00203 0.00852
H14 0.00092 0.00025 -0.00084
H15 -0.00446 -0.00667 -0.00685
H16 0.00366 -0.00144 0.00005
H17 -0.00025 0.00001 -0.00053
H18 -0.00037 0.00107 -0.00097
H19 -0.00061 0.00024 -0.00116
H20 0.00142 -0.00038 0.00014
H21 0.00123 -0.00042 0.00024
H22 -0.00004 0.00206 0.00858
H23 -0.00012 0.00003 0.00020
H24 0.00014 -0.00030 0.00037
H25 0.00075 0.00132 0.00031
H26 -0.00190 -0.00111 -0.00043
H27 0.03899 0.06905 0.09859
H28 0.00019 -0.00015 -0.00086
H29 0.00003 -0.00205 0.00950
H30 0.00072 0.00117 0.00168
H31 0.00030 -0.00053 -0.00032
H32 0.00002 -0.00031 -0.00065
H33 0.00010 0.00007 0.00054
H34 0.00015 0.00174 -0.00997
H35 -0.00014 -0.00011 -0.00042
H36 -0.03917 -0.06991 -0.09917
H37 0.00011 0.00009 -0.00066
H38 0.00011 0.00217 -0.00065
H39 0.00003 0.00014 0.00044
H40 0.00009 -0.00007 0.00008
H41 -0.01485 -0.04054 -0.01362
H42 -0.00139 -0.00081 0.00081
Sc1 -0.00006 0.00145 0.00324
Sc2 -0.00093 0.00084 -0.00003
Sc3 -0.00263 0.01387 -0.00215
Sc4 0.00015 0.00072 0.00024
Sc5 -0.00027 -0.00040 -0.00081
Sc6 -0.00001 0.00043 -0.00033
Sc7 0.00268 -0.00170 0.00506
Sc8 0.01090 0.01819 0.00185
Sc9 0.00012 0.00028 0.00018
Sc10 -0.00039 -0.00126 -0.00042
Sb1 -0.00009 -0.00056 0.00012
Sb2 -0.00056 0.00335 0.00027
Sb3 -0.00015 -0.00030 0.00002
Sb4 0.00110 0.00415 0.00052

H41 moved by -0.00352 -0.01458 0.00020
H1 -0.00072 0.00179 -0.00248
H2 -0.00013 -0.00003 -0.00019
H3 0.00032 0.00039 0.00071
H4 0.00012 -0.00116 0.00114
H5 -0.00324 0.00051 0.00233
H6 0.00489 0.00666 0.00644
H7 0.00007 0.00022 0.00030
H8 -0.00046 0.00170 -0.00836
H9 0.00034 -0.00103 -0.00089
H10 -0.00348 0.00171 -0.00098
H11 0.00065 -0.00096 0.00144
H12 0.00028 -0.00022 -0.00013
H13 0.00038 -0.00226 0.00800
H14 0.00092 0.00006 -0.00085
H15 -0.00442 -0.00662 -0.00687
H16 0.00364 -0.00142 0.00005
H17 -0.00008 -0.00012 -0.00035
H18 -0.00038 0.00107 -0.00099
H19 -0.00062 0.00007 -0.00112
H20 -0.00119 0.00002 -0.00037
H21 -0.00128 0.00055 0.00085
H22 -0.00038 -0.00201 -0.00887
H23 -0.00021 -0.00016 -0.00026
H24 0.00005 0.00022 -0.00032
H25 0.00110 -0.00024 0.00104
H26 0.00187 0.00094 0.00042
H27 0.03897 0.06903 0.09858
H28 -0.00051 0.00008 0.00097
H29 0.00001 -0.00198 0.00944
H30 -0.00031 -0.00113 -0.00176
H31 0.00031 -0.00054 -0.00033
H32 0.00005 -0.00026 -0.00046
H33 0.00009 0.00019 -0.00065
H34 0.00020 0.00165 -0.00988
H35 -0.00011 0.00014 0.00000
H36 -0.03916 -0.06989 -0.09918
H37 0.00011 0.00011 -0.00065
H38 -0.00017 -0.00226 0.00069
H39 0.00002 0.00002 0.00032
H40 0.00007 -0.00041 -0.00049
H41 0.01377 0.04019 0.01325
H42 -0.00023 0.00028 0.00076
Sc1 -0.00007 0.00136 0.00330
Sc2 0.00034 -0.00055 -0.00031
Sc3 0.00221 -0.01340 0.00208
Sc4 0.00017 -0.00050 -0.00024
Sc5 -0.00043 0.00089 0.00096
Sc6 -0.00001 0.00066 -0.00057
Sc7 -0.00257 0.00137 -0.00438
Sc8 -0.00947 -0.01718 -0.00154
Sc9 0.00003 -0.00077 -0.00049
Sc10 0.00003 0.00148 0.00085
Sb1 -0.00019 -0.00051 0.00039
Sb2 0.00023 -0.00328 -0.00001
Sb3 0.00000 -0.00019 0.00030
Sb4 -0.00141 -0.00428 -0.00062

H41 moved by -0.00011 0.00222 0.01483
H1 -0.00036 0.00007 -0.00132
H2 -0.00026 -0.00008 0.00006
H3 0.00033 0.00007 0.00012
H4 -0.00001 -0.00148 0.00122
H5 -0.00172 0.00091 0.00038
H6 0.00486 0.00662 0.00637
H7 0.00010 -0.00003 -0.00008
H8 -0.00037 0.00131 -0.00798
H9 -0.00082 0.00058 -0.00029
H10 -0.00347 0.00170 -0.00098
H11 0.00066 -0.00099 0.00150
H12 0.00036 -0.00019 -0.00007
H13 0.00036 -0.00142 0.00874
H14 0.00086 0.00015 -0.00075
H15 -0.00440 -0.00659 -0.00679
H16 0.00365 -0.00140 0.00006
H17 -0.00025 0.00011 -0.00066
H18 -0.00041 0.00112 -0.00104
H19 -0.00054 0.00016 -0.00109
H20 0.00003 -0.00018 -0.00091
H21 -0.00168 0.00018 0.00113
H22 0.00060 0.00856 0.01382
H23 -0.00007 -0.00019 0.00002
H24 0.00013 -0.00014 -0.00032
H25 0.00110 -0.00126 0.00147
H26 0.00135 0.00124 0.00020
H27 0.03897 0.06896 0.09853
H28 -0.00067 -0.00006 0.00018
H29 0.00001 -0.00195 0.00932
H30 0.00110 0.00056 -0.00078
H31 0.00031 -0.00056 -0.00033
H32 0.00001 -0.00031 -0.00036
H33 0.00012 -0.00012 0.00066
H34 0.00020 0.00161 -0.00983
H35 -0.00013 -0.00017 0.00003
H36 -0.03915 -0.06983 -0.09912
H37 0.00011 0.00015 -0.00063
H38 0.00008 -0.00121 0.00024
H39 0.00005 0.00005 0.00025
H40 0.00008 -0.00005 0.00031
H41 -0.00002 -0.02021 -0.04733
H42 0.00087 0.00002 0.00125
Sc1 0.00003 0.00143 0.00339
Sc2 -0.00043 -0.00014 0.00135
Sc3 -0.00750 0.00495 0.01241
Sc4 0.00061 -0.00004 -0.00005
Sc5 -0.00075 0.00126 0.00030
Sc6 -0.00016 0.00058 -0.00073
Sc7 0.00045 0.00532 0.00875
Sc8 0.00640 0.00424 0.01262
Sc9 -0.00039 -0.00036 -0.00023
Sc10 0.00024 -0.00238 -0.00151
Sb1 -0.00024 -0.00045 0.00038
Sb2 -0.00021 0.00072 -0.00078
Sb3 -0.00001 -0.00023 0.00037
Sb4 -0.00001 -0.00060 -0.00147

H41 moved by 0.00011 -0.00222 -0.01483
H1 -0.00026 -0.00029 0.00123
H2 0.00000 0.00000 0.00003
H3 -0.00058 -0.00002 -0.00021
H4 -0.00014 0.00193 0.00027
H5 0.00136 -0.00093 -0.00005
H6 0.00496 0.00674 0.00650
H7 0.00008 0.00009 0.00012
H8 -0.00043 0.00217 -0.00898
H9 0.00111 -0.00081 0.00015
H10 -0.00349 0.00171 -0.00096
H11 0.00063 -0.00093 0.00135
H12 0.00023 -0.00013 0.00009
H13 0.00032 -0.00290 0.00775
H14 0.00097 0.00015 -0.00094
H15 -0.00448 -0.00670 -0.00693
H16 0.00365 -0.00146 0.00004
H17 -0.00008 -0.00021 -0.00021
H18 -0.00035 0.00103 -0.00093
H19 -0.00069 0.00014 -0.00119
H20 0.00017 -0.00017 0.00070
H21 0.00166 -0.00002 -0.00006
H22 -0.00100 -0.00827 -0.01386
H23 -0.00025 0.00006 -0.00009
H24 0.00006 0.00006 0.00035
H25 0.00074 0.00238 -0.00014
H26 -0.00132 -0.00138 -0.00016
H27 0.03899 0.06913 0.09865
H28 0.00035 -0.00002 -0.00007
H29 0.00003 -0.00209 0.00962
H30 -0.00069 -0.00054 0.00066
H31 0.00030 -0.00052 -0.00031
H32 0.00006 -0.00027 -0.00075
H33 0.00007 0.00038 -0.00076
H34 0.00015 0.00179 -0.01002
H35 -0.00012 0.00020 -0.00044
H36 -0.03917 -0.06998 -0.09923
H37 0.00011 0.00005 -0.00068
H38 -0.00014 0.00107 -0.00020
H39 0.00000 0.00011 0.00050
H40 0.00009 -0.00044 -0.00071
H41 0.00001 0.02043 0.04704
H42 -0.00253 -0.00054 0.00030
Sc1 -0.00015 0.00138 0.00317
Sc2 -0.00017 0.00040 -0.00165
Sc3 0.00710 -0.00450 -0.01261
Sc4 -0.00029 0.00025 0.00006
Sc5 0.00005 -0.00073 -0.00013
Sc6 0.00013 0.00051 -0.00017
Sc7 -0.00027 -0.00565 -0.00775
Sc8 -0.00608 -0.00412 -0.01272
Sc9 0.00052 -0.00013 -0.00007
Sc10 -0.00059 0.00259 0.00195
Sb1 -0.00003 -0.00062 0.00013
Sb2 -0.00017 -0.00063 0.00104
Sb3 -0.00015 -0.00026 -0.00005
Sb4 -0.00025 0.00047 0.00135

H42 moved by 0.01499 0.00001 -0.00040
H1 -0.00044 -0.00027 -0.00101
H2 -0.00016 -0.00004 0.00007
H3 -0.00011 0.00008 -0.00001
H4 -0.00002 0.00007 0.00034
H5 -0.00027 -0.00060 0.00035
H6 0.00485 0.00665 0.00645
H7 0.00009 0.00007 -0.00003
H8 -0.00030 0.00166 -0.00858
H9 0.00011 0.00045 0.00075
H10 -0.00347 0.00170 -0.00096
H11 0.00068 -0.00099 0.00146
H12 0.00033 -0.00021 -0.00008
H13 0.00048 -0.00233 0.00827
H14 0.00091 0.00013 -0.00085
H15 -0.00439 -0.00660 -0.00684
H16 0.00365 -0.00143 0.00004
H17 -0.00008 -0.00006 -0.00048
H18 -0.00039 0.00108 -0.00100
H19 -0.00061 0.00014 -0.00116
H20 0.00445 0.00066 -0.00577
H21 0.00121 0.00015 0.00056
H22 0.00026 0.00015 0.00017
H23 -0.00013 -0.00009 -0.00004
H24 0.00002 -0.00001 -0.00015
H25 0.31717 0.20688 0.00200
H26 0.00008 0.00009 -0.00007
H27 0.03895 0.06894 0.09833
H28 -0.00020 0.00002 0.00010
H29 -0.00003 -0.00204 0.00940
H30 0.00031 -0.00014 -0.00030
H31 0.00030 -0.00055 -0.00031
H32 0.00018 0.00001 -0.00057
H33 0.00009 0.00007 0.00001
H34 0.00020 0.00161 -0.01001
H35 -0.00012 -0.00001 -0.00017
H36 -0.03920 -0.06983 -0.09886
H37 0.00011 0.00011 -0.00066
H38 -0.00013 -0.00009 0.00002
H39 0.00017 0.00004 0.00020
H40 0.00010 -0.00024 -0.00016
H41 0.00146 -0.00094 0.00195
H42 -0.32879 -0.20895 0.01097
Sc1 -0.00003 0.00141 0.00331
Sc2 -0.00024 -0.00005 0.00054
Sc3 0.00522 0.00095 -0.00815
Sc4 0.00026 0.00012 0.00003
Sc5 -0.00016 0.00062 0.00049
Sc6 -0.00004 0.00058 -0.00042
Sc7 0.00016 0.00039 -0.00022
Sc8 -0.00201 0.00042 0.00122
Sc9 -0.00003 -0.00028 -0.00016
Sc10 -0.00052 0.00003 0.00010
Sb1 -0.00011 -0.00052 0.00026
Sb2 0.00021 0.00041 -0.00032
Sb3 -0.00013 -0.00025 0.00013
Sb4 0.00010 0.00080 -0.00017

H42 moved by -0.01499 -0.00001 0.00040
H1 -0.00020 0.00004 0.00094
H2 -0.00010 -0.00003 0.00002
H3 -0.00014 -0.00003 -0.00008
H4 -0.00010 0.00034 0.00115
H5 -0.00008 0.00054 -0.00001
H6 0.00497 0.00671 0.00641
H7 0.00009 0.00000 0.00007
H8 -0.00050 0.00182 -0.00836
H9 0.00016 -0.00068 -0.00089
H10 -0.00349 0.00171 -0.00097
H11 0.00062 -0.00094 0.00139
H12 0.00027 -0.00011 0.00010
H13 0.00021 -0.00198 0.00825
H14 0.00092 0.00017 -0.00085
H15 -0.00449 -0.00669 -0.00689
H16 0.00366 -0.00143 0.00005
H17 -0.00025 -0.00005 -0.00039
H18 -0.00036 0.00106 -0.00096
H19 -0.00062 0.00016 -0.00112
H20 -0.00423 -0.00104 0.00554
H21 -0.00123 0.00000 0.00052
H22 -0.00066 0.00002 -0.00034
H23 -0.00020 -0.00004 -0.00003
H24 0.00016 -0.00007 0.00018
H25 -0.33539 -0.22952 -0.00095
H26 -0.00005 -0.00025 0.00013
H27 0.03900 0.06915 0.09884
H28 -0.00011 -0.00010 0.00000
H29 0.00007 -0.00200 0.00954
H30 0.00011 0.00017 0.00019
H31 0.00031 -0.00053 -0.00033
H32 -0.00011 -0.00058 -0.00054
H33 0.00010 0.00019 -0.00011
H34 0.00015 0.00179 -0.00985
H35 -0.00013 0.00004 -0.00025
H36 -0.03913 -0.06998 -0.09947
H37 0.00011 0.00009 -0.00065
H38 0.00007 0.00000 0.00002
H39 -0.00012 0.00012 0.00055
H40 0.00007 -0.00025 -0.00024
H41 -0.00152 0.00092 -0.00176
H42 0.34699 0.23220 -0.00883
Sc1 -0.00010 0.00140 0.00324
Sc2 -0.00037 0.00034 -0.00086
Sc3 -0.00531 -0.00049 0.00788
Sc4 0.00006 0.00009 -0.00003
Sc5 -0.00053 -0.00011 -0.00033
Sc6 0.00002 0.00050 -0.00048
Sc7 0.00001 -0.00036 0.00047
Sc8 0.00220 -0.00027 -0.00115
Sc9 0.00017 -0.00021 -0.00014
Sc10 0.00016 0.00016 0.00030
Sb1 -0.00016 -0.00055 0.00025
Sb2 -0.00056 -0.00030 0.00056
Sb3 -0.00003 -0.00023 0.00019
Sb4 -0.00038 -0.00091 0.00004

H42 moved by 0.00352 0.01458 -0.00020
H1 -0.00051 -0.00026 -0.00036
H2 -0.00013 -0.00008 0.00006
H3 -0.00012 0.00009 0.00002
H4 -0.00011 0.00056 0.00053
H5 -0.00030 -0.00072 0.00024
H6 0.00488 0.00669 0.00643
H7 0.00010 0.00001 0.00000
H8 -0.00046 0.00181 -0.00845
H9 0.00009 0.00005 0.00026
H10 -0.00347 0.00170 -0.00096
H11 0.00065 -0.00101 0.00147
H12 0.00034 -0.00019 -0.00009
H13 0.00030 -0.00215 0.00824
H14 0.00092 0.00012 -0.00084
H15 -0.00439 -0.00664 -0.00683
H16 0.00365 -0.00143 0.00004
H17 -0.00003 -0.00013 -0.00056
H18 -0.00037 0.00109 -0.00100
H19 -0.00062 0.00013 -0.00116
H20 0.00419 -0.00069 -0.00409
H21 0.00051 -0.00046 0.00058
H22 0.00007 0.00009 0.00008
H23 -0.00015 -0.00008 -0.00003
H24 0.00004 -0.00007 -0.00002
H25 0.27680 0.19081 0.00057
H26 0.00006 0.00008 0.00005
H27 0.03893 0.06896 0.09836
H28 -0.00017 -0.00002 0.00011
H29 0.00003 -0.00201 0.00931
H30 0.00025 -0.00005 -0.00016
H31 0.00030 -0.00056 -0.00030
H32 0.00037 0.00031 -0.00069
H33 0.00009 0.00011 0.00000
H34 0.00020 0.00161 -0.00986
H35 -0.00012 0.00000 -0.00018
H36 -0.03912 -0.06984 -0.09877
H37 0.00011 0.00012 -0.00066
H38 -0.00017 -0.00017 0.00001
H39 0.00004 -0.00005 0.00025
H40 0.00008 -0.00025 -0.00022
H41 0.00029 -0.00076 0.00087
H42 -0.28289 -0.19462 0.00960
Sc1 -0.00001 0.00140 0.00335
Sc2 -0.00060 0.00034 0.00022
Sc3 0.00300 0.00314 -0.00704
Sc4 0.00020 0.00014 0.00000
Sc5 -0.00048 0.00056 0.00028
Sc6 -0.00005 0.00058 -0.00040
Sc7 0.00053 0.00052 -0.00034
Sc8 -0.00175 -0.00004 0.00052
Sc9 0.00002 -0.00026 -0.00018
Sc10 -0.00019 0.00010 0.00010
Sb1 -0.00013 -0.00052 0.00026
Sb2 -0.00071 0.00112 0.00118
Sb3 -0.00010 -0.00024 0.00017
Sb4 0.00009 0.00108 0.00000

H42 moved by -0.00352 -0.01458 0.00020
H1 -0.00013 0.00002 0.00030
H2 -0.00013 0.00000 0.00003
H3 -0.00013 -0.00003 -0.00011
H4 -0.00005 -0.00012 0.00097
H5 -0.00005 0.00066 0.00010
H6 0.00494 0.00668 0.00643
H7 0.00008 0.00005 0.00004
H8 -0.00034 0.00167 -0.00850
H9 0.00019 -0.00027 -0.00039
H10 -0.00349 0.00171 -0.00098
H11 0.00064 -0.00091 0.00138
H12 0.00025 -0.00013 0.00010
H13 0.00038 -0.00215 0.00828
H14 0.00092 0.00018 -0.00085
H15 -0.00448 -0.00665 -0.00689
H16 0.00365 -0.00143 0.00006
H17 -0.00029 0.00003 -0.00032
H18 -0.00038 0.00105 -0.00097
H19 -0.00062 0.00018 -0.00112
H20 -0.00397 0.00034 0.00385
H21 -0.00057 0.00058 0.00050
H22 -0.00048 0.00008 -0.00025
H23 -0.00017 -0.00005 -0.00004
H24 0.00014 -0.00001 0.00005
H25 -0.29772 -0.19359 0.00069
H26 -0.00003 -0.00023 0.00002
H27 0.03903 0.06912 0.09881
H28 -0.00014 -0.00006 -0.00001
H29 0.00001 -0.00203 0.00963
H30 0.00017 0.00009 0.00006
H31 0.00031 -0.00052 -0.00034
H32 -0.00029 -0.00087 -0.00043
H33 0.00010 0.00015 -0.00009
H34 0.00015 0.00178 -0.01000
H35 -0.00013 0.00004 -0.00024
H36 -0.03921 -0.06997 -0.09956
H37 0.00011 0.00008 -0.00065
H38 0.00011 0.00008 0.00002
H39 0.00001 0.00021 0.00050
H40 0.00009 -0.00023 -0.00019
H41 -0.00037 0.00075 -0.00070
H42 0.30401 0.19786 -0.00765
Sc1 -0.00011 0.00141 0.00320
Sc2 -0.00002 -0.00004 -0.00056
Sc3 -0.00319 -0.00259 0.00675
Sc4 0.00012 0.00007 0.00000
Sc5 -0.00021 -0.00006 -0.00013
Sc6 0.00002 0.00051 -0.00050
Sc7 -0.00035 -0.00047 0.00059
Sc8 0.00198 0.00019 -0.00046
Sc9 0.00011 -0.00024 -0.00012
Sc10 -0.00017 0.00008 0.00029
Sb1 -0.00015 -0.00054 0.00025
Sb2 0.00032 -0.00101 -0.00090
Sb3 -0.00006 -0.00024 0.00015
Sb4 -0.00038 -0.00120 -0.00016

H42 moved by -0.00011 0.00222 0.01483
H1 -0.00025 -0.00018 -0.00005
H2 -0.00012 -0.00001 0.00021
H3 -0.00012 0.00006 -0.00001
H4 -0.00026 0.00031 0.00099
H5 -0.00016 -0.00078 0.00023
H6 0.00499 0.00667 0.00643
H7 0.00010 0.00000 0.00001
H8 -0.00047 0.00180 -0.00835
H9 0.00040 0.00107 0.00128
H10 -0.00349 0.00171 -0.00098
H11 0.00065 -0.00093 0.00140
H12 0.00030 -0.00015 0.00002
H13 0.00029 -0.00203 0.00824
H14 0.00092 0.00015 -0.00083
H15 -0.00451 -0.00665 -0.00690
H16 0.00365 -0.00143 0.00006
H17 -0.00010 -0.00004 -0.00051
H18 -0.00038 0.00106 -0.00097
H19 -0.00061 0.00015 -0.00113
H20 -0.00121 -0.00117 0.00146
H21 -0.00013 -0.00002 0.00023
H22 -0.00005 -0.00007 0.00016
H23 -0.00015 -0.00011 0.00007
H24 0.00007 -0.00011 0.00002
H25 0.03301 0.02130 0.01501
H26 -0.00003 -0.00006 0.00011
H27 0.03873 0.06889 0.09875
H28 -0.00017 -0.00003 0.00010
H29 0.00004 -0.00197 0.00931
H30 0.00022 0.00006 -0.00003
H31 0.00031 -0.00052 -0.00034
H32 -0.00004 -0.00054 -0.00071
H33 0.00010 0.00009 0.00002
H34 0.00021 0.00176 -0.00974
H35 -0.00013 -0.00001 -0.00021
H36 -0.03882 -0.06946 -0.09862
H37 0.00010 0.00008 -0.00065
H38 -0.00011 0.00000 -0.00003
H39 -0.00003 0.00022 0.00068
H40 0.00010 -0.00023 -0.00017
H41 0.00021 -0.00011 0.00061
H42 -0.02510 -0.01674 -0.02202
Sc1 -0.00004 0.00140 0.00325
Sc2 -0.00051 0.00044 -0.00001
Sc3 -0.00622 -0.00436 0.00389
Sc4 0.00018 0.00020 -0.00003
Sc5 0.00003 0.00019 -0.00011
Sc6 -0.00003 0.00055 -0.00049
Sc7 0.00042 0.00012 0.00007
Sc8 -0.00015 -0.00042 0.00000
Sc9 0.00004 -0.00021 -0.00020
Sc10 -0.00061 -0.00012 0.00008
Sb1 -0.00012 -0.00052 0.00030
Sb2 -0.00056 0.00080 0.00059
Sb3 -0.00009 -0.00025 0.00019
Sb4 -0.00028 0.00012 -0.00068

H42 moved by 0.00011 -0.00222 -0.01483
H1 -0.00038 -0.00006 -0.00003
H2 -0.00013 -0.00006 -0.00011
H3 -0.00013 -0.00001 -0.00007
H4 0.00009 0.00013 0.00051
H5 -0.00020 0.00071 0.00011
H6 0.00483 0.00669 0.00643
H7 0.00008 0.00007 0.00004
H8 -0.00033 0.00169 -0.00859
H9 -0.00011 -0.00127 -0.00139
H10 -0.00348 0.00170 -0.00096
H11 0.00064 -0.00099 0.00145
H12 0.00029 -0.00017 0.00000
H13 0.00040 -0.00228 0.00828
H14 0.00091 0.00016 -0.00086
H15 -0.00437 -0.00664 -0.00682
H16 0.00365 -0.00143 0.00004
H17 -0.00023 -0.00006 -0.00036
H18 -0.00037 0.00108 -0.00099
H19 -0.00062 0.00016 -0.00115
H20 0.00149 0.00080 -0.00174
H21 0.00007 0.00015 0.00086
H22 -0.00035 0.00024 -0.00033
H23 -0.00018 -0.00002 -0.00013
H24 0.00011 0.00002 0.00001
H25 -0.02380 -0.01509 -0.01227
H26 0.00006 -0.00009 -0.00005
H27 0.03923 0.06919 0.09842
H28 -0.00014 -0.00005 0.00001
H29 0.00001 -0.00207 0.00963
H30 0.00020 -0.00003 -0.00007
H31 0.00030 -0.00056 -0.00030
H32 0.00011 -0.00004 -0.00038
H33 0.00010 0.00017 -0.00011
H34 0.00014 0.00164 -0.01011
H35 -0.00012 0.00004 -0.00021
H36 -0.03951 -0.07035 -0.09974
H37 0.00012 0.00012 -0.00066
H38 0.00005 -0.00010 0.00007
H39 0.00008 -0.00006 0.00006
H40 0.00007 -0.00025 -0.00023
H41 -0.00028 0.00010 -0.00043
H42 0.01633 0.01135 0.02146
Sc1 -0.00009 0.00140 0.00329
Sc2 -0.00009 -0.00016 -0.00033
Sc3 0.00577 0.00459 -0.00312
Sc4 0.00015 0.00001 0.00003
Sc5 -0.00072 0.00033 0.00025
Sc6 0.00001 0.00054 -0.00041
Sc7 -0.00026 -0.00008 0.00018
Sc8 0.00032 0.00057 0.00008
Sc9 0.00010 -0.00028 -0.00011
Sc10 0.00025 0.00030 0.00031
Sb1 -0.00016 -0.00055 0.00022
Sb2 0.00019 -0.00069 -0.00032
Sb3 -0.00006 -0.00023 0.00014
Sb4 -0.00001 -0.00025 0.00054

Sc1 moved by 0.01499 0.00001 -0.00040
H1 -0.00026 -0.00084 -0.00063
H2 0.01135 -0.00075 0.00018
H3 0.00032 -0.00002 -0.00066
H4 -0.00006 0.00020 0.00074
H5 -0.00021 0.00001 0.00039
H6 0.00497 0.00670 0.00651
H7 0.00883 -0.00013 -0.00019
H8 -0.00039 0.00174 -0.00847
H9 0.00109 -0.00006 -0.00007
H10 -0.00349 0.00254 -0.00131
H11 0.00057 -0.00091 0.00137
H12 0.04476 0.00245 0.02104
H13 0.00032 -0.00214 0.00828
H14 0.01747 0.00527 0.00191
H15 -0.00449 -0.00667 -0.00695
H16 0.00488 -0.00236 0.00130
H17 0.00757 -0.00034 -0.00056
H18 -0.00026 0.00100 -0.00094
H19 0.01372 -0.00376 -0.00485
H20 0.00017 -0.00017 -0.00020
H21 -0.00005 0.00008 0.00054
H22 -0.00021 0.00110 0.00031
H23 0.00049 0.00092 -0.00005
H24 0.00168 -0.00021 0.00041
H25 0.00088 0.00052 0.00068
H26 -0.00026 -0.00014 -0.00009
H27 0.03889 0.06900 0.09847
H28 0.00028 0.00004 0.00089
H29 0.00004 -0.00202 0.00945
H30 0.00004 -0.00003 0.00000
H31 0.00078 -0.00094 -0.00031
H32 0.00004 -0.00029 -0.00057
H33 -0.00015 0.00016 -0.00060
H34 0.00016 0.00170 -0.00992
H35 0.00007 0.00010 0.00025
H36 -0.03910 -0.06985 -0.09908
H37 0.00047 0.00040 -0.00103
H38 -0.00146 -0.00004 -0.00008
H39 0.00001 0.00009 0.00038
H40 0.04653 -0.00367 -0.02548
H41 -0.00005 0.00001 0.00017
H42 -0.00079 -0.00022 0.00080
Sc1 -0.23737 0.00106 0.01224
Sc2 0.00014 0.00019 -0.00037
Sc3 -0.00057 0.00028 -0.00003
Sc4 -0.00056 0.01191 -0.00612
Sc5 0.00319 0.00867 0.01313
Sc6 0.06016 -0.00003 -0.00325
Sc7 0.00096 -0.00032 0.00027
Sc8 0.00042 0.00000 0.00004
Sc9 0.00475 -0.01156 0.00480
Sc10 0.00346 -0.00909 -0.01257
Sb1 0.00608 0.00291 -0.00430
Sb2 -0.00035 0.00046 0.00029
Sb3 0.00472 -0.00254 0.00397
Sb4 -0.00023 -0.00040 -0.00016

Sc1 moved by -0.01499 -0.00001 0.00040
H1 -0.00036 0.00061 0.00057
H2 -0.01161 0.00068 -0.00010
H3 -0.00056 0.00005 0.00061
H4 -0.00012 0.00023 0.00076
H5 -0.00014 -0.00005 -0.00004
H6 0.00485 0.00666 0.00636
H7 -0.00864 0.00007 0.00039
H8 -0.00042 0.00174 -0.00846
H9 -0.00081 -0.00015 -0.00005
H10 -0.00346 0.00087 -0.00062
H11 0.00072 -0.00102 0.00148
H12 -0.04730 -0.00305 -0.02276
H13 0.00036 -0.00216 0.00824
H14 -0.01438 -0.00418 -0.00335
H15 -0.00439 -0.00662 -0.00678
H16 0.00242 -0.00051 -0.00119
H17 -0.00791 0.00025 -0.00026
H18 -0.00049 0.00114 -0.00102
H19 -0.01619 0.00487 0.00288
H20 0.00003 -0.00019 -0.00002
H21 0.00000 0.00006 0.00054
H22 -0.00022 -0.00092 -0.00047
H23 -0.00082 -0.00110 -0.00006
H24 -0.00151 0.00012 -0.00038
H25 0.00099 0.00058 0.00067
H26 0.00030 -0.00002 0.00016
H27 0.03906 0.06909 0.09871
H28 -0.00061 -0.00015 -0.00074
H29 0.00001 -0.00201 0.00949
H30 0.00038 0.00005 -0.00012
H31 -0.00017 -0.00013 -0.00034
H32 0.00003 -0.00028 -0.00054
H33 0.00035 0.00008 0.00050
H34 0.00019 0.00170 -0.00993
H35 -0.00033 -0.00001 -0.00070
H36 -0.03923 -0.06995 -0.09926
H37 -0.00025 -0.00020 -0.00028
H38 0.00140 -0.00005 0.00008
H39 0.00004 0.00007 0.00037
H40 -0.04331 0.00287 0.02322
H41 -0.00002 -0.00001 0.00000
H42 -0.00086 -0.00031 0.00076
Sc1 0.23730 0.00106 -0.00262
Sc2 -0.00074 0.00009 0.00003
Sc3 0.00032 0.00017 -0.00003
Sc4 0.00093 -0.01154 0.00605
Sc5 -0.00402 -0.00826 -0.01315
Sc6 -0.06021 0.00121 0.00225
Sc7 -0.00080 0.00031 -0.00002
Sc8 -0.00019 0.00017 0.00006
Sc9 -0.00467 0.01124 -0.00517
Sc10 -0.00370 0.00917 0.01279
Sb1 -0.00661 -0.00419 0.00501
Sb2 -0.00003 -0.00036 -0.00003
Sb3 -0.00459 0.00192 -0.00352
Sb4 -0.00003 0.00028 0.00005

Sc1 moved by 0.00352 0.01458 -0.00020
H1 -0.00012 -0.00060 0.00014
H2 0.00282 0.01719 0.00944
H3 0.00099 0.00080 0.00040
H4 -0.00007 0.00022 0.00073
H5 -0.00017 -0.00039 0.00067
H6 0.00486 0.00659 0.00625
H7 0.00210 0.02476 -0.00824
H8 -0.00040 0.00172 -0.00844
H9 0.00037 0.00069 -0.00121
H10 -0.00331 0.00195 -0.00114
H11 0.00068 -0.00113 0.00152
H12 0.01093 0.00715 0.00831
H13 0.00034 -0.00213 0.00822
H14 0.01281 0.01806 0.00446
H15 -0.00438 -0.00651 -0.00672
H16 0.00431 -0.00155 0.00079
H17 0.00149 0.00571 -0.00025
H18 -0.00039 0.00123 -0.00107
H19 -0.00443 0.01642 0.00311
H20 0.00010 -0.00019 -0.00002
H21 -0.00003 0.00009 0.00056
H22 -0.00044 -0.00019 0.00013
H23 0.00031 0.00013 0.00131
H24 -0.00007 -0.00240 0.00199
H25 0.00090 0.00055 0.00065
H26 0.00010 -0.00039 0.00047
H27 0.03893 0.06896 0.09835
H28 -0.00098 0.00062 0.00062
H29 0.00003 -0.00200 0.00942
H30 0.00030 -0.00071 -0.00013
H31 0.00040 -0.00224 -0.00121
H32 0.00002 -0.00025 -0.00060
H33 0.00072 -0.00036 0.00110
H34 0.00018 0.00168 -0.00990
H35 -0.00002 -0.00059 0.00088
H36 -0.03911 -0.06974 -0.09896
H37 0.00001 0.00172 -0.00125
H38 -0.00030 0.00051 -0.00088
H39 0.00005 0.00005 0.00044
H40 0.01070 0.00593 -0.00212
H41 0.00000 0.00004 0.00012
H42 -0.00081 -0.00026 0.00079
Sc1 -0.05595 -0.15964 0.00298
Sc2 -0.00062 0.00001 -0.01122
Sc3 -0.00007 0.00088 0.00055
Sc4 0.00984 0.02551 -0.00562
Sc5 0.00862 0.00558 0.01153
Sc6 0.01261 -0.00587 -0.00686
Sc7 0.00010 -0.00007 -0.00116
Sc8 0.00002 0.00018 -0.00005
Sc9 -0.00902 0.01434 -0.00100
Sc10 -0.00748 0.00099 0.00645
Sb1 0.00949 0.01329 -0.00789
Sb2 -0.00069 0.00066 0.00043
Sb3 -0.00659 0.01287 -0.00685
Sb4 0.00035 0.00015 -0.00002

Sc1 moved by -0.00352 -0.01458 0.00020
H1 -0.00051 0.00035 -0.00023
H2 -0.00316 -0.01870 -0.01054
H3 -0.00120 -0.00076 -0.00044
H4 -0.00010 0.00020 0.00077
H5 -0.00018 0.00034 -0.00032
H6 0.00496 0.00677 0.00662
H7 -0.00196 -0.02266 0.00723
H8 -0.00040 0.00176 -0.00850
H9 -0.00008 -0.00092 0.00104
H10 -0.00365 0.00146 -0.00080
H11 0.00061 -0.00080 0.00134
H12 -0.01050 -0.00746 -0.00837
H13 0.00035 -0.00217 0.00830
H14 -0.00971 -0.01684 -0.00585
H15 -0.00450 -0.00678 -0.00701
H16 0.00300 -0.00131 -0.00070
H17 -0.00182 -0.00578 -0.00055
H18 -0.00036 0.00091 -0.00090
H19 0.00278 -0.01586 -0.00536
H20 0.00010 -0.00017 -0.00021
H21 -0.00002 0.00004 0.00053
H22 0.00003 0.00034 -0.00030
H23 -0.00066 -0.00030 -0.00137
H24 0.00022 0.00233 -0.00200
H25 0.00096 0.00055 0.00070
H26 -0.00007 0.00022 -0.00039
H27 0.03903 0.06913 0.09883
H28 0.00063 -0.00072 -0.00047
H29 0.00002 -0.00204 0.00951
H30 0.00011 0.00075 0.00001
H31 0.00021 0.00116 0.00055
H32 0.00006 -0.00033 -0.00050
H33 -0.00052 0.00058 -0.00119
H34 0.00018 0.00172 -0.00995
H35 -0.00021 0.00066 -0.00131
H36 -0.03922 -0.07007 -0.09939
H37 0.00021 -0.00151 -0.00006
H38 0.00024 -0.00060 0.00090
H39 -0.00001 0.00011 0.00031
H40 -0.01066 -0.00654 0.00186
H41 -0.00008 -0.00004 0.00005
H42 -0.00083 -0.00027 0.00078
Sc1 0.05559 0.16137 0.00521
Sc2 0.00001 0.00037 0.01072
Sc3 -0.00018 -0.00043 -0.00059
Sc4 -0.00924 -0.02511 0.00535
Sc5 -0.00939 -0.00504 -0.01145
Sc6 -0.01264 0.00708 0.00583
Sc7 0.00006 0.00011 0.00139
Sc8 0.00022 -0.00002 0.00014
Sc9 0.00900 -0.01468 0.00060
Sc10 0.00713 -0.00072 -0.00604
Sb1 -0.01026 -0.01522 0.00898
Sb2 0.00033 -0.00056 -0.00017
Sb3 0.00672 -0.01368 0.00745
Sb4 -0.00061 -0.00027 -0.00008

Sc1 moved by -0.00011 0.00222 0.01483
H1 -0.00053 0.00013 -0.00028
H2 0.00015 0.00997 0.01560
H3 -0.00051 0.00046 0.00216
H4 -0.00008 0.00005 0.00073
H5 0.00020 -0.00016 0.00037
H6 0.00491 0.00652 0.00631
H7 -0.00007 -0.00930 0.01218
H8 -0.00040 0.00168 -0.00842
H9 0.00015 0.00010 0.00031
H10 -0.00403 0.00242 -0.00063
H11 0.00072 -0.00115 0.00163
H12 0.02092 0.00525 0.02156
H13 0.00034 -0.00211 0.00818
H14 0.00898 0.00770 0.01017
H15 -0.00446 -0.00647 -0.00681
H16 0.00428 -0.00152 0.00063
H17 -0.00064 0.00026 -0.00968
H18 -0.00038 0.00120 -0.00119
H19 -0.00902 0.00893 0.01064
H20 0.00014 -0.00021 -0.00034
H21 -0.00006 0.00011 0.00057
H22 0.00011 -0.00049 0.00070
H23 -0.00015 -0.00090 0.00419
H24 -0.00076 -0.00015 0.00203
H25 0.00093 0.00042 0.00066
H26 -0.00034 -0.00027 0.00041
H27 0.03889 0.06888 0.09833
H28 0.00038 0.00027 0.00182
H29 0.00002 -0.00199 0.00938
H30 0.00019 -0.00055 -0.00052
H31 0.00034 -0.00463 -0.00076
H32 -0.00003 -0.00023 -0.00062
H33 0.00092 -0.00132 0.00271
H34 0.00018 0.00165 -0.00990
H35 0.00008 -0.00069 0.00161
H36 -0.03904 -0.06965 -0.09914
H37 -0.00059 0.00290 -0.00342
H38 -0.00008 0.00109 0.00067
H39 0.00012 0.00006 0.00048
H40 -0.02221 0.00547 0.02370
H41 -0.00014 0.00000 0.00019
H42 -0.00078 -0.00020 0.00075
Sc1 0.00582 -0.02567 -0.11616
Sc2 -0.00023 -0.01003 0.00382
Sc3 -0.00033 0.00063 0.00005
Sc4 -0.00259 0.00773 -0.01029
Sc5 0.01916 0.01180 0.00963
Sc6 -0.00316 -0.00610 -0.00889
Sc7 -0.00010 -0.00081 -0.00174
Sc8 0.00026 0.00055 -0.00003
Sc9 0.00238 0.00202 -0.00795
Sc10 -0.01923 0.01322 0.01105
Sb1 -0.00772 -0.00929 0.01369
Sb2 -0.00025 0.00006 -0.00150
Sb3 0.00746 -0.00717 0.01307
Sb4 -0.00012 -0.00048 -0.00161

Sc1 moved by 0.00011 -0.00222 -0.01483
H1 -0.00010 -0.00040 0.00021
H2 -0.00044 -0.01121 -0.01634
H3 0.00028 -0.00039 -0.00222
H4 -0.00009 0.00038 0.00077
H5 -0.00055 0.00011 -0.00002
H6 0.00491 0.00684 0.00655
H7 0.00025 0.00940 -0.01209
H8 -0.00040 0.00180 -0.00851
H9 0.00012 -0.00036 -0.00057
H10 -0.00293 0.00098 -0.00130
H11 0.00057 -0.00077 0.00123
H12 -0.02091 -0.00562 -0.02170
H13 0.00034 -0.00219 0.00834
H14 -0.00694 -0.00740 -0.01189
H15 -0.00442 -0.00682 -0.00691
H16 0.00302 -0.00133 -0.00053
H17 0.00030 -0.00043 0.00789
H18 -0.00038 0.00095 -0.00078
H19 0.00748 -0.00852 -0.01290
H20 0.00006 -0.00015 0.00010
H21 0.00001 0.00003 0.00051
H22 -0.00053 0.00063 -0.00088
H23 -0.00017 0.00073 -0.00422
H24 0.00093 0.00005 -0.00197
H25 0.00094 0.00068 0.00069
H26 0.00037 0.00010 -0.00034
H27 0.03906 0.06920 0.09885
H28 -0.00071 -0.00034 -0.00169
H29 0.00003 -0.00205 0.00956
H30 0.00023 0.00058 0.00042
H31 0.00027 0.00340 0.00009
H32 0.00010 -0.00034 -0.00049
H33 -0.00071 0.00155 -0.00278
H34 0.00017 0.00174 -0.00995
H35 -0.00034 0.00073 -0.00202
H36 -0.03928 -0.07015 -0.09920
H37 0.00078 -0.00262 0.00199
H38 0.00002 -0.00121 -0.00066
H39 -0.00007 0.00010 0.00028
H40 0.02322 -0.00605 -0.02442
H41 0.00007 0.00000 -0.00003
H42 -0.00086 -0.00033 0.00081
Sc1 -0.00600 0.03068 0.12613
Sc2 -0.00037 0.01041 -0.00437
Sc3 0.00009 -0.00017 -0.00006
Sc4 0.00289 -0.00746 0.01021
Sc5 -0.02012 -0.01151 -0.00975
Sc6 0.00311 0.00716 0.00780
Sc7 0.00026 0.00085 0.00198
Sc8 -0.00003 -0.00040 0.00013
Sc9 -0.00222 -0.00251 0.00759
Sc10 0.01914 -0.01327 -0.01097
Sb1 0.00732 0.00800 -0.01314
Sb2 -0.00012 0.00003 0.00178
Sb3 -0.00751 0.00653 -0.01272
Sb4 -0.00014 0.00035 0.00151

Sc2 moved by 0.01499 0.00001 -0.00040
H1 0.00387 -0.00041 -0.00026
H2 0.00073 0.00016 0.00034
H3 0.03868 -0.00396 -0.01837
H4 -0.00072 0.00059 0.00071
H5 0.02417 0.01041 -0.01271
H6 0.00491 0.00668 0.00643
H7 0.00940 -0.00008 -0.00030
H8 -0.00029 0.00174 -0.00846
H9 0.00017 -0.00051 -0.00091
H10 -0.00345 0.00168 -0.00096
H11 0.00064 -0.00097 0.00146
H12 0.00057 -0.00064 0.00006
H13 0.00026 -0.00213 0.00824
H14 0.00135 0.00040 -0.00073
H15 -0.00444 -0.00664 -0.00686
H16 0.00362 -0.00143 0.00003
H17 0.00827 -0.00004 -0.00056
H18 -0.00037 0.00108 -0.00100
H19 -0.00029 -0.00020 -0.00125
H20 0.00258 -0.00041 0.00001
H21 0.00035 -0.00036 0.00014
H22 -0.00086 0.00001 -0.00002
H23 0.00009 -0.00026 -0.00069
H24 0.01026 -0.00026 -0.00018
H25 0.00112 0.00083 0.00104
H26 0.02052 -0.00814 0.00822
H27 0.03897 0.06904 0.09859
H28 0.04214 0.00341 0.01735
H29 0.00013 -0.00201 0.00944
H30 -0.00001 0.00013 0.00061
H31 0.00030 -0.00054 -0.00031
H32 0.00004 -0.00027 -0.00068
H33 -0.00092 0.00046 -0.00024
H34 0.00007 0.00169 -0.00990
H35 -0.00130 -0.00001 -0.00029
H36 -0.03916 -0.06990 -0.09916
H37 0.00012 0.00010 -0.00064
H38 -0.00121 -0.00008 -0.00001
H39 0.00001 0.00009 0.00051
H40 0.00039 0.00022 -0.00024
H41 -0.00241 -0.00006 -0.00011
H42 -0.00078 -0.00058 0.00061
Sc1 0.00038 0.00131 0.00322
Sc2 -0.23394 -0.00262 0.00688
Sc3 -0.00120 0.00978 -0.00373
Sc4 0.00384 0.00709 0.01260
Sc5 0.00086 0.00662 -0.00286
Sc6 0.00137 0.00074 -0.00034
Sc7 0.06026 0.00022 -0.00178
Sc8 0.00442 -0.00897 0.00400
Sc9 0.00294 -0.00621 -0.01142
Sc10 0.00171 -0.00583 0.00322
Sb1 0.00060 -0.00067 0.00021
Sb2 0.00227 -0.00037 0.00123
Sb3 -0.00074 -0.00049 0.00009
Sb4 -0.00029 0.00056 -0.00025

Sc2 moved by -0.01499 -0.00001 0.00040
H1 -0.00451 -0.00018 0.00029
H2 -0.00097 -0.00024 -0.00025
H3 -0.04179 0.00441 0.01996
H4 0.00054 -0.00017 0.00079
H5 -0.02267 -0.00975 0.01193
H6 0.00491 0.00668 0.00643
H7 -0.00922 0.00015 0.00035
H8 -0.00051 0.00174 -0.00849
H9 0.00008 0.00024 0.00076
H10 -0.00351 0.00172 -0.00097
H11 0.00065 -0.00096 0.00139
H12 0.00003 0.00034 -0.00008
H13 0.00042 -0.00216 0.00828
H14 0.00050 -0.00011 -0.00095
H15 -0.00444 -0.00665 -0.00686
H16 0.00368 -0.00143 0.00007
H17 -0.00861 0.00011 -0.00045
H18 -0.00038 0.00107 -0.00096
H19 -0.00095 0.00049 -0.00102
H20 -0.00238 0.00004 -0.00024
H21 -0.00039 0.00050 0.00095
H22 0.00046 0.00019 -0.00019
H23 -0.00042 0.00016 0.00063
H24 -0.01009 0.00015 0.00020
H25 0.00074 0.00027 0.00031
H26 -0.02222 0.00866 -0.00909
H27 0.03898 0.06904 0.09859
H28 -0.03941 -0.00317 -0.01579
H29 -0.00008 -0.00203 0.00949
H30 0.00045 -0.00011 -0.00073
H31 0.00031 -0.00054 -0.00033
H32 0.00003 -0.00030 -0.00042
H33 0.00111 -0.00015 0.00016
H34 0.00028 0.00171 -0.00995
H35 0.00104 0.00005 -0.00011
H36 -0.03917 -0.06991 -0.09918
H37 0.00010 0.00010 -0.00067
H38 0.00116 0.00000 0.00005
H39 0.00004 0.00007 0.00024
H40 -0.00023 -0.00068 -0.00019
H41 0.00233 0.00011 0.00025
H42 -0.00086 0.00006 0.00095
Sc1 -0.00050 0.00156 0.00327
Sc2 0.23318 0.00092 -0.00787
Sc3 0.00110 -0.00931 0.00352
Sc4 -0.00344 -0.00684 -0.01247
Sc5 -0.00152 -0.00625 0.00315
Sc6 -0.00140 0.00038 -0.00053
Sc7 -0.06020 0.00000 0.00182
Sc8 -0.00434 0.00915 -0.00402
Sc9 -0.00286 0.00573 0.01123
Sc10 -0.00209 0.00586 -0.00274
Sb1 -0.00088 -0.00039 0.00031
Sb2 -0.00283 0.00039 -0.00110
Sb3 0.00059 0.00001 0.00024
Sb4 0.00020 -0.00072 0.00005

Sc2 moved by 0.00352 0.01458 -0.00020
H1 0.00092 0.00091 0.00290
H2 -0.00074 -0.00334 0.00123
H3 0.00623 0.00572 -0.00114
H4 -0.00043 -0.00030 0.00037
H5 0.01913 0.01304 -0.01489
H6 0.00492 0.00666 0.00643
H7 0.00209 0.00901 -0.00217
H8 -0.00039 0.00163 -0.00848
H9 -0.00087 0.00008 -0.00222
H10 -0.00347 0.00170 -0.00099
H11 0.00064 -0.00097 0.00146
H12 -0.00084 -0.00054 -0.00039
H13 0.00033 -0.00203 0.00825
H14 0.00107 0.00059 -0.00085
H15 -0.00444 -0.00662 -0.00686
H16 0.00363 -0.00143 0.00005
H17 0.00088 0.03184 -0.01213
H18 -0.00037 0.00108 -0.00099
H19 -0.00062 0.00063 -0.00141
H20 0.00076 -0.00177 0.00230
H21 0.00035 0.00009 0.00072
H22 -0.00029 0.00047 -0.00122
H23 0.00075 -0.00077 -0.00012
H24 0.00245 0.01598 0.00587
H25 0.00109 0.00043 0.00054
H26 -0.00838 0.00805 -0.00850
H27 0.03898 0.06903 0.09862
H28 0.01200 0.00757 0.00618
H29 0.00004 -0.00185 0.00949
H30 0.00109 -0.00162 -0.00067
H31 0.00031 -0.00053 -0.00031
H32 0.00005 -0.00030 -0.00042
H33 0.00014 0.00068 0.00074
H34 0.00016 0.00154 -0.00990
H35 -0.00025 0.00048 -0.00052
H36 -0.03917 -0.06989 -0.09919
H37 0.00012 0.00010 -0.00064
H38 -0.00001 0.00071 0.00013
H39 0.00001 0.00005 0.00026
H40 0.00119 0.00018 0.00016
H41 -0.00060 0.00068 -0.00035
H42 -0.00100 -0.00010 0.00101
Sc1 -0.00017 0.00117 -0.00673
Sc2 -0.05677 -0.14024 0.02011
Sc3 0.01015 0.01037 -0.00807
Sc4 0.00952 0.00380 0.01122
Sc5 0.00746 0.02613 0.00243
Sc6 0.00026 0.00059 -0.00119
Sc7 0.01452 -0.00392 0.00227
Sc8 -0.00895 0.00708 -0.00343
Sc9 -0.00676 -0.00118 0.00526
Sc10 -0.00674 0.00884 0.00115
Sb1 -0.00027 -0.00119 0.00007
Sb2 0.00218 0.00137 0.00323
Sb3 -0.00005 -0.00125 0.00095
Sb4 -0.00179 0.00161 0.00045

Sc2 moved by -0.00352 -0.01458 0.00020
H1 -0.00152 -0.00034 -0.00323
H2 0.00048 0.00320 -0.00112
H3 -0.00641 -0.00567 0.00098
H4 0.00026 0.00072 0.00113
H5 -0.01883 -0.01310 0.01471
H6 0.00490 0.00670 0.00643
H7 -0.00190 -0.00888 0.00216
H8 -0.00042 0.00186 -0.00846
H9 0.00110 -0.00043 0.00211
H10 -0.00349 0.00170 -0.00095
H11 0.00065 -0.00095 0.00139
H12 0.00146 0.00022 0.00036
H13 0.00035 -0.00227 0.00828
H14 0.00077 -0.00031 -0.00083
H15 -0.00444 -0.00667 -0.00686
H16 0.00368 -0.00142 0.00005
H17 -0.00112 -0.03454 0.01263
H18 -0.00038 0.00107 -0.00097
H19 -0.00061 -0.00035 -0.00088
H20 -0.00054 0.00137 -0.00243
H21 -0.00039 0.00004 0.00037
H22 -0.00012 -0.00028 0.00103
H23 -0.00107 0.00065 0.00004
H24 -0.00227 -0.01501 -0.00498
H25 0.00077 0.00067 0.00080
H26 0.00848 -0.00842 0.00861
H27 0.03897 0.06905 0.09856
H28 -0.01231 -0.00785 -0.00612
H29 0.00000 -0.00219 0.00945
H30 -0.00065 0.00162 0.00054
H31 0.00030 -0.00054 -0.00033
H32 0.00002 -0.00028 -0.00068
H33 0.00006 -0.00040 -0.00083
H34 0.00019 0.00186 -0.00995
H35 0.00000 -0.00044 0.00012
H36 -0.03916 -0.06992 -0.09915
H37 0.00010 0.00010 -0.00067
H38 -0.00004 -0.00082 -0.00011
H39 0.00004 0.00011 0.00049
H40 -0.00105 -0.00065 -0.00060
H41 0.00052 -0.00066 0.00049
H42 -0.00064 -0.00043 0.00057
Sc1 0.00006 0.00160 0.01337
Sc2 0.05527 0.14252 -0.02155
Sc3 -0.01012 -0.00969 0.00767
Sc4 -0.00910 -0.00363 -0.01108
Sc5 -0.00824 -0.02565 -0.00192
Sc6 -0.00028 0.00053 0.00032
Sc7 -0.01430 0.00401 -0.00201
Sc8 0.00897 -0.00686 0.00330
Sc9 0.00687 0.00059 -0.00559
Sc10 0.00642 -0.00885 -0.00058
Sb1 -0.00001 0.00014 0.00044
Sb2 -0.00284 -0.00167 -0.00325
Sb3 -0.00010 0.00077 -0.00061
Sb4 0.00167 -0.00195 -0.00067

Sc2 moved by -0.00011 0.00222 0.01483
H1 -0.00058 0.00207 0.00614
H2 -0.00099 -0.00102 0.00219
H3 -0.01683 0.00546 0.02308
H4 0.00036 -0.00025 0.00075
H5 -0.01719 -0.01085 0.01575
H6 0.00504 0.00681 0.00658
H7 0.00008 -0.00280 -0.00016
H8 -0.00039 0.00177 -0.00844
H9 0.00009 0.00261 0.00459
H10 -0.00359 0.00173 -0.00085
H11 0.00061 -0.00089 0.00134
H12 0.00125 0.00056 0.00267
H13 0.00034 -0.00220 0.00829
H14 -0.00113 0.00192 -0.00157
H15 -0.00456 -0.00677 -0.00701
H16 0.00386 -0.00148 0.00016
H17 -0.00010 -0.00643 0.00994
H18 -0.00033 0.00097 -0.00089
H19 0.00147 0.00195 -0.00199
H20 0.00010 0.00313 -0.00128
H21 -0.00035 0.00003 0.00069
H22 -0.00020 0.00124 0.00352
H23 0.00084 -0.00232 0.00243
H24 0.00020 0.00552 0.01182
H25 0.00025 0.00053 0.00092
H26 0.01523 -0.00956 0.01339
H27 0.03902 0.06916 0.09876
H28 0.01390 0.00402 0.02004
H29 0.00002 -0.00212 0.00937
H30 0.00053 0.00186 0.00564
H31 0.00028 -0.00055 -0.00036
H32 0.00001 -0.00027 -0.00061
H33 0.00043 -0.00161 0.00302
H34 0.00017 0.00178 -0.00998
H35 0.00007 0.00031 0.00044
H36 -0.03918 -0.06999 -0.09936
H37 0.00010 0.00007 -0.00075
H38 0.00018 -0.00106 0.00390
H39 0.00004 0.00013 0.00042
H40 -0.00065 0.00034 0.00253
H41 -0.00018 0.00032 0.00149
H42 -0.00016 0.00000 0.00096
Sc1 -0.00014 -0.00970 0.00756
Sc2 0.00490 -0.00345 -0.13554
Sc3 -0.00569 -0.00690 -0.00002
Sc4 0.01872 0.01116 0.01258
Sc5 -0.00488 0.00285 -0.01589
Sc6 0.00000 -0.00169 -0.00362
Sc7 -0.00215 0.00107 -0.01573
Sc8 0.00462 -0.00648 0.00066
Sc9 -0.01793 0.01059 0.01399
Sc10 0.00317 -0.00259 -0.01253
Sb1 -0.00002 -0.00068 0.00051
Sb2 0.00475 0.00782 0.01144
Sb3 0.00005 -0.00113 -0.00070
Sb4 -0.00346 0.00503 0.00963

Sc2 moved by 0.00011 -0.00222 -0.01483
H1 -0.00003 -0.00242 -0.00606
H2 0.00073 0.00094 -0.00211
H3 0.01587 -0.00532 -0.02277
H4 -0.00054 0.00067 0.00074
H5 0.01745 0.01106 -0.01543
H6 0.00478 0.00655 0.00628
H7 0.00015 0.00299 0.00194
H8 -0.00041 0.00171 -0.00850
H9 0.00019 -0.00283 -0.00476
H10 -0.00338 0.00167 -0.00108
H11 0.00068 -0.00103 0.00151
H12 -0.00066 -0.00089 -0.00268
H13 0.00034 -0.00210 0.00823
H14 0.00298 -0.00163 -0.00010
H15 -0.00432 -0.00652 -0.00671
H16 0.00345 -0.00138 -0.00007
H17 -0.00022 0.00641 -0.01080
H18 -0.00043 0.00117 -0.00107
H19 -0.00272 -0.00166 -0.00027
H20 0.00011 -0.00366 0.00115
H21 0.00032 0.00011 0.00040
H22 -0.00022 -0.00105 -0.00373
H23 -0.00116 0.00220 -0.00250
H24 -0.00001 -0.00477 -0.01091
H25 0.00163 0.00056 0.00041
H26 -0.01560 0.00957 -0.01323
H27 0.03894 0.06893 0.09841
H28 -0.01378 -0.00404 -0.01974
H29 0.00002 -0.00191 0.00957
H30 -0.00010 -0.00186 -0.00576
H31 0.00033 -0.00052 -0.00029
H32 0.00006 -0.00031 -0.00049
H33 -0.00023 0.00190 -0.00314
H34 0.00018 0.00162 -0.00987
H35 -0.00032 -0.00027 -0.00083
H36 -0.03914 -0.06981 -0.09898
H37 0.00012 0.00013 -0.00056
H38 -0.00024 0.00096 -0.00389
H39 0.00001 0.00003 0.00033
H40 0.00082 -0.00084 -0.00295
H41 0.00010 -0.00029 -0.00135
H42 -0.00150 -0.00053 0.00061
Sc1 0.00001 0.01253 -0.00091
Sc2 -0.00554 0.00246 0.13127
Sc3 0.00563 0.00747 -0.00003
Sc4 -0.01818 -0.01083 -0.01225
Sc5 0.00420 -0.00227 0.01613
Sc6 -0.00002 0.00283 0.00271
Sc7 0.00232 -0.00103 0.01618
Sc8 -0.00455 0.00679 -0.00061
Sc9 0.01784 -0.01099 -0.01396
Sc10 -0.00355 0.00282 0.01303
Sb1 -0.00022 -0.00035 0.00004
Sb2 -0.00553 -0.00810 -0.01152
Sb3 -0.00024 0.00065 0.00103
Sb4 0.00355 -0.00552 -0.01009

Sc3 moved by 0.01499 0.00001 -0.00040
H1 0.02230 0.00425 -0.01206
H2 0.00064 -0.00015 0.00011
H3 -0.00033 0.00020 0.00022
H4 0.00321 -0.00166 0.00246
H5 0.01151 0.00247 -0.00401
H6 0.00492 0.00671 0.00642
H7 0.00014 -0.00021 0.00050
H8 -0.00020 0.00144 -0.00872
H9 0.01047 0.00066 -0.00049
H10 -0.00350 0.00171 -0.00097
H11 0.00064 -0.00095 0.00143
H12 0.00000 0.00023 0.00102
H13 0.00021 -0.00195 0.00852
H14 0.00105 0.00016 -0.00092
H15 -0.00445 -0.00667 -0.00685
H16 0.00366 -0.00145 0.00005
H17 0.00079 -0.00078 -0.00015
H18 -0.00038 0.00106 -0.00098
H19 -0.00071 0.00016 -0.00102
H20 0.03192 0.00935 0.01056
H21 -0.00179 0.00129 0.00088
H22 0.00558 -0.00228 0.00277
H23 -0.00026 0.00005 0.00005
H24 0.00053 -0.00059 0.00129
H25 0.00149 0.00004 0.00714
H26 -0.00011 -0.00068 0.00148
H27 0.03899 0.06904 0.09861
H28 0.00065 -0.00016 -0.00008
H29 0.00021 -0.00241 0.00916
H30 0.00010 -0.00057 0.00028
H31 0.00030 -0.00053 -0.00032
H32 0.00000 -0.00034 -0.00079
H33 0.00052 0.00068 -0.00194
H34 0.00004 0.00207 -0.00976
H35 -0.00014 0.00025 -0.00047
H36 -0.03915 -0.06988 -0.09918
H37 0.00011 0.00008 -0.00065
H38 -0.00155 0.00072 -0.00047
H39 0.00008 0.00017 0.00052
H40 -0.00015 -0.00057 -0.00130
H41 0.01569 -0.00658 -0.00670
H42 0.00443 0.00173 -0.00564
Sc1 -0.00052 0.00155 0.00305
Sc2 -0.00157 0.01098 -0.00750
Sc3 -0.19797 -0.00212 0.00879
Sc4 -0.00147 0.00029 0.00010
Sc5 0.00237 -0.00688 -0.01186
Sc6 0.00058 0.00051 -0.00028
Sc7 0.00807 -0.01954 0.01257
Sc8 0.06436 0.00085 -0.00646
Sc9 0.00134 -0.00051 -0.00015
Sc10 0.00157 0.00754 0.01173
Sb1 0.00005 -0.00067 0.00033
Sb2 0.00760 -0.00899 0.00012
Sb3 0.00006 -0.00020 -0.00003
Sb4 0.00808 0.01109 -0.00043

Sc3 moved by -0.01499 -0.00001 0.00040
H1 -0.02492 -0.00479 0.01343
H2 -0.00089 0.00007 -0.00003
H3 0.00007 -0.00014 -0.00030
H4 -0.00336 0.00206 -0.00095
H5 -0.01186 -0.00204 0.00410
H6 0.00490 0.00665 0.00644
H7 0.00003 0.00028 -0.00046
H8 -0.00061 0.00204 -0.00822
H9 -0.01025 -0.00121 -0.00010
H10 -0.00346 0.00169 -0.00097
H11 0.00065 -0.00098 0.00142
H12 0.00059 -0.00055 -0.00100
H13 0.00047 -0.00235 0.00800
H14 0.00078 0.00014 -0.00077
H15 -0.00442 -0.00662 -0.00687
H16 0.00365 -0.00141 0.00004
H17 -0.00112 0.00068 -0.00074
H18 -0.00038 0.00109 -0.00098
H19 -0.00052 0.00014 -0.00127
H20 -0.03405 -0.01056 -0.01172
H21 0.00172 -0.00113 0.00020
H22 -0.00499 0.00228 -0.00232
H23 -0.00007 -0.00017 -0.00011
H24 -0.00034 0.00051 -0.00125
H25 0.00048 0.00102 -0.00576
H26 0.00017 0.00048 -0.00140
H27 0.03896 0.06904 0.09856
H28 -0.00096 0.00008 0.00017
H29 -0.00016 -0.00163 0.00977
H30 0.00030 0.00065 -0.00030
H31 0.00030 -0.00055 -0.00032
H32 0.00007 -0.00024 -0.00032
H33 -0.00032 -0.00041 0.00182
H34 0.00031 0.00133 -0.01009
H35 -0.00011 -0.00021 0.00005
H36 -0.03918 -0.06992 -0.09916
H37 0.00011 0.00012 -0.00066
H38 0.00149 -0.00080 0.00048
H39 -0.00003 -0.00001 0.00024
H40 0.00032 0.00008 0.00089
H41 -0.01437 0.00573 0.00668
H42 -0.00618 -0.00229 0.00719
Sc1 0.00039 0.00125 0.00353
Sc2 0.00092 -0.01071 0.00722
Sc3 0.19973 0.00424 -0.00992
Sc4 0.00179 -0.00007 -0.00009
Sc5 -0.00322 0.00741 0.01212
Sc6 -0.00059 0.00057 -0.00061
Sc7 -0.00776 0.01944 -0.01212
Sc8 -0.06423 -0.00083 0.00674
Sc9 -0.00119 0.00002 -0.00014
Sc10 -0.00176 -0.00726 -0.01113
Sb1 -0.00034 -0.00040 0.00019
Sb2 -0.00828 0.00935 0.00016
Sb3 -0.00020 -0.00028 0.00036
Sb4 -0.00812 -0.01087 0.00032

Sc3 moved by 0.00352 0.01458 -0.00020
H1 0.00733 0.01068 -0.00477
H2 0.00004 -0.00028 -0.00077
H3 -0.00049 0.00042 0.00086
H4 0.00105 0.00001 0.00157
H5 0.00203 0.05366 -0.03631
H6 0.00493 0.00673 0.00646
H7 0.00007 -0.00005 0.00059
H8 -0.00052 0.00208 -0.00845
H9 0.00271 0.01220 0.01776
H10 -0.00350 0.00171 -0.00096
H11 0.00064 -0.00094 0.00137
H12 0.00040 0.00008 0.00042
H13 0.00039 -0.00239 0.00834
H14 0.00096 0.00009 -0.00078
H15 -0.00446 -0.00669 -0.00689
H16 0.00365 -0.00145 0.00004
H17 -0.00027 0.00061 0.00016
H18 -0.00037 0.00104 -0.00094
H19 -0.00063 0.00009 -0.00104
H20 0.02366 0.01561 0.00937
H21 -0.00078 0.00025 0.00018
H22 -0.00162 0.00746 -0.00064
H23 -0.00013 0.00005 -0.00042
H24 0.00045 0.00019 0.00011
H25 0.00138 0.00144 0.00441
H26 0.00072 0.00158 0.00072
H27 0.03899 0.06910 0.09861
H28 -0.00011 0.00018 0.00131
H29 0.00001 -0.00237 0.00952
H30 0.00019 0.00169 0.00085
H31 0.00030 -0.00052 -0.00031
H32 0.00006 -0.00028 -0.00084
H33 0.00008 0.00051 -0.00074
H34 0.00030 0.00211 -0.00990
H35 -0.00008 0.00013 -0.00020
H36 -0.03917 -0.06995 -0.09920
H37 0.00011 0.00006 -0.00066
H38 0.00005 -0.00052 -0.00037
H39 0.00003 0.00016 0.00055
H40 -0.00011 -0.00023 -0.00025
H41 -0.00344 0.01387 0.00076
H42 0.00102 0.00284 -0.00559
Sc1 -0.00011 0.00208 0.00351
Sc2 0.00846 0.01044 -0.00991
Sc3 -0.04892 -0.19884 0.03380
Sc4 -0.00020 -0.00112 0.00015
Sc5 -0.00418 -0.00186 0.00131
Sc6 0.00005 0.00073 -0.00034
Sc7 -0.01323 0.01425 -0.01252
Sc8 0.01156 -0.00351 -0.00365
Sc9 0.00024 -0.00081 -0.00030
Sc10 0.00461 0.00205 0.00615
Sb1 -0.00006 -0.00051 0.00003
Sb2 -0.01611 0.02694 -0.00216
Sb3 -0.00008 -0.00007 0.00004
Sb4 0.02211 0.02925 -0.00006

Sc3 moved by -0.00352 -0.01458 0.00020
H1 -0.00812 -0.01102 0.00491
H2 -0.00030 0.00022 0.00088
H3 0.00023 -0.00036 -0.00094
H4 -0.00120 0.00041 -0.00005
H5 -0.00226 -0.05680 0.03947
H6 0.00489 0.00663 0.00640
H7 0.00012 0.00012 -0.00056
H8 -0.00028 0.00140 -0.00849
H9 -0.00244 -0.01246 -0.01751
H10 -0.00347 0.00169 -0.00098
H11 0.00065 -0.00098 0.00148
H12 0.00018 -0.00040 -0.00039
H13 0.00029 -0.00191 0.00818
H14 0.00087 0.00022 -0.00091
H15 -0.00442 -0.00660 -0.00683
H16 0.00365 -0.00141 0.00005
H17 -0.00006 -0.00071 -0.00100
H18 -0.00038 0.00110 -0.00102
H19 -0.00059 0.00022 -0.00124
H20 -0.02458 -0.01594 -0.01004
H21 0.00073 -0.00011 0.00089
H22 0.00124 -0.00715 0.00048
H23 -0.00019 -0.00018 0.00036
H24 -0.00026 -0.00029 -0.00006
H25 0.00058 -0.00029 -0.00306
H26 -0.00072 -0.00175 -0.00067
H27 0.03897 0.06899 0.09856
H28 -0.00021 -0.00026 -0.00117
H29 0.00004 -0.00167 0.00942
H30 0.00027 -0.00160 -0.00096
H31 0.00031 -0.00056 -0.00034
H32 0.00001 -0.00030 -0.00028
H33 0.00011 -0.00024 0.00065
H34 0.00005 0.00130 -0.00995
H35 -0.00018 -0.00009 -0.00023
H36 -0.03916 -0.06986 -0.09914
H37 0.00011 0.00014 -0.00065
H38 -0.00012 0.00045 0.00038
H39 0.00002 0.00001 0.00021
H40 0.00028 -0.00025 -0.00013
H41 0.00371 -0.01403 -0.00050
H42 -0.00272 -0.00350 0.00705
Sc1 -0.00002 0.00073 0.00303
Sc2 -0.00911 -0.01021 0.00985
Sc3 0.04877 0.20015 -0.03717
Sc4 0.00051 0.00134 -0.00015
Sc5 0.00357 0.00225 -0.00119
Sc6 -0.00008 0.00035 -0.00056
Sc7 0.01355 -0.01420 0.01286
Sc8 -0.01121 0.00348 0.00375
Sc9 -0.00010 0.00031 -0.00001
Sc10 -0.00497 -0.00197 -0.00565
Sb1 -0.00021 -0.00055 0.00048
Sb2 0.01493 -0.02597 0.00241
Sb3 -0.00008 -0.00041 0.00027
Sb4 -0.02118 -0.02748 -0.00020

Sc3 moved by -0.00011 0.00222 0.01483
H1 -0.01527 -0.00143 0.02161
H2 -0.00004 -0.00049 -0.00143
H3 -0.00034 -0.00005 0.00050
H4 0.00084 -0.00022 0.00213
H5 -0.00204 -0.02732 0.02329
H6 0.00497 0.00684 0.00664
H7 -0.00004 0.00025 0.00088
H8 -0.00056 0.00209 -0.00896
H9 -0.00033 0.01667 0.04710
H10 -0.00348 0.00171 -0.00095
H11 0.00067 -0.00093 0.00126
H12 0.00044 -0.00030 -0.00057
H13 0.00049 -0.00253 0.00892
H14 0.00093 0.00005 -0.00105
H15 -0.00447 -0.00682 -0.00707
H16 0.00365 -0.00151 0.00001
H17 -0.00002 -0.00022 0.00133
H18 -0.00036 0.00100 -0.00084
H19 -0.00070 0.00002 -0.00125
H20 0.01066 0.00686 0.02078
H21 -0.00092 0.00059 0.00064
H22 0.00123 0.00000 0.01154
H23 -0.00040 0.00082 -0.00113
H24 -0.00024 0.00041 0.00103
H25 0.01163 0.00601 0.01011
H26 0.00081 0.00085 0.00166
H27 0.03914 0.06923 0.09855
H28 0.00043 -0.00125 0.00197
H29 -0.00004 -0.00231 0.00997
H30 -0.00071 -0.00005 0.00285
H31 0.00027 -0.00047 -0.00028
H32 0.00011 -0.00037 -0.00119
H33 0.00064 0.00053 0.00000
H34 0.00033 0.00216 -0.01015
H35 -0.00013 0.00020 0.00004
H36 -0.03933 -0.07012 -0.09903
H37 0.00011 -0.00006 -0.00075
H38 0.00014 -0.00283 0.00009
H39 0.00012 0.00039 0.00085
H40 -0.00015 -0.00056 -0.00092
H41 -0.00722 0.00189 0.01306
H42 -0.00862 -0.00496 0.00389
Sc1 -0.00005 0.00207 0.00328
Sc2 -0.00247 -0.00593 -0.00032
Sc3 0.00579 0.00226 -0.18301
Sc4 -0.00006 -0.00200 0.00011
Sc5 -0.01093 0.00653 0.01163
Sc6 0.00000 0.00072 0.00022
Sc7 0.00273 -0.00320 0.00064
Sc8 0.00152 -0.00210 -0.01258
Sc9 0.00042 -0.00131 -0.00036
Sc10 0.01097 0.00771 0.01151
Sb1 0.00022 -0.00062 -0.00034
Sb2 0.00033 0.00065 0.00633
Sb3 -0.00042 -0.00009 -0.00001
Sb4 -0.00025 0.00152 0.00770

Sc3 moved by 0.00011 -0.00222 -0.01483
H1 0.01374 0.00106 -0.02110
H2 -0.00021 0.00044 0.00157
H3 0.00007 0.00011 -0.00058
H4 -0.00099 0.00064 -0.00064
H5 0.00163 0.02645 -0.02299
H6 0.00485 0.00652 0.00622
H7 0.00022 -0.00018 -0.00085
H8 -0.00024 0.00138 -0.00797
H9 0.00070 -0.01516 -0.04315
H10 -0.00348 0.00169 -0.00099
H11 0.00062 -0.00100 0.00160
H12 0.00014 -0.00001 0.00060
H13 0.00019 -0.00176 0.00759
H14 0.00090 0.00026 -0.00064
H15 -0.00441 -0.00647 -0.00665
H16 0.00366 -0.00135 0.00009
H17 -0.00031 0.00013 -0.00218
H18 -0.00039 0.00115 -0.00112
H19 -0.00054 0.00030 -0.00103
H20 -0.01090 -0.00731 -0.02114
H21 0.00085 -0.00045 0.00045
H22 -0.00124 0.00015 -0.01135
H23 0.00007 -0.00095 0.00106
H24 0.00043 -0.00048 -0.00097
H25 -0.00976 -0.00483 -0.00995
H26 -0.00078 -0.00100 -0.00161
H27 0.03881 0.06885 0.09862
H28 -0.00073 0.00117 -0.00184
H29 0.00009 -0.00172 0.00896
H30 0.00112 0.00009 -0.00296
H31 0.00034 -0.00061 -0.00037
H32 -0.00004 -0.00021 0.00009
H33 -0.00044 -0.00026 -0.00008
H34 0.00002 0.00123 -0.00969
H35 -0.00013 -0.00016 -0.00047
H36 -0.03900 -0.06968 -0.09930
H37 0.00010 0.00026 -0.00056
H38 -0.00020 0.00276 -0.00009
H39 -0.00007 -0.00023 -0.00010
H40 0.00033 0.00008 0.00054
H41 0.00725 -0.00183 -0.01281
H42 0.00691 0.00439 -0.00317
Sc1 -0.00007 0.00072 0.00326
Sc2 0.00187 0.00615 -0.00005
Sc3 -0.00507 -0.00244 0.17931
Sc4 0.00038 0.00224 -0.00014
Sc5 0.01015 -0.00594 -0.01113
Sc6 -0.00003 0.00035 -0.00113
Sc7 -0.00259 0.00324 -0.00035
Sc8 -0.00132 0.00226 0.01267
Sc9 -0.00028 0.00081 0.00008
Sc10 -0.01125 -0.00743 -0.01079
Sb1 -0.00051 -0.00045 0.00086
Sb2 -0.00057 -0.00080 -0.00608
Sb3 0.00027 -0.00039 0.00034
Sb4 -0.00017 -0.00181 -0.00788

Sc4 moved by 0.01499 0.00001 -0.00040
H1 -0.00017 0.00014 -0.00120
H2 0.00763 -0.00153 -0.00017
H3 -0.00035 0.00049 0.00007
H4 -0.00008 0.00015 0.00078
H5 0.00038 -0.00004 0.00017
H6 0.00506 0.00676 0.00655
H7 0.01730 0.00923 0.00078
H8 -0.00038 0.00172 -0.00848
H9 0.00065 0.00017 -0.00005
H10 -0.00276 0.00111 -0.00107
H11 0.00057 -0.00092 0.00136
H12 -0.00026 0.00014 0.00059
H13 0.00031 -0.00213 0.00829
H14 0.01182 0.00055 -0.00094
H15 -0.00453 -0.00672 -0.00695
H16 0.00327 -0.00130 -0.00030
H17 0.00125 -0.00117 -0.00085
H18 -0.00029 0.00103 -0.00092
H19 -0.00236 0.00067 -0.00117
H20 0.00012 0.00005 -0.00036
H21 -0.00009 0.00007 0.00057
H22 0.00018 -0.00077 0.00164
H23 0.00015 0.00038 0.00056
H24 0.00583 -0.00074 0.00153
H25 0.00091 0.00052 0.00072
H26 0.00014 -0.00031 0.00038
H27 0.03882 0.06898 0.09839
H28 0.01312 -0.00101 -0.00262
H29 0.00005 -0.00202 0.00944
H30 0.00019 0.00034 0.00004
H31 0.00025 -0.00061 -0.00030
H32 0.00004 -0.00029 -0.00057
H33 0.02319 0.00476 -0.01026
H34 0.00015 0.00169 -0.00992
H35 0.03371 -0.01738 -0.00015
H36 -0.03899 -0.06983 -0.09899
H37 0.00029 0.00028 -0.00086
H38 -0.00008 0.00024 0.00017
H39 0.00002 0.00009 0.00039
H40 0.00153 -0.00022 -0.00046
H41 -0.00008 0.00000 0.00054
H42 -0.00072 -0.00024 0.00080
Sc1 -0.00076 0.01145 -0.00073
Sc2 0.00339 0.00868 0.01677
Sc3 -0.00176 0.00025 -0.00027
Sc4 -0.20140 0.00431 0.00872
Sc5 0.00110 -0.00847 0.00222
Sc6 0.00533 -0.00999 0.00253
Sc7 0.00081 -0.00441 -0.00735
Sc8 0.00151 0.00016 -0.00043
Sc9 0.05930 -0.00041 -0.00415
Sc10 0.00056 0.00879 -0.00464
Sb1 0.00674 -0.00610 -0.00773
Sb2 -0.00063 -0.00011 -0.00053
Sb3 0.00994 0.00397 0.00802
Sb4 0.00010 -0.00047 0.00041

Sc4 moved by -0.01499 -0.00001 0.00040
H1 -0.00046 -0.00037 0.00116
H2 -0.00784 0.00119 0.00026
H3 0.00004 -0.00048 -0.00022
H4 -0.00010 0.00028 0.00071
H5 -0.00073 0.00000 0.00018
H6 0.00476 0.00660 0.00631
H7 -0.01853 -0.01016 -0.00107
H8 -0.00043 0.00176 -0.00846
H9 -0.00037 -0.00038 -0.00010
H10 -0.00420 0.00229 -0.00087
H11 0.00072 -0.00100 0.00149
H12 0.00086 -0.00045 -0.00057
H13 0.00037 -0.00216 0.00823
H14 -0.00995 -0.00013 -0.00093
H15 -0.00434 -0.00657 -0.00677
H16 0.00404 -0.00154 0.00039
H17 -0.00158 0.00107 0.00000
H18 -0.00047 0.00112 -0.00104
H19 0.00118 -0.00039 -0.00108
H20 0.00008 -0.00041 0.00014
H21 0.00005 0.00007 0.00052
H22 -0.00059 0.00093 -0.00179
H23 -0.00047 -0.00046 -0.00066
H24 -0.00657 0.00081 -0.00201
H25 0.00095 0.00057 0.00062
H26 -0.00011 0.00017 -0.00032
H27 0.03913 0.06911 0.09878
H28 -0.01343 0.00106 0.00292
H29 0.00000 -0.00202 0.00950
H30 0.00023 -0.00031 -0.00014
H31 0.00036 -0.00046 -0.00035
H32 0.00003 -0.00029 -0.00054
H33 -0.02133 -0.00399 0.00904
H34 0.00020 0.00171 -0.00993
H35 -0.03177 0.01580 -0.00019
H36 -0.03933 -0.06998 -0.09935
H37 -0.00008 -0.00008 -0.00044
H38 0.00002 -0.00032 -0.00013
H39 0.00003 0.00007 0.00036
H40 -0.00137 -0.00028 0.00005
H41 0.00000 0.00000 -0.00037
H42 -0.00092 -0.00028 0.00077
Sc1 0.00061 -0.00873 0.00727
Sc2 -0.00412 -0.00850 -0.01735
Sc3 0.00152 0.00020 0.00022
Sc4 0.19998 -0.00226 -0.00686
Sc5 -0.00187 0.00906 -0.00215
Sc6 -0.00528 0.01096 -0.00348
Sc7 -0.00063 0.00438 0.00754
Sc8 -0.00128 -0.00001 0.00051
Sc9 -0.05895 -0.00015 0.00366
Sc10 -0.00085 -0.00854 0.00498
Sb1 -0.00733 0.00523 0.00860
Sb2 0.00025 0.00021 0.00081
Sb3 -0.00974 -0.00429 -0.00738
Sb4 -0.00036 0.00034 -0.00051

Sc4 moved by 0.00352 0.01458 -0.00020
H1 -0.00038 -0.00034 0.00056
H2 0.00173 0.01258 -0.00368
H3 -0.00113 0.00192 -0.00036
H4 -0.00007 0.00016 0.00075
H5 -0.00053 0.00055 -0.00143
H6 0.00503 0.00685 0.00656
H7 0.01244 0.01498 -0.00016
H8 -0.00041 0.00174 -0.00851
H9 0.00022 -0.00011 0.00193
H10 -0.00296 0.00161 -0.00071
H11 0.00059 -0.00081 0.00132
H12 0.00068 -0.00016 -0.00216
H13 0.00035 -0.00216 0.00830
H14 0.00391 0.00254 -0.00489
H15 -0.00452 -0.00682 -0.00696
H16 0.00274 -0.00135 -0.00094
H17 0.00066 -0.00290 0.00110
H18 -0.00031 0.00094 -0.00086
H19 -0.00049 0.00053 -0.00114
H20 0.00012 0.00016 0.00008
H21 -0.00001 0.00007 0.00059
H22 0.00016 -0.00050 0.00094
H23 0.00053 0.00064 -0.00154
H24 -0.00030 0.00853 -0.00073
H25 0.00088 0.00050 0.00072
H26 0.00041 0.00059 -0.00085
H27 0.03895 0.06915 0.09871
H28 0.00332 0.01293 0.01578
H29 0.00002 -0.00202 0.00950
H30 0.00026 0.00061 0.00013
H31 0.00017 -0.00021 -0.00015
H32 0.00004 -0.00031 -0.00053
H33 0.01164 0.01190 -0.00724
H34 0.00018 0.00169 -0.00994
H35 -0.01060 0.01665 -0.00173
H36 -0.03913 -0.07005 -0.09927
H37 0.00011 -0.00021 -0.00066
H38 -0.00019 -0.00050 -0.00009
H39 0.00002 0.00009 0.00033
H40 -0.00072 -0.00410 -0.00291
H41 -0.00002 0.00060 -0.00004
H42 -0.00078 -0.00023 0.00088
Sc1 0.01116 0.02632 0.00662
Sc2 0.00752 0.00424 0.01422
Sc3 -0.00039 -0.00106 -0.00198
Sc4 -0.04419 -0.14020 -0.02300
Sc5 -0.01000 0.00432 -0.00408
Sc6 -0.01065 0.01581 0.00093
Sc7 -0.00366 -0.00212 0.00179
Sc8 0.00023 -0.00051 -0.00080
Sc9 0.01374 -0.00954 0.00127
Sc10 0.01045 0.01105 -0.00512
Sb1 -0.00713 0.00777 0.00850
Sb2 0.00011 -0.00080 0.00021
Sb3 0.01058 0.01011 0.01088
Sb4 -0.00036 -0.00113 -0.00015

Sc4 moved by -0.00352 -0.01458 0.00020
H1 -0.00025 0.00013 -0.00063
H2 -0.00196 -0.01065 0.00315
H3 0.00086 -0.00187 0.00027
H4 -0.00010 0.00026 0.00075
H5 0.00019 -0.00057 0.00177
H6 0.00479 0.00651 0.00630
H7 -0.01356 -0.01573 -0.00003
H8 -0.00040 0.00174 -0.00843
H9 0.00007 -0.00014 -0.00199
H10 -0.00400 0.00180 -0.00123
H11 0.00070 -0.00111 0.00152
H12 -0.00010 -0.00014 0.00218
H13 0.00033 -0.00214 0.00822
H14 -0.00217 -0.00342 0.00388
H15 -0.00436 -0.00647 -0.00676
H16 0.00456 -0.00149 0.00103
H17 -0.00101 0.00282 -0.00200
H18 -0.00044 0.00120 -0.00110
H19 -0.00075 -0.00023 -0.00112
H20 0.00008 -0.00052 -0.00031
H21 -0.00003 0.00006 0.00049
H22 -0.00058 0.00069 -0.00110
H23 -0.00084 -0.00071 0.00148
H24 0.00053 -0.00866 0.00091
H25 0.00099 0.00060 0.00063
H26 -0.00038 -0.00073 0.00090
H27 0.03901 0.06894 0.09847
H28 -0.00364 -0.01319 -0.01649
H29 0.00003 -0.00202 0.00944
H30 0.00017 -0.00058 -0.00023
H31 0.00044 -0.00086 -0.00050
H32 0.00004 -0.00027 -0.00058
H33 -0.01101 -0.01144 0.00681
H34 0.00017 0.00171 -0.00991
H35 0.01058 -0.01665 0.00137
H36 -0.03919 -0.06976 -0.09907
H37 0.00011 0.00040 -0.00064
H38 0.00014 0.00040 0.00013
H39 0.00003 0.00007 0.00042
H40 0.00089 0.00390 0.00252
H41 -0.00006 -0.00060 0.00021
H42 -0.00086 -0.00030 0.00069
Sc1 -0.01161 -0.02364 0.00001
Sc2 -0.00818 -0.00398 -0.01471
Sc3 0.00014 0.00150 0.00192
Sc4 0.04501 0.13994 0.02377
Sc5 0.00921 -0.00369 0.00415
Sc6 0.01084 -0.01487 -0.00170
Sc7 0.00377 0.00213 -0.00150
Sc8 0.00002 0.00066 0.00091
Sc9 -0.01353 0.00894 -0.00164
Sc10 -0.01066 -0.01069 0.00528
Sb1 0.00681 -0.00881 -0.00796
Sb2 -0.00048 0.00089 0.00006
Sb3 -0.01044 -0.01032 -0.01006
Sb4 0.00009 0.00100 0.00005

Sc4 moved by -0.00011 0.00222 0.01483
H1 -0.00010 0.00065 0.00094
H2 -0.00040 0.00250 0.00626
H3 -0.00057 0.00061 0.00314
H4 -0.00007 0.00021 0.00069
H5 0.00000 0.00055 0.00039
H6 0.00498 0.00678 0.00642
H7 0.00112 0.00364 0.00991
H8 -0.00041 0.00171 -0.00846
H9 0.00020 0.00082 -0.00020
H10 -0.00410 0.00191 -0.00068
H11 0.00061 -0.00097 0.00133
H12 0.00010 0.00080 0.00327
H13 0.00035 -0.00212 0.00825
H14 0.00052 -0.00487 0.01019
H15 -0.00445 -0.00666 -0.00680
H16 0.00470 -0.00199 0.00082
H17 -0.00008 0.00028 0.00190
H18 -0.00034 0.00110 -0.00089
H19 -0.00064 -0.00147 0.00098
H20 0.00005 -0.00019 -0.00011
H21 -0.00003 0.00002 0.00054
H22 -0.00042 0.00101 0.00114
H23 -0.00016 0.00141 0.00439
H24 0.00140 -0.00031 0.01034
H25 0.00091 0.00055 0.00063
H26 0.00035 0.00081 -0.00034
H27 0.03894 0.06913 0.09865
H28 -0.00161 0.01861 0.03397
H29 0.00001 -0.00200 0.00945
H30 0.00028 0.00032 0.00067
H31 0.00034 -0.00053 -0.00013
H32 0.00002 -0.00025 -0.00054
H33 -0.00979 -0.00397 0.01640
H34 0.00018 0.00166 -0.00990
H35 -0.00311 0.00229 0.00664
H36 -0.03911 -0.06996 -0.09923
H37 0.00002 -0.00028 -0.00046
H38 0.00060 -0.00014 0.00168
H39 0.00004 0.00006 0.00037
H40 0.00067 -0.00002 0.00359
H41 -0.00010 0.00036 -0.00005
H42 -0.00079 -0.00027 0.00076
Sc1 -0.00457 0.00060 -0.00580
Sc2 0.01330 0.00871 0.01240
Sc3 0.00001 0.00014 -0.00019
Sc4 0.00559 -0.04765 -0.16139
Sc5 0.00292 -0.00560 -0.00164
Sc6 0.00395 -0.00250 -0.00527
Sc7 -0.00719 0.00225 0.00674
Sc8 -0.00023 -0.00003 -0.00010
Sc9 0.00126 0.00007 -0.01047
Sc10 -0.00431 -0.00447 -0.00088
Sb1 -0.01700 0.01388 0.02518
Sb2 0.00027 -0.00020 0.00007
Sb3 0.01626 0.01371 0.02622
Sb4 -0.00037 -0.00071 -0.00083

Sc4 moved by 0.00011 -0.00222 -0.01483
H1 -0.00054 -0.00087 -0.00104
H2 0.00014 -0.00269 -0.00613
H3 0.00032 -0.00055 -0.00321
H4 -0.00011 0.00022 0.00081
H5 -0.00036 -0.00057 -0.00006
H6 0.00485 0.00658 0.00644
H7 -0.00097 -0.00362 -0.00993
H8 -0.00039 0.00177 -0.00848
H9 0.00007 -0.00110 0.00013
H10 -0.00285 0.00149 -0.00125
H11 0.00068 -0.00095 0.00152
H12 0.00050 -0.00112 -0.00321
H13 0.00033 -0.00217 0.00827
H14 0.00129 0.00474 -0.01174
H15 -0.00443 -0.00663 -0.00692
H16 0.00261 -0.00087 -0.00073
H17 -0.00026 -0.00039 -0.00277
H18 -0.00041 0.00104 -0.00107
H19 -0.00056 0.00176 -0.00323
H20 0.00015 -0.00017 -0.00012
H21 -0.00001 0.00012 0.00054
H22 0.00001 -0.00082 -0.00134
H23 -0.00017 -0.00154 -0.00436
H24 -0.00173 0.00033 -0.01059
H25 0.00096 0.00054 0.00072
H26 -0.00031 -0.00094 0.00039
H27 0.03902 0.06895 0.09852
H28 0.00141 -0.02063 -0.03669
H29 0.00003 -0.00204 0.00948
H30 0.00014 -0.00029 -0.00076
H31 0.00027 -0.00054 -0.00050
H32 0.00005 -0.00032 -0.00056
H33 0.01074 0.00447 -0.01691
H34 0.00017 0.00174 -0.00995
H35 0.00272 -0.00219 -0.00695
H36 -0.03922 -0.06985 -0.09911
H37 0.00020 0.00046 -0.00084
H38 -0.00065 0.00003 -0.00162
H39 0.00001 0.00010 0.00038
H40 -0.00051 -0.00045 -0.00396
H41 0.00002 -0.00035 0.00022
H42 -0.00085 -0.00026 0.00080
Sc1 0.00448 0.00228 0.01221
Sc2 -0.01418 -0.00868 -0.01304
Sc3 -0.00025 0.00027 0.00017
Sc4 -0.00515 0.04891 0.16379
Sc5 -0.00364 0.00610 0.00174
Sc6 -0.00398 0.00372 0.00432
Sc7 0.00738 -0.00233 -0.00662
Sc8 0.00047 0.00017 0.00018
Sc9 -0.00119 -0.00068 0.00984
Sc10 0.00399 0.00468 0.00122
Sb1 0.01605 -0.01424 -0.02381
Sb2 -0.00065 0.00029 0.00021
Sb3 -0.01577 -0.01350 -0.02510
Sb4 0.00010 0.00056 0.00071

Sc5 moved by 0.01499 0.00001 -0.00040
H1 0.00578 -0.00075 0.00055
H2 0.00493 -0.00098 0.00025
H3 0.00139 0.00048 -0.00013
H4 -0.00032 0.00038 0.00072
H5 -0.00033 0.00023 -0.00043
H6 0.00493 0.00669 0.00642
H7 0.00110 -0.00116 -0.00080
H8 -0.00045 0.00177 -0.00847
H9 0.04158 -0.01347 -0.01593
H10 -0.00373 0.00179 -0.00081
H11 0.00063 -0.00097 0.00143
H12 0.01140 -0.00133 -0.00187
H13 0.00040 -0.00220 0.00828
H14 0.00035 0.00099 -0.00135
H15 -0.00445 -0.00664 -0.00684
H16 0.00385 -0.00151 0.00033
H17 0.01222 0.00524 -0.00016
H18 -0.00036 0.00107 -0.00098
H19 0.00036 -0.00031 -0.00072
H20 0.00080 -0.00019 -0.00015
H21 0.00001 0.00039 0.00021
H22 -0.00323 0.00048 0.00021
H23 0.00891 0.00080 0.00059
H24 0.01050 0.00033 -0.00103
H25 0.00059 0.00034 0.00085
H26 0.00182 0.00018 0.00068
H27 0.03896 0.06903 0.09856
H28 -0.00144 0.00068 0.00032
H29 0.00001 -0.00206 0.00950
H30 0.04060 0.01135 0.01591
H31 0.00031 -0.00056 -0.00034
H32 0.00003 -0.00029 -0.00056
H33 -0.00094 0.00014 0.00014
H34 0.00020 0.00172 -0.00991
H35 -0.00024 0.00053 0.00004
H36 -0.03915 -0.06991 -0.09918
H37 0.00010 0.00014 -0.00068
H38 0.01181 -0.00287 -0.00161
H39 0.00001 0.00009 0.00038
H40 -0.00187 -0.00017 -0.00075
H41 -0.00063 0.00024 -0.00038
H42 -0.00063 -0.00045 0.00120
Sc1 0.00377 0.00972 0.02176
Sc2 0.00085 0.00785 -0.00542
Sc3 0.00281 -0.00465 -0.01028
Sc4 0.00173 -0.01000 0.00490
Sc5 -0.23965 0.00019 0.00009
Sc6 0.00259 -0.00693 -0.01298
Sc7 0.00067 -0.00810 0.00544
Sc8 0.00274 0.00517 0.00877
Sc9 -0.00080 0.00904 -0.00313
Sc10 0.07014 0.00019 -0.00306
Sb1 0.00106 -0.00034 -0.00086
Sb2 0.00720 -0.00175 0.00274
Sb3 -0.00066 0.00012 -0.00116
Sb4 0.00180 0.00026 -0.00032

Sc5 moved by -0.01499 -0.00001 0.00040
H1 -0.00641 0.00080 -0.00034
H2 -0.00421 0.00076 0.00037
H3 -0.00165 -0.00043 0.00002
H4 0.00014 0.00005 0.00077
H5 -0.00004 -0.00027 0.00075
H6 0.00489 0.00667 0.00644
H7 -0.00092 0.00120 0.00084
H8 -0.00035 0.00171 -0.00847
H9 -0.03860 0.01217 0.01433
H10 -0.00323 0.00162 -0.00113
H11 0.00066 -0.00095 0.00142
H12 -0.01084 0.00079 0.00145
H13 0.00028 -0.00210 0.00824
H14 0.00148 -0.00067 -0.00034
H15 -0.00442 -0.00665 -0.00688
H16 0.00346 -0.00134 -0.00024
H17 -0.01124 -0.00456 -0.00054
H18 -0.00040 0.00108 -0.00099
H19 -0.00159 0.00062 -0.00157
H20 -0.00060 -0.00016 -0.00005
H21 -0.00005 -0.00026 0.00087
H22 0.00284 -0.00036 -0.00043
H23 -0.01030 -0.00115 0.00009
H24 -0.01031 -0.00027 0.00110
H25 0.00128 0.00076 0.00049
H26 -0.00177 -0.00034 -0.00063
H27 0.03900 0.06906 0.09862
H28 0.00112 -0.00075 -0.00022
H29 0.00004 -0.00198 0.00944
H30 -0.04293 -0.01215 -0.01763
H31 0.00030 -0.00051 -0.00031
H32 0.00004 -0.00028 -0.00055
H33 0.00114 0.00010 -0.00024
H34 0.00016 0.00167 -0.00994
H35 -0.00001 -0.00049 -0.00046
H36 -0.03918 -0.06990 -0.09916
H37 0.00012 0.00006 -0.00063
H38 -0.01331 0.00360 0.00162
H39 0.00004 0.00007 0.00037
H40 0.00207 -0.00029 0.00040
H41 0.00055 -0.00025 0.00053
H42 -0.00101 -0.00008 0.00037
Sc1 -0.00372 -0.00686 -0.01501
Sc2 -0.00141 -0.00752 0.00516
Sc3 -0.00288 0.00504 0.01014
Sc4 -0.00138 0.01014 -0.00485
Sc5 0.23941 0.00086 0.00163
Sc6 -0.00271 0.00805 0.01221
Sc7 -0.00056 0.00819 -0.00513
Sc8 -0.00270 -0.00503 -0.00873
Sc9 0.00090 -0.00957 0.00285
Sc10 -0.07065 -0.00008 0.00337
Sb1 -0.00134 -0.00071 0.00129
Sb2 -0.00758 0.00184 -0.00243
Sb3 0.00053 -0.00060 0.00152
Sb4 -0.00209 -0.00039 0.00018

Sc5 moved by 0.00352 0.01458 -0.00020
H1 0.00052 0.00453 -0.00065
H2 -0.00215 0.01013 -0.00157
H3 -0.00045 -0.00556 -0.00227
H4 0.00023 0.00030 0.00108
H5 0.00066 -0.00030 0.00123
H6 0.00493 0.00670 0.00643
H7 0.00083 -0.00307 0.00190
H8 -0.00040 0.00181 -0.00846
H9 -0.00356 0.00772 0.00416
H10 -0.00340 0.00158 -0.00091
H11 0.00063 -0.00096 0.00137
H12 0.00255 0.01519 0.01824
H13 0.00034 -0.00222 0.00828
H14 0.00134 -0.00145 -0.00044
H15 -0.00446 -0.00666 -0.00687
H16 0.00370 -0.00130 -0.00003
H17 0.01115 0.01548 -0.00034
H18 -0.00036 0.00107 -0.00095
H19 -0.00103 -0.00173 -0.00185
H20 0.00021 0.00051 -0.00286
H21 -0.00035 0.00030 0.00042
H22 -0.00020 0.00069 0.00137
H23 0.00542 0.01053 -0.00186
H24 0.00196 0.02529 -0.00578
H25 0.00054 0.00053 0.00102
H26 -0.00027 -0.00065 0.00181
H27 0.03893 0.06903 0.09851
H28 0.00030 -0.00143 -0.00008
H29 0.00003 -0.00215 0.00945
H30 0.02289 0.01153 0.01063
H31 0.00026 -0.00059 -0.00038
H32 0.00004 -0.00025 -0.00059
H33 0.00023 -0.00002 -0.00030
H34 0.00017 0.00181 -0.00989
H35 -0.00031 -0.00152 0.00018
H36 -0.03911 -0.06988 -0.09911
H37 0.00010 0.00017 -0.00067
H38 -0.00785 0.01602 -0.00045
H39 0.00002 0.00007 0.00044
H40 -0.00052 0.00100 -0.00067
H41 -0.00047 -0.00050 0.00102
H42 -0.00043 -0.00008 0.00078
Sc1 0.00927 0.00672 0.01865
Sc2 0.00638 0.02632 -0.00244
Sc3 -0.00612 -0.00128 0.00368
Sc4 -0.00818 0.00373 -0.00553
Sc5 -0.05758 -0.16283 -0.02945
Sc6 -0.00601 -0.00007 0.00399
Sc7 -0.00421 0.00718 -0.00384
Sc8 0.00800 0.00044 0.00663
Sc9 0.00869 0.00915 -0.00637
Sc10 0.01547 -0.00563 -0.00341
Sb1 -0.00005 0.00097 0.00144
Sb2 0.00121 0.00983 -0.00546
Sb3 -0.00018 0.00147 -0.00028
Sb4 0.00063 0.00232 0.00104

Sc5 moved by -0.00352 -0.01458 0.00020
H1 -0.00118 -0.00532 0.00016
H2 0.00187 -0.01014 0.00162
H3 0.00019 0.00533 0.00211
H4 -0.00040 0.00013 0.00042
H5 -0.00101 0.00024 -0.00090
H6 0.00489 0.00666 0.00643
H7 -0.00064 0.00309 -0.00181
H8 -0.00040 0.00167 -0.00848
H9 0.00358 -0.00784 -0.00422
H10 -0.00356 0.00183 -0.00102
H11 0.00066 -0.00096 0.00148
H12 -0.00195 -0.01513 -0.01724
H13 0.00034 -0.00208 0.00824
H14 0.00051 0.00176 -0.00125
H15 -0.00442 -0.00663 -0.00685
H16 0.00360 -0.00156 0.00012
H17 -0.01016 -0.01472 -0.00035
H18 -0.00040 0.00107 -0.00101
H19 -0.00020 0.00207 -0.00041
H20 -0.00001 -0.00087 0.00265
H21 0.00031 -0.00016 0.00066
H22 -0.00023 -0.00057 -0.00158
H23 -0.00591 -0.01080 0.00199
H24 -0.00178 -0.02788 0.00675
H25 0.00133 0.00057 0.00032
H26 0.00029 0.00050 -0.00175
H27 0.03902 0.06905 0.09866
H28 -0.00063 0.00137 0.00018
H29 0.00002 -0.00189 0.00949
H30 -0.02312 -0.01145 -0.01125
H31 0.00035 -0.00049 -0.00026
H32 0.00003 -0.00032 -0.00051
H33 -0.00002 0.00025 0.00017
H34 0.00018 0.00159 -0.00996
H35 0.00005 0.00156 -0.00060
H36 -0.03922 -0.06992 -0.09923
H37 0.00012 0.00003 -0.00064
H38 0.00734 -0.01597 0.00050
H39 0.00003 0.00009 0.00032
H40 0.00071 -0.00149 0.00026
H41 0.00039 0.00050 -0.00087
H42 -0.00121 -0.00045 0.00078
Sc1 -0.00935 -0.00385 -0.01190
Sc2 -0.00662 -0.02599 0.00197
Sc3 0.00594 0.00172 -0.00362
Sc4 0.00852 -0.00364 0.00560
Sc5 0.05692 0.16511 0.02820
Sc6 0.00602 0.00116 -0.00489
Sc7 0.00417 -0.00692 0.00401
Sc8 -0.00790 -0.00030 -0.00656
Sc9 -0.00858 -0.00983 0.00630
Sc10 -0.01585 0.00583 0.00380
Sb1 -0.00024 -0.00203 -0.00100
Sb2 -0.00153 -0.00957 0.00553
Sb3 0.00001 -0.00197 0.00061
Sb4 -0.00091 -0.00241 -0.00116

Sc5 moved by -0.00011 0.00222 0.01483
H1 -0.00040 -0.00163 0.00281
H2 0.00375 0.00026 0.01269
H3 0.00008 0.00068 0.00513
H4 0.00016 0.00019 0.00106
H5 0.00043 -0.00223 0.00255
H6 0.00497 0.00679 0.00652
H7 0.00033 0.00080 0.00390
H8 -0.00034 0.00173 -0.00831
H9 -0.02057 0.01147 0.02096
H10 -0.00332 0.00166 -0.00099
H11 0.00066 -0.00090 0.00135
H12 -0.00002 0.02665 0.03923
H13 0.00030 -0.00217 0.00815
H14 0.00132 -0.00169 -0.00011
H15 -0.00449 -0.00674 -0.00694
H16 0.00367 -0.00133 -0.00017
H17 -0.00095 -0.00048 0.00996
H18 -0.00038 0.00099 -0.00090
H19 -0.00128 -0.00211 -0.00199
H20 0.00017 0.00001 -0.00239
H21 -0.00050 0.00017 0.00038
H22 -0.00019 -0.00080 0.00370
H23 -0.00478 0.00011 0.01295
H24 -0.00062 -0.00235 0.01037
H25 0.00061 0.00054 0.00098
H26 -0.00114 -0.00231 0.00369
H27 0.03910 0.06924 0.09884
H28 -0.00043 0.00085 0.00401
H29 0.00006 -0.00209 0.00932
H30 0.02297 0.01054 0.02187
H31 0.00030 -0.00039 -0.00036
H32 0.00001 -0.00025 -0.00064
H33 0.00083 -0.00006 0.00288
H34 0.00012 0.00172 -0.00980
H35 -0.00009 -0.00056 0.00102
H36 -0.03926 -0.07006 -0.09942
H37 0.00007 -0.00011 -0.00066
H38 -0.00045 -0.00113 0.01153
H39 0.00005 0.00012 0.00044
H40 0.00032 0.00005 0.00363
H41 -0.00016 -0.00096 0.00059
H42 -0.00037 -0.00012 0.00057
Sc1 0.01455 0.01062 0.01341
Sc2 -0.00278 0.00654 -0.01671
Sc3 -0.01262 0.00432 0.01147
Sc4 0.00096 -0.00363 -0.00206
Sc5 -0.00430 -0.05582 -0.18640
Sc6 -0.01103 0.00803 0.00909
Sc7 0.00328 0.00137 -0.00934
Sc8 0.01366 0.00264 0.01101
Sc9 -0.00086 -0.00417 -0.00136
Sc10 -0.00237 -0.00427 -0.01877
Sb1 -0.00067 0.00059 -0.00143
Sb2 0.00219 -0.00263 0.01702
Sb3 0.00080 0.00089 0.00192
Sb4 -0.00137 0.00137 0.00371

Sc5 moved by 0.00011 -0.00222 -0.01483
H1 -0.00025 0.00081 -0.00361
H2 -0.00345 -0.00040 -0.01224
H3 -0.00034 -0.00062 -0.00520
H4 -0.00033 0.00024 0.00043
H5 -0.00080 0.00222 -0.00222
H6 0.00485 0.00657 0.00634
H7 -0.00014 -0.00075 -0.00383
H8 -0.00047 0.00175 -0.00863
H9 0.02156 -0.01203 -0.02128
H10 -0.00365 0.00175 -0.00094
H11 0.00063 -0.00102 0.00150
H12 0.00055 -0.02481 -0.03628
H13 0.00037 -0.00213 0.00837
H14 0.00051 0.00199 -0.00157
H15 -0.00439 -0.00656 -0.00678
H16 0.00364 -0.00153 0.00027
H17 0.00058 0.00039 -0.01072
H18 -0.00038 0.00115 -0.00106
H19 0.00005 0.00246 -0.00025
H20 0.00002 -0.00040 0.00213
H21 0.00046 -0.00003 0.00070
H22 -0.00020 0.00097 -0.00388
H23 0.00384 -0.00032 -0.01244
H24 0.00079 0.00237 -0.01042
H25 0.00125 0.00056 0.00036
H26 0.00118 0.00214 -0.00365
H27 0.03886 0.06885 0.09833
H28 0.00012 -0.00090 -0.00390
H29 -0.00001 -0.00195 0.00961
H30 -0.02319 -0.01075 -0.02209
H31 0.00031 -0.00068 -0.00028
H32 0.00006 -0.00033 -0.00047
H33 -0.00063 0.00034 -0.00299
H34 0.00023 0.00167 -0.01005
H35 -0.00017 0.00061 -0.00144
H36 -0.03907 -0.06975 -0.09892
H37 0.00015 0.00029 -0.00064
H38 0.00042 0.00103 -0.01144
H39 0.00000 0.00004 0.00032
H40 -0.00015 -0.00054 -0.00401
H41 0.00009 0.00097 -0.00043
H42 -0.00128 -0.00041 0.00099
Sc1 -0.01443 -0.00751 -0.00666
Sc2 0.00218 -0.00638 0.01645
Sc3 0.01264 -0.00409 -0.01186
Sc4 -0.00065 0.00381 0.00199
Sc5 0.00360 0.05500 0.18495
Sc6 0.01091 -0.00674 -0.00981
Sc7 -0.00313 -0.00146 0.00971
Sc8 -0.01371 -0.00271 -0.01132
Sc9 0.00099 0.00358 0.00103
Sc10 0.00200 0.00449 0.01924
Sb1 0.00041 -0.00160 0.00176
Sb2 -0.00259 0.00321 -0.01785
Sb3 -0.00097 -0.00139 -0.00151
Sb4 0.00114 -0.00149 -0.00384

Sc6 moved by 0.01499 0.00001 -0.00040
H1 -0.00048 0.00075 0.00070
H2 -0.00029 0.00084 -0.00016
H3 0.00036 0.00001 0.00097
H4 -0.00011 0.00023 0.00075
H5 -0.00029 -0.00010 -0.00001
H6 0.00481 0.00662 0.00631
H7 -0.00067 0.00022 0.00023
H8 -0.00042 0.00175 -0.00846
H9 -0.00070 -0.00011 -0.00012
H10 -0.00019 0.00317 0.00599
H11 0.00077 -0.00104 0.00154
H12 0.03086 -0.00080 -0.02228
H13 0.00036 -0.00216 0.00824
H14 0.00940 -0.00052 -0.00399
H15 -0.00438 -0.00660 -0.00677
H16 0.00707 -0.00392 -0.00646
H17 -0.00318 0.00021 -0.00042
H18 -0.00052 0.00116 -0.00107
H19 0.00753 -0.00046 0.00146
H20 0.00005 -0.00018 -0.00002
H21 0.00000 0.00006 0.00055
H22 -0.00036 -0.00113 -0.00065
H23 0.00785 -0.00122 -0.00029
H24 0.00011 0.00025 -0.00052
H25 0.00098 0.00057 0.00066
H26 0.00021 -0.00001 0.00015
H27 0.03909 0.06912 0.09872
H28 0.00020 -0.00006 -0.00106
H29 0.00000 -0.00201 0.00950
H30 0.00094 -0.00001 -0.00009
H31 0.00022 -0.00033 -0.00044
H32 0.00003 -0.00028 -0.00055
H33 0.00208 -0.00015 0.00056
H34 0.00020 0.00170 -0.00994
H35 0.01129 -0.00003 -0.00108
H36 -0.03926 -0.06996 -0.09929
H37 0.00030 -0.00015 -0.00052
H38 0.00279 -0.00008 -0.00003
H39 0.00004 0.00007 0.00038
H40 0.03030 0.00048 0.01902
H41 -0.00005 -0.00001 -0.00005
H42 -0.00085 -0.00029 0.00077
Sc1 0.06014 -0.00004 0.00082
Sc2 0.00109 0.00010 -0.00004
Sc3 0.00046 0.00015 -0.00001
Sc4 0.00552 -0.01212 0.00600
Sc5 0.00243 -0.00687 -0.01021
Sc6 -0.18438 0.00531 0.00567
Sc7 -0.00042 0.00040 -0.00007
Sc8 -0.00052 0.00015 0.00008
Sc9 -0.00351 0.01198 -0.00577
Sc10 0.00216 0.00785 0.00981
Sb1 0.00610 0.00141 0.00273
Sb2 -0.00006 -0.00019 0.00020
Sb3 0.00505 -0.00389 -0.00130
Sb4 -0.00012 0.00014 -0.00017

Sc6 moved by -0.01499 -0.00001 0.00040
H1 -0.00016 -0.00098 -0.00077
H2 0.00004 -0.00095 0.00022
H3 -0.00063 0.00003 -0.00104
H4 -0.00006 0.00019 0.00075
H5 -0.00006 0.00005 0.00035
H6 0.00501 0.00674 0.00655
H7 0.00084 -0.00011 -0.00023
H8 -0.00038 0.00173 -0.00848
H9 0.00098 -0.00012 -0.00003
H10 -0.00692 0.00030 -0.00791
H11 0.00052 -0.00088 0.00131
H12 -0.02824 0.00027 0.02063
H13 0.00032 -0.00214 0.00828
H14 -0.00896 0.00163 0.00238
H15 -0.00450 -0.00670 -0.00695
H16 0.00037 0.00109 0.00659
H17 0.00285 -0.00031 -0.00048
H18 -0.00023 0.00098 -0.00089
H19 -0.00753 0.00147 -0.00373
H20 0.00015 -0.00018 -0.00021
H21 -0.00004 0.00008 0.00054
H22 -0.00004 0.00131 0.00048
H23 -0.00818 0.00120 0.00026
H24 0.00008 -0.00033 0.00053
H25 0.00089 0.00052 0.00069
H26 -0.00018 -0.00014 -0.00009
H27 0.03886 0.06897 0.09846
H28 -0.00050 -0.00003 0.00118
H29 0.00005 -0.00202 0.00944
H30 -0.00052 0.00004 0.00001
H31 0.00038 -0.00074 -0.00020
H32 0.00005 -0.00029 -0.00056
H33 -0.00188 0.00041 -0.00068
H34 0.00016 0.00170 -0.00991
H35 -0.01153 -0.00010 0.00084
H36 -0.03907 -0.06985 -0.09905
H37 -0.00008 0.00034 -0.00078
H38 -0.00285 0.00000 0.00010
H39 0.00001 0.00009 0.00037
H40 -0.03230 -0.00122 -0.02099
H41 -0.00003 0.00001 0.00022
H42 -0.00079 -0.00023 0.00079
Sc1 -0.06026 0.00280 0.00536
Sc2 -0.00168 0.00016 -0.00027
Sc3 -0.00070 0.00030 -0.00004
Sc4 -0.00526 0.01248 -0.00602
Sc5 -0.00300 0.00734 0.01030
Sc6 0.18463 -0.00510 -0.00329
Sc7 0.00058 -0.00038 0.00034
Sc8 0.00075 0.00001 0.00000
Sc9 0.00368 -0.01243 0.00544
Sc10 -0.00263 -0.00770 -0.00947
Sb1 -0.00595 -0.00263 -0.00217
Sb2 -0.00031 0.00029 0.00006
Sb3 -0.00558 0.00329 0.00170
Sb4 -0.00015 -0.00026 0.00005

Sc6 moved by 0.00352 0.01458 -0.00020
H1 -0.00038 -0.00034 0.00014
H2 0.00024 -0.00010 0.00113
H3 -0.00046 0.00104 0.00113
H4 -0.00008 0.00021 0.00076
H5 -0.00026 -0.00028 0.00047
H6 0.00483 0.00657 0.00613
H7 -0.00004 0.00001 0.00219
H8 -0.00039 0.00172 -0.00844
H9 -0.00011 -0.00069 -0.00026
H10 0.00012 0.00120 0.00018
H11 0.00067 -0.00122 0.00150
H12 0.00716 0.00517 -0.00234
H13 0.00033 -0.00214 0.00821
H14 -0.00020 0.01153 0.00172
H15 -0.00434 -0.00645 -0.00673
H16 0.00085 0.00226 0.00347
H17 -0.00088 0.00042 -0.00032
H18 -0.00043 0.00130 -0.00112
H19 0.00323 0.00966 0.00212
H20 0.00010 -0.00030 -0.00017
H21 -0.00004 0.00009 0.00052
H22 -0.00021 -0.00097 -0.00014
H23 0.00123 0.00193 -0.00332
H24 0.00139 -0.00108 0.00152
H25 0.00091 0.00055 0.00068
H26 -0.00001 -0.00048 0.00041
H27 0.03900 0.06898 0.09841
H28 0.00040 0.00075 0.00055
H29 0.00003 -0.00201 0.00943
H30 0.00023 0.00058 -0.00177
H31 0.00019 -0.00089 -0.00069
H32 0.00004 -0.00026 -0.00058
H33 -0.00045 -0.00203 0.00234
H34 0.00017 0.00168 -0.00991
H35 0.00200 0.03507 -0.01504
H36 -0.03918 -0.06978 -0.09903
H37 0.00019 0.00071 -0.00056
H38 0.00067 0.00192 0.00012
H39 0.00001 0.00007 0.00042
H40 0.00801 0.00578 0.00771
H41 -0.00005 -0.00012 0.00010
H42 -0.00079 -0.00025 0.00078
Sc1 0.01330 -0.00523 -0.00284
Sc2 0.00014 0.00011 -0.00235
Sc3 -0.00001 0.00040 0.00013
Sc4 -0.00899 0.01505 -0.00443
Sc5 -0.00671 -0.00024 0.00466
Sc6 -0.03806 -0.12996 0.01333
Sc7 -0.00006 0.00013 -0.00315
Sc8 0.00010 0.00069 0.00085
Sc9 0.00907 0.02823 -0.00802
Sc10 0.00798 0.00455 0.00819
Sb1 -0.00459 0.01065 -0.00414
Sb2 -0.00027 -0.00013 0.00020
Sb3 0.00447 0.00590 -0.00439
Sb4 -0.00005 0.00003 0.00017

Sc6 moved by -0.00352 -0.01458 0.00020
H1 -0.00025 0.00010 -0.00022
H2 -0.00051 0.00002 -0.00103
H3 0.00017 -0.00100 -0.00118
H4 -0.00009 0.00022 0.00075
H5 -0.00009 0.00023 -0.00012
H6 0.00499 0.00679 0.00674
H7 0.00024 0.00007 -0.00216
H8 -0.00041 0.00176 -0.00850
H9 0.00038 0.00046 0.00011
H10 -0.00713 0.00223 -0.00208
H11 0.00062 -0.00070 0.00134
H12 -0.00673 -0.00562 0.00251
H13 0.00035 -0.00216 0.00831
H14 0.00188 -0.01106 -0.00350
H15 -0.00454 -0.00685 -0.00700
H16 0.00652 -0.00515 -0.00322
H17 0.00055 -0.00052 -0.00057
H18 -0.00032 0.00084 -0.00084
H19 -0.00357 -0.00857 -0.00441
H20 0.00010 -0.00007 -0.00006
H21 -0.00001 0.00005 0.00056
H22 -0.00020 0.00112 -0.00004
H23 -0.00161 -0.00278 0.00270
H24 -0.00118 0.00096 -0.00149
H25 0.00096 0.00055 0.00067
H26 0.00004 0.00031 -0.00034
H27 0.03895 0.06911 0.09877
H28 -0.00069 -0.00084 -0.00041
H29 0.00001 -0.00202 0.00950
H30 0.00019 -0.00055 0.00164
H31 0.00042 -0.00019 0.00005
H32 0.00003 -0.00031 -0.00053
H33 0.00061 0.00229 -0.00247
H34 0.00019 0.00171 -0.00994
H35 -0.00227 -0.03211 0.01330
H36 -0.03915 -0.07003 -0.09932
H37 0.00003 -0.00051 -0.00076
H38 -0.00073 -0.00198 -0.00011
H39 0.00004 0.00009 0.00034
H40 -0.00790 -0.00632 -0.00824
H41 -0.00003 0.00012 0.00006
H42 -0.00085 -0.00028 0.00078
Sc1 -0.01351 0.00810 0.00926
Sc2 -0.00074 0.00017 0.00199
Sc3 -0.00023 0.00004 -0.00017
Sc4 0.00922 -0.01469 0.00426
Sc5 0.00603 0.00081 -0.00446
Sc6 0.03776 0.12866 -0.01233
Sc7 0.00022 -0.00009 0.00338
Sc8 0.00013 -0.00054 -0.00075
Sc9 -0.00872 -0.02860 0.00735
Sc10 -0.00838 -0.00431 -0.00782
Sb1 0.00467 -0.01201 0.00484
Sb2 -0.00009 0.00023 0.00006
Sb3 -0.00513 -0.00702 0.00511
Sb4 -0.00023 -0.00015 -0.00028

Sc6 moved by -0.00011 0.00222 0.01483
H1 -0.00016 -0.00098 -0.00012
H2 -0.00011 -0.00183 0.00253
H3 -0.00029 0.00062 0.00152
H4 -0.00004 0.00011 0.00079
H5 -0.00046 -0.00013 0.00050
H6 0.00483 0.00656 0.00616
H7 0.00043 -0.00052 0.00355
H8 -0.00037 0.00169 -0.00841
H9 0.00004 -0.00070 -0.00053
H10 0.00527 0.00102 0.01136
H11 0.00065 -0.00140 0.00151
H12 -0.02668 0.00641 0.02823
H13 0.00030 -0.00211 0.00816
H14 0.00041 0.00263 0.01214
H15 -0.00431 -0.00635 -0.00670
H16 -0.00489 0.00645 0.00974
H17 0.00007 0.00048 0.00064
H18 -0.00047 0.00144 -0.00132
H19 0.00014 0.00105 0.01074
H20 0.00017 -0.00037 -0.00053
H21 -0.00010 0.00018 0.00050
H22 -0.00036 -0.00047 0.00020
H23 -0.00040 -0.00564 0.00344
H24 0.00128 -0.00168 0.00211
H25 0.00091 0.00047 0.00067
H26 0.00020 -0.00038 0.00038
H27 0.03901 0.06893 0.09848
H28 -0.00011 0.00061 0.00188
H29 0.00007 -0.00202 0.00938
H30 0.00009 -0.00049 -0.00232
H31 0.00016 -0.00052 0.00003
H32 0.00008 -0.00025 -0.00054
H33 -0.00104 -0.00144 0.00312
H34 0.00014 0.00166 -0.00987
H35 -0.00080 -0.01515 0.00984
H36 -0.03919 -0.06976 -0.09907
H37 0.00015 0.00049 -0.00023
H38 -0.00049 0.00075 -0.01153
H39 -0.00005 0.00009 0.00037
H40 0.02742 0.00713 0.02591
H41 -0.00010 0.00011 -0.00020
H42 -0.00079 -0.00022 0.00074
Sc1 -0.00357 -0.00540 -0.00502
Sc2 -0.00028 -0.00068 -0.00353
Sc3 0.00005 0.00033 0.00066
Sc4 0.00143 0.00345 -0.00575
Sc5 -0.01352 0.00793 0.00934
Sc6 0.00314 -0.00808 -0.12491
Sc7 0.00027 -0.00512 0.00073
Sc8 0.00003 0.00054 0.00145
Sc9 -0.00144 0.00776 -0.01011
Sc10 0.01331 0.00762 0.00684
Sb1 0.00274 -0.00184 0.00889
Sb2 0.00099 -0.00007 -0.00052
Sb3 -0.00249 -0.00268 0.00928
Sb4 -0.00126 -0.00023 -0.00062

Sc6 moved by 0.00011 -0.00222 -0.01483
H1 -0.00048 0.00075 0.00004
H2 -0.00015 0.00175 -0.00246
H3 0.00001 -0.00058 -0.00162
H4 -0.00014 0.00032 0.00071
H5 0.00011 0.00009 -0.00016
H6 0.00500 0.00680 0.00671
H7 -0.00025 0.00059 -0.00353
H8 -0.00043 0.00179 -0.00853
H9 0.00024 0.00047 0.00039
H10 -0.01235 0.00288 -0.01205
H11 0.00064 -0.00053 0.00134
H12 0.02872 -0.00690 -0.02887
H13 0.00038 -0.00218 0.00835
H14 0.00134 -0.00227 -0.01377
H15 -0.00457 -0.00694 -0.00702
H16 0.01237 -0.00894 -0.00841
H17 -0.00040 -0.00059 -0.00154
H18 -0.00029 0.00070 -0.00065
H19 -0.00133 -0.00073 -0.01297
H20 0.00002 0.00001 0.00031
H21 0.00006 -0.00005 0.00058
H22 -0.00004 0.00063 -0.00038
H23 0.00007 0.00494 -0.00427
H24 -0.00108 0.00159 -0.00210
H25 0.00095 0.00063 0.00068
H26 -0.00018 0.00023 -0.00032
H27 0.03894 0.06916 0.09870
H28 -0.00017 -0.00070 -0.00178
H29 -0.00002 -0.00202 0.00956
H30 0.00033 0.00054 0.00217
H31 0.00045 -0.00055 -0.00067
H32 -0.00001 -0.00032 -0.00057
H33 0.00122 0.00171 -0.00324
H34 0.00021 0.00174 -0.00998
H35 0.00055 0.01535 -0.01008
H36 -0.03914 -0.07004 -0.09928
H37 0.00007 -0.00029 -0.00107
H38 0.00045 -0.00085 0.01204
H39 0.00010 0.00007 0.00038
H40 -0.02843 -0.00777 -0.02665
H41 0.00002 -0.00012 0.00037
H42 -0.00085 -0.00031 0.00083
Sc1 0.00341 0.00822 0.01162
Sc2 -0.00032 0.00096 0.00324
Sc3 -0.00030 0.00011 -0.00071
Sc4 -0.00103 -0.00331 0.00582
Sc5 0.01317 -0.00772 -0.00939
Sc6 -0.00342 0.00954 0.12271
Sc7 -0.00011 0.00530 -0.00050
Sc8 0.00022 -0.00038 -0.00136
Sc9 0.00150 -0.00832 0.00985
Sc10 -0.01400 -0.00773 -0.00659
Sb1 -0.00303 0.00082 -0.00834
Sb2 -0.00139 0.00017 0.00078
Sb3 0.00232 0.00214 -0.00891
Sb4 0.00102 0.00012 0.00051

Sc7 moved by 0.01499 0.00001 -0.00040
H1 -0.00176 0.00056 0.00010
H2 -0.00013 0.00034 0.00017
H3 0.01470 0.00034 0.00654
H4 0.00064 -0.00024 0.00077
H5 0.04007 -0.01692 0.01087
H6 0.00492 0.00668 0.00642
H7 -0.00212 0.00012 0.00009
H8 -0.00058 0.00175 -0.00849
H9 0.00076 -0.00110 0.00034
H10 -0.00351 0.00168 -0.00099
H11 0.00066 -0.00096 0.00138
H12 0.00088 0.00003 0.00004
H13 0.00051 -0.00219 0.00829
H14 0.00087 -0.00015 -0.00076
H15 -0.00445 -0.00665 -0.00686
H16 0.00363 -0.00140 0.00004
H17 -0.00121 -0.00018 -0.00049
H18 -0.00038 0.00107 -0.00096
H19 -0.00061 0.00052 -0.00127
H20 -0.00159 0.00052 -0.00028
H21 -0.00058 0.00064 0.00102
H22 0.00733 -0.00049 -0.00011
H23 0.00042 -0.00041 -0.00004
H24 -0.00085 0.00027 0.00003
H25 0.00067 0.00013 0.00027
H26 0.04337 0.01879 -0.01381
H27 0.03897 0.06904 0.09859
H28 0.01320 -0.00031 -0.00736
H29 -0.00013 -0.00203 0.00951
H30 0.00144 0.00112 -0.00073
H31 0.00030 -0.00054 -0.00033
H32 0.00005 -0.00030 -0.00037
H33 0.00446 -0.00018 0.00029
H34 0.00037 0.00173 -0.00998
H35 0.00160 0.00000 -0.00017
H36 -0.03916 -0.06991 -0.09918
H37 0.00010 0.00009 -0.00067
H38 0.00913 0.00010 -0.00037
H39 0.00002 0.00006 0.00019
H40 0.00078 -0.00057 -0.00029
H41 0.01134 -0.00015 0.00033
H42 -0.00074 0.00018 0.00106
Sc1 0.00081 0.00127 0.00315
Sc2 0.05998 0.00037 -0.00149
Sc3 0.00754 -0.01499 0.00494
Sc4 0.00086 -0.00403 -0.00691
Sc5 0.00025 -0.00410 0.00423
Sc6 -0.00050 0.00062 -0.00031
Sc7 -0.22651 0.00012 0.00706
Sc8 -0.00090 0.01315 -0.00534
Sc9 0.00003 0.00357 0.00611
Sc10 0.00093 0.00417 -0.00360
Sb1 -0.00102 -0.00015 0.00031
Sb2 0.00742 -0.00168 -0.00244
Sb3 0.00093 -0.00021 0.00045
Sb4 0.00680 0.00081 0.00101

Sc7 moved by -0.01499 -0.00001 0.00040
H1 0.00114 -0.00068 -0.00018
H2 -0.00012 -0.00042 -0.00006
H3 -0.01375 -0.00007 -0.00575
H4 -0.00080 0.00068 0.00073
H5 -0.04378 0.01834 -0.01138
H6 0.00490 0.00668 0.00644
H7 0.00230 -0.00006 -0.00001
H8 -0.00022 0.00173 -0.00845
H9 -0.00047 0.00088 -0.00048
H10 -0.00346 0.00172 -0.00095
H11 0.00063 -0.00096 0.00147
H12 -0.00029 -0.00035 -0.00001
H13 0.00017 -0.00212 0.00823
H14 0.00097 0.00046 -0.00093
H15 -0.00443 -0.00664 -0.00686
H16 0.00368 -0.00146 0.00006
H17 0.00088 0.00005 -0.00037
H18 -0.00037 0.00107 -0.00100
H19 -0.00062 -0.00021 -0.00100
H20 0.00180 -0.00086 0.00006
H21 0.00054 -0.00051 0.00006
H22 -0.00771 0.00043 -0.00008
H23 -0.00074 0.00030 -0.00002
H24 0.00104 -0.00032 0.00006
H25 0.00120 0.00096 0.00108
H26 -0.04015 -0.01742 0.01279
H27 0.03898 0.06904 0.09859
H28 -0.01474 0.00040 0.00840
H29 0.00018 -0.00200 0.00943
H30 -0.00104 -0.00109 0.00062
H31 0.00031 -0.00054 -0.00031
H32 0.00002 -0.00027 -0.00074
H33 -0.00426 0.00044 -0.00036
H34 -0.00001 0.00167 -0.00987
H35 -0.00186 0.00001 -0.00028
H36 -0.03917 -0.06990 -0.09916
H37 0.00011 0.00010 -0.00064
H38 -0.00919 0.00008 0.00026
H39 0.00003 0.00010 0.00056
H40 -0.00061 0.00009 -0.00010
H41 -0.01141 0.00020 -0.00018
H42 -0.00091 -0.00072 0.00050
Sc1 -0.00094 0.00158 0.00335
Sc2 -0.06050 -0.00001 0.00129
Sc3 -0.00790 0.01543 -0.00507
Sc4 -0.00062 0.00425 0.00692
Sc5 -0.00091 0.00446 -0.00405
Sc6 0.00048 0.00048 -0.00063
Sc7 0.22667 -0.00336 -0.00638
Sc8 0.00122 -0.01297 0.00539
Sc9 0.00018 -0.00407 -0.00643
Sc10 -0.00132 -0.00409 0.00404
Sb1 0.00076 -0.00092 0.00021
Sb2 -0.00733 0.00164 0.00254
Sb3 -0.00109 -0.00027 -0.00011
Sb4 -0.00747 -0.00103 -0.00122

Sc7 moved by 0.00352 0.01458 -0.00020
H1 -0.00043 0.00011 -0.00206
H2 0.00049 -0.00048 0.00022
H3 0.00637 0.00620 0.00444
H4 0.00003 -0.00092 0.00083
H5 -0.00498 0.00973 -0.00354
H6 0.00492 0.00667 0.00645
H7 -0.00046 0.00053 -0.00008
H8 -0.00041 0.00135 -0.00857
H9 0.00066 -0.00236 -0.00262
H10 -0.00355 0.00179 -0.00090
H11 0.00064 -0.00095 0.00146
H12 0.00088 0.00045 -0.00007
H13 0.00036 -0.00179 0.00835
H14 0.00082 0.00017 -0.00081
H15 -0.00445 -0.00663 -0.00687
H16 0.00373 -0.00145 0.00016
H17 -0.00007 0.00031 -0.00065
H18 -0.00037 0.00106 -0.00099
H19 -0.00050 0.00032 -0.00097
H20 -0.00019 0.00123 -0.00020
H21 -0.00066 0.00065 0.00090
H22 0.00122 0.02693 -0.00345
H23 -0.00065 -0.00262 0.00091
H24 0.00018 -0.00006 0.00008
H25 0.00105 -0.00054 0.00066
H26 0.02578 0.02013 -0.01130
H27 0.03896 0.06901 0.09859
H28 0.00037 0.00655 0.00104
H29 0.00001 -0.00185 0.00941
H30 -0.00009 0.00086 -0.00277
H31 0.00030 -0.00053 -0.00033
H32 0.00004 -0.00029 -0.00030
H33 0.00021 -0.00206 -0.00822
H34 0.00020 0.00151 -0.00985
H35 0.00033 0.00098 -0.00015
H36 -0.03915 -0.06987 -0.09918
H37 0.00010 0.00010 -0.00065
H38 0.00132 0.01247 -0.00675
H39 0.00002 0.00003 0.00018
H40 -0.00025 -0.00050 -0.00169
H41 0.00250 -0.00129 0.00563
H42 -0.00043 0.00025 0.00089
Sc1 -0.00018 0.00137 0.00244
Sc2 0.01401 -0.00376 0.00123
Sc3 -0.01762 0.01554 -0.00514
Sc4 -0.00387 -0.00202 0.00070
Sc5 -0.00817 0.00815 0.00115
Sc6 0.00011 0.00056 -0.00554
Sc7 -0.05148 -0.15371 0.02897
Sc8 0.01808 0.02074 -0.00950
Sc9 0.00391 0.00097 0.00254
Sc10 0.00820 0.01912 0.00290
Sb1 -0.00017 -0.00072 0.00060
Sb2 -0.00794 0.01067 0.00633
Sb3 0.00020 -0.00066 -0.00069
Sb4 0.01006 0.00852 0.00680

Sc7 moved by -0.00352 -0.01458 0.00020
H1 -0.00018 -0.00026 0.00202
H2 -0.00073 0.00040 -0.00013
H3 -0.00660 -0.00622 -0.00456
H4 -0.00020 0.00136 0.00067
H5 0.00485 -0.00993 0.00395
H6 0.00490 0.00669 0.00642
H7 0.00064 -0.00045 0.00017
H8 -0.00039 0.00213 -0.00837
H9 -0.00032 0.00209 0.00246
H10 -0.00341 0.00162 -0.00103
H11 0.00065 -0.00097 0.00139
H12 -0.00030 -0.00076 0.00009
H13 0.00032 -0.00252 0.00816
H14 0.00102 0.00013 -0.00087
H15 -0.00443 -0.00666 -0.00685
H16 0.00357 -0.00141 -0.00006
H17 -0.00028 -0.00044 -0.00022
H18 -0.00038 0.00108 -0.00097
H19 -0.00074 -0.00001 -0.00130
H20 0.00040 -0.00158 -0.00003
H21 0.00060 -0.00051 0.00018
H22 -0.00162 -0.02388 0.00272
H23 0.00031 0.00246 -0.00097
H24 0.00002 -0.00002 -0.00003
H25 0.00081 0.00164 0.00069
H26 -0.02446 -0.01982 0.01082
H27 0.03899 0.06907 0.09858
H28 -0.00064 -0.00667 -0.00094
H29 0.00004 -0.00219 0.00953
H30 0.00048 -0.00088 0.00269
H31 0.00031 -0.00055 -0.00031
H32 0.00003 -0.00029 -0.00081
H33 0.00001 0.00237 0.00791
H34 0.00015 0.00189 -0.01000
H35 -0.00058 -0.00092 -0.00027
H36 -0.03918 -0.06994 -0.09916
H37 0.00011 0.00009 -0.00066
H38 -0.00140 -0.01419 0.00786
H39 0.00003 0.00013 0.00058
H40 0.00043 0.00000 0.00131
H41 -0.00250 0.00169 -0.00558
H42 -0.00121 -0.00078 0.00068
Sc1 0.00006 0.00147 0.00409
Sc2 -0.01462 0.00414 -0.00159
Sc3 0.01717 -0.01505 0.00477
Sc4 0.00410 0.00213 -0.00072
Sc5 0.00748 -0.00783 -0.00089
Sc6 -0.00014 0.00053 0.00463
Sc7 0.05005 0.15208 -0.02750
Sc8 -0.01750 -0.02029 0.00927
Sc9 -0.00365 -0.00154 -0.00284
Sc10 -0.00857 -0.01886 -0.00235
Sb1 -0.00010 -0.00035 -0.00008
Sb2 0.00786 -0.01066 -0.00625
Sb3 -0.00037 0.00018 0.00101
Sb4 -0.01090 -0.00898 -0.00730

Sc7 moved by -0.00011 0.00222 0.01483
H1 -0.00021 -0.00002 0.00294
H2 0.00049 -0.00132 0.00150
H3 0.01665 0.00242 0.02140
H4 -0.00021 0.00091 0.00068
H5 0.00724 -0.00625 0.01034
H6 0.00501 0.00677 0.00657
H7 0.00007 0.00020 0.00121
H8 -0.00038 0.00186 -0.00807
H9 -0.00001 0.00121 0.00377
H10 -0.00346 0.00166 -0.00094
H11 0.00061 -0.00090 0.00136
H12 0.00036 0.00019 0.00200
H13 0.00032 -0.00223 0.00812
H14 0.00160 0.00115 -0.00100
H15 -0.00453 -0.00674 -0.00701
H16 0.00364 -0.00150 0.00002
H17 0.00004 0.00006 0.00156
H18 -0.00033 0.00098 -0.00091
H19 -0.00134 0.00133 -0.00132
H20 0.00023 0.00041 -0.00034
H21 0.00031 -0.00037 0.00042
H22 0.00023 0.01077 0.00621
H23 -0.00075 -0.00052 0.00182
H24 -0.00009 -0.00090 0.00201
H25 0.00093 0.00093 0.00054
H26 -0.00940 -0.00808 0.01206
H27 0.03900 0.06914 0.09873
H28 -0.01635 0.00202 0.02338
H29 0.00005 -0.00203 0.00946
H30 0.00057 0.00215 0.00411
H31 0.00028 -0.00051 -0.00030
H32 0.00005 -0.00021 -0.00060
H33 -0.00053 -0.00684 -0.00680
H34 0.00015 0.00166 -0.00981
H35 -0.00023 -0.00029 -0.00346
H36 -0.03917 -0.06998 -0.09931
H37 0.00011 0.00003 -0.00071
H38 -0.00031 -0.00520 0.00971
H39 0.00002 0.00007 0.00046
H40 0.00005 0.00024 0.00218
H41 0.00011 0.00494 0.00799
H42 -0.00111 -0.00059 0.00079
Sc1 -0.00002 0.00007 0.00146
Sc2 -0.00296 0.00204 -0.01632
Sc3 0.00923 -0.01267 0.00193
Sc4 -0.00786 0.00350 0.00659
Sc5 0.00340 -0.00365 -0.00868
Sc6 -0.00014 -0.00278 -0.00016
Sc7 0.00596 0.00327 -0.10165
Sc8 -0.00937 -0.00895 0.00259
Sc9 0.00756 0.00200 0.00591
Sc10 -0.00432 -0.00116 -0.01214
Sb1 -0.00044 -0.00130 0.00048
Sb2 -0.00913 0.01357 0.01019
Sb3 0.00042 -0.00167 -0.00078
Sb4 0.00797 0.01109 0.00982

Sc7 moved by 0.00011 -0.00222 -0.01483
H1 -0.00042 -0.00014 -0.00297
H2 -0.00073 0.00123 -0.00139
H3 -0.01577 -0.00222 -0.02075
H4 0.00004 -0.00048 0.00082
H5 -0.00753 0.00616 -0.00987
H6 0.00481 0.00659 0.00629
H7 0.00011 -0.00013 -0.00110
H8 -0.00043 0.00163 -0.00888
H9 0.00032 -0.00142 -0.00390
H10 -0.00350 0.00174 -0.00099
H11 0.00068 -0.00103 0.00149
H12 0.00021 -0.00050 -0.00194
H13 0.00036 -0.00208 0.00839
H14 0.00027 -0.00083 -0.00070
H15 -0.00435 -0.00656 -0.00671
H16 0.00366 -0.00136 0.00007
H17 -0.00038 -0.00019 -0.00239
H18 -0.00042 0.00116 -0.00105
H19 0.00007 -0.00100 -0.00096
H20 -0.00003 -0.00077 0.00012
H21 -0.00036 0.00051 0.00067
H22 -0.00064 -0.01080 -0.00658
H23 0.00041 0.00035 -0.00184
H24 0.00028 0.00082 -0.00193
H25 0.00094 0.00016 0.00081
H26 0.00950 0.00796 -0.01191
H27 0.03896 0.06895 0.09845
H28 0.01478 -0.00201 -0.02238
H29 0.00000 -0.00201 0.00947
H30 -0.00018 -0.00213 -0.00418
H31 0.00032 -0.00057 -0.00034
H32 0.00002 -0.00037 -0.00051
H33 0.00071 0.00698 0.00661
H34 0.00021 0.00174 -0.01004
H35 -0.00004 0.00027 0.00280
H36 -0.03916 -0.06982 -0.09903
H37 0.00011 0.00017 -0.00060
H38 0.00024 0.00464 -0.00954
H39 0.00003 0.00009 0.00029
H40 0.00013 -0.00073 -0.00255
H41 -0.00020 -0.00430 -0.00876
H42 -0.00053 0.00006 0.00078
Sc1 -0.00011 0.00276 0.00503
Sc2 0.00235 -0.00173 0.01585
Sc3 -0.00944 0.01307 -0.00204
Sc4 0.00784 -0.00323 -0.00644
Sc5 -0.00418 0.00419 0.00878
Sc6 0.00012 0.00376 -0.00080
Sc7 -0.00582 -0.00286 0.10162
Sc8 0.00959 0.00906 -0.00251
Sc9 -0.00710 -0.00243 -0.00611
Sc10 0.00404 0.00156 0.01244
Sb1 0.00017 0.00021 0.00004
Sb2 0.00928 -0.01382 -0.01014
Sb3 -0.00058 0.00118 0.00112
Sb4 -0.00866 -0.01151 -0.01009

Sc8 moved by 0.01499 0.00001 -0.00040
H1 0.02232 -0.00446 0.01014
H2 -0.00038 0.00017 0.00003
H3 0.00072 -0.00001 -0.00022
H4 0.00016 0.00103 -0.00529
H5 -0.00061 0.00121 0.00056
H6 0.00491 0.00666 0.00642
H7 0.00004 0.00029 -0.00048
H8 -0.00058 0.00205 -0.00823
H9 -0.00090 0.00035 -0.00007
H10 -0.00346 0.00170 -0.00097
H11 0.00065 -0.00098 0.00142
H12 0.00003 -0.00048 -0.00095
H13 0.00048 -0.00237 0.00800
H14 0.00079 0.00015 -0.00077
H15 -0.00443 -0.00663 -0.00687
H16 0.00366 -0.00141 0.00004
H17 -0.00150 0.00067 -0.00074
H18 -0.00037 0.00109 -0.00098
H19 -0.00050 0.00013 -0.00125
H20 0.03536 -0.01363 -0.01435
H21 0.00546 -0.00231 0.00633
H22 0.00536 0.00148 -0.00204
H23 0.00052 -0.00025 -0.00012
H24 0.00092 0.00047 -0.00151
H25 0.00426 0.00233 -0.00149
H26 0.01269 -0.00281 0.00182
H27 0.03895 0.06904 0.09858
H28 -0.00035 -0.00001 0.00022
H29 -0.00008 -0.00162 0.00977
H30 0.01057 -0.00068 -0.00003
H31 0.00031 -0.00054 -0.00033
H32 0.00009 -0.00024 -0.00033
H33 0.00064 -0.00038 0.00200
H34 0.00036 0.00132 -0.01009
H35 -0.00006 -0.00019 0.00009
H36 -0.03915 -0.06991 -0.09918
H37 0.00011 0.00011 -0.00065
H38 0.00056 -0.00087 0.00056
H39 0.00001 -0.00001 0.00025
H40 -0.00011 0.00001 0.00090
H41 0.01534 0.00617 0.00517
H42 -0.00293 -0.00166 0.00074
Sc1 0.00025 0.00123 0.00345
Sc2 0.00415 -0.00997 0.00599
Sc3 0.06448 -0.00359 0.00292
Sc4 0.00155 -0.00011 -0.00031
Sc5 0.00255 0.00773 0.01258
Sc6 -0.00065 0.00066 -0.00061
Sc7 -0.00122 0.01862 -0.01226
Sc8 -0.18968 0.01124 0.00421
Sc9 -0.00158 -0.00002 -0.00012
Sc10 0.00138 -0.00780 -0.01169
Sb1 -0.00013 -0.00044 0.00015
Sb2 0.00448 0.00256 -0.00260
Sb3 -0.00008 -0.00022 0.00043
Sb4 0.00466 -0.00488 0.00176

Sc8 moved by -0.01499 -0.00001 0.00040
H1 -0.02101 0.00385 -0.00900
H2 0.00013 -0.00024 0.00008
H3 -0.00098 0.00007 0.00015
H4 -0.00044 -0.00061 0.00681
H5 0.00024 -0.00133 -0.00021
H6 0.00491 0.00670 0.00644
H7 0.00014 -0.00022 0.00053
H8 -0.00022 0.00143 -0.00871
H9 0.00122 -0.00051 0.00002
H10 -0.00350 0.00171 -0.00096
H11 0.00064 -0.00095 0.00143
H12 0.00056 0.00015 0.00097
H13 0.00020 -0.00193 0.00852
H14 0.00105 0.00015 -0.00092
H15 -0.00444 -0.00666 -0.00686
H16 0.00365 -0.00145 0.00005
H17 0.00116 -0.00078 -0.00014
H18 -0.00038 0.00106 -0.00098
H19 -0.00073 0.00018 -0.00103
H20 -0.03276 0.01225 0.01306
H21 -0.00538 0.00241 -0.00528
H22 -0.00672 -0.00152 0.00255
H23 -0.00084 0.00012 0.00007
H24 -0.00075 -0.00055 0.00154
H25 -0.00243 -0.00126 0.00286
H26 -0.01268 0.00304 -0.00196
H27 0.03900 0.06904 0.09860
H28 0.00005 -0.00006 -0.00010
H29 0.00013 -0.00242 0.00916
H30 -0.01011 0.00033 -0.00053
H31 0.00030 -0.00053 -0.00032
H32 -0.00002 -0.00033 -0.00077
H33 -0.00045 0.00065 -0.00212
H34 0.00000 0.00208 -0.00976
H35 -0.00019 0.00023 -0.00051
H36 -0.03917 -0.06989 -0.09917
H37 0.00011 0.00008 -0.00065
H38 -0.00061 0.00077 -0.00055
H39 0.00003 0.00017 0.00050
H40 0.00029 -0.00050 -0.00132
H41 -0.01675 -0.00710 -0.00504
H42 0.00134 0.00117 0.00082
Sc1 -0.00037 0.00158 0.00310
Sc2 -0.00472 0.01025 -0.00632
Sc3 -0.06462 0.00390 -0.00274
Sc4 -0.00124 0.00031 0.00030
Sc5 -0.00310 -0.00723 -0.01228
Sc6 0.00063 0.00043 -0.00029
Sc7 0.00129 -0.01877 0.01266
Sc8 0.18776 -0.00868 -0.00515
Sc9 0.00172 -0.00049 -0.00020
Sc10 -0.00190 0.00804 0.01231
Sb1 -0.00014 -0.00063 0.00036
Sb2 -0.00449 -0.00220 0.00289
Sb3 -0.00007 -0.00026 -0.00010
Sb4 -0.00530 0.00498 -0.00182

Sc8 moved by 0.00352 0.01458 -0.00020
H1 0.00131 0.00772 0.00085
H2 -0.00012 0.00033 -0.00045
H3 0.00015 0.00016 0.00121
H4 0.00022 0.00125 0.00276
H5 -0.00053 0.00155 0.00074
H6 0.00492 0.00671 0.00645
H7 0.00017 -0.00007 0.00021
H8 -0.00030 0.00227 -0.00837
H9 0.00028 0.00168 0.00156
H10 -0.00347 0.00171 -0.00098
H11 0.00064 -0.00095 0.00137
H12 0.00022 -0.00020 0.00012
H13 0.00030 -0.00255 0.00824
H14 0.00087 0.00007 -0.00082
H15 -0.00445 -0.00667 -0.00689
H16 0.00364 -0.00143 0.00003
H17 -0.00028 -0.00046 -0.00090
H18 -0.00037 0.00106 -0.00095
H19 -0.00057 0.00002 -0.00110
H20 -0.01257 0.01181 0.00634
H21 -0.00009 0.00298 -0.00369
H22 0.00471 0.00905 -0.00296
H23 -0.00018 -0.00038 -0.00086
H24 0.00010 0.00026 -0.00018
H25 0.00134 0.00135 0.00060
H26 0.00180 0.04667 -0.03042
H27 0.03898 0.06909 0.09861
H28 0.00042 0.00038 0.00103
H29 0.00005 -0.00217 0.00964
H30 0.00353 0.01441 0.02537
H31 0.00030 -0.00052 -0.00031
H32 0.00004 -0.00028 -0.00077
H33 0.00033 0.00031 -0.00003
H34 0.00007 0.00195 -0.00996
H35 -0.00019 0.00012 0.00003
H36 -0.03917 -0.06995 -0.09919
H37 0.00011 0.00007 -0.00066
H38 -0.00018 0.00062 0.00134
H39 0.00000 0.00014 0.00050
H40 0.00004 -0.00016 0.00018
H41 0.01267 0.01639 0.00309
H42 -0.00099 -0.00079 0.00032
Sc1 -0.00006 0.00149 0.00377
Sc2 -0.00832 0.00689 -0.00665
Sc3 0.01586 -0.00443 -0.00084
Sc4 0.00058 -0.00055 -0.00008
Sc5 0.00525 0.00111 0.00577
Sc6 -0.00008 0.00116 -0.00015
Sc7 0.01205 0.02166 -0.01396
Sc8 -0.03336 -0.16393 0.01136
Sc9 -0.00024 -0.00120 -0.00033
Sc10 -0.00427 -0.00143 0.00171
Sb1 -0.00001 -0.00048 0.00014
Sb2 0.01046 0.01292 -0.00059
Sb3 -0.00025 -0.00013 0.00029
Sb4 -0.01134 0.01339 -0.00156

Sc8 moved by -0.00352 -0.01458 0.00020
H1 -0.00205 -0.00802 -0.00089
H2 -0.00013 -0.00040 0.00054
H3 -0.00040 -0.00011 -0.00127
H4 -0.00047 -0.00077 -0.00126
H5 0.00019 -0.00163 -0.00041
H6 0.00490 0.00665 0.00641
H7 0.00001 0.00014 -0.00018
H8 -0.00051 0.00121 -0.00857
H9 0.00004 -0.00185 -0.00171
H10 -0.00349 0.00170 -0.00095
H11 0.00065 -0.00097 0.00147
H12 0.00039 -0.00012 -0.00008
H13 0.00038 -0.00175 0.00828
H14 0.00096 0.00024 -0.00087
H15 -0.00443 -0.00662 -0.00683
H16 0.00367 -0.00143 0.00007
H17 -0.00006 0.00036 0.00001
H18 -0.00038 0.00109 -0.00101
H19 -0.00065 0.00029 -0.00118
H20 0.01287 -0.01185 -0.00654
H21 0.00004 -0.00296 0.00468
H22 -0.00531 -0.00895 0.00288
H23 -0.00014 0.00026 0.00082
H24 0.00009 -0.00034 0.00023
H25 0.00050 -0.00026 0.00077
H26 -0.00157 -0.04967 0.03297
H27 0.03897 0.06900 0.09857
H28 -0.00072 -0.00044 -0.00090
H29 -0.00001 -0.00187 0.00930
H30 -0.00316 -0.01449 -0.02481
H31 0.00030 -0.00055 -0.00033
H32 0.00003 -0.00030 -0.00034
H33 -0.00013 -0.00005 -0.00006
H34 0.00029 0.00146 -0.00990
H35 -0.00006 -0.00009 -0.00045
H36 -0.03916 -0.06986 -0.09915
H37 0.00011 0.00012 -0.00065
H38 0.00012 -0.00069 -0.00125
H39 0.00005 0.00003 0.00026
H40 0.00011 -0.00032 -0.00057
H41 -0.01422 -0.01744 -0.00290
H42 -0.00061 0.00028 0.00125
Sc1 -0.00006 0.00133 0.00279
Sc2 0.00771 -0.00651 0.00635
Sc3 -0.01612 0.00471 0.00082
Sc4 -0.00025 0.00075 0.00008
Sc5 -0.00602 -0.00072 -0.00550
Sc6 0.00006 -0.00008 -0.00078
Sc7 -0.01220 -0.02197 0.01465
Sc8 0.03515 0.16714 -0.01512
Sc9 0.00037 0.00072 0.00001
Sc10 0.00399 0.00151 -0.00137
Sb1 -0.00026 -0.00058 0.00036
Sb2 -0.01002 -0.01182 0.00076
Sb3 0.00009 -0.00035 0.00003
Sb4 0.01056 -0.01315 0.00146

Sc8 moved by -0.00011 0.00222 0.01483
H1 0.01287 -0.00110 0.02062
H2 0.00011 0.00082 -0.00070
H3 -0.00073 -0.00111 0.00134
H4 -0.00912 0.00700 0.01334
H5 -0.00077 0.00078 0.00201
H6 0.00517 0.00692 0.00636
H7 0.00025 0.00004 0.00061
H8 -0.00030 0.00205 -0.00901
H9 0.00150 -0.00049 0.00249
H10 -0.00349 0.00170 -0.00099
H11 0.00054 -0.00090 0.00124
H12 -0.00014 -0.00030 -0.00042
H13 0.00024 -0.00247 0.00896
H14 0.00098 -0.00001 -0.00108
H15 -0.00475 -0.00693 -0.00683
H16 0.00362 -0.00151 -0.00003
H17 -0.00057 -0.00129 0.00005
H18 -0.00028 0.00099 -0.00083
H19 -0.00068 0.00002 -0.00132
H20 -0.01278 0.00939 0.02400
H21 0.00694 -0.00529 0.00424
H22 -0.00157 0.00057 0.01303
H23 -0.00039 -0.00022 -0.00148
H24 0.00065 0.00048 0.00119
H25 -0.00018 0.00016 0.00231
H26 0.00180 -0.02389 0.02011
H27 0.03901 0.06920 0.09886
H28 0.00026 -0.00050 0.00022
H29 0.00009 -0.00234 0.00995
H30 0.00286 0.02418 0.06068
H31 0.00030 -0.00045 -0.00032
H32 -0.00007 -0.00038 -0.00118
H33 -0.00067 0.00057 -0.00021
H34 0.00003 0.00220 -0.01007
H35 -0.00006 0.00021 0.00009
H36 -0.03914 -0.07004 -0.09944
H37 0.00009 -0.00006 -0.00072
H38 0.00034 -0.00106 0.00184
H39 -0.00004 0.00039 0.00088
H40 0.00049 -0.00053 -0.00118
H41 0.00665 0.00293 0.01301
H42 0.00043 -0.00006 0.00065
Sc1 -0.00009 0.00133 0.00328
Sc2 0.00227 -0.00276 -0.00012
Sc3 -0.00733 -0.00257 -0.01265
Sc4 -0.00030 -0.00075 -0.00002
Sc5 0.00938 0.00481 0.01112
Sc6 0.00008 0.00144 0.00088
Sc7 -0.00321 -0.00574 0.00225
Sc8 0.00174 -0.01525 -0.20244
Sc9 0.00029 -0.00175 -0.00003
Sc10 -0.00969 0.00770 0.01489
Sb1 -0.00009 -0.00060 0.00002
Sb2 0.00071 0.00126 0.00582
Sb3 -0.00014 -0.00020 0.00001
Sb4 -0.00312 0.00341 0.00474

Sc8 moved by 0.00011 -0.00222 -0.01483
H1 -0.01277 0.00076 -0.02024
H2 -0.00037 -0.00089 0.00078
H3 0.00048 0.00114 -0.00139
H4 0.00886 -0.00645 -0.01315
H5 0.00041 -0.00084 -0.00167
H6 0.00465 0.00644 0.00649
H7 -0.00007 0.00004 -0.00057
H8 -0.00051 0.00143 -0.00792
H9 -0.00123 0.00028 -0.00263
H10 -0.00347 0.00170 -0.00095
H11 0.00075 -0.00102 0.00161
H12 0.00073 -0.00002 0.00046
H13 0.00044 -0.00182 0.00755
H14 0.00085 0.00032 -0.00061
H15 -0.00413 -0.00635 -0.00688
H16 0.00368 -0.00135 0.00013
H17 0.00024 0.00120 -0.00094
H18 -0.00048 0.00116 -0.00113
H19 -0.00055 0.00029 -0.00096
H20 0.01370 -0.00995 -0.02448
H21 -0.00695 0.00540 -0.00406
H22 0.00057 -0.00046 -0.01261
H23 0.00006 0.00009 0.00146
H24 -0.00047 -0.00055 -0.00113
H25 0.00201 0.00092 -0.00096
H26 -0.00169 0.02301 -0.01999
H27 0.03895 0.06889 0.09831
H28 -0.00055 0.00044 -0.00010
H29 -0.00005 -0.00169 0.00897
H30 -0.00226 -0.02205 -0.05631
H31 0.00031 -0.00062 -0.00033
H32 0.00014 -0.00020 0.00008
H33 0.00086 -0.00029 0.00014
H34 0.00032 0.00119 -0.00977
H35 -0.00019 -0.00017 -0.00051
H36 -0.03919 -0.06976 -0.09889
H37 0.00013 0.00026 -0.00059
H38 -0.00040 0.00098 -0.00179
H39 0.00008 -0.00023 -0.00013
H40 -0.00033 0.00005 0.00080
H41 -0.00678 -0.00284 -0.01272
H42 -0.00204 -0.00045 0.00092
Sc1 -0.00004 0.00148 0.00327
Sc2 -0.00293 0.00309 -0.00025
Sc3 0.00713 0.00305 0.01255
Sc4 0.00063 0.00094 0.00004
Sc5 -0.00998 -0.00421 -0.01060
Sc6 -0.00011 -0.00037 -0.00180
Sc7 0.00342 0.00574 -0.00197
Sc8 -0.00255 0.01416 0.19867
Sc9 -0.00016 0.00126 -0.00032
Sc10 0.00925 -0.00742 -0.01411
Sb1 -0.00018 -0.00047 0.00049
Sb2 -0.00122 -0.00123 -0.00562
Sb3 -0.00002 -0.00028 0.00032
Sb4 0.00299 -0.00374 -0.00493

Sc9 moved by 0.01499 0.00001 -0.00040
H1 -0.00022 -0.00039 0.00125
H2 0.00015 0.00054 -0.00024
H3 0.01384 0.00073 0.00166
H4 -0.00009 0.00027 0.00072
H5 -0.00003 0.00023 -0.00002
H6 0.00472 0.00659 0.00618
H7 0.01494 -0.00813 -0.00188
H8 -0.00043 0.00176 -0.00846
H9 0.00000 -0.00064 0.00000
H10 -0.00385 0.00246 -0.00077
H11 0.00073 -0.00102 0.00149
H12 0.00222 -0.00039 -0.00071
H13 0.00037 -0.00216 0.00823
H14 -0.00099 0.00062 -0.00151
H15 -0.00426 -0.00651 -0.00662
H16 0.00442 -0.00148 0.00017
H17 -0.00005 0.00136 0.00003
H18 -0.00048 0.00116 -0.00106
H19 0.01102 -0.00093 -0.00079
H20 0.00006 -0.00045 0.00016
H21 0.00005 0.00007 0.00053
H22 -0.00004 0.00095 -0.00189
H23 0.00691 0.00046 -0.00056
H24 0.00700 0.00083 -0.00227
H25 0.00097 0.00058 0.00062
H26 0.00064 -0.00010 0.00001
H27 0.03920 0.06911 0.09882
H28 -0.00080 -0.00034 -0.00010
H29 -0.00001 -0.00202 0.00951
H30 0.00070 -0.00016 -0.00029
H31 0.00053 -0.00050 -0.00039
H32 0.00003 -0.00028 -0.00054
H33 0.02193 -0.00317 0.00804
H34 0.00021 0.00170 -0.00993
H35 0.03094 0.01621 -0.00031
H36 -0.03936 -0.06999 -0.09938
H37 -0.00005 -0.00004 -0.00048
H38 0.00133 -0.00040 -0.00021
H39 0.00004 0.00007 0.00037
H40 -0.00001 -0.00036 0.00015
H41 0.00003 0.00002 -0.00038
H42 -0.00092 -0.00029 0.00076
Sc1 0.00463 -0.00901 0.00735
Sc2 0.00249 -0.00797 -0.01749
Sc3 0.00116 0.00009 0.00036
Sc4 0.05933 -0.00025 0.00189
Sc5 -0.00115 0.00953 -0.00226
Sc6 -0.00356 0.01072 -0.00323
Sc7 0.00001 0.00393 0.00678
Sc8 -0.00153 0.00017 0.00024
Sc9 -0.18532 -0.00637 -0.00071
Sc10 0.00181 -0.00896 0.00528
Sb1 0.00698 -0.00107 0.00189
Sb2 0.00030 0.00000 0.00093
Sb3 0.00378 0.00268 -0.00045
Sb4 -0.00029 0.00057 -0.00051

Sc9 moved by -0.01499 -0.00001 0.00040
H1 -0.00041 0.00017 -0.00129
H2 -0.00041 -0.00055 0.00034
H3 -0.01409 -0.00059 -0.00161
H4 -0.00008 0.00015 0.00078
H5 -0.00032 -0.00026 0.00036
H6 0.00510 0.00677 0.00668
H7 -0.01350 0.00731 0.00149
H8 -0.00037 0.00172 -0.00848
H9 0.00029 0.00041 -0.00013
H10 -0.00311 0.00094 -0.00117
H11 0.00056 -0.00090 0.00136
H12 -0.00163 0.00006 0.00071
H13 0.00030 -0.00213 0.00829
H14 0.00277 -0.00035 -0.00014
H15 -0.00462 -0.00678 -0.00711
H16 0.00288 -0.00138 -0.00007
H17 -0.00029 -0.00145 -0.00088
H18 -0.00027 0.00098 -0.00090
H19 -0.01232 0.00134 -0.00167
H20 0.00014 0.00009 -0.00038
H21 -0.00010 0.00007 0.00055
H22 -0.00036 -0.00078 0.00173
H23 -0.00729 -0.00085 0.00049
H24 -0.00594 -0.00078 0.00170
H25 0.00090 0.00052 0.00073
H26 -0.00061 -0.00005 0.00005
H27 0.03876 0.06898 0.09836
H28 0.00052 0.00022 0.00014
H29 0.00006 -0.00202 0.00942
H30 -0.00028 0.00020 0.00018
H31 0.00008 -0.00058 -0.00025
H32 0.00005 -0.00029 -0.00057
H33 -0.02344 0.00387 -0.00924
H34 0.00014 0.00169 -0.00992
H35 -0.03336 -0.01782 -0.00004
H36 -0.03897 -0.06982 -0.09896
H37 0.00027 0.00024 -0.00083
H38 -0.00139 0.00031 0.00027
H39 0.00001 0.00009 0.00039
H40 0.00018 -0.00010 -0.00055
H41 -0.00011 -0.00001 0.00054
H42 -0.00072 -0.00024 0.00081
Sc1 -0.00474 0.01162 -0.00087
Sc2 -0.00299 0.00815 0.01695
Sc3 -0.00140 0.00035 -0.00042
Sc4 -0.05924 0.00038 -0.00213
Sc5 0.00051 -0.00893 0.00233
Sc6 0.00348 -0.00966 0.00229
Sc7 0.00014 -0.00392 -0.00654
Sc8 0.00176 -0.00002 -0.00014
Sc9 0.18752 0.00799 0.00276
Sc10 -0.00222 0.00917 -0.00495
Sb1 -0.00683 0.00015 -0.00117
Sb2 -0.00066 0.00008 -0.00066
Sb3 -0.00438 -0.00306 0.00096
Sb4 0.00002 -0.00069 0.00041

Sc9 moved by 0.00352 0.01458 -0.00020
H1 -0.00029 -0.00038 0.00088
H2 -0.00019 0.00038 -0.00132
H3 0.00339 0.01360 0.01461
H4 -0.00005 0.00021 0.00075
H5 -0.00032 0.00065 -0.00077
H6 0.00490 0.00676 0.00650
H7 -0.00450 0.01122 -0.00023
H8 -0.00041 0.00175 -0.00849
H9 0.00029 0.00041 0.00013
H10 -0.00305 0.00216 -0.00162
H11 0.00064 -0.00085 0.00139
H12 0.00057 -0.00359 -0.00304
H13 0.00035 -0.00216 0.00828
H14 0.00032 -0.00016 -0.00089
H15 -0.00441 -0.00674 -0.00689
H16 0.00325 -0.00195 0.00010
H17 -0.00053 -0.00035 -0.00053
H18 -0.00037 0.00096 -0.00094
H19 0.00161 0.00396 -0.00615
H20 0.00017 0.00002 0.00011
H21 0.00000 0.00006 0.00059
H22 -0.00022 0.00009 0.00032
H23 0.00075 0.01392 -0.00472
H24 0.00296 0.00912 -0.00222
H25 0.00093 0.00055 0.00067
H26 0.00027 0.00047 -0.00158
H27 0.03904 0.06917 0.09878
H28 0.00073 0.00163 -0.00038
H29 0.00002 -0.00202 0.00951
H30 0.00027 0.00013 0.00117
H31 0.00052 -0.00009 -0.00017
H32 0.00004 -0.00031 -0.00053
H33 0.00021 0.01062 -0.00327
H34 0.00018 0.00170 -0.00994
H35 0.02600 0.02565 -0.00236
H36 -0.03921 -0.07007 -0.09938
H37 0.00005 -0.00033 -0.00056
H38 0.00044 -0.00188 0.00152
H39 0.00002 0.00009 0.00034
H40 0.00068 0.00013 -0.00253
H41 -0.00020 0.00056 -0.00022
H42 -0.00088 -0.00027 0.00081
Sc1 -0.01000 0.01610 0.00389
Sc2 -0.00511 -0.00121 0.00614
Sc3 -0.00010 -0.00031 -0.00090
Sc4 0.01404 -0.00921 0.00229
Sc5 0.00844 0.00982 -0.00541
Sc6 0.01100 0.02853 0.00322
Sc7 0.00382 0.00130 0.00381
Sc8 -0.00008 -0.00093 -0.00123
Sc9 -0.05002 -0.14118 -0.00587
Sc10 -0.00956 0.00405 -0.00491
Sb1 0.00535 0.00427 0.00592
Sb2 -0.00018 -0.00066 -0.00010
Sb3 -0.00135 0.00534 0.00553
Sb4 -0.00018 -0.00073 -0.00009

Sc9 moved by -0.00352 -0.01458 0.00020
H1 -0.00034 0.00018 -0.00094
H2 -0.00006 -0.00040 0.00142
H3 -0.00369 -0.01379 -0.01561
H4 -0.00012 0.00022 0.00075
H5 -0.00004 -0.00069 0.00110
H6 0.00492 0.00660 0.00636
H7 0.00485 -0.01119 0.00025
H8 -0.00040 0.00173 -0.00844
H9 -0.00001 -0.00063 -0.00026
H10 -0.00391 0.00125 -0.00031
H11 0.00065 -0.00107 0.00146
H12 0.00003 0.00358 0.00307
H13 0.00033 -0.00214 0.00824
H14 0.00150 0.00043 -0.00078
H15 -0.00446 -0.00655 -0.00683
H16 0.00406 -0.00091 0.00001
H17 0.00020 0.00024 -0.00033
H18 -0.00039 0.00119 -0.00102
H19 -0.00290 -0.00495 0.00460
H20 0.00002 -0.00039 -0.00033
H21 -0.00004 0.00008 0.00050
H22 -0.00019 0.00010 -0.00050
H23 -0.00104 -0.01214 0.00391
H24 -0.00254 -0.00905 0.00209
H25 0.00094 0.00055 0.00068
H26 -0.00024 -0.00061 0.00162
H27 0.03892 0.06892 0.09840
H28 -0.00106 -0.00172 0.00049
H29 0.00003 -0.00201 0.00943
H30 0.00015 -0.00011 -0.00123
H31 0.00009 -0.00099 -0.00048
H32 0.00003 -0.00027 -0.00058
H33 0.00009 -0.01041 0.00330
H34 0.00017 0.00170 -0.00991
H35 -0.02825 -0.02690 0.00213
H36 -0.03912 -0.06973 -0.09896
H37 0.00016 0.00052 -0.00075
H38 -0.00051 0.00178 -0.00148
H39 0.00003 0.00007 0.00042
H40 -0.00053 -0.00059 0.00213
H41 0.00013 -0.00057 0.00039
H42 -0.00077 -0.00026 0.00075
Sc1 0.01007 -0.01345 0.00271
Sc2 0.00449 0.00151 -0.00653
Sc3 -0.00014 0.00076 0.00086
Sc4 -0.01371 0.00936 -0.00228
Sc5 -0.00904 -0.00915 0.00531
Sc6 -0.01136 -0.02749 -0.00395
Sc7 -0.00360 -0.00128 -0.00353
Sc8 0.00031 0.00108 0.00133
Sc9 0.05164 0.14102 0.00607
Sc10 0.00911 -0.00377 0.00518
Sb1 -0.00534 -0.00523 -0.00518
Sb2 -0.00019 0.00073 0.00036
Sb3 0.00112 -0.00578 -0.00512
Sb4 -0.00008 0.00060 -0.00001

Sc9 moved by -0.00011 0.00222 0.01483
H1 -0.00078 0.00071 0.00091
H2 0.00006 0.00174 0.00294
H3 0.00185 0.01520 0.03039
H4 -0.00008 0.00019 0.00071
H5 -0.00053 0.00107 -0.00046
H6 0.00488 0.00669 0.00642
H7 -0.00201 0.00350 0.00966
H8 -0.00039 0.00171 -0.00846
H9 0.00025 0.00050 0.00064
H10 -0.00387 0.00132 -0.00016
H11 0.00064 -0.00097 0.00138
H12 0.00051 0.00010 0.00387
H13 0.00033 -0.00212 0.00824
H14 0.00081 -0.00141 0.00125
H15 -0.00439 -0.00668 -0.00691
H16 0.00371 -0.00200 0.00014
H17 -0.00039 -0.00019 0.00177
H18 -0.00036 0.00108 -0.00091
H19 0.00019 -0.00468 0.01036
H20 0.00020 -0.00028 -0.00009
H21 -0.00003 -0.00001 0.00052
H22 0.00038 0.00102 0.00120
H23 0.00003 0.00277 0.00877
H24 -0.00199 -0.00075 0.01169
H25 0.00095 0.00058 0.00063
H26 -0.00016 0.00089 -0.00007
H27 0.03898 0.06912 0.09866
H28 0.00024 0.00024 0.00269
H29 0.00004 -0.00201 0.00945
H30 0.00002 0.00035 0.00025
H31 0.00029 -0.00048 -0.00011
H32 0.00003 -0.00026 -0.00055
H33 0.01099 -0.00343 0.01638
H34 0.00016 0.00166 -0.00989
H35 0.00310 0.00133 0.00649
H36 -0.03914 -0.06994 -0.09923
H37 0.00017 -0.00033 -0.00043
H38 -0.00049 0.00019 0.00188
H39 0.00003 0.00007 0.00038
H40 -0.00015 0.00056 0.00291
H41 -0.00008 0.00043 -0.00008
H42 -0.00084 -0.00029 0.00075
Sc1 0.00293 0.00210 -0.00431
Sc2 -0.01191 0.00849 0.01403
Sc3 -0.00019 0.00000 -0.00038
Sc4 -0.00444 0.00101 -0.01041
Sc5 -0.00192 -0.00444 -0.00106
Sc6 -0.00394 -0.00211 -0.00892
Sc7 0.00702 0.00128 0.00622
Sc8 0.00021 -0.00027 0.00004
Sc9 -0.00525 -0.02727 -0.13947
Sc10 0.00209 -0.00582 -0.00088
Sb1 0.00818 0.00618 0.01588
Sb2 0.00043 -0.00076 -0.00087
Sb3 -0.00576 0.00498 0.01633
Sb4 -0.00062 -0.00053 -0.00016

Sc9 moved by 0.00011 -0.00222 -0.01483
H1 0.00016 -0.00093 -0.00100
H2 -0.00031 -0.00181 -0.00278
H3 -0.00235 -0.01695 -0.03333
H4 -0.00009 0.00024 0.00079
H5 0.00016 -0.00109 0.00078
H6 0.00494 0.00667 0.00644
H7 0.00230 -0.00357 -0.00973
H8 -0.00042 0.00177 -0.00848
H9 0.00004 -0.00072 -0.00076
H10 -0.00309 0.00208 -0.00176
H11 0.00065 -0.00095 0.00147
H12 0.00009 -0.00039 -0.00381
H13 0.00035 -0.00217 0.00828
H14 0.00099 0.00169 -0.00290
H15 -0.00448 -0.00662 -0.00682
H16 0.00358 -0.00087 -0.00004
H17 0.00006 0.00005 -0.00261
H18 -0.00040 0.00106 -0.00105
H19 -0.00138 0.00461 -0.01254
H20 0.00000 -0.00008 -0.00014
H21 -0.00002 0.00015 0.00056
H22 -0.00080 -0.00082 -0.00139
H23 -0.00035 -0.00300 -0.00878
H24 0.00283 0.00080 -0.01215
H25 0.00092 0.00051 0.00072
H26 0.00020 -0.00102 0.00010
H27 0.03897 0.06897 0.09852
H28 -0.00054 -0.00032 -0.00257
H29 0.00001 -0.00203 0.00948
H30 0.00040 -0.00034 -0.00030
H31 0.00032 -0.00059 -0.00052
H32 0.00004 -0.00031 -0.00055
H33 -0.01148 0.00389 -0.01685
H34 0.00019 0.00173 -0.00996
H35 -0.00317 -0.00125 -0.00683
H36 -0.03919 -0.06986 -0.09911
H37 0.00005 0.00051 -0.00087
H38 0.00043 -0.00030 -0.00182
H39 0.00002 0.00009 0.00037
H40 0.00031 -0.00104 -0.00326
H41 0.00001 -0.00043 0.00024
H42 -0.00080 -0.00023 0.00082
Sc1 -0.00309 0.00083 0.01073
Sc2 0.01154 -0.00844 -0.01470
Sc3 -0.00006 0.00044 0.00032
Sc4 0.00478 -0.00088 0.01015
Sc5 0.00128 0.00496 0.00109
Sc6 0.00393 0.00336 0.00786
Sc7 -0.00686 -0.00134 -0.00606
Sc8 0.00004 0.00041 0.00009
Sc9 0.00504 0.02840 0.14295
Sc10 -0.00251 0.00599 0.00118
Sb1 -0.00793 -0.00697 -0.01506
Sb2 -0.00082 0.00084 0.00111
Sb3 0.00515 -0.00519 -0.01558
Sb4 0.00037 0.00041 0.00006

Sc10 moved by 0.01499 0.00001 -0.00040
H1 -0.00307 0.00069 -0.00086
H2 0.00294 0.00057 0.00050
H3 -0.00102 -0.00059 -0.00001
H4 0.00027 -0.00011 0.00086
H5 0.00097 -0.00045 0.00088
H6 0.00490 0.00668 0.00645
H7 0.00022 0.00137 0.00069
H8 -0.00046 0.00171 -0.00848
H9 0.03575 0.00982 0.01069
H10 -0.00335 0.00163 -0.00117
H11 0.00065 -0.00095 0.00141
H12 -0.00167 -0.00020 0.00081
H13 0.00039 -0.00211 0.00826
H14 0.00175 -0.00084 -0.00039
H15 -0.00443 -0.00666 -0.00688
H16 0.00336 -0.00135 -0.00017
H17 0.01053 -0.00435 -0.00107
H18 -0.00038 0.00107 -0.00097
H19 -0.00143 0.00077 -0.00158
H20 -0.00091 -0.00011 -0.00006
H21 -0.00029 -0.00007 0.00096
H22 0.00676 -0.00033 -0.00013
H23 0.00881 -0.00105 -0.00098
H24 -0.00096 0.00061 0.00015
H25 0.00131 0.00086 0.00037
H26 -0.00085 -0.00013 -0.00082
H27 0.03898 0.06905 0.09859
H28 0.00150 -0.00068 -0.00029
H29 0.00002 -0.00198 0.00944
H30 0.04027 -0.01052 -0.01896
H31 0.00029 -0.00053 -0.00031
H32 0.00006 -0.00026 -0.00049
H33 0.00979 -0.00049 0.00046
H34 0.00020 0.00168 -0.00995
H35 0.00079 -0.00059 -0.00045
H36 -0.03916 -0.06988 -0.09914
H37 0.00011 0.00008 -0.00063
H38 0.01173 0.00230 0.00110
H39 0.00002 0.00005 0.00034
H40 0.01037 0.00070 0.00065
H41 0.00053 -0.00032 0.00062
H42 -0.00117 -0.00020 0.00034
Sc1 0.00328 -0.00733 -0.01498
Sc2 0.00163 -0.00701 0.00467
Sc3 0.00143 0.00471 0.01019
Sc4 0.00083 0.01082 -0.00574
Sc5 0.07018 -0.00058 -0.00102
Sc6 0.00251 0.00833 0.01209
Sc7 0.00120 0.00822 -0.00495
Sc8 0.00192 -0.00476 -0.00921
Sc9 0.00207 -0.01015 0.00372
Sc10 -0.22781 0.00300 0.01483
Sb1 -0.00107 -0.00080 0.00179
Sb2 0.00203 -0.00007 0.00041
Sb3 0.00085 -0.00051 0.00122
Sb4 0.00683 0.00121 -0.00278

Sc10 moved by -0.01499 -0.00001 0.00040
H1 0.00243 -0.00096 0.00075
H2 -0.00408 -0.00078 0.00012
H3 0.00078 0.00065 -0.00009
H4 -0.00044 0.00054 0.00064
H5 -0.00131 0.00040 -0.00055
H6 0.00492 0.00668 0.00641
H7 -0.00003 -0.00132 -0.00066
H8 -0.00035 0.00177 -0.00846
H9 -0.03814 -0.01102 -0.01206
H10 -0.00361 0.00178 -0.00077
H11 0.00063 -0.00097 0.00144
H12 0.00223 -0.00010 -0.00073
H13 0.00029 -0.00219 0.00826
H14 0.00009 0.00115 -0.00131
H15 -0.00444 -0.00664 -0.00684
H16 0.00394 -0.00151 0.00027
H17 -0.01213 0.00502 0.00043
H18 -0.00037 0.00107 -0.00099
H19 0.00020 -0.00045 -0.00070
H20 0.00111 -0.00026 -0.00017
H21 0.00024 0.00020 0.00012
H22 -0.00718 0.00092 0.00023
H23 -0.00805 0.00072 0.00156
H24 0.00114 -0.00072 -0.00011
H25 0.00055 0.00024 0.00098
H26 0.00087 -0.00001 0.00088
H27 0.03897 0.06904 0.09858
H28 -0.00180 0.00060 0.00038
H29 0.00003 -0.00205 0.00950
H30 -0.03723 0.00978 0.01714
H31 0.00031 -0.00055 -0.00034
H32 0.00002 -0.00031 -0.00062
H33 -0.00960 0.00092 -0.00054
H34 0.00016 0.00171 -0.00990
H35 -0.00104 0.00062 0.00004
H36 -0.03916 -0.06992 -0.09920
H37 0.00010 0.00012 -0.00067
H38 -0.01043 -0.00162 -0.00115
H39 0.00003 0.00011 0.00042
H40 -0.01019 -0.00141 -0.00153
H41 -0.00060 0.00034 -0.00043
H42 -0.00047 -0.00033 0.00123
Sc1 -0.00357 0.01020 0.02172
Sc2 -0.00227 0.00737 -0.00499
Sc3 -0.00184 -0.00430 -0.01035
Sc4 -0.00052 -0.01070 0.00580
Sc5 -0.07073 0.00108 0.00105
Sc6 -0.00242 -0.00721 -0.01286
Sc7 -0.00098 -0.00823 0.00527
Sc8 -0.00151 0.00490 0.00923
Sc9 -0.00190 0.00962 -0.00396
Sc10 0.22704 -0.00257 -0.01280
Sb1 0.00079 -0.00027 -0.00125
Sb2 -0.00238 0.00016 -0.00017
Sb3 -0.00100 0.00004 -0.00096
Sb4 -0.00707 -0.00133 0.00271

Sc10 moved by 0.00352 0.01458 -0.00020
H1 -0.00118 0.00060 0.00123
H2 0.00347 0.00961 -0.00177
H3 0.00039 -0.00130 -0.00061
H4 0.00000 0.00053 0.00106
H5 -0.00057 -0.00088 0.00187
H6 0.00485 0.00665 0.00636
H7 -0.00033 -0.00089 0.00041
H8 -0.00043 0.00187 -0.00840
H9 0.01950 0.01233 0.00841
H10 -0.00361 0.00172 -0.00105
H11 0.00066 -0.00098 0.00141
H12 0.00013 0.00105 -0.00014
H13 0.00037 -0.00223 0.00819
H14 0.00085 -0.00220 -0.00173
H15 -0.00439 -0.00660 -0.00681
H16 0.00364 -0.00139 0.00008
H17 -0.00540 0.01401 -0.00012
H18 -0.00040 0.00111 -0.00098
H19 -0.00058 -0.00176 -0.00075
H20 -0.00027 -0.00109 -0.00040
H21 -0.00008 0.00003 0.00045
H22 0.00178 0.01371 0.00676
H23 -0.00190 0.00925 -0.00254
H24 0.00004 -0.00006 0.00002
H25 0.00107 0.00097 0.00083
H26 0.00047 -0.00087 0.00079
H27 0.03901 0.06908 0.09859
H28 -0.00095 -0.00581 -0.00206
H29 0.00000 -0.00208 0.00947
H30 -0.00212 0.00616 0.00259
H31 0.00034 -0.00059 -0.00041
H32 0.00004 -0.00023 -0.00071
H33 0.00215 0.02120 -0.00565
H34 0.00020 0.00177 -0.00988
H35 0.00024 -0.00361 0.00160
H36 -0.03919 -0.06992 -0.09917
H37 0.00011 0.00016 -0.00067
H38 0.01268 0.01616 0.00045
H39 0.00002 0.00009 0.00054
H40 0.00359 0.01389 0.01610
H41 0.00044 -0.00156 -0.00200
H42 -0.00097 -0.00023 0.00046
Sc1 -0.00770 0.00237 0.01139
Sc2 -0.00579 0.00876 -0.00324
Sc3 0.00752 0.00157 0.00974
Sc4 0.00859 0.01135 -0.00698
Sc5 0.01628 -0.00570 -0.00351
Sc6 0.00824 0.00499 0.00969
Sc7 0.00438 0.01994 -0.00510
Sc8 -0.00687 -0.00066 0.00510
Sc9 -0.00849 0.00341 -0.00598
Sc10 -0.05165 -0.15750 -0.03080
Sb1 0.00012 0.00146 0.00017
Sb2 0.00055 0.00102 0.00142
Sb3 -0.00002 0.00127 0.00183
Sb4 0.00115 0.01006 -0.00555

Sc10 moved by -0.00352 -0.01458 0.00020
H1 0.00051 -0.00088 -0.00131
H2 -0.00387 -0.00980 0.00198
H3 -0.00064 0.00139 0.00054
H4 -0.00017 -0.00010 0.00044
H5 0.00022 0.00084 -0.00153
H6 0.00497 0.00671 0.00650
H7 0.00050 0.00097 -0.00035
H8 -0.00037 0.00162 -0.00854
H9 -0.02004 -0.01270 -0.00905
H10 -0.00335 0.00169 -0.00088
H11 0.00063 -0.00094 0.00144
H12 0.00046 -0.00137 0.00016
H13 0.00031 -0.00206 0.00833
H14 0.00097 0.00254 0.00006
H15 -0.00449 -0.00669 -0.00691
H16 0.00367 -0.00147 0.00001
H17 0.00469 -0.01399 -0.00064
H18 -0.00036 0.00104 -0.00098
H19 -0.00065 0.00207 -0.00153
H20 0.00045 0.00074 0.00016
H21 0.00003 0.00011 0.00063
H22 -0.00224 -0.01453 -0.00775
H23 0.00149 -0.00933 0.00246
H24 0.00015 -0.00004 0.00001
H25 0.00081 0.00013 0.00051
H26 -0.00044 0.00070 -0.00073
H27 0.03894 0.06901 0.09858
H28 0.00068 0.00543 0.00212
H29 0.00004 -0.00195 0.00946
H30 0.00220 -0.00600 -0.00254
H31 0.00027 -0.00049 -0.00023
H32 0.00003 -0.00034 -0.00039
H33 -0.00196 -0.02306 0.00662
H34 0.00015 0.00163 -0.00997
H35 -0.00050 0.00361 -0.00200
H36 -0.03914 -0.06989 -0.09917
H37 0.00011 0.00004 -0.00064
H38 -0.01127 -0.01520 -0.00050
H39 0.00002 0.00006 0.00022
H40 -0.00331 -0.01392 -0.01550
H41 -0.00051 0.00156 0.00216
H42 -0.00067 -0.00030 0.00109
Sc1 0.00761 0.00045 -0.00484
Sc2 0.00494 -0.00823 0.00278
Sc3 -0.00788 -0.00116 -0.00982
Sc4 -0.00833 -0.01135 0.00722
Sc5 -0.01695 0.00621 0.00360
Sc6 -0.00828 -0.00389 -0.01051
Sc7 -0.00398 -0.01986 0.00512
Sc8 0.00718 0.00079 -0.00499
Sc9 0.00865 -0.00403 0.00575
Sc10 0.05157 0.15948 0.03050
Sb1 -0.00038 -0.00254 0.00035
Sb2 -0.00090 -0.00090 -0.00116
Sb3 -0.00014 -0.00175 -0.00159
Sb4 -0.00143 -0.01003 0.00525

Sc10 moved by -0.00011 0.00222 0.01483
H1 -0.00027 -0.00067 0.00361
H2 -0.00205 0.00053 0.01188
H3 0.00011 0.00145 0.00432
H4 0.00008 0.00055 0.00068
H5 -0.00093 -0.00208 0.00346
H6 0.00507 0.00687 0.00663
H7 -0.00027 0.00045 0.00373
H8 -0.00046 0.00179 -0.00831
H9 0.01605 0.00971 0.01726
H10 -0.00361 0.00184 -0.00097
H11 0.00056 -0.00083 0.00126
H12 0.00056 0.00038 0.00416
H13 0.00038 -0.00222 0.00815
H14 0.00151 -0.00187 -0.00171
H15 -0.00458 -0.00681 -0.00705
H16 0.00362 -0.00151 0.00011
H17 0.00053 0.00063 0.01012
H18 -0.00027 0.00091 -0.00083
H19 -0.00113 -0.00145 -0.00023
H20 -0.00027 -0.00133 -0.00125
H21 0.00010 0.00002 0.00034
H22 -0.00007 0.00508 0.01055
H23 0.00322 0.00048 0.01240
H24 -0.00005 0.00048 0.00352
H25 0.00085 0.00074 0.00052
H26 0.00137 -0.00250 0.00232
H27 0.03897 0.06918 0.09872
H28 -0.00002 0.00057 0.00503
H29 -0.00003 -0.00206 0.00936
H30 -0.02148 0.01075 0.02263
H31 0.00029 -0.00049 -0.00034
H32 0.00003 -0.00016 -0.00049
H33 0.00022 -0.00432 0.00998
H34 0.00023 0.00173 -0.00982
H35 0.00001 -0.00010 0.00101
H36 -0.03914 -0.07000 -0.09930
H37 0.00011 -0.00002 -0.00069
H38 0.00007 -0.00171 0.01232
H39 0.00003 0.00004 0.00040
H40 0.00168 0.02564 0.03879
H41 0.00025 -0.00097 -0.00190
H42 -0.00093 -0.00033 0.00064
Sc1 -0.01381 0.01155 0.01493
Sc2 0.00141 0.00178 -0.01362
Sc3 0.01248 0.00349 0.01162
Sc4 -0.00338 -0.00283 -0.00132
Sc5 -0.00455 -0.00365 -0.01903
Sc6 0.01089 0.00688 0.00653
Sc7 -0.00345 0.00615 -0.01325
Sc8 -0.01242 0.00459 0.01476
Sc9 0.00377 -0.00567 -0.00128
Sc10 0.01035 -0.06030 -0.19063
Sb1 -0.00073 0.00017 0.00131
Sb2 0.00115 0.00066 0.00393
Sb3 0.00005 0.00123 -0.00092
Sb4 -0.00212 -0.00247 0.01594

Sc10 moved by 0.00011 -0.00222 -0.01483
H1 -0.00036 0.00044 -0.00366
H2 0.00125 -0.00068 -0.01135
H3 -0.00036 -0.00137 -0.00438
H4 -0.00026 -0.00013 0.00081
H5 0.00057 0.00201 -0.00313
H6 0.00475 0.00649 0.00624
H7 0.00044 -0.00036 -0.00365
H8 -0.00035 0.00169 -0.00863
H9 -0.01617 -0.01019 -0.01745
H10 -0.00336 0.00157 -0.00096
H11 0.00073 -0.00109 0.00158
H12 0.00002 -0.00071 -0.00411
H13 0.00030 -0.00208 0.00836
H14 0.00032 0.00221 0.00006
H15 -0.00430 -0.00648 -0.00668
H16 0.00368 -0.00135 -0.00001
H17 -0.00090 -0.00071 -0.01086
H18 -0.00049 0.00123 -0.00113
H19 -0.00010 0.00175 -0.00204
H20 0.00048 0.00097 0.00103
H21 -0.00015 0.00013 0.00074
H22 -0.00035 -0.00597 -0.01171
H23 -0.00307 -0.00065 -0.01206
H24 0.00023 -0.00054 -0.00347
H25 0.00102 0.00036 0.00083
H26 -0.00134 0.00236 -0.00226
H27 0.03898 0.06891 0.09845
H28 -0.00028 -0.00064 -0.00489
H29 0.00007 -0.00197 0.00958
H30 0.02278 -0.01105 -0.02306
H31 0.00031 -0.00058 -0.00031
H32 0.00004 -0.00041 -0.00061
H33 -0.00004 0.00455 -0.01017
H34 0.00012 0.00167 -0.01003
H35 -0.00025 0.00013 -0.00140
H36 -0.03919 -0.06980 -0.09904
H37 0.00011 0.00021 -0.00062
H38 -0.00016 0.00157 -0.01224
H39 0.00002 0.00011 0.00035
H40 -0.00129 -0.02400 -0.03638
H41 -0.00033 0.00093 0.00202
H42 -0.00071 -0.00020 0.00092
Sc1 0.01342 -0.00841 -0.00815
Sc2 -0.00200 -0.00158 0.01328
Sc3 -0.01294 -0.00324 -0.01196
Sc4 0.00366 0.00295 0.00127
Sc5 0.00387 0.00416 0.01916
Sc6 -0.01081 -0.00558 -0.00729
Sc7 0.00363 -0.00619 0.01356
Sc8 0.01290 -0.00469 -0.01506
Sc9 -0.00359 0.00508 0.00091
Sc10 -0.01109 0.05987 0.18993
Sb1 0.00048 -0.00125 -0.00071
Sb2 -0.00155 -0.00058 -0.00366
Sb3 -0.00023 -0.00166 0.00107
Sb4 0.00184 0.00280 -0.01707

Sb1 moved by 0.01499 0.00001 -0.00040
H1 -0.00016 -0.00010 0.00000
H2 0.00120 0.00030 -0.00193
H3 -0.00064 0.00086 0.00200
H4 -0.00006 0.00023 0.00075
H5 -0.00014 -0.00001 -0.00001
H6 0.00501 0.00678 0.00655
H7 -0.00061 0.00158 0.00047
H8 -0.00040 0.00172 -0.00846
H9 0.00012 0.00004 -0.00002
H10 -0.00301 0.00186 -0.00044
H11 0.00062 -0.00087 0.00130
H12 -0.00073 -0.00025 0.00130
H13 0.00033 -0.00213 0.00826
H14 0.00387 -0.00134 0.00010
H15 -0.00446 -0.00678 -0.00697
H16 0.00420 -0.00291 -0.00016
H17 -0.00019 -0.00010 -0.00028
H18 -0.00034 0.00102 -0.00090
H19 -0.00178 0.00187 -0.00068
H20 0.00007 -0.00019 -0.00021
H21 -0.00003 0.00008 0.00055
H22 -0.00043 0.00008 -0.00016
H23 0.00175 -0.00070 0.00415
H24 -0.00071 0.00020 0.00053
H25 0.00088 0.00056 0.00068
H26 -0.00008 -0.00002 0.00017
H27 0.03891 0.06907 0.09857
H28 -0.00078 -0.00044 -0.00134
H29 0.00004 -0.00202 0.00950
H30 0.00029 -0.00027 0.00058
H31 0.00022 -0.00031 -0.00023
H32 0.00005 -0.00028 -0.00054
H33 0.00306 -0.00003 0.00070
H34 0.00017 0.00169 -0.00992
H35 0.00177 -0.00150 0.00014
H36 -0.03901 -0.06975 -0.09884
H37 0.00041 0.00000 -0.00062
H38 0.00028 -0.00051 0.00026
H39 0.00001 0.00008 0.00037
H40 0.00275 0.00014 0.00095
H41 0.00002 0.00004 -0.00003
H42 -0.00080 -0.00026 0.00080
Sc1 0.00628 0.01030 -0.00604
Sc2 0.00044 -0.00017 -0.00004
Sc3 0.00009 0.00026 0.00035
Sc4 0.00715 -0.00930 -0.01610
Sc5 0.00085 0.00002 -0.00041
Sc6 0.00590 -0.00538 0.00307
Sc7 -0.00082 0.00019 -0.00021
Sc8 0.00012 0.00021 0.00008
Sc9 0.00696 0.00341 0.00691
Sc10 -0.00115 0.00058 -0.00054
Sb1 -0.09091 0.00235 0.01083
Sb2 -0.00123 0.00001 0.00061
Sb3 0.05410 0.00046 -0.00568
Sb4 0.00056 -0.00034 0.00023

Sb1 moved by -0.01499 -0.00001 0.00040
H1 -0.00047 -0.00013 -0.00005
H2 -0.00147 -0.00038 0.00209
H3 0.00041 -0.00082 -0.00212
H4 -0.00011 0.00020 0.00075
H5 -0.00022 -0.00004 0.00035
H6 0.00481 0.00658 0.00632
H7 0.00079 -0.00151 -0.00039
H8 -0.00041 0.00176 -0.00848
H9 0.00016 -0.00026 -0.00010
H10 -0.00396 0.00156 -0.00149
H11 0.00067 -0.00105 0.00155
H12 0.00135 -0.00013 -0.00122
H13 0.00035 -0.00216 0.00826
H14 -0.00205 0.00165 -0.00177
H15 -0.00442 -0.00651 -0.00676
H16 0.00310 0.00006 0.00026
H17 -0.00015 -0.00002 -0.00057
H18 -0.00041 0.00112 -0.00106
H19 0.00057 -0.00160 -0.00158
H20 0.00013 -0.00017 -0.00001
H21 -0.00001 0.00006 0.00054
H22 0.00002 0.00009 -0.00001
H23 -0.00207 0.00057 -0.00423
H24 0.00090 -0.00026 -0.00046
H25 0.00098 0.00054 0.00067
H26 0.00011 -0.00013 -0.00012
H27 0.03904 0.06902 0.09861
H28 0.00045 0.00037 0.00145
H29 0.00000 -0.00201 0.00944
H30 0.00014 0.00030 -0.00068
H31 0.00038 -0.00075 -0.00041
H32 0.00002 -0.00030 -0.00056
H33 -0.00289 0.00029 -0.00078
H34 0.00018 0.00171 -0.00993
H35 -0.00203 0.00160 -0.00056
H36 -0.03932 -0.07006 -0.09951
H37 -0.00019 0.00018 -0.00070
H38 -0.00033 0.00041 -0.00021
H39 0.00004 0.00008 0.00039
H40 -0.00261 -0.00062 -0.00132
H41 -0.00009 -0.00004 0.00020
H42 -0.00085 -0.00027 0.00076
Sc1 -0.00616 -0.00723 0.01241
Sc2 -0.00105 0.00045 -0.00033
Sc3 -0.00032 0.00019 -0.00040
Sc4 -0.00651 0.00922 0.01574
Sc5 -0.00158 0.00049 0.00051
Sc6 -0.00622 0.00672 -0.00419
Sc7 0.00099 -0.00015 0.00048
Sc8 0.00011 -0.00005 0.00002
Sc9 -0.00715 -0.00408 -0.00753
Sc10 0.00082 -0.00039 0.00089
Sb1 0.08643 -0.00349 -0.00939
Sb2 0.00085 0.00008 -0.00034
Sb3 -0.04994 -0.00094 0.00590
Sb4 -0.00081 0.00022 -0.00034

Sb1 moved by 0.00352 0.01458 -0.00020
H1 -0.00024 -0.00038 -0.00003
H2 0.00092 -0.00133 -0.00146
H3 0.00004 0.00088 0.00086
H4 -0.00007 0.00020 0.00076
H5 -0.00016 -0.00016 0.00024
H6 0.00493 0.00671 0.00643
H7 -0.00040 0.00247 0.00116
H8 -0.00040 0.00173 -0.00847
H9 0.00008 -0.00009 -0.00024
H10 -0.00405 0.00249 -0.00129
H11 0.00067 -0.00085 0.00131
H12 -0.00040 0.00258 -0.00256
H13 0.00034 -0.00214 0.00827
H14 -0.00029 0.00361 -0.00017
H15 -0.00444 -0.00664 -0.00688
H16 0.00324 0.00008 0.00028
H17 0.00017 0.00022 -0.00144
H18 -0.00040 0.00099 -0.00086
H19 0.00000 0.00595 -0.00286
H20 0.00010 -0.00012 -0.00011
H21 -0.00004 0.00008 0.00055
H22 -0.00026 -0.00024 0.00009
H23 -0.00009 -0.00146 0.00036
H24 0.00013 0.00044 0.00129
H25 0.00092 0.00053 0.00068
H26 -0.00002 -0.00018 0.00010
H27 0.03888 0.06908 0.09850
H28 -0.00002 0.00072 0.00101
H29 0.00002 -0.00200 0.00951
H30 0.00022 -0.00007 -0.00003
H31 0.00027 0.00160 -0.00047
H32 0.00005 -0.00030 -0.00055
H33 0.00079 -0.00165 0.00141
H34 0.00018 0.00169 -0.00995
H35 -0.00065 0.00224 -0.00060
H36 -0.03885 -0.06962 -0.09845
H37 0.00048 -0.00017 -0.00032
H38 -0.00007 0.00001 -0.00037
H39 0.00003 0.00008 0.00042
H40 0.00069 -0.00146 -0.00091
H41 -0.00002 -0.00001 0.00015
H42 -0.00080 -0.00026 0.00080
Sc1 0.00490 0.01724 -0.00981
Sc2 -0.00026 -0.00057 -0.00021
Sc3 -0.00021 0.00029 -0.00002
Sc4 -0.00330 0.00755 0.00834
Sc5 0.00014 0.00166 0.00081
Sc6 0.00313 0.01002 -0.00267
Sc7 0.00023 -0.00023 -0.00065
Sc8 0.00021 0.00014 -0.00001
Sc9 0.00113 0.00551 0.00700
Sc10 -0.00066 0.00228 0.00041
Sb1 -0.01836 -0.06112 -0.00166
Sb2 -0.00041 0.00009 0.00016
Sb3 0.01209 0.00190 0.00209
Sb4 -0.00005 -0.00006 0.00001

Sb1 moved by -0.00352 -0.01458 0.00020
H1 -0.00039 0.00015 -0.00004
H2 -0.00121 0.00125 0.00157
H3 -0.00029 -0.00083 -0.00096
H4 -0.00010 0.00022 0.00074
H5 -0.00019 0.00012 0.00010
H6 0.00489 0.00665 0.00642
H7 0.00058 -0.00240 -0.00114
H8 -0.00041 0.00175 -0.00847
H9 0.00020 -0.00014 0.00011
H10 -0.00293 0.00094 -0.00063
H11 0.00062 -0.00107 0.00154
H12 0.00098 -0.00290 0.00258
H13 0.00034 -0.00216 0.00825
H14 0.00216 -0.00331 -0.00153
H15 -0.00444 -0.00665 -0.00684
H16 0.00405 -0.00290 -0.00019
H17 -0.00051 -0.00033 0.00056
H18 -0.00036 0.00115 -0.00110
H19 -0.00126 -0.00563 0.00056
H20 0.00010 -0.00025 -0.00011
H21 0.00000 0.00005 0.00053
H22 -0.00015 0.00041 -0.00027
H23 -0.00022 0.00135 -0.00046
H24 0.00006 -0.00052 -0.00124
H25 0.00095 0.00056 0.00067
H26 0.00005 0.00003 -0.00003
H27 0.03908 0.06900 0.09868
H28 -0.00029 -0.00080 -0.00090
H29 0.00002 -0.00204 0.00943
H30 0.00020 0.00010 -0.00008
H31 0.00034 -0.00272 -0.00016
H32 0.00003 -0.00027 -0.00056
H33 -0.00062 0.00191 -0.00152
H34 0.00018 0.00170 -0.00990
H35 0.00039 -0.00219 0.00019
H36 -0.03948 -0.07019 -0.09989
H37 -0.00025 0.00039 -0.00097
H38 0.00001 -0.00011 0.00040
H39 0.00002 0.00008 0.00033
H40 -0.00050 0.00097 0.00049
H41 -0.00006 0.00001 0.00002
H42 -0.00084 -0.00027 0.00076
Sc1 -0.00442 -0.01367 0.01566
Sc2 -0.00034 0.00084 -0.00014
Sc3 -0.00003 0.00016 -0.00003
Sc4 0.00374 -0.00736 -0.00851
Sc5 -0.00085 -0.00113 -0.00071
Sc6 -0.00344 -0.00888 0.00159
Sc7 -0.00006 0.00026 0.00091
Sc8 0.00003 0.00002 0.00011
Sc9 -0.00126 -0.00604 -0.00763
Sc10 0.00032 -0.00209 -0.00001
Sb1 0.01794 0.05922 0.00346
Sb2 0.00004 0.00000 0.00011
Sb3 -0.01220 -0.00239 -0.00166
Sb4 -0.00021 -0.00006 -0.00011

Sb1 moved by -0.00011 0.00222 0.01483
H1 -0.00041 -0.00009 0.00024
H2 -0.00438 -0.00149 0.00381
H3 0.00041 -0.00001 -0.00032
H4 -0.00011 0.00021 0.00076
H5 -0.00019 -0.00006 0.00013
H6 0.00492 0.00663 0.00641
H7 0.00077 0.00033 0.00072
H8 -0.00040 0.00175 -0.00849
H9 0.00028 -0.00045 0.00044
H10 -0.00235 0.00086 -0.00153
H11 0.00060 -0.00108 0.00151
H12 0.00064 -0.00354 0.00168
H13 0.00032 -0.00214 0.00827
H14 0.00087 0.00115 -0.00226
H15 -0.00442 -0.00649 -0.00673
H16 0.00181 0.00034 -0.00043
H17 -0.00131 -0.00053 0.00018
H18 -0.00034 0.00112 -0.00105
H19 -0.00044 0.00154 -0.00284
H20 0.00011 -0.00015 0.00011
H21 -0.00003 0.00007 0.00054
H22 -0.00020 0.00008 -0.00025
H23 0.00181 -0.00071 0.00015
H24 0.00054 0.00121 0.00179
H25 0.00099 0.00054 0.00070
H26 0.00013 0.00002 -0.00013
H27 0.03863 0.06891 0.09853
H28 0.00005 0.00008 0.00048
H29 0.00005 -0.00201 0.00927
H30 -0.00001 -0.00003 -0.00002
H31 0.00023 -0.00110 -0.00013
H32 0.00006 -0.00023 -0.00056
H33 -0.00075 -0.00044 0.00001
H34 0.00017 0.00171 -0.00987
H35 -0.00098 0.00257 -0.00158
H36 -0.03830 -0.06895 -0.09742
H37 0.00045 0.00053 -0.00051
H38 0.00024 -0.00022 0.00049
H39 -0.00002 0.00004 0.00033
H40 -0.00119 -0.00042 -0.00110
H41 -0.00004 -0.00014 0.00025
H42 -0.00081 -0.00026 0.00083
Sc1 -0.00379 -0.00394 0.01628
Sc2 -0.00037 -0.00012 0.00007
Sc3 -0.00009 -0.00002 -0.00060
Sc4 -0.00782 0.01184 0.02452
Sc5 -0.00143 0.00196 -0.00162
Sc6 0.00285 -0.00290 0.00856
Sc7 0.00020 0.00031 0.00020
Sc8 0.00002 -0.00001 -0.00019
Sc9 0.00162 0.00576 0.01533
Sc10 0.00131 -0.00004 0.00133
Sb1 0.00928 -0.01476 -0.05175
Sb2 -0.00015 -0.00034 0.00088
Sb3 0.00085 0.00305 -0.01577
Sb4 0.00012 0.00005 0.00035

Sb1 moved by 0.00011 -0.00222 -0.01483
H1 -0.00022 -0.00014 -0.00031
H2 0.00416 0.00142 -0.00373
H3 -0.00065 0.00003 0.00019
H4 -0.00006 0.00021 0.00074
H5 -0.00016 0.00002 0.00021
H6 0.00490 0.00673 0.00646
H7 -0.00060 -0.00028 -0.00068
H8 -0.00040 0.00173 -0.00845
H9 -0.00001 0.00023 -0.00058
H10 -0.00459 0.00254 -0.00041
H11 0.00069 -0.00085 0.00134
H12 -0.00003 0.00325 -0.00169
H13 0.00036 -0.00215 0.00825
H14 0.00096 -0.00088 0.00056
H15 -0.00446 -0.00680 -0.00699
H16 0.00546 -0.00317 0.00051
H17 0.00098 0.00042 -0.00106
H18 -0.00042 0.00102 -0.00092
H19 -0.00078 -0.00128 0.00057
H20 0.00008 -0.00021 -0.00034
H21 -0.00001 0.00006 0.00054
H22 -0.00021 0.00009 0.00008
H23 -0.00212 0.00059 -0.00019
H24 -0.00034 -0.00133 -0.00181
H25 0.00088 0.00056 0.00065
H26 -0.00010 -0.00017 0.00018
H27 0.03933 0.06918 0.09867
H28 -0.00036 -0.00017 -0.00038
H29 -0.00001 -0.00203 0.00967
H30 0.00043 0.00006 -0.00008
H31 0.00038 0.00003 -0.00051
H32 0.00001 -0.00034 -0.00055
H33 0.00095 0.00073 -0.00012
H34 0.00018 0.00169 -0.00998
H35 0.00075 -0.00255 0.00115
H36 -0.04001 -0.07083 -0.10087
H37 -0.00023 -0.00033 -0.00080
H38 -0.00030 0.00012 -0.00044
H39 0.00007 0.00012 0.00042
H40 0.00135 -0.00006 0.00068
H41 -0.00003 0.00014 -0.00008
H42 -0.00083 -0.00027 0.00074
Sc1 0.00377 0.00686 -0.00963
Sc2 -0.00023 0.00042 -0.00042
Sc3 -0.00015 0.00046 0.00055
Sc4 0.00880 -0.01223 -0.02520
Sc5 0.00075 -0.00146 0.00175
Sc6 -0.00299 0.00388 -0.00928
Sc7 -0.00003 -0.00028 0.00008
Sc8 0.00022 0.00016 0.00028
Sc9 -0.00196 -0.00645 -0.01565
Sc10 -0.00169 0.00023 -0.00097
Sb1 -0.01015 0.01458 0.05289
Sb2 -0.00021 0.00045 -0.00064
Sb3 -0.00073 -0.00358 0.01604
Sb4 -0.00038 -0.00017 -0.00045

Sb2 moved by 0.01499 0.00001 -0.00040
H1 -0.00089 0.00109 -0.00123
H2 -0.00043 -0.00011 0.00048
H3 -0.00132 -0.00034 -0.00085
H4 0.00066 0.00057 0.00111
H5 0.00087 -0.00154 0.00071
H6 0.00491 0.00667 0.00644
H7 0.00011 0.00013 0.00029
H8 -0.00028 0.00170 -0.00853
H9 0.00074 -0.00185 0.00244
H10 -0.00346 0.00166 -0.00099
H11 0.00063 -0.00097 0.00144
H12 0.00026 -0.00021 -0.00044
H13 0.00046 -0.00221 0.00840
H14 0.00102 0.00010 -0.00089
H15 -0.00443 -0.00662 -0.00686
H16 0.00363 -0.00140 0.00003
H17 0.00101 -0.00067 0.00008
H18 -0.00036 0.00108 -0.00099
H19 -0.00071 0.00009 -0.00121
H20 -0.00092 0.00070 -0.00037
H21 -0.00033 0.00065 0.00071
H22 0.00105 -0.00047 -0.00031
H23 -0.00062 0.00027 -0.00094
H24 -0.00042 0.00067 0.00007
H25 0.00122 0.00071 0.00052
H26 -0.00211 0.00231 -0.00068
H27 0.03896 0.06903 0.09856
H28 0.00148 -0.00020 -0.00074
H29 0.00027 -0.00196 0.00933
H30 0.00062 0.00127 -0.00316
H31 0.00031 -0.00056 -0.00033
H32 0.00007 -0.00025 -0.00058
H33 -0.00016 0.00009 -0.00075
H34 0.00003 0.00181 -0.00996
H35 -0.00017 -0.00006 -0.00032
H36 -0.03915 -0.06990 -0.09915
H37 0.00010 0.00013 -0.00065
H38 0.00218 0.00081 -0.00210
H39 -0.00005 0.00006 0.00043
H40 0.00043 -0.00017 -0.00070
H41 0.00460 -0.00151 0.00035
H42 -0.00042 -0.00092 0.00049
Sc1 -0.00023 0.00093 0.00332
Sc2 0.00241 0.00209 0.00445
Sc3 0.00802 -0.01769 0.00296
Sc4 -0.00025 0.00050 0.00038
Sc5 0.00700 0.00006 0.00208
Sc6 0.00014 0.00043 0.00077
Sc7 0.00718 -0.00998 -0.00771
Sc8 0.00451 0.00936 -0.00052
Sc9 0.00055 -0.00035 0.00049
Sc10 0.00208 0.00028 0.00140
Sb1 -0.00117 -0.00051 0.00027
Sb2 -0.09540 0.01611 0.00337
Sb3 0.00063 -0.00022 -0.00043
Sb4 0.05514 -0.00069 0.00000

Sb2 moved by -0.01499 -0.00001 0.00040
H1 0.00028 -0.00122 0.00115
H2 0.00017 0.00004 -0.00038
H3 0.00108 0.00038 0.00079
H4 -0.00084 -0.00015 0.00038
H5 -0.00126 0.00149 -0.00037
H6 0.00491 0.00669 0.00642
H7 0.00007 -0.00006 -0.00022
H8 -0.00052 0.00178 -0.00841
H9 -0.00045 0.00163 -0.00258
H10 -0.00351 0.00174 -0.00095
H11 0.00066 -0.00095 0.00140
H12 0.00033 -0.00011 0.00047
H13 0.00022 -0.00209 0.00812
H14 0.00081 0.00021 -0.00080
H15 -0.00444 -0.00667 -0.00687
H16 0.00368 -0.00145 0.00007
H17 -0.00135 0.00057 -0.00095
H18 -0.00040 0.00107 -0.00097
H19 -0.00052 0.00021 -0.00107
H20 0.00116 -0.00102 0.00013
H21 0.00029 -0.00052 0.00037
H22 -0.00148 0.00066 0.00013
H23 0.00031 -0.00040 0.00092
H24 0.00060 -0.00074 -0.00002
H25 0.00063 0.00040 0.00083
H26 0.00219 -0.00256 0.00074
H27 0.03900 0.06906 0.09862
H28 -0.00180 0.00012 0.00087
H29 -0.00022 -0.00208 0.00961
H30 -0.00019 -0.00130 0.00316
H31 0.00030 -0.00051 -0.00032
H32 0.00000 -0.00032 -0.00052
H33 0.00035 0.00017 0.00068
H34 0.00032 0.00158 -0.00989
H35 -0.00008 0.00009 -0.00009
H36 -0.03917 -0.06991 -0.09920
H37 0.00012 0.00006 -0.00065
H38 -0.00221 -0.00091 0.00218
H39 0.00010 0.00010 0.00033
H40 -0.00025 -0.00032 0.00032
H41 -0.00471 0.00155 -0.00019
H42 -0.00120 0.00039 0.00108
Sc1 0.00010 0.00192 0.00321
Sc2 -0.00288 -0.00174 -0.00478
Sc3 -0.00802 0.01786 -0.00304
Sc4 0.00056 -0.00031 -0.00043
Sc5 -0.00774 0.00044 -0.00197
Sc6 -0.00017 0.00067 -0.00171
Sc7 -0.00728 0.01031 0.00829
Sc8 -0.00457 -0.00953 0.00059
Sc9 -0.00041 -0.00016 -0.00086
Sc10 -0.00239 -0.00010 -0.00110
Sb1 0.00094 -0.00055 0.00026
Sb2 0.09065 -0.01562 -0.00350
Sb3 -0.00082 -0.00026 0.00078
Sb4 -0.05091 0.00039 -0.00006

Sb2 moved by 0.00352 0.01458 -0.00020
H1 -0.00058 0.00646 -0.00364
H2 -0.00043 -0.00009 -0.00042
H3 -0.00030 0.00062 0.00038
H4 0.00037 0.00075 0.00093
H5 -0.00092 0.00130 -0.00225
H6 0.00489 0.00666 0.00641
H7 0.00020 0.00033 0.00074
H8 -0.00034 0.00179 -0.00843
H9 -0.00069 0.00134 -0.00220
H10 -0.00346 0.00168 -0.00098
H11 0.00065 -0.00097 0.00145
H12 0.00035 -0.00085 -0.00096
H13 0.00018 -0.00200 0.00800
H14 0.00102 0.00012 -0.00081
H15 -0.00442 -0.00662 -0.00685
H16 0.00364 -0.00140 0.00004
H17 0.00082 -0.00061 0.00022
H18 -0.00038 0.00109 -0.00099
H19 -0.00068 -0.00003 -0.00117
H20 0.00131 0.00335 -0.00111
H21 -0.00011 0.00047 0.00058
H22 -0.00182 0.00128 -0.00037
H23 0.00026 0.00028 -0.00040
H24 -0.00021 0.00084 -0.00031
H25 0.00007 0.00097 0.00112
H26 -0.00144 0.01119 0.00564
H27 0.03897 0.06902 0.09856
H28 0.00020 -0.00043 -0.00023
H29 0.00033 -0.00175 0.00905
H30 0.00073 0.00054 -0.00198
H31 0.00031 -0.00056 -0.00033
H32 0.00004 -0.00029 -0.00057
H33 0.00001 0.00043 -0.00015
H34 0.00005 0.00177 -0.00992
H35 -0.00025 0.00009 -0.00023
H36 -0.03915 -0.06989 -0.09915
H37 0.00011 0.00013 -0.00065
H38 0.00038 -0.00127 0.00007
H39 0.00002 0.00006 0.00036
H40 0.00026 -0.00028 -0.00007
H41 -0.00165 0.00359 0.00022
H42 -0.00036 0.00056 0.00130
Sc1 0.00030 0.00180 0.00325
Sc2 0.00028 0.00241 0.00854
Sc3 -0.00695 0.02416 -0.00297
Sc4 -0.00009 -0.00061 -0.00003
Sc5 -0.00053 0.01028 -0.00388
Sc6 -0.00021 0.00039 -0.00025
Sc7 0.00035 0.00877 0.01010
Sc8 0.00320 0.01367 -0.00065
Sc9 0.00012 -0.00095 -0.00067
Sc10 0.00023 0.00111 0.00094
Sb1 -0.00043 -0.00048 -0.00015
Sb2 -0.00687 -0.09436 -0.01269
Sb3 0.00025 -0.00009 0.00009
Sb4 0.01243 0.00420 0.00740

Sb2 moved by -0.00352 -0.01458 0.00020
H1 -0.00006 -0.00682 0.00363
H2 0.00018 0.00002 0.00050
H3 0.00003 -0.00057 -0.00047
H4 -0.00057 -0.00035 0.00055
H5 0.00060 -0.00136 0.00260
H6 0.00493 0.00670 0.00645
H7 -0.00002 -0.00026 -0.00068
H8 -0.00046 0.00169 -0.00852
H9 0.00096 -0.00153 0.00205
H10 -0.00350 0.00172 -0.00096
H11 0.00064 -0.00095 0.00140
H12 0.00024 0.00052 0.00096
H13 0.00051 -0.00230 0.00852
H14 0.00082 0.00018 -0.00088
H15 -0.00446 -0.00667 -0.00688
H16 0.00366 -0.00146 0.00006
H17 -0.00120 0.00049 -0.00113
H18 -0.00037 0.00105 -0.00097
H19 -0.00055 0.00033 -0.00111
H20 -0.00109 -0.00367 0.00089
H21 0.00007 -0.00036 0.00049
H22 0.00139 -0.00107 0.00022
H23 -0.00058 -0.00041 0.00034
H24 0.00039 -0.00090 0.00036
H25 0.00180 0.00011 0.00022
H26 0.00144 -0.01128 -0.00540
H27 0.03899 0.06907 0.09862
H28 -0.00048 0.00035 0.00032
H29 -0.00028 -0.00228 0.00988
H30 -0.00029 -0.00051 0.00191
H31 0.00030 -0.00052 -0.00032
H32 0.00004 -0.00029 -0.00053
H33 0.00018 -0.00017 0.00005
H34 0.00031 0.00163 -0.00994
H35 0.00000 -0.00006 -0.00019
H36 -0.03917 -0.06992 -0.09919
H37 0.00011 0.00007 -0.00066
H38 -0.00041 0.00119 -0.00006
H39 0.00003 0.00010 0.00039
H40 -0.00009 -0.00020 -0.00034
H41 0.00156 -0.00361 -0.00003
H42 -0.00127 -0.00109 0.00027
Sc1 -0.00042 0.00101 0.00332
Sc2 -0.00061 -0.00176 -0.00861
Sc3 0.00735 -0.02468 0.00296
Sc4 0.00041 0.00081 0.00002
Sc5 -0.00022 -0.00989 0.00419
Sc6 0.00019 0.00069 -0.00064
Sc7 -0.00047 -0.00864 -0.00958
Sc8 -0.00356 -0.01439 0.00074
Sc9 0.00002 0.00047 0.00037
Sc10 -0.00061 -0.00095 -0.00052
Sb1 0.00016 -0.00058 0.00065
Sb2 0.00662 0.09602 0.01212
Sb3 -0.00040 -0.00038 0.00023
Sb4 -0.01274 -0.00434 -0.00767

Sb2 moved by -0.00011 0.00222 0.01483
H1 -0.00014 -0.00225 -0.00077
H2 0.00027 -0.00039 0.00038
H3 0.00000 0.00196 0.00044
H4 0.00030 0.00128 0.00094
H5 -0.00021 0.00226 -0.00159
H6 0.00487 0.00663 0.00638
H7 0.00021 0.00011 0.00071
H8 -0.00053 0.00169 -0.00826
H9 0.00052 -0.00282 -0.00052
H10 -0.00348 0.00171 -0.00099
H11 0.00065 -0.00094 0.00124
H12 0.00033 0.00030 0.00067
H13 0.00076 -0.00250 0.00868
H14 0.00101 0.00013 -0.00079
H15 -0.00442 -0.00663 -0.00684
H16 0.00364 -0.00140 0.00006
H17 0.00373 -0.00026 0.00221
H18 -0.00038 0.00105 -0.00094
H19 -0.00071 0.00017 -0.00096
H20 -0.00028 0.00166 -0.00147
H21 0.00021 0.00084 0.00056
H22 -0.00007 0.00049 -0.00168
H23 -0.00106 0.00005 -0.00024
H24 -0.00034 -0.00081 0.00038
H25 0.00021 0.00104 0.00076
H26 -0.00109 0.00504 0.00119
H27 0.03897 0.06900 0.09853
H28 -0.00008 -0.00054 -0.00028
H29 -0.00044 -0.00235 0.01004
H30 -0.00035 -0.00125 -0.00225
H31 0.00030 -0.00054 -0.00033
H32 0.00003 -0.00037 -0.00056
H33 0.00005 0.00049 -0.00014
H34 0.00040 0.00162 -0.00981
H35 -0.00020 0.00020 -0.00016
H36 -0.03915 -0.06988 -0.09913
H37 0.00012 0.00013 -0.00063
H38 -0.00269 -0.00048 0.00152
H39 0.00006 0.00011 0.00026
H40 0.00040 -0.00055 -0.00014
H41 0.00028 0.00056 -0.00081
H42 -0.00119 0.00104 0.00115
Sc1 0.00012 0.00175 0.00159
Sc2 0.00127 0.00363 0.01211
Sc3 -0.00139 0.00250 0.00592
Sc4 -0.00053 0.00021 -0.00014
Sc5 0.00235 -0.00455 0.01828
Sc6 0.00000 0.00057 -0.00113
Sc7 -0.00264 0.00904 0.01113
Sc8 -0.00213 0.00188 0.00570
Sc9 0.00082 -0.00079 -0.00118
Sc10 0.00019 0.00151 0.00387
Sb1 0.00035 -0.00061 0.00096
Sb2 0.00520 -0.02916 -0.04541
Sb3 -0.00059 -0.00028 0.00063
Sb4 -0.00353 0.00869 -0.00916

Sb2 moved by 0.00011 -0.00222 -0.01483
H1 -0.00050 0.00206 0.00068
H2 -0.00052 0.00032 -0.00030
H3 -0.00025 -0.00188 -0.00051
H4 -0.00048 -0.00087 0.00055
H5 -0.00016 -0.00226 0.00193
H6 0.00494 0.00673 0.00648
H7 -0.00003 -0.00004 -0.00065
H8 -0.00028 0.00180 -0.00869
H9 -0.00026 0.00262 0.00036
H10 -0.00349 0.00170 -0.00094
H11 0.00064 -0.00098 0.00161
H12 0.00026 -0.00062 -0.00065
H13 -0.00009 -0.00179 0.00783
H14 0.00082 0.00017 -0.00090
H15 -0.00446 -0.00666 -0.00688
H16 0.00366 -0.00146 0.00003
H17 -0.00404 0.00015 -0.00306
H18 -0.00037 0.00109 -0.00102
H19 -0.00053 0.00014 -0.00132
H20 0.00048 -0.00201 0.00124
H21 -0.00026 -0.00072 0.00052
H22 -0.00036 -0.00031 0.00149
H23 0.00072 -0.00016 0.00017
H24 0.00052 0.00072 -0.00034
H25 0.00168 0.00003 0.00058
H26 0.00112 -0.00519 -0.00115
H27 0.03899 0.06909 0.09865
H28 -0.00023 0.00043 0.00038
H29 0.00049 -0.00167 0.00888
H30 0.00078 0.00124 0.00216
H31 0.00031 -0.00053 -0.00032
H32 0.00003 -0.00020 -0.00055
H33 0.00015 -0.00022 0.00006
H34 -0.00004 0.00179 -0.01005
H35 -0.00005 -0.00017 -0.00026
H36 -0.03917 -0.06993 -0.09921
H37 0.00010 0.00007 -0.00068
H38 0.00263 0.00039 -0.00149
H39 -0.00001 0.00004 0.00049
H40 -0.00023 0.00006 -0.00026
H41 -0.00036 -0.00056 0.00097
H42 -0.00044 -0.00160 0.00041
Sc1 -0.00024 0.00107 0.00496
Sc2 -0.00154 -0.00304 -0.01218
Sc3 0.00116 -0.00192 -0.00603
Sc4 0.00085 -0.00001 0.00012
Sc5 -0.00307 0.00454 -0.01708
Sc6 -0.00003 0.00051 0.00023
Sc7 0.00232 -0.00862 -0.01075
Sc8 0.00236 -0.00158 -0.00555
Sc9 -0.00068 0.00028 0.00087
Sc10 -0.00052 -0.00133 -0.00347
Sb1 -0.00063 -0.00046 -0.00047
Sb2 -0.00532 0.02866 0.04436
Sb3 0.00045 -0.00020 -0.00030
Sb4 0.00317 -0.00873 0.00903

Sb3 moved by 0.01499 0.00001 -0.00040
H1 -0.00043 -0.00010 0.00002
H2 0.00114 -0.00037 0.00167
H3 -0.00090 -0.00093 -0.00187
H4 -0.00011 0.00020 0.00074
H5 -0.00036 -0.00002 0.00025
H6 0.00497 0.00656 0.00636
H7 0.00193 -0.00166 -0.00020
H8 -0.00040 0.00176 -0.00850
H9 0.00010 -0.00016 -0.00016
H10 -0.00357 0.00332 -0.00092
H11 0.00073 -0.00123 0.00181
H12 0.00274 -0.00047 -0.00135
H13 0.00035 -0.00216 0.00829
H14 -0.00010 0.00103 -0.00116
H15 -0.00425 -0.00623 -0.00637
H16 0.00485 -0.00110 0.00044
H17 -0.00007 -0.00005 -0.00061
H18 -0.00033 0.00116 -0.00109
H19 0.00173 -0.00095 -0.00196
H20 0.00013 -0.00018 0.00002
H21 -0.00001 0.00005 0.00054
H22 0.00001 0.00010 -0.00015
H23 0.00131 0.00063 -0.00376
H24 0.00207 -0.00037 -0.00066
H25 0.00098 0.00055 0.00066
H26 -0.00003 -0.00011 -0.00009
H27 0.03895 0.06892 0.09837
H28 -0.00094 0.00057 0.00134
H29 0.00001 -0.00201 0.00945
H30 0.00021 0.00019 -0.00053
H31 0.00026 -0.00096 -0.00032
H32 0.00003 -0.00029 -0.00057
H33 -0.00162 0.00036 -0.00084
H34 0.00018 0.00171 -0.00993
H35 -0.00216 0.00138 -0.00104
H36 -0.03900 -0.06987 -0.09909
H37 0.00028 0.00003 -0.00088
H38 -0.00001 0.00042 -0.00022
H39 0.00003 0.00007 0.00041
H40 -0.00098 -0.00005 -0.00127
H41 -0.00012 -0.00005 0.00016
H42 -0.00087 -0.00027 0.00077
Sc1 0.00458 -0.00616 0.01159
Sc2 -0.00096 0.00031 -0.00004
Sc3 0.00000 0.00019 -0.00036
Sc4 0.01003 0.00831 0.01419
Sc5 -0.00090 0.00031 0.00090
Sc6 0.00540 0.00440 -0.00375
Sc7 0.00110 0.00008 0.00065
Sc8 0.00011 -0.00010 0.00002
Sc9 0.00418 -0.00278 -0.00584
Sc10 0.00073 -0.00012 0.00039
Sb1 0.04993 -0.00065 0.00172
Sb2 0.00054 0.00020 -0.00043
Sb3 -0.08039 -0.00350 -0.00645
Sb4 -0.00110 0.00011 -0.00032

Sb3 moved by -0.01499 -0.00001 0.00040
H1 -0.00020 -0.00014 -0.00009
H2 -0.00139 0.00028 -0.00151
H3 0.00063 0.00097 0.00175
H4 -0.00007 0.00022 0.00076
H5 0.00001 -0.00003 0.00009
H6 0.00485 0.00680 0.00651
H7 -0.00173 0.00174 0.00025
H8 -0.00040 0.00172 -0.00844
H9 0.00018 -0.00007 0.00003
H10 -0.00339 0.00011 -0.00101
H11 0.00056 -0.00070 0.00104
H12 -0.00212 0.00016 0.00140
H13 0.00033 -0.00214 0.00823
H14 0.00191 -0.00073 -0.00049
H15 -0.00463 -0.00706 -0.00735
H16 0.00247 -0.00173 -0.00034
H17 -0.00025 -0.00006 -0.00025
H18 -0.00042 0.00099 -0.00087
H19 -0.00293 0.00122 -0.00030
H20 0.00007 -0.00018 -0.00024
H21 -0.00004 0.00009 0.00055
H22 -0.00042 0.00008 -0.00001
H23 -0.00163 -0.00075 0.00368
H24 -0.00187 0.00029 0.00071
H25 0.00088 0.00055 0.00069
H26 0.00006 -0.00004 0.00015
H27 0.03900 0.06917 0.09882
H28 0.00065 -0.00064 -0.00123
H29 0.00003 -0.00202 0.00949
H30 0.00021 -0.00015 0.00043
H31 0.00035 -0.00011 -0.00032
H32 0.00004 -0.00028 -0.00054
H33 0.00179 -0.00007 0.00079
H34 0.00017 0.00169 -0.00992
H35 0.00188 -0.00127 0.00067
H36 -0.03933 -0.06994 -0.09926
H37 -0.00007 0.00016 -0.00042
H38 -0.00006 -0.00052 0.00027
H39 0.00002 0.00009 0.00035
H40 0.00113 -0.00048 0.00093
H41 0.00004 0.00006 0.00001
H42 -0.00077 -0.00026 0.00080
Sc1 -0.00499 0.00919 -0.00520
Sc2 0.00036 -0.00002 -0.00032
Sc3 -0.00025 0.00025 0.00031
Sc4 -0.01000 -0.00830 -0.01448
Sc5 0.00017 0.00020 -0.00078
Sc6 -0.00513 -0.00310 0.00265
Sc7 -0.00093 -0.00007 -0.00041
Sc8 0.00013 0.00025 0.00008
Sc9 -0.00373 0.00212 0.00526
Sc10 -0.00106 0.00029 -0.00003
Sb1 -0.05452 -0.00036 -0.00158
Sb2 -0.00092 -0.00010 0.00069
Sb3 0.08448 0.00287 0.00780
Sb4 0.00085 -0.00023 0.00023

Sb3 moved by 0.00352 0.01458 -0.00020
H1 -0.00036 -0.00036 -0.00003
H2 -0.00058 -0.00140 -0.00075
H3 -0.00078 0.00028 0.00040
H4 -0.00010 0.00021 0.00075
H5 -0.00018 -0.00020 0.00033
H6 0.00478 0.00664 0.00632
H7 0.00115 0.00187 -0.00032
H8 -0.00040 0.00174 -0.00849
H9 0.00019 -0.00017 -0.00040
H10 -0.00315 0.00431 -0.00089
H11 0.00035 -0.00061 0.00093
H12 0.00037 -0.00139 -0.00139
H13 0.00034 -0.00214 0.00830
H14 0.00218 0.00518 -0.00258
H15 -0.00401 -0.00621 -0.00621
H16 0.00465 0.00006 -0.00002
H17 -0.00045 0.00022 -0.00149
H18 -0.00023 0.00105 -0.00082
H19 -0.00073 0.00250 -0.00077
H20 0.00010 -0.00019 -0.00009
H21 -0.00001 0.00008 0.00054
H22 -0.00017 -0.00032 -0.00006
H23 0.00042 -0.00099 -0.00139
H24 0.00049 -0.00077 0.00060
H25 0.00096 0.00054 0.00067
H26 -0.00003 -0.00028 0.00020
H27 0.03899 0.06904 0.09861
H28 -0.00033 0.00111 0.00154
H29 0.00002 -0.00200 0.00947
H30 0.00017 -0.00001 -0.00038
H31 0.00018 0.00002 -0.00021
H32 0.00003 -0.00030 -0.00054
H33 -0.00056 0.00007 0.00138
H34 0.00018 0.00170 -0.00993
H35 -0.00002 0.00412 0.00245
H36 -0.03920 -0.06984 -0.09908
H37 -0.00004 0.00056 -0.00018
H38 -0.00006 0.00033 -0.00059
H39 0.00001 0.00007 0.00038
H40 0.00047 0.00240 -0.00331
H41 -0.00005 -0.00007 0.00012
H42 -0.00084 -0.00027 0.00077
Sc1 -0.00152 0.01356 -0.00384
Sc2 -0.00071 -0.00079 -0.00087
Sc3 -0.00005 0.00038 0.00002
Sc4 0.00660 0.01121 0.01493
Sc5 -0.00010 0.00191 0.00115
Sc6 -0.00217 0.00896 -0.00496
Sc7 0.00031 -0.00040 -0.00109
Sc8 0.00013 0.00014 0.00006
Sc9 0.00395 0.00412 0.00269
Sc10 -0.00020 0.00163 0.00142
Sb1 0.01291 0.00142 0.00383
Sb2 0.00001 0.00022 -0.00006
Sb3 -0.02255 -0.05903 -0.00696
Sb4 -0.00035 0.00008 -0.00015

Sb3 moved by -0.00352 -0.01458 0.00020
H1 -0.00028 0.00013 -0.00003
H2 0.00036 0.00134 0.00087
H3 0.00053 -0.00023 -0.00049
H4 -0.00007 0.00022 0.00075
H5 -0.00017 0.00016 0.00001
H6 0.00504 0.00672 0.00654
H7 -0.00098 -0.00181 0.00037
H8 -0.00040 0.00174 -0.00845
H9 0.00009 -0.00006 0.00027
H10 -0.00379 -0.00089 -0.00103
H11 0.00094 -0.00131 0.00192
H12 0.00024 0.00105 0.00139
H13 0.00034 -0.00216 0.00822
H14 -0.00035 -0.00487 0.00086
H15 -0.00486 -0.00708 -0.00750
H16 0.00269 -0.00288 0.00013
H17 0.00012 -0.00032 0.00061
H18 -0.00052 0.00109 -0.00114
H19 -0.00049 -0.00216 -0.00150
H20 0.00010 -0.00017 -0.00013
H21 -0.00003 0.00006 0.00054
H22 -0.00024 0.00049 -0.00011
H23 -0.00075 0.00085 0.00128
H24 -0.00032 0.00069 -0.00056
H25 0.00090 0.00055 0.00068
H26 0.00005 0.00013 -0.00014
H27 0.03896 0.06904 0.09856
H28 0.00003 -0.00120 -0.00144
H29 0.00002 -0.00203 0.00947
H30 0.00025 0.00005 0.00027
H31 0.00042 -0.00109 -0.00042
H32 0.00004 -0.00027 -0.00056
H33 0.00076 0.00020 -0.00145
H34 0.00018 0.00170 -0.00992
H35 -0.00023 -0.00409 -0.00291
H36 -0.03912 -0.06996 -0.09926
H37 0.00026 -0.00034 -0.00112
H38 0.00000 -0.00042 0.00063
H39 0.00004 0.00009 0.00037
H40 -0.00030 -0.00288 0.00289
H41 -0.00003 0.00007 0.00005
H42 -0.00080 -0.00026 0.00080
Sc1 0.00112 -0.01042 0.01002
Sc2 0.00012 0.00107 0.00052
Sc3 -0.00019 0.00007 -0.00007
Sc4 -0.00666 -0.01123 -0.01547
Sc5 -0.00061 -0.00140 -0.00099
Sc6 0.00251 -0.00742 0.00365
Sc7 -0.00015 0.00042 0.00133
Sc8 0.00011 0.00001 0.00003
Sc9 -0.00372 -0.00449 -0.00305
Sc10 -0.00014 -0.00142 -0.00106
Sb1 -0.01320 -0.00247 -0.00311
Sb2 -0.00038 -0.00013 0.00032
Sb3 0.02251 0.05775 0.00850
Sb4 0.00008 -0.00020 0.00005

Sb3 moved by -0.00011 0.00222 0.01483
H1 -0.00030 -0.00019 -0.00035
H2 0.00330 -0.00104 0.00336
H3 -0.00054 -0.00004 -0.00020
H4 -0.00010 0.00022 0.00073
H5 -0.00023 0.00002 0.00033
H6 0.00452 0.00648 0.00638
H7 0.00018 0.00139 -0.00043
H8 -0.00040 0.00175 -0.00843
H9 -0.00003 -0.00028 0.00023
H10 -0.00251 0.00193 -0.00121
H11 0.00106 -0.00150 0.00203
H12 0.00131 -0.00041 -0.00104
H13 0.00035 -0.00215 0.00807
H14 0.00004 0.00142 -0.00250
H15 -0.00349 -0.00564 -0.00554
H16 0.00393 -0.00083 -0.00017
H17 0.00105 -0.00057 -0.00005
H18 -0.00055 0.00120 -0.00101
H19 -0.00032 0.00040 -0.00248
H20 0.00013 -0.00022 0.00003
H21 0.00001 0.00008 0.00056
H22 -0.00009 0.00001 0.00019
H23 -0.00144 -0.00059 0.00004
H24 0.00062 -0.00034 0.00003
H25 0.00092 0.00054 0.00067
H26 -0.00009 -0.00017 0.00004
H27 0.03904 0.06914 0.09885
H28 -0.00044 -0.00001 0.00081
H29 0.00000 -0.00201 0.00948
H30 0.00044 -0.00006 -0.00012
H31 0.00043 -0.00031 -0.00040
H32 0.00003 -0.00026 -0.00056
H33 -0.00029 0.00213 0.00250
H34 0.00019 0.00171 -0.00993
H35 -0.00015 0.00256 0.00097
H36 -0.03943 -0.06975 -0.09899
H37 -0.00034 0.00084 -0.00025
H38 -0.00040 -0.00024 0.00032
H39 0.00005 0.00005 0.00033
H40 -0.00015 -0.00390 0.00108
H41 -0.00009 -0.00013 0.00031
H42 -0.00085 -0.00024 0.00080
Sc1 0.00359 -0.00446 0.01604
Sc2 -0.00044 0.00080 -0.00126
Sc3 -0.00031 0.00018 -0.00018
Sc4 0.00875 0.01016 0.02575
Sc5 -0.00155 0.00039 0.00188
Sc6 -0.00177 -0.00281 0.00885
Sc7 0.00033 -0.00097 -0.00087
Sc8 0.00037 0.00017 -0.00011
Sc9 0.00035 0.00609 0.01557
Sc10 0.00081 0.00179 -0.00084
Sb1 -0.00665 0.00291 -0.01552
Sb2 -0.00078 0.00014 0.00058
Sb3 -0.00827 -0.01510 -0.05515
Sb4 0.00021 -0.00026 0.00076

Sb3 moved by 0.00011 -0.00222 -0.01483
H1 -0.00033 -0.00004 0.00029
H2 -0.00359 0.00097 -0.00329
H3 0.00030 0.00006 0.00008
H4 -0.00007 0.00021 0.00077
H5 -0.00012 -0.00006 0.00000
H6 0.00531 0.00690 0.00652
H7 -0.00002 -0.00137 0.00046
H8 -0.00040 0.00173 -0.00850
H9 0.00032 0.00007 -0.00036
H10 -0.00444 0.00147 -0.00074
H11 0.00024 -0.00042 0.00082
H12 -0.00072 0.00008 0.00106
H13 0.00033 -0.00215 0.00845
H14 0.00180 -0.00117 0.00083
H15 -0.00537 -0.00764 -0.00816
H16 0.00337 -0.00202 0.00026
H17 -0.00139 0.00046 -0.00082
H18 -0.00020 0.00093 -0.00094
H19 -0.00092 -0.00011 0.00019
H20 0.00007 -0.00014 -0.00025
H21 -0.00006 0.00006 0.00052
H22 -0.00033 0.00017 -0.00037
H23 0.00111 0.00046 -0.00007
H24 -0.00045 0.00026 0.00001
H25 0.00094 0.00055 0.00068
H26 0.00012 0.00002 0.00002
H27 0.03891 0.06895 0.09834
H28 0.00012 -0.00006 -0.00071
H29 0.00004 -0.00202 0.00946
H30 -0.00002 0.00009 0.00003
H31 0.00017 -0.00076 -0.00024
H32 0.00004 -0.00031 -0.00055
H33 0.00047 -0.00191 -0.00268
H34 0.00016 0.00169 -0.00992
H35 -0.00010 -0.00251 -0.00140
H36 -0.03890 -0.07005 -0.09934
H37 0.00055 -0.00062 -0.00106
H38 0.00035 0.00014 -0.00027
H39 0.00000 0.00011 0.00042
H40 0.00031 0.00346 -0.00151
H41 0.00002 0.00013 -0.00015
H42 -0.00079 -0.00028 0.00076
Sc1 -0.00378 0.00739 -0.00942
Sc2 -0.00018 -0.00052 0.00094
Sc3 0.00007 0.00027 0.00012
Sc4 -0.00896 -0.01053 -0.02643
Sc5 0.00089 0.00013 -0.00181
Sc6 0.00185 0.00384 -0.00962
Sc7 -0.00016 0.00103 0.00116
Sc8 -0.00014 -0.00001 0.00020
Sc9 0.00011 -0.00683 -0.01601
Sc10 -0.00119 -0.00163 0.00121
Sb1 0.00624 -0.00405 0.01646
Sb2 0.00040 -0.00006 -0.00031
Sb3 0.00850 0.01550 0.05574
Sb4 -0.00047 0.00014 -0.00088

Sb4 moved by 0.01499 0.00001 -0.00040
H1 0.00230 -0.00050 0.00068
H2 -0.00047 -0.00005 -0.00044
H3 0.00153 0.00003 0.00095
H4 0.00023 -0.00089 -0.00015
H5 -0.00187 -0.00091 -0.00144
H6 0.00492 0.00670 0.00642
H7 0.00029 -0.00003 -0.00012
H8 -0.00031 0.00176 -0.00842
H9 0.00035 0.00152 -0.00248
H10 -0.00350 0.00173 -0.00095
H11 0.00065 -0.00094 0.00142
H12 0.00065 -0.00026 0.00042
H13 0.00044 -0.00211 0.00814
H14 0.00085 0.00023 -0.00080
H15 -0.00445 -0.00668 -0.00687
H16 0.00367 -0.00145 0.00006
H17 0.00090 0.00056 -0.00088
H18 -0.00038 0.00106 -0.00098
H19 -0.00052 0.00017 -0.00110
H20 0.00423 -0.00068 -0.00005
H21 0.00060 -0.00009 0.00096
H22 -0.00060 0.00008 0.00045
H23 -0.00048 -0.00032 0.00096
H24 -0.00024 -0.00071 0.00001
H25 0.00153 0.00108 0.00137
H26 0.00143 -0.00022 0.00178
H27 0.03899 0.06905 0.09862
H28 -0.00122 0.00052 0.00058
H29 0.00023 -0.00202 0.00953
H30 0.00109 -0.00145 0.00300
H31 0.00030 -0.00052 -0.00032
H32 0.00006 -0.00033 -0.00063
H33 -0.00005 0.00020 0.00057
H34 0.00012 0.00157 -0.00985
H35 -0.00022 0.00007 -0.00011
H36 -0.03916 -0.06990 -0.09920
H37 0.00011 0.00007 -0.00065
H38 0.00218 -0.00066 0.00206
H39 0.00004 0.00011 0.00042
H40 0.00006 -0.00020 0.00024
H41 -0.00035 0.00137 0.00002
H42 -0.00058 -0.00008 0.00064
Sc1 -0.00016 0.00194 0.00324
Sc2 -0.00070 -0.00157 -0.00373
Sc3 0.00778 0.02032 -0.00323
Sc4 0.00037 -0.00020 -0.00020
Sc5 0.00154 0.00053 -0.00136
Sc6 -0.00003 0.00062 -0.00162
Sc7 0.00748 0.00907 0.00713
Sc8 0.00515 -0.01249 -0.00127
Sc9 -0.00008 -0.00028 -0.00068
Sc10 0.00679 -0.00014 -0.00219
Sb1 0.00057 -0.00061 0.00052
Sb2 0.05054 -0.00008 -0.00243
Sb3 -0.00106 -0.00022 0.00048
Sb4 -0.09151 -0.01375 0.00145

Sb4 moved by -0.01499 -0.00001 0.00040
H1 -0.00290 0.00029 -0.00075
H2 0.00022 -0.00002 0.00054
H3 -0.00177 0.00002 -0.00100
H4 -0.00041 0.00131 0.00164
H5 0.00151 0.00081 0.00176
H6 0.00490 0.00666 0.00644
H7 -0.00010 0.00010 0.00018
H8 -0.00050 0.00172 -0.00852
H9 -0.00007 -0.00174 0.00235
H10 -0.00346 0.00168 -0.00098
H11 0.00064 -0.00098 0.00143
H12 -0.00006 -0.00006 -0.00039
H13 0.00024 -0.00219 0.00838
H14 0.00099 0.00008 -0.00088
H15 -0.00442 -0.00661 -0.00686
H16 0.00364 -0.00141 0.00004
H17 -0.00123 -0.00066 0.00000
H18 -0.00037 0.00109 -0.00098
H19 -0.00071 0.00013 -0.00118
H20 -0.00402 0.00034 -0.00017
H21 -0.00063 0.00022 0.00012
H22 0.00016 0.00020 -0.00067
H23 0.00015 0.00019 -0.00098
H24 0.00043 0.00064 0.00005
H25 0.00033 0.00002 -0.00002
H26 -0.00139 0.00003 -0.00169
H27 0.03897 0.06903 0.09855
H28 0.00092 -0.00061 -0.00045
H29 -0.00019 -0.00201 0.00940
H30 -0.00066 0.00142 -0.00301
H31 0.00031 -0.00056 -0.00033
H32 0.00001 -0.00024 -0.00047
H33 0.00024 0.00007 -0.00066
H34 0.00024 0.00183 -0.01000
H35 -0.00003 -0.00004 -0.00030
H36 -0.03917 -0.06991 -0.09914
H37 0.00010 0.00012 -0.00065
H38 -0.00227 0.00057 -0.00199
H39 0.00001 0.00005 0.00033
H40 0.00011 -0.00029 -0.00063
H41 0.00025 -0.00133 0.00011
H42 -0.00106 -0.00044 0.00092
Sc1 0.00003 0.00090 0.00329
Sc2 -0.00004 0.00195 0.00336
Sc3 -0.00826 -0.02025 0.00320
Sc4 -0.00006 0.00037 0.00015
Sc5 -0.00229 -0.00003 0.00144
Sc6 0.00000 0.00047 0.00068
Sc7 -0.00709 -0.00878 -0.00659
Sc8 -0.00465 0.01234 0.00138
Sc9 0.00023 -0.00024 0.00030
Sc10 -0.00712 0.00033 0.00253
Sb1 -0.00080 -0.00045 0.00000
Sb2 -0.05537 0.00007 0.00301
Sb3 0.00086 -0.00026 -0.00013
Sb4 0.09559 0.01404 -0.00218

Sb4 moved by 0.00352 0.01458 -0.00020
H1 0.00093 -0.00038 -0.00215
H2 0.00003 -0.00002 -0.00058
H3 0.00025 -0.00021 0.00061
H4 -0.00042 0.00079 0.00151
H5 0.00107 0.01041 0.00547
H6 0.00489 0.00666 0.00642
H7 0.00012 0.00032 0.00075
H8 -0.00040 0.00182 -0.00833
H9 0.00109 0.00194 -0.00379
H10 -0.00349 0.00171 -0.00097
H11 0.00065 -0.00097 0.00145
H12 0.00024 -0.00032 0.00029
H13 0.00055 -0.00195 0.00792
H14 0.00098 0.00004 -0.00083
H15 -0.00442 -0.00661 -0.00684
H16 0.00365 -0.00142 0.00006
H17 -0.00086 -0.00071 0.00034
H18 -0.00039 0.00108 -0.00100
H19 -0.00069 0.00013 -0.00107
H20 0.00067 0.00072 -0.00017
H21 -0.00064 0.00095 0.00066
H22 0.00070 0.00671 -0.00249
H23 -0.00073 0.00000 -0.00022
H24 0.00038 0.00070 0.00016
H25 0.00169 0.00146 0.00184
H26 0.00069 0.00113 -0.00160
H27 0.03896 0.06903 0.09858
H28 -0.00042 0.00097 0.00077
H29 -0.00018 -0.00182 0.00916
H30 0.00008 0.00002 -0.00114
H31 0.00031 -0.00055 -0.00032
H32 0.00001 -0.00019 -0.00057
H33 -0.00004 0.00052 -0.00040
H34 0.00024 0.00170 -0.00994
H35 -0.00011 0.00028 -0.00023
H36 -0.03915 -0.06988 -0.09917
H37 0.00011 0.00011 -0.00064
H38 0.00088 -0.00131 0.00124
H39 0.00004 0.00015 0.00043
H40 0.00001 -0.00091 -0.00074
H41 0.00162 0.00412 -0.00098
H42 0.00007 0.00070 0.00080
Sc1 -0.00042 0.00181 0.00284
Sc2 0.00030 0.00149 0.00394
Sc3 0.01188 0.02990 -0.00292
Sc4 -0.00020 -0.00093 -0.00052
Sc5 0.00044 0.00259 0.00079
Sc6 0.00017 0.00060 -0.00089
Sc7 0.00319 0.01088 0.01181
Sc8 -0.00332 0.01149 0.00096
Sc9 0.00064 -0.00107 -0.00061
Sc10 0.00260 0.00973 -0.00445
Sb1 -0.00026 -0.00049 0.00041
Sb2 0.01197 0.00449 0.00743
Sb3 -0.00014 -0.00014 0.00002
Sb4 -0.03584 -0.09732 -0.01312

Sb4 moved by -0.00352 -0.01458 0.00020
H1 -0.00158 0.00015 0.00213
H2 -0.00028 -0.00005 0.00067
H3 -0.00050 0.00026 -0.00070
H4 0.00027 -0.00038 -0.00001
H5 -0.00141 -0.01040 -0.00498
H6 0.00493 0.00670 0.00644
H7 0.00006 -0.00026 -0.00070
H8 -0.00040 0.00167 -0.00862
H9 -0.00080 -0.00215 0.00370
H10 -0.00348 0.00169 -0.00097
H11 0.00063 -0.00096 0.00140
H12 0.00036 0.00000 -0.00028
H13 0.00014 -0.00235 0.00860
H14 0.00086 0.00026 -0.00086
H15 -0.00446 -0.00668 -0.00688
H16 0.00366 -0.00144 0.00004
H17 0.00057 0.00060 -0.00126
H18 -0.00036 0.00106 -0.00096
H19 -0.00054 0.00018 -0.00121
H20 -0.00055 -0.00105 -0.00005
H21 0.00059 -0.00080 0.00042
H22 -0.00113 -0.00657 0.00236
H23 0.00041 -0.00013 0.00016
H24 -0.00020 -0.00079 -0.00013
H25 0.00014 -0.00042 -0.00053
H26 -0.00068 -0.00131 0.00167
H27 0.03899 0.06906 0.09859
H28 0.00011 -0.00105 -0.00067
H29 0.00022 -0.00222 0.00977
H30 0.00034 0.00003 0.00106
H31 0.00030 -0.00053 -0.00032
H32 0.00006 -0.00039 -0.00054
H33 0.00024 -0.00024 0.00031
H34 0.00012 0.00171 -0.00991
H35 -0.00014 -0.00025 -0.00019
H36 -0.03918 -0.06993 -0.09917
H37 0.00011 0.00009 -0.00067
H38 -0.00097 0.00123 -0.00121
H39 0.00000 0.00001 0.00033
H40 0.00015 0.00042 0.00033
H41 -0.00163 -0.00408 0.00118
H42 -0.00172 -0.00126 0.00076
Sc1 0.00030 0.00100 0.00374
Sc2 -0.00105 -0.00100 -0.00414
Sc3 -0.01312 -0.03118 0.00297
Sc4 0.00052 0.00115 0.00052
Sc5 -0.00115 -0.00212 -0.00063
Sc6 -0.00020 0.00049 -0.00001
Sc7 -0.00253 -0.01041 -0.01095
Sc8 0.00393 -0.01158 -0.00098
Sc9 -0.00050 0.00058 0.00030
Sc10 -0.00293 -0.00966 0.00496
Sb1 -0.00003 -0.00058 0.00010
Sb2 -0.01225 -0.00427 -0.00722
Sb3 -0.00001 -0.00034 0.00031
Sb4 0.03575 0.09852 0.01197

Sb4 moved by -0.00011 0.00222 0.01483
H1 -0.00066 -0.00018 -0.00239
H2 -0.00048 -0.00028 0.00036
H3 -0.00016 -0.00036 -0.00033
H4 -0.00123 0.00177 0.00189
H5 0.00020 0.00558 0.00146
H6 0.00484 0.00663 0.00638
H7 0.00001 0.00048 0.00051
H8 -0.00026 0.00171 -0.00822
H9 -0.00075 -0.00316 -0.00069
H10 -0.00349 0.00172 -0.00098
H11 0.00065 -0.00097 0.00148
H12 0.00001 -0.00047 0.00003
H13 -0.00003 -0.00234 0.00858
H14 0.00092 0.00014 -0.00069
H15 -0.00438 -0.00658 -0.00681
H16 0.00366 -0.00140 0.00006
H17 -0.00383 -0.00002 0.00236
H18 -0.00039 0.00111 -0.00104
H19 -0.00064 0.00011 -0.00108
H20 0.00022 -0.00039 -0.00120
H21 -0.00013 0.00069 0.00024
H22 -0.00023 -0.00143 -0.00049
H23 0.00061 -0.00022 -0.00046
H24 0.00055 0.00079 -0.00007
H25 0.00251 0.00261 0.00169
H26 0.00063 0.00177 -0.00149
H27 0.03897 0.06901 0.09853
H28 -0.00036 0.00179 0.00039
H29 0.00042 -0.00217 0.00975
H30 0.00066 -0.00109 -0.00272
H31 0.00032 -0.00057 -0.00033
H32 0.00001 -0.00050 -0.00106
H33 0.00008 -0.00114 0.00052
H34 -0.00001 0.00163 -0.00971
H35 -0.00006 -0.00005 0.00001
H36 -0.03916 -0.06986 -0.09911
H37 0.00012 0.00016 -0.00062
H38 0.00252 -0.00038 0.00148
H39 0.00004 0.00053 0.00153
H40 0.00004 0.00015 0.00038
H41 -0.00013 0.00120 -0.00159
H42 -0.00081 -0.00003 0.00017
Sc1 -0.00026 0.00149 0.00164
Sc2 -0.00021 0.00124 0.01051
Sc3 0.00127 0.00429 0.00739
Sc4 0.00053 -0.00026 -0.00081
Sc5 -0.00047 0.00180 0.00385
Sc6 -0.00010 0.00080 -0.00106
Sc7 0.00172 0.00837 0.01052
Sc8 0.00128 0.00050 0.00541
Sc9 -0.00029 -0.00031 -0.00032
Sc10 -0.00228 -0.00338 0.01729
Sb1 0.00010 -0.00052 0.00067
Sb2 -0.00082 0.00833 -0.00892
Sb3 -0.00029 -0.00026 0.00095
Sb4 -0.00094 -0.02809 -0.04382

Sb4 moved by 0.00011 -0.00222 -0.01483
H1 0.00006 -0.00005 0.00231
H2 0.00022 0.00021 -0.00028
H3 -0.00010 0.00039 0.00024
H4 0.00109 -0.00138 -0.00040
H5 -0.00054 -0.00562 -0.00114
H6 0.00498 0.00673 0.00648
H7 0.00017 -0.00041 -0.00045
H8 -0.00053 0.00178 -0.00873
H9 0.00105 0.00295 0.00053
H10 -0.00347 0.00168 -0.00096
H11 0.00064 -0.00095 0.00137
H12 0.00057 0.00015 -0.00002
H13 0.00071 -0.00195 0.00793
H14 0.00091 0.00016 -0.00100
H15 -0.00450 -0.00671 -0.00691
H16 0.00365 -0.00145 0.00004
H17 0.00347 -0.00009 -0.00320
H18 -0.00036 0.00104 -0.00092
H19 -0.00060 0.00020 -0.00120
H20 -0.00001 0.00004 0.00098
H21 0.00008 -0.00057 0.00084
H22 -0.00019 0.00164 0.00030
H23 -0.00092 0.00011 0.00038
H24 -0.00036 -0.00085 0.00012
H25 -0.00068 -0.00157 -0.00036
H26 -0.00060 -0.00187 0.00155
H27 0.03899 0.06908 0.09864
H28 0.00005 -0.00184 -0.00027
H29 -0.00038 -0.00186 0.00917
H30 -0.00026 0.00109 0.00262
H31 0.00029 -0.00051 -0.00032
H32 0.00006 -0.00007 -0.00006
H33 0.00011 0.00138 -0.00062
H34 0.00035 0.00177 -0.01014
H35 -0.00019 0.00009 -0.00043
H36 -0.03917 -0.06994 -0.09923
H37 0.00010 0.00004 -0.00069
H38 -0.00257 0.00029 -0.00146
H39 0.00001 -0.00038 -0.00081
H40 0.00014 -0.00063 -0.00078
H41 0.00003 -0.00121 0.00175
H42 -0.00082 -0.00051 0.00140
Sc1 0.00013 0.00132 0.00491
Sc2 -0.00067 -0.00065 -0.01057
Sc3 -0.00151 -0.00366 -0.00752
Sc4 -0.00022 0.00047 0.00081
Sc5 -0.00025 -0.00130 -0.00368
Sc6 0.00009 0.00028 0.00018
Sc7 -0.00120 -0.00804 -0.01021
Sc8 -0.00103 -0.00021 -0.00529
Sc9 0.00044 -0.00020 0.00002
Sc10 0.00198 0.00309 -0.01590
Sb1 -0.00039 -0.00054 -0.00016
Sb2 0.00056 -0.00819 0.00909
Sb3 0.00015 -0.00022 -0.00063
Sb4 0.00045 0.02748 0.04266
```

### The modes' shifts

Each relaxed mode's eigenvector was applied to the two cells' dynamical matrices, which gives its frequency in each to first order and keeps the modes paired. The bulk modulus from the two cells is 0.1282/0.02400 = 5.3 GPa. For the highest mode the slope is (4376.13 − 4377.22)/0.1282 = -8.51 cm⁻¹ per GPa, and its Grüneisen parameter, the modulus times the slope over the frequency, is 5.3 × -8.51/4382.8 = -0.01. An error bar is half the difference between the slopes from squeezing and from stretching, so it holds both the noise and the curvature.

| cm⁻¹ | Symmetry | Squeezed | Stretched | Slope (cm⁻¹ per GPa) | Grüneisen parameter | Kinetic energy and motion |
| --- | --- | --- | --- | --- | --- | --- |
| 47.74 | A | 58.50 | 62.72 | -32.90 ± 199.83 | -3.68 | H 97%; shifts H₂ groups |
| 51.47 | A | 52.23 | 52.52 | -2.22 ± 14.08 | -0.23 | Sb 93% |
| 54.59 | A | 54.99 | 54.90 | 0.71 ± 5.85 | 0.07 | Sb 94% |
| 55.49 | A | 56.55 | 57.57 | -7.94 ± 23.79 | -0.76 | Sb 76%, Sc 18% |
| 67.86 | A | 70.20 | 70.96 | -5.98 ± 42.29 | -0.47 | Sb 87% |
| 74.77 | A | 89.22 | 90.48 | -9.78 ± 237.83 | -0.70 | Sb 78% |
| 80.62 | A | 123.81 | 128.17 | -33.99 ± 714.98 | -2.25 | H 89%; shifts H₂ groups |
| 82.07 | A | 102.61 | 101.80 | 6.32 ± 320.08 | 0.41 | H 91%; shifts H₂ groups |
| 87.99 | A | 136.36 | 146.09 | -75.86 ± 834.28 | -4.61 | H 96% |
| 94.06 | A | 96.43 | 94.41 | 15.77 ± 23.58 | 0.90 | Sb 81% |
| 96.47 | A | 107.27 | 110.78 | -27.41 ± 195.58 | -1.52 | H 66%, Sc 20%; shifts H₂ groups |
| 97.18 | A | 112.74 | 107.77 | 38.77 ± 212.46 | 2.13 | H 67%, Sb 18%, Sc 15%; shifts H₂ groups |
| 100.61 | A | 107.94 | 106.75 | 9.23 ± 108.04 | 0.49 | Sb 59%, Sc 27% |
| 107.55 | A | 114.41 | 109.66 | 37.02 ± 75.95 | 1.84 | H 54%, Sc 30%, Sb 16% |
| 114.34 | A | 125.12 | 121.72 | 26.52 ± 147.56 | 1.24 | H 67%, Sc 20% |
| 119.18 | A | 122.27 | 121.71 | 4.35 ± 45.14 | 0.20 | Sc 49%, Sb 40% |
| 123.71 | A | 125.69 | 125.48 | 1.65 ± 29.92 | 0.07 | Sb 70%, Sc 21% |
| 124.61 | A | 142.29 | 139.69 | 20.26 ± 262.32 | 0.87 | H 83%; shifts H₂ groups |
| 129.20 | A | 154.30 | 152.57 | 13.56 ± 386.04 | 0.56 | Sb 42%, H 35%, Sc 23% |
| 131.11 | A | 133.86 | 132.93 | 7.29 ± 37.16 | 0.30 | Sb 72% |
| 134.49 | A | 187.41 | 189.67 | -17.58 ± 854.79 | -0.70 | H 77% |
| 135.68 | A | 166.92 | 163.33 | 27.99 ± 470.65 | 1.10 | H 72%, Sb 21% |
| 141.68 | A | 154.86 | 153.47 | 10.85 ± 199.44 | 0.41 | H 91% |
| 142.10 | A | 188.56 | 186.13 | 18.93 ± 720.03 | 0.71 | H 51%, Sc 29%, Sb 20% |
| 147.27 | A | 163.92 | 156.61 | 56.99 ± 213.65 | 2.07 | H 82%; shifts H₂ groups |
| 150.60 | A | 172.60 | 173.54 | -7.32 ± 355.36 | -0.26 | Sc 53%, H 34% |
| 154.04 | A | 166.96 | 164.15 | 21.92 ± 185.55 | 0.76 | H 47%, Sc 47% |
| 155.75 | A | 177.44 | 174.70 | 21.29 ± 325.03 | 0.73 | H 53%, Sc 44% |
| 157.22 | A | 183.03 | 182.95 | 0.62 ± 408.68 | 0.02 | Sc 53%, H 37% |
| 158.35 | A | 180.49 | 174.94 | 43.31 ± 312.74 | 1.46 | H 83%; shifts H₂ groups |
| 161.91 | A | 189.46 | 184.39 | 39.54 ± 401.92 | 1.31 | H 80%, Sc 17% |
| 164.84 | A | 255.67 | 257.81 | -16.67 ± 1455.11 | -0.54 | H 73%, Sc 23% |
| 168.32 | A | 220.23 | 216.86 | 26.29 ± 799.85 | 0.83 | H 81%, Sc 15% |
| 169.36 | A | 240.97 | 232.00 | 69.94 ± 1073.66 | 2.21 | H 97%; shifts H₂ groups |
| 173.71 | A | 183.63 | 178.76 | 38.05 ± 123.66 | 1.17 | Sc 51%, H 44% |
| 180.00 | A | 180.56 | 179.90 | 5.15 ± 4.28 | 0.15 | Sc 92% |
| 181.53 | A | 186.33 | 185.79 | 4.16 ± 72.41 | 0.12 | Sc 64%, H 32% |
| 183.99 | A | 197.67 | 194.30 | 26.32 ± 193.64 | 0.76 | H 61%, Sc 34% |
| 186.63 | A | 191.14 | 188.69 | 19.07 ± 54.52 | 0.55 | H 61%, Sc 34% |
| 191.98 | A | 194.11 | 193.11 | 7.83 ± 26.90 | 0.22 | Sc 84%, H 15% |
| 194.32 | A | 200.05 | 199.57 | 3.78 ± 87.57 | 0.10 | Sc 90% |
| 195.30 | A | 251.08 | 246.87 | 32.85 ± 855.41 | 0.90 | H 92%; shifts H₂ groups |
| 199.69 | A | 226.20 | 221.61 | 35.74 ± 388.63 | 0.96 | H 78%, Sc 21% |
| 201.24 | A | 203.47 | 202.63 | 6.56 ± 29.60 | 0.17 | Sc 72%, H 26% |
| 202.27 | A | 206.10 | 203.68 | 18.81 ± 43.94 | 0.50 | Sc 57%, H 42% |
| 203.56 | A | 228.77 | 220.30 | 66.02 ± 341.20 | 1.73 | H 91%; shifts H₂ groups |
| 206.22 | A | 252.97 | 240.69 | 95.77 ± 656.48 | 2.48 | H 88%; shifts H₂ groups |
| 207.43 | A | 208.25 | 207.70 | 4.33 ± 9.15 | 0.11 | Sc 91% |
| 209.28 | A | 210.70 | 209.72 | 7.66 ± 15.80 | 0.20 | Sc 83% |
| 211.56 | A | 226.77 | 223.97 | 21.88 ± 221.83 | 0.55 | H 66%, Sc 33% |
| 213.53 | A | 225.99 | 221.71 | 33.42 ± 168.02 | 0.84 | Sc 51%, H 47% |
| 216.83 | A | 227.15 | 226.37 | 6.07 ± 158.29 | 0.15 | H 91% |
| 220.68 | A | 252.25 | 244.23 | 62.52 ± 445.25 | 1.51 | H 70%, Sc 29% |
| 222.73 | A | 238.20 | 233.90 | 33.56 ± 215.55 | 0.81 | Sc 67%, H 31% |
| 225.69 | A | 230.29 | 222.43 | 61.26 ± 18.67 | 1.45 | Sc 64%, H 35% |
| 227.06 | A | 235.17 | 220.88 | 111.44 ± 29.84 | 2.62 | H 56%, Sc 44% |
| 229.72 | A | 253.12 | 243.24 | 77.03 ± 302.74 | 1.79 | H 93%; shifts H₂ groups |
| 234.76 | A | 241.85 | 231.61 | 79.86 ± 41.62 | 1.82 | H 53%, Sc 46% |
| 235.42 | A | 249.25 | 240.87 | 65.32 ± 161.39 | 1.48 | Sc 57%, H 41% |
| 239.05 | A | 306.43 | 299.22 | 56.18 ± 1018.57 | 1.26 | Sc 55%, H 43% |
| 242.51 | A | 304.85 | 297.61 | 56.44 ± 938.47 | 1.24 | H 75%, Sc 25% |
| 243.96 | A | 280.04 | 261.24 | 146.57 ± 442.16 | 3.21 | H 97%; turns H₂ groups |
| 254.84 | A | 258.19 | 257.53 | 5.12 ± 48.48 | 0.11 | Sc 72%, H 25% |
| 256.05 | A | 261.51 | 261.32 | 1.51 ± 85.29 | 0.03 | H 51%, Sc 48% |
| 260.83 | A | 272.63 | 275.29 | -20.77 ± 205.55 | -0.43 | H 99%; turns H₂ groups |
| 264.50 | A | 269.07 | 269.07 | -0.01 ± 72.47 | 0.00 | Sc 53%, H 45% |
| 268.01 | A | 269.70 | 268.23 | 11.41 ± 16.60 | 0.23 | H 90% |
| 269.93 | A | 275.88 | 273.95 | 15.01 ± 81.04 | 0.30 | H 93%; turns H₂ groups |
| 274.91 | A | 283.08 | 284.53 | -11.29 ± 139.45 | -0.22 | H 62%, Sc 38% |
| 278.75 | A | 283.17 | 285.60 | -18.94 ± 86.97 | -0.36 | H 66%, Sc 33% |
| 282.58 | A | 286.54 | 283.03 | 27.36 ± 38.53 | 0.52 | H 77%, Sc 23%; shifts H₂ groups |
| 285.18 | A | 286.43 | 285.67 | 5.87 ± 14.53 | 0.11 | Sc 50%, H 49% |
| 297.65 | A | 300.12 | 299.83 | 2.24 ± 37.25 | 0.04 | Sc 52%, H 48% |
| 311.20 | A | 314.64 | 310.18 | 34.77 ± 23.84 | 0.60 | Sc 86% |
| 313.37 | A | 340.27 | 304.78 | 276.74 ± 181.30 | 4.72 | H 88%; shifts H₂ groups |
| 318.19 | A | 319.44 | 317.19 | 17.51 ± 4.29 | 0.29 | Sc 86% |
| 322.15 | A | 323.57 | 321.26 | 18.02 ± 6.66 | 0.30 | Sc 76%, H 24% |
| 324.19 | A | 330.02 | 320.51 | 74.13 ± 26.76 | 1.22 | H 94%; shifts H₂ groups |
| 329.94 | A | 334.91 | 326.07 | 68.91 ± 17.74 | 1.12 | H 89%; shifts H₂ groups |
| 338.18 | A | 339.09 | 337.42 | 13.05 ± 2.84 | 0.21 | Sc 83%, H 17% |
| 339.32 | A | 341.01 | 338.23 | 21.66 ± 7.59 | 0.34 | H 60%, Sc 40% |
| 351.62 | A | 351.87 | 351.41 | 3.57 ± 0.72 | 0.05 | Sc 98% |
| 369.31 | A | 396.85 | 346.93 | 389.28 ± 91.81 | 5.63 | H 100%; turns H₂ groups |
| 447.35 | A | 449.02 | 445.91 | 24.27 ± 4.99 | 0.29 | H 98% |
| 459.20 | A | 475.52 | 444.76 | 239.80 ± 46.25 | 2.79 | H 96%; shifts H₂ groups |
| 485.46 | A | 495.02 | 476.95 | 140.88 ± 26.69 | 1.55 | H 95%; shifts H₂ groups |
| 501.30 | A | 502.31 | 500.43 | 14.60 ± 3.08 | 0.16 | H 96% |
| 510.99 | A | 518.98 | 503.53 | 120.44 ± 19.98 | 1.26 | H 97%; shifts H₂ groups |
| 535.50 | A | 535.10 | 535.94 | -6.48 ± 0.54 | -0.06 | H 98% |
| 574.47 | A | 574.06 | 574.93 | -6.81 ± 0.51 | -0.06 | H 99% |
| 601.31 | A | 602.12 | 600.54 | 12.31 ± 1.88 | 0.11 | H 98% |
| 610.34 | A | 610.65 | 610.13 | 4.00 ± 1.31 | 0.04 | H 98% |
| 626.82 | A | 626.48 | 627.22 | -5.75 ± 0.35 | -0.05 | H 98% |
| 643.91 | A | 643.57 | 644.28 | -5.49 ± 0.56 | -0.05 | H 99% |
| 673.46 | A | 673.67 | 673.31 | 2.80 ± 0.77 | 0.02 | H 99% |
| 716.23 | A | 716.69 | 715.78 | 7.10 ± 1.03 | 0.05 | H 99% |
| 723.02 | A | 723.77 | 722.30 | 11.52 ± 1.69 | 0.09 | H 99%; stretches Sc–H |
| 738.63 | A | 737.40 | 740.02 | -20.44 ± 1.42 | -0.15 | H 99% |
| 773.93 | A | 773.09 | 774.88 | -13.89 ± 0.99 | -0.10 | H 99% |
| 794.97 | A | 794.40 | 795.64 | -9.67 ± 0.58 | -0.07 | H 99%; stretches Sc–H |
| 813.94 | A | 815.13 | 812.86 | 17.67 ± 3.16 | 0.12 | H 98%; stretches Sc–H |
| 844.31 | A | 850.14 | 839.03 | 86.62 ± 15.58 | 0.55 | H 100%; stretches Sc–H |
| 845.96 | A | 848.46 | 843.71 | 37.07 ± 6.82 | 0.23 | H 99%; stretches Sc–H |
| 861.70 | A | 869.21 | 855.00 | 110.84 ± 20.94 | 0.69 | H 100%; turns H₂ groups |
| 871.10 | A | 874.96 | 867.64 | 57.04 ± 10.73 | 0.35 | H 99%; stretches Sc–H |
| 873.81 | A | 874.93 | 872.73 | 17.13 ± 2.58 | 0.10 | H 99%; stretches Sc–H |
| 885.75 | A | 888.11 | 883.45 | 36.37 ± 5.22 | 0.22 | H 99%; stretches Sc–H |
| 889.03 | A | 893.17 | 885.01 | 63.69 ± 9.29 | 0.38 | H 99%; turns H₂ groups |
| 905.15 | A | 909.47 | 901.14 | 64.97 ± 11.01 | 0.38 | H 99%; stretches Sc–H |
| 914.19 | A | 915.88 | 912.50 | 26.35 ± 3.59 | 0.15 | H 99%; stretches Sc–H |
| 929.14 | A | 933.21 | 927.05 | 48.07 ± 22.05 | 0.28 | H 100%; turns H₂ groups |
| 932.33 | A | 934.83 | 930.59 | 33.06 ± 10.33 | 0.19 | H 99%; stretches Sc–H |
| 942.82 | A | 944.42 | 941.23 | 24.84 ± 3.22 | 0.14 | H 98%; stretches Sc–H |
| 949.17 | A | 951.30 | 946.97 | 33.78 ± 3.96 | 0.19 | H 99%; stretches Sc–H |
| 963.47 | A | 965.01 | 961.92 | 24.09 ± 3.08 | 0.13 | H 99%; stretches Sc–H |
| 977.37 | A | 979.17 | 975.58 | 28.06 ± 3.69 | 0.15 | H 99%; stretches Sc–H |
| 999.36 | A | 1001.47 | 997.17 | 33.50 ± 3.77 | 0.18 | H 99%; stretches Sc–H |
| 1012.78 | A | 1013.05 | 1012.49 | 4.33 ± 0.44 | 0.02 | H 99%; stretches Sc–H |
| 1018.44 | A | 1019.37 | 1017.50 | 14.56 ± 1.88 | 0.08 | H 99%; stretches Sc–H |
| 1023.82 | A | 1025.96 | 1021.66 | 33.54 ± 4.16 | 0.18 | H 99%; stretches Sc–H |
| 1035.56 | A | 1036.67 | 1034.40 | 17.69 ± 2.03 | 0.09 | H 99%; stretches Sc–H |
| 1038.08 | A | 1038.08 | 1038.03 | 0.41 ± 0.34 | 0.00 | H 99%; stretches Sc–H |
| 1058.89 | A | 1059.74 | 1058.01 | 13.47 ± 1.51 | 0.07 | H 99%; stretches Sc–H |
| 1061.27 | A | 1061.93 | 1060.60 | 10.39 ± 1.20 | 0.05 | H 99%; stretches Sc–H |
| 1071.99 | A | 1073.92 | 1070.00 | 30.60 ± 3.51 | 0.15 | H 100%; stretches Sc–H |
| 1104.74 | A | 1106.42 | 1103.07 | 26.12 ± 3.43 | 0.13 | H 99%; stretches Sc–H |
| 1107.50 | A | 1109.72 | 1105.28 | 34.64 ± 4.47 | 0.17 | H 99%; stretches Sc–H |
| 1161.77 | A | 1162.46 | 1161.06 | 10.95 ± 1.23 | 0.05 | H 100%; stretches Sc–H |
| 1173.75 | A | 1173.99 | 1173.52 | 3.70 ± 0.47 | 0.02 | H 99%; stretches Sc–H |
| 1195.28 | A | 1196.64 | 1193.91 | 21.30 ± 2.69 | 0.10 | H 100%; stretches Sc–H |
| 1201.00 | A | 1202.22 | 1199.78 | 19.06 ± 2.46 | 0.08 | H 99%; stretches Sc–H |
| 1208.45 | A | 1209.68 | 1207.21 | 19.26 ± 2.44 | 0.09 | H 100%; stretches Sc–H |
| 1222.59 | A | 1223.57 | 1221.59 | 15.45 ± 1.88 | 0.07 | H 100%; stretches Sc–H |
| 1253.63 | A | 1255.51 | 1251.72 | 29.59 ± 3.68 | 0.13 | H 99%; stretches Sc–H |
| 1265.97 | A | 1265.93 | 1266.00 | -0.48 ± 0.18 | 0.00 | H 99%; stretches Sc–H |
| 1281.71 | A | 1283.76 | 1279.62 | 32.27 ± 3.97 | 0.13 | H 99%; stretches Sc–H |
| 1301.69 | A | 1303.43 | 1299.93 | 27.24 ± 3.41 | 0.11 | H 99%; stretches Sc–H |
| 1311.24 | A | 1313.24 | 1309.22 | 31.35 ± 3.92 | 0.13 | H 100%; stretches Sc–H |
| 1340.61 | A | 1342.28 | 1338.90 | 26.37 ± 3.23 | 0.11 | H 99%; stretches Sc–H |
| 1357.57 | A | 1359.76 | 1355.36 | 34.32 ± 4.36 | 0.14 | H 99%; stretches Sc–H |
| 1362.96 | A | 1364.97 | 1360.93 | 31.53 ± 4.02 | 0.12 | H 99%; stretches Sc–H |
| 1371.41 | A | 1373.58 | 1369.21 | 34.05 ± 4.19 | 0.13 | H 100%; stretches Sc–H |
| 1394.37 | A | 1394.83 | 1393.81 | 7.93 ± 0.29 | 0.03 | H 99%; stretches Sc–H |
| 1394.92 | A | 1395.35 | 1394.45 | 7.06 ± 0.64 | 0.03 | H 99%; stretches Sc–H |
| 1413.82 | A | 1414.04 | 1413.57 | 3.65 ± 0.30 | 0.01 | H 100%; stretches Sc–H |
| 1423.16 | A | 1425.46 | 1420.84 | 36.02 ± 4.50 | 0.14 | H 100%; stretches Sc–H |
| 1446.19 | A | 1448.52 | 1443.82 | 36.63 ± 4.55 | 0.14 | H 99%; stretches Sc–H |
| 1459.43 | A | 1461.28 | 1457.56 | 28.96 ± 3.55 | 0.11 | H 99%; stretches Sc–H |
| 1461.46 | A | 1462.49 | 1460.35 | 16.68 ± 1.47 | 0.06 | H 100%; stretches Sc–H |
| 1482.07 | A | 1483.42 | 1480.71 | 21.07 ± 2.65 | 0.08 | H 99%; stretches Sc–H |
| 1505.51 | A | 1508.12 | 1502.83 | 41.25 ± 4.87 | 0.15 | H 99%; stretches Sc–H |
| 1523.85 | A | 1525.30 | 1522.38 | 22.74 ± 2.77 | 0.08 | H 100%; stretches Sc–H |
| 1548.46 | A | 1550.34 | 1546.58 | 29.32 ± 3.80 | 0.10 | H 99%; stretches Sc–H |
| 1586.51 | A | 1587.14 | 1585.87 | 9.84 ± 1.22 | 0.03 | H 99%; stretches Sc–H |
| 1622.35 | A | 1624.72 | 1619.97 | 37.05 ± 4.77 | 0.12 | H 99%; stretches Sc–H |
| 4115.83 | A | 4113.23 | 4118.37 | -40.09 ± 5.74 | -0.05 | H 100%; stretches H–H |
| 4120.13 | A | 4115.07 | 4119.51 | -34.61 ± 49.54 | -0.04 | H 100%; stretches H–H |
| 4132.25 | A | 4127.96 | 4135.60 | -59.59 ± 15.24 | -0.08 | H 100%; stretches H–H |
| 4323.50 | A | 4314.78 | 4331.01 | -126.49 ± 26.13 | -0.16 | H 100%; stretches H–H |
| 4372.25 | A | 4362.82 | 4364.65 | -14.27 ± 136.76 | -0.02 | H 100%; stretches H–H |
| 4375.37 | A | 4358.59 | 4359.44 | -6.63 ± 260.28 | -0.01 | H 100%; stretches H–H |
| 4376.37 | A | 4359.09 | 4359.17 | -0.63 ± 273.46 | 0.00 | H 100%; stretches H–H |
| 4377.58 | A | 4337.77 | 4338.32 | -4.31 ± 627.44 | -0.01 | H 100%; stretches H–H |
| 4380.46 | A | 4379.81 | 4378.36 | 11.31 ± 20.26 | 0.01 | H 100%; stretches H–H |
| 4382.83 | A | 4376.13 | 4377.22 | -8.51 ± 98.58 | -0.01 | H 100%; stretches H–H |

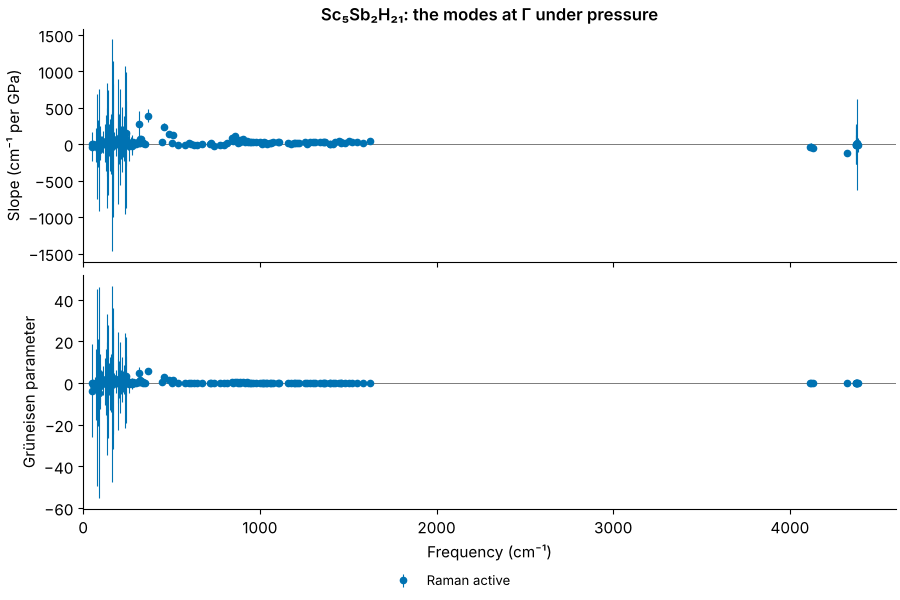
The slope with pressure (top) and the Grüneisen parameter (bottom) of each mode at Γ of polymorph S3 of Sc5Sb2H21. An error bar is half the difference between the slopes from squeezing and from stretching.

The error bars are numerical, and rounded up. They leave out the functional's own error, which is usually the larger, and all effects of temperature.

```
Our DFT code, r²SCAN+rVV10, the stress and forces of a strained cell: 56 atoms (P1 at rest), 6×6×3 k-points, 500 eV, 7 s (median of 12 runs) on one NVIDIA GB200 GPU
Our DFT code, r²SCAN+rVV10, the forces in the squeezed cell: 56 atoms (P1 at rest), 6×6×3 k-points, 500 eV, 6 s (median of 337 runs) on one NVIDIA GB200 GPU
Our DFT code, r²SCAN+rVV10, the forces in the stretched cell: 56 atoms (P1 at rest), 6×6×3 k-points, 500 eV, 6 s (median of 337 runs) on one NVIDIA GB200 GPU
```

## Inelastic neutron scattering of polymorph S3

The phonons here are calculated in the learned interatomic potential that was used for the structure search.

A neutron that creates a phonon loses that phonon's energy, so the scattering at each momentum transfer Q maps the spectrum. For one mode of angular frequency ω and eigenvector e, the strength is |Σ b·exp(−Q·U·Q/2)·(Q·e)/√m|²·(n + 1)·ħ/(2ω). Σ runs over the primitive cell's N atoms, b is the natural element's coherent scattering length in pymatgen's table, U the atom's mean square displacement, m its mass and n the mode's occupation. The dynamical matrix is taken at Q with the atoms' positions in its phases, so e already holds the phase factor through which the atoms interfere. S(Q, E) is the sum of the strengths in an energy bin, averaged over the directions of Q, and divided by N and by the bin's width. Modes under 0.1 THz are left out.

### Polymorph S3

The phonons are the learned potential's, from a supercell of 3416 atoms. In each of 40 shells of Q, 0.25 1/Å thick, 100 vectors were drawn at random. The table gives S(Q, E) in thousandths of fm² per meV and atom, averaged over ranges of Q in 1/Å. Empty rows are skipped. Below the optical modes the scattering comes from few of the vectors, and is the least sure. Warming fills the low modes, but its thermal factor also weakens every one-phonon line, so the warm spectrum can lie under the cold one at high energies.

| Energy (meV) | 20 K, Q 0 to 2 | 20 K, Q 2 to 4 | 20 K, Q 4 to 6 | 20 K, Q 6 to 8 | 20 K, Q 8 to 10 | 300 K, Q 2 to 10 |
| --- | --- | --- | --- | --- | --- | --- |
| 0.0 to 2.6 | 1.3 | 19.7 | 65.5 | 110.8 | 217.8 | 676.2 |
| 2.6 to 5.2 | 3.3 | 32.6 | 39.8 | 55.7 | 87.1 | 168.7 |
| 5.2 to 7.8 | 9.3 | 56.4 | 46.1 | 58.0 | 79.0 | 109.7 |
| 7.8 to 10.4 | 22.9 | 109.0 | 76.2 | 79.1 | 117.3 | 122.1 |
| 10.4 to 13.0 | 16.7 | 71.1 | 44.1 | 35.6 | 43.4 | 41.8 |
| 13.0 to 15.5 | 16.8 | 69.1 | 64.9 | 68.1 | 91.3 | 71.4 |
| 15.5 to 18.1 | 18.3 | 72.2 | 72.0 | 86.9 | 127.3 | 85.1 |
| 18.1 to 20.7 | 20.9 | 66.6 | 81.3 | 106.5 | 163.0 | 94.5 |
| 20.7 to 23.3 | 24.9 | 70.6 | 82.9 | 103.0 | 149.6 | 86.9 |
| 23.3 to 25.9 | 18.2 | 54.9 | 80.5 | 103.8 | 161.1 | 87.2 |
| 25.9 to 28.5 | 12.6 | 41.9 | 72.0 | 96.9 | 142.0 | 74.9 |
| 28.5 to 31.1 | 11.9 | 36.9 | 62.4 | 80.9 | 122.1 | 60.0 |
| 31.1 to 33.7 | 10.6 | 38.3 | 56.9 | 69.2 | 93.7 | 46.0 |
| 33.7 to 36.3 | 5.9 | 23.1 | 37.6 | 46.2 | 63.5 | 30.7 |
| 36.3 to 38.9 | 6.6 | 23.3 | 36.6 | 48.5 | 58.9 | 28.4 |
| 38.9 to 41.5 | 5.6 | 17.9 | 25.1 | 39.4 | 58.9 | 25.9 |
| 41.5 to 44.1 | 3.0 | 9.5 | 14.6 | 24.8 | 37.0 | 15.9 |
| 44.1 to 46.6 | 0.3 | 1.3 | 2.9 | 5.5 | 9.8 | 4.1 |
| 46.6 to 49.2 | 2.4 | 10.8 | 10.4 | 8.1 | 5.9 | 4.2 |
| 49.2 to 51.8 | 1.3 | 7.4 | 7.8 | 6.1 | 4.1 | 3.3 |
| 51.8 to 54.4 | 0.8 | 3.3 | 3.9 | 3.6 | 2.3 | 1.7 |
| 54.4 to 57.0 | 0.1 | 1.0 | 1.1 | 1.3 | 1.3 | 0.8 |
| 57.0 to 59.6 | 0.9 | 7.8 | 11.9 | 14.7 | 11.0 | 7.6 |
| 59.6 to 62.2 | 2.1 | 8.9 | 6.5 | 4.9 | 4.5 | 1.9 |
| 62.2 to 64.8 | 0.5 | 7.9 | 10.7 | 15.3 | 12.6 | 7.9 |
| 64.8 to 67.4 | 0.1 | 1.0 | 1.7 | 1.9 | 2.5 | 1.1 |
| 67.4 to 70.0 | 0.8 | 12.0 | 19.1 | 25.4 | 20.7 | 13.1 |
| 70.0 to 72.6 | 0.4 | 3.5 | 5.4 | 7.6 | 6.8 | 4.1 |
| 75.2 to 77.7 | 0.8 | 6.5 | 10.5 | 13.3 | 11.6 | 6.8 |
| 77.7 to 80.3 | 1.0 | 7.3 | 12.0 | 14.9 | 13.0 | 7.7 |
| 80.3 to 82.9 | 1.3 | 10.6 | 18.4 | 23.1 | 21.0 | 12.1 |
| 82.9 to 85.5 | 0.9 | 7.6 | 12.7 | 16.0 | 13.6 | 8.3 |
| 85.5 to 88.1 | 0.1 | 1.1 | 1.8 | 2.3 | 1.8 | 1.2 |
| 88.1 to 90.7 | 1.1 | 8.4 | 15.8 | 19.5 | 17.2 | 9.7 |
| 90.7 to 93.3 | 0.5 | 3.6 | 8.1 | 9.5 | 8.7 | 4.9 |
| 93.3 to 95.9 | 0.8 | 5.8 | 11.1 | 14.1 | 11.9 | 7.2 |
| 95.9 to 98.5 | 0.6 | 3.3 | 6.1 | 7.5 | 6.8 | 3.7 |
| 98.5 to 101.1 | 0.6 | 3.8 | 7.7 | 10.8 | 8.7 | 5.1 |
| 101.1 to 103.7 | 0.7 | 5.2 | 11.3 | 13.9 | 10.3 | 5.6 |
| 103.7 to 106.3 | 0.8 | 6.9 | 14.1 | 16.9 | 13.3 | 7.3 |
| 106.3 to 108.8 | 0.7 | 6.1 | 10.7 | 14.8 | 12.7 | 7.5 |
| 108.8 to 111.4 | 1.0 | 8.8 | 16.1 | 20.9 | 18.2 | 10.9 |
| 111.4 to 114.0 | 1.3 | 9.9 | 17.8 | 24.6 | 21.1 | 12.5 |
| 114.0 to 116.6 | 0.6 | 4.4 | 8.9 | 11.5 | 9.2 | 5.2 |
| 116.6 to 119.2 | 1.3 | 9.1 | 16.7 | 23.9 | 20.6 | 11.9 |
| 119.2 to 121.8 | 1.1 | 6.0 | 11.6 | 14.7 | 13.4 | 8.1 |
| 121.8 to 124.4 | 0.2 | 1.2 | 2.6 | 3.2 | 2.8 | 1.7 |
| 124.4 to 127.0 | 0.2 | 2.4 | 4.5 | 5.2 | 5.8 | 3.2 |
| 127.0 to 129.6 | 1.1 | 9.4 | 17.4 | 23.7 | 20.5 | 13.0 |
| 129.6 to 132.2 | 1.8 | 11.6 | 24.4 | 32.0 | 28.0 | 17.4 |
| 132.2 to 134.8 | 2.0 | 11.4 | 22.7 | 30.7 | 28.5 | 16.7 |
| 134.8 to 137.4 | 1.4 | 8.1 | 16.5 | 21.2 | 21.0 | 11.7 |
| 137.4 to 139.9 | 0.1 | 0.8 | 1.5 | 2.3 | 1.8 | 1.2 |
| 139.9 to 142.5 | 0.1 | 1.2 | 1.8 | 3.2 | 2.4 | 1.6 |
| 142.5 to 145.1 | 0.4 | 3.1 | 6.1 | 8.7 | 7.7 | 4.8 |
| 145.1 to 147.7 | 0.5 | 3.2 | 6.4 | 8.4 | 8.3 | 4.9 |
| 147.7 to 150.3 | 0.7 | 3.1 | 7.3 | 9.6 | 8.3 | 4.9 |
| 150.3 to 152.9 | 0.8 | 3.4 | 8.1 | 10.0 | 9.5 | 5.4 |
| 152.9 to 155.5 | 0.8 | 4.9 | 10.4 | 14.8 | 12.5 | 7.8 |
| 155.5 to 158.1 | 1.2 | 7.4 | 15.2 | 20.6 | 19.8 | 11.4 |
| 158.1 to 160.7 | 0.7 | 3.6 | 7.5 | 9.9 | 9.3 | 5.4 |
| 160.7 to 163.3 | 0.6 | 3.2 | 7.0 | 10.1 | 8.5 | 4.8 |
| 163.3 to 165.9 | 0.6 | 3.1 | 6.9 | 8.8 | 8.4 | 4.6 |
| 165.9 to 168.5 | 0.9 | 5.6 | 11.9 | 15.3 | 15.6 | 8.3 |
| 168.5 to 171.0 | 0.8 | 3.5 | 7.5 | 10.2 | 9.8 | 5.1 |
| 171.0 to 173.6 | 0.8 | 2.6 | 6.9 | 8.9 | 7.8 | 4.7 |
| 173.6 to 176.2 | 0.5 | 3.8 | 8.6 | 10.5 | 11.5 | 6.3 |
| 176.2 to 178.8 | 0.9 | 5.1 | 12.1 | 13.4 | 16.3 | 8.5 |
| 178.8 to 181.4 | 1.3 | 5.1 | 12.2 | 14.7 | 15.2 | 8.6 |
| 181.4 to 184.0 | 1.7 | 5.1 | 12.8 | 15.4 | 16.7 | 8.9 |
| 184.0 to 186.6 | 0.6 | 2.5 | 6.8 | 9.1 | 8.4 | 4.3 |
| 186.6 to 189.2 | 0.8 | 3.9 | 9.4 | 12.8 | 12.4 | 6.2 |
| 189.2 to 191.8 | 0.3 | 1.3 | 2.5 | 3.4 | 3.9 | 1.8 |
| 191.8 to 194.4 | 0.5 | 2.7 | 6.2 | 7.4 | 7.8 | 4.3 |
| 197.0 to 199.5 | 0.7 | 2.5 | 6.2 | 7.3 | 7.5 | 4.2 |
| 199.5 to 202.1 | 0.5 | 2.6 | 5.7 | 7.4 | 8.0 | 3.8 |
| 202.1 to 204.7 | 0.6 | 2.3 | 5.9 | 7.3 | 7.9 | 3.7 |
| 207.3 to 209.9 | 0.5 | 2.1 | 5.0 | 6.7 | 7.8 | 3.5 |
| 209.9 to 212.5 | 0.0 | 0.1 | 0.2 | 0.2 | 0.4 | 0.2 |
| 513.1 to 515.7 | 0.1 | 0.9 | 1.5 | 0.7 | 0.2 | 0.2 |
| 515.7 to 518.3 | 0.1 | 1.9 | 3.9 | 2.2 | 0.5 | 0.8 |
| 536.4 to 539.0 | 0.1 | 0.7 | 1.0 | 0.3 | 0.0 | 0.1 |
| 539.0 to 541.6 | 0.3 | 3.6 | 4.1 | 1.1 | 0.1 | 0.2 |

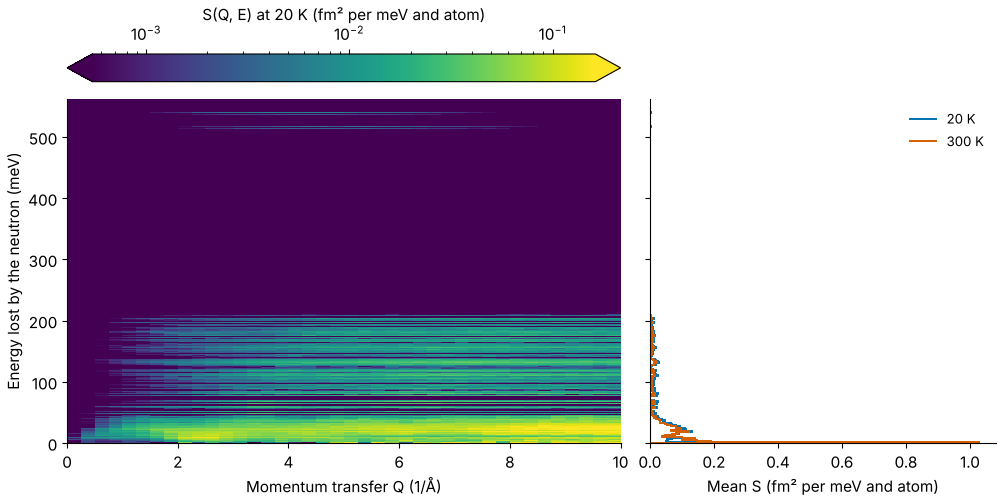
The coherent one-phonon scattering by a powder of S3 at 20 K (left, on a logarithmic scale), and its mean over Q from 2 to 10 1/Å at two temperatures (right). The speckle comes from sampling 100 vectors in each shell of Q.

These are the peaks of the mean spectrum at 20 K. A peak is a bin, 1.30 meV wide, that stands over three combined standard errors above the dip between it and any higher one. The search starts after the first bin that lies wholly above 0.1 THz, and at most the ten highest are listed.

| Energy (meV) | THz | S (fm² per meV and atom) | Standard error of S over ten batches of directions |
| --- | --- | --- | --- |
| 8.4 | 2.04 | 0.1070 | ±0.0010 |
| 18.8 | 4.54 | 0.1308 | ±0.0017 |
| 22.7 | 5.48 | 0.1121 | ±0.0014 |
| 36.9 | 8.93 | 0.0466 | ±0.0009 |
| 43.4 | 10.50 | 0.0249 | ±0.0009 |
| 64.1 | 15.51 | 0.0232 | ±0.0005 |
| 68.0 | 16.45 | 0.0260 | ±0.0007 |
| 81.0 | 19.58 | 0.0243 | ±0.0004 |
| 110.8 | 26.79 | 0.0246 | ±0.0004 |
| 131.5 | 31.80 | 0.0289 | ±0.0006 |

### Limits

As a test, six supercells were drawn from the harmonic phonons' own distribution of displacements, with zero-point motion. This is the rms force that the harmonic constants miss in them, as a share of the whole, at the first of 100, 300 and 600 K where it passes 40%. The test's supercell is smaller than the phonons', and has harmonic constants of its own. A large share need not shift an element's mean frequency much.

| T (K) | All atoms of S3 | H | Sc | Sb |
| --- | --- | --- | --- | --- |
| 100 | 101% | 104% | 45% | 54% |

The bars cover the sampling alone. Incoherent scattering, absorption, scattering by several phonons and the modes' widths are left out, as is which Q and E an instrument can reach. For these phonons DFT's structure of S3 was relaxed afresh in the learned potential, which changed it by 0.5% in volume and up to 1.14 Å in an atom's place. The phonons are those of the result, which can differ from the search's structure too. With the force constants interpolated between the supercell's own wave vectors, S3 has imaginary modes down to 0.41i THz, which are left out of any sum that meets them. At q = (−1/11, 1/11, −1/11) in the conventional cell's reciprocal axes, interpolation gives 0.41i THz, and a supercell that holds that wave vector gives 0.28 THz. So that mode is an artefact of the interpolation. False softness tends to overstate the atoms' thermal motion, and makes other values that hang on the lowest modes less sure. In S3 101% of the rms force at 100 K isn't harmonic, so its values at that temperature and above are rough. No separate long-range electric term is added to the phonons, so the splitting of longitudinal from transverse optical modes is missing at Γ and rough near it. Ordinary hydrogen scatters mostly incoherently, so a measured spectrum would follow its own motion instead.

## Local structure and the atoms' vibrations of polymorph S3

The phonons here are calculated in the learned interatomic potential that was used for the structure search.

Total scattering and X-ray absorption fine structure see distances between atoms, blurred by vibration. Neighbours tend to move together, so the blur is less than their separate motions would give. For two atoms joined by the unit vector d, the mean square relative displacement is σ² = d·U₁·d + d·U₂·d − 2⟨(d·u₁)(d·u₂)⟩, where U is an atom's own mean square displacement and the last term is summed over all the phonons with their phases.

### Polymorph S3

The phonons are the learned potential's, from a supercell of 3416 atoms and a mesh of 10×8×4 wave vectors. Distances are those of its static structure, with no thermal expansion.

#### Near contacts

Each row is a set of contacts that symmetry makes equal, in the first shell of its two elements. Two elements are listed if their shortest distance is within 1.25 times the larger of their nearest-neighbour distances. A shell ends at the widest gap in their distances that begins within 1.35 times the shortest. σ² is in Å². The last column is the share of the two atoms' separate motion at 300 K that their moving together removes.

| Pair | Length (Å) | In the primitive cell | σ² at 20 K | σ² at 100 K | σ² at 200 K | σ² at 300 K | σ² at 450 K | σ² at 600 K | Correlation |
| --- | --- | --- | --- | --- | --- | --- | --- | --- | --- |
| H–H | 0.744 | 1 | 0.0077 | 0.0077 | 0.0077 | 0.0077 | 0.0077 | 0.0077 | 99% |
| H–H | 0.744 | 1 | 0.0077 | 0.0077 | 0.0077 | 0.0077 | 0.0077 | 0.0077 | 98% |
| H–H | 0.744 | 1 | 0.0077 | 0.0077 | 0.0077 | 0.0077 | 0.0077 | 0.0077 | 98% |
| H–H | 0.745 | 1 | 0.0077 | 0.0077 | 0.0077 | 0.0077 | 0.0077 | 0.0077 | 97% |
| H–H | 0.745 | 1 | 0.0077 | 0.0077 | 0.0077 | 0.0077 | 0.0077 | 0.0077 | 98% |
| H–H | 0.745 | 1 | 0.0077 | 0.0077 | 0.0077 | 0.0077 | 0.0077 | 0.0077 | 98% |
| H–H | 0.746 | 1 | 0.0077 | 0.0077 | 0.0077 | 0.0077 | 0.0077 | 0.0077 | 97% |
| H–H | 0.756 | 1 | 0.0080 | 0.0080 | 0.0080 | 0.0081 | 0.0081 | 0.0081 | 94% |
| H–H | 0.756 | 1 | 0.0080 | 0.0080 | 0.0080 | 0.0080 | 0.0080 | 0.0080 | 94% |
| H–H | 0.758 | 1 | 0.0081 | 0.0081 | 0.0081 | 0.0081 | 0.0081 | 0.0081 | 92% |
| Sc–H | 1.854 | 1 | 0.0107 | 0.0108 | 0.0109 | 0.0111 | 0.0115 | 0.0122 | 63% |
| Sc–H | 1.866 | 1 | 0.0110 | 0.0111 | 0.0113 | 0.0115 | 0.0120 | 0.0127 | 64% |
| Sc–H | 1.889 | 1 | 0.0115 | 0.0115 | 0.0117 | 0.0121 | 0.0128 | 0.0137 | 74% |
| Sc–H | 1.894 | 1 | 0.0113 | 0.0113 | 0.0115 | 0.0117 | 0.0122 | 0.0129 | 54% |
| Sc–H | 1.902 | 1 | 0.0115 | 0.0115 | 0.0117 | 0.0119 | 0.0124 | 0.0132 | 54% |
| Sc–H | 1.912 | 1 | 0.0124 | 0.0125 | 0.0126 | 0.0129 | 0.0136 | 0.0146 | 47% |
| Sc–H | 1.913 | 1 | 0.0126 | 0.0126 | 0.0128 | 0.0130 | 0.0137 | 0.0148 | 46% |
| Sc–H | 1.913 | 1 | 0.0117 | 0.0118 | 0.0119 | 0.0122 | 0.0127 | 0.0136 | 51% |
| Sc–H | 1.922 | 1 | 0.0125 | 0.0126 | 0.0127 | 0.0130 | 0.0136 | 0.0146 | 55% |
| Sc–H | 1.923 | 1 | 0.0126 | 0.0126 | 0.0128 | 0.0130 | 0.0136 | 0.0146 | 55% |
| Sc–H | 1.926 | 1 | 0.0123 | 0.0123 | 0.0126 | 0.0130 | 0.0138 | 0.0150 | 71% |
| Sc–H | 1.927 | 1 | 0.0121 | 0.0121 | 0.0123 | 0.0126 | 0.0132 | 0.0142 | 49% |
| Sc–H | 1.938 | 1 | 0.0122 | 0.0123 | 0.0126 | 0.0130 | 0.0138 | 0.0150 | 57% |
| Sc–H | 1.938 | 1 | 0.0126 | 0.0126 | 0.0128 | 0.0132 | 0.0140 | 0.0151 | 60% |
| Sc–H | 1.942 | 1 | 0.0127 | 0.0128 | 0.0130 | 0.0134 | 0.0142 | 0.0154 | 61% |
| Sc–H | 1.946 | 1 | 0.0127 | 0.0128 | 0.0131 | 0.0135 | 0.0145 | 0.0158 | 67% |
| Sc–H | 1.949 | 1 | 0.0124 | 0.0125 | 0.0128 | 0.0132 | 0.0141 | 0.0154 | 57% |
| Sc–H | 1.950 | 1 | 0.0127 | 0.0128 | 0.0131 | 0.0136 | 0.0146 | 0.0159 | 66% |
| Sc–H | 1.955 | 1 | 0.0133 | 0.0133 | 0.0134 | 0.0137 | 0.0144 | 0.0155 | 52% |
| Sc–H | 1.955 | 1 | 0.0133 | 0.0133 | 0.0135 | 0.0138 | 0.0146 | 0.0158 | 40% |
| Sc–H | 1.956 | 1 | 0.0132 | 0.0132 | 0.0134 | 0.0136 | 0.0143 | 0.0154 | 54% |
| Sc–H | 1.960 | 1 | 0.0132 | 0.0132 | 0.0134 | 0.0137 | 0.0145 | 0.0157 | 42% |
| Sc–H | 1.969 | 1 | 0.0129 | 0.0130 | 0.0133 | 0.0137 | 0.0147 | 0.0160 | 55% |
| Sc–H | 1.973 | 1 | 0.0144 | 0.0144 | 0.0146 | 0.0150 | 0.0160 | 0.0176 | 54% |
| Sc–H | 1.974 | 1 | 0.0145 | 0.0145 | 0.0146 | 0.0148 | 0.0156 | 0.0170 | 54% |
| Sc–H | 1.980 | 1 | 0.0148 | 0.0148 | 0.0151 | 0.0155 | 0.0166 | 0.0183 | 53% |
| Sc–H | 1.988 | 1 | 0.0141 | 0.0142 | 0.0145 | 0.0149 | 0.0160 | 0.0176 | 67% |
| Sc–H | 1.991 | 1 | 0.0149 | 0.0149 | 0.0150 | 0.0153 | 0.0162 | 0.0176 | 52% |
| Sc–H | 1.992 | 1 | 0.0135 | 0.0136 | 0.0139 | 0.0145 | 0.0156 | 0.0171 | 51% |
| Sc–H | 2.002 | 1 | 0.0146 | 0.0147 | 0.0151 | 0.0157 | 0.0170 | 0.0189 | 67% |
| Sc–H | 2.022 | 1 | 0.0140 | 0.0141 | 0.0146 | 0.0152 | 0.0165 | 0.0183 | 64% |
| Sc–H | 2.025 | 1 | 0.0158 | 0.0161 | 0.0166 | 0.0175 | 0.0194 | 0.0218 | 50% |
| Sc–H | 2.027 | 1 | 0.0156 | 0.0158 | 0.0163 | 0.0171 | 0.0188 | 0.0211 | 49% |
| Sc–H | 2.028 | 1 | 0.0140 | 0.0141 | 0.0145 | 0.0151 | 0.0164 | 0.0182 | 53% |
| Sc–H | 2.031 | 1 | 0.0142 | 0.0144 | 0.0148 | 0.0154 | 0.0168 | 0.0186 | 63% |
| Sc–H | 2.037 | 1 | 0.0154 | 0.0155 | 0.0158 | 0.0164 | 0.0178 | 0.0198 | 35% |
| Sc–H | 2.042 | 1 | 0.0157 | 0.0158 | 0.0162 | 0.0168 | 0.0183 | 0.0204 | 38% |
| Sc–H | 2.043 | 1 | 0.0158 | 0.0159 | 0.0163 | 0.0170 | 0.0186 | 0.0209 | 38% |
| Sc–H | 2.049 | 1 | 0.0155 | 0.0156 | 0.0159 | 0.0165 | 0.0179 | 0.0199 | 55% |
| Sc–H | 2.049 | 1 | 0.0157 | 0.0157 | 0.0161 | 0.0166 | 0.0180 | 0.0200 | 31% |
| Sc–H | 2.050 | 1 | 0.0153 | 0.0155 | 0.0160 | 0.0168 | 0.0185 | 0.0208 | 51% |
| Sc–H | 2.054 | 1 | 0.0146 | 0.0148 | 0.0155 | 0.0164 | 0.0182 | 0.0205 | 53% |
| Sc–H | 2.054 | 1 | 0.0141 | 0.0143 | 0.0147 | 0.0154 | 0.0168 | 0.0186 | 43% |
| Sc–H | 2.058 | 1 | 0.0150 | 0.0153 | 0.0159 | 0.0167 | 0.0185 | 0.0208 | 45% |
| Sc–H | 2.065 | 1 | 0.0161 | 0.0162 | 0.0166 | 0.0172 | 0.0187 | 0.0209 | 29% |
| Sc–H | 2.068 | 1 | 0.0173 | 0.0175 | 0.0180 | 0.0190 | 0.0212 | 0.0242 | 47% |
| Sc–H | 2.069 | 1 | 0.0160 | 0.0161 | 0.0165 | 0.0172 | 0.0188 | 0.0211 | 29% |
| Sc–H | 2.074 | 1 | 0.0177 | 0.0179 | 0.0185 | 0.0195 | 0.0219 | 0.0251 | 47% |
| Sc–H | 2.076 | 1 | 0.0169 | 0.0173 | 0.0181 | 0.0191 | 0.0214 | 0.0244 | 40% |
| Sc–H | 2.076 | 1 | 0.0174 | 0.0175 | 0.0178 | 0.0184 | 0.0202 | 0.0227 | 38% |
| Sc–H | 2.078 | 1 | 0.0162 | 0.0163 | 0.0168 | 0.0175 | 0.0192 | 0.0216 | 29% |
| Sc–H | 2.080 | 1 | 0.0170 | 0.0172 | 0.0177 | 0.0185 | 0.0205 | 0.0232 | 42% |
| Sc–H | 2.083 | 1 | 0.0174 | 0.0174 | 0.0177 | 0.0183 | 0.0201 | 0.0226 | 38% |
| Sc–H | 2.103 | 1 | 0.0156 | 0.0158 | 0.0166 | 0.0176 | 0.0197 | 0.0223 | 38% |
| Sc–H | 2.110 | 1 | 0.0188 | 0.0191 | 0.0197 | 0.0207 | 0.0233 | 0.0268 | 33% |
| Sc–H | 2.112 | 1 | 0.0173 | 0.0176 | 0.0182 | 0.0192 | 0.0216 | 0.0246 | 51% |
| Sc–H | 2.115 | 1 | 0.0167 | 0.0169 | 0.0176 | 0.0186 | 0.0207 | 0.0236 | 38% |
| Sc–H | 2.116 | 1 | 0.0178 | 0.0180 | 0.0185 | 0.0194 | 0.0216 | 0.0246 | 47% |
| Sc–H | 2.125 | 1 | 0.0182 | 0.0184 | 0.0189 | 0.0199 | 0.0223 | 0.0255 | 46% |
| Sc–H | 2.128 | 1 | 0.0195 | 0.0198 | 0.0205 | 0.0218 | 0.0249 | 0.0288 | 30% |
| Sc–H | 2.129 | 1 | 0.0181 | 0.0182 | 0.0187 | 0.0197 | 0.0219 | 0.0250 | 46% |
| Sc–H | 2.131 | 1 | 0.0180 | 0.0182 | 0.0191 | 0.0204 | 0.0232 | 0.0268 | 48% |
| Sc–H | 2.133 | 1 | 0.0184 | 0.0185 | 0.0191 | 0.0201 | 0.0226 | 0.0259 | 46% |
| Sc–H | 2.136 | 1 | 0.0184 | 0.0185 | 0.0191 | 0.0201 | 0.0225 | 0.0258 | 44% |
| Sc–H | 2.138 | 1 | 0.0185 | 0.0187 | 0.0192 | 0.0203 | 0.0227 | 0.0260 | 44% |
| Sc–H | 2.151 | 1 | 0.0202 | 0.0213 | 0.0232 | 0.0257 | 0.0306 | 0.0364 | 42% |
| Sc–H | 2.172 | 1 | 0.0204 | 0.0207 | 0.0217 | 0.0233 | 0.0268 | 0.0314 | 46% |
| Sc–H | 2.200 | 1 | 0.0203 | 0.0207 | 0.0222 | 0.0243 | 0.0285 | 0.0337 | 28% |
| Sc–H | 2.214 | 1 | 0.0213 | 0.0220 | 0.0242 | 0.0272 | 0.0329 | 0.0395 | 38% |
| Sc–H | 2.240 | 1 | 0.0241 | 0.0256 | 0.0295 | 0.0344 | 0.0433 | 0.0533 | 47% |
| Sc–H | 2.271 | 1 | 0.0272 | 0.0280 | 0.0309 | 0.0355 | 0.0442 | 0.0543 | 47% |
| Sc–H | 2.286 | 1 | 0.0274 | 0.0283 | 0.0308 | 0.0351 | 0.0437 | 0.0536 | 50% |
| Sc–H | 2.289 | 1 | 0.0273 | 0.0277 | 0.0295 | 0.0332 | 0.0409 | 0.0499 | 53% |
| Sc–H | 2.305 | 1 | 0.0246 | 0.0263 | 0.0303 | 0.0354 | 0.0447 | 0.0552 | 44% |
| Sc–H | 2.325 | 1 | 0.0321 | 0.0334 | 0.0382 | 0.0456 | 0.0592 | 0.0742 | 44% |
| Sc–H | 2.346 | 1 | 0.0341 | 0.0360 | 0.0425 | 0.0519 | 0.0685 | 0.0866 | 40% |
| Sc–H | 2.349 | 1 | 0.0319 | 0.0327 | 0.0364 | 0.0428 | 0.0550 | 0.0686 | 44% |
| Sc–H | 2.376 | 1 | 0.0349 | 0.0361 | 0.0415 | 0.0501 | 0.0658 | 0.0829 | 40% |
| Sb–H | 2.746 | 1 | 0.0233 | 0.0236 | 0.0247 | 0.0272 | 0.0327 | 0.0392 | 44% |
| Sb–H | 2.763 | 1 | 0.0232 | 0.0235 | 0.0246 | 0.0270 | 0.0324 | 0.0389 | 43% |
| Sc–Sb | 2.964 | 1 | 0.0024 | 0.0029 | 0.0044 | 0.0061 | 0.0088 | 0.0116 | 62% |
| Sc–Sb | 2.969 | 1 | 0.0024 | 0.0029 | 0.0044 | 0.0061 | 0.0088 | 0.0116 | 63% |
| Sc–Sb | 2.996 | 1 | 0.0026 | 0.0034 | 0.0053 | 0.0074 | 0.0108 | 0.0143 | 76% |
| Sc–Sb | 2.997 | 1 | 0.0026 | 0.0034 | 0.0052 | 0.0073 | 0.0107 | 0.0141 | 77% |
| Sc–Sb | 3.022 | 1 | 0.0030 | 0.0040 | 0.0064 | 0.0091 | 0.0133 | 0.0175 | 70% |
| Sc–Sb | 3.033 | 1 | 0.0030 | 0.0040 | 0.0064 | 0.0091 | 0.0134 | 0.0177 | 69% |
| Sc–Sb | 3.054 | 1 | 0.0029 | 0.0039 | 0.0063 | 0.0089 | 0.0131 | 0.0173 | 66% |
| Sc–Sb | 3.068 | 1 | 0.0029 | 0.0041 | 0.0066 | 0.0094 | 0.0138 | 0.0183 | 66% |
| Sc–Sb | 3.069 | 1 | 0.0028 | 0.0036 | 0.0057 | 0.0081 | 0.0119 | 0.0157 | 55% |
| Sc–Sb | 3.081 | 1 | 0.0028 | 0.0038 | 0.0060 | 0.0085 | 0.0125 | 0.0165 | 53% |
| Sc–Sb | 3.091 | 1 | 0.0030 | 0.0044 | 0.0072 | 0.0103 | 0.0150 | 0.0199 | 66% |
| Sc–Sb | 3.093 | 1 | 0.0030 | 0.0043 | 0.0071 | 0.0101 | 0.0148 | 0.0196 | 57% |
| Sc–Sb | 3.121 | 1 | 0.0031 | 0.0046 | 0.0075 | 0.0108 | 0.0159 | 0.0211 | 66% |
| Sc–Sb | 3.122 | 1 | 0.0032 | 0.0047 | 0.0079 | 0.0113 | 0.0167 | 0.0221 | 73% |
| Sc–Sb | 3.127 | 1 | 0.0032 | 0.0048 | 0.0080 | 0.0115 | 0.0170 | 0.0225 | 73% |
| Sc–Sb | 3.129 | 1 | 0.0031 | 0.0046 | 0.0076 | 0.0109 | 0.0161 | 0.0212 | 55% |
| Sc–Sb | 3.175 | 1 | 0.0033 | 0.0049 | 0.0082 | 0.0118 | 0.0174 | 0.0230 | 63% |
| Sc–Sb | 3.198 | 1 | 0.0034 | 0.0051 | 0.0085 | 0.0123 | 0.0181 | 0.0240 | 62% |
| Sb–Sb | 2.900 | 1 | 0.0020 | 0.0027 | 0.0045 | 0.0065 | 0.0096 | 0.0127 | 67% |
| Sb–Sb | 2.928 | 1 | 0.0022 | 0.0031 | 0.0054 | 0.0078 | 0.0115 | 0.0152 | 57% |
| Sb–Sb | 3.485 | 1 | 0.0031 | 0.0057 | 0.0105 | 0.0155 | 0.0230 | 0.0306 | 15% |
| Sb–Sb | 3.513 | 1 | 0.0029 | 0.0054 | 0.0100 | 0.0147 | 0.0218 | 0.0290 | 25% |

Where a shell is narrow, a measurement sees its thermal σ² and the static variance of its lengths added together. By kind, and split at any gap of over 0.2 Å, these are:

| Pair | Contacts in the primitive cell | Mean length (Å) | Static variance (Å²) | Thermal σ² at 20 K (Å²) | At 300 K | Range of lengths (Å) | Range of σ² at 300 K |
| --- | --- | --- | --- | --- | --- | --- | --- |
| H–H | 10 | 0.748 | 0.0000 | 0.0078 | 0.0078 | 0.744 to 0.758 | 0.0077 to 0.0081 |
| Sc–H | 78 | 2.057 | 0.0150 | 0.0168 | 0.0192 | 1.854 to 2.376 | 0.0111 to 0.0519 |
| Sb–H | 2 | 2.755 | 0.0001 | 0.0233 | 0.0271 | 2.746 to 2.763 | 0.0270 to 0.0272 |
| Sc–Sb | 18 | 3.073 | 0.0043 | 0.0029 | 0.0094 | 2.964 to 3.198 | 0.0061 to 0.0123 |
| Sb–Sb from 2.90 Å | 2 | 2.914 | 0.0002 | 0.0021 | 0.0071 | 2.900 to 2.928 | 0.0065 to 0.0078 |
| Sb–Sb from 3.48 Å | 2 | 3.499 | 0.0002 | 0.0030 | 0.0151 | 3.485 to 3.513 | 0.0147 to 0.0155 |

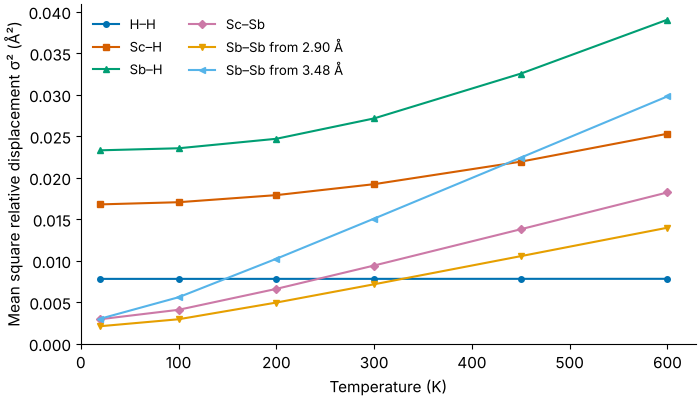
The mean σ² of each kind of near contact in S3. A stiff bond has a small value that rises slowly.

#### Pair distribution

Every pair within 13.5 Å adds a Gaussian of variance σ² at its distance. With ρᵢⱼ(r) the pairs of two elements per Å and per atom, each counted from both of its atoms, ρ the atoms per Å³ and w an element's weight, G(r) = Σ wᵢ·wⱼ·ρᵢⱼ(r)/(⟨w⟩²·r) − 4πr·ρ. Here ρ = 1/11.785. For X-rays w is taken as the atomic number. At 300 K, in 1/Å²:

| r (Å) | X-rays |
| --- | --- |
| 1.20 | −1.27 |
| 1.30 | −1.38 |
| 1.40 | −1.48 |
| 1.50 | −1.59 |
| 1.60 | −1.68 |
| 1.70 | −1.69 |
| 1.80 | −1.48 |
| 1.90 | −1.14 |
| 2.00 | −1.05 |
| 2.10 | −1.33 |
| 2.20 | −1.76 |
| 2.30 | −2.12 |
| 2.40 | −2.36 |
| 2.50 | −2.52 |
| 2.60 | −2.62 |
| 2.70 | −2.49 |
| 2.80 | −0.27 |
| 2.90 | 6.02 |
| 3.00 | 10.35 |
| 3.10 | 10.48 |
| 3.20 | 9.02 |
| 3.30 | 5.23 |
| 3.40 | 4.11 |
| 3.50 | 4.28 |
| 3.60 | 2.37 |
| 3.70 | −0.01 |
| 3.80 | −1.72 |
| 3.90 | −2.49 |
| 4.00 | −2.35 |
| 4.10 | −2.03 |
| 4.20 | −2.08 |
| 4.30 | −2.10 |
| 4.40 | −1.87 |
| 4.50 | −1.56 |
| 4.60 | −1.51 |
| 4.70 | −1.86 |
| 4.80 | −1.95 |
| 4.90 | −1.86 |
| 5.00 | −1.67 |
| 5.10 | −0.86 |
| 5.20 | 0.99 |
| 5.30 | 2.38 |
| 5.40 | 1.77 |
| 5.50 | 2.74 |
| 5.60 | 5.28 |
| 5.70 | 5.01 |
| 5.80 | 1.24 |
| 5.90 | −1.68 |
| 6.00 | −2.32 |
| 6.10 | −1.89 |
| 6.20 | −0.37 |
| 6.30 | 2.31 |
| 6.40 | 4.03 |
| 6.50 | 1.73 |
| 6.60 | −0.28 |
| 6.70 | 1.94 |
| 6.80 | 4.98 |
| 6.90 | 3.60 |
| 7.00 | −0.06 |
| 7.10 | −2.18 |
| 7.20 | −2.46 |
| 7.30 | −1.95 |
| 7.40 | −1.99 |
| 7.50 | −2.99 |
| 7.60 | −3.41 |
| 7.70 | −2.69 |
| 7.80 | −1.53 |
| 7.90 | −0.64 |
| 8.00 | 0.17 |

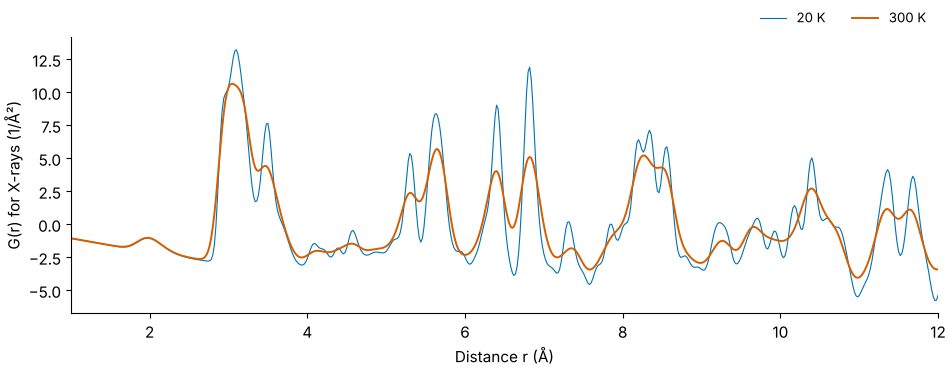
The reduced pair distribution function of S3 at 20 and 300 K, weighted for X-rays. The peaks' widths come from harmonic vibration alone, with no instrument's blur.

#### Kinetic energies and isotopes

An atom's kinetic energy K is half of its share of every mode's energy, and its mean force constant is its mass times its mean square angular frequency. K exceeds the classical 3kT/2 by an amount that, when hot, goes as the force constant over the mass, so among one element's sites the stiffest draws the heavy isotopes most. Modes too soft to count elsewhere are given their classical energy here. For a nominal isotope one unit heavier than the element's mean mass m, whether or not it has one, ln β = (K/kT − 3/2)/(m + 1), to first order in the mass. For the first site below at 300 K that is (105.758/25.852 − 1.5)/(1.01 + 1) = 1290.29×10⁻³. Between two phases at equilibrium the difference of their 1000 ln β is the vibrational part of the fractionation, per thousand. In the heaviest elements the nucleus's size matters more.

| Element | Atoms | Nearest neighbour (Å) | K at 20 K (meV) | K at 300 K | K at 600 K | Force constant (N/m) | 1000 ln β at 300 K | At 600 K |
| --- | --- | --- | --- | --- | --- | --- | --- | --- |
| H | 1 | 1.948 | 104.300 | 105.758 | 120.490 | 78 | 1290.29 | 413.53 |
| H | 1 | 2.042 | 99.466 | 100.997 | 116.693 | 70 | 1198.57 | 376.96 |
| H | 1 | 1.956 | 103.245 | 105.491 | 120.956 | 79 | 1285.15 | 418.02 |
| H | 1 | 0.756 | 95.985 | 108.685 | 135.778 | 183 | 1346.67 | 560.78 |
| H | 1 | 1.854 | 114.578 | 116.967 | 130.990 | 102 | 1506.22 | 514.67 |
| H | 1 | 0.744 | 77.603 | 101.001 | 132.721 | 189 | 1198.65 | 531.34 |
| H | 1 | 1.944 | 102.449 | 104.220 | 119.583 | 76 | 1260.66 | 404.80 |
| H | 1 | 0.745 | 83.323 | 102.475 | 133.417 | 189 | 1227.06 | 538.05 |
| H | 1 | 1.913 | 111.445 | 114.121 | 128.751 | 97 | 1451.40 | 493.11 |
| H | 1 | 0.758 | 95.800 | 109.319 | 136.104 | 182 | 1358.88 | 563.93 |
| H | 1 | 0.745 | 78.666 | 101.348 | 132.954 | 189 | 1205.35 | 533.59 |
| H | 1 | 1.923 | 111.444 | 113.474 | 127.570 | 94 | 1438.92 | 481.73 |
| H | 1 | 0.745 | 83.320 | 102.669 | 133.626 | 190 | 1230.79 | 540.06 |
| H | 1 | 2.076 | 88.969 | 91.171 | 109.476 | 56 | 1009.29 | 307.45 |
| H | 1 | 0.744 | 77.788 | 101.133 | 132.844 | 189 | 1201.19 | 532.53 |
| H | 1 | 0.758 | 96.619 | 109.646 | 136.276 | 182 | 1365.18 | 565.59 |
| H | 1 | 1.992 | 100.065 | 101.965 | 117.979 | 73 | 1217.23 | 389.35 |
| H | 1 | 0.745 | 80.213 | 101.566 | 132.963 | 189 | 1209.53 | 533.67 |
| H | 1 | 2.080 | 88.483 | 90.717 | 109.146 | 55 | 1000.54 | 304.27 |
| H | 1 | 1.974 | 91.116 | 94.279 | 112.534 | 63 | 1069.17 | 336.91 |
| H | 1 | 0.756 | 95.550 | 108.379 | 135.641 | 183 | 1340.78 | 559.47 |
| H | 1 | 1.948 | 104.105 | 105.554 | 120.287 | 77 | 1286.35 | 411.58 |
| H | 1 | 2.115 | 93.694 | 95.569 | 112.647 | 62 | 1094.02 | 337.99 |
| H | 1 | 1.944 | 98.828 | 100.503 | 116.537 | 70 | 1189.07 | 375.46 |
| H | 1 | 0.756 | 95.797 | 108.553 | 135.730 | 183 | 1344.12 | 560.32 |
| H | 1 | 1.866 | 113.360 | 115.741 | 129.899 | 100 | 1482.60 | 504.16 |
| H | 1 | 0.744 | 79.722 | 101.494 | 132.948 | 189 | 1208.14 | 533.53 |
| H | 1 | 1.955 | 104.473 | 106.677 | 121.896 | 81 | 1307.99 | 427.08 |
| H | 1 | 0.745 | 82.239 | 102.338 | 133.451 | 190 | 1224.41 | 538.38 |
| H | 1 | 1.889 | 113.010 | 116.571 | 131.413 | 104 | 1498.58 | 518.74 |
| H | 1 | 0.746 | 82.922 | 102.320 | 133.221 | 188 | 1224.06 | 536.16 |
| H | 1 | 0.744 | 81.292 | 102.008 | 133.266 | 190 | 1218.06 | 536.60 |
| H | 1 | 2.025 | 97.965 | 100.232 | 116.671 | 70 | 1183.83 | 376.76 |
| H | 1 | 0.745 | 83.032 | 102.419 | 133.401 | 190 | 1225.96 | 537.89 |
| H | 1 | 1.955 | 106.077 | 108.425 | 123.596 | 85 | 1341.67 | 443.45 |
| H | 1 | 0.744 | 79.326 | 101.603 | 133.130 | 190 | 1210.25 | 535.28 |
| H | 1 | 0.746 | 82.707 | 102.145 | 133.086 | 187 | 1220.69 | 534.86 |
| H | 1 | 2.042 | 95.482 | 97.622 | 114.555 | 66 | 1133.57 | 356.37 |
| H | 1 | 0.744 | 80.720 | 101.914 | 133.260 | 190 | 1216.25 | 536.53 |
| H | 1 | 1.922 | 111.060 | 113.220 | 127.478 | 94 | 1434.04 | 480.84 |
| H | 1 | 1.993 | 85.988 | 88.842 | 108.126 | 54 | 964.42 | 294.44 |
| H | 1 | 0.756 | 94.140 | 107.700 | 135.344 | 183 | 1327.70 | 556.61 |
| Sc | 1 | 1.922 | 21.727 | 43.717 | 80.229 | 199 | 4.16 | 1.13 |
| Sc | 1 | 1.938 | 21.494 | 43.609 | 80.181 | 196 | 4.07 | 1.10 |
| Sc | 1 | 1.854 | 23.324 | 44.353 | 80.585 | 226 | 4.69 | 1.27 |
| Sc | 1 | 1.960 | 22.290 | 43.685 | 80.164 | 192 | 4.13 | 1.10 |
| Sc | 1 | 1.894 | 23.566 | 44.321 | 80.547 | 222 | 4.67 | 1.26 |
| Sc | 1 | 1.938 | 20.007 | 42.989 | 79.817 | 167 | 3.54 | 0.95 |
| Sc | 1 | 1.912 | 20.914 | 43.457 | 80.079 | 187 | 3.94 | 1.06 |
| Sc | 1 | 1.866 | 22.387 | 44.034 | 80.426 | 215 | 4.42 | 1.21 |
| Sc | 1 | 1.955 | 21.437 | 43.345 | 79.983 | 178 | 3.84 | 1.02 |
| Sc | 1 | 1.902 | 23.433 | 44.236 | 80.488 | 217 | 4.59 | 1.23 |
| Sb | 1 | 2.900 | 9.093 | 39.609 | 77.975 | 81 | 0.26 | 0.07 |
| Sb | 1 | 2.763 | 9.439 | 39.706 | 78.026 | 91 | 0.29 | 0.07 |
| Sb | 1 | 2.900 | 8.968 | 39.586 | 77.964 | 79 | 0.25 | 0.06 |
| Sb | 1 | 2.746 | 9.458 | 39.708 | 78.027 | 91 | 0.29 | 0.07 |

### Limits

As a test, six supercells were drawn from the harmonic phonons' own distribution of displacements, with zero-point motion. This is the rms force that the harmonic constants miss in them, as a share of the whole, at the first of 100, 300 and 600 K where it passes 40%. The test's supercell is smaller than the phonons', and has harmonic constants of its own. A large share need not shift an element's mean frequency much.

| T (K) | All atoms of S3 | H | Sc | Sb |
| --- | --- | --- | --- | --- |
| 100 | 101% | 104% | 45% | 54% |

The motion is harmonic, so the peaks are symmetric. These values have no error bar of their own. For these phonons DFT's structure of S3 was relaxed afresh in the learned potential, which changed it by 0.5% in volume and up to 1.14 Å in an atom's place. The phonons are those of the result, which can differ from the search's structure too. With the force constants interpolated between the supercell's own wave vectors, S3 has imaginary modes down to 0.41i THz, which are left out of any sum that meets them. At q = (−1/11, 1/11, −1/11) in the conventional cell's reciprocal axes, interpolation gives 0.41i THz, and a supercell that holds that wave vector gives 0.28 THz. So that mode is an artefact of the interpolation. False softness tends to overstate the atoms' thermal motion, and makes other values that hang on the lowest modes less sure. In S3 101% of the rms force at 100 K isn't harmonic, so its values at that temperature and above are rough. No separate long-range electric term is added to the phonons, so the splitting of longitudinal from transverse optical modes is missing at Γ and rough near it. The Sc–H shell has no clear end, as the next distance after 2.376 Å is 2.549 Å. A shell ends at the widest gap in its distances that begins within 1.35 times the shortest. For loose contacts a small change of structure can move that end far, so their counts and means can't be compared between polymorphs. The Sb–H contacts stop at 2.763 Å, and the next is at 3.112 Å. No G(r) is given for neutrons, since the mean scattering length that divides it is near zero or isn't tabulated. Hydrogen's ln β is rough, since it is first order in a mass that doubles.

## Carrier masses of Sc5Sb2H21 (S3)

The bands are VASP's, in r²SCAN, with a Hubbard U where the polymorph has one.

The values are those of state S3, which stands for the polymorph.

### The bands

The cell, in Å, is the one relaxed in r²SCAN+rVV10, with 56 atoms. Tensors below are in its Cartesian frame, directions in square brackets are the nearest short multiples of its vectors, within 8°, and k-points are fractions of its reciprocal vectors.

```
    6.4732    -0.0021    -0.0128
    1.6139     6.6657    -0.0140
    0.3174     2.4031    15.2163
```

The density was found in r²SCAN without spin–orbit coupling, in VASP, with plane waves to 500 eV on a 4×4×2 mesh. rVV10, which serves the forces, is left out.

VASP printed these iterations, with the energy, its change and the residuals:

```
       N       E                     dE             d eps       ncg     rms          rms(c)
DAV:   1    -0.407180019389E+03   -0.40718E+03   -0.80294E+00 12112   0.557E+01    0.363E+00
DAV:   2    -0.406494056401E+03    0.68596E+00   -0.14831E+00 12512   0.288E+01    0.134E+00
DAV:   3    -0.406473659153E+03    0.20397E-01   -0.62995E-01 12560   0.147E+01    0.615E-01
DAV:   4    -0.406476535289E+03   -0.28761E-02   -0.12361E-01 12560   0.509E+00    0.296E-01
DAV:   5    -0.406475189655E+03    0.13456E-02   -0.25058E-02 12472   0.141E+00    0.178E-01
DAV:   6    -0.406474243557E+03    0.94610E-03   -0.76988E-03 11760   0.121E+00    0.704E-02
DAV:   7    -0.406474169056E+03    0.74501E-04   -0.34386E-03 10912   0.423E-01    0.546E-02
DAV:   8    -0.406474161139E+03    0.79165E-05   -0.96315E-04  8512   0.462E-01    0.292E-02
DAV:   9    -0.406474208711E+03   -0.47572E-04   -0.34123E-04  7376   0.171E-01    0.152E-02
DAV:  10    -0.406474202146E+03    0.65654E-05   -0.13154E-04  6696   0.233E-01    0.695E-03
DAV:  11    -0.406474213383E+03   -0.11237E-04   -0.70303E-05  6432   0.112E-01    0.410E-03
DAV:  12    -0.406474216550E+03   -0.31665E-05   -0.54134E-05  6400   0.144E-01
   1 F= -.40647422E+03 E0= -.40647422E+03  d E =-.177305E-12
```

Transport needs the bands' slopes within a few kT of each edge, which a uniform mesh smooths over where a valley is narrow. So the levels were found on an 8×6×4 mesh, and its spacing was then halved at some of the places where a band bends sharply near an edge, the sharpest first. That gave 308 distinct k-points, 100 of them on the uniform mesh. 7 valence and 4 conduction bands come within 1.2 eV of the edges, and BoltzTraP2 fitted each by a Fourier series that reaches 225 Å in real space.

These are the levels in eV that VASP returned at the 160 k-points that come nearest to either edge, with the nearest first. V1 is the highest valence level and C1 the lowest conduction level.

| k | V3 | V2 | V1 | C1 | C2 | C3 |
| --- | --- | --- | --- | --- | --- | --- |
| (0.5, 0.5, 0.5) | 1.0345 | 1.0733 | 1.2346 | 1.9650 | 2.2260 | 2.9511 |
| (0.5, 0.5, 0.438) | 1.0346 | 1.0735 | 1.2346 | 1.9651 | 2.2260 | 2.9511 |
| (0.5, 0.5, 0.375) | 1.0347 | 1.0740 | 1.2348 | 1.9655 | 2.2262 | 2.9508 |
| (0.5, 0.5, 0.312) | 1.0349 | 1.0747 | 1.2351 | 1.9660 | 2.2265 | 2.9506 |
| (0.5, 0.5, 0.25) | 1.0351 | 1.0756 | 1.2354 | 1.9666 | 2.2269 | 2.9503 |
| (0.5, 0.5, 0.188) | 1.0353 | 1.0766 | 1.2357 | 1.9672 | 2.2273 | 2.9499 |
| (0.5, 0.458, 0.438) | 1.0317 | 1.0735 | 1.2377 | 1.9673 | 2.2268 | 2.9525 |
| (0.5, 0.458, 0.5) | 1.0317 | 1.0735 | 1.2378 | 1.9673 | 2.2268 | 2.9526 |
| (0.5, 0.458, 0.375) | 1.0319 | 1.0738 | 1.2378 | 1.9675 | 2.2270 | 2.9523 |
| (0.5, 0.458, −0.438) | 1.0317 | 1.0738 | 1.2380 | 1.9675 | 2.2269 | 2.9525 |
| (0.5, 0.5, 0.125) | 1.0355 | 1.0774 | 1.2359 | 1.9677 | 2.2276 | 2.9496 |
| (0.5, 0.458, −0.375) | 1.0318 | 1.0744 | 1.2382 | 1.9679 | 2.2272 | 2.9524 |
| (0.5, 0.458, 0.312) | 1.0322 | 1.0744 | 1.2379 | 1.9680 | 2.2272 | 2.9520 |
| (0.5, 0.5, 0.062) | 1.0356 | 1.0779 | 1.2361 | 1.9680 | 2.2278 | 2.9495 |
| (0.5, 0.5, 0) | 1.0356 | 1.0781 | 1.2361 | 1.9682 | 2.2278 | 2.9494 |
| (0.5, 0.458, 0.25) | 1.0324 | 1.0752 | 1.2382 | 1.9685 | 2.2276 | 2.9517 |
| (0.5, 0.458, −0.312) | 1.0320 | 1.0752 | 1.2385 | 1.9685 | 2.2275 | 2.9521 |
| (0.5, 0.458, −0.25) | 1.0323 | 1.0761 | 1.2388 | 1.9691 | 2.2278 | 2.9517 |
| (0.5, 0.458, 0.188) | 1.0327 | 1.0761 | 1.2385 | 1.9692 | 2.2279 | 2.9513 |
| (0.5, 0.458, −0.188) | 1.0325 | 1.0770 | 1.2390 | 1.9696 | 2.2282 | 2.9514 |
| (0.5, 0.458, 0.125) | 1.0329 | 1.0770 | 1.2388 | 1.9697 | 2.2283 | 2.9511 |
| (0, 0.333, 0) | 1.1765 | 1.4760 | 1.6760 | 2.8605 | 3.0465 | 3.2149 |
| (0.5, 0.458, 0.062) | 1.0330 | 1.0777 | 1.2390 | 1.9701 | 2.2285 | 2.9509 |
| (0.5, 0.458, −0.125) | 1.0328 | 1.0777 | 1.2392 | 1.9701 | 2.2285 | 2.9511 |
| (0, 0.333, −0.25) | 1.1752 | 1.4767 | 1.6755 | 2.8592 | 3.0469 | 3.2147 |
| (0.5, 0.458, 0) | 1.0330 | 1.0780 | 1.2392 | 1.9703 | 2.2286 | 2.9509 |
| (0.5, 0.458, −0.062) | 1.0330 | 1.0780 | 1.2392 | 1.9703 | 2.2286 | 2.9509 |
| (0, 0.5, 0) | 1.1830 | 1.4751 | 1.6749 | 2.8373 | 3.0558 | 3.2206 |
| (0, 0.333, 0.25) | 1.1764 | 1.4772 | 1.6743 | 2.8604 | 3.0464 | 3.2157 |
| (0, 0.333, 0.5) | 1.1751 | 1.4779 | 1.6739 | 2.8591 | 3.0468 | 3.2156 |
| (0, 0.5, 0.25) | 1.1820 | 1.4763 | 1.6736 | 2.8365 | 3.0559 | 3.2211 |
| (0, 0.5, 0.5) | 1.1811 | 1.4774 | 1.6722 | 2.8355 | 3.0559 | 3.2215 |
| (0.5, 0.417, 0.5) | 1.0235 | 1.0736 | 1.2467 | 1.9739 | 2.2292 | 2.9576 |
| (0.5, 0.417, 0.375) | 1.0238 | 1.0737 | 1.2464 | 1.9740 | 2.2293 | 2.9573 |
| (0.5, 0.417, −0.438) | 1.0235 | 1.0741 | 1.2469 | 1.9742 | 2.2294 | 2.9575 |
| (0.5, 0.417, −0.375) | 1.0237 | 1.0748 | 1.2472 | 1.9746 | 2.2296 | 2.9573 |
| (0.5, 0.417, 0.25) | 1.0244 | 1.0749 | 1.2466 | 1.9748 | 2.2298 | 2.9567 |
| (0.5, 0.417, −0.312) | 1.0241 | 1.0756 | 1.2475 | 1.9752 | 2.2300 | 2.9570 |
| (0.5, 0.417, 0.188) | 1.0248 | 1.0758 | 1.2469 | 1.9754 | 2.2302 | 2.9563 |
| (0.5, 0.417, −0.25) | 1.0244 | 1.0765 | 1.2477 | 1.9758 | 2.2303 | 2.9567 |
| (0.5, 0.417, 0.125) | 1.0251 | 1.0766 | 1.2472 | 1.9759 | 2.2305 | 2.9560 |
| (0.5, 0.417, 0.062) | 1.0253 | 1.0773 | 1.2474 | 1.9764 | 2.2308 | 2.9559 |
| (0.5, 0.417, −0.125) | 1.0251 | 1.0777 | 1.2479 | 1.9766 | 2.2309 | 2.9560 |
| (0.5, 0.417, 0) | 1.0253 | 1.0778 | 1.2477 | 1.9767 | 2.2309 | 2.9558 |
| (0.125, −0.333, 0.25) | 1.1072 | 1.4645 | 1.6682 | 2.8687 | 3.1040 | 3.2368 |
| (0.125, −0.333, 0.5) | 1.1076 | 1.4653 | 1.6665 | 2.8681 | 3.1047 | 3.2363 |
| (0, 0.167, 0) | 1.1687 | 1.4778 | 1.6660 | 2.9336 | 3.0457 | 3.2806 |
| (0, 0.167, −0.25) | 1.1673 | 1.4784 | 1.6657 | 2.9334 | 3.0457 | 3.2804 |
| (0.125, −0.333, 0) | 1.1085 | 1.4664 | 1.6657 | 2.8699 | 3.1041 | 3.2362 |
| (0, 0.167, 0.25) | 1.1683 | 1.4788 | 1.6649 | 2.9346 | 3.0469 | 3.2806 |
| (0, 0.167, 0.5) | 1.1670 | 1.4793 | 1.6645 | 2.9343 | 3.0469 | 3.2804 |
| (0.125, −0.333, −0.25) | 1.1089 | 1.4673 | 1.6640 | 2.8693 | 3.1049 | 3.2356 |
| (0.5, 0.375, −0.438) | 1.0106 | 1.0742 | 1.2598 | 1.9846 | 2.2333 | 2.9671 |
| (0.5, 0.375, −0.375) | 1.0109 | 1.0749 | 1.2601 | 1.9851 | 2.2336 | 2.9669 |
| (0.5, 0.375, 0.125) | 1.0123 | 1.0763 | 1.2595 | 1.9858 | 2.2342 | 2.9656 |
| (0.5, 0.375, 0.062) | 1.0125 | 1.0770 | 1.2598 | 1.9863 | 2.2345 | 2.9654 |
| (0.125, −0.167, 0.5) | 1.0876 | 1.4776 | 1.6592 | 2.9199 | 3.1801 | 3.2528 |
| (0.125, −0.167, 0.25) | 1.0874 | 1.4791 | 1.6583 | 2.9192 | 3.1793 | 3.2518 |
| (0.125, −0.167, −0.25) | 1.0892 | 1.4783 | 1.6579 | 2.9204 | 3.1797 | 3.2527 |
| (0.125, −0.167, 0) | 1.0890 | 1.4798 | 1.6570 | 2.9197 | 3.1788 | 3.2516 |
| (0, 0, 0) | 1.1623 | 1.4792 | 1.6540 | 2.9816 | 3.1362 | 3.1991 |
| (0, 0, 0.25) | 1.1615 | 1.4799 | 1.6534 | 2.9829 | 3.1373 | 3.1999 |
| (0, 0, 0.5) | 1.1607 | 1.4806 | 1.6526 | 2.9841 | 3.1385 | 3.2009 |
| (0.5, 0.333, 0.375) | 0.9942 | 1.0738 | 1.2740 | 1.9973 | 2.2383 | 2.9808 |
| (0.5, 0.333, 0.5) | 0.9940 | 1.0741 | 1.2745 | 1.9976 | 2.2384 | 2.9810 |
| (0.5, 0.333, 0.25) | 0.9949 | 1.0747 | 1.2739 | 1.9977 | 2.2387 | 2.9803 |
| (0.5, 0.333, −0.375) | 0.9944 | 1.0754 | 1.2750 | 1.9984 | 2.2388 | 2.9807 |
| (0.5, 0.333, 0.125) | 0.9957 | 1.0763 | 1.2741 | 1.9986 | 2.2392 | 2.9796 |
| (0.469, 0.5, 0.5) | 1.0267 | 1.0531 | 1.2704 | 1.9989 | 2.2546 | 2.9474 |
| (0.469, 0.5, −0.438) | 1.0267 | 1.0533 | 1.2703 | 1.9990 | 2.2547 | 2.9477 |
| (0.469, 0.5, 0.438) | 1.0268 | 1.0532 | 1.2707 | 1.9991 | 2.2548 | 2.9471 |
| (0.5, 0.333, −0.25) | 0.9952 | 1.0771 | 1.2752 | 1.9993 | 2.2394 | 2.9800 |
| (0.469, 0.5, −0.375) | 1.0270 | 1.0535 | 1.2704 | 1.9994 | 2.2548 | 2.9477 |
| (0.5, 0.333, 0) | 0.9960 | 1.0777 | 1.2746 | 1.9995 | 2.2397 | 2.9793 |
| (0.469, 0.5, 0.375) | 1.0271 | 1.0533 | 1.2711 | 1.9995 | 2.2550 | 2.9467 |
| (0.5, 0.333, −0.125) | 0.9959 | 1.0780 | 1.2751 | 1.9998 | 2.2398 | 2.9794 |
| (0.469, 0.5, −0.312) | 1.0274 | 1.0538 | 1.2707 | 1.9998 | 2.2551 | 2.9476 |
| (0.469, 0.5, 0.312) | 1.0276 | 1.0536 | 1.2716 | 2.0000 | 2.2553 | 2.9463 |
| (0.469, 0.5, −0.25) | 1.0278 | 1.0542 | 1.2711 | 2.0004 | 2.2554 | 2.9474 |
| (0.469, 0.5, 0.25) | 1.0281 | 1.0540 | 1.2720 | 2.0006 | 2.2556 | 2.9460 |
| (0.469, 0.458, 0.5) | 1.0219 | 1.0526 | 1.2700 | 2.0009 | 2.2563 | 2.9390 |
| (0.469, 0.458, 0.438) | 1.0220 | 1.0526 | 1.2702 | 2.0010 | 2.2564 | 2.9387 |
| (0.469, 0.5, −0.188) | 1.0283 | 1.0546 | 1.2716 | 2.0010 | 2.2557 | 2.9470 |
| (0.469, 0.458, −0.438) | 1.0220 | 1.0528 | 1.2701 | 2.0011 | 2.2564 | 2.9392 |
| (0.469, 0.458, 0.375) | 1.0225 | 1.0526 | 1.2705 | 2.0012 | 2.2566 | 2.9383 |
| (0.469, 0.5, 0.188) | 1.0285 | 1.0544 | 1.2724 | 2.0012 | 2.2559 | 2.9458 |
| (0.469, 0.458, −0.375) | 1.0224 | 1.0531 | 1.2704 | 2.0015 | 2.2566 | 2.9391 |
| (0.469, 0.5, −0.125) | 1.0287 | 1.0549 | 1.2720 | 2.0016 | 2.2560 | 2.9466 |
| (0.125, 0.5, 0.25) | 1.1487 | 1.3986 | 1.6441 | 2.8586 | 3.0073 | 3.1848 |
| (0.469, 0.458, 0.312) | 1.0231 | 1.0527 | 1.2709 | 2.0017 | 2.2568 | 2.9380 |
| (0.469, 0.5, 0.125) | 1.0289 | 1.0547 | 1.2727 | 2.0017 | 2.2562 | 2.9457 |
| (0.469, 0.5, −0.062) | 1.0291 | 1.0551 | 1.2724 | 2.0019 | 2.2563 | 2.9462 |
| (0.469, 0.458, −0.312) | 1.0230 | 1.0533 | 1.2708 | 2.0020 | 2.2569 | 2.9391 |
| (0.469, 0.5, 0.062) | 1.0291 | 1.0550 | 1.2728 | 2.0020 | 2.2563 | 2.9457 |
| (0.469, −0.458, 0.375) | 1.0282 | 1.0539 | 1.2765 | 2.0020 | 2.2549 | 2.9594 |
| (0.469, 0.5, 0) | 1.0292 | 1.0552 | 1.2727 | 2.0021 | 2.2564 | 2.9459 |
| (0.469, 0.458, 0.25) | 1.0238 | 1.0529 | 1.2714 | 2.0023 | 2.2572 | 2.9376 |
| (0.125, 0.5, 0) | 1.1494 | 1.3990 | 1.6433 | 2.8595 | 3.0075 | 3.1844 |
| (0.469, 0.458, −0.25) | 1.0237 | 1.0536 | 1.2713 | 2.0026 | 2.2572 | 2.9387 |
| (0.469, −0.458, 0.312) | 1.0285 | 1.0543 | 1.2769 | 2.0026 | 2.2552 | 2.9589 |
| (0.469, 0.458, 0.188) | 1.0245 | 1.0532 | 1.2719 | 2.0029 | 2.2575 | 2.9373 |
| (0.469, −0.458, −0.188) | 1.0294 | 1.0547 | 1.2761 | 2.0031 | 2.2555 | 2.9597 |
| (0.469, 0.458, −0.188) | 1.0244 | 1.0539 | 1.2718 | 2.0032 | 2.2575 | 2.9384 |
| (0.469, 0.458, 0.125) | 1.0251 | 1.0535 | 1.2723 | 2.0034 | 2.2578 | 2.9372 |
| (0.469, 0.458, −0.125) | 1.0250 | 1.0540 | 1.2723 | 2.0036 | 2.2578 | 2.9380 |
| (0.469, −0.458, −0.125) | 1.0297 | 1.0552 | 1.2765 | 2.0037 | 2.2558 | 2.9594 |
| (0.469, 0.458, 0.062) | 1.0255 | 1.0538 | 1.2726 | 2.0038 | 2.2580 | 2.9372 |
| (0.469, 0.458, 0) | 1.0256 | 1.0540 | 1.2727 | 2.0039 | 2.2580 | 2.9374 |
| (0.469, 0.458, −0.062) | 1.0254 | 1.0541 | 1.2726 | 2.0039 | 2.2580 | 2.9376 |
| (0.125, 0.5, 0.5) | 1.1483 | 1.4012 | 1.6407 | 2.8574 | 3.0076 | 3.1841 |
| (0.125, 0.5, −0.25) | 1.1490 | 1.4016 | 1.6399 | 2.8582 | 3.0075 | 3.1837 |
| (0.469, 0.417, −0.375) | 1.0166 | 1.0513 | 1.2748 | 2.0077 | 2.2601 | 2.9361 |
| (0.469, −0.417, 0.438) | 1.0243 | 1.0540 | 1.2860 | 2.0082 | 2.2558 | 2.9756 |
| (0.469, 0.417, −0.312) | 1.0175 | 1.0515 | 1.2753 | 2.0083 | 2.2604 | 2.9359 |
| (0.469, 0.417, 0.188) | 1.0185 | 1.0512 | 1.2758 | 2.0086 | 2.2608 | 2.9345 |
| (0.469, −0.417, 0.375) | 1.0244 | 1.0545 | 1.2864 | 2.0087 | 2.2560 | 2.9753 |
| (0.469, 0.417, 0.125) | 1.0193 | 1.0515 | 1.2763 | 2.0091 | 2.2611 | 2.9343 |
| (0.469, −0.417, −0.125) | 1.0259 | 1.0556 | 1.2855 | 2.0099 | 2.2567 | 2.9752 |
| (0.469, −0.417, −0.062) | 1.0261 | 1.0561 | 1.2858 | 2.0103 | 2.2570 | 2.9749 |
| (0.125, 0.333, 0) | 1.1756 | 1.3484 | 1.6319 | 2.8559 | 2.9340 | 3.2201 |
| (0.125, 0.333, 0.25) | 1.1754 | 1.3502 | 1.6302 | 2.8558 | 2.9342 | 3.2205 |
| (0.125, 0.333, −0.25) | 1.1750 | 1.3504 | 1.6295 | 2.8546 | 2.9336 | 3.2206 |
| (0.125, 0, −0.25) | 1.1116 | 1.4246 | 1.6290 | 2.9779 | 3.0709 | 3.2383 |
| (0.469, 0.375, −0.438) | 1.0079 | 1.0489 | 1.2823 | 2.0171 | 2.2654 | 2.9397 |
| (0.469, 0.375, −0.375) | 1.0086 | 1.0492 | 1.2828 | 2.0176 | 2.2657 | 2.9396 |
| (0.125, 0, 0) | 1.1124 | 1.4261 | 1.6277 | 2.9765 | 3.0701 | 3.2371 |
| (0.125, 0.333, 0.5) | 1.1748 | 1.3522 | 1.6277 | 2.8544 | 2.9338 | 3.2208 |
| (0.125, 0, 0.5) | 1.1108 | 1.4267 | 1.6274 | 2.9789 | 3.0721 | 3.2378 |
| (0.469, 0.375, 0.125) | 1.0104 | 1.0498 | 1.2836 | 2.0184 | 2.2664 | 2.9381 |
| (0.469, 0.375, 0.062) | 1.0112 | 1.0500 | 1.2841 | 2.0188 | 2.2666 | 2.9380 |
| (0.125, 0, 0.25) | 1.1116 | 1.4282 | 1.6261 | 2.9774 | 3.0714 | 3.2366 |
| (0.125, 0.167, 0) | 1.1611 | 1.3587 | 1.6240 | 2.9008 | 2.9568 | 3.2572 |
| (0.125, 0.167, −0.25) | 1.1601 | 1.3593 | 1.6233 | 2.9012 | 2.9565 | 3.2578 |
| (0.125, 0.167, 0.25) | 1.1606 | 1.3618 | 1.6212 | 2.9011 | 2.9582 | 3.2579 |
| (0.125, 0.167, 0.5) | 1.1596 | 1.3623 | 1.6205 | 2.9015 | 2.9578 | 3.2585 |
| (0.5, 0.25, 0.25) | 0.9736 | 1.0776 | 1.3039 | 2.0277 | 2.2526 | 2.9818 |
| (0.5, 0.25, 0.375) | 0.9731 | 1.0770 | 1.3044 | 2.0277 | 2.2523 | 2.9823 |
| (0.5, 0.25, 0.5) | 0.9726 | 1.0775 | 1.3051 | 2.0281 | 2.2524 | 2.9828 |
| (0.5, 0.25, 0.125) | 0.9737 | 1.0789 | 1.3040 | 2.0283 | 2.2529 | 2.9815 |
| (0.5, 0.25, −0.375) | 0.9723 | 1.0788 | 1.3055 | 2.0289 | 2.2527 | 2.9828 |
| (0.5, 0.25, 0) | 0.9734 | 1.0802 | 1.3044 | 2.0290 | 2.2533 | 2.9816 |
| (0.5, 0.25, −0.25) | 0.9724 | 1.0802 | 1.3055 | 2.0294 | 2.2531 | 2.9825 |
| (0.5, 0.25, −0.125) | 0.9729 | 1.0807 | 1.3051 | 2.0295 | 2.2533 | 2.9821 |
| (0.25, −0.167, 0.5) | 0.9601 | 1.3467 | 1.6099 | 2.8376 | 2.9770 | 3.1760 |
| (0.25, −0.167, 0.25) | 0.9590 | 1.3495 | 1.6076 | 2.8372 | 2.9776 | 3.1758 |
| (0.25, −0.167, −0.25) | 0.9612 | 1.3485 | 1.6071 | 2.8380 | 2.9780 | 3.1749 |
| (0.25, −0.333, 0.25) | 1.0140 | 1.3141 | 1.6050 | 2.8354 | 2.9296 | 3.1710 |
| (0.25, −0.167, 0) | 0.9601 | 1.3513 | 1.6048 | 2.8377 | 2.9786 | 3.1745 |
| (0.25, −0.333, 0.5) | 1.0148 | 1.3144 | 1.6038 | 2.8341 | 2.9296 | 3.1710 |
| (0.25, −0.333, 0) | 1.0143 | 1.3173 | 1.6006 | 2.8368 | 2.9297 | 3.1704 |
| (0.25, −0.333, −0.25) | 1.0151 | 1.3176 | 1.5994 | 2.8355 | 2.9298 | 3.1705 |
| (0.5, 0.167, 0.25) | 0.9796 | 1.0817 | 1.3279 | 2.0555 | 2.2684 | 2.9325 |
| (0.5, 0.167, 0.125) | 0.9798 | 1.0825 | 1.3276 | 2.0557 | 2.2686 | 2.9322 |
| (0.5, 0.167, 0.375) | 0.9791 | 1.0815 | 1.3287 | 2.0557 | 2.2681 | 2.9331 |
| (0.5, 0.167, 0) | 0.9795 | 1.0835 | 1.3280 | 2.0562 | 2.2687 | 2.9325 |
| (0.5, 0.167, 0.5) | 0.9785 | 1.0821 | 1.3296 | 2.0562 | 2.2679 | 2.9336 |
| (0.5, 0.167, −0.375) | 0.9782 | 1.0831 | 1.3300 | 2.0567 | 2.2680 | 2.9338 |
| (0.5, 0.167, −0.125) | 0.9789 | 1.0841 | 1.3289 | 2.0567 | 2.2686 | 2.9329 |
| (0.5, 0.167, −0.25) | 0.9784 | 1.0839 | 1.3297 | 2.0569 | 2.2683 | 2.9335 |
| (0.5, 0.083, 0.125) | 0.9917 | 1.0853 | 1.3405 | 2.0737 | 2.2804 | 2.9250 |

BoltzTraP2 returned 1.6791 eV for the valence band's top and 1.9666 eV for the conduction band's bottom. Their difference is a gap of 0.287 eV, against 0.285 eV in the run that relaxed the cell, which had rVV10 and other settings. A semilocal gap is too narrow, and a hybrid functional widens it by mixing in exact exchange. In separate runs in our DFT code, the dielectric-dependent hybrid of r²SCAN made this state's gap 0.535 eV wider than r²SCAN did, so for transport the two sides were moved that much further apart. That matters only for carriers that heat excites across it, and leaves the masses as they are.

A series can swing between its points, so 40 further k-points beside the edges were calculated and kept out of the fit:

| k | V1 calculated | V1 fitted | C1 calculated | C1 fitted |
| --- | --- | --- | --- | --- |
| (0.009, 0.329, 0.011) | 1.6747 | 1.6746 | 2.8630 | 2.8634 |
| (0.006, 0.359, −0.028) | 1.6753 | 1.6752 | 2.8533 | 2.8539 |
| (−0.024, 0.349, 0.071) | 1.6774 | 1.6776 | 2.8548 | 2.8528 |
| (−0.044, 0.401, −0.057) | 1.6763 | 1.6764 | 2.8459 | 2.8432 |
| (0.009, 0.329, 0.261) | 1.6730 | 1.6729 | 2.8629 | 2.8632 |
| (0.006, 0.359, 0.222) | 1.6738 | 1.6737 | 2.8533 | 2.8539 |
| (−0.024, 0.349, 0.321) | 1.6758 | 1.6760 | 2.8539 | 2.8521 |
| (−0.044, 0.401, 0.193) | 1.6743 | 1.6745 | 2.8457 | 2.8431 |
| (0.009, 0.329, −0.489) | 1.6725 | 1.6724 | 2.8615 | 2.8619 |
| (0.006, 0.359, 0.472) | 1.6728 | 1.6728 | 2.8519 | 2.8526 |
| (−0.024, 0.349, −0.429) | 1.6766 | 1.6768 | 2.8529 | 2.8510 |
| (−0.044, 0.401, 0.443) | 1.6738 | 1.6740 | 2.8444 | 2.8418 |
| (0.009, 0.329, −0.239) | 1.6742 | 1.6740 | 2.8618 | 2.8621 |
| (0.006, 0.359, −0.278) | 1.6743 | 1.6742 | 2.8519 | 2.8526 |
| (−0.024, 0.349, −0.179) | 1.6781 | 1.6783 | 2.8537 | 2.8518 |
| (−0.044, 0.401, −0.307) | 1.6758 | 1.6759 | 2.8445 | 2.8420 |
| (0.009, 0.495, 0.011) | 1.6747 | 1.6747 | 2.8375 | 2.8375 |
| (0.006, −0.474, −0.028) | 1.6750 | 1.6750 | 2.8378 | 2.8376 |
| (−0.024, −0.484, 0.071) | 1.6730 | 1.6730 | 2.8386 | 2.8386 |
| (−0.044, −0.432, −0.057) | 1.6685 | 1.6683 | 2.8444 | 2.8459 |
| (−0.491, 0.329, 0.261) | 1.2814 | 1.2809 | 2.0022 | 2.0025 |
| (−0.493, 0.359, 0.222) | 1.2679 | 1.2681 | 1.9911 | 1.9914 |
| (0.476, 0.349, 0.321) | 1.2790 | 1.2772 | 2.0110 | 2.0107 |
| (0.456, 0.401, 0.193) | 1.2992 | 1.2987 | 2.0423 | 2.0424 |
| (−0.491, 0.329, −0.489) | 1.2823 | 1.2818 | 2.0022 | 2.0025 |
| (−0.493, 0.359, 0.472) | 1.2685 | 1.2688 | 1.9904 | 1.9907 |
| (0.476, 0.349, −0.429) | 1.2796 | 1.2787 | 2.0114 | 2.0111 |
| (0.456, 0.401, 0.443) | 1.2973 | 1.2933 | 2.0409 | 2.0408 |
| (−0.491, 0.495, 0.011) | 1.2399 | 1.2398 | 1.9710 | 1.9710 |
| (−0.493, −0.474, −0.028) | 1.2390 | 1.2395 | 1.9705 | 1.9705 |
| (0.476, −0.484, 0.071) | 1.2606 | 1.2589 | 1.9885 | 1.9885 |
| (0.456, −0.432, −0.057) | 1.3080 | 1.3074 | 2.0392 | 2.0391 |
| (−0.491, 0.495, 0.261) | 1.2389 | 1.2389 | 1.9693 | 1.9693 |
| (−0.493, −0.474, 0.222) | 1.2385 | 1.2389 | 1.9694 | 1.9694 |
| (0.476, −0.484, 0.321) | 1.2596 | 1.2594 | 1.9865 | 1.9866 |
| (0.456, −0.432, 0.193) | 1.3091 | 1.3041 | 2.0390 | 2.0387 |
| (−0.491, 0.495, −0.489) | 1.2383 | 1.2382 | 1.9679 | 1.9679 |
| (−0.493, −0.474, 0.472) | 1.2374 | 1.2379 | 1.9674 | 1.9675 |
| (0.476, −0.484, −0.429) | 1.2586 | 1.2568 | 1.9856 | 1.9855 |
| (0.456, −0.432, 0.443) | 1.3078 | 1.3073 | 2.0368 | 2.0367 |

Over all the bands, weighted by how near each level is to its edge, the root mean square miss is 0.3 meV. The series overshoots the calculated edges by 3 meV at most.

### Valleys and band edges

A valley is a minimum of a band's distance from the gap. Minima with a barrier of under 15 meV between them count as one valley, which is placed at a point of symmetry if it holds one, and its depth is that of its lowest point. These lie within 0.3 eV of their edge. Copies are those that symmetry makes, less any that are joined in that way, and more copies or bands hold more carriers at the same energy.

| Carriers | k | Depth (eV) | Copies | Bands |
| --- | --- | --- | --- | --- |
| holes | (0, 0.5, 0) | 0.000 | 1 | 1 |
| holes | (0.067, −0.233, −0.167) | 0.178 | 2 | 1 |
| electrons | (0.5, 0.5, 0.5) | 0.000 | 1 | 1 |
| electrons | (0.5, 0.5, 0.5) | 0.261 | 1 | 1 |

The highest valence band is 0.44 eV wide among the calculated points, and the lowest conduction band 1.02 eV.

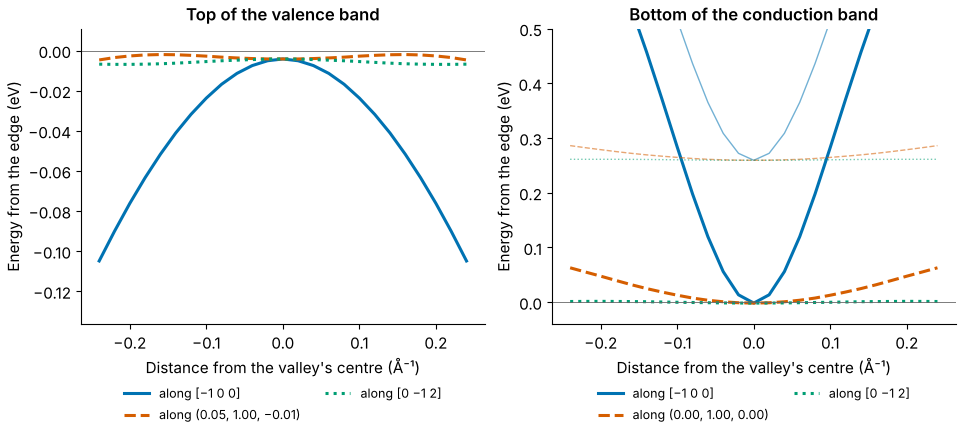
The interpolated bands of Sc5Sb2H21 (S3) near each edge, in r²SCAN, along the three principal axes of that side's conductivity. Thick lines are the band at the edge, and thin ones any of the next three that come into view. The two panels have their own scales.

The band at the holes' edge, in eV from that edge, through k = (0, 0.5, 0):

| Distance (Å⁻¹) | Along [−1 0 0] | Along (0.05, 1.00, −0.01) | Along [0 −1 2] |
| --- | --- | --- | --- |
| −0.24 | −0.1049 | −0.0047 | −0.0068 |
| −0.22 | −0.0901 | −0.0035 | −0.0069 |
| −0.20 | −0.0762 | −0.0027 | −0.0069 |
| −0.18 | −0.0634 | −0.0022 | −0.0068 |
| −0.16 | −0.0517 | −0.0020 | −0.0066 |
| −0.14 | −0.0411 | −0.0021 | −0.0063 |
| −0.12 | −0.0318 | −0.0024 | −0.0059 |
| −0.10 | −0.0237 | −0.0028 | −0.0055 |
| −0.08 | −0.0168 | −0.0033 | −0.0051 |
| −0.06 | −0.0114 | −0.0037 | −0.0048 |
| −0.04 | −0.0075 | −0.0040 | −0.0045 |
| −0.02 | −0.0051 | −0.0042 | −0.0043 |
| 0.00 | −0.0042 | −0.0042 | −0.0042 |
| 0.02 | −0.0051 | −0.0042 | −0.0043 |
| 0.04 | −0.0075 | −0.0040 | −0.0045 |
| 0.06 | −0.0114 | −0.0037 | −0.0048 |
| 0.08 | −0.0168 | −0.0033 | −0.0051 |
| 0.10 | −0.0237 | −0.0028 | −0.0055 |
| 0.12 | −0.0318 | −0.0024 | −0.0059 |
| 0.14 | −0.0411 | −0.0021 | −0.0063 |
| 0.16 | −0.0517 | −0.0020 | −0.0066 |
| 0.18 | −0.0634 | −0.0022 | −0.0068 |
| 0.20 | −0.0762 | −0.0027 | −0.0069 |
| 0.22 | −0.0901 | −0.0035 | −0.0069 |
| 0.24 | −0.1049 | −0.0047 | −0.0068 |

Its rise is its mean move away from the gap at ±0.04 Å⁻¹, and a parabola has m/mₑ = 3.81 eV Å² × k² over that rise. These masses are the fitted series' at this one point, and the next section's average over all the warm carriers.

| Along | Rise (meV) | Mass (mₑ) |
| --- | --- | --- |
| [−1 0 0] | 3.30 | 1.8 |
| (0.05, 1.00, −0.01) | −0.20 | flat |
| [0 −1 2] | 0.30 | 20 |

The band at the electrons' edge, in eV from that edge, through k = (0.5, 0.5, 0.5):

| Distance (Å⁻¹) | Along [−1 0 0] | Along (0.00, 1.00, 0.00) | Along [0 −1 2] |
| --- | --- | --- | --- |
| −0.24 | 0.7736 | 0.0629 | 0.0013 |
| −0.22 | 0.7286 | 0.0552 | 0.0015 |
| −0.20 | 0.6741 | 0.0476 | 0.0016 |
| −0.18 | 0.6102 | 0.0397 | 0.0014 |
| −0.16 | 0.5373 | 0.0320 | 0.0012 |
| −0.14 | 0.4569 | 0.0249 | 0.0009 |
| −0.12 | 0.3712 | 0.0186 | 0.0004 |
| −0.10 | 0.2833 | 0.0128 | −0.0001 |
| −0.08 | 0.1977 | 0.0076 | −0.0005 |
| −0.06 | 0.1198 | 0.0036 | −0.0009 |
| −0.04 | 0.0560 | 0.0008 | −0.0013 |
| −0.02 | 0.0135 | −0.0010 | −0.0015 |
| 0.00 | −0.0016 | −0.0016 | −0.0016 |
| 0.02 | 0.0135 | −0.0010 | −0.0015 |
| 0.04 | 0.0560 | 0.0008 | −0.0013 |
| 0.06 | 0.1198 | 0.0036 | −0.0009 |
| 0.08 | 0.1977 | 0.0076 | −0.0005 |
| 0.10 | 0.2833 | 0.0128 | −0.0001 |
| 0.12 | 0.3712 | 0.0186 | 0.0004 |
| 0.14 | 0.4569 | 0.0249 | 0.0009 |
| 0.16 | 0.5373 | 0.0320 | 0.0012 |
| 0.18 | 0.6102 | 0.0397 | 0.0014 |
| 0.20 | 0.6741 | 0.0476 | 0.0016 |
| 0.22 | 0.7286 | 0.0552 | 0.0015 |
| 0.24 | 0.7736 | 0.0629 | 0.0013 |

Its rises and masses are found in the same way.

| Along | Rise (meV) | Mass (mₑ) |
| --- | --- | --- |
| [−1 0 0] | 57.60 | 0.11 |
| (0.00, 1.00, 0.00) | 2.40 | 2.5 |
| [0 −1 2] | 0.30 | 20 |

### Effective masses

The mass that counts for conduction averages over every valley and band that the carriers occupy. With one time τ between collisions, σ = ne²τ/m, so the calculated σ/τ and n give the tensor 1/m without any knowledge of τ.

For holes at 300 K, BoltzTraP2 returned these densities and conductivities, with σ/τ in 10¹⁶ S/(m s):

| Fermi level into the band (eV) | Holes per cm³ | xx | xy | xz | yy | yz | zz |
| --- | --- | --- | --- | --- | --- | --- | --- |
| −0.270 | 1.42×10¹⁶ | 0.0181 | −0.0008 | −0.0001 | 0.0021 | 0.0000 | 0.0001 |
| −0.250 | 3.08×10¹⁶ | 0.0393 | −0.0018 | −0.0001 | 0.0045 | 0.0000 | 0.0001 |
| −0.230 | 6.68×10¹⁶ | 0.0853 | −0.0038 | −0.0003 | 0.0097 | −0.0001 | 0.0003 |
| −0.210 | 1.45×10¹⁷ | 0.1848 | −0.0083 | −0.0006 | 0.0210 | −0.0001 | 0.0006 |
| −0.190 | 3.14×10¹⁷ | 0.4005 | −0.0180 | −0.0012 | 0.0456 | −0.0002 | 0.0013 |
| −0.170 | 6.80×10¹⁷ | 0.8678 | −0.0391 | −0.0026 | 0.0988 | −0.0005 | 0.0028 |
| −0.150 | 1.47×10¹⁸ | 1.8795 | −0.0846 | −0.0056 | 0.2138 | −0.0011 | 0.0061 |
| −0.130 | 3.19×10¹⁸ | 4.0660 | −0.1828 | −0.0122 | 0.4622 | −0.0025 | 0.0131 |
| −0.110 | 6.88×10¹⁸ | 8.7765 | −0.3936 | −0.0262 | 0.9964 | −0.0054 | 0.0282 |
| −0.090 | 1.48×10¹⁹ | 18.8525 | −0.8407 | −0.0561 | 2.1339 | −0.0115 | 0.0602 |
| −0.070 | 3.14×10¹⁹ | 40.0861 | −1.7657 | −0.1183 | 4.5089 | −0.0244 | 0.1267 |
| −0.050 | 6.55×10¹⁹ | 83.4829 | −3.5844 | −0.2417 | 9.2692 | −0.0505 | 0.2580 |

Between those rows, the 1.0×10¹⁷ holes per cm³ of a net doping of 10¹⁷ have this σ/τ, in the same unit:

```
    0.127587    -0.005751    -0.000383
   -0.005751     0.014521    -0.000078
   -0.000383    -0.000078     0.000412
```

Dividing by ne²/mₑ = 0.2818, also in that unit, gives 1/m in 1/mₑ:

```
    0.45277    -0.02041    -0.00136
   -0.02041     0.05153    -0.00028
   -0.00136    -0.00028     0.00146
```

Its principal masses are 2.2 along [1 0 0], 20 along (0.05, 1.00, −0.01) and over 30 along [0 −1 2]. The conductivity mass of grains side by side is their harmonic mean, 5.93 mₑ. The Fermi level lies 0.220 eV from the edge, inside the gap, where one parabolic band of free electrons would hold 5.14×10¹⁵ per cm³. The density-of-states mass is therefore (1.00×10¹⁷/5.14×10¹⁵)^(2/3) = 7.24 mₑ.

With four different tenths of the k-points left out of the fit, though never the two at the edges, the conductivity mass is 5.910, 5.907, 5.901 and 5.891. Its largest change, 0.041 mₑ, is taken as the error from the sampling.

For electrons at 300 K, BoltzTraP2 returned these densities and conductivities, with σ/τ in 10¹⁶ S/(m s):

| Fermi level into the band (eV) | Electrons per cm³ | xx | xy | xz | yy | yz | zz |
| --- | --- | --- | --- | --- | --- | --- | --- |
| −0.212 | 1.10×10¹⁶ | 0.2829 | 0.0010 | −0.0006 | 0.0083 | 0.0000 | 0.0000 |
| −0.192 | 2.39×10¹⁶ | 0.6131 | 0.0021 | −0.0012 | 0.0179 | 0.0000 | 0.0001 |
| −0.172 | 5.19×10¹⁶ | 1.3286 | 0.0046 | −0.0026 | 0.0388 | −0.0001 | 0.0002 |
| −0.152 | 1.12×10¹⁷ | 2.8778 | 0.0100 | −0.0057 | 0.0840 | −0.0002 | 0.0004 |
| −0.132 | 2.43×10¹⁷ | 6.2283 | 0.0216 | −0.0123 | 0.1816 | −0.0004 | 0.0009 |
| −0.112 | 5.25×10¹⁷ | 13.4550 | 0.0467 | −0.0265 | 0.3922 | −0.0010 | 0.0018 |
| −0.092 | 1.13×10¹⁸ | 28.9543 | 0.1001 | −0.0570 | 0.8428 | −0.0020 | 0.0039 |
| −0.072 | 2.42×10¹⁸ | 61.8000 | 0.2120 | −0.1218 | 1.7936 | −0.0043 | 0.0082 |
| −0.052 | 5.08×10¹⁸ | 129.7210 | 0.4379 | −0.2556 | 3.7419 | −0.0090 | 0.0167 |
| −0.032 | 1.04×10¹⁹ | 263.7020 | 0.8621 | −0.5198 | 7.5126 | −0.0179 | 0.0319 |
| −0.012 | 2.00×10¹⁹ | 507.3400 | 1.5612 | −1.0006 | 14.1099 | −0.0328 | 0.0546 |
| +0.008 | 3.59×10¹⁹ | 901.1880 | 2.4992 | −1.7783 | 24.0076 | −0.0542 | 0.0811 |
| +0.028 | 5.89×10¹⁹ | 1457.9900 | 3.4415 | −2.8782 | 36.2107 | −0.0789 | 0.1039 |
| +0.048 | 8.86×10¹⁹ | 2159.0500 | 4.0416 | −4.2629 | 48.2960 | −0.1019 | 0.1182 |

Between those rows, the 1.0×10¹⁷ electrons per cm³ of a net doping of 10¹⁷ have this σ/τ, in the same unit:

```
    2.5618     0.0089    -0.0050
    0.0089     0.0747    -0.0002
   -0.0050    -0.0002     0.0004
```

Dividing by ne²/mₑ = 0.2818, also in that unit, gives 1/m in 1/mₑ:

```
    9.091     0.032    -0.018
    0.032     0.265    -0.001
   -0.018    -0.001     0.001
```

Its principal masses are 0.11 along [1 0 0], 3.8 along (0.00, 1.00, 0.00) and over 30 along [0 −1 2]. The conductivity mass of grains side by side is their harmonic mean, 0.321 mₑ. The Fermi level lies 0.155 eV from the edge, inside the gap, where one parabolic band of free electrons would hold 6.14×10¹⁶ per cm³. The density-of-states mass is therefore (1.00×10¹⁷/6.14×10¹⁶)^(2/3) = 1.38 mₑ.

With four different tenths of the k-points left out of the fit, though never the two at the edges, the conductivity mass is 0.3208, 0.3207, 0.3206 and 0.3209. Its largest change, 3.1×10⁻⁴ mₑ, is taken as the error from the sampling. BoltzTraP2's four fits and sums, for both carriers, took 57 s on 4 CPUs (AMD EPYC).

Hotter carriers reach further from the edge, where a band is no longer a parabola and other valleys begin:

| Carriers | T (K) | Lightest | Middle | Heaviest | Conductivity mass | Density-of-states mass |
| --- | --- | --- | --- | --- | --- | --- |
| holes | 300 | 2.20 | 19.8 | over 30 | 5.93 | 7.24 |
| holes | 600 | 2.20 | 26.2 | over 30 | 6.08 | 5.12 |
| holes | 900 | 2.15 | 29.7 | over 30 | 6.01 | 4.18 |
| electrons | 300 | 0.110 | 3.77 | over 30 | 0.321 | 1.38 |
| electrons | 600 | 0.120 | 6.04 | over 30 | 0.352 | 1.19 |
| electrons | 900 | 0.129 | 8.95 | over 30 | 0.382 | 1.10 |

### The undoped crystal

A band holds carriers as N = 2(m kT/2πħ²)^(3/2) levels at its edge would, with m the density-of-states mass above. Heat then excites nᵢ = √(N_c N_v) exp(−E_g/2kT) of each kind. The gap is 0.287 + 0.535 = 0.822 eV, with the correction from the dielectric-dependent hybrid of r²SCAN, and is kept at its value for atoms at rest. Hybrids differ in how much exact exchange they mix in, and so in the gap. In the calculation of this polymorph's optics, HSE06 widens it by 0.561 − 0.283 = 0.278 eV. That would multiply nᵢ at 300 K by exp((0.535 − 0.278) eV/2kT), which is about 140, and shows how uncertain nᵢ is.

| T (K) | N_c (per cm³) | N_v (per cm³) | E_g/2kT | nᵢ (per cm³) | Fermi level above the valence top (eV) |
| --- | --- | --- | --- | --- | --- |
| 300 | 4.09×10¹⁹ | 4.88×10²⁰ | 15.91 | 1.75×10¹³ | 0.443 |
| 600 | 9.25×10¹⁹ | 8.23×10²⁰ | 7.95 | 9.70×10¹⁶ | 0.468 |
| 900 | 1.51×10²⁰ | 1.12×10²¹ | 5.30 | 2.04×10¹⁸ | 0.489 |

### Limits

A mass's error bar is its largest change when a tenth of the k-points is left out of the fit. That covers the sampling alone, and not the functional or the model. Along (0.00, 1.00, 0.00) and [0 −1 2] the electrons' mass is over 3, so their motion that way would be by hopping, and band transport's values along it aren't to be believed. Spin–orbit coupling is left out of S3, though heavy elements make up much of a band edge in the run that relaxed the cell, so that side's mass is uncertain. No Boltzmann mobility is given for holes. The holes' conductivity mass is over 3 electron masses, so they would go only about an atomic spacing between collisions, and band transport doesn't describe them. No Boltzmann mobility is given for electrons. It would need the static permittivity and the elastic constants of this cell from DFT. Whether the crystal can be doped is a question for its defects.

